# Simulated properties of Fe3Si4Se12F, polymorph S2 (part 1 of 2)

The nominal charges in Fe3Si4Se12F are Fe +3, Si +4, Se -2 and F -1. A structure search gave the polymorphs and their orderings their names. “The learned potential” is the interatomic potential of that search. PET-MAD and PET-OMat are open learned potentials, and are named wherever they're used. Our DFT code, like VASP, is a plane-wave DFT code. These logs supplement a report on the compound, whose other calculations supply the inputs that aren't derived here.

S2, an ordered state, as partly relaxed in r²SCAN+rVV10 with no U, in fractional coordinates:
P1; a 3.499, b 12.121, c 23.018, α 77.2, β 89.9, γ 90.0
Fe 0.125 0.173 0.615
Fe 0.126 0.252 0.363
Fe 0.626 0.217 0.512
Fe 0.123 0.671 0.619
Fe 0.124 0.751 0.365
Fe 0.623 0.713 0.515
Si 0.122 0.803 0.962
Si 0.623 0.640 0.756
Si 0.121 0.374 0.072
Si 0.626 0.050 0.292
Si 0.122 0.304 0.957
Si 0.623 0.121 0.759
Si 0.120 0.872 0.076
Si 0.625 0.551 0.291
Se 0.121 0.979 0.981
Se 0.623 0.810 0.594
Se 0.126 0.131 0.232
Se 0.123 0.761 0.756
Se 0.626 0.094 0.383
Se 0.624 0.050 0.676
Se 0.621 0.407 0.130
Se 0.123 0.825 0.454
Se 0.622 0.771 0.904
Se 0.126 0.078 0.534
Se 0.625 0.861 0.298
Se 0.121 0.198 0.053
Se 0.123 0.056 0.820
Se 0.122 0.481 0.977
Se 0.625 0.313 0.592
Se 0.125 0.632 0.232
Se 0.624 0.594 0.383
Se 0.623 0.547 0.681
Se 0.620 0.906 0.134
Se 0.126 0.330 0.452
Se 0.622 0.270 0.900
Se 0.123 0.574 0.537
Se 0.626 0.362 0.296
Se 0.121 0.696 0.057
F 0.623 0.255 0.741
F 0.625 0.546 0.817
Fe has 5 Se at 2.38–2.55 Å; Si has 4 Se/F at 1.59–2.30 Å.
By those neighbours, the Fe polyhedra share corners and edges with one another and form chains; the Si polyhedra share corners and edges with one another and form chains. All the bonds between cations and anions together form chains and sheets.

A calculation below may use another cell or other axes, or relax the structure again.

## Magnetism of Fe3Si4Se12F, polymorph S2

These runs look for the magnetic ground state. They fix a Hubbard U, try several fillings of the open shells, and go on to compare spin orders where there are any to compare.

Starting structure, polymorph S2, from a relaxation in r²SCAN+rVV10 that didn't meet its tolerances
atoms  volume (Å³ an atom)
40     23.803

Our DFT code, linear response in r²SCAN+U, polymorph S2, in a first state, with U in = Fe 4.0 eV, cell repeated 2×1×1
Crystal: 80 atoms, lattice volume = 1904.239 Å³
Fe (atom 10 and its equivalents): n₀ = 6.3539, χ₀ = -0.2029 eV⁻¹, χ = -0.1019 eV⁻¹, U = 4.858 eV
Fe (atom 11 and its equivalents): n₀ = 6.3106, χ₀ = -0.1673 eV⁻¹, χ = -0.0916 eV⁻¹, U = 4.929 eV
Fe (atom 12 and its equivalents): n₀ = 6.1982, χ₀ = -0.4093 eV⁻¹, χ = -0.1471 eV⁻¹, U = 4.344 eV
Fe (atom 13 and its equivalents): n₀ = 6.3513, χ₀ = -0.1977 eV⁻¹, χ = -0.1009 eV⁻¹, U = 4.819 eV
Fe (atom 14 and its equivalents): n₀ = 6.3108, χ₀ = -0.1677 eV⁻¹, χ = -0.0920 eV⁻¹, U = 4.905 eV
Fe (atom 15 and its equivalents): n₀ = 6.2003, χ₀ = -0.4062 eV⁻¹, χ = -0.1454 eV⁻¹, U = 4.404 eV

Our DFT code, linear response in r²SCAN+U, polymorph S2, in the lowest state of the search below, with U in = Fe 4.71 eV, cell repeated 2×1×1
Crystal: 80 atoms, lattice volume = 1904.239 Å³
Fe (atom 10 and its equivalents): n₀ = 6.3554, χ₀ = -0.1933 eV⁻¹, χ = -0.0997 eV⁻¹, U = 4.854 eV
Fe (atom 11 and its equivalents): n₀ = 6.2924, χ₀ = -0.1410 eV⁻¹, χ = -0.0858 eV⁻¹, U = 4.553 eV
Fe (atom 12 and its equivalents): n₀ = 6.3930, χ₀ = -0.2254 eV⁻¹, χ = -0.1053 eV⁻¹, U = 5.049 eV
Fe (atom 13 and its equivalents): n₀ = 6.3512, χ₀ = -0.1884 eV⁻¹, χ = -0.0986 eV⁻¹, U = 4.828 eV
Fe (atom 14 and its equivalents): n₀ = 6.2934, χ₀ = -0.1427 eV⁻¹, χ = -0.0863 eV⁻¹, U = 4.578 eV
Fe (atom 15 and its equivalents): n₀ = 6.3940, χ₀ = -0.2261 eV⁻¹, χ = -0.1054 eV⁻¹, U = 5.056 eV



Occupation-matrix control in r²SCAN+U, polymorph S2, Fe with 6 electrons on four of the cell's six Fe ions, over which the whole cell's energy is shared, while the others start as they last ended: 9 of 9 starts converged (the shell has 5 high-spin fillings), and the lowest 9 are listed
start                         above lowest (eV an ion)  gap (eV)  moments (μB)
↑ z2 xz yz x2-y2 xy, ↓ z2     0.0000                    0.00      Fe |m| 3.40 to 3.59
↑ z2 xz yz x2-y2 xy, ↓ yz     0.0010                    0.00      Fe |m| 3.41 to 3.59
↑ z2 xz yz x2-y2 xy, ↓ xz     0.0012                    0.00      Fe |m| 3.41 to 3.59
↑ z2 xz yz x2-y2 xy, ↓ x2-y2  0.1791                    0.00      Fe |m| 3.48 to 3.80 Se |m| 0.00 to 0.25
↑ z2 xz yz x2-y2 xy, ↓ xy     0.1988                    0.00      Fe |m| 3.38 to 3.67
↑ z2 xz yz xy, ↓ yz xy        0.2007                    0.00      Fe |m| 2.25 to 3.48 Se |m| 0.00 to 0.30
↑ z2 xz yz xy, ↓ xz xy        0.2037                    0.00      Fe |m| 2.26 to 3.47 Se |m| 0.00 to 0.30
↑ z2 xz xy, ↓ z2 xz xy        1.1015                    0.00      Fe |m| 0.02 to 3.56
↑ xz yz xy, ↓ xz yz xy        1.1144                    0.00      Fe |m| 0.09 to 3.53

Occupation-matrix control in r²SCAN+U, polymorph S2, Fe with 5 electrons on two of the cell's six Fe ions, over which the whole cell's energy is shared, while the others start as they last ended: 5 of 5 starts converged (the shell has 1 high-spin filling), and the lowest 5 are listed
start                        above lowest (eV an ion)  gap (eV)  moments (μB)
↑ z2 xz yz xy, ↓ xy          0.0000                    0.00      Fe |m| 3.22 to 3.48 Se |m| 0.00 to 0.21
↑ xz yz xy, ↓ xz xy          0.0000                    0.00      Fe |m| 3.22 to 3.48 Se |m| 0.00 to 0.21
↑ z2 xz yz xy, ↓ yz          0.0039                    0.00      Fe |m| 3.22 to 3.48 Se |m| 0.00 to 0.20
↑ z2 xz yz x2-y2 xy, ↓ none  0.0638                    0.00      Fe |m| 3.40 to 3.59
↑ xz yz xy, ↓ yz xy          0.4764                    0.00      Fe |m| 1.85 to 3.47 Se |m| 0.00 to 0.28

The routes to the ground state at that U, polymorph S2. Each is named for its start, which the run is free to leave. The fillings tried have the nominal charge's count of electrons, or one within an electron of it. Where none of them beat the state that the search began with, an element's lowest filling is that state's
route                          E (eV)         gap (eV)  moments (μB)
lowest of all                  -165128.203    0.0       Fe +3.34,+3.48,+3.23,+3.35,+3.48,+3.22 Se |m| 0.00 to 0.21
each element's lowest filling  -165128.20296  0.0       Fe +3.34,+3.48,+3.23,+3.35,+3.48,+3.22 Se |m| 0.00 to 0.21
Our code's search              -165128.1955   0.0       Fe +3.35,+3.48,+3.23,+3.36,+3.48,+3.22 Se |m| 0.00 to 0.20
U-ramping                      not converged            none

Unlike fillings after relaxation of the cell and atoms in r²SCAN+U+D4, polymorph S2. The spin orders are calculated on filling 2
state      atoms  volume (Å³ an atom)  space group  E (eV)         gap (eV)  moments (μB)
filling 1  40     24.833               Pm           -165134.28308  0.0       Fe +3.48,+3.58,+3.41,+3.51,+3.56,+3.38 Se |m| 0.00 to 0.32
filling 2  40     24.896               P1           -165134.48955  0.0       Fe +3.55,+3.59,+3.72,+3.55,+3.59,+3.72
filling 3  40     24.855               P1           -165134.3849   0.0       Fe +3.51,+3.58,+3.43,+3.52,+3.57,+3.72 Se |m| 0.00 to 0.28

The same in HSE06+D4, polymorph S2
state      E (eV)         gap (eV)  moments (μB)
filling 2  -164902.39445  0.0       Fe +3.52,+3.50,+3.65,+3.53,+3.50,+3.65
filling 3  -164902.04247  0.0       Fe +3.46,+3.49,+3.34,+3.50,+3.49,+3.66 Se |m| 0.00 to 0.26
filling 1  -164901.67282  0.0       Fe +3.40,+3.48,+3.33,+3.40,+3.47,+3.32 Se |m| 0.00 to 0.20

The primitive cell to which the supercells and wavevectors below refer, and its spins, polymorph S2
a =   3.5658  -0.0046   0.0009  (Å; length 3.566)
b =  -0.0089  12.1867   0.0572  (Å; length 12.187)
c =   0.0199   5.2244  22.9410  (Å; length 23.528)
element  fractional position   moment (μB)
Fe       0.1405 0.1817 0.6272  +3.55
Fe       0.1300 0.2430 0.3514  +3.59
Fe       0.6281 0.2414 0.5087  +3.72
Fe       0.1094 0.6767 0.6345  +3.55
Fe       0.1186 0.7405 0.3544  +3.59
Fe       0.6177 0.7318 0.5120  +3.71

Collinear spin orders in r²SCAN+U, polymorph S2: the lowest 14 of 16, each against parallel spins in its own supercell (rows of the matrix on the primitive cell)
supercell    spins         above parallel (meV a primitive cell)  gap (eV)
100/010/001  uudddu        -101.724                               0.00
100/010/001  uddddu        -53.722                                0.00
100/010/001  uduuud        -18.450                                0.00
100/010/001  uduudu        -0.099                                 0.00
100/010/001  uddduu        9.664                                  0.00
100/010/001  uddudd        21.755                                 0.00
100/010/001  udddud        25.042                                 0.00
101/010/002  uduuuddudddu  25.711                                 0.00
101/011/002  uuuudddddduu  27.690                                 0.00
100/010/001  uuduud        35.026                                 0.00
100/010/001  uuuddu        40.973                                 0.00
101/010/002  uuuduudddudd  45.086                                 0.00
100/011/002  uuuududdddud  80.655                                 0.00
100/011/002  uuudddddduuu  97.942                                 0.00

The order that is called the lowest from here on, polymorph S2
uudddu in 100/010/001

Orders of polymorph S2 that are left out of that ranking and of the fit
supercell    spins         above parallel (meV a primitive cell)  why
100/010/001  ududud        42.696                                 A shell's filling changed, in it or in its cell's parallel start.
100/010/001  uuduuu        7.626                                  A shell's filling changed, in it or in its cell's parallel start.
101/010/002  uddduuduuudd  22.691                                 A shell's filling changed, in it or in its cell's parallel start.
101/010/002  uuduuddduddu  64.778                                 A shell's filling changed, in it or in its cell's parallel start.
100/010/001  uuudud        105.549                                A shell's filling changed, in it or in its cell's parallel start.
101/010/002  uudddudduuud  36.853                                 A shell's filling changed, in it or in its cell's parallel start.
101/010/002  udduddduuduu  53.326                                 A shell's filling changed, in it or in its cell's parallel start.
101/010/002  ududddduduuu  37.044                                 A shell's filling changed, in it or in its cell's parallel start.
101/010/002  uuuududdddud  39.757                                 A shell's filling changed, in it or in its cell's parallel start.
101/010/002  uudduddduudu  66.228                                 A shell's filling changed, in it or in its cell's parallel start.
100/011/002  uduudududdud  24.993                                 A shell's filling changed, in it or in its cell's parallel start.
100/011/002  uudduudduudd  9.593                                  A shell's filling changed, in it or in its cell's parallel start.
100/011/002  udddduduuuud  -53.900                                A shell's filling changed, in it or in its cell's parallel start.
101/011/002  uddduuduuudd  49.374                                 A shell's filling changed, in it or in its cell's parallel start.
101/011/002  uudduddduudu  59.716                                 A shell's filling changed, in it or in its cell's parallel start.
101/011/002  udddddduuuuu  56.791                                 A shell's filling changed, in it or in its cell's parallel start.

Heisenberg fit, E = −Σ J s·s′ over pairs of unit spins within 13.5 Å, polymorph S2: 16 orders, rms energy 71.599 meV, rms miss of an order that is left out 14.439 meV
pair   distance (Å)  pairs a cell  J (meV)         error (meV)
Fe–Fe  3.22–3.34     4             -6.883          2.686
Fe–Fe  3.57–3.57     6             0.379           0.771
Fe–Fe  4.09–4.11     4             -10.498         2.148
Fe–Fe  5.96–6.12     9             -1.991          2.417
Fe–Fe  6.19–6.36     2             -1.319          2.427
Fe–Fe  6.46–6.60     7             4.105           1.766
Fe–Fe  6.75–6.90     8             6.939           0.867
Fe–Fe  6.95–7.13     19            2.416           1.098
Fe–Fe  7.16–7.32     3             -1.761          1.192
Fe–Fe  7.36–7.39     2             not determined
Fe–Fe  7.93–7.98     4             not determined
Fe–Fe  8.23–8.41     4             not determined
Fe–Fe  8.44–8.59     8             not determined
Fe–Fe  8.66–8.72     2             not determined
Fe–Fe  8.93–9.01     2             not determined
Fe–Fe  9.14–9.33     9             not determined
Fe–Fe  9.35–9.52     16            not determined
Fe–Fe  9.59–9.65     7             not determined
Fe–Fe  9.90–10.08    4             not determined
Fe–Fe  10.70–10.83   7             not determined
Fe–Fe  10.90–11.08   10            not determined
Fe–Fe  11.17–11.28   5             not determined
Fe–Fe  11.64–11.84   6             not determined
Fe–Fe  11.85–11.85   2             not determined
Fe–Fe  12.06–12.24   13            not determined
Fe–Fe  12.26–12.41   10            not determined
Fe–Fe  12.47–12.65   9             not determined
Fe–Fe  12.69–12.82   18            not determined
Fe–Fe  13.01–13.16   10            not determined
Fe–Fe  13.42–13.49   2             not determined

Our DFT code, HSE06, polymorph S2, the lowest order, run in supercell 100/010/001
Crystal: 40 atoms, lattice volume = 995.833 Å³
Magnetization: 0.4136 μB (263.2068 up, 262.7932 down)
Absolute magnetization: 24.6995 μB (∫|ρ↑−ρ↓|, with the PAW one-centre terms)
E sigma→0 (E₀):  -164891.507659 eV

Our DFT code, HSE06, polymorph S2, a rival (uddddu in 100/010/001), run in supercell 100/010/001
Crystal: 40 atoms, lattice volume = 995.833 Å³
Magnetization: -7.5000 μB (259.2500 up, 266.7500 down)
Absolute magnetization: 24.7821 μB (∫|ρ↑−ρ↓|, with the PAW one-centre terms)
E sigma→0 (E₀):  -164891.418257 eV

That rival above the lowest order, polymorph S2. It is the closest among the orders that fit one supercell with the lowest, kept their moments before the hybrid and differ from it in the fitted pairs' alignments. The hybrid's difference is rounded to a hundredth of a meV
functional  meV a primitive cell
r²SCAN+U    48.002
HSE06       89.400
a hybrid run here has next to no gap, so its net moment needn't follow its count of spins, and the difference can include a change of band filling

Classical Monte Carlo on the fitted couplings, without anisotropy, polymorph S2. Those that aren't determined keep the damped fit's own values. The order parameter m is the root of the spins' share in their strongest wavevector, and the other columns are the largest cell's. χ is from the net moment's mean square with nothing subtracted, so in a cell with a net moment it grows with the cell
T (K)  m, 576 spins  m, 768 spins  m, 4608 spins  C (k_B a spin)  χ (μB/T a spin)  net moment / saturation  wavevector
17.5   0.785         0.745         0.743          1.06            0.0209           0.005                    0 0 0.5
21.6   0.721         0.870         0.771          0.91            0.0209           0.005                    0 0 0.5
28.7   0.790         0.765         0.781          1.01            0.0208           0.006                    0 0 0.25
38     0.739         0.753         0.684          0.97            0.019            0.007                    0 0 0.25
50     0.729         0.729         0.617          1.14            0.0205           0.008                    0 0 0.25
62.4   0.663         0.646         0.584          1.11            0.0184           0.009                    0 0 0.25
77.2   0.633         0.596         0.537          1.23            0.0167           0.009                    0 0 0.25
102    0.514         0.487         0.410          1.28            0.0229           0.012                    0 0 0.25
136    0.303         0.277         0.157          1.20            0.0228           0.014                    0 0 0.25
168    0.213         0.190         0.094          0.52            0.019            0.014                    0 0 0.25
223    0.192         0.168         0.077          0.22            0.0148           0.014                    0 0 0.25

Peaks in that Monte Carlo, polymorph S2
spins  peak of m's variance (K)  maximum of smoothed C (K)  its height (k_B a spin)
576    17.34                     110                        1.49
768    30.05                     127                        1.49
4608   56.19                     118                        1.70
peak of m's variance for 8 sets of couplings drawn from the fit's errors, each cooled through half as many temperatures, 576 spins (K): 26.5, 18.64, 19.26, 28.51, 14.51, 32.78, 26.72, 18.59
their standard deviation (K): 6.28
m at the lowest temperature (2 K), from the smallest cell to the largest: 0.883, 0.973, 0.877
the largest cell's strongest wavevector at the 32 temperatures below the peak: 0 0 0.25 at 21; 0 0 0.5 at 8; 0 0 0 at 3
its highest m there: 0.942
changes of that wavevector where m > 0.7: 13.16–14.12 K, [0.0, 0.0, 0.25] to [0.0, 0.0, 0.0]; 14.12–16.27 K, [0.0, 0.0, 0.0] to [0.0, 0.0, 0.5]; 23.18–26.7 K, [0.0, 0.0, 0.5] to [0.0, 0.0, 0.25]

The lowest order after its own relaxation in r²SCAN+U+D4, polymorph S2
state         atoms  volume (Å³ an atom)  space group  E (eV)         gap (eV)  moments (μB)
lowest order  40     24.857               P1           -165134.62334  0.0       Fe +3.50,+3.57,-3.68,-3.48,-3.57,+3.68 Se |m| 0.00 to 0.24



Our DFT code, the lowest of the runs with spin–orbit coupling, polymorph S2. Fully relativistic potentials give this energy a zero of its own.
r²SCAN+U gives a shell that isn't half full too little orbital moment, in an f shell by several times, so its orbital and total moments here are unreliable
Magnetization: |M| = 0.3943 μB,  M = (+0.0004, +0.0130, +0.3941) μB
E sigma→0 (E₀):  -165041.324870 eV
--- Hubbard shell moments (per corrected site; Tr N in electrons; μ in μ_B) ---
  shell 0 (Fe): Tr N=6.0828  μ_S=(+0.0001, +0.0002, +3.8811)  μ_L=(+0.0017, +0.0071, +0.0799)  μ=(+0.0018, +0.0073, +3.9610)
  shell 1 (Fe): Tr N=6.2794  μ_S=(-0.0003, -0.0000, +3.6539)  μ_L=(-0.0074, -0.0057, +0.0580)  μ=(-0.0077, -0.0057, +3.7119)
  shell 2 (Fe): Tr N=6.1368  μ_S=(+0.0003, -0.0002, -3.7441)  μ_L=(-0.0008, +0.0018, -0.0712)  μ=(-0.0005, +0.0017, -3.8153)
  shell 3 (Fe): Tr N=6.2959  μ_S=(+0.0004, -0.0001, -3.5881)  μ_L=(+0.0071, -0.0017, -0.0567)  μ=(+0.0075, -0.0018, -3.6448)
  shell 4 (Fe): Tr N=6.2677  μ_S=(+0.0009, -0.0008, -3.6635)  μ_L=(+0.0096, +0.0014, -0.0568)  μ=(+0.0105, +0.0007, -3.7203)
  (the other shells' lines are left out)

On the structure relaxed in HSE06+D4, polymorph S2 (40 atoms, P1, 23.617 Å³ an atom). The gaps are between the points of a coarse k-mesh, and so are upper limits
method and order          E (eV)         gap (eV)  net moment (μB)  moments (μB)
HSE06+D4, lowest order    -164903.2554   0.0       -0.0             Fe +3.36,+3.42,-3.51,-3.39,-3.42,+3.52 Se |m| 0.00 to 0.14
HSE06+D4, parallel spins  -164902.70489  0.0       22.0             Fe +3.51,+3.43,+3.51,+3.52,+3.42,+3.52

The lowest order's own cell after that relaxation, and its moments over 0.3 μB, polymorph S2
a =   3.5431  -0.0049  -0.0002  (Å; length 3.543)
b =  -0.0103  11.9578   0.0626  (Å; length 11.958)
c =   0.0119   5.1393  22.3239  (Å; length 22.908)
element  fractional position   moment (μB)
Fe       0.1313 0.1785 0.6206  +3.36
Fe       0.1243 0.2431 0.3528  +3.42
Fe       0.6318 0.2347 0.5101  -3.51
Fe       0.1113 0.6808 0.6248  -3.39
Fe       0.1220 0.7425 0.3550  -3.42
Fe       0.6130 0.7353 0.5119  +3.52

### Limits

An order is the lowest only among the collinear ones that were tried, and on the one state of the open shells that they started from. Any temperature is for classical spins with fitted couplings. For an open f shell that isn't half filled, those leave out the shell's large anisotropy, and the temperature is no prediction.

## Charges and bonding of Fe3Si4Se12F in polymorph S2

It is one ordered structure, in space group P1.

Bader's analysis divides space at the surfaces across which the electron density has no gradient, so that each nucleus has a basin. The basins were found in the density of all electrons, rebuilt from the projector-augmented waves, with the weights of Yu and Trinkle in critic2. The smooth valence density was then added up in them, since a grid can't resolve the cusps at the nuclei.

The cell has 40 atoms, and these vectors in Å, which fix the axes x, y and z and all fractional coordinates: a₁ = (3.4992, 0.0000, 0.0000); a₂ = (0.0068, 12.1214, 0.0000); a₃ = (0.0204, 5.0911, 22.4479). The density is that of r²SCAN+rVV10 in VASP at 600 eV, on a 10×3×2 mesh of k-points, and is tabulated on a grid of 60×216×384 points. A Hubbard U − J of 2.6 eV on the d shell of Fe is added, as calculated in VASP for this composition, chosen within the range tried to match HSE06's moment, and the structure is kept as it was relaxed, without a U and with the relaxation's own spins. That relaxation ended with no gap. The spins are in the lowest collinear order that was found for a cell of 40 atoms, with opposed sublattices.

```
       N       E                     dE             d eps       ncg     rms          rms(c)
DAV:   1     0.574763472509E+04    0.57476E+04   -0.11408E+05 26168   0.217E+03
DAV:   2     0.988299861465E+03   -0.47593E+04   -0.45898E+04 32072   0.940E+02
DAV:   3    -0.204442620120E+03   -0.11927E+04   -0.11104E+04 45296   0.676E+02
DAV:   4    -0.502266295050E+03   -0.29782E+03   -0.27656E+03 45964   0.448E+02
DAV:   5    -0.581492567133E+03   -0.79226E+02   -0.76623E+02 46080   0.282E+02
DAV:   6    -0.605134951830E+03   -0.23642E+02   -0.23046E+02 46080   0.146E+02    0.582E+01
DAV:   7    -0.513910571491E+03    0.91224E+02   -0.35625E+02 45576   0.291E+02    0.324E+01
DAV:   8    -0.516872317187E+03   -0.29617E+01   -0.92695E+01 44352   0.184E+02    0.307E+01
DAV:   9    -0.517927007670E+03   -0.10547E+01   -0.23160E+01 45992   0.649E+01    0.259E+01
DAV:  10    -0.518568938238E+03   -0.64193E+00   -0.61864E+00 45712   0.199E+01    0.257E+01
DAV:  11    -0.519043555559E+03   -0.47462E+00   -0.19542E+00 45808   0.120E+01    0.247E+01
DAV:  12    -0.519494398671E+03   -0.45084E+00   -0.11449E+01 43512   0.719E+01    0.102E+01
DAV:  13    -0.519163550650E+03    0.33085E+00   -0.71487E+00 45864   0.374E+01    0.993E+00
DAV:  14    -0.520028227376E+03   -0.86468E+00   -0.15154E+00 45232   0.157E+01    0.739E+00
DAV:  15    -0.520134275668E+03   -0.10605E+00   -0.10137E+00 44416   0.207E+01    0.506E+00
DAV:  16    -0.520061862734E+03    0.72413E-01   -0.63472E-01 43496   0.158E+01    0.308E+00
DAV:  17    -0.520072007323E+03   -0.10145E-01   -0.17576E-01 45496   0.618E+00    0.185E+00
DAV:  18    -0.520084236824E+03   -0.12230E-01   -0.56041E-02 44872   0.429E+00    0.807E-01
DAV:  19    -0.520085076859E+03   -0.84004E-03   -0.27795E-02 45880   0.182E+00    0.458E-01
DAV:  20    -0.520087700020E+03   -0.26232E-02   -0.13285E-02 44728   0.131E+00    0.300E-01
DAV:  21    -0.520087689718E+03    0.10302E-04   -0.59535E-03 42712   0.113E+00    0.260E-01
DAV:  22    -0.520087768670E+03   -0.78952E-04   -0.26539E-03 44680   0.511E-01    0.152E-01
DAV:  23    -0.520087800910E+03   -0.32240E-04   -0.11930E-03 46056   0.426E-01    0.879E-02
DAV:  24    -0.520087930270E+03   -0.12936E-03   -0.51236E-04 42696   0.214E-01    0.632E-02
DAV:  25    -0.520088052044E+03   -0.12177E-03   -0.26652E-04 31144   0.205E-01    0.522E-02
DAV:  26    -0.520088131744E+03   -0.79700E-04   -0.16991E-04 27264   0.130E-01    0.513E-02
DAV:  27    -0.520088230720E+03   -0.98976E-04   -0.15480E-04 26376   0.136E-01    0.534E-02
DAV:  28    -0.520088196894E+03    0.33826E-04   -0.59132E-05 23360   0.106E-01    0.529E-02
DAV:  29    -0.520088185725E+03    0.11168E-04   -0.37417E-05 23288   0.475E-02
   1 F= -.52008819E+03 E0= -.52008300E+03  d E =-.103729E-01  mag=    -0.0361
```

This is critic2's table, with the atoms in order of atomic number. Volumes are in bohr³, each of 0.14818 Å³. The last column has the valence electrons in each basin, and the columns cp, ncp and mult, which label the sites, aren't used. Nor are Pop and Lap, the sums of the whole density and its Laplacian, which the cusps spoil.

```
* Integrated atomic properties
# Integrable properties 1 to 4
# Id   cp   ncp   Name  Z   mult     Volume            Pop             Lap          electrons
  1    1    1      F    9   --   1.39437584E+02  9.84883382E+00  3.96282930E-01  7.86458250E+00
  2    2    2      F    9   --   1.42275935E+02  9.83654770E+00  3.17091725E-01  7.85577075E+00
  3    3    3      Si   14  --   5.77969318E+01  1.17080369E+01  1.35056074E-01  1.89258337E+00
  4    4    4      Si   14  --   4.79144567E+01  1.13849495E+01  8.39641616E-02  1.56453279E+00
  5    5    5      Si   14  --   5.83172508E+01  1.17612195E+01  1.60632077E-01  1.89414424E+00
  6    6    6      Si   14  --   6.06222149E+01  1.19348199E+01  4.44962236E-02  1.94132646E+00
  7    7    7      Si   14  --   5.95516568E+01  1.17215473E+01 -7.26454968E-02  1.89041785E+00
  8    8    8      Si   14  --   4.72581933E+01  1.14349648E+01 -3.63012396E-01  1.53519436E+00
  9    9    9      Si   14  --   5.82225863E+01  1.17780482E+01 -1.75202282E-02  1.89569851E+00
  10   10   10     Si   14  --   6.07726449E+01  1.19054311E+01  1.35137921E-01  1.94357525E+00
  11   11   11     Fe   26  --   7.75019913E+01  2.39894564E+01 -7.84614566E-02  1.48877409E+01
  12   12   12     Fe   26  --   7.96800981E+01  2.37504547E+01 -4.27868738E-01  1.48141732E+01
  13   13   13     Fe   26  --   7.26299748E+01  2.39910153E+01 -2.16911760E-01  1.49165734E+01
  14   14   14     Fe   26  --   7.31172902E+01  2.40076112E+01  1.18669043E-01  1.48625944E+01
  15   15   15     Fe   26  --   7.97574137E+01  2.42428012E+01  6.91361886E-02  1.48135304E+01
  16   16   16     Fe   26  --   7.28578953E+01  2.41244809E+01 -6.46072368E-01  1.49134415E+01
  17   17   17     Se   34  --   2.14431663E+02  3.41266721E+01  2.88981228E-01  7.05400143E+00
  18   18   18     Se   34  --   1.94486567E+02  3.52457861E+01  7.13321713E-01  6.70150715E+00
  19   19   19     Se   34  --   2.38801427E+02  3.37004466E+01  6.61788528E-01  7.02579277E+00
  20   20   20     Se   34  --   2.38933540E+02  3.38635680E+01  1.97540315E-01  7.08598462E+00
  21   21   21     Se   34  --   1.97477125E+02  3.36393051E+01  2.16328035E-01  6.95493290E+00
  22   22   22     Se   34  --   2.06785500E+02  3.35680599E+01 -3.09573202E-01  6.95903947E+00
  23   23   23     Se   34  --   2.45167017E+02  3.64958241E+01  8.84261161E-01  7.04852898E+00
  24   24   24     Se   34  --   1.92866973E+02  3.32656686E+01 -1.90735893E-01  6.70896736E+00
  25   25   25     Se   34  --   2.39911379E+02  3.39859791E+01 -8.16337293E-02  7.04492756E+00
  26   26   26     Se   34  --   1.91829194E+02  3.38525584E+01  4.76117504E-02  6.67586394E+00
  27   27   27     Se   34  --   2.02520740E+02  3.38837748E+01 -1.79291378E-01  6.97084356E+00
  28   28   28     Se   34  --   2.22947201E+02  3.48269584E+01 -7.31748327E-01  7.05775388E+00
  29   29   29     Se   34  --   2.40481257E+02  3.45278198E+01 -1.37529650E-01  7.09658875E+00
  30   30   30     Se   34  --   2.29226433E+02  3.52507852E+01 -8.76282304E-01  7.04282372E+00
  31   31   31     Se   34  --   1.99942804E+02  3.32177265E+01  2.76439532E-02  6.67997301E+00
  32   32   32     Se   34  --   2.36867012E+02  3.36211827E+01 -3.44713960E-01  7.02744893E+00
  33   33   33     Se   34  --   1.96971838E+02  3.37656473E+01  6.49300372E-01  6.94933159E+00
  34   34   34     Se   34  --   2.34371693E+02  3.36380705E+01  4.06362441E-03  6.93337971E+00
  35   35   35     Se   34  --   2.43189832E+02  3.37529521E+01  8.98919877E-02  7.04661809E+00
  36   36   36     Se   34  --   1.91111146E+02  3.32909041E+01  1.08757095E-02  6.70946739E+00
  37   37   37     Se   34  --   2.61639007E+02  3.37705570E+01  2.77618563E-02  7.03043367E+00
  38   38   38     Se   34  --   1.91810688E+02  3.35485508E+01 -1.09914901E-01  6.68241339E+00
  39   39   39     Se   34  --   2.03752404E+02  3.36621053E+01 -7.70741581E-01  6.96892064E+00
  40   40   40     Se   34  --   2.21982586E+02  3.41052832E+01  2.74820791E-01  7.05857461E+00
------------------------------------------------------------------------------------------------
  Sum                            6.42521914E+03  1.07402640E+03 -2.79724022E-11  2.85999997E+02
```

critic2 took 21.4 s, reading the grids included, with 16 threads (AMD EPYC).

The basins hold 286.000 of the cell's 286 valence electrons, and fill 952.12 of its 952.12 Å³. An atom's charge is the valence count that the calculation gives it, less the electrons N in its basin. Its radius is that of a sphere of the basin's volume.

The moments are sums of VASP's spin density in soft-edged spheres round the atoms, as large as can be without overlapping (radii Fe 1.08 Å, Se 1.03 Å). They miss the spin between the spheres, so they can lie below VASP's projected moments.

| Site | Atoms | Fractional position | Valence | N | Charge (e) | Volume (Å³) | Radius (Å) | Moment in a sphere (μB) |
| --- | --- | --- | --- | --- | --- | --- | --- | --- |
| Fe1 | 1 | 0.125 0.173 0.615 | 16 | 14.888 | +1.112 | 11.48 | 1.40 | +3.68 |
| Fe2 | 1 | 0.126 0.252 0.363 | 16 | 14.814 | +1.186 | 11.81 | 1.41 | +3.77 |
| Fe3 | 1 | 0.626 0.217 0.512 | 16 | 14.917 | +1.083 | 10.76 | 1.37 | -3.60 |
| Fe4 | 1 | 0.123 0.671 0.619 | 16 | 14.863 | +1.137 | 10.83 | 1.37 | -3.70 |
| Fe5 | 1 | 0.124 0.751 0.365 | 16 | 14.813 | +1.187 | 11.82 | 1.41 | -3.77 |
| Fe6 | 1 | 0.623 0.713 0.515 | 16 | 14.913 | +1.087 | 10.80 | 1.37 | +3.60 |
| Si1 | 1 | 0.122 0.803 0.962 | 4 | 1.893 | +2.107 | 8.56 | 1.27 | 0.00 |
| Si2 | 1 | 0.623 0.640 0.756 | 4 | 1.565 | +2.436 | 7.10 | 1.19 | 0.00 |
| Si3 | 1 | 0.121 0.374 0.072 | 4 | 1.894 | +2.106 | 8.64 | 1.27 | 0.00 |
| Si4 | 1 | 0.626 0.050 0.292 | 4 | 1.941 | +2.059 | 8.98 | 1.29 | 0.00 |
| Si5 | 1 | 0.122 0.304 0.957 | 4 | 1.890 | +2.110 | 8.82 | 1.28 | 0.00 |
| Si6 | 1 | 0.623 0.121 0.759 | 4 | 1.535 | +2.465 | 7.00 | 1.19 | 0.00 |
| Si7 | 1 | 0.120 0.872 0.076 | 4 | 1.896 | +2.104 | 8.63 | 1.27 | 0.00 |
| Si8 | 1 | 0.625 0.551 0.291 | 4 | 1.944 | +2.056 | 9.01 | 1.29 | 0.00 |
| Se1 | 1 | 0.121 0.979 0.981 | 6 | 7.054 | -1.054 | 31.78 | 1.96 | 0.00 |
| Se2 | 1 | 0.623 0.810 0.594 | 6 | 6.702 | -0.702 | 28.82 | 1.90 | -0.04 |
| Se3 | 1 | 0.126 0.131 0.232 | 6 | 7.026 | -1.026 | 35.39 | 2.04 | 0.00 |
| Se4 | 1 | 0.123 0.761 0.756 | 6 | 7.086 | -1.086 | 35.41 | 2.04 | -0.02 |
| Se5 | 1 | 0.626 0.094 0.383 | 6 | 6.955 | -0.955 | 29.26 | 1.91 | +0.10 |
| Se6 | 1 | 0.624 0.050 0.676 | 6 | 6.959 | -0.959 | 30.64 | 1.94 | +0.11 |
| Se7 | 1 | 0.621 0.407 0.130 | 6 | 7.048 | -1.048 | 36.33 | 2.05 | 0.00 |
| Se8 | 1 | 0.123 0.825 0.454 | 6 | 6.709 | -0.709 | 28.58 | 1.90 | -0.01 |
| Se9 | 1 | 0.622 0.771 0.904 | 6 | 7.045 | -1.045 | 35.55 | 2.04 | 0.00 |
| Se10 | 1 | 0.126 0.078 0.534 | 6 | 6.676 | -0.676 | 28.43 | 1.89 | 0.00 |
| Se11 | 1 | 0.625 0.861 0.298 | 6 | 6.971 | -0.971 | 30.01 | 1.93 | -0.11 |
| Se12 | 1 | 0.121 0.198 0.053 | 6 | 7.058 | -1.058 | 33.04 | 1.99 | 0.00 |
| Se13 | 1 | 0.123 0.056 0.820 | 6 | 7.097 | -1.097 | 35.64 | 2.04 | +0.01 |
| Se14 | 1 | 0.122 0.481 0.977 | 6 | 7.043 | -1.043 | 33.97 | 2.01 | 0.00 |
| Se15 | 1 | 0.625 0.313 0.592 | 6 | 6.680 | -0.680 | 29.63 | 1.92 | +0.05 |
| Se16 | 1 | 0.125 0.632 0.232 | 6 | 7.027 | -1.027 | 35.10 | 2.03 | 0.00 |
| Se17 | 1 | 0.624 0.594 0.383 | 6 | 6.949 | -0.949 | 29.19 | 1.91 | -0.10 |
| Se18 | 1 | 0.623 0.547 0.681 | 6 | 6.933 | -0.933 | 34.73 | 2.02 | -0.12 |
| Se19 | 1 | 0.620 0.906 0.134 | 6 | 7.047 | -1.047 | 36.04 | 2.05 | 0.00 |
| Se20 | 1 | 0.126 0.330 0.452 | 6 | 6.710 | -0.710 | 28.32 | 1.89 | 0.00 |
| Se21 | 1 | 0.622 0.270 0.900 | 6 | 7.030 | -1.030 | 38.77 | 2.10 | 0.00 |
| Se22 | 1 | 0.123 0.574 0.537 | 6 | 6.682 | -0.682 | 28.42 | 1.89 | 0.00 |
| Se23 | 1 | 0.626 0.362 0.296 | 6 | 6.969 | -0.969 | 30.19 | 1.93 | +0.11 |
| Se24 | 1 | 0.121 0.696 0.057 | 6 | 7.059 | -1.059 | 32.89 | 1.99 | 0.00 |
| F1 | 1 | 0.623 0.255 0.741 | 7 | 7.865 | -0.865 | 20.66 | 1.70 | 0.00 |
| F2 | 1 | 0.625 0.546 0.817 | 7 | 7.856 | -0.856 | 21.08 | 1.71 | 0.00 |

For an error bar the charges were found again in r²SCAN+U with lighter settings: 500 eV, a 3×1×1 mesh, a grid of 50×180×320 points and no rVV10.

```
* Integrated atomic properties
# Integrable properties 1 to 4
# Id   cp   ncp   Name  Z   mult     Volume            Pop             Lap          electrons
  1    1    1      F    9   --   1.39531009E+02  1.00226389E+01 -8.81125043E-02  7.86253516E+00
  2    2    2      F    9   --   1.42087741E+02  9.80832678E+00  1.47016933E-01  7.85300995E+00
  3    3    3      Si   14  --   5.75267121E+01  1.18433441E+01  1.69846203E-01  1.88527401E+00
  4    4    4      Si   14  --   4.76529460E+01  1.22617174E+01 -1.22510571E-01  1.55512348E+00
  5    5    5      Si   14  --   5.80168121E+01  1.20401720E+01 -1.71097731E-02  1.88590095E+00
  6    6    6      Si   14  --   6.02737798E+01  1.18057716E+01 -1.15315885E+00  1.93111087E+00
  7    7    7      Si   14  --   5.91934088E+01  1.18441104E+01  1.43459452E-01  1.88167698E+00
  8    8    8      Si   14  --   4.70040700E+01  1.14346009E+01  3.88752037E-01  1.52777555E+00
  9    9    9      Si   14  --   5.78668154E+01  1.19474750E+01  2.27317201E+00  1.88555766E+00
  10   10   10     Si   14  --   6.04121216E+01  1.20109290E+01 -1.08854171E+00  1.93313458E+00
  11   11   11     Fe   26  --   7.71639663E+01  2.56987379E+01  5.18272039E-01  1.48827657E+01
  12   12   12     Fe   26  --   7.93281183E+01  2.37055168E+01  3.07372340E-01  1.48108887E+01
  13   13   13     Fe   26  --   7.22931553E+01  2.51423005E+01 -2.03625160E-01  1.49103858E+01
  14   14   14     Fe   26  --   7.28626370E+01  2.62376923E+01  3.09856832E+00  1.48610342E+01
  15   15   15     Fe   26  --   7.95472578E+01  2.57230042E+01 -1.74932357E-05  1.48163590E+01
  16   16   16     Fe   26  --   7.25108983E+01  2.42142183E+01 -3.72961772E-01  1.49063331E+01
  17   17   17     Se   34  --   2.14120749E+02  3.66280619E+01  5.52885733E-01  7.04420228E+00
  18   18   18     Se   34  --   1.94681369E+02  4.03834078E+01 -6.48068208E-01  6.70257539E+00
  19   19   19     Se   34  --   2.39596578E+02  3.35708980E+01  3.93086977E-01  7.04673903E+00
  20   20   20     Se   34  --   2.39565857E+02  3.72557412E+01 -3.85842921E+00  7.10284692E+00
  21   21   21     Se   34  --   1.97456738E+02  3.37969599E+01  4.02161471E-01  6.95314503E+00
  22   22   22     Se   34  --   2.06785094E+02  3.74387817E+01 -1.40370002E-01  6.95859722E+00
  23   23   23     Se   34  --   2.45414404E+02  3.48382236E+01 -8.25699745E-02  7.05860022E+00
  24   24   24     Se   34  --   1.93177940E+02  3.34280845E+01 -7.47290181E-01  6.71494543E+00
  25   25   25     Se   34  --   2.40159405E+02  3.65816159E+01 -2.44147762E-01  7.05790181E+00
  26   26   26     Se   34  --   1.92009285E+02  3.42869443E+01  1.91161070E-01  6.67633709E+00
  27   27   27     Se   34  --   2.02810018E+02  3.54356672E+01 -7.31438771E-01  6.97499816E+00
  28   28   28     Se   34  --   2.22549416E+02  3.48000051E+01  1.69219802E-01  7.04602515E+00
  29   29   29     Se   34  --   2.41171946E+02  3.42003626E+01  7.36903943E-01  7.11373137E+00
  30   30   30     Se   34  --   2.28726359E+02  3.35665521E+01  5.03483109E-01  7.03168934E+00
  31   31   31     Se   34  --   1.99975040E+02  3.31922867E+01 -5.58253694E-01  6.68152065E+00
  32   32   32     Se   34  --   2.37660915E+02  3.39184629E+01  1.12905152E-01  7.04830365E+00
  33   33   33     Se   34  --   1.97034055E+02  3.39309399E+01 -7.21290887E-02  6.94843750E+00
  34   34   34     Se   34  --   2.34232338E+02  3.40413100E+01  9.21067942E-02  6.93111659E+00
  35   35   35     Se   34  --   2.43448637E+02  6.85603799E+01 -6.10804782E-01  7.05756824E+00
  36   36   36     Se   34  --   1.91296438E+02  3.32312420E+01 -3.48594993E-01  6.71209990E+00
  37   37   37     Se   34  --   2.61930288E+02  3.43757803E+01 -2.21646740E-02  7.04388692E+00
  38   38   38     Se   34  --   1.92086349E+02  3.53284217E+01  8.35339568E-02  6.68482003E+00
  39   39   39     Se   34  --   2.04001362E+02  3.39300371E+01  1.13605153E+00  6.97277121E+00
  40   40   40     Se   34  --   2.21619127E+02  3.52527106E+01 -3.62294802E-01  7.04768116E+00
  41    --   --    ??   --  --   4.37989238E-01  5.90287711E-04  5.26351179E-02  5.91009712E-04
------------------------------------------------------------------------------------------------
  Sum                            6.42521914E+03  1.13771402E+03 -2.26728913E-11  2.85999997E+02
```

critic2 took 7.9 s, reading the grids included, with 16 threads (AMD EPYC).

Then they were found with those settings in the hybrid HSE06, with no U.

```
       N       E                     dE             d eps       ncg     rms          rms(c)
DAV:   1    -0.256253230703E+03   -0.25625E+03   -0.54324E+00  2376   0.192E+01    0.249E+00
DAV:   2    -0.256295638772E+03   -0.42408E-01   -0.58672E-01  2680   0.112E+01    0.208E+00
DAV:   3    -0.256293814112E+03    0.18247E-02   -0.11341E-01  2784   0.336E+00    0.181E+00
DAV:   4    -0.256276103125E+03    0.17711E-01   -0.44679E-02  2600   0.395E+00    0.135E+00
DAV:   5    -0.256276162460E+03   -0.59335E-04   -0.32291E-02  2616   0.180E+00    0.114E+00
DAV:   6    -0.256274143340E+03    0.20191E-02   -0.94259E-03  2088   0.227E+00    0.851E-01
DAV:   7    -0.256273649445E+03    0.49390E-03   -0.63201E-03  1856   0.123E+00    0.673E-01
DAV:   8    -0.256273060660E+03    0.58879E-03   -0.42773E-03  1576   0.106E+00    0.519E-01
DAV:   9    -0.256272513673E+03    0.54699E-03   -0.30170E-03  1432   0.760E-01    0.402E-01
DAV:  10    -0.256272285254E+03    0.22842E-03   -0.32256E-03  1120   0.536E-01    0.319E-01
DAV:  11    -0.256271985397E+03    0.29986E-03   -0.14532E-03  1000   0.447E-01    0.259E-01
DAV:  12    -0.256271772945E+03    0.21245E-03   -0.14621E-03   984   0.441E-01    0.221E-01
DAV:  13    -0.256271628060E+03    0.14488E-03   -0.15772E-03   976   0.405E-01    0.191E-01
DAV:  14    -0.256271606169E+03    0.21891E-04   -0.20323E-03  1024   0.437E-01
   1 F= -.25627161E+03 E0= -.25627160E+03  d E =-.421406E-05  mag=    -0.0000
```

```
* Integrated atomic properties
# Integrable properties 1 to 4
# Id   cp   ncp   Name  Z   mult     Volume            Pop             Lap          electrons
  1    1    1      F    9   --   1.39926653E+02  1.00273611E+01 -5.92197066E-02  7.86664592E+00
  2    2    2      F    9   --   1.42389629E+02  9.81273416E+00  1.41048925E-01  7.85571073E+00
  3    3    3      Si   14  --   5.75994406E+01  1.18572860E+01  3.23235112E-01  1.89818688E+00
  4    4    4      Si   14  --   4.77704148E+01  1.22752874E+01  1.42457964E-03  1.56836695E+00
  5    5    5      Si   14  --   5.80797463E+01  1.20540697E+01  4.81675958E-02  1.89881810E+00
  6    6    6      Si   14  --   6.02914554E+01  1.18161024E+01 -1.27127003E+00  1.94206993E+00
  7    7    7      Si   14  --   5.92430367E+01  1.18582031E+01  1.80520093E-01  1.89454678E+00
  8    8    8      Si   14  --   4.72030605E+01  1.14502060E+01  4.68600336E-01  1.54293588E+00
  9    9    9      Si   14  --   5.79282918E+01  1.19609662E+01  2.47314549E+00  1.89821338E+00
  10   10   10     Si   14  --   6.04256975E+01  1.20212936E+01 -1.17180629E+00  1.94402227E+00
  11   11   11     Fe   26  --   7.82048195E+01  2.57300990E+01  5.41381923E-01  1.49146986E+01
  12   12   12     Fe   26  --   8.03540749E+01  2.37325877E+01  3.49209779E-01  1.48353119E+01
  13   13   13     Fe   26  --   7.34306895E+01  2.51805434E+01  1.32919454E-01  1.49486880E+01
  14   14   14     Fe   26  --   7.38521214E+01  2.62699454E+01  3.19053177E+00  1.48926401E+01
  15   15   15     Fe   26  --   8.04623801E+01  2.57327057E+01 -2.02480253E-01  1.48355682E+01
  16   16   16     Fe   26  --   7.36291678E+01  2.42524233E+01 -7.87198018E-02  1.49441986E+01
  17   17   17     Se   34  --   2.14140473E+02  3.66279568E+01  9.98219321E-02  7.04002802E+00
  18   18   18     Se   34  --   1.94017168E+02  4.03578972E+01 -6.93089122E-01  6.67918900E+00
  19   19   19     Se   34  --   2.39263282E+02  3.35567411E+01  4.84456754E-02  7.03460662E+00
  20   20   20     Se   34  --   2.39378268E+02  3.72460709E+01 -3.96927002E+00  7.09231918E+00
  21   21   21     Se   34  --   1.97123092E+02  3.37833428E+01 -1.36776816E-01  6.94094969E+00
  22   22   22     Se   34  --   2.06378938E+02  3.74233880E+01 -3.00435014E-01  6.94502623E+00
  23   23   23     Se   34  --   2.45810856E+02  3.48423309E+01  1.62144126E-01  7.05954113E+00
  24   24   24     Se   34  --   1.92414304E+02  3.34024678E+01 -5.16515028E-01  6.69279394E+00
  25   25   25     Se   34  --   2.40240536E+02  3.65805381E+01 -3.48103557E-02  7.05309150E+00
  26   26   26     Se   34  --   1.91356580E+02  3.42609496E+01  1.46024582E-01  6.65384557E+00
  27   27   27     Se   34  --   2.02147210E+02  3.54152881E+01  1.38684239E-01  6.95839787E+00
  28   28   28     Se   34  --   2.22746145E+02  3.48063800E+01  1.16863146E-01  7.04706303E+00
  29   29   29     Se   34  --   2.40703559E+02  3.41874928E+01  7.19610415E-01  7.09866501E+00
  30   30   30     Se   34  --   2.28817178E+02  3.35700548E+01  4.28453322E-01  7.02931994E+00
  31   31   31     Se   34  --   1.99129458E+02  3.31638585E+01 -4.80202818E-01  6.65552396E+00
  32   32   32     Se   34  --   2.37336114E+02  3.39052513E+01 -2.45081269E-02  7.03706188E+00
  33   33   33     Se   34  --   1.96669069E+02  3.39156125E+01 -3.83643455E-01  6.93540188E+00
  34   34   34     Se   34  --   2.33696158E+02  3.40268320E+01 -1.65882230E-01  6.91757333E+00
  35   35   35     Se   34  --   2.43755800E+02  6.85616464E+01 -7.83431966E-01  7.05722797E+00
  36   36   36     Se   34  --   1.90477140E+02  3.32017868E+01 -2.98049244E-01  6.68783963E+00
  37   37   37     Se   34  --   2.61927643E+02  3.43750180E+01  2.37836552E-02  7.03761827E+00
  38   38   38     Se   34  --   1.91494169E+02  3.53066767E+01  2.78201115E-01  6.66525324E+00
  39   39   39     Se   34  --   2.03335298E+02  3.39105692E+01  1.20003943E+00  6.95616750E+00
  40   40   40     Se   34  --   2.21664100E+02  3.52530512E+01 -6.55274978E-01  7.04435155E+00
  41    --   --    ??   --  --   4.05930558E-01  5.26712011E-04  1.31285613E-02  5.18901663E-04
------------------------------------------------------------------------------------------------
  Sum                            6.42521914E+03  1.13771354E+03 -1.76239648E-11  2.85999997E+02
```

The error bar is the root of the sum of the squares of the two changes in each element's mean. It covers the settings and the choice between these two functionals, and not the choice of how to divide space.

| Element | First run (e) | Lighter settings (e) | HSE06 (e) | ± |
| --- | --- | --- | --- | --- |
| Fe | +1.132 | +1.135 | +1.105 | 0.031 |
| Si | +2.180 | +2.189 | +2.177 | 0.016 |
| Se | -0.938 | -0.942 | -0.930 | 0.013 |
| F | -0.860 | -0.858 | -0.861 | 0.004 |

Hirshfeld's rule divides space otherwise. It shares the density at each point among the atoms in proportion to their free, neutral densities, and usually gives smaller charges. Here it was applied to the smooth valence density of the first run.

```
* Integrated atomic properties
# Integrable properties 1 to 4
# Id   cp   ncp   Name  Z   mult     Volume            Pop             Lap          electrons
  1    1    1      F    9   --   9.26236186E+01  9.15143913E+00 -2.22528843E+00  7.15756583E+00
  2    2    2      F    9   --   9.31565180E+01  9.15146899E+00 -2.19878649E+00  7.16122361E+00
  3    3    3      Si   14  --   1.32945481E+02  1.36534872E+01  1.81894530E+00  3.80103631E+00
  4    4    4      Si   14  --   1.57526873E+02  1.35547560E+01  3.41228425E+00  3.71631898E+00
  5    5    5      Si   14  --   1.35354019E+02  1.37052923E+01  1.83576973E+00  3.80141170E+00
  6    6    6      Si   14  --   1.33863374E+02  1.38268765E+01  1.81005546E+00  3.79826665E+00
  7    7    7      Si   14  --   1.41110044E+02  1.36601716E+01  1.83615581E+00  3.79229495E+00
  8    8    8      Si   14  --   1.52611593E+02  1.36410899E+01  3.41456982E+00  3.72234880E+00
  9    9    9      Si   14  --   1.34696680E+02  1.37206568E+01  1.81534518E+00  3.80143769E+00
  10   10   10     Si   14  --   1.33965694E+02  1.37947925E+01  1.80919913E+00  3.79781303E+00
  11   11   11     Fe   26  --   1.22067585E+02  2.49492500E+01  6.74274958E-01  1.57813433E+01
  12   12   12     Fe   26  --   1.27301543E+02  2.47561592E+01  8.21430880E-01  1.57622337E+01
  13   13   13     Fe   26  --   1.13046134E+02  2.49485486E+01  6.06850733E-01  1.58030027E+01
  14   14   14     Fe   26  --   1.16788675E+02  2.49940112E+01  6.89293667E-01  1.57834446E+01
  15   15   15     Fe   26  --   1.27785171E+02  2.52488140E+01  8.17489542E-01  1.57616310E+01
  16   16   16     Fe   26  --   1.13821628E+02  2.50839284E+01  6.08514606E-01  1.58017108E+01
  17   17   17     Se   34  --   1.80827767E+02  3.31488133E+01 -8.95048887E-01  6.09494799E+00
  18   18   18     Se   34  --   1.69089400E+02  3.46398940E+01 -3.67116182E-01  6.13995087E+00
  19   19   19     Se   34  --   1.98680804E+02  3.27409355E+01 -9.24371128E-01  6.08429229E+00
  20   20   20     Se   34  --   1.96626699E+02  3.28487994E+01 -8.99167102E-01  6.09032217E+00
  21   21   21     Se   34  --   1.63497094E+02  3.27807032E+01 -7.89173874E-01  6.12587684E+00
  22   22   22     Se   34  --   1.71897465E+02  3.27035492E+01 -7.16000754E-01  6.12653452E+00
  23   23   23     Se   34  --   2.03730661E+02  3.55379598E+01 -9.18950403E-01  6.10874771E+00
  24   24   24     Se   34  --   1.64677469E+02  3.26662651E+01 -4.26760304E-01  6.15003113E+00
  25   25   25     Se   34  --   1.99458964E+02  3.30276730E+01 -8.93759760E-01  6.10486225E+00
  26   26   26     Se   34  --   1.67298481E+02  3.32564121E+01 -3.49092029E-01  6.12317830E+00
  27   27   27     Se   34  --   1.66130141E+02  3.30297600E+01 -7.74209318E-01  6.14836952E+00
  28   28   28     Se   34  --   1.88536678E+02  3.38489534E+01 -9.04378958E-01  6.09839322E+00
  29   29   29     Se   34  --   1.96209272E+02  3.35120739E+01 -9.01535588E-01  6.10009785E+00
  30   30   30     Se   34  --   1.94369715E+02  3.42718367E+01 -8.90449988E-01  6.08258189E+00
  31   31   31     Se   34  --   1.73391636E+02  3.26213854E+01 -3.07600171E-01  6.12784307E+00
  32   32   32     Se   34  --   1.96565412E+02  3.26614305E+01 -9.25902537E-01  6.08577337E+00
  33   33   33     Se   34  --   1.63120762E+02  3.29113068E+01 -7.85447854E-01  6.12440145E+00
  34   34   34     Se   34  --   1.97097579E+02  3.27914302E+01 -6.65633507E-01  6.11753072E+00
  35   35   35     Se   34  --   2.02005955E+02  3.27947199E+01 -9.04169779E-01  6.10651978E+00
  36   36   36     Se   34  --   1.63253203E+02  3.26909992E+01 -4.28357092E-01  6.15033617E+00
  37   37   37     Se   34  --   2.18266617E+02  3.28167686E+01 -8.52581676E-01  6.09503182E+00
  38   38   38     Se   34  --   1.66712824E+02  3.29500848E+01 -3.52957765E-01  6.12701380E+00
  39   39   39     Se   34  --   1.67457981E+02  3.28097372E+01 -7.73292553E-01  6.14801079E+00
  40   40   40     Se   34  --   1.87651936E+02  3.31241707E+01 -9.00146923E-01  6.09626607E+00
------------------------------------------------------------------------------------------------
  Sum                            6.42521914E+03  1.07402640E+03  1.30379485E-10  2.85999997E+02
```

critic2 took 27.2 s, reading the grids included, with 16 threads (AMD EPYC).

| Element | Valence | Mean N | Hirshfeld charge (e) | Bader charge (e) |
| --- | --- | --- | --- | --- |
| Fe | 16 | 15.782 | +0.218 | +1.132 |
| Si | 4 | 3.779 | +0.221 | +2.180 |
| Se | 6 | 6.115 | -0.115 | -0.938 |
| F | 7 | 7.159 | -0.159 | -0.860 |

The nominal charges are oxidation states that were assumed with the composition, and not calculated, so they need not be this structure's. Against them the mean Bader charges are Fe +1.13 for +3 (38%), Si +2.18 for +4 (55%), Se -0.94 for -2 (47%) and F -0.86 for -1 (86%).

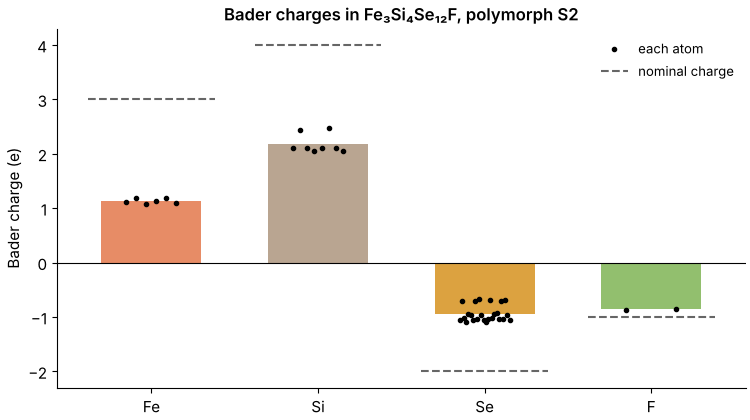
The Bader charge of each atom (dots) and each element's mean (bars), with the assumed nominal charges (dashed).

Neighbours are pairs with no third atom in the sphere that they span, and within 1.2 times either atom's nearest distance, with each distance scaled by the two covalent radii. A contact with under a fifth of the density of the densest one between the same elements is left out, as is one whose line dips twice. Along each pair's straight line the density of all electrons was interpolated, and its least value found. That lies close to the bond critical point of an unbent bond. It is low where closed shells touch, and higher where electrons are shared. Its place divides the distance into two radii.

| Pair | Distance (Å) | In the cell | Least density (e/Å³) | First radius (Å) | Second radius (Å) |
| --- | --- | --- | --- | --- | --- |
| Si6–F1 | 1.593 | 1 | 1.042 | 0.67 | 0.92 |
| Si2–F2 | 1.594 | 1 | 1.041 | 0.67 | 0.92 |
| Si6–Se6 | 2.261 | 1 | 0.665 | 0.84 | 1.42 |
| Si2–Se18 | 2.266 | 1 | 0.665 | 0.84 | 1.43 |
| Si4–Se11 | 2.271 | 1 | 0.639 | 0.84 | 1.43 |
| Si8–Se23 | 2.271 | 1 | 0.639 | 0.84 | 1.43 |
| Si6–Se13 | 2.275 | 2 | 0.644 | 0.82 | 1.46 |
| Si1–Se1 | 2.276 | 1 | 0.635 | 0.82 | 1.46 |
| Si3–Se12 | 2.276 | 1 | 0.636 | 0.82 | 1.46 |
| Si7–Se24 | 2.277 | 1 | 0.634 | 0.82 | 1.46 |
| Si1–Se24 | 2.278 | 1 | 0.635 | 0.82 | 1.46 |
| Si5–Se14 | 2.278 | 1 | 0.633 | 0.82 | 1.46 |
| Si7–Se1 | 2.278 | 1 | 0.637 | 0.82 | 1.46 |
| Si3–Se14 | 2.280 | 1 | 0.634 | 0.82 | 1.46 |
| Si2–Se4 | 2.283 | 1 | 0.637 | 0.82 | 1.46 |
| Si2–Se4 | 2.284 | 1 | 0.637 | 0.82 | 1.46 |
| Si5–Se12 | 2.284 | 1 | 0.629 | 0.82 | 1.46 |
| Si4–Se5 | 2.286 | 1 | 0.630 | 0.85 | 1.44 |
| Si5–Se21 | 2.287 | 2 | 0.628 | 0.82 | 1.46 |
| Si7–Se19 | 2.289 | 2 | 0.624 | 0.82 | 1.46 |
| Si1–Se9 | 2.290 | 2 | 0.625 | 0.82 | 1.47 |
| Si8–Se17 | 2.290 | 1 | 0.627 | 0.85 | 1.44 |
| Si3–Se7 | 2.291 | 2 | 0.623 | 0.82 | 1.47 |
| Si8–Se16 | 2.299 | 2 | 0.615 | 0.83 | 1.47 |
| Si4–Se3 | 2.300 | 2 | 0.615 | 0.83 | 1.47 |
| Fe6–Se2 | 2.378 | 1 | 0.524 | 1.09 | 1.28 |
| Fe3–Se15 | 2.386 | 1 | 0.517 | 1.10 | 1.29 |
| Fe6–Se22 | 2.407 | 2 | 0.503 | 1.11 | 1.30 |
| Fe3–Se10 | 2.408 | 1 | 0.501 | 1.11 | 1.30 |
| Fe1–Se15 | 2.409 | 1 | 0.502 | 1.11 | 1.30 |
| Fe1–Se10 | 2.409 | 1 | 0.494 | 1.08 | 1.32 |
| Fe3–Se10 | 2.409 | 1 | 0.500 | 1.11 | 1.30 |
| Fe1–Se15 | 2.410 | 1 | 0.501 | 1.11 | 1.30 |
| Fe4–Se2 | 2.411 | 1 | 0.500 | 1.11 | 1.30 |
| Fe4–Se2 | 2.412 | 1 | 0.499 | 1.11 | 1.30 |
| Fe4–Se22 | 2.418 | 1 | 0.486 | 1.09 | 1.33 |
| Fe5–Se8 | 2.419 | 1 | 0.488 | 1.09 | 1.33 |
| Fe2–Se20 | 2.422 | 1 | 0.485 | 1.09 | 1.33 |
| Fe3–Se20 | 2.448 | 1 | 0.467 | 1.10 | 1.35 |
| Fe3–Se20 | 2.450 | 1 | 0.466 | 1.10 | 1.35 |
| Fe6–Se8 | 2.450 | 1 | 0.465 | 1.10 | 1.35 |
| Fe6–Se8 | 2.451 | 1 | 0.464 | 1.10 | 1.35 |
| Fe1–Se6 | 2.514 | 1 | 0.411 | 1.13 | 1.38 |
| Fe5–Se11 | 2.514 | 1 | 0.406 | 1.13 | 1.38 |
| Fe1–Se6 | 2.515 | 1 | 0.410 | 1.13 | 1.38 |
| Fe5–Se11 | 2.515 | 1 | 0.404 | 1.13 | 1.38 |
| Fe2–Se23 | 2.518 | 2 | 0.403 | 1.13 | 1.38 |
| Fe4–Se18 | 2.529 | 1 | 0.402 | 1.14 | 1.39 |
| Fe4–Se18 | 2.531 | 1 | 0.401 | 1.14 | 1.39 |
| Fe5–Se17 | 2.552 | 2 | 0.386 | 1.15 | 1.40 |
| Fe2–Se5 | 2.554 | 1 | 0.385 | 1.12 | 1.43 |
| Fe2–Se5 | 2.555 | 1 | 0.384 | 1.12 | 1.43 |
| Fe1–Fe3 | 2.900 | 1 | 0.200 | 1.45 | 1.45 |
| Fe1–Fe3 | 2.904 | 1 | 0.199 | 1.45 | 1.45 |
| Fe4–Fe6 | 2.919 | 1 | 0.197 | 1.46 | 1.46 |
| Fe4–Fe6 | 2.920 | 1 | 0.196 | 1.46 | 1.46 |

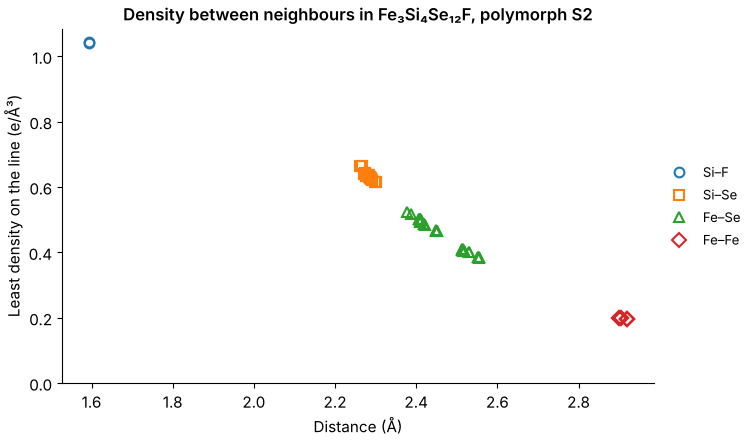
The least electron density on the straight line between each pair of neighbours, against their distance.

This is the density in e/Å³ along the densest contact of each pair of elements, against the share of the way from the first atom to the second.

| Share | Si–F, 1.59 Å | Si–Se, 2.27 Å | Fe–Se, 2.38 Å | Fe–Fe, 2.90 Å |
| --- | --- | --- | --- | --- |
| 0.15 | 36.8 | 12.2 | 19.7 | 12.3 |
| 0.20 | 15.6 | 3.33 | 9.24 | 4.21 |
| 0.25 | 6.25 | 1.18 | 3.83 | 1.45 |
| 0.30 | 2.65 | 0.736 | 1.67 | 0.599 |
| 0.35 | 1.41 | 0.667 | 0.873 | 0.329 |
| 0.40 | 1.06 | 0.67 | 0.596 | 0.239 |
| 0.45 | 1.08 | 0.694 | 0.525 | 0.208 |
| 0.50 | 1.28 | 0.739 | 0.55 | 0.2 |
| 0.55 | 1.63 | 0.814 | 0.635 | 0.209 |
| 0.60 | 2.18 | 0.929 | 0.773 | 0.241 |
| 0.65 | 3 | 1.12 | 0.978 | 0.332 |
| 0.70 | 4.25 | 1.55 | 1.35 | 0.604 |
| 0.75 | 6.04 | 3.02 | 2.47 | 1.46 |
| 0.80 | 8.41 | 9.12 | 7.16 | 4.23 |
| 0.85 | 11.6 | 32.9 | 27.3 | 12.3 |

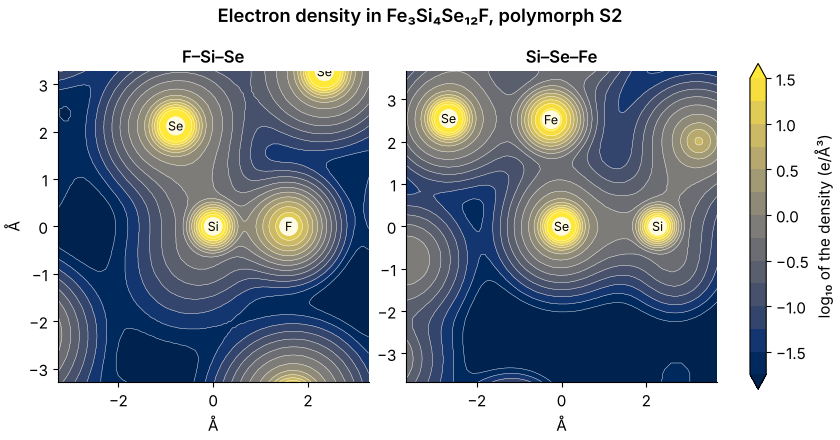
The density of all electrons in planes through F–Si–Se and Si–Se–Fe, with contours a quarter of a decade apart. Atoms within 0.35 Å of a plane are labelled.

The electron localisation function, ELF, is near 1 where electrons pair, 0.5 in a uniform gas, and near 0 between closed shells. It was found from the smooth valence orbitals, as the mean of the two spins', on a grid of 24×80×140 points, so it is only qualitative near a nucleus, and means nothing inside the cores. These are its values along the same lines.

| Share | Si–F | Si–Se | Fe–Se | Fe–Fe |
| --- | --- | --- | --- | --- |
| 0.25 | 0.24 | 0.79 | 0.50 | 0.31 |
| 0.30 | 0.41 | 0.88 | 0.32 | 0.15 |
| 0.35 | 0.56 | 0.91 | 0.21 | 0.12 |
| 0.40 | 0.67 | 0.91 | 0.25 | 0.15 |
| 0.45 | 0.74 | 0.90 | 0.40 | 0.21 |
| 0.50 | 0.78 | 0.89 | 0.57 | 0.24 |
| 0.55 | 0.81 | 0.87 | 0.71 | 0.21 |
| 0.60 | 0.82 | 0.84 | 0.79 | 0.15 |
| 0.65 | 0.82 | 0.81 | 0.81 | 0.12 |
| 0.70 | 0.79 | 0.76 | 0.79 | 0.15 |
| 0.75 | 0.74 | 0.68 | 0.74 | 0.31 |

| Pair | Mean ELF where the density is least |
| --- | --- |
| Si–F | 0.71 |
| Si–Se | 0.89 |
| Fe–Se | 0.42 |
| Fe–Fe | 0.24 |

Only the outer shell of Si counts in this ELF, which raises it beside that element even where a bond is ionic. A high value there doesn't show covalent bonding.

Its maxima above 0.6 that lie over 0.45 Å from every nucleus mark bonding pairs, lone pairs, or the closed outer shell of an anion or a cation. One this close to a heavy atom can lie inside its core. In a void with almost no density the function is unreliable. Those over 0.5 Å beyond the nearest atom's covalent radius aren't listed. This is the highest beside each site.

| Nearest site | ELF | Fractional position | Distance (Å) | Next nearest | Its distance (Å) |
| --- | --- | --- | --- | --- | --- |
| Se21 | 0.94 | 0.625 0.325 0.864 | 0.94 | F2 | 2.66 |
| Se9 | 0.94 | 0.625 0.700 0.900 | 0.88 | Si1 | 2.72 |
| Se3 | 0.94 | 0.125 0.100 0.200 | 0.91 | Si4 | 2.70 |
| Se7 | 0.94 | 0.625 0.475 0.136 | 0.87 | Si3 | 2.73 |
| Se16 | 0.94 | 0.125 0.600 0.200 | 0.91 | Si8 | 2.70 |
| Se19 | 0.94 | 0.625 0.975 0.136 | 0.85 | Si7 | 2.68 |
| Se4 | 0.94 | 0.125 0.812 0.721 | 0.89 | Si2 | 2.71 |
| Se13 | 0.94 | 0.125 0.975 0.829 | 0.96 | Si6 | 2.74 |
| Se1 | 0.94 | 0.333 0.012 0.971 | 0.85 | Si1 | 2.70 |
| Se24 | 0.94 | 0.333 0.662 0.064 | 0.85 | Si1 | 2.69 |
| Se6 | 0.93 | 0.625 0.975 0.686 | 0.88 | Si6 | 2.69 |
| Se12 | 0.93 | 0.333 0.162 0.064 | 0.87 | Si3 | 2.72 |
| Se14 | 0.93 | 0.333 0.512 0.964 | 0.85 | Si5 | 2.67 |
| Se18 | 0.93 | 0.625 0.475 0.693 | 0.86 | F1 | 2.65 |
| Se5 | 0.93 | 0.625 0.038 0.414 | 0.88 | Si4 | 2.79 |
| Se17 | 0.93 | 0.625 0.538 0.414 | 0.87 | Si8 | 2.80 |
| Se23 | 0.93 | 0.625 0.350 0.257 | 0.93 | Si8 | 2.72 |
| Se11 | 0.93 | 0.625 0.850 0.264 | 0.81 | Si4 | 2.64 |
| Se15 | 0.92 | 0.625 0.388 0.586 | 0.89 | Se22 | 2.88 |
| Se2 | 0.92 | 0.625 0.888 0.586 | 0.92 | Se10 | 2.93 |
| Se20 | 0.92 | 0.125 0.400 0.457 | 0.89 | Fe3 | 2.88 |
| Se8 | 0.92 | 0.125 0.900 0.457 | 0.92 | Fe6 | 2.93 |
| Se10 | 0.92 | 0.125 0.012 0.529 | 0.82 | Fe3 | 2.99 |
| Se22 | 0.91 | 0.125 0.500 0.543 | 0.88 | Se15 | 2.89 |
| Si2 | 0.91 | 0.625 0.600 0.729 | 0.88 | Se18 | 1.39 |
| Si6 | 0.91 | 0.833 0.100 0.779 | 0.88 | Se13 | 1.41 |
| Si5 | 0.90 | 0.333 0.288 0.936 | 0.94 | Se21 | 1.35 |
| Si3 | 0.90 | 0.333 0.388 0.093 | 0.92 | Se7 | 1.38 |
| Si7 | 0.90 | 0.333 0.888 0.100 | 0.97 | Se19 | 1.32 |
| Si1 | 0.90 | 0.333 0.788 0.943 | 0.90 | Se9 | 1.40 |
| Si8 | 0.90 | 0.625 0.475 0.293 | 0.91 | Se23 | 1.36 |
| Si4 | 0.90 | 0.417 0.075 0.271 | 0.88 | Se3 | 1.43 |
| F2 | 0.86 | 0.667 0.562 0.836 | 0.54 | Si2 | 1.87 |
| F1 | 0.86 | 0.542 0.275 0.721 | 0.54 | Si6 | 1.90 |

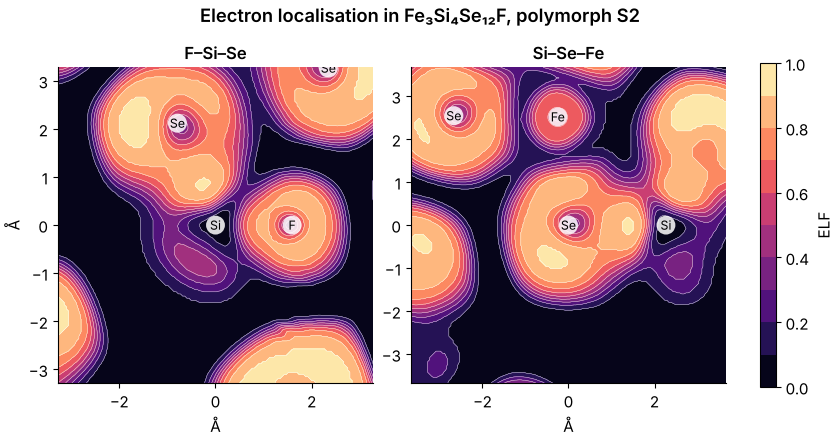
The electron localisation function of the valence electrons in planes through F–Si–Se and Si–Se–Fe. Atoms within 0.35 Å of a plane are labelled, and values inside their cores mean nothing. Any specks or ragged edges where the density is low are numerical noise.

VASP averages an electron's electrostatic energy in the smooth density over a small sphere round each nucleus. Between atoms of one element, a lower energy tends to bind the core electrons more tightly. It isn't a core level, which also feels exchange and correlation, and the true shape of the atom's own shells inside its sphere. So calculated core levels can split by more or less. These are VASP's values in eV, with the atoms in order of atomic number.

```
 average (electrostatic) potential at core
       1-120.8119       2-120.6804       3 -90.2771       4 -90.6132       5 -90.2696
       6 -90.5718       7 -90.2232       8 -90.6240       9 -90.3008      10 -90.5672
      11 -94.7804      12 -94.9457      13 -94.7110      14 -94.7913      15 -94.9526
      16 -94.6965      17 -59.2111      18 -59.1884      19 -59.7138      20 -59.5687
      21 -59.4518      22 -59.3144      23 -59.3655      24 -59.1430      25 -59.3475
      26 -59.3231      27 -59.3645      28 -59.1742      29 -59.4901      30 -59.1690
      31 -59.2334      32 -59.7019      33 -59.4562      34 -59.1962      35 -59.4012
      36 -59.1420      37 -59.2550      38 -59.2809      39 -59.3549      40 -59.2206
```

| Site | Energy at the core (eV) | Below the element's mean (eV) | Madelung potential of the Bader charges (V) | Of the nominal charges (V) |
| --- | --- | --- | --- | --- |
| Fe1 | -94.780 | -0.03 | -8.87 | -25.40 |
| Fe2 | -94.946 | +0.13 | -8.86 | -20.68 |
| Fe3 | -94.711 | -0.10 | -8.96 | -26.43 |
| Fe4 | -94.791 | -0.02 | -8.25 | -24.73 |
| Fe5 | -94.953 | +0.14 | -8.92 | -20.93 |
| Fe6 | -94.697 | -0.12 | -8.83 | -26.56 |
| Si1 | -90.277 | -0.15 | -15.46 | -29.12 |
| Si2 | -90.613 | +0.18 | -20.71 | -34.59 |
| Si3 | -90.270 | -0.16 | -15.26 | -27.76 |
| Si4 | -90.572 | +0.14 | -15.68 | -28.82 |
| Si5 | -90.223 | -0.21 | -15.25 | -27.79 |
| Si6 | -90.624 | +0.19 | -21.65 | -36.10 |
| Si7 | -90.301 | -0.13 | -15.42 | -28.36 |
| Si8 | -90.567 | +0.14 | -15.64 | -28.78 |
| Se1 | -59.211 | -0.13 | +12.26 | +23.63 |
| Se2 | -59.188 | -0.15 | +6.77 | +15.97 |
| Se3 | -59.714 | +0.38 | +10.41 | +22.22 |
| Se4 | -59.569 | +0.23 | +11.36 | +17.56 |
| Se5 | -59.452 | +0.12 | +10.97 | +23.84 |
| Se6 | -59.314 | -0.02 | +10.06 | +18.19 |
| Se7 | -59.365 | +0.03 | +10.37 | +21.12 |
| Se8 | -59.143 | -0.19 | +7.08 | +18.59 |
| Se9 | -59.347 | +0.01 | +10.28 | +19.47 |
| Se10 | -59.323 | -0.01 | +5.68 | +15.25 |
| Se11 | -59.364 | +0.03 | +10.99 | +25.20 |
| Se12 | -59.174 | -0.16 | +12.53 | +24.80 |
| Se13 | -59.490 | +0.15 | +10.78 | +17.13 |
| Se14 | -59.169 | -0.17 | +12.65 | +25.51 |
| Se15 | -59.233 | -0.10 | +5.90 | +16.16 |
| Se16 | -59.702 | +0.37 | +10.47 | +22.31 |
| Se17 | -59.456 | +0.12 | +10.93 | +23.84 |
| Se18 | -59.196 | -0.14 | +10.12 | +19.89 |
| Se19 | -59.401 | +0.07 | +10.31 | +20.92 |
| Se20 | -59.142 | -0.19 | +7.05 | +18.89 |
| Se21 | -59.255 | -0.08 | +10.28 | +20.98 |
| Se22 | -59.281 | -0.06 | +5.90 | +15.60 |
| Se23 | -59.355 | +0.02 | +10.96 | +25.26 |
| Se24 | -59.221 | -0.12 | +12.59 | +24.81 |
| F1 | -120.812 | +0.07 | +12.14 | +16.49 |
| F2 | -120.680 | -0.07 | +12.00 | +17.36 |

The Madelung potentials are Ewald sums over point charges at the other nuclei. A higher one binds electrons more tightly, but it leaves out the atom's own charge and the shapes of its neighbours, so it need not follow small shifts. Their energy, E = ½ Σ qV, is -7.59 eV per atom with the Bader charges and -30.34 with the nominal ones.

## Vibrations at the zone centre, in DFT: polymorph S2 of Fe3Si4Se12F

### The relaxed cell

A calculation with spin can converge on a state that isn't the lowest. With a U, here 4.71 eV on Fe, several fillings of a partly filled shell can each be self-consistent too. So a single point in r²SCAN+rVV10+U came before the relaxation, on a coarse k-mesh and with scf.lower_state_search set to standard. At that setting our DFT code can try other magnetic orders of the same cell and keep a lower one. It doesn't always try any, and no setting proves that a state is the lowest.

That run ended at an energy of -165087.8694 eV, with a net moment of -1.02 μB in its cell. The magnetic atoms kept the relative signs that they started with. The relaxed cell has a net moment of -1.19 μB, with opposed moments (3 Fe up, 3 Fe down). The table has each atom that was given a starting moment or ended either run with at least 0.3 μB. These moments needn't add up to the cell's.

| Atom | Start (μB) | After the single point (μB) | Relaxed (μB) |
|---|---:|---:|---:|
| Fe1 | 3.58 | 3.51 | 3.48 |
| Fe2 | 3.58 | 3.58 | 3.58 |
| Fe3 | -3.62 | -3.70 | -3.69 |
| Fe4 | -3.48 | -3.86 | -3.85 |
| Fe5 | -3.62 | -3.57 | -3.57 |
| Fe6 | 3.58 | 3.70 | 3.71 |

Frequencies are curvatures of the energy at its minimum, and a low one moves a lot with a small error in the structure. So the cell and the atoms were relaxed again with the settings that give the forces: r²SCAN+rVV10 with a Hubbard U of 4.71 eV on Fe in our DFT code, with projector-augmented waves up to 500 eV and a mesh of 10×3×2 k-points through Γ. All the runs here are without spin–orbit coupling. Our DFT code's steps follow, between which the energy can also shift slightly as the basis follows the cell. The aim was forces under 0.004 eV/Å and stresses under 0.01 GPa.

| Step | Energy above the lowest (meV/atom) | Largest force component (eV/Å) | Pressure (GPa) |
| --- | --- | --- | --- |
| 1 | 3.197 | 0.6484 | -0.014 |
| 2 | 0.697 | 0.5947 | 0.003 |
| 3 | 0.157 | 0.2102 | 0.025 |
| 4 | 0.059 | 0.0528 | -0.032 |
| 5 | 0.022 | 0.0285 | 0.002 |
| 6 | 0.005 | 0.0084 | 0.006 |
| 7 | 0.002 | 0.0097 | 0.007 |
| 8 | 0.000 | 0.0018 | 0.000 |
| 9 | 0.000 | 0.0008 | 0.000 |

The volume went from 24.857 to 24.673 Å³ per atom. The total energy at rest is -4127.2001 eV per atom, which compares only with runs of the same build and settings and the same U. The space group is P1 and the point group 1. The primitive cell that it returned, averaged over that symmetry, has these vectors, as rows in Å. They fix the Cartesian axes x, y and z of every tensor below:

```
 3.5569   0.0126   0.0076
 0.0967  12.1926  -0.0704
 0.0779   5.2216  22.7278
```

| Atom | Fractional coordinates in the primitive cell | Moment (μB) |
| --- | --- | --- |
| F1 | 0.63831 0.75828 0.25170 | 0.00 |
| F2 | 0.59005 0.45307 0.17390 | 0.00 |
| Si1 | 0.13109 0.20190 0.03799 | 0.00 |
| Si2 | 0.59177 0.37057 0.23695 | 0.00 |
| Si3 | 0.15021 0.62941 0.93174 | 0.00 |
| Si4 | 0.62693 0.94536 0.70774 | 0.00 |
| Si5 | 0.14504 0.70124 0.04437 | 0.00 |
| Si6 | 0.63476 0.89245 0.23622 | 0.00 |
| Si7 | 0.13797 0.13135 0.92537 | 0.00 |
| Si8 | 0.60680 0.44625 0.70921 | 0.00 |
| Fe1 | 0.14323 0.81872 0.37440 | 3.48 |
| Fe2 | 0.12455 0.74502 0.64848 | 3.58 |
| Fe3 | 0.64668 0.75733 0.49482 | -3.69 |
| Fe4 | 0.08801 0.33928 0.36834 | -3.85 |
| Fe5 | 0.11170 0.24896 0.64617 | -3.57 |
| Fe6 | 0.59035 0.27511 0.49031 | 3.71 |
| Se1 | 0.13840 0.02624 0.01916 | 0.00 |
| Se2 | 0.59278 0.19242 0.40217 | -0.15 |
| Se3 | 0.12748 0.86075 0.76454 | 0.01 |
| Se4 | 0.09660 0.24841 0.24412 | -0.02 |
| Se5 | 0.62845 0.90424 0.61742 | -0.03 |
| Se6 | 0.63342 0.95605 0.31930 | -0.03 |
| Se7 | 0.65366 0.59674 0.87499 | 0.00 |
| Se8 | 0.09678 0.16873 0.55250 | 0.01 |
| Se9 | 0.62747 0.23531 0.09452 | 0.00 |
| Se10 | 0.14117 0.90090 0.46931 | 0.02 |
| Se11 | 0.61446 0.12888 0.70991 | 0.03 |
| Se12 | 0.14393 0.80544 0.95012 | 0.00 |
| Se13 | 0.13456 0.95483 0.17619 | 0.00 |
| Se14 | 0.15233 0.52514 0.02579 | 0.00 |
| Se15 | 0.66198 0.66940 0.40645 | -0.26 |
| Se16 | 0.10848 0.35603 0.76371 | -0.01 |
| Se17 | 0.60751 0.40950 0.61729 | 0.06 |
| Se18 | 0.58521 0.47349 0.30594 | -0.11 |
| Se19 | 0.64146 0.09737 0.86903 | 0.00 |
| Se20 | 0.14824 0.65311 0.55747 | 0.06 |
| Se21 | 0.64161 0.73652 0.10030 | 0.00 |
| Se22 | 0.08024 0.42306 0.45878 | -0.07 |
| Se23 | 0.61879 0.62734 0.71444 | -0.02 |
| Se24 | 0.12979 0.30719 0.94431 | 0.00 |

The spins are collinear and not all parallel, with 1.2 μB in the cell: opposed moments (3 Fe up, 3 Fe down); started from the lowest order of the magnetic calculations.

The U is the same as in the magnetic calculations, where it is calculated by linear response. A U belongs to its program's projectors, so this one is our DFT code's alone.

The tensors are averaged over the crystal's symmetry without its spins, which this order may break slightly.

On the 10×3×2 k-mesh, r²SCAN+rVV10+U gives this structure no gap. The levels are filled as a metal's, with a Gaussian smearing of 0.05 eV, and the frequencies can depend on both that width and the mesh. The response to an electric field wasn't calculated, as that is done here only for gaps above 0.3 eV.

### Displaced cells and force constants

Each atom that symmetry doesn't relate to an earlier one was moved by 0.015 Å, in as many directions as its site's symmetry needs, and in both senses unless symmetry turns one into the other. That takes 240 cells, where there would be 240 without symmetry. Our DFT code returned these energies in eV (at zero smearing) and forces along x, y and z in eV/Å, with the shifts in Å:

```
at rest; energy -165088.004388
F1 0.00004 -0.00009 0.00006
F2 -0.00005 -0.00001 -0.00042
Si1 -0.00014 0.00003 -0.00005
Si2 0.00054 0.00041 -0.00027
Si3 0.00005 -0.00022 0.00032
Si4 -0.00008 0.00011 -0.00031
Si5 -0.00027 0.00023 -0.00001
Si6 0.00018 0.00001 0.00078
Si7 -0.00016 0.00002 0.00015
Si8 0.00013 0.00038 -0.00022
Fe1 -0.00032 -0.00013 -0.00019
Fe2 -0.00014 -0.00005 0.00000
Fe3 -0.00036 -0.00058 -0.00016
Fe4 0.00008 -0.00031 0.00070
Fe5 -0.00010 0.00007 -0.00019
Fe6 -0.00004 0.00006 0.00021
Se1 0.00005 -0.00009 0.00009
Se2 0.00009 0.00009 -0.00027
Se3 -0.00010 -0.00004 0.00017
Se4 -0.00037 0.00003 0.00047
Se5 -0.00015 -0.00005 0.00019
Se6 -0.00014 -0.00007 -0.00081
Se7 0.00019 0.00000 -0.00018
Se8 0.00008 0.00000 0.00004
Se9 0.00003 -0.00002 0.00004
Se10 0.00031 0.00033 0.00027
Se11 -0.00040 -0.00027 0.00027
Se12 -0.00033 0.00023 0.00022
Se13 -0.00011 0.00010 -0.00008
Se14 0.00043 -0.00013 -0.00046
Se15 0.00029 0.00008 0.00005
Se16 -0.00003 -0.00023 0.00000
Se17 0.00052 -0.00010 0.00034
Se18 -0.00002 0.00005 -0.00030
Se19 -0.00017 -0.00004 -0.00008
Se20 0.00002 0.00021 -0.00031
Se21 0.00030 -0.00005 0.00001
Se22 -0.00001 0.00001 -0.00018
Se23 0.00001 0.00010 0.00003
Se24 0.00012 -0.00006 0.00006

F1 moved by 0.01500 0.00005 0.00003; energy -165088.004210
F1 -0.02380 0.00047 -0.00042
F2 -0.00006 -0.00002 -0.00041
Si1 -0.00022 0.00003 -0.00007
Si2 0.00056 0.00043 -0.00030
Si3 0.00005 -0.00021 0.00032
Si4 -0.00008 0.00012 -0.00031
Si5 -0.00017 0.00024 -0.00001
Si6 0.01565 -0.00116 0.00099
Si7 -0.00020 0.00002 0.00015
Si8 0.00013 0.00037 -0.00022
Fe1 -0.00094 0.00021 -0.00015
Fe2 -0.00015 -0.00006 0.00000
Fe3 -0.00050 -0.00061 -0.00014
Fe4 0.00012 -0.00029 0.00072
Fe5 -0.00010 0.00007 -0.00019
Fe6 -0.00003 0.00006 0.00022
Se1 0.00011 -0.00008 0.00010
Se2 0.00012 0.00010 -0.00028
Se3 -0.00011 -0.00004 0.00017
Se4 -0.00047 0.00002 0.00047
Se5 -0.00015 -0.00005 0.00019
Se6 -0.00453 -0.00009 -0.00061
Se7 0.00019 0.00000 -0.00018
Se8 0.00008 -0.00001 0.00005
Se9 0.00062 -0.00002 0.00005
Se10 0.00034 0.00024 0.00027
Se11 -0.00040 -0.00028 0.00027
Se12 -0.00034 0.00023 0.00022
Se13 0.01347 0.00025 -0.00011
Se14 0.00042 -0.00013 -0.00045
Se15 0.00005 0.00012 0.00016
Se16 -0.00003 -0.00023 0.00000
Se17 0.00053 -0.00010 0.00034
Se18 -0.00027 0.00022 -0.00037
Se19 -0.00018 -0.00004 -0.00008
Se20 0.00001 0.00021 -0.00031
Se21 0.00011 -0.00006 0.00002
Se22 0.00001 0.00001 -0.00020
Se23 0.00001 0.00010 0.00003
Se24 0.00015 -0.00006 0.00006

F1 moved by -0.01500 -0.00005 -0.00003; energy -165088.004208
F1 0.02389 0.00271 0.00008
F2 -0.00003 0.00000 -0.00043
Si1 -0.00007 0.00003 -0.00004
Si2 0.00052 0.00039 -0.00024
Si3 0.00005 -0.00022 0.00033
Si4 -0.00007 0.00011 -0.00031
Si5 -0.00036 0.00023 0.00000
Si6 -0.01531 -0.00228 0.00141
Si7 -0.00013 0.00002 0.00015
Si8 0.00012 0.00038 -0.00021
Fe1 0.00029 -0.00051 -0.00025
Fe2 -0.00014 -0.00005 0.00000
Fe3 -0.00022 -0.00056 -0.00017
Fe4 0.00004 -0.00033 0.00067
Fe5 -0.00009 0.00008 -0.00019
Fe6 -0.00005 0.00007 0.00021
Se1 0.00000 -0.00009 0.00009
Se2 0.00005 0.00007 -0.00026
Se3 -0.00010 -0.00004 0.00017
Se4 -0.00027 0.00003 0.00046
Se5 -0.00015 -0.00004 0.00019
Se6 0.00426 -0.00016 -0.00107
Se7 0.00020 0.00000 -0.00018
Se8 0.00008 0.00000 0.00004
Se9 -0.00056 -0.00002 0.00004
Se10 0.00029 0.00041 0.00027
Se11 -0.00040 -0.00027 0.00027
Se12 -0.00031 0.00023 0.00022
Se13 -0.01368 0.00019 -0.00036
Se14 0.00044 -0.00013 -0.00046
Se15 0.00053 0.00003 -0.00005
Se16 -0.00003 -0.00023 0.00000
Se17 0.00052 -0.00010 0.00034
Se18 0.00024 -0.00010 -0.00024
Se19 -0.00016 -0.00004 -0.00008
Se20 0.00003 0.00021 -0.00032
Se21 0.00048 -0.00005 0.00000
Se22 -0.00002 0.00000 -0.00017
Se23 0.00002 0.00010 0.00003
Se24 0.00008 -0.00005 0.00005

F1 moved by 0.00012 0.01500 -0.00009; energy -165088.000916
F1 0.00017 -0.47022 0.10053
F2 -0.00006 0.00113 -0.00106
Si1 -0.00016 0.00073 0.00246
Si2 0.00056 -0.00202 -0.00070
Si3 0.00004 -0.00053 0.00047
Si4 -0.00019 0.00038 -0.00021
Si5 -0.00027 -0.00196 -0.00214
Si6 -0.00002 0.43711 -0.10218
Si7 -0.00016 -0.00033 0.00017
Si8 0.00017 0.00007 -0.00029
Fe1 0.00024 0.00510 0.00004
Fe2 -0.00015 0.00011 0.00004
Fe3 -0.00041 0.00009 -0.00069
Fe4 0.00001 -0.00114 0.00349
Fe5 -0.00015 -0.00028 -0.00062
Fe6 -0.00004 -0.00032 0.00002
Se1 0.00005 -0.00014 -0.00008
Se2 0.00010 0.00139 -0.00046
Se3 -0.00017 -0.00007 0.00018
Se4 -0.00037 0.00075 0.00113
Se5 -0.00014 -0.00040 0.00020
Se6 -0.00059 0.01453 0.00906
Se7 0.00019 0.00015 -0.00008
Se8 0.00016 -0.00011 0.00080
Se9 0.00005 -0.00002 -0.00133
Se10 0.00016 -0.00011 0.00109
Se11 -0.00046 -0.00040 0.00039
Se12 -0.00033 0.00073 0.00167
Se13 -0.00003 0.01147 -0.00612
Se14 0.00044 0.00046 -0.00006
Se15 0.00035 0.00015 -0.00192
Se16 -0.00003 -0.00017 0.00001
Se17 0.00067 0.00011 0.00038
Se18 0.00013 0.00148 -0.00149
Se19 -0.00016 0.00000 -0.00032
Se20 0.00003 0.00022 -0.00024
Se21 0.00031 0.00167 -0.00023
Se22 -0.00007 0.00024 -0.00146
Se23 0.00002 0.00023 0.00005
Se24 0.00012 -0.00006 -0.00051

F1 moved by -0.00012 -0.01500 0.00009; energy -165088.001094
F1 0.00001 0.43135 -0.09002
F2 -0.00004 -0.00115 0.00022
Si1 -0.00013 -0.00068 -0.00259
Si2 0.00053 0.00285 0.00015
Si3 0.00005 0.00010 0.00018
Si4 0.00004 -0.00015 -0.00041
Si5 -0.00027 0.00243 0.00211
Si6 0.00029 -0.39884 0.09328
Si7 -0.00016 0.00037 0.00013
Si8 0.00009 0.00069 -0.00015
Fe1 -0.00088 -0.00534 -0.00031
Fe2 -0.00014 -0.00022 -0.00003
Fe3 -0.00031 -0.00125 0.00037
Fe4 0.00016 0.00052 -0.00210
Fe5 -0.00004 0.00043 0.00023
Fe6 -0.00004 0.00046 0.00040
Se1 0.00005 -0.00003 0.00027
Se2 0.00008 -0.00123 -0.00008
Se3 -0.00004 0.00000 0.00016
Se4 -0.00037 -0.00071 -0.00020
Se5 -0.00016 0.00031 0.00018
Se6 0.00030 -0.01426 -0.01051
Se7 0.00020 -0.00015 -0.00028
Se8 0.00000 0.00010 -0.00071
Se9 0.00002 -0.00002 0.00143
Se10 0.00046 0.00077 -0.00056
Se11 -0.00034 -0.00014 0.00016
Se12 -0.00032 -0.00026 -0.00123
Se13 -0.00017 -0.01122 0.00580
Se14 0.00043 -0.00071 -0.00085
Se15 0.00023 0.00001 0.00196
Se16 -0.00003 -0.00029 -0.00001
Se17 0.00038 -0.00032 0.00030
Se18 -0.00017 -0.00139 0.00090
Se19 -0.00017 -0.00008 0.00017
Se20 0.00000 0.00020 -0.00039
Se21 0.00028 -0.00178 0.00026
Se22 0.00006 -0.00024 0.00110
Se23 0.00001 -0.00003 0.00001
Se24 0.00011 -0.00005 0.00064

F1 moved by 0.00005 0.00336 0.01462; energy -165088.004083
F1 -0.00042 -0.00692 -0.03997
F2 -0.00004 0.00043 -0.00122
Si1 -0.00013 -0.00096 -0.00297
Si2 0.00053 -0.00002 0.00055
Si3 0.00005 -0.00019 0.00034
Si4 -0.00018 0.00072 -0.00016
Si5 -0.00027 -0.00161 -0.00290
Si6 0.00024 0.00425 0.03682
Si7 -0.00016 0.00025 0.00003
Si8 0.00016 -0.00014 -0.00072
Fe1 -0.00035 0.00019 -0.00290
Fe2 -0.00015 -0.00008 -0.00031
Fe3 -0.00037 -0.00086 -0.00028
Fe4 0.00007 -0.00029 0.00197
Fe5 -0.00015 -0.00024 -0.00069
Fe6 -0.00001 0.00012 0.00068
Se1 0.00006 0.00039 0.00014
Se2 0.00007 0.00040 -0.00074
Se3 -0.00015 -0.00016 0.00026
Se4 -0.00035 -0.00005 0.00068
Se5 -0.00014 -0.00046 0.00020
Se6 0.00001 0.01804 0.00282
Se7 0.00019 0.00008 0.00000
Se8 0.00020 -0.00006 0.00067
Se9 0.00002 0.00022 0.00153
Se10 0.00035 0.00020 0.00058
Se11 -0.00045 -0.00063 0.00047
Se12 -0.00034 0.00023 0.00183
Se13 0.00008 -0.01654 -0.00123
Se14 0.00045 0.00092 0.00030
Se15 0.00057 0.00114 0.00285
Se16 -0.00002 -0.00010 0.00019
Se17 0.00067 0.00021 0.00064
Se18 -0.00003 -0.00029 -0.00066
Se19 -0.00017 -0.00004 0.00016
Se20 0.00003 0.00042 -0.00020
Se21 0.00031 0.00063 0.00136
Se22 -0.00029 0.00071 -0.00129
Se23 0.00003 0.00029 0.00019
Se24 0.00009 -0.00018 0.00097

F1 moved by -0.00005 -0.00336 -0.01462; energy -165088.004087
F1 0.00050 0.00979 0.03902
F2 -0.00005 -0.00044 0.00038
Si1 -0.00016 0.00101 0.00282
Si2 0.00055 0.00084 -0.00110
Si3 0.00005 -0.00024 0.00030
Si4 0.00003 -0.00048 -0.00044
Si5 -0.00027 0.00208 0.00288
Si6 0.00011 -0.00756 -0.03444
Si7 -0.00017 -0.00020 0.00027
Si8 0.00010 0.00088 0.00028
Fe1 -0.00029 -0.00046 0.00255
Fe2 -0.00014 -0.00003 0.00032
Fe3 -0.00035 -0.00031 -0.00003
Fe4 0.00010 -0.00033 -0.00056
Fe5 -0.00004 0.00038 0.00030
Fe6 -0.00006 0.00001 -0.00025
Se1 0.00005 -0.00057 0.00005
Se2 0.00011 -0.00023 0.00020
Se3 -0.00005 0.00009 0.00009
Se4 -0.00038 0.00010 0.00025
Se5 -0.00016 0.00036 0.00017
Se6 -0.00027 -0.01786 -0.00436
Se7 0.00019 -0.00009 -0.00036
Se8 -0.00004 0.00005 -0.00057
Se9 0.00004 -0.00026 -0.00142
Se10 0.00028 0.00046 -0.00005
Se11 -0.00034 0.00008 0.00008
Se12 -0.00032 0.00023 -0.00140
Se13 -0.00030 0.01674 0.00116
Se14 0.00042 -0.00118 -0.00122
Se15 0.00001 -0.00097 -0.00263
Se16 -0.00003 -0.00036 -0.00019
Se17 0.00038 -0.00041 0.00005
Se18 -0.00001 0.00040 0.00005
Se19 -0.00017 -0.00004 -0.00031
Se20 0.00000 0.00001 -0.00043
Se21 0.00028 -0.00077 -0.00140
Se22 0.00028 -0.00070 0.00091
Se23 0.00000 -0.00009 -0.00013
Se24 0.00014 0.00006 -0.00084

F2 moved by 0.01500 0.00005 0.00003; energy -165088.004209
F1 0.00003 -0.00009 0.00007
F2 -0.02381 -0.00060 0.00051
Si1 -0.00005 0.00002 -0.00002
Si2 0.01631 0.00083 -0.00113
Si3 0.00017 -0.00018 0.00031
Si4 -0.00008 0.00011 -0.00031
Si5 -0.00023 0.00031 0.00001
Si6 0.00020 0.00001 0.00076
Si7 -0.00017 0.00001 0.00016
Si8 0.00012 0.00038 -0.00022
Fe1 -0.00037 -0.00012 -0.00018
Fe2 -0.00014 -0.00005 0.00000
Fe3 -0.00036 -0.00059 -0.00016
Fe4 0.00104 -0.00031 0.00070
Fe5 -0.00009 0.00008 -0.00019
Fe6 0.00007 0.00008 0.00021
Se1 0.00004 -0.00010 0.00008
Se2 0.00023 0.00010 -0.00027
Se3 -0.00010 -0.00004 0.00017
Se4 0.01240 -0.00001 0.00052
Se5 -0.00015 -0.00004 0.00019
Se6 0.00014 -0.00004 -0.00083
Se7 0.00023 -0.00001 -0.00016
Se8 0.00008 -0.00001 0.00004
Se9 -0.00023 -0.00006 -0.00001
Se10 0.00030 0.00032 0.00027
Se11 -0.00040 -0.00027 0.00027
Se12 -0.00037 0.00021 0.00021
Se13 -0.00012 0.00010 -0.00007
Se14 0.00032 -0.00015 -0.00036
Se15 0.00027 0.00008 0.00004
Se16 -0.00003 -0.00023 0.00000
Se17 0.00052 -0.00010 0.00034
Se18 -0.00536 0.00007 -0.00031
Se19 -0.00017 -0.00004 -0.00008
Se20 0.00002 0.00021 -0.00031
Se21 -0.00018 0.00013 -0.00016
Se22 -0.00021 -0.00002 -0.00017
Se23 0.00001 0.00010 0.00003
Se24 0.00011 -0.00005 0.00005

F2 moved by -0.01500 -0.00005 -0.00003; energy -165088.004211
F1 0.00006 -0.00008 0.00006
F2 0.02374 -0.00073 0.00202
Si1 -0.00024 0.00005 -0.00007
Si2 -0.01524 0.00164 -0.00281
Si3 -0.00007 -0.00027 0.00034
Si4 -0.00008 0.00011 -0.00030
Si5 -0.00031 0.00016 0.00001
Si6 0.00015 -0.00002 0.00079
Si7 -0.00016 0.00003 0.00014
Si8 0.00013 0.00037 -0.00022
Fe1 -0.00027 -0.00013 -0.00019
Fe2 -0.00014 -0.00006 0.00000
Fe3 -0.00037 -0.00058 -0.00015
Fe4 -0.00088 -0.00034 0.00072
Fe5 -0.00010 0.00007 -0.00019
Fe6 -0.00015 0.00004 0.00020
Se1 0.00007 -0.00008 0.00011
Se2 -0.00005 0.00009 -0.00027
Se3 -0.00010 -0.00004 0.00017
Se4 -0.01313 -0.00028 0.00058
Se5 -0.00015 -0.00005 0.00019
Se6 -0.00042 -0.00010 -0.00079
Se7 0.00016 0.00001 -0.00020
Se8 0.00008 0.00000 0.00005
Se9 0.00030 0.00005 0.00010
Se10 0.00033 0.00033 0.00027
Se11 -0.00040 -0.00027 0.00027
Se12 -0.00028 0.00027 0.00023
Se13 -0.00009 0.00011 -0.00008
Se14 0.00054 -0.00011 -0.00056
Se15 0.00031 0.00007 0.00006
Se16 -0.00003 -0.00023 0.00000
Se17 0.00052 -0.00010 0.00034
Se18 0.00532 0.00006 -0.00045
Se19 -0.00016 -0.00004 -0.00008
Se20 0.00001 0.00021 -0.00032
Se21 0.00077 -0.00026 0.00016
Se22 0.00019 0.00004 -0.00021
Se23 0.00001 0.00010 0.00003
Se24 0.00012 -0.00006 0.00006

F2 moved by 0.00012 0.01500 -0.00009; energy -165088.003469
F1 0.00003 0.00106 0.00025
F2 -0.00014 -0.12198 0.17441
Si1 -0.00011 -0.00052 -0.00159
Si2 0.00019 0.11620 -0.16577
Si3 0.00004 -0.00060 0.00039
Si4 -0.00004 -0.00011 -0.00030
Si5 -0.00032 0.00223 0.00471
Si6 0.00019 -0.00151 0.00024
Si7 -0.00017 0.00006 0.00016
Si8 0.00011 0.00057 -0.00009
Fe1 -0.00035 -0.00037 0.00045
Fe2 -0.00014 -0.00009 0.00008
Fe3 -0.00036 -0.00064 -0.00007
Fe4 0.00006 0.00423 0.00353
Fe5 -0.00007 0.00025 0.00004
Fe6 -0.00004 0.00063 0.00014
Se1 0.00004 0.00041 0.00068
Se2 0.00009 -0.00127 -0.00137
Se3 -0.00009 0.00000 0.00013
Se4 -0.00004 0.00413 -0.02089
Se5 -0.00015 0.00011 0.00015
Se6 -0.00011 0.00078 -0.00139
Se7 0.00019 0.00000 -0.00049
Se8 0.00004 -0.00004 -0.00036
Se9 -0.00009 0.00133 0.00118
Se10 0.00032 0.00039 0.00015
Se11 -0.00038 -0.00015 0.00018
Se12 -0.00031 0.00014 -0.00109
Se13 -0.00011 0.00030 0.00000
Se14 0.00046 -0.00045 -0.00080
Se15 0.00021 -0.00012 -0.00003
Se16 -0.00003 -0.00027 -0.00004
Se17 0.00048 -0.00021 0.00027
Se18 -0.00002 -0.00538 0.00953
Se19 -0.00017 0.00000 -0.00001
Se20 0.00001 0.00019 -0.00033
Se21 0.00055 0.00089 -0.00337
Se22 0.00006 -0.00042 0.00075
Se23 0.00001 0.00003 -0.00003
Se24 0.00012 0.00022 0.00059

F2 moved by -0.00012 -0.01500 0.00009; energy -165088.003465
F1 0.00006 -0.00123 -0.00012
F2 0.00001 0.12160 -0.18124
Si1 -0.00018 0.00057 0.00147
Si2 0.00093 -0.11490 0.17109
Si3 0.00005 0.00017 0.00025
Si4 -0.00011 0.00033 -0.00031
Si5 -0.00022 -0.00174 -0.00467
Si6 0.00016 0.00150 0.00131
Si7 -0.00016 -0.00002 0.00015
Si8 0.00014 0.00018 -0.00034
Fe1 -0.00030 0.00011 -0.00082
Fe2 -0.00015 -0.00002 -0.00008
Fe3 -0.00036 -0.00052 -0.00024
Fe4 0.00010 -0.00491 -0.00211
Fe5 -0.00012 -0.00010 -0.00043
Fe6 -0.00004 -0.00051 0.00027
Se1 0.00006 -0.00059 -0.00049
Se2 0.00008 0.00146 0.00084
Se3 -0.00012 -0.00007 0.00021
Se4 -0.00071 -0.00417 0.02218
Se5 -0.00015 -0.00020 0.00023
Se6 -0.00017 -0.00090 -0.00024
Se7 0.00019 0.00000 0.00013
Se8 0.00012 0.00003 0.00045
Se9 0.00016 -0.00141 -0.00112
Se10 0.00030 0.00026 0.00039
Se11 -0.00041 -0.00040 0.00037
Se12 -0.00034 0.00032 0.00152
Se13 -0.00011 -0.00010 -0.00015
Se14 0.00041 0.00019 -0.00011
Se15 0.00038 0.00028 0.00012
Se16 -0.00003 -0.00019 0.00004
Se17 0.00057 0.00000 0.00041
Se18 -0.00002 0.00553 -0.01028
Se19 -0.00016 -0.00008 -0.00015
Se20 0.00002 0.00023 -0.00030
Se21 0.00005 -0.00096 0.00331
Se22 -0.00007 0.00044 -0.00113
Se23 0.00002 0.00017 0.00009
Se24 0.00011 -0.00033 -0.00047

F2 moved by 0.00005 0.00336 0.01462; energy -165088.001956
F1 0.00005 -0.00047 -0.00055
F2 -0.00062 0.15117 -0.36619
Si1 -0.00011 -0.00095 -0.00394
Si2 0.00120 -0.14788 0.34107
Si3 0.00010 0.00149 -0.00035
Si4 -0.00006 0.00030 -0.00059
Si5 -0.00028 -0.00034 -0.00611
Si6 0.00017 0.00100 0.00253
Si7 -0.00016 0.00032 -0.00010
Si8 0.00012 0.00037 -0.00053
Fe1 -0.00038 -0.00029 -0.00005
Fe2 -0.00015 -0.00010 -0.00018
Fe3 -0.00032 -0.00061 -0.00031
Fe4 0.00012 0.00420 -0.00247
Fe5 -0.00008 0.00006 -0.00036
Fe6 0.00001 0.00163 0.00170
Se1 0.00005 0.00147 0.00139
Se2 0.00003 -0.00100 -0.00158
Se3 -0.00009 -0.00006 0.00033
Se4 -0.00023 -0.00519 0.00110
Se5 -0.00015 0.00001 0.00038
Se6 -0.00016 -0.00045 -0.00138
Se7 0.00021 -0.00029 0.00060
Se8 0.00011 -0.00003 -0.00006
Se9 -0.00007 0.00006 0.00271
Se10 0.00032 0.00032 0.00027
Se11 -0.00039 -0.00047 0.00040
Se12 -0.00035 -0.00096 0.00198
Se13 -0.00010 -0.00027 -0.00067
Se14 0.00041 0.00042 0.00008
Se15 0.00047 0.00014 0.00051
Se16 -0.00003 -0.00025 0.00019
Se17 0.00049 0.00005 0.00058
Se18 -0.00009 -0.00319 0.02476
Se19 -0.00017 -0.00003 0.00016
Se20 0.00000 0.00027 -0.00032
Se21 0.00019 -0.00005 0.00239
Se22 -0.00018 -0.00014 0.00131
Se23 0.00003 -0.00001 0.00020
Se24 0.00007 -0.00026 0.00108

F2 moved by -0.00005 -0.00336 -0.01462; energy -165088.002122
F1 0.00004 0.00027 0.00069
F2 0.00049 -0.13719 0.34335
Si1 -0.00018 0.00101 0.00385
Si2 -0.00008 0.13461 -0.32013
Si3 -0.00001 -0.00193 0.00100
Si4 -0.00009 -0.00009 -0.00003
Si5 -0.00026 0.00076 0.00609
Si6 0.00018 -0.00097 -0.00099
Si7 -0.00017 -0.00028 0.00042
Si8 0.00013 0.00039 0.00011
Fe1 -0.00026 0.00004 -0.00031
Fe2 -0.00014 -0.00001 0.00019
Fe3 -0.00040 -0.00055 -0.00001
Fe4 0.00005 -0.00475 0.00393
Fe5 -0.00011 0.00009 -0.00002
Fe6 -0.00009 -0.00149 -0.00127
Se1 0.00006 -0.00166 -0.00122
Se2 0.00014 0.00117 0.00101
Se3 -0.00012 -0.00001 0.00001
Se4 -0.00050 0.00525 -0.00045
Se5 -0.00015 -0.00010 0.00000
Se6 -0.00012 0.00032 -0.00026
Se7 0.00017 0.00029 -0.00096
Se8 0.00005 0.00001 0.00014
Se9 0.00014 -0.00008 -0.00265
Se10 0.00030 0.00034 0.00026
Se11 -0.00041 -0.00007 0.00014
Se12 -0.00030 0.00143 -0.00153
Se13 -0.00011 0.00047 0.00052
Se14 0.00045 -0.00068 -0.00097
Se15 0.00011 0.00001 -0.00042
Se16 -0.00003 -0.00022 -0.00019
Se17 0.00055 -0.00026 0.00010
Se18 0.00006 0.00334 -0.02461
Se19 -0.00017 -0.00005 -0.00032
Se20 0.00003 0.00014 -0.00031
Se21 0.00040 -0.00005 -0.00237
Se22 0.00017 0.00014 -0.00168
Se23 0.00000 0.00020 -0.00015
Se24 0.00016 0.00015 -0.00096

Si1 moved by 0.01500 0.00005 0.00003; energy -165088.003347
F1 -0.00003 -0.00009 0.00006
F2 0.00005 0.00002 -0.00042
Si1 -0.13872 -0.00264 -0.00420
Si2 0.00059 0.00038 -0.00030
Si3 -0.00033 -0.00024 0.00030
Si4 -0.00008 0.00011 -0.00031
Si5 -0.00029 0.00026 -0.00002
Si6 0.00028 0.00000 0.00079
Si7 -0.00415 0.00000 0.00016
Si8 0.00016 0.00038 -0.00021
Fe1 -0.00032 -0.00013 -0.00018
Fe2 -0.00014 -0.00006 0.00000
Fe3 -0.00036 -0.00058 -0.00016
Fe4 0.00007 -0.00030 0.00071
Fe5 -0.00010 0.00007 -0.00019
Fe6 -0.00004 0.00006 0.00021
Se1 0.00880 0.00048 0.00023
Se2 0.00008 0.00009 -0.00027
Se3 -0.00009 -0.00004 0.00017
Se4 -0.00087 0.00001 0.00040
Se5 -0.00015 -0.00004 0.00019
Se6 -0.00013 -0.00007 -0.00082
Se7 0.00058 -0.00007 -0.00014
Se8 0.00008 -0.00001 0.00004
Se9 0.12316 0.00206 0.00350
Se10 0.00031 0.00033 0.00027
Se11 -0.00041 -0.00027 0.00028
Se12 -0.00010 0.00025 0.00022
Se13 -0.00069 0.00010 -0.00008
Se14 0.00020 -0.00004 -0.00047
Se15 0.00029 0.00008 0.00005
Se16 -0.00013 -0.00023 0.00001
Se17 0.00050 -0.00010 0.00034
Se18 -0.00008 0.00005 -0.00030
Se19 0.00151 -0.00004 -0.00007
Se20 0.00001 0.00021 -0.00031
Se21 0.00078 -0.00007 0.00001
Se22 -0.00001 0.00000 -0.00018
Se23 0.00002 0.00010 0.00003
Se24 0.00976 -0.00003 0.00067

Si1 moved by -0.01500 -0.00005 -0.00003; energy -165088.003351
F1 0.00012 -0.00008 0.00006
F2 -0.00014 -0.00004 -0.00046
Si1 0.13846 -0.00123 -0.00304
Si2 0.00050 0.00043 -0.00021
Si3 0.00043 -0.00020 0.00033
Si4 -0.00007 0.00011 -0.00030
Si5 -0.00024 0.00022 -0.00002
Si6 0.00007 0.00000 0.00080
Si7 0.00383 0.00006 0.00018
Si8 0.00009 0.00037 -0.00022
Fe1 -0.00032 -0.00013 -0.00018
Fe2 -0.00014 -0.00005 0.00000
Fe3 -0.00036 -0.00058 -0.00016
Fe4 0.00010 -0.00032 0.00069
Fe5 -0.00009 0.00008 -0.00019
Fe6 -0.00003 0.00006 0.00021
Se1 -0.00870 0.00018 0.00018
Se2 0.00010 0.00009 -0.00026
Se3 -0.00011 -0.00004 0.00017
Se4 0.00013 0.00005 0.00054
Se5 -0.00015 -0.00005 0.00019
Se6 -0.00015 -0.00007 -0.00082
Se7 -0.00019 0.00006 -0.00021
Se8 0.00008 0.00000 0.00004
Se9 -0.12312 0.00123 0.00259
Se10 0.00031 0.00033 0.00027
Se11 -0.00039 -0.00027 0.00027
Se12 -0.00055 0.00022 0.00024
Se13 0.00047 0.00010 -0.00008
Se14 0.00066 -0.00023 -0.00042
Se15 0.00029 0.00008 0.00005
Se16 0.00007 -0.00023 -0.00001
Se17 0.00054 -0.00010 0.00033
Se18 0.00005 0.00005 -0.00031
Se19 -0.00185 -0.00004 -0.00007
Se20 0.00002 0.00021 -0.00031
Se21 -0.00019 -0.00003 0.00001
Se22 -0.00001 0.00000 -0.00018
Se23 0.00001 0.00010 0.00003
Se24 -0.00953 -0.00033 0.00028

Si1 moved by 0.00012 0.01500 -0.00009; energy -165088.002689
F1 0.00004 0.00062 -0.00112
F2 -0.00005 -0.00055 -0.00134
Si1 -0.00108 -0.22649 -0.05082
Si2 0.00053 0.00411 0.00221
Si3 0.00002 0.00098 -0.00068
Si4 -0.00005 -0.00003 -0.00115
Si5 -0.00036 0.00386 0.00085
Si6 0.00017 0.00101 0.00427
Si7 -0.00015 -0.03075 0.02909
Si8 0.00012 0.00175 -0.00066
Fe1 -0.00033 -0.00034 0.00034
Fe2 -0.00016 -0.00008 -0.00012
Fe3 -0.00036 -0.00063 -0.00006
Fe4 0.00006 0.00004 0.00275
Fe5 -0.00008 -0.00017 -0.00025
Fe6 -0.00006 -0.00026 -0.00044
Se1 -0.00033 0.13955 0.01153
Se2 0.00011 0.00018 -0.00016
Se3 -0.00009 0.00002 0.00048
Se4 -0.00035 -0.00168 -0.00021
Se5 -0.00014 0.00029 0.00061
Se6 -0.00013 0.00002 -0.00185
Se7 0.00011 -0.00054 -0.00042
Se8 0.00004 0.00006 -0.00017
Se9 0.00132 0.05447 0.06253
Se10 0.00031 0.00040 0.00011
Se11 -0.00039 -0.00031 0.00001
Se12 -0.00030 0.00003 0.00227
Se13 -0.00009 -0.00050 -0.00341
Se14 0.00061 0.00187 -0.00152
Se15 0.00020 -0.00009 0.00000
Se16 0.00000 -0.00099 0.00034
Se17 0.00049 -0.00016 0.00092
Se18 0.00000 -0.00127 -0.00226
Se19 -0.00015 0.00976 -0.00560
Se20 0.00000 0.00024 -0.00039
Se21 0.00029 -0.00180 -0.00057
Se22 0.00010 -0.00024 -0.00003
Se23 0.00002 -0.00050 0.00017
Se24 0.00012 0.04814 -0.04525

Si1 moved by -0.00012 -0.01500 0.00009; energy -165088.002602
F1 0.00005 -0.00076 0.00117
F2 -0.00004 0.00053 0.00038
Si1 0.00065 0.23896 0.05366
Si2 0.00055 -0.00321 -0.00257
Si3 0.00007 -0.00132 0.00140
Si4 -0.00011 0.00019 0.00041
Si5 -0.00018 -0.00349 -0.00110
Si6 0.00018 -0.00099 -0.00245
Si7 -0.00017 0.03153 -0.02971
Si8 0.00013 -0.00085 0.00017
Fe1 -0.00031 0.00005 -0.00067
Fe2 -0.00013 -0.00004 0.00010
Fe3 -0.00036 -0.00055 -0.00026
Fe4 0.00010 -0.00066 -0.00129
Fe5 -0.00010 0.00032 -0.00016
Fe6 -0.00002 0.00037 0.00082
Se1 0.00048 -0.15071 -0.01282
Se2 0.00007 0.00001 -0.00035
Se3 -0.00011 -0.00010 -0.00008
Se4 -0.00038 0.00169 0.00109
Se5 -0.00016 -0.00031 -0.00014
Se6 -0.00015 -0.00014 0.00006
Se7 0.00028 0.00050 0.00004
Se8 0.00012 -0.00007 0.00026
Se9 -0.00117 -0.05612 -0.06234
Se10 0.00031 0.00026 0.00041
Se11 -0.00040 -0.00024 0.00059
Se12 -0.00035 0.00028 -0.00173
Se13 -0.00012 0.00072 0.00320
Se14 0.00026 -0.00207 0.00058
Se15 0.00038 0.00023 0.00011
Se16 -0.00005 0.00051 -0.00031
Se17 0.00055 -0.00004 -0.00020
Se18 -0.00003 0.00133 0.00157
Se19 -0.00019 -0.00996 0.00569
Se20 0.00003 0.00020 -0.00025
Se21 0.00030 0.00173 0.00065
Se22 -0.00011 0.00024 -0.00031
Se23 0.00001 0.00059 -0.00009
Se24 0.00011 -0.04862 0.04449

Si1 moved by 0.00005 0.00336 0.01462; energy -165088.002003
F1 0.00003 0.00252 -0.00367
F2 -0.00001 -0.00164 -0.00416
Si1 -0.00035 -0.10690 -0.30488
Si2 0.00049 0.00670 0.00755
Si3 0.00002 -0.00104 -0.00318
Si4 0.00002 -0.00069 -0.00080
Si5 -0.00023 0.00176 -0.00154
Si6 0.00019 0.00200 0.01159
Si7 -0.00028 0.02164 0.01137
Si8 0.00011 0.00132 0.00029
Fe1 -0.00042 -0.00123 0.00173
Fe2 -0.00015 -0.00007 0.00024
Fe3 -0.00035 -0.00078 0.00017
Fe4 0.00005 0.00014 0.00438
Fe5 -0.00004 0.00038 0.00031
Fe6 -0.00009 -0.00055 -0.00126
Se1 -0.00014 0.04609 0.03058
Se2 0.00014 0.00036 0.00020
Se3 -0.00005 0.00010 0.00021
Se4 -0.00025 -0.00264 -0.00139
Se5 -0.00015 0.00061 0.00041
Se6 -0.00008 0.00021 -0.00601
Se7 0.00017 0.00081 0.00119
Se8 -0.00004 0.00004 -0.00066
Se9 0.00026 0.07595 0.14898
Se10 0.00032 0.00069 -0.00049
Se11 -0.00035 0.00016 0.00013
Se12 -0.00032 -0.00128 0.00399
Se13 -0.00009 -0.00370 -0.00349
Se14 0.00032 0.00121 -0.00097
Se15 0.00007 -0.00059 -0.00001
Se16 -0.00002 -0.00047 0.00018
Se17 0.00039 -0.00045 0.00010
Se18 0.00003 -0.00226 -0.00434
Se19 -0.00015 -0.00370 0.00100
Se20 0.00001 0.00004 -0.00039
Se21 0.00032 -0.00135 0.00065
Se22 0.00030 -0.00079 0.00049
Se23 0.00000 -0.00038 -0.00001
Se24 0.00033 -0.03221 0.11152

Si1 moved by -0.00005 -0.00336 -0.01462; energy -165088.001937
F1 0.00006 -0.00268 0.00376
F2 -0.00008 0.00163 0.00332
Si1 -0.00002 0.10256 0.30909
Si2 0.00059 -0.00587 -0.00811
Si3 0.00007 0.00079 0.00394
Si4 -0.00018 0.00091 0.00013
Si5 -0.00030 -0.00129 0.00135
Si6 0.00016 -0.00197 -0.00989
Si7 -0.00004 -0.02267 -0.01137
Si8 0.00015 -0.00051 -0.00076
Fe1 -0.00022 0.00096 -0.00208
Fe2 -0.00014 -0.00005 -0.00024
Fe3 -0.00037 -0.00039 -0.00049
Fe4 0.00012 -0.00076 -0.00297
Fe5 -0.00015 -0.00024 -0.00072
Fe6 0.00001 0.00069 0.00169
Se1 0.00025 -0.04685 -0.03023
Se2 0.00004 -0.00018 -0.00074
Se3 -0.00016 -0.00017 0.00016
Se4 -0.00048 0.00267 0.00230
Se5 -0.00015 -0.00068 0.00000
Se6 -0.00020 -0.00034 0.00432
Se7 0.00021 -0.00088 -0.00158
Se8 0.00020 -0.00006 0.00077
Se9 -0.00013 -0.07355 -0.14642
Se10 0.00031 -0.00004 0.00102
Se11 -0.00044 -0.00072 0.00044
Se12 -0.00034 0.00163 -0.00353
Se13 -0.00012 0.00394 0.00322
Se14 0.00056 -0.00158 0.00014
Se15 0.00050 0.00074 0.00011
Se16 -0.00003 0.00000 -0.00017
Se17 0.00065 0.00025 0.00061
Se18 -0.00006 0.00236 0.00373
Se19 -0.00018 0.00379 -0.00118
Se20 0.00002 0.00039 -0.00024
Se21 0.00027 0.00126 -0.00061
Se22 -0.00030 0.00080 -0.00087
Se23 0.00003 0.00054 0.00008
Se24 -0.00010 0.03560 -0.11798

Si2 moved by 0.01500 0.00005 0.00003; energy -165088.003256
F1 0.00006 -0.00008 0.00005
F2 0.01574 -0.00139 0.00232
Si1 -0.00010 0.00004 -0.00006
Si2 -0.15162 0.00453 -0.00322
Si3 0.00005 -0.00022 0.00033
Si4 -0.00011 0.00014 -0.00029
Si5 -0.00028 0.00023 0.00001
Si6 0.00012 0.00001 0.00081
Si7 -0.00017 0.00002 0.00014
Si8 0.00015 0.00035 -0.00024
Fe1 -0.00026 -0.00011 -0.00017
Fe2 -0.00015 -0.00006 0.00000
Fe3 -0.00041 -0.00054 -0.00015
Fe4 -0.00073 -0.00031 0.00079
Fe5 -0.00012 0.00008 -0.00019
Fe6 -0.00032 -0.00001 0.00018
Se1 0.00004 -0.00009 0.00010
Se2 -0.00010 0.00010 -0.00024
Se3 -0.00013 -0.00005 0.00017
Se4 0.12122 -0.00228 0.00096
Se5 -0.00012 -0.00006 0.00018
Se6 -0.00054 -0.00013 -0.00077
Se7 0.00020 0.00000 -0.00018
Se8 0.00009 0.00000 0.00005
Se9 -0.00027 -0.00005 -0.00002
Se10 0.00029 0.00032 0.00025
Se11 -0.00042 -0.00030 0.00028
Se12 -0.00032 0.00024 0.00022
Se13 -0.00002 0.00013 -0.00008
Se14 0.00043 -0.00013 -0.00045
Se15 0.00030 0.00010 0.00017
Se16 -0.00002 -0.00023 0.00000
Se17 0.00057 -0.00009 0.00035
Se18 0.01573 -0.00047 -0.00071
Se19 -0.00017 -0.00004 -0.00008
Se20 0.00001 0.00021 -0.00033
Se21 0.00031 -0.00005 0.00000
Se22 0.00097 0.00013 -0.00027
Se23 0.00001 0.00011 0.00003
Se24 0.00009 -0.00006 0.00005

Si2 moved by -0.01500 -0.00005 -0.00003; energy -165088.003239
F1 0.00003 -0.00009 0.00008
F2 -0.01581 -0.00051 0.00048
Si1 -0.00019 0.00003 -0.00003
Si2 0.15267 0.00566 -0.00090
Si3 0.00004 -0.00022 0.00032
Si4 -0.00004 0.00010 -0.00032
Si5 -0.00026 0.00024 0.00001
Si6 0.00023 -0.00001 0.00076
Si7 -0.00016 0.00002 0.00016
Si8 0.00010 0.00039 -0.00020
Fe1 -0.00039 -0.00015 -0.00020
Fe2 -0.00013 -0.00005 0.00001
Fe3 -0.00032 -0.00062 -0.00017
Fe4 0.00090 -0.00026 0.00076
Fe5 -0.00007 0.00007 -0.00020
Fe6 0.00024 0.00013 0.00022
Se1 0.00007 -0.00009 0.00009
Se2 0.00027 0.00007 -0.00030
Se3 -0.00008 -0.00003 0.00017
Se4 -0.12195 -0.00435 0.00057
Se5 -0.00018 -0.00004 0.00020
Se6 0.00026 -0.00001 -0.00085
Se7 0.00019 0.00000 -0.00018
Se8 0.00007 -0.00001 0.00004
Se9 0.00034 0.00003 0.00010
Se10 0.00034 0.00033 0.00029
Se11 -0.00038 -0.00025 0.00027
Se12 -0.00033 0.00023 0.00021
Se13 -0.00019 0.00008 -0.00007
Se14 0.00043 -0.00013 -0.00047
Se15 0.00029 0.00005 -0.00007
Se16 -0.00003 -0.00023 0.00000
Se17 0.00047 -0.00011 0.00033
Se18 -0.01576 -0.00028 -0.00072
Se19 -0.00016 -0.00004 -0.00008
Se20 0.00002 0.00021 -0.00029
Se21 0.00029 -0.00006 0.00000
Se22 -0.00099 -0.00012 -0.00008
Se23 0.00002 0.00009 0.00003
Se24 0.00014 -0.00005 0.00006

Si2 moved by 0.00012 0.01500 -0.00009; energy -165088.001580
F1 0.00007 -0.00254 0.00017
F2 -0.00039 0.11524 -0.17644
Si1 -0.00020 0.00370 0.00548
Si2 -0.00001 -0.38081 0.11833
Si3 0.00005 -0.00019 0.00005
Si4 -0.00015 0.00138 0.00057
Si5 -0.00027 -0.00075 -0.00255
Si6 0.00015 0.00256 -0.00019
Si7 -0.00016 0.00016 -0.00014
Si8 0.00012 -0.00118 -0.00078
Fe1 -0.00031 0.00046 -0.00188
Fe2 -0.00014 0.00002 -0.00027
Fe3 -0.00032 -0.00049 -0.00063
Fe4 0.00014 -0.02458 -0.00724
Fe5 -0.00014 -0.00057 -0.00106
Fe6 -0.00006 -0.00399 -0.00233
Se1 0.00005 -0.00213 -0.00132
Se2 0.00011 0.00602 0.00586
Se3 -0.00013 -0.00025 0.00004
Se4 0.00076 0.17287 -0.00224
Se5 -0.00018 -0.00104 -0.00025
Se6 -0.00013 -0.00109 0.00118
Se7 0.00019 0.00005 0.00011
Se8 0.00016 0.00059 0.00124
Se9 0.00011 -0.00096 0.00081
Se10 0.00022 0.00020 0.00075
Se11 -0.00042 -0.00081 0.00051
Se12 -0.00032 0.00068 0.00085
Se13 -0.00011 -0.00022 0.00055
Se14 0.00038 -0.00034 -0.00018
Se15 0.00063 0.00158 0.00078
Se16 -0.00001 0.00019 0.00012
Se17 0.00059 0.00039 0.00061
Se18 -0.00054 0.11279 0.06526
Se19 -0.00016 -0.00023 -0.00037
Se20 0.00005 0.00042 -0.00022
Se21 0.00033 0.00120 0.00098
Se22 -0.00016 0.00140 -0.00338
Se23 0.00004 0.00093 0.00013
Se24 0.00013 -0.00063 -0.00294

Si2 moved by -0.00012 -0.01500 0.00009; energy -165088.001462
F1 0.00002 0.00232 -0.00005
F2 0.00026 -0.11581 0.17000
Si1 -0.00009 -0.00367 -0.00563
Si2 0.00134 0.38249 -0.11821
Si3 0.00004 -0.00025 0.00061
Si4 -0.00001 -0.00114 -0.00119
Si5 -0.00026 0.00117 0.00248
Si6 0.00021 -0.00248 0.00177
Si7 -0.00016 -0.00013 0.00044
Si8 0.00013 0.00193 0.00033
Fe1 -0.00033 -0.00073 0.00154
Fe2 -0.00015 -0.00013 0.00028
Fe3 -0.00040 -0.00067 0.00031
Fe4 0.00002 0.02370 0.00864
Fe5 -0.00005 0.00071 0.00067
Fe6 -0.00003 0.00412 0.00280
Se1 0.00006 0.00197 0.00153
Se2 0.00007 -0.00573 -0.00657
Se3 -0.00008 0.00017 0.00030
Se4 -0.00166 -0.17654 0.00403
Se5 -0.00012 0.00094 0.00063
Se6 -0.00015 0.00098 -0.00285
Se7 0.00019 -0.00005 -0.00047
Se8 0.00000 -0.00062 -0.00110
Se9 -0.00004 0.00098 -0.00065
Se10 0.00040 0.00046 -0.00022
Se11 -0.00038 0.00025 0.00004
Se12 -0.00033 -0.00021 -0.00039
Se13 -0.00010 0.00043 -0.00072
Se14 0.00048 0.00010 -0.00072
Se15 -0.00007 -0.00141 -0.00070
Se16 -0.00004 -0.00065 -0.00012
Se17 0.00046 -0.00059 0.00008
Se18 0.00047 -0.10916 -0.06166
Se19 -0.00017 0.00016 0.00022
Se20 -0.00002 -0.00001 -0.00041
Se21 0.00026 -0.00129 -0.00095
Se22 0.00018 -0.00140 0.00289
Se23 -0.00001 -0.00073 -0.00007
Se24 0.00010 0.00053 0.00307

Si2 moved by 0.00005 0.00336 0.01462; energy -165088.001203
F1 0.00002 -0.00107 0.00102
F2 0.00049 -0.12954 0.31835
Si1 -0.00023 0.00320 0.00839
Si2 -0.00029 0.01665 -0.45182
Si3 0.00006 -0.00249 0.00092
Si4 -0.00011 0.00099 0.00097
Si5 -0.00026 0.00208 0.00998
Si6 0.00015 -0.00026 -0.00120
Si7 -0.00018 -0.00047 0.00028
Si8 0.00011 -0.00107 -0.00033
Fe1 -0.00023 0.00068 -0.00185
Fe2 -0.00012 0.00004 0.00002
Fe3 -0.00039 -0.00065 -0.00071
Fe4 -0.00006 -0.01216 0.01585
Fe5 -0.00012 -0.00033 -0.00064
Fe6 -0.00004 -0.00373 -0.00362
Se1 0.00005 -0.00335 -0.00237
Se2 0.00019 0.00331 0.00619
Se3 -0.00011 -0.00018 -0.00020
Se4 0.00014 0.02315 0.02705
Se5 -0.00019 -0.00099 -0.00054
Se6 -0.00018 -0.00123 0.00165
Se7 0.00020 0.00036 -0.00118
Se8 0.00009 0.00055 0.00060
Se9 0.00016 0.00194 -0.00185
Se10 0.00023 0.00035 0.00079
Se11 -0.00041 -0.00048 0.00026
Se12 -0.00030 0.00200 -0.00299
Se13 -0.00012 0.00065 0.00095
Se14 0.00045 -0.00134 -0.00068
Se15 0.00047 0.00092 0.00024
Se16 -0.00001 0.00018 -0.00009
Se17 0.00055 0.00018 0.00032
Se18 -0.00035 0.10216 0.08502
Se19 -0.00016 -0.00010 -0.00058
Se20 0.00006 0.00034 -0.00012
Se21 0.00032 -0.00152 -0.00360
Se22 -0.00010 0.00014 -0.00155
Se23 0.00002 0.00101 -0.00012
Se24 0.00020 0.00009 -0.00282

Si2 moved by -0.00005 -0.00336 -0.01462; energy -165088.000966
F1 0.00007 0.00084 -0.00087
F2 -0.00063 0.14361 -0.34072
Si1 -0.00006 -0.00320 -0.00868
Si2 0.00147 -0.03797 0.46746
Si3 0.00003 0.00212 -0.00028
Si4 -0.00005 -0.00080 -0.00160
Si5 -0.00027 -0.00161 -0.01007
Si6 0.00020 0.00034 0.00272
Si7 -0.00015 0.00054 0.00005
Si8 0.00015 0.00186 -0.00008
Fe1 -0.00041 -0.00093 0.00151
Fe2 -0.00017 -0.00015 0.00000
Fe3 -0.00034 -0.00049 0.00040
Fe4 0.00022 0.01139 -0.01401
Fe5 -0.00007 0.00048 0.00028
Fe6 -0.00004 0.00388 0.00410
Se1 0.00005 0.00323 0.00259
Se2 -0.00001 -0.00307 -0.00687
Se3 -0.00010 0.00011 0.00054
Se4 -0.00088 -0.02138 -0.02609
Se5 -0.00011 0.00091 0.00093
Se6 -0.00010 0.00110 -0.00328
Se7 0.00019 -0.00037 0.00083
Se8 0.00006 -0.00059 -0.00048
Se9 -0.00010 -0.00191 0.00205
Se10 0.00040 0.00029 -0.00027
Se11 -0.00039 -0.00005 0.00028
Se12 -0.00035 -0.00159 0.00347
Se13 -0.00009 -0.00045 -0.00110
Se14 0.00041 0.00107 -0.00016
Se15 0.00009 -0.00073 -0.00015
Se16 -0.00005 -0.00065 0.00008
Se17 0.00051 -0.00041 0.00035
Se18 0.00027 -0.09566 -0.08072
Se19 -0.00017 0.00002 0.00043
Se20 -0.00003 0.00005 -0.00051
Se21 0.00027 0.00140 0.00364
Se22 0.00012 -0.00016 0.00106
Se23 0.00001 -0.00083 0.00017
Se24 0.00003 -0.00021 0.00299

Si3 moved by 0.01500 0.00005 0.00003; energy -165088.003356
F1 0.00004 -0.00009 0.00007
F2 0.00008 -0.00002 -0.00035
Si1 -0.00053 0.00001 -0.00007
Si2 0.00055 0.00041 -0.00028
Si3 -0.13763 0.00104 0.00328
Si4 -0.00002 0.00010 -0.00032
Si5 -0.00426 0.00021 -0.00001
Si6 0.00016 0.00001 0.00077
Si7 -0.00018 0.00003 0.00016
Si8 0.00016 0.00041 -0.00023
Fe1 -0.00032 -0.00012 -0.00019
Fe2 -0.00016 -0.00007 -0.00001
Fe3 -0.00036 -0.00058 -0.00016
Fe4 0.00008 -0.00031 0.00070
Fe5 -0.00009 0.00007 -0.00021
Fe6 -0.00004 0.00007 0.00022
Se1 0.00029 -0.00008 0.00008
Se2 0.00009 0.00009 -0.00027
Se3 -0.00035 -0.00005 0.00021
Se4 -0.00037 0.00002 0.00046
Se5 -0.00019 -0.00004 0.00019
Se6 -0.00013 -0.00007 -0.00081
Se7 0.12193 -0.00136 -0.00300
Se8 0.00008 -0.00001 0.00005
Se9 0.00040 -0.00007 0.00008
Se10 0.00031 0.00033 0.00027
Se11 -0.00045 -0.00029 0.00028
Se12 0.00838 0.00010 0.00020
Se13 -0.00006 0.00010 -0.00008
Se14 0.00954 0.00012 -0.00059
Se15 0.00029 0.00008 0.00005
Se16 -0.00009 -0.00021 0.00003
Se17 0.00052 -0.00011 0.00034
Se18 -0.00002 0.00005 -0.00029
Se19 0.00026 -0.00006 -0.00008
Se20 0.00003 0.00022 -0.00032
Se21 0.00193 -0.00005 0.00001
Se22 0.00000 0.00001 -0.00019
Se23 0.00028 0.00009 -0.00006
Se24 -0.00015 0.00005 0.00003

Si3 moved by -0.01500 -0.00005 -0.00003; energy -165088.003355
F1 0.00004 -0.00009 0.00006
F2 -0.00017 0.00000 -0.00048
Si1 0.00023 0.00006 -0.00001
Si2 0.00053 0.00040 -0.00029
Si3 0.13770 0.00244 0.00446
Si4 -0.00014 0.00013 -0.00032
Si5 0.00373 0.00022 -0.00005
Si6 0.00019 0.00000 0.00078
Si7 -0.00015 -0.00001 0.00015
Si8 0.00010 0.00035 -0.00020
Fe1 -0.00032 -0.00013 -0.00019
Fe2 -0.00013 -0.00004 0.00001
Fe3 -0.00036 -0.00058 -0.00016
Fe4 0.00008 -0.00031 0.00070
Fe5 -0.00010 0.00007 -0.00018
Fe6 -0.00004 0.00006 0.00021
Se1 -0.00018 -0.00011 0.00009
Se2 0.00009 0.00009 -0.00026
Se3 0.00014 -0.00002 0.00013
Se4 -0.00037 0.00003 0.00047
Se5 -0.00011 -0.00005 0.00020
Se6 -0.00014 -0.00007 -0.00081
Se7 -0.12152 -0.00193 -0.00338
Se8 0.00008 0.00000 0.00004
Se9 -0.00033 0.00005 0.00000
Se10 0.00031 0.00033 0.00027
Se11 -0.00035 -0.00026 0.00027
Se12 -0.00903 -0.00047 0.00002
Se13 -0.00015 0.00010 -0.00008
Se14 -0.00869 -0.00014 -0.00114
Se15 0.00029 0.00008 0.00005
Se16 0.00003 -0.00026 -0.00003
Se17 0.00053 -0.00009 0.00034
Se18 -0.00001 0.00005 -0.00030
Se19 -0.00060 -0.00002 -0.00008
Se20 0.00000 0.00020 -0.00031
Se21 -0.00133 -0.00005 -0.00001
Se22 -0.00001 0.00001 -0.00018
Se23 -0.00024 0.00011 0.00013
Se24 0.00038 -0.00015 0.00007

Si3 moved by 0.00012 0.01500 -0.00009; energy -165088.002631
F1 0.00005 -0.00043 0.00013
F2 0.00000 -0.00034 0.00135
Si1 -0.00017 0.00113 -0.00127
Si2 0.00054 0.00041 -0.00253
Si3 -0.00076 -0.23584 -0.05441
Si4 -0.00009 0.00077 0.00219
Si5 -0.00025 -0.02892 0.02842
Si6 0.00017 0.00041 0.00005
Si7 -0.00026 0.00395 0.00169
Si8 0.00009 -0.00046 -0.00001
Fe1 -0.00032 -0.00002 -0.00026
Fe2 -0.00005 -0.00036 0.00062
Fe3 -0.00037 -0.00057 -0.00018
Fe4 0.00009 -0.00028 0.00038
Fe5 -0.00009 0.00029 0.00022
Fe6 -0.00003 0.00020 0.00053
Se1 0.00008 -0.00028 0.00185
Se2 0.00008 0.00006 -0.00045
Se3 -0.00003 -0.00119 -0.00091
Se4 -0.00037 0.00015 0.00086
Se5 -0.00021 -0.00111 -0.00105
Se6 -0.00015 -0.00019 -0.00045
Se7 0.00122 0.05721 0.06172
Se8 0.00009 -0.00014 0.00007
Se9 -0.00005 -0.00045 -0.00014
Se10 0.00031 0.00035 0.00022
Se11 -0.00037 0.00057 -0.00043
Se12 -0.00056 0.14887 0.01335
Se13 -0.00011 0.00011 0.00036
Se14 0.00036 0.04583 -0.04270
Se15 0.00032 0.00010 -0.00004
Se16 -0.00002 0.00033 -0.00052
Se17 0.00049 -0.00045 -0.00020
Se18 -0.00002 0.00027 0.00036
Se19 -0.00018 -0.00178 -0.00084
Se20 0.00003 0.00016 -0.00023
Se21 0.00030 0.00893 -0.00607
Se22 -0.00005 -0.00002 -0.00030
Se23 -0.00003 0.00101 -0.00037
Se24 0.00031 0.00172 -0.00101

Si3 moved by -0.00012 -0.01500 0.00009; energy -165088.002711
F1 0.00004 0.00021 -0.00007
F2 -0.00009 0.00040 -0.00233
Si1 -0.00012 -0.00117 0.00110
Si2 0.00054 0.00038 0.00221
Si3 0.00097 0.22304 0.05225
Si4 -0.00006 -0.00053 -0.00297
Si5 -0.00029 0.02859 -0.02766
Si6 0.00018 -0.00029 0.00174
Si7 -0.00006 -0.00389 -0.00123
Si8 0.00016 0.00130 -0.00047
Fe1 -0.00032 -0.00026 -0.00007
Fe2 -0.00024 0.00023 -0.00065
Fe3 -0.00036 -0.00060 -0.00013
Fe4 0.00007 -0.00035 0.00107
Fe5 -0.00010 -0.00015 -0.00063
Fe6 -0.00005 -0.00008 -0.00014
Se1 0.00003 0.00028 -0.00173
Se2 0.00010 0.00013 -0.00006
Se3 -0.00017 0.00108 0.00133
Se4 -0.00036 -0.00011 0.00003
Se5 -0.00009 0.00107 0.00153
Se6 -0.00013 0.00005 -0.00129
Se7 -0.00092 -0.05556 -0.06215
Se8 0.00007 0.00013 0.00000
Se9 0.00011 0.00047 0.00024
Se10 0.00032 0.00031 0.00030
Se11 -0.00043 -0.00114 0.00101
Se12 -0.00012 -0.13748 -0.01147
Se13 -0.00010 0.00006 -0.00061
Se14 0.00051 -0.04572 0.04263
Se15 0.00026 0.00004 0.00014
Se16 -0.00004 -0.00081 0.00055
Se17 0.00055 0.00025 0.00091
Se18 -0.00001 -0.00019 -0.00104
Se19 -0.00016 0.00168 0.00063
Se20 0.00000 0.00027 -0.00040
Se21 0.00029 -0.00891 0.00584
Se22 0.00004 0.00002 -0.00006
Se23 0.00006 -0.00088 0.00047
Se24 -0.00009 -0.00186 0.00116

Si3 moved by 0.00005 0.00336 0.01462; energy -165088.001977
F1 0.00004 -0.00002 0.00006
F2 -0.00005 -0.00001 -0.00073
Si1 -0.00015 -0.00081 -0.00367
Si2 0.00054 0.00013 -0.00011
Si3 -0.00009 -0.10307 -0.30661
Si4 -0.00003 -0.00031 0.00629
Si5 -0.00035 0.02187 0.01121
Si6 0.00018 -0.00004 0.00089
Si7 -0.00014 0.00237 0.00034
Si8 0.00004 -0.00272 0.00150
Fe1 -0.00034 -0.00006 -0.00008
Fe2 -0.00007 0.00032 0.00156
Fe3 -0.00037 -0.00047 -0.00010
Fe4 0.00009 -0.00026 0.00081
Fe5 -0.00009 0.00069 0.00114
Fe6 -0.00003 0.00021 0.00061
Se1 0.00005 -0.00190 0.00313
Se2 0.00008 0.00008 -0.00061
Se3 -0.00010 -0.00132 -0.00136
Se4 -0.00036 0.00009 0.00046
Se5 -0.00024 -0.00251 -0.00392
Se6 -0.00015 -0.00010 -0.00087
Se7 0.00014 0.07288 0.14568
Se8 0.00009 -0.00028 -0.00003
Se9 0.00001 0.00074 0.00141
Se10 0.00031 0.00043 -0.00002
Se11 -0.00035 0.00179 -0.00136
Se12 -0.00042 0.04632 0.03040
Se13 -0.00010 0.00003 -0.00016
Se14 0.00075 -0.03375 0.11669
Se15 0.00032 -0.00002 -0.00017
Se16 0.00006 0.00106 -0.00162
Se17 0.00047 -0.00052 -0.00098
Se18 -0.00002 0.00018 -0.00014
Se19 -0.00014 -0.00130 0.00011
Se20 0.00004 -0.00011 -0.00004
Se21 0.00031 -0.00336 0.00116
Se22 -0.00006 -0.00019 -0.00036
Se23 0.00010 0.00300 0.00029
Se24 0.00001 0.00096 -0.00081

Si3 moved by -0.00005 -0.00336 -0.01462; energy -165088.001995
F1 0.00005 -0.00016 0.00005
F2 -0.00004 0.00002 -0.00016
Si1 -0.00014 0.00074 0.00351
Si2 0.00054 0.00067 -0.00037
Si3 0.00024 0.10701 0.30319
Si4 -0.00013 0.00058 -0.00694
Si5 -0.00019 -0.02049 -0.01107
Si6 0.00018 0.00008 0.00074
Si7 -0.00019 -0.00237 0.00003
Si8 0.00021 0.00342 -0.00195
Fe1 -0.00030 -0.00020 -0.00027
Fe2 -0.00022 -0.00043 -0.00156
Fe3 -0.00035 -0.00069 -0.00022
Fe4 0.00007 -0.00036 0.00061
Fe5 -0.00010 -0.00053 -0.00153
Fe6 -0.00005 -0.00008 -0.00019
Se1 0.00006 0.00180 -0.00295
Se2 0.00010 0.00010 0.00007
Se3 -0.00011 0.00119 0.00180
Se4 -0.00037 -0.00004 0.00047
Se5 -0.00006 0.00241 0.00432
Se6 -0.00013 -0.00004 -0.00079
Se7 0.00018 -0.07529 -0.14863
Se8 0.00007 0.00027 0.00011
Se9 0.00005 -0.00072 -0.00129
Se10 0.00032 0.00023 0.00055
Se11 -0.00045 -0.00236 0.00191
Se12 -0.00023 -0.04529 -0.03012
Se13 -0.00011 0.00016 -0.00002
Se14 0.00013 0.03015 -0.11106
Se15 0.00027 0.00017 0.00026
Se16 -0.00011 -0.00150 0.00163
Se17 0.00058 0.00032 0.00168
Se18 -0.00002 -0.00009 -0.00047
Se19 -0.00020 0.00122 -0.00028
Se20 -0.00001 0.00053 -0.00058
Se21 0.00028 0.00311 -0.00110
Se22 0.00004 0.00020 -0.00002
Se23 -0.00007 -0.00277 -0.00018
Se24 0.00021 -0.00094 0.00084

Si4 moved by 0.01500 0.00005 0.00003; energy -165088.003375
F1 0.00004 -0.00020 -0.00001
F2 -0.00004 0.00003 -0.00042
Si1 -0.00015 0.00006 0.00004
Si2 0.00051 0.00034 -0.00028
Si3 0.00010 -0.00023 0.00039
Si4 -0.13629 0.00258 -0.00538
Si5 -0.00024 0.00025 0.00007
Si6 0.00020 0.00033 0.00119
Si7 -0.00011 0.00004 0.00020
Si8 -0.00156 0.00050 0.00028
Fe1 -0.00018 -0.00017 -0.00004
Fe2 0.00032 0.00004 -0.00040
Fe3 -0.00025 -0.00082 -0.00063
Fe4 0.00027 -0.00052 0.00032
Fe5 -0.00079 -0.00003 0.00042
Fe6 0.00037 0.00043 -0.00039
Se1 0.00004 -0.00011 0.00006
Se2 -0.00031 0.00017 0.00016
Se3 0.11660 -0.00142 0.00356
Se4 -0.00041 0.00000 0.00054
Se5 0.01104 0.00034 0.00197
Se6 -0.00016 0.00015 -0.00137
Se7 -0.00019 -0.00005 -0.00019
Se8 0.00010 -0.00036 -0.00042
Se9 0.00003 -0.00003 0.00001
Se10 0.00027 0.00025 0.00032
Se11 0.01201 -0.00060 -0.00060
Se12 -0.00038 0.00024 0.00020
Se13 -0.00011 0.00004 -0.00019
Se14 0.00040 -0.00015 -0.00049
Se15 0.00001 0.00010 0.00047
Se16 0.00148 -0.00013 0.00005
Se17 -0.00331 -0.00075 0.00040
Se18 0.00004 0.00016 -0.00028
Se19 -0.00034 -0.00003 -0.00008
Se20 0.00145 0.00027 -0.00006
Se21 0.00030 -0.00004 -0.00003
Se22 -0.00074 -0.00053 0.00068
Se23 -0.00011 -0.00007 -0.00008
Se24 0.00011 -0.00007 0.00001

Si4 moved by -0.01500 -0.00005 -0.00003; energy -165088.003362
F1 0.00005 0.00003 0.00014
F2 -0.00005 -0.00004 -0.00043
Si1 -0.00014 0.00000 -0.00015
Si2 0.00059 0.00046 -0.00026
Si3 -0.00001 -0.00022 0.00025
Si4 0.13536 0.00151 -0.00169
Si5 -0.00030 0.00020 -0.00010
Si6 0.00015 -0.00034 0.00034
Si7 -0.00022 0.00001 0.00011
Si8 0.00213 0.00019 -0.00080
Fe1 -0.00047 -0.00007 -0.00032
Fe2 -0.00068 -0.00028 0.00034
Fe3 -0.00058 -0.00030 0.00039
Fe4 -0.00017 -0.00012 0.00110
Fe5 0.00038 0.00024 -0.00070
Fe6 -0.00057 -0.00032 0.00087
Se1 0.00007 -0.00007 0.00013
Se2 0.00063 0.00001 -0.00078
Se3 -0.11725 -0.00183 0.00240
Se4 -0.00031 0.00005 0.00038
Se5 -0.01102 -0.00004 -0.00070
Se6 -0.00010 -0.00030 -0.00023
Se7 0.00056 0.00004 -0.00015
Se8 0.00003 0.00041 0.00049
Se9 0.00004 0.00000 0.00008
Se10 0.00048 0.00040 0.00017
Se11 -0.01337 -0.00107 0.00113
Se12 -0.00027 0.00023 0.00026
Se13 -0.00009 0.00016 0.00004
Se14 0.00046 -0.00011 -0.00042
Se15 0.00063 0.00004 -0.00041
Se16 -0.00158 -0.00033 -0.00007
Se17 0.00559 0.00056 0.00034
Se18 -0.00009 -0.00007 -0.00032
Se19 0.00003 -0.00005 -0.00009
Se20 -0.00149 0.00015 -0.00056
Se21 0.00029 -0.00006 0.00004
Se22 0.00104 0.00060 -0.00109
Se23 0.00014 0.00034 0.00015
Se24 0.00013 -0.00004 0.00011

Si4 moved by 0.00012 0.01500 -0.00009; energy -165088.002455
F1 0.00005 0.00016 0.00055
F2 -0.00005 -0.00021 -0.00019
Si1 -0.00014 -0.00002 -0.00077
Si2 0.00055 0.00152 0.00026
Si3 0.00003 0.00033 -0.00050
Si4 0.00021 -0.24646 0.02857
Si5 -0.00027 0.00048 -0.00073
Si6 0.00016 -0.00084 -0.00082
Si7 -0.00014 0.00123 0.00113
Si8 0.00028 0.00315 -0.00197
Fe1 -0.00014 -0.00029 -0.00045
Fe2 0.00005 0.01633 0.00960
Fe3 -0.00037 -0.00129 -0.00171
Fe4 0.00006 -0.00061 -0.00011
Fe5 -0.00003 0.00719 -0.01064
Fe6 -0.00017 -0.00015 -0.00290
Se1 0.00004 -0.00013 -0.00090
Se2 0.00014 0.00008 0.00209
Se3 0.00086 0.04801 -0.06526
Se4 -0.00034 -0.00001 0.00055
Se5 -0.00075 0.02340 0.03232
Se6 0.00007 0.00061 -0.00008
Se7 0.00025 0.00009 0.00023
Se8 -0.00016 -0.00247 0.00273
Se9 0.00003 -0.00002 0.00015
Se10 0.00012 -0.00181 0.00110
Se11 -0.00185 0.14705 0.00839
Se12 -0.00033 -0.00009 0.00017
Se13 -0.00011 0.00030 0.00054
Se14 0.00044 -0.00023 -0.00032
Se15 -0.00013 0.00158 0.00162
Se16 -0.00026 -0.00266 0.00027
Se17 0.00028 0.00152 -0.00024
Se18 -0.00001 -0.00061 -0.00122
Se19 -0.00022 -0.00110 0.00057
Se20 0.00029 0.00335 -0.00252
Se21 0.00030 -0.00014 0.00043
Se22 0.00067 -0.00018 0.00154
Se23 0.00052 0.00333 -0.00179
Se24 0.00010 -0.00037 0.00030

Si4 moved by -0.00012 -0.01500 0.00009; energy -165088.002641
F1 0.00004 -0.00037 -0.00053
F2 -0.00004 0.00023 -0.00069
Si1 -0.00015 0.00018 0.00080
Si2 0.00052 -0.00097 -0.00097
Si3 0.00006 -0.00091 0.00083
Si4 -0.00030 0.23701 -0.02695
Si5 -0.00027 0.00007 0.00086
Si6 0.00021 0.00100 0.00269
Si7 -0.00019 -0.00136 -0.00123
Si8 -0.00005 -0.00504 -0.00060
Fe1 -0.00054 0.00023 0.00038
Fe2 -0.00040 -0.01688 -0.00985
Fe3 -0.00043 0.00057 0.00186
Fe4 0.00012 0.00014 0.00175
Fe5 -0.00020 -0.00637 0.00968
Fe6 0.00008 0.00055 0.00398
Se1 0.00007 -0.00010 0.00123
Se2 0.00004 0.00006 -0.00314
Se3 -0.00121 -0.04764 0.06568
Se4 -0.00039 0.00007 0.00037
Se5 0.00051 -0.02428 -0.03389
Se6 -0.00037 -0.00090 -0.00169
Se7 0.00013 -0.00007 -0.00046
Se8 0.00039 0.00227 -0.00252
Se9 0.00004 -0.00003 -0.00008
Se10 0.00056 0.00288 -0.00125
Se11 0.00096 -0.13815 -0.00743
Se12 -0.00032 0.00066 0.00025
Se13 -0.00009 -0.00013 -0.00083
Se14 0.00042 -0.00009 -0.00051
Se15 0.00076 -0.00178 -0.00194
Se16 0.00025 0.00279 0.00026
Se17 0.00094 -0.00124 0.00254
Se18 -0.00003 0.00087 0.00088
Se19 -0.00011 0.00105 -0.00069
Se20 -0.00026 -0.00291 0.00221
Se21 0.00030 0.00004 -0.00044
Se22 -0.00071 0.00021 -0.00238
Se23 -0.00049 -0.00198 0.00201
Se24 0.00013 0.00036 -0.00017

Si4 moved by 0.00005 0.00336 0.01462; energy -165088.002492
F1 0.00005 0.00005 0.00027
F2 -0.00005 -0.00004 -0.00065
Si1 -0.00014 -0.00073 -0.00048
Si2 0.00055 0.00146 0.00090
Si3 0.00002 0.00242 0.00611
Si4 -0.00166 -0.02423 -0.24198
Si5 -0.00027 -0.00057 -0.00080
Si6 0.00017 -0.00046 0.00010
Si7 -0.00019 0.00172 0.00510
Si8 0.00021 -0.00359 0.00018
Fe1 -0.00016 -0.00064 -0.00064
Fe2 -0.00065 0.00845 -0.01143
Fe3 -0.00045 -0.00095 0.00044
Fe4 0.00003 -0.00070 0.00019
Fe5 -0.00038 -0.00138 -0.00601
Fe6 -0.00017 -0.00056 -0.00296
Se1 0.00008 0.00044 -0.00147
Se2 0.00021 0.00017 0.00173
Se3 0.00115 -0.04937 0.11144
Se4 -0.00034 -0.00010 0.00039
Se5 0.00051 0.03817 0.12658
Se6 0.00001 0.00073 -0.00067
Se7 0.00020 -0.00116 -0.00171
Se8 -0.00034 -0.00169 0.00257
Se9 0.00003 0.00006 -0.00011
Se10 0.00029 -0.00095 0.00180
Se11 -0.00096 0.02699 0.01781
Se12 -0.00034 -0.00116 -0.00003
Se13 -0.00011 0.00019 0.00019
Se14 0.00048 0.00028 -0.00249
Se15 -0.00013 0.00160 0.00144
Se16 -0.00024 0.00089 -0.00092
Se17 0.00129 0.00050 0.00372
Se18 -0.00003 -0.00063 -0.00137
Se19 -0.00010 0.00067 -0.00104
Se20 -0.00004 0.00126 -0.00318
Se21 0.00029 -0.00002 -0.00025
Se22 0.00072 -0.00056 0.00170
Se23 0.00036 0.00496 -0.00358
Se24 0.00009 -0.00152 -0.00090

Si4 moved by -0.00005 -0.00336 -0.01462; energy -165088.002563
F1 0.00004 -0.00025 -0.00021
F2 -0.00004 0.00005 -0.00020
Si1 -0.00015 0.00084 0.00046
Si2 0.00053 -0.00082 -0.00156
Si3 0.00007 -0.00296 -0.00566
Si4 0.00135 0.03282 0.25063
Si5 -0.00027 0.00107 0.00087
Si6 0.00019 0.00056 0.00164
Si7 -0.00013 -0.00179 -0.00503
Si8 0.00003 0.00278 -0.00190
Fe1 -0.00051 0.00052 0.00046
Fe2 0.00029 -0.00924 0.01146
Fe3 -0.00032 0.00009 -0.00048
Fe4 0.00014 0.00017 0.00136
Fe5 0.00018 0.00180 0.00546
Fe6 0.00008 0.00085 0.00382
Se1 0.00003 -0.00065 0.00175
Se2 -0.00003 -0.00001 -0.00261
Se3 -0.00130 0.04706 -0.11061
Se4 -0.00039 0.00016 0.00054
Se5 -0.00078 -0.04286 -0.13560
Se6 -0.00031 -0.00099 -0.00104
Se7 0.00018 0.00119 0.00143
Se8 0.00055 0.00162 -0.00245
Se9 0.00003 -0.00010 0.00019
Se10 0.00037 0.00189 -0.00174
Se11 0.00020 -0.02905 -0.01750
Se12 -0.00031 0.00170 0.00046
Se13 -0.00009 -0.00001 -0.00043
Se14 0.00038 -0.00056 0.00163
Se15 0.00074 -0.00169 -0.00163
Se16 0.00022 -0.00100 0.00124
Se17 -0.00015 -0.00051 -0.00205
Se18 -0.00001 0.00083 0.00094
Se19 -0.00023 -0.00072 0.00090
Se20 0.00006 -0.00086 0.00285
Se21 0.00030 -0.00008 0.00025
Se22 -0.00076 0.00060 -0.00238
Se23 -0.00033 -0.00388 0.00375
Se24 0.00014 0.00147 0.00101

Si5 moved by 0.01500 0.00005 0.00003; energy -165088.003338
F1 0.00014 -0.00011 0.00005
F2 0.00000 -0.00002 -0.00045
Si1 -0.00017 -0.00003 0.00000
Si2 0.00053 0.00039 -0.00022
Si3 -0.00395 -0.00019 0.00037
Si4 -0.00005 0.00011 -0.00031
Si5 -0.13973 -0.00211 -0.00366
Si6 0.00025 0.00003 0.00080
Si7 -0.00043 -0.00001 0.00017
Si8 0.00012 0.00038 -0.00022
Fe1 -0.00032 -0.00013 -0.00018
Fe2 -0.00014 -0.00006 0.00000
Fe3 -0.00036 -0.00058 -0.00016
Fe4 0.00008 -0.00032 0.00071
Fe5 -0.00009 0.00007 -0.00019
Fe6 -0.00004 0.00006 0.00020
Se1 -0.00019 -0.00005 0.00008
Se2 0.00009 0.00009 -0.00026
Se3 -0.00017 -0.00004 0.00018
Se4 -0.00036 0.00003 0.00046
Se5 -0.00016 -0.00004 0.00020
Se6 -0.00020 -0.00007 -0.00082
Se7 0.00193 0.00001 -0.00017
Se8 0.00008 0.00000 0.00004
Se9 0.00060 -0.00011 0.00009
Se10 0.00031 0.00033 0.00027
Se11 -0.00039 -0.00027 0.00027
Se12 0.00903 0.00015 0.00077
Se13 -0.00073 0.00012 -0.00007
Se14 0.00921 0.00042 -0.00040
Se15 0.00029 0.00008 0.00005
Se16 -0.00002 -0.00023 0.00000
Se17 0.00052 -0.00010 0.00034
Se18 -0.00001 0.00005 -0.00032
Se19 0.00019 -0.00003 -0.00006
Se20 0.00002 0.00021 -0.00032
Se21 0.12382 0.00190 0.00287
Se22 -0.00001 0.00000 -0.00018
Se23 0.00000 0.00009 0.00004
Se24 0.00031 -0.00002 0.00003

Si5 moved by -0.01500 -0.00005 -0.00003; energy -165088.003346
F1 -0.00005 -0.00009 0.00007
F2 -0.00009 0.00004 -0.00042
Si1 -0.00012 0.00012 -0.00011
Si2 0.00055 0.00041 -0.00029
Si3 0.00404 -0.00021 0.00031
Si4 -0.00010 0.00011 -0.00030
Si5 0.13924 -0.00147 -0.00344
Si6 0.00010 0.00000 0.00077
Si7 0.00010 0.00005 0.00011
Si8 0.00013 0.00037 -0.00021
Fe1 -0.00033 -0.00012 -0.00018
Fe2 -0.00014 -0.00005 0.00000
Fe3 -0.00036 -0.00058 -0.00016
Fe4 0.00009 -0.00031 0.00070
Fe5 -0.00010 0.00007 -0.00019
Fe6 -0.00004 0.00007 0.00021
Se1 0.00029 -0.00014 0.00012
Se2 0.00009 0.00009 -0.00027
Se3 -0.00004 -0.00003 0.00016
Se4 -0.00037 0.00003 0.00047
Se5 -0.00014 -0.00005 0.00018
Se6 -0.00007 -0.00007 -0.00081
Se7 -0.00154 0.00000 -0.00018
Se8 0.00008 -0.00001 0.00004
Se9 -0.00054 0.00008 0.00000
Se10 0.00032 0.00033 0.00027
Se11 -0.00040 -0.00027 0.00027
Se12 -0.00968 0.00008 0.00048
Se13 0.00052 0.00010 -0.00007
Se14 -0.00835 0.00015 -0.00030
Se15 0.00029 0.00008 0.00005
Se16 -0.00004 -0.00023 0.00000
Se17 0.00052 -0.00010 0.00034
Se18 -0.00002 0.00005 -0.00029
Se19 -0.00053 -0.00006 -0.00009
Se20 0.00002 0.00021 -0.00031
Se21 -0.12327 0.00137 0.00315
Se22 -0.00001 0.00001 -0.00019
Se23 0.00003 0.00010 0.00002
Se24 -0.00008 -0.00010 0.00009

Si5 moved by 0.00012 0.01500 -0.00009; energy -165088.002703
F1 0.00006 -0.00228 -0.00133
F2 0.00002 0.00198 -0.00151
Si1 -0.00014 0.00367 0.00057
Si2 0.00054 -0.00053 0.00193
Si3 0.00005 -0.02858 0.02813
Si4 -0.00005 0.00031 -0.00127
Si5 -0.00082 -0.22441 -0.05733
Si6 0.00018 0.00344 0.00445
Si7 -0.00019 0.00160 -0.00085
Si8 0.00013 0.00120 -0.00031
Fe1 -0.00036 -0.00046 0.00056
Fe2 -0.00012 -0.00036 -0.00005
Fe3 -0.00035 -0.00069 -0.00006
Fe4 0.00007 -0.00070 0.00145
Fe5 -0.00007 0.00016 -0.00017
Fe6 -0.00006 -0.00022 -0.00037
Se1 0.00005 0.00229 -0.00095
Se2 0.00010 0.00040 0.00009
Se3 -0.00006 -0.00046 0.00053
Se4 -0.00036 0.00014 0.00015
Se5 -0.00016 0.00043 0.00095
Se6 -0.00012 -0.00007 -0.00281
Se7 0.00023 0.00940 -0.00537
Se8 0.00003 0.00004 -0.00018
Se9 -0.00001 -0.00153 -0.00040
Se10 0.00031 0.00045 0.00003
Se11 -0.00038 -0.00031 0.00038
Se12 -0.00031 0.04501 -0.04100
Se13 -0.00014 0.00001 -0.00106
Se14 -0.00002 0.13672 0.01109
Se15 0.00022 -0.00017 0.00004
Se16 -0.00004 -0.00038 0.00010
Se17 0.00047 -0.00027 0.00035
Se18 -0.00001 -0.00009 -0.00144
Se19 -0.00018 -0.00070 -0.00017
Se20 0.00002 0.00021 -0.00040
Se21 0.00116 0.05720 0.06437
Se22 0.00011 -0.00025 0.00008
Se23 -0.00003 -0.00041 -0.00021
Se24 0.00023 -0.00177 0.00198

Si5 moved by -0.00012 -0.01500 0.00009; energy -165088.002618
F1 0.00003 0.00210 0.00141
F2 -0.00012 -0.00192 0.00044
Si1 -0.00015 -0.00368 -0.00089
Si2 0.00055 0.00133 -0.00217
Si3 0.00005 0.02892 -0.02840
Si4 -0.00010 -0.00009 0.00050
Si5 0.00015 0.23717 0.05993
Si6 0.00017 -0.00339 -0.00268
Si7 -0.00014 -0.00148 0.00119
Si8 0.00013 -0.00037 -0.00015
Fe1 -0.00029 0.00018 -0.00089
Fe2 -0.00017 0.00025 0.00002
Fe3 -0.00037 -0.00048 -0.00025
Fe4 0.00009 0.00007 0.00002
Fe5 -0.00012 -0.00002 -0.00023
Fe6 -0.00002 0.00033 0.00075
Se1 0.00005 -0.00238 0.00113
Se2 0.00007 -0.00021 -0.00061
Se3 -0.00014 0.00041 -0.00013
Se4 -0.00038 -0.00011 0.00073
Se5 -0.00014 -0.00046 -0.00048
Se6 -0.00015 -0.00006 0.00107
Se7 0.00015 -0.00952 0.00527
Se8 0.00012 -0.00004 0.00026
Se9 0.00008 0.00152 0.00057
Se10 0.00031 0.00021 0.00050
Se11 -0.00041 -0.00026 0.00019
Se12 -0.00034 -0.04493 0.04066
Se13 -0.00007 0.00018 0.00081
Se14 0.00093 -0.14787 -0.01340
Se15 0.00036 0.00031 0.00006
Se16 -0.00001 -0.00011 -0.00007
Se17 0.00057 0.00007 0.00036
Se18 -0.00002 0.00016 0.00074
Se19 -0.00015 0.00059 0.00001
Se20 0.00001 0.00021 -0.00023
Se21 -0.00048 -0.05892 -0.06416
Se22 -0.00011 0.00026 -0.00043
Se23 0.00006 0.00053 0.00031
Se24 0.00000 0.00151 -0.00176

Si5 moved by 0.00005 0.00336 0.01462; energy -165088.002002
F1 0.00006 -0.00267 -0.00265
F2 -0.00003 0.00498 -0.00781
Si1 -0.00014 0.00180 -0.00158
Si2 0.00053 -0.00220 0.01079
Si3 -0.00004 0.02033 0.01143
Si4 0.00002 -0.00063 -0.00118
Si5 0.00009 -0.11243 -0.30374
Si6 0.00019 0.00452 0.01100
Si7 -0.00011 -0.00034 -0.00311
Si8 0.00011 0.00146 0.00013
Fe1 -0.00042 -0.00107 0.00158
Fe2 -0.00015 -0.00010 0.00014
Fe3 -0.00035 -0.00077 0.00014
Fe4 0.00006 -0.00109 0.00303
Fe5 -0.00004 0.00034 0.00018
Fe6 -0.00009 -0.00065 -0.00124
Se1 0.00003 0.00037 -0.00050
Se2 0.00013 0.00074 0.00054
Se3 -0.00005 0.00011 0.00059
Se4 -0.00034 0.00013 -0.00123
Se5 -0.00015 0.00073 0.00064
Se6 -0.00009 0.00035 -0.00598
Se7 0.00015 -0.00336 0.00099
Se8 -0.00003 0.00007 -0.00057
Se9 0.00008 -0.00102 0.00092
Se10 0.00031 0.00066 -0.00044
Se11 -0.00036 -0.00001 0.00032
Se12 -0.00025 -0.02880 0.11067
Se13 -0.00012 -0.00027 -0.00396
Se14 0.00026 0.04601 0.03023
Se15 0.00010 -0.00060 0.00003
Se16 -0.00003 -0.00051 -0.00005
Se17 0.00040 -0.00040 0.00021
Se18 0.00000 -0.00059 -0.00409
Se19 -0.00017 0.00058 0.00125
Se20 0.00001 0.00007 -0.00042
Se21 0.00010 0.07770 0.15009
Se22 0.00027 -0.00068 0.00044
Se23 0.00000 -0.00048 0.00001
Se24 0.00006 -0.00228 0.00321

Si5 moved by -0.00005 -0.00336 -0.01462; energy -165088.001938
F1 0.00003 0.00249 0.00278
F2 -0.00006 -0.00496 0.00693
Si1 -0.00015 -0.00172 0.00143
Si2 0.00056 0.00300 -0.01131
Si3 0.00014 -0.02157 -0.01096
Si4 -0.00017 0.00087 0.00054
Si5 -0.00069 0.10860 0.30775
Si6 0.00016 -0.00451 -0.00946
Si7 -0.00021 0.00045 0.00343
Si8 0.00014 -0.00071 -0.00059
Fe1 -0.00022 0.00082 -0.00195
Fe2 -0.00014 -0.00001 -0.00014
Fe3 -0.00038 -0.00039 -0.00046
Fe4 0.00010 0.00047 -0.00161
Fe5 -0.00015 -0.00020 -0.00058
Fe6 0.00001 0.00078 0.00167
Se1 0.00008 -0.00062 0.00078
Se2 0.00004 -0.00056 -0.00109
Se3 -0.00015 -0.00019 -0.00024
Se4 -0.00039 -0.00008 0.00215
Se5 -0.00015 -0.00082 -0.00024
Se6 -0.00019 -0.00049 0.00435
Se7 0.00024 0.00349 -0.00139
Se8 0.00019 -0.00009 0.00068
Se9 -0.00002 0.00100 -0.00082
Se10 0.00031 -0.00001 0.00097
Se11 -0.00043 -0.00054 0.00023
Se12 -0.00040 0.03245 -0.11664
Se13 -0.00009 0.00044 0.00379
Se14 0.00062 -0.04696 -0.03097
Se15 0.00048 0.00077 0.00007
Se16 -0.00002 0.00005 0.00006
Se17 0.00065 0.00020 0.00049
Se18 -0.00004 0.00070 0.00349
Se19 -0.00017 -0.00070 -0.00142
Se20 0.00002 0.00035 -0.00021
Se21 0.00055 -0.07531 -0.14765
Se22 -0.00028 0.00069 -0.00084
Se23 0.00003 0.00067 0.00006
Se24 0.00016 0.00216 -0.00310

Si6 moved by 0.01500 0.00005 0.00003; energy -165088.003178
F1 0.01553 0.00280 -0.00055
F2 -0.00002 0.00000 -0.00042
Si1 -0.00004 0.00004 -0.00003
Si2 0.00049 0.00039 -0.00030
Si3 0.00003 -0.00022 0.00033
Si4 -0.00005 0.00008 -0.00032
Si5 -0.00019 0.00025 0.00003
Si6 -0.16142 -0.00467 0.00492
Si7 0.00000 0.00001 0.00016
Si8 0.00012 0.00038 -0.00021
Fe1 0.00113 -0.00088 0.00023
Fe2 -0.00014 -0.00007 -0.00002
Fe3 -0.00062 -0.00061 -0.00021
Fe4 0.00011 -0.00030 0.00067
Fe5 -0.00010 0.00008 -0.00020
Fe6 -0.00005 0.00009 0.00019
Se1 -0.00021 -0.00009 0.00008
Se2 0.00000 0.00008 -0.00027
Se3 -0.00009 -0.00003 0.00017
Se4 -0.00023 0.00005 0.00048
Se5 -0.00018 -0.00005 0.00020
Se6 0.01316 0.00085 -0.00106
Se7 0.00018 0.00000 -0.00018
Se8 0.00008 -0.00001 0.00006
Se9 -0.00096 -0.00001 0.00003
Se10 0.00147 0.00038 0.00022
Se11 -0.00040 -0.00026 0.00027
Se12 -0.00033 0.00023 0.00020
Se13 0.13200 0.00160 -0.00348
Se14 0.00039 -0.00014 -0.00046
Se15 0.00013 0.00011 -0.00012
Se16 -0.00003 -0.00023 0.00000
Se17 0.00054 -0.00013 0.00035
Se18 -0.00003 0.00008 -0.00028
Se19 -0.00011 -0.00004 -0.00008
Se20 0.00005 0.00026 -0.00031
Se21 -0.00020 -0.00005 0.00001
Se22 -0.00007 -0.00002 -0.00017
Se23 0.00002 0.00009 0.00003
Se24 0.00003 -0.00005 0.00005

Si6 moved by -0.01500 -0.00005 -0.00003; energy -165088.003174
F1 -0.01543 0.00083 -0.00033
F2 -0.00007 -0.00002 -0.00043
Si1 -0.00025 0.00002 -0.00012
Si2 0.00059 0.00044 -0.00024
Si3 0.00006 -0.00021 0.00032
Si4 -0.00011 0.00015 -0.00030
Si5 -0.00035 0.00021 -0.00006
Si6 0.16175 -0.00062 0.00538
Si7 -0.00032 0.00003 0.00015
Si8 0.00013 0.00037 -0.00023
Fe1 -0.00174 0.00056 -0.00055
Fe2 -0.00015 -0.00004 0.00002
Fe3 -0.00010 -0.00056 -0.00010
Fe4 0.00006 -0.00031 0.00074
Fe5 -0.00009 0.00006 -0.00019
Fe6 -0.00002 0.00004 0.00024
Se1 0.00031 -0.00008 0.00010
Se2 0.00018 0.00010 -0.00027
Se3 -0.00012 -0.00004 0.00017
Se4 -0.00050 -0.00001 0.00045
Se5 -0.00013 -0.00005 0.00018
Se6 -0.01347 -0.00153 -0.00153
Se7 0.00020 0.00000 -0.00017
Se8 0.00008 0.00000 0.00004
Se9 0.00103 -0.00001 0.00007
Se10 -0.00085 0.00028 0.00029
Se11 -0.00040 -0.00029 0.00028
Se12 -0.00032 0.00023 0.00024
Se13 -0.13220 0.00070 -0.00344
Se14 0.00048 -0.00011 -0.00044
Se15 0.00046 0.00005 0.00021
Se16 -0.00003 -0.00023 0.00000
Se17 0.00051 -0.00007 0.00033
Se18 0.00000 0.00002 -0.00033
Se19 -0.00023 -0.00004 -0.00007
Se20 -0.00002 0.00016 -0.00032
Se21 0.00079 -0.00007 0.00001
Se22 0.00004 0.00004 -0.00022
Se23 0.00001 0.00010 0.00003
Se24 0.00020 -0.00007 0.00008

Si6 moved by 0.00012 0.01500 -0.00009; energy -165088.000582
F1 -0.00051 0.39869 -0.08494
F2 -0.00003 -0.00150 0.00092
Si1 -0.00015 0.00101 0.00169
Si2 0.00054 0.00293 -0.00115
Si3 0.00005 0.00013 0.00018
Si4 0.00026 -0.00079 -0.00061
Si5 -0.00027 0.00364 0.00376
Si6 -0.00154 -0.49873 0.06923
Si7 -0.00016 0.00016 0.00029
Si8 0.00001 0.00126 0.00032
Fe1 -0.00147 -0.01245 -0.00471
Fe2 -0.00013 -0.00039 0.00013
Fe3 -0.00024 -0.00224 0.00079
Fe4 0.00017 -0.00012 -0.00312
Fe5 0.00008 0.00097 0.00098
Fe6 -0.00011 0.00092 -0.00046
Se1 0.00004 -0.00021 -0.00046
Se2 -0.00001 0.00027 0.00125
Se3 0.00009 0.00012 0.00009
Se4 -0.00033 -0.00014 0.00039
Se5 -0.00019 0.00088 0.00019
Se6 0.00114 0.07215 0.06449
Se7 0.00020 -0.00021 -0.00041
Se8 -0.00016 0.00025 -0.00214
Se9 0.00003 0.00056 -0.00145
Se10 0.00072 0.00141 -0.00258
Se11 -0.00023 0.00024 -0.00012
Se12 -0.00032 -0.00016 -0.00233
Se13 0.00142 0.03661 -0.04705
Se14 0.00042 -0.00118 -0.00114
Se15 -0.00008 -0.00068 0.00389
Se16 -0.00003 -0.00041 -0.00018
Se17 0.00006 -0.00074 0.00000
Se18 0.00004 0.00115 0.00040
Se19 -0.00018 -0.00012 0.00002
Se20 0.00001 0.00003 -0.00039
Se21 0.00025 -0.00139 0.00186
Se22 0.00045 -0.00134 0.00284
Se23 -0.00001 -0.00021 -0.00013
Se24 0.00013 -0.00035 -0.00033

Si6 moved by -0.00012 -0.01500 0.00009; energy -165088.000415
F1 0.00068 -0.43736 0.09556
F2 -0.00006 0.00149 -0.00177
Si1 -0.00014 -0.00097 -0.00180
Si2 0.00054 -0.00211 0.00060
Si3 0.00005 -0.00057 0.00047
Si4 -0.00041 0.00105 0.00002
Si5 -0.00027 -0.00321 -0.00381
Si6 0.00173 0.53791 -0.08166
Si7 -0.00016 -0.00013 0.00001
Si8 0.00024 -0.00054 -0.00077
Fe1 0.00084 0.01216 0.00433
Fe2 -0.00016 0.00027 -0.00013
Fe3 -0.00048 0.00107 -0.00114
Fe4 -0.00001 -0.00049 0.00460
Fe5 -0.00027 -0.00085 -0.00139
Fe6 0.00003 -0.00078 0.00089
Se1 0.00006 0.00004 0.00067
Se2 0.00018 -0.00009 -0.00183
Se3 -0.00030 -0.00020 0.00025
Se4 -0.00040 0.00020 0.00054
Se5 -0.00012 -0.00099 0.00018
Se6 -0.00141 -0.07155 -0.06350
Se7 0.00019 0.00021 0.00006
Se8 0.00032 -0.00029 0.00230
Se9 0.00004 -0.00058 0.00154
Se10 -0.00009 -0.00078 0.00313
Se11 -0.00057 -0.00079 0.00067
Se12 -0.00034 0.00063 0.00279
Se13 -0.00158 -0.03789 0.04785
Se14 0.00045 0.00092 0.00023
Se15 0.00061 0.00094 -0.00387
Se16 -0.00003 -0.00004 0.00019
Se17 0.00098 0.00055 0.00070
Se18 -0.00008 -0.00101 -0.00103
Se19 -0.00016 0.00005 -0.00018
Se20 0.00002 0.00039 -0.00023
Se21 0.00034 0.00133 -0.00180
Se22 -0.00041 0.00133 -0.00327
Se23 0.00004 0.00043 0.00019
Se24 0.00010 0.00025 0.00045

Si6 moved by 0.00005 0.00336 0.01462; energy -165088.001863
F1 -0.00006 0.00034 0.03694
F2 -0.00006 -0.00086 0.00176
Si1 -0.00018 0.00360 0.01035
Si2 0.00057 0.00001 -0.00221
Si3 0.00005 -0.00095 0.00057
Si4 0.00041 -0.00178 -0.00072
Si5 -0.00028 0.00452 0.01022
Si6 -0.00014 -0.05039 -0.33649
Si7 -0.00017 -0.00064 0.00057
Si8 -0.00003 0.00200 0.00134
Fe1 0.00022 -0.00782 0.01521
Fe2 -0.00012 -0.00020 0.00085
Fe3 -0.00017 -0.00087 0.00134
Fe4 0.00019 -0.00109 -0.00424
Fe5 0.00017 0.00142 0.00182
Fe6 -0.00016 0.00024 -0.00189
Se1 0.00003 -0.00195 0.00044
Se2 0.00005 0.00065 0.00241
Se3 0.00016 0.00031 -0.00011
Se4 -0.00041 0.00042 -0.00025
Se5 -0.00020 0.00156 0.00007
Se6 -0.00054 0.08716 0.13256
Se7 0.00020 -0.00010 -0.00081
Se8 -0.00038 0.00028 -0.00289
Se9 0.00009 -0.00146 -0.00484
Se10 0.00021 0.00085 -0.00176
Se11 -0.00014 0.00087 -0.00050
Se12 -0.00029 0.00071 -0.00390
Se13 0.00009 -0.02836 0.14920
Se14 0.00039 -0.00374 -0.00342
Se15 -0.00048 -0.00276 0.00120
Se16 -0.00003 -0.00062 -0.00060
Se17 -0.00017 -0.00127 -0.00061
Se18 -0.00007 0.00113 0.00112
Se19 -0.00018 -0.00006 -0.00094
Se20 -0.00006 -0.00031 -0.00068
Se21 0.00027 0.00188 -0.00168
Se22 0.00109 -0.00267 0.00444
Se23 -0.00004 -0.00045 -0.00048
Se24 0.00020 0.00041 -0.00337

Si6 moved by -0.00005 -0.00336 -0.01462; energy -165088.001877
F1 0.00014 0.00312 -0.03767
F2 -0.00003 0.00083 -0.00260
Si1 -0.00010 -0.00352 -0.01041
Si2 0.00051 0.00081 0.00166
Si3 0.00005 0.00054 0.00010
Si4 -0.00057 0.00212 0.00018
Si5 -0.00025 -0.00408 -0.01034
Si6 0.00055 0.03872 0.33202
Si7 -0.00015 0.00068 -0.00030
Si8 0.00029 -0.00136 -0.00184
Fe1 -0.00082 0.00724 -0.01520
Fe2 -0.00016 0.00008 -0.00085
Fe3 -0.00055 -0.00035 -0.00174
Fe4 -0.00002 0.00054 0.00572
Fe5 -0.00036 -0.00133 -0.00228
Fe6 0.00005 -0.00006 0.00238
Se1 0.00008 0.00175 -0.00019
Se2 0.00013 -0.00051 -0.00306
Se3 -0.00037 -0.00040 0.00044
Se4 -0.00032 -0.00041 0.00114
Se5 -0.00011 -0.00171 0.00025
Se6 0.00028 -0.08103 -0.12580
Se7 0.00019 0.00009 0.00046
Se8 0.00055 -0.00037 0.00318
Se9 -0.00002 0.00139 0.00495
Se10 0.00041 -0.00018 0.00226
Se11 -0.00066 -0.00145 0.00106
Se12 -0.00036 -0.00025 0.00436
Se13 -0.00038 0.03059 -0.15126
Se14 0.00048 0.00349 0.00253
Se15 0.00093 0.00314 -0.00111
Se16 -0.00002 0.00019 0.00062
Se17 0.00122 0.00110 0.00133
Se18 0.00003 -0.00100 -0.00167
Se19 -0.00016 -0.00002 0.00078
Se20 0.00009 0.00072 0.00006
Se21 0.00033 -0.00193 0.00181
Se22 -0.00096 0.00266 -0.00499
Se23 0.00007 0.00071 0.00054
Se24 0.00003 -0.00053 0.00348

Si7 moved by 0.01500 0.00005 0.00003; energy -165088.003346
F1 0.00001 -0.00009 0.00007
F2 -0.00005 -0.00001 -0.00041
Si1 -0.00414 0.00002 -0.00007
Si2 0.00054 0.00041 -0.00029
Si3 0.00003 -0.00031 0.00038
Si4 -0.00002 0.00014 -0.00033
Si5 -0.00053 0.00021 0.00005
Si6 0.00034 0.00000 0.00076
Si7 -0.13880 0.00171 0.00356
Si8 0.00020 0.00036 -0.00021
Fe1 -0.00031 -0.00012 -0.00019
Fe2 -0.00014 -0.00006 -0.00001
Fe3 -0.00036 -0.00058 -0.00017
Fe4 0.00008 -0.00031 0.00069
Fe5 -0.00011 0.00006 -0.00020
Fe6 -0.00004 0.00007 0.00021
Se1 0.00942 0.00007 -0.00027
Se2 0.00008 0.00009 -0.00027
Se3 -0.00019 -0.00002 0.00019
Se4 -0.00034 0.00003 0.00047
Se5 -0.00018 -0.00005 0.00020
Se6 -0.00021 -0.00007 -0.00080
Se7 0.00078 -0.00009 -0.00013
Se8 0.00010 0.00000 0.00004
Se9 0.00167 -0.00001 0.00003
Se10 0.00030 0.00033 0.00027
Se11 -0.00009 -0.00028 0.00021
Se12 -0.00052 0.00029 0.00019
Se13 -0.00047 0.00010 -0.00007
Se14 0.00062 -0.00009 -0.00049
Se15 0.00029 0.00008 0.00005
Se16 -0.00034 -0.00025 0.00006
Se17 0.00044 -0.00010 0.00034
Se18 -0.00001 0.00005 -0.00029
Se19 0.12247 -0.00136 -0.00297
Se20 0.00002 0.00021 -0.00031
Se21 0.00065 -0.00003 0.00001
Se22 -0.00002 0.00000 -0.00018
Se23 -0.00004 0.00008 0.00004
Se24 0.00888 -0.00044 -0.00016

Si7 moved by -0.01500 -0.00005 -0.00003; energy -165088.003351
F1 0.00008 -0.00009 0.00006
F2 -0.00004 0.00000 -0.00043
Si1 0.00385 0.00003 -0.00007
Si2 0.00054 0.00041 -0.00026
Si3 0.00006 -0.00015 0.00027
Si4 -0.00013 0.00008 -0.00029
Si5 0.00000 0.00025 -0.00005
Si6 0.00002 0.00001 0.00079
Si7 0.13844 0.00229 0.00384
Si8 0.00006 0.00041 -0.00024
Fe1 -0.00033 -0.00013 -0.00018
Fe2 -0.00015 -0.00005 0.00001
Fe3 -0.00037 -0.00058 -0.00015
Fe4 0.00008 -0.00031 0.00071
Fe5 -0.00008 0.00008 -0.00019
Fe6 -0.00004 0.00006 0.00021
Se1 -0.00931 0.00000 -0.00038
Se2 0.00009 0.00009 -0.00027
Se3 -0.00001 -0.00006 0.00015
Se4 -0.00039 0.00002 0.00046
Se5 -0.00012 -0.00003 0.00019
Se6 -0.00006 -0.00007 -0.00081
Se7 -0.00039 0.00010 -0.00022
Se8 0.00006 -0.00001 0.00005
Se9 -0.00161 -0.00003 0.00004
Se10 0.00032 0.00033 0.00027
Se11 -0.00070 -0.00026 0.00035
Se12 -0.00013 0.00019 0.00024
Se13 0.00026 0.00010 -0.00008
Se14 0.00025 -0.00017 -0.00043
Se15 0.00029 0.00008 0.00004
Se16 0.00028 -0.00020 -0.00006
Se17 0.00060 -0.00010 0.00035
Se18 -0.00002 0.00005 -0.00031
Se19 -0.12277 -0.00209 -0.00319
Se20 0.00001 0.00021 -0.00032
Se21 -0.00005 -0.00006 0.00000
Se22 0.00000 0.00001 -0.00019
Se23 0.00007 0.00010 0.00003
Se24 -0.00864 -0.00048 0.00006

Si7 moved by 0.00012 0.01500 -0.00009; energy -165088.002624
F1 0.00005 -0.00042 0.00034
F2 -0.00005 0.00003 -0.00017
Si1 -0.00016 -0.03154 0.03029
Si2 0.00054 0.00063 -0.00073
Si3 0.00005 0.00376 0.00198
Si4 -0.00007 0.00141 0.00110
Si5 -0.00030 0.00172 -0.00083
Si6 0.00017 0.00016 0.00019
Si7 -0.00055 -0.23747 -0.05363
Si8 0.00003 -0.00090 0.00053
Fe1 -0.00031 0.00011 -0.00036
Fe2 -0.00016 0.00019 0.00034
Fe3 -0.00037 -0.00044 -0.00014
Fe4 0.00009 -0.00020 0.00096
Fe5 -0.00012 -0.00021 0.00030
Fe6 -0.00002 0.00011 0.00054
Se1 0.00010 0.04837 -0.04471
Se2 0.00008 0.00006 -0.00060
Se3 -0.00011 0.00008 -0.00060
Se4 -0.00038 -0.00022 0.00045
Se5 -0.00014 -0.00113 -0.00096
Se6 -0.00016 -0.00010 0.00008
Se7 0.00015 -0.00173 -0.00102
Se8 0.00010 0.00004 -0.00007
Se9 0.00008 0.00936 -0.00593
Se10 0.00031 0.00038 0.00024
Se11 -0.00035 -0.00052 -0.00014
Se12 -0.00033 0.00210 -0.00097
Se13 -0.00010 -0.00018 -0.00026
Se14 0.00057 -0.00148 0.00101
Se15 0.00032 0.00010 -0.00009
Se16 0.00008 -0.00114 -0.00062
Se17 0.00054 -0.00036 0.00008
Se18 -0.00002 0.00004 -0.00020
Se19 0.00072 0.05923 0.06281
Se20 0.00001 -0.00003 -0.00004
Se21 0.00029 -0.00068 -0.00018
Se22 -0.00007 -0.00004 -0.00041
Se23 0.00004 0.00193 -0.00053
Se24 -0.00054 0.14903 0.01197

Si7 moved by -0.00012 -0.01500 0.00009; energy -165088.002688
F1 0.00004 0.00028 -0.00028
F2 -0.00004 -0.00006 -0.00077
Si1 -0.00013 0.03073 -0.02933
Si2 0.00054 0.00034 0.00037
Si3 0.00004 -0.00407 -0.00109
Si4 -0.00008 -0.00121 -0.00185
Si5 -0.00023 -0.00137 0.00066
Si6 0.00018 -0.00012 0.00161
Si7 0.00037 0.22502 0.05107
Si8 0.00023 0.00182 -0.00107
Fe1 -0.00034 -0.00039 0.00004
Fe2 -0.00013 -0.00031 -0.00036
Fe3 -0.00035 -0.00073 -0.00017
Fe4 0.00008 -0.00042 0.00054
Fe5 -0.00007 0.00034 -0.00072
Fe6 -0.00006 0.00000 -0.00016
Se1 0.00001 -0.04802 0.04573
Se2 0.00010 0.00013 0.00008
Se3 -0.00010 -0.00015 0.00101
Se4 -0.00035 0.00019 0.00041
Se5 -0.00016 0.00110 0.00142
Se6 -0.00012 -0.00003 -0.00183
Se7 0.00023 0.00170 0.00058
Se8 0.00006 -0.00005 0.00015
Se9 -0.00002 -0.00926 0.00571
Se10 0.00031 0.00028 0.00028
Se11 -0.00045 -0.00004 0.00073
Se12 -0.00032 -0.00176 0.00145
Se13 -0.00011 0.00036 0.00002
Se14 0.00029 0.00136 -0.00202
Se15 0.00026 0.00004 0.00019
Se16 -0.00014 0.00061 0.00069
Se17 0.00050 0.00017 0.00068
Se18 -0.00001 0.00000 -0.00051
Se19 -0.00114 -0.05765 -0.06311
Se20 0.00002 0.00046 -0.00060
Se21 0.00031 0.00061 0.00022
Se22 0.00007 0.00004 0.00006
Se23 -0.00001 -0.00184 0.00062
Se24 0.00072 -0.13812 -0.01046

Si7 moved by 0.00005 0.00336 0.01462; energy -165088.001964
F1 0.00004 -0.00014 0.00000
F2 -0.00004 0.00000 -0.00064
Si1 -0.00028 0.02228 0.01156
Si2 0.00054 0.00017 -0.00019
Si3 0.00004 0.00210 0.00056
Si4 -0.00005 0.00163 0.00485
Si5 -0.00023 -0.00051 -0.00329
Si6 0.00018 0.00018 0.00108
Si7 0.00024 -0.10232 -0.30887
Si8 0.00000 -0.00537 0.00311
Fe1 -0.00035 -0.00004 -0.00005
Fe2 -0.00013 0.00058 0.00133
Fe3 -0.00037 -0.00034 -0.00007
Fe4 0.00010 -0.00022 0.00096
Fe5 -0.00011 0.00075 0.00150
Fe6 -0.00002 0.00028 0.00090
Se1 0.00006 -0.03434 0.11750
Se2 0.00007 0.00008 -0.00084
Se3 -0.00008 0.00024 -0.00241
Se4 -0.00037 0.00000 0.00033
Se5 -0.00016 -0.00221 -0.00303
Se6 -0.00016 -0.00014 -0.00099
Se7 0.00026 -0.00127 0.00011
Se8 0.00010 -0.00010 -0.00034
Se9 0.00001 -0.00374 0.00117
Se10 0.00031 0.00059 -0.00006
Se11 -0.00025 0.00022 0.00061
Se12 -0.00036 0.00024 -0.00035
Se13 -0.00011 -0.00011 0.00109
Se14 0.00043 -0.00210 0.00199
Se15 0.00034 -0.00012 -0.00022
Se16 0.00001 -0.00065 -0.00035
Se17 0.00052 -0.00080 -0.00222
Se18 -0.00002 0.00021 -0.00009
Se19 -0.00024 0.07431 0.14497
Se20 0.00004 -0.00053 0.00039
Se21 0.00030 0.00076 0.00127
Se22 -0.00009 -0.00029 -0.00048
Se23 0.00001 0.00479 -0.00147
Se24 -0.00018 0.04594 0.03071

Si7 moved by -0.00005 -0.00336 -0.01462; energy -165088.001978
F1 0.00004 -0.00002 0.00010
F2 -0.00005 -0.00002 -0.00024
Si1 -0.00001 -0.02122 -0.01137
Si2 0.00055 0.00068 -0.00030
Si3 0.00005 -0.00250 0.00021
Si4 -0.00011 -0.00135 -0.00543
Si5 -0.00030 0.00082 0.00313
Si6 0.00017 -0.00016 0.00059
Si7 -0.00048 0.10669 0.30488
Si8 0.00025 0.00608 -0.00368
Fe1 -0.00029 -0.00022 -0.00029
Fe2 -0.00015 -0.00068 -0.00135
Fe3 -0.00035 -0.00081 -0.00023
Fe4 0.00007 -0.00039 0.00048
Fe5 -0.00008 -0.00060 -0.00191
Fe6 -0.00006 -0.00014 -0.00047
Se1 0.00004 0.03076 -0.11083
Se2 0.00010 0.00011 0.00028
Se3 -0.00013 -0.00032 0.00276
Se4 -0.00036 0.00003 0.00058
Se5 -0.00014 0.00210 0.00340
Se6 -0.00012 0.00000 -0.00069
Se7 0.00012 0.00125 -0.00048
Se8 0.00006 0.00008 0.00043
Se9 0.00006 0.00355 -0.00106
Se10 0.00031 0.00008 0.00057
Se11 -0.00054 -0.00080 -0.00001
Se12 -0.00029 0.00026 0.00074
Se13 -0.00010 0.00031 -0.00125
Se14 0.00044 0.00190 -0.00291
Se15 0.00024 0.00025 0.00031
Se16 -0.00006 0.00014 0.00048
Se17 0.00054 0.00061 0.00298
Se18 -0.00002 -0.00012 -0.00053
Se19 -0.00016 -0.07681 -0.14760
Se20 -0.00001 0.00095 -0.00101
Se21 0.00029 -0.00081 -0.00121
Se22 0.00008 0.00030 0.00010
Se23 0.00002 -0.00459 0.00155
Se24 0.00039 -0.04537 -0.03074

Si8 moved by 0.01500 0.00005 0.00003; energy -165088.003344
F1 0.00005 -0.00005 0.00008
F2 -0.00005 -0.00002 -0.00043
Si1 -0.00011 0.00003 -0.00007
Si2 0.00057 0.00039 -0.00030
Si3 0.00008 -0.00025 0.00024
Si4 -0.00196 0.00031 -0.00026
Si5 -0.00027 0.00023 -0.00002
Si6 0.00017 -0.00011 0.00065
Si7 -0.00009 -0.00009 0.00004
Si8 -0.13920 -0.00179 -0.00378
Fe1 -0.00035 -0.00007 -0.00015
Fe2 -0.00161 -0.00010 -0.00068
Fe3 -0.00048 -0.00044 0.00008
Fe4 0.00008 -0.00021 0.00087
Fe5 -0.00066 -0.00001 -0.00013
Fe6 -0.00028 -0.00006 0.00056
Se1 0.00001 -0.00008 0.00015
Se2 0.00031 0.00007 -0.00053
Se3 0.00058 -0.00038 0.00018
Se4 -0.00035 0.00004 0.00043
Se5 0.00012 -0.00005 -0.00003
Se6 -0.00012 -0.00019 -0.00060
Se7 0.00007 0.00002 -0.00013
Se8 0.00108 0.00008 0.00013
Se9 0.00004 -0.00001 0.00006
Se10 0.00059 0.00034 0.00014
Se11 -0.00118 -0.00070 0.00045
Se12 -0.00033 0.00026 0.00024
Se13 -0.00009 0.00012 -0.00005
Se14 0.00042 -0.00013 -0.00042
Se15 0.00045 0.00001 -0.00020
Se16 0.11691 -0.00157 0.00202
Se17 0.01436 0.00072 0.00105
Se18 -0.00004 0.00003 -0.00026
Se19 -0.00067 -0.00007 0.00002
Se20 -0.00011 0.00017 -0.00010
Se21 0.00029 -0.00005 0.00001
Se22 0.00051 0.00023 -0.00065
Se23 0.01121 0.00341 0.00129
Se24 0.00005 -0.00001 0.00008

Si8 moved by -0.01500 -0.00005 -0.00003; energy -165088.003341
F1 0.00004 -0.00013 0.00005
F2 -0.00004 0.00001 -0.00042
Si1 -0.00018 0.00003 -0.00004
Si2 0.00051 0.00042 -0.00025
Si3 0.00002 -0.00018 0.00042
Si4 0.00168 -0.00008 -0.00035
Si5 -0.00026 0.00023 0.00000
Si6 0.00018 0.00011 0.00091
Si7 -0.00023 0.00012 0.00027
Si8 0.13958 0.00684 -0.00291
Fe1 -0.00029 -0.00018 -0.00022
Fe2 0.00133 0.00001 0.00062
Fe3 -0.00026 -0.00072 -0.00039
Fe4 0.00008 -0.00041 0.00054
Fe5 0.00042 0.00009 -0.00033
Fe6 0.00018 0.00020 -0.00011
Se1 0.00009 -0.00009 0.00003
Se2 -0.00011 0.00011 -0.00002
Se3 -0.00087 0.00030 0.00016
Se4 -0.00038 0.00001 0.00050
Se5 -0.00038 -0.00004 0.00041
Se6 -0.00015 0.00005 -0.00103
Se7 0.00031 -0.00002 -0.00023
Se8 -0.00093 -0.00009 -0.00003
Se9 0.00002 -0.00002 0.00003
Se10 0.00005 0.00031 0.00039
Se11 0.00029 0.00015 0.00012
Se12 -0.00032 0.00020 0.00020
Se13 -0.00012 0.00008 -0.00010
Se14 0.00045 -0.00013 -0.00050
Se15 0.00015 0.00014 0.00030
Se16 -0.11699 -0.00237 0.00342
Se17 -0.01309 -0.00057 0.00050
Se18 0.00000 0.00007 -0.00034
Se19 0.00035 -0.00002 -0.00016
Se20 0.00014 0.00025 -0.00054
Se21 0.00030 -0.00005 0.00000
Se22 -0.00047 -0.00021 0.00027
Se23 -0.01126 -0.00434 -0.00118
Se24 0.00018 -0.00010 0.00004

Si8 moved by 0.00012 0.01500 -0.00009; energy -165088.002521
F1 0.00004 -0.00043 -0.00043
F2 -0.00004 0.00021 -0.00049
Si1 -0.00015 0.00138 0.00066
Si2 0.00053 -0.00130 -0.00152
Si3 0.00009 -0.00116 -0.00274
Si4 -0.00003 0.00548 -0.00391
Si5 -0.00026 0.00107 0.00099
Si6 0.00018 0.00099 0.00245
Si7 -0.00017 -0.00149 -0.00566
Si8 -0.00460 -0.25874 0.02935
Fe1 -0.00052 0.00028 0.00072
Fe2 -0.00058 0.00840 -0.01107
Fe3 -0.00034 0.00116 0.00032
Fe4 0.00014 0.00032 0.00171
Fe5 -0.00011 0.01628 0.01005
Fe6 0.00005 0.00276 0.00497
Se1 0.00004 -0.00092 0.00187
Se2 0.00002 -0.00016 -0.00337
Se3 -0.00005 -0.00324 0.00131
Se4 -0.00038 0.00019 0.00049
Se5 0.00051 0.00066 0.00110
Se6 -0.00025 -0.00065 -0.00172
Se7 0.00011 -0.00058 0.00123
Se8 0.00033 0.00064 -0.00145
Se9 0.00004 -0.00023 0.00045
Se10 0.00020 0.00168 -0.00076
Se11 -0.00036 0.00052 -0.00059
Se12 -0.00033 0.00125 0.00037
Se13 -0.00009 -0.00012 -0.00072
Se14 0.00038 -0.00074 -0.00005
Se15 0.00080 -0.00171 -0.00124
Se16 0.00037 0.05580 -0.06925
Se17 0.00029 0.02280 0.02906
Se18 -0.00002 0.00105 0.00133
Se19 -0.00011 0.00053 0.00134
Se20 0.00052 -0.00638 0.00355
Se21 0.00030 -0.00013 -0.00007
Se22 -0.00059 -0.00071 -0.00282
Se23 0.00392 0.15444 0.01439
Se24 0.00013 0.00080 0.00016

Si8 moved by -0.00012 -0.01500 0.00009; energy -165088.002432
F1 0.00005 0.00019 0.00044
F2 -0.00005 -0.00018 -0.00039
Si1 -0.00014 -0.00122 -0.00058
Si2 0.00055 0.00178 0.00076
Si3 0.00001 0.00061 0.00311
Si4 -0.00029 -0.00261 0.00464
Si5 -0.00027 -0.00051 -0.00084
Si6 0.00018 -0.00078 -0.00051
Si7 -0.00015 0.00127 0.00542
Si8 0.00461 0.24384 -0.03235
Fe1 -0.00015 -0.00034 -0.00076
Fe2 0.00027 -0.00790 0.01024
Fe3 -0.00047 -0.00180 -0.00017
Fe4 0.00003 -0.00078 -0.00003
Fe5 -0.00011 -0.01619 -0.01069
Fe6 -0.00015 -0.00231 -0.00370
Se1 0.00006 0.00068 -0.00149
Se2 0.00016 0.00028 0.00217
Se3 -0.00023 0.00247 -0.00116
Se4 -0.00035 -0.00013 0.00043
Se5 -0.00075 -0.00179 -0.00137
Se6 -0.00005 0.00035 -0.00012
Se7 0.00027 0.00057 -0.00143
Se8 -0.00011 -0.00075 0.00153
Se9 0.00003 0.00018 -0.00038
Se10 0.00050 -0.00059 0.00058
Se11 -0.00042 -0.00261 0.00127
Se12 -0.00032 -0.00069 0.00004
Se13 -0.00011 0.00027 0.00040
Se14 0.00048 0.00041 -0.00082
Se15 -0.00019 0.00149 0.00090
Se16 -0.00042 -0.05462 0.07054
Se17 0.00097 -0.02223 -0.02755
Se18 -0.00002 -0.00076 -0.00161
Se19 -0.00022 -0.00053 -0.00144
Se20 -0.00053 0.00664 -0.00370
Se21 0.00030 0.00002 0.00005
Se22 0.00056 0.00072 0.00190
Se23 -0.00362 -0.14167 -0.01330
Se24 0.00010 -0.00077 -0.00004

Si8 moved by 0.00005 0.00336 0.01462; energy -165088.002668
F1 0.00004 -0.00025 -0.00057
F2 -0.00004 0.00017 -0.00080
Si1 -0.00014 -0.00004 0.00078
Si2 0.00052 -0.00061 -0.00061
Si3 0.00004 -0.00024 0.00123
Si4 0.00039 0.00165 0.00062
Si5 -0.00027 0.00037 0.00065
Si6 0.00019 0.00083 0.00275
Si7 -0.00016 0.00040 0.00191
Si8 -0.00113 -0.02561 -0.23399
Fe1 -0.00053 0.00021 0.00071
Fe2 0.00001 -0.00043 -0.00625
Fe3 -0.00033 0.00064 0.00039
Fe4 0.00013 0.00000 0.00155
Fe5 0.00073 0.00912 -0.01083
Fe6 0.00009 0.00200 0.00560
Se1 0.00005 -0.00003 -0.00045
Se2 -0.00003 0.00011 -0.00266
Se3 0.00006 -0.00058 -0.00049
Se4 -0.00039 -0.00002 0.00030
Se5 -0.00015 -0.00095 0.00387
Se6 -0.00027 -0.00072 -0.00173
Se7 0.00023 0.00087 -0.00023
Se8 0.00040 -0.00154 -0.00280
Se9 0.00004 -0.00005 -0.00041
Se10 0.00014 0.00168 -0.00071
Se11 -0.00007 0.00208 -0.00297
Se12 -0.00032 -0.00021 -0.00048
Se13 -0.00009 -0.00011 -0.00089
Se14 0.00045 -0.00026 -0.00072
Se15 0.00077 -0.00184 -0.00152
Se16 -0.00070 -0.05116 0.10419
Se17 -0.00120 0.03654 0.12234
Se18 0.00000 0.00075 0.00059
Se19 -0.00023 -0.00071 -0.00082
Se20 0.00086 -0.00636 0.00433
Se21 0.00030 -0.00005 -0.00021
Se22 -0.00079 -0.00011 -0.00171
Se23 0.00132 0.03455 0.02019
Se24 0.00010 -0.00007 -0.00012

Si8 moved by -0.00005 -0.00336 -0.01462; energy -165088.002489
F1 0.00005 0.00002 0.00058
F2 -0.00005 -0.00014 -0.00009
Si1 -0.00015 0.00019 -0.00072
Si2 0.00056 0.00113 -0.00011
Si3 0.00006 -0.00033 -0.00084
Si4 -0.00071 0.00121 0.00023
Si5 -0.00026 0.00018 -0.00050
Si6 0.00017 -0.00064 -0.00082
Si7 -0.00016 -0.00060 -0.00209
Si8 0.00137 0.02953 0.24009
Fe1 -0.00015 -0.00029 -0.00078
Fe2 -0.00034 0.00041 0.00587
Fe3 -0.00048 -0.00133 -0.00021
Fe4 0.00004 -0.00049 0.00010
Fe5 -0.00092 -0.00924 0.01032
Fe6 -0.00019 -0.00158 -0.00444
Se1 0.00005 -0.00020 0.00082
Se2 0.00021 0.00002 0.00153
Se3 -0.00034 -0.00017 0.00060
Se4 -0.00034 0.00009 0.00062
Se5 -0.00011 -0.00014 -0.00423
Se6 -0.00004 0.00043 -0.00008
Se7 0.00015 -0.00085 0.00000
Se8 -0.00019 0.00143 0.00289
Se9 0.00003 0.00001 0.00047
Se10 0.00056 -0.00061 0.00055
Se11 -0.00072 -0.00397 0.00370
Se12 -0.00033 0.00077 0.00088
Se13 -0.00011 0.00026 0.00058
Se14 0.00042 -0.00007 -0.00014
Se15 -0.00013 0.00165 0.00118
Se16 0.00075 0.04964 -0.10348
Se17 0.00243 -0.03995 -0.12872
Se18 -0.00004 -0.00048 -0.00091
Se19 -0.00010 0.00071 0.00070
Se20 -0.00088 0.00678 -0.00463
Se21 0.00030 -0.00006 0.00019
Se22 0.00075 0.00009 0.00087
Se23 -0.00128 -0.03352 -0.02027
Se24 0.00013 0.00009 0.00025

Fe1 moved by 0.01500 0.00005 0.00003; energy -165088.003596
F1 -0.00057 0.00049 -0.00010
F2 -0.00010 -0.00003 -0.00048
Si1 -0.00015 0.00003 -0.00015
Si2 0.00061 0.00041 -0.00019
Si3 0.00005 -0.00022 0.00031
Si4 0.00007 0.00030 -0.00018
Si5 -0.00026 0.00020 -0.00010
Si6 0.00161 -0.00116 0.00161
Si7 -0.00016 0.00003 0.00012
Si8 0.00010 0.00020 -0.00036
Fe1 -0.10493 -0.01457 0.00719
Fe2 -0.00016 -0.00029 -0.00020
Fe3 0.00086 -0.00109 -0.00064
Fe4 0.00011 -0.00024 0.00075
Fe5 -0.00007 0.00017 -0.00012
Fe6 -0.00004 0.00048 0.00007
Se1 0.00005 -0.00008 0.00011
Se2 0.00014 0.00006 -0.00026
Se3 -0.00001 -0.00008 0.00015
Se4 -0.00049 -0.00005 0.00040
Se5 -0.00027 -0.00010 0.00011
Se6 0.04695 0.00608 -0.00569
Se7 0.00019 0.00000 -0.00017
Se8 -0.00026 -0.00009 -0.00009
Se9 0.00003 -0.00001 0.00008
Se10 0.00394 0.00187 0.00058
Se11 -0.00040 -0.00036 0.00024
Se12 -0.00033 0.00023 0.00025
Se13 -0.00156 0.00034 0.00044
Se14 0.00043 -0.00010 -0.00042
Se15 0.05322 0.00828 -0.00382
Se16 -0.00001 -0.00017 0.00005
Se17 0.00054 -0.00015 0.00041
Se18 -0.00003 0.00014 -0.00025
Se19 -0.00017 -0.00004 -0.00006
Se20 -0.00013 0.00037 -0.00001
Se21 0.00028 -0.00006 0.00004
Se22 0.00081 -0.00093 0.00020
Se23 0.00002 0.00024 0.00009
Se24 0.00011 -0.00007 0.00009

Fe1 moved by -0.01500 -0.00005 -0.00003; energy -165088.003610
F1 0.00067 -0.00069 0.00023
F2 0.00000 0.00002 -0.00037
Si1 -0.00014 0.00004 0.00006
Si2 0.00048 0.00039 -0.00037
Si3 0.00005 -0.00022 0.00034
Si4 -0.00022 -0.00010 -0.00045
Si5 -0.00027 0.00027 0.00009
Si6 -0.00126 0.00127 -0.00002
Si7 -0.00017 0.00000 0.00018
Si8 0.00015 0.00057 -0.00006
Fe1 0.10433 0.01547 -0.00696
Fe2 -0.00013 0.00018 0.00019
Fe3 -0.00160 0.00001 0.00056
Fe4 0.00006 -0.00038 0.00063
Fe5 -0.00012 -0.00003 -0.00026
Fe6 -0.00004 -0.00036 0.00035
Se1 0.00006 -0.00010 0.00008
Se2 0.00004 0.00013 -0.00026
Se3 -0.00019 0.00002 0.00020
Se4 -0.00025 0.00011 0.00054
Se5 -0.00003 0.00002 0.00028
Se6 -0.04713 -0.00439 0.00221
Se7 0.00019 0.00000 -0.00019
Se8 0.00042 0.00008 0.00019
Se9 0.00003 -0.00002 0.00000
Se10 -0.00336 -0.00140 -0.00021
Se11 -0.00039 -0.00017 0.00031
Se12 -0.00032 0.00024 0.00018
Se13 0.00136 -0.00015 -0.00065
Se14 0.00043 -0.00017 -0.00049
Se15 -0.05270 -0.01106 0.00515
Se16 -0.00004 -0.00030 -0.00005
Se17 0.00051 -0.00006 0.00026
Se18 -0.00001 -0.00003 -0.00035
Se19 -0.00017 -0.00004 -0.00010
Se20 0.00016 0.00002 -0.00063
Se21 0.00032 -0.00004 -0.00004
Se22 -0.00082 0.00097 -0.00058
Se23 0.00001 -0.00005 -0.00003
Se24 0.00012 -0.00004 0.00002

Fe1 moved by 0.00012 0.01500 -0.00009; energy -165088.003607
F1 0.00037 0.00511 -0.00079
F2 -0.00004 -0.00025 -0.00054
Si1 -0.00014 -0.00017 -0.00114
Si2 0.00056 0.00100 0.00042
Si3 0.00005 -0.00010 0.00037
Si4 -0.00012 -0.00014 -0.00083
Si5 -0.00027 -0.00010 -0.00091
Si6 -0.00048 -0.01227 -0.00414
Si7 -0.00016 0.00027 0.00018
Si8 0.00018 0.00068 -0.00004
Fe1 -0.01578 -0.10296 0.02975
Fe2 -0.00019 -0.00053 -0.00060
Fe3 -0.00069 -0.00798 -0.00150
Fe4 -0.00001 0.00021 0.00082
Fe5 -0.00020 -0.00014 -0.00075
Fe6 0.00025 -0.00074 0.00116
Se1 0.00006 0.00009 0.00009
Se2 0.00013 -0.00015 -0.00099
Se3 -0.00014 0.00011 0.00014
Se4 -0.00032 0.00001 -0.00006
Se5 -0.00021 -0.00051 0.00065
Se6 0.00445 0.04270 -0.02508
Se7 0.00019 0.00000 -0.00015
Se8 0.00043 0.00049 0.00058
Se9 0.00003 0.00007 0.00046
Se10 0.00073 0.01918 0.01486
Se11 -0.00051 -0.00013 0.00051
Se12 -0.00033 0.00014 0.00053
Se13 -0.00009 0.00183 0.00357
Se14 0.00044 0.00019 -0.00023
Se15 0.01209 0.05161 -0.01630
Se16 -0.00004 -0.00034 -0.00001
Se17 0.00089 -0.00033 0.00028
Se18 -0.00003 0.00004 -0.00032
Se19 -0.00017 -0.00008 0.00008
Se20 0.00047 -0.00033 0.00113
Se21 0.00029 -0.00019 0.00031
Se22 -0.00183 0.00411 -0.00199
Se23 0.00000 -0.00013 0.00010
Se24 0.00011 -0.00024 0.00039

Fe1 moved by -0.00012 -0.01500 0.00009; energy -165088.003613
F1 -0.00030 -0.00533 0.00091
F2 -0.00005 0.00024 -0.00031
Si1 -0.00015 0.00024 0.00104
Si2 0.00052 -0.00022 -0.00098
Si3 0.00005 -0.00034 0.00028
Si4 -0.00003 0.00040 0.00024
Si5 -0.00027 0.00056 0.00090
Si6 0.00083 0.01235 0.00581
Si7 -0.00016 -0.00023 0.00011
Si8 0.00007 0.00004 -0.00042
Fe1 0.01541 0.10372 -0.03086
Fe2 -0.00010 0.00042 0.00061
Fe3 -0.00002 0.00682 0.00106
Fe4 0.00018 -0.00084 0.00059
Fe5 0.00001 0.00030 0.00037
Fe6 -0.00034 0.00089 -0.00072
Se1 0.00005 -0.00027 0.00010
Se2 0.00004 0.00032 0.00044
Se3 -0.00006 -0.00019 0.00019
Se4 -0.00041 0.00004 0.00100
Se5 -0.00010 0.00041 -0.00029
Se6 -0.00449 -0.04208 0.02217
Se7 0.00019 0.00000 -0.00020
Se8 -0.00028 -0.00050 -0.00053
Se9 0.00004 -0.00010 -0.00038
Se10 -0.00008 -0.01819 -0.01354
Se11 -0.00028 -0.00044 0.00003
Se12 -0.00032 0.00033 -0.00009
Se13 -0.00012 -0.00163 -0.00373
Se14 0.00043 -0.00045 -0.00069
Se15 -0.01208 -0.05355 0.01766
Se16 -0.00001 -0.00010 0.00001
Se17 0.00014 0.00013 0.00042
Se18 -0.00001 0.00008 -0.00026
Se19 -0.00017 0.00000 -0.00024
Se20 -0.00045 0.00076 -0.00177
Se21 0.00030 0.00009 -0.00030
Se22 0.00185 -0.00415 0.00165
Se23 0.00003 0.00035 -0.00004
Se24 0.00012 0.00012 -0.00027

Fe1 moved by 0.00005 0.00336 0.01462; energy -165088.003778
F1 0.00016 0.00118 -0.00289
F2 -0.00004 0.00056 -0.00046
Si1 -0.00015 0.00049 0.00149
Si2 0.00057 -0.00114 -0.00142
Si3 0.00005 -0.00028 0.00045
Si4 0.00005 -0.00032 -0.00086
Si5 -0.00027 0.00087 0.00138
Si6 0.00041 -0.00693 0.01583
Si7 -0.00017 -0.00012 0.00032
Si8 0.00016 0.00115 0.00038
Fe1 0.00300 0.00449 -0.08204
Fe2 -0.00005 -0.00050 0.00025
Fe3 -0.00180 -0.00852 0.00604
Fe4 0.00014 -0.00075 -0.00051
Fe5 -0.00014 0.00023 -0.00008
Fe6 -0.00011 0.00053 0.00007
Se1 0.00005 -0.00037 -0.00007
Se2 0.00013 0.00017 -0.00027
Se3 -0.00004 0.00004 -0.00007
Se4 -0.00034 0.00021 0.00152
Se5 -0.00023 0.00003 0.00061
Se6 -0.00330 -0.00975 0.02048
Se7 0.00019 -0.00002 -0.00032
Se8 0.00006 -0.00014 -0.00015
Se9 0.00005 -0.00014 -0.00058
Se10 -0.00021 0.02297 0.02609
Se11 -0.00047 0.00000 0.00031
Se12 -0.00032 0.00029 -0.00037
Se13 0.00027 0.00140 -0.00125
Se14 0.00043 -0.00056 -0.00082
Se15 -0.00071 -0.00403 0.01529
Se16 -0.00005 -0.00048 -0.00019
Se17 0.00074 -0.00055 0.00010
Se18 -0.00012 0.00066 0.00089
Se19 -0.00017 -0.00003 -0.00026
Se20 0.00143 0.00021 0.00158
Se21 0.00030 -0.00009 -0.00031
Se22 0.00038 -0.00044 0.00038
Se23 -0.00002 -0.00032 -0.00009
Se24 0.00013 0.00003 -0.00048

Fe1 moved by -0.00005 -0.00336 -0.01462; energy -165088.003830
F1 -0.00009 -0.00147 0.00303
F2 -0.00005 -0.00057 -0.00039
Si1 -0.00014 -0.00043 -0.00160
Si2 0.00051 0.00195 0.00087
Si3 0.00005 -0.00015 0.00019
Si4 -0.00020 0.00065 0.00030
Si5 -0.00026 -0.00042 -0.00141
Si6 -0.00003 0.00723 -0.01436
Si7 -0.00016 0.00015 -0.00003
Si8 0.00009 -0.00048 -0.00088
Fe1 -0.00366 -0.00716 0.08029
Fe2 -0.00024 0.00037 -0.00024
Fe3 0.00102 0.00718 -0.00626
Fe4 0.00002 0.00011 0.00189
Fe5 -0.00005 -0.00006 -0.00029
Fe6 0.00003 -0.00040 0.00036
Se1 0.00005 0.00020 0.00026
Se2 0.00004 0.00000 -0.00027
Se3 -0.00016 -0.00014 0.00040
Se4 -0.00039 -0.00016 -0.00058
Se5 -0.00007 -0.00014 -0.00027
Se6 0.00304 0.01012 -0.02234
Se7 0.00019 0.00002 -0.00003
Se8 0.00010 0.00013 0.00018
Se9 0.00002 0.00011 0.00068
Se10 0.00085 -0.02079 -0.02363
Se11 -0.00032 -0.00060 0.00023
Se12 -0.00033 0.00017 0.00082
Se13 -0.00050 -0.00124 0.00105
Se14 0.00044 0.00030 -0.00009
Se15 0.00131 0.00459 -0.01553
Se16 0.00000 0.00004 0.00021
Se17 0.00031 0.00036 0.00063
Se18 0.00008 -0.00055 -0.00149
Se19 -0.00016 -0.00005 0.00011
Se20 -0.00139 0.00029 -0.00218
Se21 0.00029 -0.00001 0.00032
Se22 -0.00039 0.00044 -0.00071
Se23 0.00005 0.00056 0.00016
Se24 0.00010 -0.00014 0.00060

Fe2 moved by 0.01500 0.00005 0.00003; energy -165088.003723
F1 0.00004 -0.00010 0.00006
F2 -0.00004 0.00000 -0.00043
Si1 -0.00014 0.00002 -0.00004
Si2 0.00053 0.00040 -0.00026
Si3 0.00003 -0.00014 0.00035
Si4 0.00042 0.00033 -0.00094
Si5 -0.00027 0.00026 -0.00001
Si6 0.00018 0.00003 0.00082
Si7 -0.00015 -0.00001 0.00014
Si8 -0.00133 0.00008 0.00010
Fe1 -0.00034 -0.00018 -0.00007
Fe2 -0.08879 0.00872 -0.00754
Fe3 -0.00063 -0.00056 0.00015
Fe4 0.00010 -0.00031 0.00067
Fe5 -0.00005 -0.00017 -0.00001
Fe6 0.00006 0.00007 0.00016
Se1 0.00005 -0.00008 0.00011
Se2 0.00004 0.00007 -0.00025
Se3 0.00122 0.00042 0.00064
Se4 -0.00037 0.00002 0.00047
Se5 0.03616 -0.00475 0.00257
Se6 -0.00012 -0.00006 -0.00086
Se7 0.00023 -0.00005 -0.00019
Se8 0.00026 -0.00004 0.00006
Se9 0.00003 -0.00001 0.00004
Se10 0.00021 0.00021 0.00022
Se11 0.00035 0.00060 0.00049
Se12 -0.00032 0.00018 0.00019
Se13 -0.00010 0.00009 -0.00009
Se14 0.00044 -0.00015 -0.00054
Se15 0.00056 0.00010 -0.00002
Se16 -0.00194 0.00004 -0.00008
Se17 -0.00002 0.00020 0.00075
Se18 -0.00001 0.00006 -0.00030
Se19 -0.00021 -0.00004 -0.00009
Se20 0.00395 -0.00007 -0.00198
Se21 0.00030 -0.00006 0.00000
Se22 -0.00024 -0.00006 -0.00011
Se23 0.04981 -0.00502 0.00574
Se24 0.00011 -0.00004 0.00007

Fe2 moved by -0.01500 -0.00005 -0.00003; energy -165088.003723
F1 0.00005 -0.00009 0.00006
F2 -0.00005 -0.00001 -0.00042
Si1 -0.00014 0.00005 -0.00004
Si2 0.00055 0.00038 -0.00031
Si3 0.00006 -0.00033 0.00023
Si4 -0.00057 -0.00027 0.00016
Si5 -0.00027 0.00021 0.00001
Si6 0.00017 0.00001 0.00078
Si7 -0.00017 0.00002 0.00010
Si8 0.00161 0.00090 -0.00042
Fe1 -0.00030 -0.00009 -0.00028
Fe2 0.08865 -0.00957 0.00597
Fe3 -0.00009 -0.00063 -0.00039
Fe4 0.00007 -0.00030 0.00075
Fe5 -0.00014 0.00034 -0.00034
Fe6 -0.00014 0.00009 0.00032
Se1 0.00005 -0.00011 0.00010
Se2 0.00014 0.00009 -0.00034
Se3 -0.00143 -0.00045 -0.00024
Se4 -0.00036 0.00003 0.00047
Se5 -0.03666 0.00707 -0.00293
Se6 -0.00016 -0.00008 -0.00080
Se7 0.00015 0.00006 -0.00015
Se8 -0.00010 0.00000 0.00003
Se9 0.00003 -0.00002 0.00005
Se10 0.00040 0.00047 0.00031
Se11 -0.00114 -0.00106 0.00004
Se12 -0.00034 0.00031 0.00026
Se13 -0.00011 0.00010 -0.00008
Se14 0.00042 -0.00011 -0.00035
Se15 0.00003 0.00004 0.00009
Se16 0.00190 -0.00058 0.00008
Se17 0.00106 -0.00046 -0.00012
Se18 -0.00002 0.00006 -0.00027
Se19 -0.00013 -0.00004 -0.00005
Se20 -0.00393 0.00053 0.00138
Se21 0.00030 -0.00004 0.00000
Se22 0.00023 0.00006 -0.00030
Se23 -0.04973 0.00347 -0.00342
Se24 0.00012 -0.00005 0.00004

Fe2 moved by 0.00012 0.01500 -0.00009; energy -165088.003745
F1 0.00004 0.00008 0.00001
F2 -0.00005 -0.00004 -0.00046
Si1 -0.00014 0.00000 -0.00007
Si2 0.00054 0.00051 -0.00018
Si3 0.00003 -0.00049 0.00081
Si4 0.00003 0.01698 0.00513
Si5 -0.00027 -0.00009 0.00000
Si6 0.00016 -0.00034 0.00068
Si7 -0.00017 0.00028 0.00077
Si8 0.00005 0.00847 -0.00248
Fe1 -0.00055 -0.00059 -0.00053
Fe2 0.00868 -0.08608 0.02075
Fe3 -0.00025 -0.00444 0.00313
Fe4 0.00006 -0.00011 0.00081
Fe5 0.00000 0.00104 -0.00143
Fe6 0.00005 -0.00020 0.00072
Se1 0.00006 -0.00009 -0.00009
Se2 0.00007 0.00007 -0.00027
Se3 0.00027 -0.00455 -0.00298
Se4 -0.00037 -0.00002 0.00038
Se5 -0.00676 0.03751 -0.01608
Se6 -0.00014 -0.00055 -0.00014
Se7 0.00023 0.00013 -0.00078
Se8 0.00029 0.00101 0.00025
Se9 0.00003 -0.00002 0.00003
Se10 -0.00017 0.00029 0.00112
Se11 -0.00031 -0.00422 0.00085
Se12 -0.00032 0.00043 0.00043
Se13 -0.00010 0.00017 -0.00006
Se14 0.00044 0.00009 -0.00021
Se15 0.00058 -0.00039 -0.00196
Se16 0.00013 -0.00149 0.00028
Se17 -0.00004 -0.00098 -0.00070
Se18 -0.00002 0.00000 -0.00033
Se19 -0.00016 0.00010 -0.00024
Se20 0.00039 0.01996 0.01315
Se21 0.00030 0.00002 -0.00009
Se22 -0.00030 0.00107 -0.00132
Se23 -0.00242 0.01678 -0.01873
Se24 0.00012 -0.00029 -0.00018

Fe2 moved by -0.00012 -0.01500 0.00009; energy -165088.003752
F1 0.00005 -0.00025 0.00014
F2 -0.00005 0.00002 -0.00039
Si1 -0.00014 0.00005 -0.00006
Si2 0.00054 0.00035 -0.00033
Si3 0.00006 0.00010 -0.00007
Si4 -0.00016 -0.01622 -0.00554
Si5 -0.00027 0.00053 -0.00005
Si6 0.00019 0.00032 0.00082
Si7 -0.00016 -0.00021 -0.00040
Si8 0.00023 -0.00794 0.00206
Fe1 -0.00009 0.00035 0.00014
Fe2 -0.00878 0.08422 -0.01990
Fe3 -0.00048 0.00327 -0.00354
Fe4 0.00010 -0.00053 0.00056
Fe5 -0.00019 -0.00089 0.00100
Fe6 -0.00013 0.00029 -0.00038
Se1 0.00005 -0.00007 0.00026
Se2 0.00011 0.00013 -0.00020
Se3 -0.00045 0.00436 0.00326
Se4 -0.00036 0.00007 0.00055
Se5 0.00618 -0.03557 0.01541
Se6 -0.00014 0.00041 -0.00145
Se7 0.00015 -0.00015 0.00040
Se8 -0.00013 -0.00098 -0.00016
Se9 0.00003 -0.00001 0.00006
Se10 0.00079 0.00041 -0.00056
Se11 -0.00048 0.00356 -0.00028
Se12 -0.00033 0.00001 0.00001
Se13 -0.00011 0.00004 -0.00007
Se14 0.00042 -0.00034 -0.00073
Se15 0.00001 0.00055 0.00209
Se16 -0.00016 0.00104 -0.00028
Se17 0.00108 0.00082 0.00143
Se18 -0.00001 0.00008 -0.00032
Se19 -0.00018 -0.00019 0.00007
Se20 -0.00030 -0.01999 -0.01444
Se21 0.00030 -0.00012 0.00009
Se22 0.00028 -0.00104 0.00100
Se23 0.00241 -0.01664 0.01947
Se24 0.00011 0.00015 0.00030

Fe2 moved by 0.00005 0.00336 0.01462; energy -165088.003881
F1 0.00004 -0.00002 -0.00027
F2 -0.00005 0.00006 -0.00064
Si1 -0.00014 -0.00008 0.00021
Si2 0.00054 0.00016 -0.00018
Si3 0.00003 0.00035 0.00186
Si4 -0.00044 0.01332 -0.01286
Si5 -0.00027 0.00012 0.00014
Si6 0.00015 0.00006 0.00158
Si7 -0.00018 0.00043 0.00155
Si8 -0.00047 -0.00829 -0.00445
Fe1 -0.00056 -0.00080 0.00013
Fe2 -0.00495 0.00173 -0.06975
Fe3 -0.00018 -0.00432 0.00701
Fe4 0.00007 -0.00017 0.00103
Fe5 -0.00010 -0.00124 -0.00129
Fe6 0.00006 0.00024 0.00050
Se1 0.00006 -0.00002 -0.00028
Se2 0.00005 -0.00008 -0.00073
Se3 -0.00016 -0.00690 0.00252
Se4 -0.00037 -0.00006 0.00036
Se5 0.00103 -0.00644 0.01524
Se6 -0.00007 -0.00038 -0.00082
Se7 0.00024 -0.00021 -0.00037
Se8 0.00010 0.00000 0.00089
Se9 0.00003 -0.00003 -0.00013
Se10 -0.00044 -0.00056 0.00285
Se11 -0.00028 -0.00177 0.00328
Se12 -0.00033 -0.00010 0.00003
Se13 -0.00010 0.00006 -0.00040
Se14 0.00045 -0.00009 -0.00102
Se15 0.00060 -0.00039 -0.00196
Se16 0.00002 0.00371 -0.00021
Se17 0.00012 0.00352 0.00139
Se18 -0.00002 0.00023 0.00000
Se19 -0.00013 0.00010 -0.00071
Se20 -0.00008 0.02347 0.02045
Se21 0.00030 -0.00004 -0.00017
Se22 -0.00029 0.00078 -0.00115
Se23 0.00560 -0.01600 0.03666
Se24 0.00011 -0.00035 -0.00029

Fe2 moved by -0.00005 -0.00336 -0.01462; energy -165088.003865
F1 0.00005 -0.00016 0.00040
F2 -0.00005 -0.00007 -0.00021
Si1 -0.00014 0.00014 -0.00032
Si2 0.00055 0.00066 -0.00036
Si3 0.00007 -0.00077 -0.00118
Si4 0.00025 -0.01298 0.01199
Si5 -0.00027 0.00033 -0.00017
Si6 0.00020 -0.00005 -0.00003
Si7 -0.00015 -0.00038 -0.00123
Si8 0.00075 0.00892 0.00396
Fe1 -0.00008 0.00059 -0.00049
Fe2 0.00443 0.00096 0.07110
Fe3 -0.00055 0.00314 -0.00750
Fe4 0.00009 -0.00046 0.00038
Fe5 -0.00009 0.00139 0.00087
Fe6 -0.00013 -0.00011 -0.00007
Se1 0.00004 -0.00015 0.00047
Se2 0.00012 0.00027 0.00020
Se3 -0.00006 0.00672 -0.00208
Se4 -0.00037 0.00011 0.00057
Se5 -0.00131 0.00612 -0.01457
Se6 -0.00020 0.00023 -0.00081
Se7 0.00015 0.00020 0.00001
Se8 0.00007 -0.00001 -0.00081
Se9 0.00003 0.00000 0.00022
Se10 0.00106 0.00122 -0.00238
Se11 -0.00051 0.00113 -0.00269
Se12 -0.00033 0.00055 0.00042
Se13 -0.00011 0.00014 0.00025
Se14 0.00042 -0.00017 0.00010
Se15 -0.00002 0.00054 0.00209
Se16 -0.00005 -0.00415 0.00023
Se17 0.00093 -0.00369 -0.00065
Se18 -0.00002 -0.00013 -0.00061
Se19 -0.00020 -0.00018 0.00054
Se20 0.00018 -0.02470 -0.02284
Se21 0.00030 -0.00006 0.00018
Se22 0.00027 -0.00077 0.00078
Se23 -0.00545 0.01540 -0.03616
Se24 0.00012 0.00023 0.00040

Fe3 moved by 0.01500 0.00005 0.00003; energy -165088.003328
F1 -0.00009 -0.00013 0.00006
F2 -0.00004 0.00000 -0.00038
Si1 -0.00014 0.00003 -0.00004
Si2 0.00050 0.00045 -0.00031
Si3 0.00004 -0.00022 0.00032
Si4 0.00007 0.00016 -0.00036
Si5 -0.00027 0.00024 0.00000
Si6 -0.00009 0.00012 0.00095
Si7 -0.00016 0.00001 0.00014
Si8 0.00002 0.00042 -0.00018
Fe1 0.00091 -0.00052 -0.00162
Fe2 -0.00042 0.00007 0.00020
Fe3 -0.14151 -0.00311 -0.00007
Fe4 0.00020 -0.00043 0.00074
Fe5 0.00019 -0.00005 -0.00017
Fe6 -0.00002 0.00006 0.00009
Se1 0.00005 -0.00009 0.00010
Se2 -0.00006 0.00017 -0.00015
Se3 -0.00006 -0.00003 0.00018
Se4 -0.00045 0.00006 0.00050
Se5 -0.00079 -0.00003 0.00016
Se6 -0.00099 -0.00005 -0.00069
Se7 0.00020 0.00000 -0.00017
Se8 0.00016 0.00007 -0.00002
Se9 0.00003 -0.00002 0.00004
Se10 0.06562 0.00293 -0.00077
Se11 -0.00007 -0.00017 0.00021
Se12 -0.00033 0.00023 0.00022
Se13 -0.00035 0.00008 -0.00012
Se14 0.00043 -0.00013 -0.00046
Se15 0.00820 0.00081 0.00050
Se16 0.00001 -0.00023 -0.00002
Se17 -0.00038 0.00003 0.00020
Se18 0.00000 0.00001 -0.00033
Se19 -0.00017 -0.00004 -0.00008
Se20 0.06994 -0.00060 0.00167
Se21 0.00029 -0.00005 0.00000
Se22 -0.00036 -0.00003 -0.00034
Se23 -0.00023 0.00005 -0.00004
Se24 0.00011 -0.00005 0.00006

Fe3 moved by -0.01500 -0.00005 -0.00003; energy -165088.003331
F1 0.00018 -0.00004 0.00007
F2 -0.00005 -0.00001 -0.00046
Si1 -0.00015 0.00003 -0.00007
Si2 0.00059 0.00036 -0.00024
Si3 0.00005 -0.00021 0.00033
Si4 -0.00024 0.00010 -0.00023
Si5 -0.00027 0.00022 -0.00003
Si6 0.00044 -0.00013 0.00060
Si7 -0.00017 0.00003 0.00016
Si8 0.00024 0.00029 -0.00030
Fe1 -0.00155 0.00024 0.00114
Fe2 0.00013 -0.00016 -0.00013
Fe3 0.14074 0.00046 -0.00231
Fe4 -0.00004 -0.00018 0.00067
Fe5 -0.00039 0.00018 -0.00023
Fe6 -0.00005 0.00007 0.00034
Se1 0.00006 -0.00009 0.00009
Se2 0.00024 0.00001 -0.00039
Se3 -0.00016 -0.00006 0.00016
Se4 -0.00029 -0.00001 0.00042
Se5 0.00049 -0.00014 0.00020
Se6 0.00072 -0.00010 -0.00088
Se7 0.00018 0.00000 -0.00018
Se8 0.00000 -0.00009 0.00012
Se9 0.00003 -0.00002 0.00005
Se10 -0.06500 0.00098 0.00005
Se11 -0.00074 -0.00042 0.00034
Se12 -0.00033 0.00023 0.00023
Se13 0.00013 0.00012 -0.00003
Se14 0.00043 -0.00012 -0.00045
Se15 -0.00758 -0.00037 -0.00007
Se16 -0.00006 -0.00022 0.00002
Se17 0.00145 -0.00021 0.00050
Se18 -0.00003 0.00009 -0.00027
Se19 -0.00016 -0.00004 -0.00008
Se20 -0.06987 -0.00095 0.00077
Se21 0.00030 -0.00005 0.00001
Se22 0.00033 0.00007 -0.00007
Se23 0.00026 0.00017 0.00006
Se24 0.00012 -0.00006 0.00006

Fe3 moved by 0.00012 0.01500 -0.00009; energy -165088.003323
F1 0.00002 0.00058 -0.00036
F2 -0.00005 -0.00007 -0.00044
Si1 -0.00014 -0.00001 -0.00025
Si2 0.00058 0.00050 -0.00037
Si3 0.00005 -0.00021 0.00042
Si4 -0.00033 -0.00073 -0.00058
Si5 -0.00027 0.00012 -0.00019
Si6 0.00015 -0.00164 0.00087
Si7 -0.00017 0.00016 0.00034
Si8 0.00025 0.00184 0.00043
Fe1 -0.00081 -0.00754 -0.00653
Fe2 -0.00010 -0.00399 -0.00298
Fe3 -0.00288 -0.13950 0.04677
Fe4 -0.00004 -0.00009 0.00177
Fe5 -0.00021 -0.00026 -0.00117
Fe6 0.00009 0.00005 0.00033
Se1 0.00005 -0.00006 0.00001
Se2 0.00028 0.00052 -0.00121
Se3 -0.00027 0.00033 -0.00021
Se4 -0.00037 0.00011 0.00030
Se5 -0.00039 0.00101 0.00248
Se6 -0.00052 0.00063 0.00086
Se7 0.00019 0.00003 -0.00026
Se8 0.00026 0.00007 0.00157
Se9 0.00003 0.00000 0.00011
Se10 0.00199 0.08221 -0.02955
Se11 -0.00051 0.00021 0.00053
Se12 -0.00033 0.00022 0.00030
Se13 -0.00018 0.00044 0.00045
Se14 0.00043 -0.00004 -0.00039
Se15 0.00190 0.03108 0.02782
Se16 -0.00001 -0.00058 -0.00011
Se17 0.00081 0.00101 -0.00060
Se18 0.00000 0.00015 -0.00017
Se19 -0.00016 -0.00007 -0.00004
Se20 0.00087 0.03196 -0.04036
Se21 0.00030 -0.00006 0.00005
Se22 -0.00070 0.00217 -0.00171
Se23 0.00007 -0.00041 0.00201
Se24 0.00011 -0.00014 0.00007

Fe3 moved by -0.00012 -0.01500 0.00009; energy -165088.003380
F1 0.00007 -0.00076 0.00051
F2 -0.00004 0.00005 -0.00041
Si1 -0.00015 0.00008 0.00014
Si2 0.00050 0.00031 -0.00018
Si3 0.00005 -0.00023 0.00021
Si4 0.00018 0.00119 0.00009
Si5 -0.00027 0.00033 0.00016
Si6 0.00020 0.00168 0.00065
Si7 -0.00016 -0.00013 -0.00007
Si8 0.00000 -0.00121 -0.00099
Fe1 0.00018 0.00731 0.00625
Fe2 -0.00019 0.00379 0.00297
Fe3 0.00217 0.13609 -0.04512
Fe4 0.00021 -0.00054 -0.00036
Fe5 0.00004 0.00039 0.00081
Fe6 -0.00017 0.00009 0.00008
Se1 0.00005 -0.00012 0.00019
Se2 -0.00011 -0.00033 0.00068
Se3 0.00008 -0.00046 0.00051
Se4 -0.00037 -0.00006 0.00064
Se5 0.00008 -0.00117 -0.00219
Se6 0.00025 -0.00074 -0.00252
Se7 0.00019 -0.00003 -0.00009
Se8 -0.00011 -0.00010 -0.00151
Se9 0.00003 -0.00003 -0.00001
Se10 -0.00132 -0.07910 0.02873
Se11 -0.00027 -0.00086 0.00000
Se12 -0.00033 0.00025 0.00015
Se13 -0.00003 -0.00024 -0.00060
Se14 0.00043 -0.00022 -0.00052
Se15 -0.00131 -0.03163 -0.02903
Se16 -0.00005 0.00015 0.00013
Se17 0.00018 -0.00113 0.00133
Se18 -0.00003 -0.00005 -0.00044
Se19 -0.00017 -0.00001 -0.00012
Se20 -0.00091 -0.03099 0.04044
Se21 0.00030 -0.00004 -0.00004
Se22 0.00071 -0.00223 0.00135
Se23 -0.00004 0.00069 -0.00192
Se24 0.00012 0.00004 0.00005

Fe3 moved by 0.00005 0.00336 0.01462; energy -165088.003557
F1 0.00006 -0.00047 -0.00003
F2 -0.00005 0.00006 -0.00059
Si1 -0.00015 0.00012 0.00021
Si2 0.00057 -0.00004 -0.00076
Si3 0.00005 -0.00024 0.00040
Si4 -0.00062 -0.00171 0.00060
Si5 -0.00027 0.00030 0.00023
Si6 0.00011 0.00061 0.00211
Si7 -0.00017 0.00006 0.00024
Si8 0.00038 0.00087 0.00010
Fe1 -0.00100 -0.00291 0.00488
Fe2 0.00011 0.00230 0.00583
Fe3 0.00001 0.01482 -0.11400
Fe4 -0.00008 0.00060 0.00170
Fe5 -0.00047 0.00045 -0.00234
Fe6 0.00017 -0.00068 0.00223
Se1 0.00005 -0.00015 0.00001
Se2 0.00012 -0.00062 -0.00177
Se3 -0.00055 0.00027 -0.00003
Se4 -0.00038 0.00010 0.00044
Se5 0.00003 0.00102 0.00001
Se6 -0.00037 -0.00138 0.00056
Se7 0.00019 0.00002 -0.00023
Se8 0.00058 0.00056 0.00208
Se9 0.00003 -0.00005 -0.00005
Se10 0.00089 -0.01072 0.00722
Se11 -0.00066 -0.00085 0.00052
Se12 -0.00032 0.00025 0.00015
Se13 -0.00021 0.00006 -0.00037
Se14 0.00043 -0.00019 -0.00052
Se15 0.00144 0.03220 0.04605
Se16 0.00001 -0.00054 0.00009
Se17 0.00204 -0.00313 0.00201
Se18 0.00005 0.00036 0.00054
Se19 -0.00015 -0.00006 -0.00006
Se20 -0.00014 -0.03418 0.04685
Se21 0.00030 -0.00005 -0.00008
Se22 -0.00168 0.00395 -0.00400
Se23 -0.00044 -0.00094 -0.00013
Se24 0.00012 -0.00007 -0.00007

Fe3 moved by -0.00005 -0.00336 -0.01462; energy -165088.003579
F1 0.00003 0.00026 0.00018
F2 -0.00004 -0.00007 -0.00025
Si1 -0.00014 -0.00006 -0.00032
Si2 0.00052 0.00084 0.00019
Si3 0.00005 -0.00020 0.00022
Si4 0.00046 0.00227 -0.00095
Si5 -0.00027 0.00016 -0.00025
Si6 0.00024 -0.00055 -0.00058
Si7 -0.00016 -0.00004 0.00001
Si8 -0.00013 -0.00039 -0.00078
Fe1 0.00041 0.00284 -0.00514
Fe2 -0.00038 -0.00253 -0.00585
Fe3 -0.00083 -0.01165 0.11563
Fe4 0.00025 -0.00122 -0.00024
Fe5 0.00030 -0.00030 0.00197
Fe6 -0.00027 0.00086 -0.00181
Se1 0.00005 -0.00003 0.00020
Se2 0.00005 0.00079 0.00120
Se3 0.00035 -0.00043 0.00033
Se4 -0.00035 -0.00004 0.00050
Se5 -0.00035 -0.00115 0.00015
Se6 0.00011 0.00132 -0.00231
Se7 0.00020 -0.00001 -0.00011
Se8 -0.00042 -0.00064 -0.00196
Se9 0.00003 0.00001 0.00014
Se10 -0.00031 0.01051 -0.00629
Se11 -0.00012 0.00012 0.00000
Se12 -0.00033 0.00022 0.00030
Se13 0.00000 0.00014 0.00021
Se14 0.00043 -0.00007 -0.00037
Se15 -0.00089 -0.03446 -0.04871
Se16 -0.00005 0.00016 -0.00003
Se17 -0.00102 0.00301 -0.00119
Se18 -0.00009 -0.00025 -0.00113
Se19 -0.00018 -0.00001 -0.00009
Se20 0.00019 0.03352 -0.04701
Se21 0.00030 -0.00005 0.00009
Se22 0.00178 -0.00413 0.00364
Se23 0.00047 0.00130 0.00023
Se24 0.00011 -0.00003 0.00019

Fe4 moved by 0.01500 0.00005 0.00003; energy -165088.003732
F1 0.00008 -0.00015 0.00006
F2 0.00091 0.00001 -0.00041
Si1 -0.00016 0.00004 -0.00003
Si2 -0.00027 0.00038 -0.00033
Si3 0.00005 -0.00022 0.00033
Si4 0.00013 0.00012 -0.00033
Si5 -0.00027 0.00024 0.00001
Si6 0.00020 0.00008 0.00087
Si7 -0.00016 0.00002 0.00016
Si8 0.00013 0.00038 -0.00021
Fe1 -0.00030 -0.00022 -0.00011
Fe2 -0.00013 -0.00008 -0.00001
Fe3 -0.00024 -0.00072 -0.00031
Fe4 -0.08746 -0.00030 0.00077
Fe5 -0.00015 0.00003 -0.00024
Fe6 0.00100 0.00018 0.00013
Se1 0.00005 -0.00009 0.00009
Se2 0.05067 -0.00081 0.00041
Se3 0.00004 -0.00003 0.00017
Se4 0.00099 0.00005 0.00050
Se5 -0.00026 0.00000 0.00018
Se6 -0.00012 0.00003 -0.00098
Se7 0.00020 0.00000 -0.00018
Se8 -0.00085 -0.00009 0.00011
Se9 0.00008 -0.00001 0.00004
Se10 0.00027 0.00037 0.00032
Se11 -0.00029 -0.00019 0.00024
Se12 -0.00032 0.00023 0.00022
Se13 -0.00009 0.00009 -0.00009
Se14 0.00043 -0.00013 -0.00046
Se15 0.00026 0.00014 0.00022
Se16 0.00004 -0.00021 0.00000
Se17 0.00002 -0.00013 0.00034
Se18 0.02739 0.00092 -0.00094
Se19 -0.00017 -0.00004 -0.00008
Se20 -0.00007 0.00029 -0.00026
Se21 0.00030 -0.00005 0.00000
Se22 0.00793 -0.00017 -0.00026
Se23 0.00003 0.00010 0.00003
Se24 0.00012 -0.00006 0.00005

Fe4 moved by -0.01500 -0.00005 -0.00003; energy -165088.003734
F1 0.00001 0.00000 0.00005
F2 -0.00101 0.00002 -0.00049
Si1 -0.00013 0.00007 0.00001
Si2 0.00135 0.00046 -0.00005
Si3 0.00005 -0.00023 0.00031
Si4 -0.00029 0.00019 -0.00022
Si5 -0.00026 0.00025 0.00004
Si6 0.00015 -0.00009 0.00073
Si7 -0.00016 0.00001 0.00013
Si8 0.00013 0.00026 -0.00028
Fe1 -0.00035 -0.00004 -0.00027
Fe2 -0.00016 -0.00004 0.00000
Fe3 -0.00048 -0.00047 -0.00004
Fe4 0.08761 0.00111 0.00094
Fe5 -0.00004 0.00011 -0.00018
Fe6 -0.00107 -0.00012 0.00025
Se1 0.00005 -0.00011 0.00009
Se2 -0.05049 -0.00158 0.00056
Se3 -0.00024 -0.00006 0.00016
Se4 -0.00173 -0.00001 0.00037
Se5 -0.00004 -0.00015 0.00017
Se6 -0.00016 -0.00016 -0.00065
Se7 0.00019 0.00000 -0.00017
Se8 0.00102 0.00015 -0.00012
Se9 -0.00001 -0.00003 0.00003
Se10 0.00035 0.00029 0.00024
Se11 -0.00051 -0.00040 0.00031
Se12 -0.00033 0.00024 0.00020
Se13 -0.00012 0.00011 -0.00008
Se14 0.00043 -0.00014 -0.00045
Se15 0.00035 0.00000 -0.00007
Se16 -0.00010 -0.00022 0.00002
Se17 0.00103 -0.00003 0.00037
Se18 -0.02742 0.00051 -0.00122
Se19 -0.00017 -0.00004 -0.00008
Se20 0.00011 0.00016 -0.00035
Se21 0.00029 -0.00006 -0.00001
Se22 -0.00797 -0.00005 -0.00030
Se23 0.00001 0.00015 0.00004
Se24 0.00011 -0.00005 0.00003

Fe4 moved by 0.00012 0.01500 -0.00009; energy -165088.003530
F1 0.00007 -0.00091 0.00027
F2 -0.00005 0.00454 0.00312
Si1 -0.00014 0.00037 0.00030
Si2 0.00061 -0.02359 -0.00679
Si3 0.00005 -0.00018 0.00037
Si4 -0.00028 -0.00027 -0.00067
Si5 -0.00027 -0.00016 -0.00074
Si6 0.00019 0.00019 -0.00010
Si7 -0.00017 0.00013 0.00022
Si8 0.00022 0.00093 -0.00009
Fe1 -0.00025 0.00039 -0.00074
Fe2 -0.00015 0.00016 0.00011
Fe3 -0.00049 -0.00036 0.00072
Fe4 -0.00098 -0.10996 0.03345
Fe5 -0.00021 -0.00077 -0.00093
Fe6 -0.00028 -0.01027 -0.00691
Se1 0.00005 -0.00028 -0.00012
Se2 0.00065 0.06266 -0.02428
Se3 -0.00023 0.00000 0.00023
Se4 -0.00034 0.00755 -0.00278
Se5 -0.00014 -0.00002 0.00041
Se6 -0.00014 -0.00048 0.00043
Se7 0.00019 0.00001 -0.00016
Se8 0.00008 -0.00009 0.00352
Se9 0.00000 -0.00015 0.00004
Se10 0.00053 0.00116 -0.00015
Se11 -0.00053 -0.00008 0.00051
Se12 -0.00033 0.00027 0.00047
Se13 -0.00009 0.00016 0.00022
Se14 0.00043 -0.00001 -0.00032
Se15 -0.00019 0.00131 -0.00141
Se16 -0.00004 -0.00036 -0.00016
Se17 0.00084 -0.00031 0.00022
Se18 0.00025 0.03935 -0.02282
Se19 -0.00016 -0.00008 -0.00009
Se20 0.00000 0.00048 -0.00041
Se21 0.00030 0.00014 0.00022
Se22 0.00086 0.02878 0.02504
Se23 0.00002 -0.00005 0.00001
Se24 0.00011 -0.00019 -0.00020

Fe4 moved by -0.00012 -0.01500 0.00009; energy -165088.003584
F1 0.00002 0.00078 -0.00014
F2 -0.00004 -0.00461 -0.00400
Si1 -0.00015 -0.00031 -0.00042
Si2 0.00047 0.02467 0.00646
Si3 0.00004 -0.00025 0.00028
Si4 0.00012 0.00047 0.00004
Si5 -0.00027 0.00062 0.00072
Si6 0.00017 -0.00022 0.00161
Si7 -0.00016 -0.00009 0.00009
Si8 0.00003 -0.00016 -0.00034
Fe1 -0.00039 -0.00065 0.00038
Fe2 -0.00013 -0.00026 -0.00010
Fe3 -0.00024 -0.00080 -0.00103
Fe4 0.00119 0.11078 -0.03379
Fe5 0.00002 0.00090 0.00054
Fe6 0.00020 0.01049 0.00738
Se1 0.00005 0.00011 0.00030
Se2 -0.00054 -0.06473 0.02506
Se3 0.00002 -0.00007 0.00012
Se4 -0.00039 -0.00762 0.00374
Se5 -0.00017 -0.00007 -0.00002
Se6 -0.00013 0.00034 -0.00204
Se7 0.00020 -0.00001 -0.00019
Se8 0.00008 0.00001 -0.00332
Se9 0.00006 0.00012 0.00005
Se10 0.00010 -0.00050 0.00068
Se11 -0.00027 -0.00045 0.00004
Se12 -0.00032 0.00019 -0.00002
Se13 -0.00012 0.00004 -0.00036
Se14 0.00044 -0.00025 -0.00059
Se15 0.00072 -0.00112 0.00149
Se16 -0.00001 -0.00011 0.00015
Se17 0.00022 0.00010 0.00045
Se18 -0.00024 -0.03913 0.02123
Se19 -0.00017 0.00000 -0.00007
Se20 0.00003 -0.00008 -0.00022
Se21 0.00029 -0.00024 -0.00021
Se22 -0.00083 -0.02821 -0.02432
Se23 0.00001 0.00024 0.00004
Se24 0.00012 0.00007 0.00032

Fe4 moved by 0.00005 0.00336 0.01462; energy -165088.003640
F1 0.00006 0.00245 0.00074
F2 -0.00005 0.00371 -0.00345
Si1 -0.00014 0.00209 0.00323
Si2 0.00056 -0.01253 0.01479
Si3 0.00005 -0.00054 0.00051
Si4 -0.00051 -0.00086 -0.00076
Si5 -0.00027 0.00085 0.00197
Si6 0.00016 -0.00373 -0.00351
Si7 -0.00017 0.00025 0.00035
Si8 0.00031 0.00133 0.00033
Fe1 -0.00023 0.00006 -0.00150
Fe2 -0.00018 0.00012 0.00032
Fe3 -0.00037 0.00050 0.00074
Fe4 -0.00024 0.00557 -0.09983
Fe5 -0.00035 -0.00048 -0.00043
Fe6 -0.00055 -0.00745 0.00687
Se1 0.00005 -0.00137 -0.00090
Se2 0.00063 -0.00870 0.01263
Se3 -0.00037 0.00007 0.00016
Se4 -0.00030 0.00193 -0.00700
Se5 -0.00005 0.00027 0.00038
Se6 -0.00004 -0.00158 0.00357
Se7 0.00018 0.00004 -0.00040
Se8 0.00022 -0.00209 0.00545
Se9 0.00001 -0.00067 -0.00048
Se10 0.00037 0.00022 0.00018
Se11 -0.00065 0.00021 0.00017
Se12 -0.00032 0.00057 -0.00057
Se13 -0.00007 0.00045 0.00142
Se14 0.00042 -0.00053 -0.00061
Se15 -0.00051 0.00324 -0.00192
Se16 -0.00007 -0.00047 -0.00039
Se17 0.00124 -0.00068 0.00006
Se18 0.00007 -0.01633 0.02910
Se19 -0.00016 -0.00020 -0.00028
Se20 -0.00013 -0.00008 -0.00076
Se21 0.00030 -0.00042 -0.00061
Se22 0.00096 0.03536 0.04221
Se23 0.00000 -0.00022 -0.00015
Se24 0.00013 -0.00035 -0.00164

Fe4 moved by -0.00005 -0.00336 -0.01462; energy -165088.003697
F1 0.00003 -0.00263 -0.00062
F2 -0.00004 -0.00380 0.00262
Si1 -0.00015 -0.00205 -0.00338
Si2 0.00052 0.01360 -0.01565
Si3 0.00004 0.00012 0.00014
Si4 0.00034 0.00113 0.00016
Si5 -0.00027 -0.00040 -0.00203
Si6 0.00019 0.00375 0.00510
Si7 -0.00015 -0.00021 -0.00006
Si8 -0.00005 -0.00062 -0.00080
Fe1 -0.00038 -0.00038 0.00120
Fe2 -0.00010 -0.00022 -0.00032
Fe3 -0.00037 -0.00168 -0.00111
Fe4 0.00044 -0.00933 0.09926
Fe5 0.00015 0.00054 -0.00005
Fe6 0.00043 0.00746 -0.00625
Se1 0.00006 0.00121 0.00110
Se2 -0.00044 0.00934 -0.01366
Se3 0.00016 -0.00015 0.00018
Se4 -0.00043 -0.00203 0.00793
Se5 -0.00027 -0.00040 -0.00002
Se6 -0.00022 0.00149 -0.00527
Se7 0.00020 -0.00004 0.00005
Se8 -0.00006 0.00196 -0.00500
Se9 0.00006 0.00066 0.00060
Se10 0.00025 0.00045 0.00037
Se11 -0.00015 -0.00077 0.00041
Se12 -0.00033 -0.00011 0.00103
Se13 -0.00015 -0.00024 -0.00158
Se14 0.00044 0.00028 -0.00030
Se15 0.00090 -0.00295 0.00199
Se16 0.00001 0.00002 0.00040
Se17 -0.00017 0.00049 0.00064
Se18 -0.00012 0.01702 -0.02974
Se19 -0.00018 0.00012 0.00012
Se20 0.00017 0.00049 0.00013
Se21 0.00029 0.00032 0.00063
Se22 -0.00078 -0.03311 -0.04021
Se23 0.00003 0.00045 0.00021
Se24 0.00010 0.00024 0.00178

Fe5 moved by 0.01500 0.00005 0.00003; energy -165088.003727
F1 0.00004 -0.00015 0.00002
F2 -0.00004 0.00002 -0.00041
Si1 -0.00015 0.00004 0.00000
Si2 0.00052 0.00035 -0.00029
Si3 0.00005 -0.00022 0.00033
Si4 -0.00070 0.00029 -0.00061
Si5 -0.00027 0.00025 0.00004
Si6 0.00017 0.00020 0.00102
Si7 -0.00018 -0.00001 0.00013
Si8 -0.00040 0.00037 0.00061
Fe1 -0.00030 -0.00023 -0.00021
Fe2 -0.00010 0.00005 -0.00003
Fe3 -0.00007 -0.00073 -0.00055
Fe4 0.00003 -0.00045 0.00045
Fe5 -0.08840 -0.00181 -0.00138
Fe6 -0.00017 0.00011 -0.00017
Se1 0.00006 -0.00009 0.00011
Se2 0.00035 0.00014 -0.00003
Se3 -0.00148 -0.00004 0.00020
Se4 -0.00036 0.00002 0.00052
Se5 -0.00061 0.00003 0.00005
Se6 -0.00017 0.00007 -0.00112
Se7 0.00018 -0.00001 -0.00017
Se8 0.00459 0.00059 0.00095
Se9 0.00003 -0.00002 0.00002
Se10 -0.00030 0.00039 0.00046
Se11 0.05185 0.00005 0.00129
Se12 -0.00033 0.00023 0.00020
Se13 -0.00012 0.00006 -0.00015
Se14 0.00043 -0.00015 -0.00048
Se15 0.00011 0.00006 0.00030
Se16 0.00148 -0.00020 0.00003
Se17 0.03281 0.00146 -0.00072
Se18 0.00001 0.00012 -0.00028
Se19 -0.00013 -0.00003 -0.00009
Se20 0.00104 0.00001 -0.00027
Se21 0.00030 -0.00005 -0.00001
Se22 -0.00052 -0.00027 0.00032
Se23 0.00062 -0.00044 -0.00013
Se24 0.00013 -0.00004 0.00005

Fe5 moved by -0.01500 -0.00005 -0.00003; energy -165088.003724
F1 0.00005 -0.00003 0.00011
F2 -0.00005 -0.00003 -0.00043
Si1 -0.00014 0.00002 -0.00011
Si2 0.00056 0.00045 -0.00025
Si3 0.00005 -0.00022 0.00030
Si4 0.00051 0.00010 0.00004
Si5 -0.00027 0.00021 -0.00006
Si6 0.00018 -0.00017 0.00054
Si7 -0.00015 0.00004 0.00014
Si8 0.00068 0.00020 -0.00107
Fe1 -0.00034 -0.00002 -0.00016
Fe2 -0.00019 -0.00014 0.00005
Fe3 -0.00066 -0.00046 0.00019
Fe4 0.00013 -0.00020 0.00091
Fe5 0.08822 0.00120 -0.00075
Fe6 0.00009 0.00001 0.00058
Se1 0.00004 -0.00008 0.00009
Se2 -0.00017 0.00004 -0.00048
Se3 0.00125 -0.00009 0.00015
Se4 -0.00037 0.00004 0.00042
Se5 0.00033 -0.00015 0.00027
Se6 -0.00010 -0.00020 -0.00053
Se7 0.00021 0.00001 -0.00017
Se8 -0.00446 -0.00047 -0.00069
Se9 0.00003 -0.00001 0.00007
Se10 0.00093 0.00026 0.00010
Se11 -0.05270 -0.00227 0.00153
Se12 -0.00032 0.00024 0.00025
Se13 -0.00009 0.00014 -0.00001
Se14 0.00043 -0.00011 -0.00043
Se15 0.00047 0.00010 -0.00016
Se16 -0.00155 -0.00020 0.00002
Se17 -0.03167 0.00072 0.00066
Se18 -0.00005 -0.00002 -0.00032
Se19 -0.00021 -0.00005 -0.00006
Se20 -0.00102 0.00040 -0.00035
Se21 0.00030 -0.00005 0.00002
Se22 0.00054 0.00026 -0.00062
Se23 -0.00059 0.00064 0.00014
Se24 0.00010 -0.00007 0.00007

Fe5 moved by 0.00012 0.01500 -0.00009; energy -165088.003733
F1 0.00004 -0.00045 -0.00017
F2 -0.00004 0.00017 -0.00048
Si1 -0.00015 -0.00021 0.00033
Si2 0.00055 -0.00024 -0.00054
Si3 0.00004 0.00001 0.00090
Si4 -0.00024 0.00687 -0.00343
Si5 -0.00027 0.00032 0.00025
Si6 0.00018 0.00093 0.00199
Si7 -0.00017 -0.00025 0.00091
Si8 0.00000 0.01677 0.00557
Fe1 -0.00022 -0.00035 0.00003
Fe2 -0.00040 0.00091 -0.00159
Fe3 -0.00048 -0.00088 0.00031
Fe4 0.00005 -0.00112 0.00040
Fe5 -0.00199 -0.08728 0.01827
Fe6 -0.00014 -0.00278 0.00191
Se1 0.00006 0.00008 0.00019
Se2 0.00027 -0.00005 -0.00174
Se3 -0.00028 -0.00089 0.00067
Se4 -0.00035 0.00009 0.00051
Se5 0.00021 -0.00097 -0.00015
Se6 -0.00014 0.00059 -0.00234
Se7 0.00019 0.00012 -0.00035
Se8 0.00024 0.01962 0.01729
Se9 0.00004 0.00002 -0.00020
Se10 0.00053 0.00024 -0.00041
Se11 0.00025 0.01990 -0.02155
Se12 -0.00032 0.00003 -0.00007
Se13 -0.00011 -0.00008 -0.00043
Se14 0.00044 -0.00022 -0.00072
Se15 -0.00003 0.00025 0.00107
Se16 -0.00013 -0.00454 -0.00311
Se17 0.00244 0.03435 -0.01286
Se18 -0.00004 0.00040 0.00011
Se19 -0.00013 0.00010 -0.00080
Se20 -0.00087 0.00330 -0.00201
Se21 0.00030 -0.00005 -0.00010
Se22 0.00050 -0.00091 0.00155
Se23 0.00006 -0.00394 0.00070
Se24 0.00012 0.00015 0.00009

Fe5 moved by -0.00012 -0.01500 0.00009; energy -165088.003743
F1 0.00004 0.00027 0.00029
F2 -0.00005 -0.00018 -0.00037
Si1 -0.00014 0.00028 -0.00042
Si2 0.00053 0.00103 -0.00001
Si3 0.00005 -0.00044 -0.00024
Si4 0.00007 -0.00669 0.00292
Si5 -0.00027 0.00014 -0.00026
Si6 0.00017 -0.00090 -0.00040
Si7 -0.00015 0.00030 -0.00058
Si8 0.00025 -0.01567 -0.00595
Fe1 -0.00042 0.00009 -0.00037
Fe2 0.00011 -0.00102 0.00155
Fe3 -0.00025 -0.00025 -0.00062
Fe4 0.00012 0.00054 0.00105
Fe5 0.00189 0.08557 -0.01802
Fe6 0.00006 0.00291 -0.00150
Se1 0.00004 -0.00026 -0.00001
Se2 -0.00009 0.00021 0.00116
Se3 0.00007 0.00078 -0.00033
Se4 -0.00038 -0.00004 0.00042
Se5 -0.00052 0.00087 0.00055
Se6 -0.00014 -0.00073 0.00069
Se7 0.00019 -0.00012 -0.00001
Se8 -0.00011 -0.01993 -0.01788
Se9 0.00003 -0.00005 0.00028
Se10 0.00009 0.00042 0.00093
Se11 -0.00110 -0.02065 0.02293
Se12 -0.00033 0.00043 0.00051
Se13 -0.00010 0.00028 0.00027
Se14 0.00043 -0.00004 -0.00020
Se15 0.00056 -0.00008 -0.00099
Se16 0.00006 0.00400 0.00309
Se17 -0.00136 -0.03247 0.01270
Se18 0.00001 -0.00030 -0.00069
Se19 -0.00021 -0.00018 0.00063
Se20 0.00091 -0.00286 0.00139
Se21 0.00030 -0.00005 0.00010
Se22 -0.00046 0.00095 -0.00202
Se23 -0.00002 0.00410 -0.00061
Se24 0.00011 -0.00026 0.00002

Fe5 moved by 0.00005 0.00336 0.01462; energy -165088.003852
F1 0.00004 -0.00059 -0.00039
F2 -0.00004 0.00026 -0.00066
Si1 -0.00015 -0.00006 0.00056
Si2 0.00055 -0.00060 -0.00061
Si3 0.00003 0.00026 0.00170
Si4 0.00046 -0.00829 -0.00446
Si5 -0.00027 0.00028 0.00042
Si6 0.00017 0.00138 0.00285
Si7 -0.00018 0.00046 0.00192
Si8 0.00020 0.01406 -0.01200
Fe1 -0.00022 -0.00074 0.00010
Fe2 -0.00004 -0.00103 -0.00117
Fe3 -0.00036 -0.00163 -0.00201
Fe4 0.00005 -0.00117 0.00068
Fe5 -0.00084 -0.00059 -0.07299
Fe6 -0.00016 -0.00192 0.00814
Se1 0.00006 -0.00002 -0.00050
Se2 0.00025 -0.00018 -0.00260
Se3 -0.00010 0.00384 -0.00027
Se4 -0.00035 0.00009 0.00047
Se5 -0.00016 0.00288 0.00178
Se6 -0.00008 0.00102 -0.00321
Se7 0.00023 0.00009 -0.00074
Se8 0.00058 0.02618 0.02626
Se9 0.00004 -0.00005 -0.00033
Se10 0.00018 0.00014 0.00089
Se11 -0.00088 -0.01681 0.03494
Se12 -0.00032 -0.00012 -0.00019
Se13 -0.00013 -0.00017 -0.00071
Se14 0.00045 -0.00022 -0.00096
Se15 -0.00008 0.00032 0.00182
Se16 -0.00017 -0.00698 0.00196
Se17 0.00027 -0.00637 0.01414
Se18 -0.00004 0.00063 0.00040
Se19 -0.00014 -0.00022 -0.00037
Se20 0.00012 0.00051 0.00019
Se21 0.00030 -0.00004 -0.00021
Se22 0.00062 -0.00232 0.00236
Se23 0.00000 -0.00201 0.00308
Se24 0.00012 -0.00028 -0.00029

Fe5 moved by -0.00005 -0.00336 -0.01462; energy -165088.003835
F1 0.00004 0.00041 0.00051
F2 -0.00005 -0.00027 -0.00019
Si1 -0.00014 0.00013 -0.00065
Si2 0.00053 0.00138 0.00005
Si3 0.00006 -0.00069 -0.00104
Si4 -0.00067 0.00851 0.00388
Si5 -0.00027 0.00018 -0.00043
Si6 0.00019 -0.00135 -0.00125
Si7 -0.00015 -0.00042 -0.00160
Si8 0.00008 -0.01330 0.01122
Fe1 -0.00041 0.00045 -0.00045
Fe2 -0.00025 0.00093 0.00115
Fe3 -0.00038 0.00047 0.00165
Fe4 0.00012 0.00064 0.00087
Fe5 0.00071 0.00364 0.07445
Fe6 0.00006 0.00205 -0.00772
Se1 0.00004 -0.00015 0.00068
Se2 -0.00007 0.00032 0.00193
Se3 -0.00016 -0.00393 0.00063
Se4 -0.00038 -0.00004 0.00045
Se5 -0.00013 -0.00301 -0.00138
Se6 -0.00018 -0.00116 0.00155
Se7 0.00015 -0.00009 0.00038
Se8 -0.00050 -0.02807 -0.02834
Se9 0.00003 0.00002 0.00041
Se10 0.00045 0.00051 -0.00033
Se11 0.00004 0.01543 -0.03404
Se12 -0.00033 0.00058 0.00063
Se13 -0.00008 0.00037 0.00054
Se14 0.00042 -0.00004 0.00005
Se15 0.00057 -0.00011 -0.00173
Se16 0.00011 0.00645 -0.00184
Se17 0.00088 0.00599 -0.01310
Se18 -0.00001 -0.00052 -0.00096
Se19 -0.00020 0.00014 0.00021
Se20 -0.00009 -0.00009 -0.00082
Se21 0.00030 -0.00007 0.00022
Se22 -0.00051 0.00237 -0.00301
Se23 0.00003 0.00219 -0.00297
Se24 0.00011 0.00017 0.00040

Fe6 moved by 0.01500 0.00005 0.00003; energy -165088.003436
F1 0.00005 -0.00010 0.00009
F2 0.00006 0.00000 -0.00035
Si1 -0.00015 0.00001 -0.00011
Si2 0.00026 0.00035 -0.00030
Si3 0.00004 -0.00020 0.00034
Si4 0.00037 -0.00006 -0.00044
Si5 -0.00027 0.00021 -0.00006
Si6 0.00016 -0.00006 0.00069
Si7 -0.00016 0.00004 0.00017
Si8 -0.00010 0.00052 -0.00007
Fe1 -0.00032 0.00017 -0.00032
Fe2 -0.00004 0.00003 0.00008
Fe3 -0.00035 -0.00046 0.00004
Fe4 0.00112 -0.00059 0.00020
Fe5 -0.00022 0.00000 -0.00022
Fe6 -0.12725 -0.00713 0.00395
Se1 0.00005 -0.00007 0.00009
Se2 0.00832 0.00027 0.00025
Se3 0.00013 0.00003 0.00021
Se4 0.00040 0.00008 0.00047
Se5 -0.00047 -0.00006 0.00027
Se6 -0.00028 -0.00023 -0.00061
Se7 0.00020 0.00000 -0.00018
Se8 0.06859 0.00101 -0.00160
Se9 0.00005 -0.00001 0.00006
Se10 0.00030 0.00031 0.00024
Se11 -0.00050 -0.00006 0.00017
Se12 -0.00033 0.00022 0.00024
Se13 -0.00013 0.00011 -0.00006
Se14 0.00043 -0.00011 -0.00045
Se15 0.00016 -0.00024 -0.00010
Se16 -0.00011 -0.00025 -0.00002
Se17 -0.00076 -0.00010 0.00036
Se18 -0.00062 0.00015 -0.00027
Se19 -0.00017 -0.00005 -0.00008
Se20 0.00017 0.00004 -0.00037
Se21 0.00030 -0.00005 0.00002
Se22 0.05090 0.00636 -0.00239
Se23 0.00004 -0.00001 0.00001
Se24 0.00012 -0.00007 0.00007

Fe6 moved by -0.01500 -0.00005 -0.00003; energy -165088.003430
F1 0.00003 -0.00009 0.00004
F2 -0.00015 0.00000 -0.00048
Si1 -0.00014 0.00005 -0.00001
Si2 0.00082 0.00041 -0.00027
Si3 0.00005 -0.00023 0.00032
Si4 -0.00054 0.00022 -0.00022
Si5 -0.00027 0.00025 0.00003
Si6 0.00019 0.00008 0.00088
Si7 -0.00016 0.00001 0.00014
Si8 0.00036 0.00028 -0.00033
Fe1 -0.00032 -0.00042 -0.00005
Fe2 -0.00024 -0.00015 -0.00007
Fe3 -0.00037 -0.00072 -0.00036
Fe4 -0.00096 0.00001 0.00110
Fe5 0.00004 0.00020 -0.00006
Fe6 0.12723 0.00649 -0.00550
Se1 0.00005 -0.00010 0.00010
Se2 -0.00814 0.00021 -0.00044
Se3 -0.00034 -0.00009 0.00014
Se4 -0.00113 -0.00001 0.00047
Se5 0.00017 0.00000 0.00013
Se6 0.00000 0.00010 -0.00103
Se7 0.00018 0.00000 -0.00017
Se8 -0.06846 -0.00312 0.00467
Se9 0.00002 -0.00002 0.00003
Se10 0.00033 0.00035 0.00030
Se11 -0.00030 -0.00046 0.00033
Se12 -0.00033 0.00024 0.00021
Se13 -0.00008 0.00009 -0.00009
Se14 0.00043 -0.00014 -0.00046
Se15 0.00043 0.00040 0.00022
Se16 0.00005 -0.00023 0.00001
Se17 0.00182 -0.00018 0.00028
Se18 0.00058 -0.00003 -0.00026
Se19 -0.00016 -0.00003 -0.00008
Se20 -0.00015 0.00039 -0.00028
Se21 0.00030 -0.00005 -0.00001
Se22 -0.05094 -0.00380 0.00070
Se23 -0.00001 0.00017 0.00005
Se24 0.00011 -0.00005 0.00004

Fe6 moved by 0.00012 0.01500 -0.00009; energy -165088.003388
F1 0.00004 -0.00047 0.00020
F2 -0.00003 0.00057 0.00103
Si1 -0.00014 -0.00028 -0.00061
Si2 0.00049 -0.00365 -0.00322
Si3 0.00005 -0.00008 0.00044
Si4 0.00031 -0.00021 -0.00094
Si5 -0.00027 -0.00005 -0.00067
Si6 0.00020 0.00086 0.00075
Si7 -0.00016 0.00008 0.00035
Si8 -0.00002 0.00292 0.00103
Fe1 0.00010 -0.00095 0.00048
Fe2 -0.00015 -0.00030 0.00024
Fe3 -0.00036 -0.00061 -0.00096
Fe4 0.00029 -0.01068 -0.00459
Fe5 -0.00003 -0.00283 -0.00164
Fe6 -0.00762 -0.12810 0.03778
Se1 0.00005 0.00012 0.00017
Se2 0.00017 0.03333 0.03038
Se3 0.00012 -0.00007 0.00025
Se4 -0.00035 0.00117 0.00022
Se5 -0.00015 0.00192 -0.00009
Se6 0.00002 0.00068 -0.00152
Se7 0.00020 -0.00002 -0.00020
Se8 0.00233 0.03326 -0.03794
Se9 0.00003 0.00006 0.00015
Se10 0.00015 0.00058 0.00057
Se11 -0.00026 0.00001 0.00186
Se12 -0.00033 0.00013 0.00044
Se13 -0.00011 0.00001 -0.00003
Se14 0.00044 0.00002 -0.00042
Se15 -0.00238 0.00407 -0.00098
Se16 -0.00002 -0.00068 -0.00086
Se17 0.00005 0.00001 0.00118
Se18 -0.00004 0.00358 0.00139
Se19 -0.00017 -0.00003 -0.00012
Se20 -0.00004 0.00044 -0.00069
Se21 0.00030 0.00007 0.00020
Se22 0.00720 0.06596 -0.02386
Se23 0.00001 -0.00074 -0.00005
Se24 0.00011 -0.00008 0.00028

Fe6 moved by -0.00012 -0.01500 0.00009; energy -165088.003476
F1 0.00005 0.00030 -0.00008
F2 -0.00006 -0.00058 -0.00188
Si1 -0.00015 0.00035 0.00051
Si2 0.00059 0.00447 0.00269
Si3 0.00005 -0.00036 0.00021
Si4 -0.00046 0.00048 0.00033
Si5 -0.00027 0.00051 0.00065
Si6 0.00016 -0.00085 0.00081
Si7 -0.00017 -0.00004 -0.00005
Si8 0.00027 -0.00215 -0.00145
Fe1 -0.00075 0.00069 -0.00085
Fe2 -0.00013 0.00019 -0.00024
Fe3 -0.00036 -0.00055 0.00063
Fe4 -0.00012 0.01006 0.00602
Fe5 -0.00016 0.00289 0.00121
Fe6 0.00733 0.12650 -0.03527
Se1 0.00005 -0.00030 0.00002
Se2 -0.00001 -0.03376 -0.03235
Se3 -0.00032 -0.00001 0.00008
Se4 -0.00038 -0.00112 0.00072
Se5 -0.00015 -0.00202 0.00045
Se6 -0.00029 -0.00082 -0.00010
Se7 0.00019 0.00002 -0.00015
Se8 -0.00224 -0.03295 0.03882
Se9 0.00003 -0.00009 -0.00006
Se10 0.00047 0.00007 -0.00004
Se11 -0.00053 -0.00056 -0.00128
Se12 -0.00032 0.00033 0.00000
Se13 -0.00010 0.00019 -0.00013
Se14 0.00043 -0.00028 -0.00049
Se15 0.00298 -0.00392 0.00108
Se16 -0.00003 0.00022 0.00085
Se17 0.00098 -0.00025 -0.00053
Se18 0.00000 -0.00352 -0.00196
Se19 -0.00016 -0.00005 -0.00004
Se20 0.00007 -0.00003 0.00007
Se21 0.00030 -0.00017 -0.00019
Se22 -0.00694 -0.06381 0.02205
Se23 0.00003 0.00095 0.00011
Se24 0.00012 -0.00003 -0.00017

Fe6 moved by 0.00005 0.00336 0.01462; energy -165088.003402
F1 0.00005 -0.00036 0.00060
F2 -0.00004 0.00007 0.00140
Si1 -0.00014 -0.00066 -0.00150
Si2 0.00053 -0.00300 -0.00422
Si3 0.00005 0.00014 0.00067
Si4 -0.00059 -0.00326 -0.00303
Si5 -0.00027 -0.00038 -0.00148
Si6 0.00016 -0.00045 -0.00118
Si7 -0.00016 0.00037 0.00079
Si8 0.00040 0.00516 0.00410
Fe1 -0.00036 0.00059 -0.00036
Fe2 -0.00023 0.00043 0.00020
Fe3 -0.00049 -0.00045 0.00165
Fe4 0.00008 -0.00935 0.00760
Fe5 -0.00046 0.00110 0.00702
Fe6 0.00288 0.00849 -0.12334
Se1 0.00006 0.00037 0.00005
Se2 0.00020 0.03746 0.04755
Se3 -0.00045 0.00046 0.00060
Se4 -0.00036 0.00104 0.00069
Se5 -0.00003 0.00129 0.00220
Se6 -0.00013 -0.00023 0.00081
Se7 0.00018 -0.00005 -0.00027
Se8 -0.00235 -0.03268 0.04911
Se9 0.00003 0.00016 0.00038
Se10 0.00065 0.00052 -0.00040
Se11 -0.00058 0.00099 -0.00012
Se12 -0.00033 -0.00003 0.00072
Se13 -0.00008 0.00029 0.00047
Se14 0.00044 0.00026 -0.00036
Se15 0.00058 -0.00096 -0.00101
Se16 -0.00010 -0.00160 -0.00156
Se17 0.00154 -0.00081 -0.00187
Se18 -0.00004 0.00311 0.00270
Se19 -0.00015 -0.00011 -0.00004
Se20 -0.00021 0.00087 -0.00158
Se21 0.00030 0.00010 0.00042
Se22 -0.00062 -0.00515 0.01269
Se23 -0.00005 -0.00349 -0.00064
Se24 0.00010 -0.00025 0.00056

Fe6 moved by -0.00005 -0.00336 -0.01462; energy -165088.003578
F1 0.00004 0.00018 -0.00048
F2 -0.00005 -0.00009 -0.00225
Si1 -0.00015 0.00073 0.00141
Si2 0.00056 0.00386 0.00368
Si3 0.00004 -0.00058 -0.00003
Si4 0.00043 0.00368 0.00250
Si5 -0.00027 0.00085 0.00147
Si6 0.00019 0.00051 0.00280
Si7 -0.00016 -0.00035 -0.00051
Si8 -0.00015 -0.00455 -0.00459
Fe1 -0.00027 -0.00088 0.00005
Fe2 -0.00006 -0.00054 -0.00022
Fe3 -0.00024 -0.00071 -0.00198
Fe4 0.00009 0.00915 -0.00635
Fe5 0.00028 -0.00103 -0.00743
Fe6 -0.00292 -0.00410 0.12643
Se1 0.00005 -0.00054 0.00015
Se2 -0.00004 -0.03999 -0.05127
Se3 0.00024 -0.00058 -0.00027
Se4 -0.00037 -0.00102 0.00026
Se5 -0.00028 -0.00145 -0.00191
Se6 -0.00014 0.00010 -0.00251
Se7 0.00020 0.00005 -0.00008
Se8 0.00252 0.03135 -0.04842
Se9 0.00004 -0.00019 -0.00029
Se10 -0.00003 0.00014 0.00091
Se11 -0.00023 -0.00161 0.00069
Se12 -0.00032 0.00050 -0.00028
Se13 -0.00013 -0.00010 -0.00064
Se14 0.00042 -0.00052 -0.00055
Se15 -0.00006 0.00114 0.00112
Se16 0.00005 0.00118 0.00158
Se17 -0.00048 0.00063 0.00254
Se18 0.00001 -0.00313 -0.00317
Se19 -0.00018 0.00004 -0.00012
Se20 0.00024 -0.00045 0.00097
Se21 0.00030 -0.00020 -0.00041
Se22 0.00064 0.00467 -0.01303
Se23 0.00008 0.00373 0.00069
Se24 0.00013 0.00015 -0.00044

Se1 moved by 0.01500 0.00005 0.00003; energy -165088.004272
F1 0.00010 -0.00010 0.00009
F2 -0.00006 -0.00001 -0.00041
Si1 0.00861 -0.00038 -0.00008
Si2 0.00052 0.00038 -0.00030
Si3 0.00028 -0.00018 0.00030
Si4 -0.00010 0.00010 -0.00026
Si5 -0.00051 0.00028 -0.00004
Si6 -0.00009 0.00000 0.00072
Si7 0.00920 -0.00015 0.00067
Si8 0.00009 0.00035 -0.00021
Fe1 -0.00033 -0.00012 -0.00019
Fe2 -0.00015 -0.00005 0.00001
Fe3 -0.00036 -0.00058 -0.00016
Fe4 0.00008 -0.00031 0.00068
Fe5 -0.00009 0.00008 -0.00019
Fe6 -0.00004 0.00007 0.00022
Se1 -0.01541 0.00049 -0.00042
Se2 0.00009 0.00009 -0.00027
Se3 -0.00011 -0.00004 0.00015
Se4 -0.00024 0.00005 0.00050
Se5 -0.00015 -0.00006 0.00017
Se6 -0.00005 -0.00007 -0.00077
Se7 0.00002 0.00004 -0.00020
Se8 0.00007 -0.00001 0.00005
Se9 0.00259 0.00004 0.00001
Se10 0.00032 0.00032 0.00027
Se11 -0.00055 -0.00026 0.00031
Se12 -0.00082 0.00025 0.00026
Se13 0.00001 0.00010 -0.00006
Se14 0.00023 -0.00015 -0.00044
Se15 0.00029 0.00008 0.00005
Se16 0.00010 -0.00021 -0.00003
Se17 0.00056 -0.00010 0.00033
Se18 -0.00001 0.00006 -0.00028
Se19 0.00299 -0.00008 -0.00016
Se20 0.00001 0.00021 -0.00031
Se21 0.00046 -0.00008 0.00003
Se22 -0.00001 0.00001 -0.00019
Se23 0.00003 0.00012 0.00002
Se24 -0.00763 -0.00018 0.00013

Se1 moved by -0.01500 -0.00005 -0.00003; energy -165088.004272
F1 -0.00001 -0.00009 0.00007
F2 -0.00003 0.00000 -0.00042
Si1 -0.00889 -0.00051 -0.00006
Si2 0.00056 0.00041 -0.00028
Si3 -0.00019 -0.00023 0.00032
Si4 -0.00006 0.00013 -0.00032
Si5 -0.00003 0.00026 0.00001
Si6 0.00044 0.00001 0.00078
Si7 -0.00953 -0.00024 0.00047
Si8 0.00017 0.00037 -0.00022
Fe1 -0.00031 -0.00012 -0.00019
Fe2 -0.00014 -0.00006 0.00000
Fe3 -0.00036 -0.00058 -0.00016
Fe4 0.00008 -0.00031 0.00071
Fe5 -0.00011 0.00006 -0.00020
Fe6 -0.00004 0.00006 0.00021
Se1 0.01551 0.00079 -0.00025
Se2 0.00009 0.00009 -0.00027
Se3 -0.00010 -0.00003 0.00018
Se4 -0.00049 0.00002 0.00044
Se5 -0.00015 -0.00005 0.00019
Se6 -0.00023 -0.00007 -0.00080
Se7 0.00036 -0.00006 -0.00016
Se8 0.00009 0.00000 0.00004
Se9 -0.00253 -0.00002 0.00012
Se10 0.00030 0.00033 0.00027
Se11 -0.00024 -0.00029 0.00023
Se12 0.00017 0.00022 0.00020
Se13 -0.00022 0.00010 -0.00008
Se14 0.00063 -0.00015 -0.00045
Se15 0.00029 0.00008 0.00005
Se16 -0.00016 -0.00024 0.00002
Se17 0.00049 -0.00010 0.00034
Se18 -0.00003 0.00005 -0.00030
Se19 -0.00333 -0.00002 -0.00007
Se20 0.00002 0.00021 -0.00031
Se21 0.00014 -0.00003 -0.00001
Se22 -0.00001 0.00001 -0.00019
Se23 0.00000 0.00009 0.00003
Se24 0.00786 -0.00006 0.00006

Se1 moved by 0.00012 0.01500 -0.00009; energy -165088.002670
F1 0.00005 -0.00014 0.00054
F2 -0.00006 0.00050 0.00101
Si1 -0.00049 0.15061 0.01513
Si2 0.00055 -0.00161 -0.00307
Si3 0.00007 -0.00058 -0.00151
Si4 -0.00009 0.00008 0.00020
Si5 -0.00023 0.00247 -0.00006
Si6 0.00017 -0.00011 -0.00100
Si7 -0.00013 0.04831 -0.04572
Si8 0.00014 -0.00037 0.00003
Fe1 -0.00031 0.00005 -0.00051
Fe2 -0.00013 -0.00007 0.00006
Fe3 -0.00036 -0.00055 -0.00023
Fe4 0.00010 -0.00051 -0.00054
Fe5 -0.00010 0.00024 -0.00018
Fe6 -0.00003 0.00027 0.00061
Se1 0.00053 -0.22926 0.03413
Se2 0.00007 0.00002 -0.00031
Se3 -0.00011 -0.00010 0.00004
Se4 -0.00035 0.00112 0.00153
Se5 -0.00016 -0.00025 -0.00008
Se6 -0.00014 -0.00023 -0.00005
Se7 0.00006 0.00176 0.00097
Se8 0.00011 -0.00006 0.00020
Se9 -0.00008 0.00832 0.00545
Se10 0.00031 0.00026 0.00039
Se11 -0.00041 -0.00019 0.00029
Se12 -0.00033 0.00310 0.00292
Se13 -0.00011 0.00010 0.00131
Se14 0.00032 -0.00188 -0.00055
Se15 0.00034 0.00019 0.00008
Se16 -0.00005 0.00033 -0.00025
Se17 0.00054 -0.00004 0.00003
Se18 -0.00003 0.00073 0.00095
Se19 -0.00013 -0.00765 0.00652
Se20 0.00003 0.00022 -0.00029
Se21 0.00028 0.00226 -0.00144
Se22 -0.00007 0.00016 -0.00027
Se23 0.00001 0.00033 -0.00001
Se24 0.00023 0.02216 -0.01635

Se1 moved by -0.00012 -0.01500 0.00009; energy -165088.002749
F1 0.00004 -0.00003 -0.00047
F2 -0.00003 -0.00051 -0.00195
Si1 0.00015 -0.13967 -0.01328
Si2 0.00053 0.00251 0.00270
Si3 0.00002 0.00002 0.00218
Si4 -0.00006 0.00009 -0.00095
Si5 -0.00031 -0.00222 -0.00001
Si6 0.00018 0.00016 0.00274
Si7 -0.00020 -0.04808 0.04448
Si8 0.00012 0.00126 -0.00052
Fe1 -0.00033 -0.00032 0.00016
Fe2 -0.00016 -0.00005 -0.00008
Fe3 -0.00036 -0.00062 -0.00009
Fe4 0.00007 -0.00011 0.00200
Fe5 -0.00009 -0.00010 -0.00024
Fe6 -0.00005 -0.00015 -0.00023
Se1 -0.00036 0.21802 -0.03449
Se2 0.00010 0.00017 -0.00020
Se3 -0.00010 0.00003 0.00035
Se4 -0.00038 -0.00111 -0.00065
Se5 -0.00014 0.00022 0.00054
Se6 -0.00013 0.00010 -0.00166
Se7 0.00033 -0.00177 -0.00134
Se8 0.00005 0.00005 -0.00011
Se9 0.00015 -0.00839 -0.00526
Se10 0.00031 0.00039 0.00014
Se11 -0.00039 -0.00036 0.00032
Se12 -0.00032 -0.00267 -0.00252
Se13 -0.00011 0.00006 -0.00150
Se14 0.00055 0.00173 -0.00039
Se15 0.00024 -0.00004 0.00002
Se16 -0.00001 -0.00081 0.00029
Se17 0.00051 -0.00016 0.00069
Se18 -0.00001 -0.00067 -0.00164
Se19 -0.00021 0.00750 -0.00636
Se20 0.00001 0.00021 -0.00036
Se21 0.00031 -0.00239 0.00152
Se22 0.00006 -0.00016 -0.00009
Se23 0.00002 -0.00024 0.00009
Se24 -0.00001 -0.02185 0.01612

Se1 moved by 0.00005 0.00336 0.01462; energy -165088.003149
F1 0.00005 -0.00027 0.00025
F2 -0.00007 0.00068 0.00108
Si1 -0.00028 0.04508 0.03063
Si2 0.00056 -0.00146 -0.00308
Si3 0.00004 0.00148 0.00253
Si4 -0.00010 -0.00094 -0.00154
Si5 -0.00027 -0.00026 -0.00045
Si6 0.00017 -0.00058 0.00085
Si7 -0.00019 -0.03105 0.11114
Si8 0.00018 0.00183 -0.00116
Fe1 -0.00031 -0.00009 -0.00042
Fe2 -0.00013 -0.00023 -0.00032
Fe3 -0.00036 -0.00067 -0.00025
Fe4 0.00009 -0.00057 -0.00053
Fe5 -0.00009 0.00021 -0.00080
Fe6 -0.00004 0.00019 0.00024
Se1 0.00030 -0.01980 -0.16304
Se2 0.00008 0.00007 -0.00002
Se3 -0.00013 -0.00004 0.00081
Se4 -0.00037 0.00102 0.00149
Se5 -0.00015 0.00075 0.00114
Se6 -0.00014 0.00004 -0.00025
Se7 0.00022 -0.00013 -0.00062
Se8 0.00009 -0.00005 0.00038
Se9 -0.00005 0.01784 0.00155
Se10 0.00031 0.00019 0.00045
Se11 -0.00041 -0.00026 0.00159
Se12 -0.00030 0.00371 0.00154
Se13 -0.00012 0.00085 0.00432
Se14 0.00045 -0.00079 -0.00075
Se15 0.00031 0.00023 0.00018
Se16 -0.00006 -0.00003 0.00025
Se17 0.00055 0.00013 0.00083
Se18 -0.00003 0.00060 0.00071
Se19 -0.00021 -0.00588 0.01438
Se20 0.00001 0.00049 -0.00055
Se21 0.00030 -0.00097 0.00030
Se22 -0.00001 0.00022 -0.00009
Se23 0.00001 -0.00118 0.00042
Se24 0.00010 -0.01033 -0.00319

Se1 moved by -0.00005 -0.00336 -0.01462; energy -165088.003133
F1 0.00004 0.00010 -0.00014
F2 -0.00002 -0.00069 -0.00193
Si1 -0.00001 -0.04391 -0.03109
Si2 0.00052 0.00227 0.00254
Si3 0.00006 -0.00192 -0.00192
Si4 -0.00005 0.00117 0.00094
Si5 -0.00026 0.00073 0.00038
Si6 0.00018 0.00058 0.00081
Si7 -0.00012 0.03427 -0.11724
Si8 0.00007 -0.00110 0.00072
Fe1 -0.00034 -0.00016 0.00006
Fe2 -0.00015 0.00012 0.00032
Fe3 -0.00036 -0.00050 -0.00007
Fe4 0.00008 -0.00006 0.00194
Fe5 -0.00010 -0.00006 0.00042
Fe6 -0.00004 -0.00006 0.00018
Se1 -0.00020 0.01524 0.17014
Se2 0.00009 0.00011 -0.00051
Se3 -0.00007 -0.00003 -0.00047
Se4 -0.00036 -0.00097 -0.00056
Se5 -0.00015 -0.00085 -0.00076
Se6 -0.00014 -0.00017 -0.00140
Se7 0.00016 0.00011 0.00027
Se8 0.00007 0.00004 -0.00030
Se9 0.00012 -0.01764 -0.00141
Se10 0.00031 0.00046 0.00008
Se11 -0.00038 -0.00028 -0.00104
Se12 -0.00035 -0.00338 -0.00113
Se13 -0.00010 -0.00063 -0.00431
Se14 0.00042 0.00052 -0.00013
Se15 0.00027 -0.00008 -0.00009
Se16 0.00001 -0.00044 -0.00024
Se17 0.00049 -0.00033 -0.00015
Se18 -0.00001 -0.00051 -0.00132
Se19 -0.00013 0.00587 -0.01499
Se20 0.00002 -0.00007 -0.00008
Se21 0.00029 0.00089 -0.00029
Se22 -0.00001 -0.00021 -0.00027
Se23 0.00002 0.00139 -0.00036
Se24 0.00013 0.01019 0.00341

Se2 moved by 0.01500 0.00005 0.00003; energy -165088.003885
F1 0.00008 -0.00007 0.00005
F2 0.00009 0.00000 -0.00049
Si1 -0.00015 0.00006 0.00000
Si2 0.00035 0.00042 -0.00016
Si3 0.00005 -0.00023 0.00031
Si4 -0.00055 0.00017 -0.00019
Si5 -0.00027 0.00025 0.00003
Si6 0.00009 -0.00009 0.00076
Si7 -0.00017 0.00001 0.00014
Si8 0.00034 0.00030 -0.00033
Fe1 -0.00027 -0.00008 -0.00015
Fe2 -0.00020 -0.00007 -0.00003
Fe3 -0.00052 -0.00040 -0.00016
Fe4 0.05066 0.00154 0.00025
Fe5 0.00016 0.00024 -0.00008
Fe6 0.00818 0.00019 0.00040
Se1 0.00006 -0.00010 0.00009
Se2 -0.06710 -0.00237 0.00046
Se3 -0.00040 -0.00008 0.00016
Se4 0.00148 0.00001 0.00034
Se5 0.00002 -0.00016 0.00017
Se6 -0.00030 -0.00014 -0.00077
Se7 0.00018 0.00000 -0.00017
Se8 0.00174 0.00005 -0.00048
Se9 0.00005 -0.00002 0.00004
Se10 0.00032 0.00035 0.00016
Se11 -0.00064 -0.00050 0.00032
Se12 -0.00033 0.00024 0.00021
Se13 -0.00013 0.00011 -0.00008
Se14 0.00043 -0.00014 -0.00046
Se15 0.00002 0.00034 -0.00014
Se16 -0.00008 -0.00024 -0.00001
Se17 0.00144 0.00001 0.00034
Se18 0.00074 0.00000 -0.00033
Se19 -0.00016 -0.00004 -0.00008
Se20 0.00027 0.00025 -0.00029
Se21 0.00030 -0.00006 -0.00001
Se22 0.00408 0.00017 0.00010
Se23 0.00002 0.00015 0.00004
Se24 0.00012 -0.00005 0.00004

Se2 moved by -0.01500 -0.00005 -0.00003; energy -165088.003883
F1 0.00001 -0.00010 0.00009
F2 -0.00019 0.00000 -0.00036
Si1 -0.00014 0.00001 -0.00010
Si2 0.00073 0.00031 -0.00040
Si3 0.00005 -0.00021 0.00033
Si4 0.00036 0.00006 -0.00042
Si5 -0.00027 0.00021 -0.00006
Si6 0.00027 0.00010 0.00078
Si7 -0.00016 0.00003 0.00016
Si8 -0.00007 0.00046 -0.00011
Fe1 -0.00037 -0.00017 -0.00022
Fe2 -0.00009 -0.00004 0.00004
Fe3 -0.00021 -0.00078 -0.00014
Fe4 -0.05049 0.00080 -0.00033
Fe5 -0.00036 -0.00010 -0.00032
Fe6 -0.00827 -0.00024 -0.00019
Se1 0.00005 -0.00007 0.00009
Se2 0.06728 -0.00021 0.00060
Se3 0.00017 0.00001 0.00018
Se4 -0.00221 0.00006 0.00049
Se5 -0.00031 0.00007 0.00021
Se6 0.00003 0.00001 -0.00083
Se7 0.00020 0.00000 -0.00018
Se8 -0.00158 -0.00006 0.00065
Se9 0.00001 -0.00001 0.00005
Se10 0.00031 0.00032 0.00037
Se11 -0.00018 -0.00005 0.00023
Se12 -0.00033 0.00023 0.00024
Se13 -0.00008 0.00009 -0.00006
Se14 0.00043 -0.00012 -0.00045
Se15 0.00057 -0.00019 0.00023
Se16 0.00003 -0.00022 0.00001
Se17 -0.00032 -0.00022 0.00034
Se18 -0.00078 0.00006 -0.00010
Se19 -0.00017 -0.00004 -0.00008
Se20 -0.00024 0.00018 -0.00034
Se21 0.00030 -0.00004 0.00002
Se22 -0.00409 -0.00006 -0.00053
Se23 0.00002 0.00004 0.00002
Se24 0.00011 -0.00006 0.00007

Se2 moved by 0.00012 0.01500 -0.00009; energy -165088.003503
F1 0.00006 0.00123 0.00009
F2 -0.00003 -0.00138 -0.00123
Si1 -0.00015 0.00012 0.00021
Si2 0.00053 0.00631 0.00165
Si3 0.00005 -0.00025 0.00032
Si4 -0.00001 0.00009 -0.00024
Si5 -0.00027 0.00054 0.00058
Si6 0.00017 0.00015 0.00129
Si7 -0.00016 -0.00001 0.00015
Si8 0.00011 0.00019 -0.00010
Fe1 -0.00035 -0.00036 -0.00006
Fe2 -0.00015 -0.00008 -0.00016
Fe3 -0.00029 -0.00017 -0.00097
Fe4 0.00074 0.06451 -0.02405
Fe5 -0.00004 -0.00004 -0.00040
Fe6 -0.00013 0.03395 0.03275
Se1 0.00005 -0.00016 0.00008
Se2 -0.00114 -0.12106 -0.00765
Se3 -0.00006 0.00011 0.00021
Se4 -0.00034 -0.00236 0.00064
Se5 -0.00020 -0.00049 0.00020
Se6 -0.00028 0.00140 0.00000
Se7 0.00020 0.00000 -0.00020
Se8 0.00023 -0.00048 -0.00169
Se9 0.00004 -0.00005 -0.00008
Se10 0.00028 0.00003 -0.00010
Se11 -0.00035 -0.00013 0.00033
Se12 -0.00032 0.00024 -0.00001
Se13 -0.00012 0.00002 -0.00015
Se14 0.00043 -0.00026 -0.00056
Se15 0.00067 -0.00035 0.00083
Se16 -0.00001 -0.00018 0.00006
Se17 0.00039 -0.00008 0.00008
Se18 -0.00004 0.00773 -0.00863
Se19 -0.00017 -0.00003 -0.00010
Se20 0.00015 -0.00045 0.00033
Se21 0.00030 -0.00020 -0.00017
Se22 0.00011 0.01171 0.00673
Se23 0.00002 0.00026 0.00004
Se24 0.00012 -0.00002 -0.00004

Se2 moved by -0.00012 -0.01500 0.00009; energy -165088.003477
F1 0.00003 -0.00140 0.00004
F2 -0.00006 0.00135 0.00036
Si1 -0.00014 -0.00005 -0.00031
Si2 0.00055 -0.00538 -0.00214
Si3 0.00005 -0.00018 0.00033
Si4 -0.00015 0.00011 -0.00040
Si5 -0.00027 -0.00008 -0.00060
Si6 0.00019 -0.00019 0.00022
Si7 -0.00016 0.00006 0.00016
Si8 0.00014 0.00059 -0.00032
Fe1 -0.00028 0.00010 -0.00033
Fe2 -0.00014 -0.00002 0.00018
Fe3 -0.00044 -0.00102 0.00066
Fe4 -0.00049 -0.06288 0.02390
Fe5 -0.00015 0.00020 0.00003
Fe6 0.00005 -0.03315 -0.03067
Se1 0.00005 -0.00002 0.00010
Se2 0.00122 0.11815 0.00725
Se3 -0.00015 -0.00018 0.00013
Se4 -0.00040 0.00237 0.00027
Se5 -0.00010 0.00041 0.00019
Se6 0.00001 -0.00162 -0.00166
Se7 0.00019 0.00000 -0.00016
Se8 -0.00007 0.00040 0.00176
Se9 0.00003 0.00002 0.00017
Se10 0.00036 0.00067 0.00065
Se11 -0.00045 -0.00040 0.00021
Se12 -0.00033 0.00023 0.00045
Se13 -0.00009 0.00019 0.00000
Se14 0.00043 0.00000 -0.00035
Se15 -0.00010 0.00052 -0.00072
Se16 -0.00004 -0.00029 -0.00007
Se17 0.00067 -0.00014 0.00060
Se18 0.00001 -0.00757 0.00768
Se19 -0.00017 -0.00005 -0.00005
Se20 -0.00012 0.00086 -0.00099
Se21 0.00030 0.00009 0.00018
Se22 -0.00010 -0.01150 -0.00691
Se23 0.00001 -0.00008 0.00001
Se24 0.00011 -0.00010 0.00016

Se2 moved by 0.00005 0.00336 0.01462; energy -165088.003775
F1 0.00004 0.00000 -0.00037
F2 -0.00004 -0.00137 -0.00167
Si1 -0.00015 0.00016 0.00049
Si2 0.00053 0.00775 0.00528
Si3 0.00004 -0.00043 0.00002
Si4 0.00036 0.00281 0.00137
Si5 -0.00027 0.00066 0.00088
Si6 0.00017 0.00159 0.00335
Si7 -0.00016 -0.00033 -0.00035
Si8 -0.00011 -0.00253 -0.00176
Fe1 -0.00032 -0.00091 0.00003
Fe2 -0.00010 -0.00011 -0.00051
Fe3 -0.00023 -0.00144 -0.00166
Fe4 0.00027 -0.01002 0.01421
Fe5 0.00014 -0.00143 -0.00224
Fe6 0.00008 0.03981 0.05130
Se1 0.00005 -0.00017 0.00035
Se2 -0.00014 -0.03575 -0.08792
Se3 0.00020 -0.00044 -0.00005
Se4 -0.00039 -0.00263 0.00706
Se5 -0.00040 -0.00172 -0.00089
Se6 -0.00025 0.00196 -0.00197
Se7 0.00020 0.00003 -0.00008
Se8 -0.00020 0.00555 0.00699
Se9 0.00004 -0.00005 -0.00015
Se10 -0.00002 0.00001 0.00105
Se11 -0.00013 -0.00126 0.00110
Se12 -0.00032 0.00036 -0.00007
Se13 -0.00014 -0.00028 -0.00081
Se14 0.00043 -0.00038 -0.00054
Se15 0.00037 0.00020 0.00158
Se16 0.00003 0.00060 0.00064
Se17 -0.00026 0.00102 0.00123
Se18 0.00005 -0.00892 0.00012
Se19 -0.00018 0.00007 -0.00010
Se20 0.00012 0.00031 0.00023
Se21 0.00030 -0.00012 -0.00024
Se22 0.00016 0.00542 0.00375
Se23 0.00008 0.00180 0.00033
Se24 0.00012 0.00018 0.00001

Se2 moved by -0.00005 -0.00336 -0.01462; energy -165088.003630
F1 0.00005 -0.00021 0.00047
F2 -0.00006 0.00141 0.00078
Si1 -0.00014 -0.00007 -0.00052
Si2 0.00055 -0.00707 -0.00586
Si3 0.00005 -0.00002 0.00060
Si4 -0.00055 -0.00235 -0.00185
Si5 -0.00027 -0.00017 -0.00085
Si6 0.00019 -0.00151 -0.00167
Si7 -0.00017 0.00035 0.00062
Si8 0.00036 0.00304 0.00118
Fe1 -0.00030 0.00058 -0.00034
Fe2 -0.00019 -0.00001 0.00048
Fe3 -0.00051 0.00023 0.00125
Fe4 -0.00011 0.00938 -0.01240
Fe5 -0.00034 0.00147 0.00173
Fe6 -0.00018 -0.03695 -0.04767
Se1 0.00006 -0.00003 -0.00016
Se2 0.00032 0.03339 0.08381
Se3 -0.00042 0.00032 0.00037
Se4 -0.00033 0.00268 -0.00637
Se5 0.00008 0.00151 0.00119
Se6 -0.00001 -0.00211 0.00017
Se7 0.00018 -0.00002 -0.00027
Se8 0.00035 -0.00555 -0.00645
Se9 0.00002 0.00001 0.00022
Se10 0.00064 0.00066 -0.00050
Se11 -0.00068 0.00061 -0.00051
Se12 -0.00033 0.00012 0.00049
Se13 -0.00007 0.00047 0.00061
Se14 0.00044 0.00011 -0.00037
Se15 0.00004 0.00003 -0.00142
Se16 -0.00009 -0.00100 -0.00059
Se17 0.00135 -0.00114 -0.00046
Se18 -0.00009 0.00898 -0.00053
Se19 -0.00016 -0.00015 -0.00006
Se20 -0.00008 0.00011 -0.00083
Se21 0.00030 0.00001 0.00024
Se22 0.00003 -0.00535 -0.00435
Se23 -0.00004 -0.00148 -0.00026
Se24 0.00011 -0.00028 0.00009

Se3 moved by 0.01500 0.00005 0.00003; energy -165088.003393
F1 0.00004 -0.00015 0.00003
F2 -0.00004 0.00001 -0.00041
Si1 -0.00014 0.00004 0.00000
Si2 0.00052 0.00038 -0.00028
Si3 -0.00020 -0.00017 0.00028
Si4 0.11667 0.00190 -0.00240
Si5 -0.00033 0.00027 0.00003
Si6 0.00019 0.00020 0.00101
Si7 -0.00025 0.00001 0.00016
Si8 0.00090 0.00043 -0.00005
Fe1 -0.00023 -0.00016 -0.00011
Fe2 0.00118 0.00027 -0.00016
Fe3 -0.00032 -0.00075 -0.00058
Fe4 0.00021 -0.00044 0.00046
Fe5 -0.00149 -0.00009 -0.00012
Fe6 0.00018 0.00028 -0.00017
Se1 0.00005 -0.00010 0.00007
Se2 -0.00017 0.00014 0.00002
Se3 -0.13338 -0.00124 0.00288
Se4 -0.00039 0.00001 0.00052
Se5 0.00534 0.00005 -0.00013
Se6 -0.00015 0.00009 -0.00116
Se7 0.00162 0.00013 -0.00031
Se8 -0.00003 -0.00028 -0.00021
Se9 0.00004 -0.00002 0.00002
Se10 0.00021 0.00028 0.00036
Se11 0.01065 0.00026 0.00001
Se12 -0.00021 0.00023 0.00021
Se13 -0.00011 0.00007 -0.00014
Se14 0.00054 -0.00016 -0.00047
Se15 0.00009 0.00012 0.00037
Se16 0.00071 -0.00017 0.00009
Se17 -0.00257 -0.00051 0.00025
Se18 0.00001 0.00011 -0.00030
Se19 0.00014 -0.00010 -0.00012
Se20 0.00060 0.00004 -0.00003
Se21 0.00027 -0.00006 0.00000
Se22 -0.00043 -0.00035 0.00036
Se23 0.00015 -0.00048 -0.00003
Se24 0.00015 -0.00007 0.00003

Se3 moved by -0.01500 -0.00005 -0.00003; energy -165088.003385
F1 0.00005 -0.00002 0.00010
F2 -0.00005 -0.00002 -0.00043
Si1 -0.00015 0.00003 -0.00011
Si2 0.00057 0.00042 -0.00027
Si3 0.00030 -0.00030 0.00032
Si4 -0.11712 0.00161 -0.00418
Si5 -0.00020 0.00019 -0.00006
Si6 0.00016 -0.00019 0.00054
Si7 -0.00007 0.00002 0.00011
Si8 -0.00054 0.00028 -0.00041
Fe1 -0.00041 -0.00008 -0.00025
Fe2 -0.00149 -0.00038 0.00014
Fe3 -0.00044 -0.00040 0.00027
Fe4 -0.00007 -0.00019 0.00095
Fe5 0.00123 0.00023 -0.00028
Fe6 -0.00030 -0.00016 0.00063
Se1 0.00006 -0.00009 0.00013
Se2 0.00040 0.00004 -0.00060
Se3 0.13302 -0.00212 0.00349
Se4 -0.00033 0.00004 0.00041
Se5 -0.00553 0.00001 0.00050
Se6 -0.00012 -0.00023 -0.00046
Se7 -0.00124 -0.00016 0.00001
Se8 0.00018 0.00029 0.00029
Se9 0.00002 -0.00001 0.00007
Se10 0.00046 0.00037 0.00017
Se11 -0.01165 -0.00093 0.00051
Se12 -0.00044 0.00025 0.00023
Se13 -0.00010 0.00014 -0.00002
Se14 0.00033 -0.00009 -0.00042
Se15 0.00051 0.00003 -0.00028
Se16 -0.00079 -0.00029 -0.00010
Se17 0.00406 0.00033 0.00040
Se18 -0.00005 -0.00001 -0.00030
Se19 -0.00047 0.00002 -0.00002
Se20 -0.00059 0.00036 -0.00059
Se21 0.00032 -0.00005 0.00001
Se22 0.00053 0.00038 -0.00075
Se23 -0.00013 0.00070 0.00014
Se24 0.00008 -0.00003 0.00010

Se3 moved by 0.00012 0.01500 -0.00009; energy -165088.003868
F1 0.00004 -0.00012 -0.00006
F2 -0.00004 0.00003 -0.00046
Si1 -0.00014 0.00010 0.00008
Si2 0.00053 0.00019 -0.00038
Si3 0.00003 -0.00135 -0.00072
Si4 0.00104 0.04749 -0.06164
Si5 -0.00027 -0.00020 0.00025
Si6 0.00018 0.00017 0.00113
Si7 -0.00015 0.00014 0.00042
Si8 -0.00020 -0.00260 0.00013
Fe1 -0.00037 0.00003 -0.00011
Fe2 0.00032 -0.00455 -0.00596
Fe3 -0.00035 -0.00018 0.00012
Fe4 0.00010 -0.00027 0.00081
Fe5 -0.00009 -0.00070 0.00397
Fe6 0.00002 0.00005 0.00077
Se1 0.00005 -0.00016 0.00010
Se2 0.00004 0.00023 -0.00071
Se3 -0.00065 -0.07111 0.06551
Se4 -0.00038 0.00002 0.00044
Se5 -0.00025 -0.00262 0.01069
Se6 -0.00020 -0.00032 -0.00092
Se7 0.00033 0.00152 -0.00043
Se8 0.00015 0.00072 -0.00050
Se9 0.00003 -0.00004 0.00000
Se10 0.00032 0.00122 -0.00027
Se11 -0.00010 0.01916 -0.01454
Se12 -0.00032 0.00063 0.00055
Se13 -0.00010 0.00006 -0.00023
Se14 0.00044 0.00023 -0.00007
Se15 0.00042 -0.00047 -0.00045
Se16 -0.00001 0.00173 -0.00004
Se17 0.00026 0.00138 0.00038
Se18 -0.00001 0.00022 -0.00014
Se19 -0.00025 0.00010 -0.00045
Se20 -0.00006 -0.00103 0.00118
Se21 0.00030 0.00008 -0.00019
Se22 -0.00029 0.00015 -0.00053
Se23 -0.00049 0.01017 0.00235
Se24 0.00011 -0.00010 -0.00008

Se3 moved by -0.00012 -0.01500 0.00009; energy -165088.003825
F1 0.00005 -0.00006 0.00018
F2 -0.00005 -0.00004 -0.00039
Si1 -0.00014 -0.00002 -0.00017
Si2 0.00055 0.00060 -0.00018
Si3 0.00006 0.00091 0.00131
Si4 -0.00113 -0.04827 0.06056
Si5 -0.00027 0.00067 -0.00025
Si6 0.00017 -0.00015 0.00046
Si7 -0.00018 -0.00010 -0.00012
Si8 0.00045 0.00319 -0.00070
Fe1 -0.00027 -0.00027 -0.00024
Fe2 -0.00061 0.00440 0.00600
Fe3 -0.00037 -0.00096 -0.00041
Fe4 0.00006 -0.00034 0.00061
Fe5 -0.00010 0.00092 -0.00438
Fe6 -0.00010 0.00010 -0.00030
Se1 0.00006 -0.00003 0.00009
Se2 0.00013 -0.00005 0.00013
Se3 0.00036 0.07208 -0.06460
Se4 -0.00036 0.00003 0.00049
Se5 -0.00005 0.00256 -0.01023
Se6 -0.00008 0.00017 -0.00072
Se7 0.00005 -0.00157 0.00014
Se8 0.00001 -0.00074 0.00059
Se9 0.00003 0.00001 0.00009
Se10 0.00031 -0.00052 0.00075
Se11 -0.00068 -0.01947 0.01490
Se12 -0.00033 -0.00016 -0.00011
Se13 -0.00011 0.00014 0.00006
Se14 0.00043 -0.00050 -0.00083
Se15 0.00017 0.00060 0.00052
Se16 -0.00004 -0.00218 0.00009
Se17 0.00079 -0.00161 0.00041
Se18 -0.00002 -0.00010 -0.00044
Se19 -0.00009 -0.00016 0.00029
Se20 0.00010 0.00144 -0.00176
Se21 0.00030 -0.00018 0.00020
Se22 0.00027 -0.00014 0.00013
Se23 0.00053 -0.01015 -0.00236
Se24 0.00012 -0.00002 0.00019

Se3 moved by 0.00005 0.00336 0.01462; energy -165088.003513
F1 0.00004 -0.00008 0.00012
F2 -0.00004 -0.00004 -0.00026
Si1 -0.00015 0.00033 -0.00006
Si2 0.00054 0.00023 -0.00064
Si3 0.00009 -0.00161 -0.00127
Si4 0.00083 -0.05127 0.11142
Si5 -0.00026 0.00045 0.00039
Si6 0.00018 -0.00004 0.00059
Si7 -0.00013 -0.00076 -0.00221
Si8 0.00006 0.00088 -0.00098
Fe1 -0.00035 -0.00011 -0.00040
Fe2 0.00040 -0.00414 0.00160
Fe3 -0.00035 -0.00084 -0.00020
Fe4 0.00009 -0.00025 0.00070
Fe5 -0.00007 0.00039 0.00015
Fe6 0.00001 0.00015 0.00075
Se1 0.00004 -0.00025 0.00077
Se2 0.00007 0.00016 -0.00058
Se3 -0.00060 0.04573 -0.13210
Se4 -0.00037 0.00008 0.00051
Se5 -0.00056 0.00246 0.02130
Se6 -0.00019 -0.00021 -0.00061
Se7 0.00003 0.00014 0.00070
Se8 0.00016 0.00058 -0.00044
Se9 0.00003 -0.00002 0.00017
Se10 0.00033 0.00139 0.00036
Se11 -0.00020 0.00222 -0.00392
Se12 -0.00032 0.00106 0.00018
Se13 -0.00011 0.00012 0.00001
Se14 0.00040 -0.00025 0.00027
Se15 0.00040 -0.00015 -0.00022
Se16 0.00002 -0.00035 0.00013
Se17 0.00036 -0.00077 -0.00005
Se18 -0.00002 0.00018 -0.00009
Se19 -0.00027 -0.00061 0.00058
Se20 0.00005 -0.00050 0.00070
Se21 0.00030 -0.00006 0.00018
Se22 -0.00017 0.00014 -0.00054
Se23 -0.00038 0.00492 0.00223
Se24 0.00011 0.00074 0.00073

Se3 moved by -0.00005 -0.00336 -0.01462; energy -165088.003478
F1 0.00005 -0.00009 0.00001
F2 -0.00005 0.00002 -0.00058
Si1 -0.00014 -0.00025 -0.00004
Si2 0.00054 0.00058 0.00009
Si3 0.00000 0.00111 0.00185
Si4 -0.00106 0.05362 -0.11259
Si5 -0.00028 0.00000 -0.00040
Si6 0.00017 0.00005 0.00096
Si7 -0.00020 0.00079 0.00248
Si8 0.00019 -0.00019 0.00050
Fe1 -0.00029 -0.00013 0.00004
Fe2 -0.00069 0.00391 -0.00172
Fe3 -0.00038 -0.00031 -0.00011
Fe4 0.00007 -0.00037 0.00070
Fe5 -0.00012 -0.00021 -0.00060
Fe6 -0.00009 -0.00001 -0.00032
Se1 0.00007 0.00007 -0.00058
Se2 0.00011 0.00002 0.00004
Se3 0.00046 -0.04751 0.13335
Se4 -0.00036 -0.00002 0.00042
Se5 0.00027 -0.00259 -0.02137
Se6 -0.00009 0.00007 -0.00101
Se7 0.00036 -0.00012 -0.00100
Se8 0.00000 -0.00060 0.00054
Se9 0.00003 -0.00001 -0.00008
Se10 0.00030 -0.00072 0.00016
Se11 -0.00059 -0.00302 0.00463
Se12 -0.00033 -0.00057 0.00027
Se13 -0.00011 0.00009 -0.00016
Se14 0.00047 0.00000 -0.00115
Se15 0.00019 0.00029 0.00031
Se16 -0.00008 -0.00011 -0.00013
Se17 0.00070 0.00057 0.00080
Se18 -0.00002 -0.00008 -0.00051
Se19 -0.00006 0.00052 -0.00072
Se20 -0.00003 0.00094 -0.00131
Se21 0.00029 -0.00004 -0.00017
Se22 0.00016 -0.00012 0.00016
Se23 0.00042 -0.00471 -0.00217
Se24 0.00012 -0.00084 -0.00060

Se4 moved by 0.01500 0.00005 0.00003; energy -165088.003278
F1 -0.00005 -0.00008 0.00008
F2 0.01272 0.00032 -0.00041
Si1 -0.00065 0.00006 0.00007
Si2 0.12213 0.00492 -0.00060
Si3 0.00005 -0.00022 0.00032
Si4 -0.00013 0.00015 -0.00028
Si5 -0.00026 0.00025 0.00002
Si6 0.00031 0.00003 0.00072
Si7 -0.00014 0.00000 0.00015
Si8 0.00014 0.00034 -0.00025
Fe1 -0.00044 -0.00008 -0.00018
Fe2 -0.00015 -0.00006 0.00000
Fe3 -0.00044 -0.00058 -0.00018
Fe4 0.00144 -0.00027 0.00078
Fe5 -0.00009 0.00008 -0.00019
Fe6 0.00072 0.00006 0.00020
Se1 0.00018 -0.00008 0.00009
Se2 0.00193 0.00011 -0.00026
Se3 -0.00013 -0.00005 0.00017
Se4 -0.14757 -0.00524 0.00052
Se5 -0.00013 -0.00007 0.00017
Se6 0.00107 0.00013 -0.00093
Se7 0.00019 0.00000 -0.00018
Se8 0.00016 0.00000 0.00003
Se9 0.00201 0.00008 0.00032
Se10 0.00032 0.00031 0.00026
Se11 -0.00042 -0.00031 0.00028
Se12 -0.00033 0.00024 0.00021
Se13 -0.00031 0.00003 -0.00008
Se14 0.00043 -0.00014 -0.00046
Se15 0.00022 0.00014 0.00016
Se16 -0.00004 -0.00022 0.00000
Se17 0.00061 -0.00008 0.00035
Se18 0.00614 0.00001 -0.00039
Se19 -0.00013 -0.00004 -0.00008
Se20 0.00004 0.00021 -0.00033
Se21 0.00027 -0.00004 -0.00001
Se22 0.00002 0.00002 -0.00022
Se23 0.00001 0.00012 0.00003
Se24 0.00030 -0.00005 0.00008

Se4 moved by -0.01500 -0.00005 -0.00003; energy -165088.003291
F1 0.00014 -0.00009 0.00004
F2 -0.01281 -0.00008 -0.00048
Si1 0.00036 0.00003 -0.00014
Si2 -0.12105 0.00321 -0.00069
Si3 0.00005 -0.00022 0.00032
Si4 -0.00003 0.00011 -0.00032
Si5 -0.00027 0.00023 -0.00001
Si6 0.00004 -0.00003 0.00084
Si7 -0.00019 0.00004 0.00015
Si8 0.00011 0.00038 -0.00020
Fe1 -0.00020 -0.00017 -0.00022
Fe2 -0.00014 -0.00005 0.00000
Fe3 -0.00028 -0.00058 -0.00014
Fe4 -0.00128 -0.00034 0.00069
Fe5 -0.00010 0.00005 -0.00021
Fe6 -0.00080 0.00003 0.00018
Se1 -0.00007 -0.00012 0.00009
Se2 -0.00176 0.00009 -0.00019
Se3 -0.00007 -0.00003 0.00017
Se4 0.14683 -0.00221 0.00134
Se5 -0.00017 -0.00004 0.00019
Se6 -0.00134 -0.00033 -0.00064
Se7 0.00019 0.00000 -0.00018
Se8 0.00001 0.00001 0.00006
Se9 -0.00193 -0.00014 -0.00029
Se10 0.00030 0.00034 0.00028
Se11 -0.00037 -0.00025 0.00027
Se12 -0.00033 0.00024 0.00022
Se13 0.00010 0.00018 -0.00007
Se14 0.00044 -0.00012 -0.00045
Se15 0.00037 0.00002 -0.00005
Se16 -0.00002 -0.00023 0.00000
Se17 0.00043 -0.00011 0.00034
Se18 -0.00617 0.00008 -0.00043
Se19 -0.00021 -0.00004 -0.00008
Se20 -0.00001 0.00021 -0.00029
Se21 0.00033 -0.00007 0.00001
Se22 -0.00004 -0.00001 -0.00015
Se23 0.00002 0.00010 0.00003
Se24 -0.00007 -0.00006 0.00000

Se4 moved by 0.00012 0.01500 -0.00009; energy -165088.002888
F1 0.00004 0.00063 -0.00018
F2 0.00020 0.00423 -0.00686
Si1 -0.00016 -0.00165 -0.00237
Si2 0.00205 0.17677 -0.01806
Si3 0.00004 -0.00009 0.00037
Si4 -0.00010 0.00007 -0.00043
Si5 -0.00027 0.00035 0.00006
Si6 0.00020 -0.00017 0.00125
Si7 -0.00016 -0.00018 0.00018
Si8 0.00014 0.00054 -0.00031
Fe1 -0.00040 -0.00014 0.00000
Fe2 -0.00015 -0.00010 -0.00007
Fe3 -0.00033 -0.00049 -0.00010
Fe4 0.00010 0.00732 0.00111
Fe5 -0.00011 0.00014 -0.00014
Fe6 0.00000 0.00122 0.00100
Se1 0.00006 0.00102 0.00085
Se2 0.00009 -0.00228 -0.00252
Se3 -0.00012 -0.00004 0.00022
Se4 -0.00247 -0.19915 0.01471
Se5 -0.00014 0.00005 0.00027
Se6 0.00007 0.00089 -0.00148
Se7 0.00019 -0.00003 -0.00018
Se8 0.00012 -0.00017 0.00005
Se9 0.00015 0.00067 0.00035
Se10 0.00032 0.00024 0.00026
Se11 -0.00041 -0.00029 0.00028
Se12 -0.00033 -0.00003 0.00029
Se13 -0.00014 0.00092 -0.00001
Se14 0.00045 0.00001 -0.00054
Se15 0.00053 0.00031 0.00041
Se16 -0.00003 -0.00028 0.00006
Se17 0.00057 -0.00011 0.00041
Se18 -0.00006 0.00911 0.00931
Se19 -0.00016 0.00009 0.00005
Se20 0.00001 0.00022 -0.00035
Se21 0.00030 -0.00013 -0.00007
Se22 -0.00022 0.00032 0.00045
Se23 0.00002 -0.00002 0.00007
Se24 0.00012 0.00022 0.00167

Se4 moved by -0.00012 -0.01500 0.00009; energy -165088.002927
F1 0.00005 -0.00082 0.00031
F2 -0.00027 -0.00424 0.00582
Si1 -0.00013 0.00174 0.00228
Si2 -0.00080 -0.17247 0.01682
Si3 0.00005 -0.00034 0.00028
Si4 -0.00005 0.00015 -0.00019
Si5 -0.00027 0.00010 -0.00011
Si6 0.00015 0.00016 0.00031
Si7 -0.00017 0.00023 0.00012
Si8 0.00011 0.00022 -0.00012
Fe1 -0.00024 -0.00012 -0.00037
Fe2 -0.00014 -0.00001 0.00008
Fe3 -0.00040 -0.00067 -0.00021
Fe4 0.00007 -0.00789 0.00045
Fe5 -0.00008 0.00001 -0.00025
Fe6 -0.00008 -0.00108 -0.00058
Se1 0.00004 -0.00121 -0.00067
Se2 0.00008 0.00248 0.00192
Se3 -0.00009 -0.00003 0.00012
Se4 0.00155 0.19556 -0.01321
Se5 -0.00016 -0.00015 0.00011
Se6 -0.00035 -0.00107 -0.00012
Se7 0.00019 0.00004 -0.00017
Se8 0.00004 0.00015 0.00003
Se9 -0.00009 -0.00072 -0.00022
Se10 0.00030 0.00041 0.00027
Se11 -0.00038 -0.00025 0.00027
Se12 -0.00032 0.00049 0.00016
Se13 -0.00006 -0.00076 -0.00016
Se14 0.00042 -0.00027 -0.00037
Se15 0.00005 -0.00016 -0.00032
Se16 -0.00003 -0.00018 -0.00006
Se17 0.00047 -0.00010 0.00027
Se18 0.00003 -0.00882 -0.00969
Se19 -0.00017 -0.00017 -0.00020
Se20 0.00002 0.00020 -0.00027
Se21 0.00029 0.00004 0.00009
Se22 0.00021 -0.00032 -0.00083
Se23 0.00001 0.00022 -0.00001
Se24 0.00011 -0.00034 -0.00157

Se4 moved by 0.00005 0.00336 0.01462; energy -165088.004078
F1 0.00005 0.00072 0.00007
F2 0.00006 -0.01999 0.00375
Si1 -0.00021 -0.00101 -0.00229
Si2 0.00120 0.03591 0.02300
Si3 0.00004 0.00022 0.00024
Si4 0.00000 0.00020 -0.00043
Si5 -0.00027 -0.00003 -0.00162
Si6 0.00020 -0.00010 0.00021
Si7 -0.00015 -0.00001 0.00003
Si8 0.00009 0.00043 -0.00041
Fe1 -0.00040 -0.00064 0.00102
Fe2 -0.00014 -0.00015 -0.00010
Fe3 -0.00031 -0.00073 -0.00014
Fe4 0.00018 -0.00183 -0.00597
Fe5 -0.00005 0.00013 -0.00019
Fe6 -0.00003 0.00007 0.00066
Se1 0.00008 0.00123 0.00104
Se2 0.00000 -0.00024 0.00598
Se3 -0.00006 -0.00006 0.00024
Se4 -0.00141 -0.03018 -0.03386
Se5 -0.00016 0.00011 0.00024
Se6 -0.00017 0.00047 -0.00161
Se7 0.00019 -0.00007 -0.00001
Se8 0.00004 0.00032 -0.00006
Se9 0.00042 0.00039 0.00269
Se10 0.00031 0.00041 0.00011
Se11 -0.00035 -0.00034 0.00033
Se12 -0.00033 -0.00017 0.00076
Se13 -0.00012 0.00031 0.00015
Se14 0.00044 0.00020 -0.00056
Se15 0.00029 0.00002 0.00045
Se16 -0.00003 -0.00024 0.00012
Se17 0.00041 -0.00005 0.00045
Se18 -0.00009 0.01359 0.00248
Se19 -0.00016 0.00004 0.00008
Se20 0.00002 0.00031 -0.00031
Se21 0.00028 0.00008 0.00062
Se22 0.00001 0.00065 0.00119
Se23 0.00002 0.00004 0.00010
Se24 0.00013 0.00000 0.00153

Se4 moved by -0.00005 -0.00336 -0.01462; energy -165088.004093
F1 0.00004 -0.00090 0.00005
F2 -0.00016 0.02007 -0.00461
Si1 -0.00008 0.00104 0.00215
Si2 -0.00011 -0.03649 -0.02373
Si3 0.00005 -0.00065 0.00041
Si4 -0.00015 0.00003 -0.00019
Si5 -0.00027 0.00049 0.00159
Si6 0.00015 0.00013 0.00136
Si7 -0.00017 0.00005 0.00027
Si8 0.00016 0.00031 -0.00003
Fe1 -0.00024 0.00039 -0.00141
Fe2 -0.00014 0.00004 0.00011
Fe3 -0.00041 -0.00043 -0.00018
Fe4 -0.00001 0.00121 0.00736
Fe5 -0.00014 0.00001 -0.00020
Fe6 -0.00005 0.00004 -0.00024
Se1 0.00003 -0.00141 -0.00085
Se2 0.00017 0.00039 -0.00637
Se3 -0.00015 -0.00001 0.00011
Se4 0.00069 0.03140 0.03492
Se5 -0.00014 -0.00021 0.00014
Se6 -0.00011 -0.00064 0.00002
Se7 0.00019 0.00007 -0.00034
Se8 0.00012 -0.00033 0.00016
Se9 -0.00037 -0.00041 -0.00266
Se10 0.00031 0.00025 0.00043
Se11 -0.00044 -0.00021 0.00022
Se12 -0.00032 0.00064 -0.00031
Se13 -0.00009 -0.00011 -0.00031
Se14 0.00042 -0.00046 -0.00035
Se15 0.00030 0.00013 -0.00036
Se16 -0.00003 -0.00022 -0.00012
Se17 0.00064 -0.00015 0.00023
Se18 0.00006 -0.01329 -0.00311
Se19 -0.00017 -0.00011 -0.00024
Se20 0.00001 0.00011 -0.00031
Se21 0.00031 -0.00018 -0.00061
Se22 -0.00003 -0.00061 -0.00155
Se23 0.00001 0.00016 -0.00004
Se24 0.00010 -0.00011 -0.00141

Se5 moved by 0.01500 0.00005 0.00003; energy -165088.004007
F1 0.00005 -0.00009 0.00006
F2 -0.00005 0.00000 -0.00043
Si1 -0.00015 0.00005 -0.00005
Si2 0.00057 0.00035 -0.00032
Si3 0.00001 -0.00029 0.00022
Si4 0.01091 -0.00064 0.00052
Si5 -0.00028 0.00023 0.00000
Si6 0.00015 -0.00001 0.00078
Si7 -0.00019 0.00002 0.00012
Si8 0.00040 0.00106 -0.00040
Fe1 -0.00044 -0.00019 -0.00024
Fe2 0.03634 -0.00786 0.00312
Fe3 -0.00101 -0.00079 0.00011
Fe4 -0.00003 -0.00029 0.00082
Fe5 -0.00058 0.00044 -0.00026
Fe6 -0.00037 0.00011 0.00035
Se1 0.00006 -0.00010 0.00010
Se2 0.00026 0.00003 -0.00053
Se3 0.00530 -0.00018 -0.00011
Se4 -0.00034 0.00004 0.00045
Se5 -0.05063 0.00764 -0.00270
Se6 -0.00012 -0.00007 -0.00082
Se7 0.00036 0.00005 -0.00018
Se8 0.00076 0.00030 -0.00016
Se9 0.00003 -0.00002 0.00005
Se10 0.00031 0.00037 0.00035
Se11 -0.00413 -0.00129 0.00015
Se12 -0.00030 0.00027 0.00024
Se13 -0.00011 0.00011 -0.00007
Se14 0.00045 -0.00012 -0.00039
Se15 0.00044 0.00005 0.00003
Se16 -0.00080 -0.00039 -0.00006
Se17 0.00205 -0.00003 0.00017
Se18 -0.00004 0.00005 -0.00023
Se19 -0.00009 -0.00005 -0.00007
Se20 0.00112 0.00019 -0.00092
Se21 0.00030 -0.00005 0.00001
Se22 0.00114 0.00019 -0.00035
Se23 -0.00148 0.00099 0.00057
Se24 0.00013 -0.00005 0.00006

Se5 moved by -0.01500 -0.00005 -0.00003; energy -165088.004013
F1 0.00004 -0.00010 0.00005
F2 -0.00004 0.00000 -0.00042
Si1 -0.00014 0.00003 -0.00004
Si2 0.00051 0.00043 -0.00024
Si3 0.00009 -0.00016 0.00040
Si4 -0.01121 0.00047 -0.00185
Si5 -0.00025 0.00024 -0.00001
Si6 0.00020 0.00006 0.00084
Si7 -0.00013 0.00001 0.00016
Si8 -0.00009 -0.00021 -0.00008
Fe1 -0.00020 -0.00008 -0.00011
Fe2 -0.03649 0.00544 -0.00210
Fe3 0.00027 -0.00035 -0.00039
Fe4 0.00019 -0.00033 0.00060
Fe5 0.00036 -0.00028 -0.00010
Fe6 0.00027 0.00009 0.00007
Se1 0.00005 -0.00008 0.00009
Se2 -0.00007 0.00014 -0.00005
Se3 -0.00558 0.00008 0.00061
Se4 -0.00039 0.00001 0.00048
Se5 0.05029 -0.00507 0.00278
Se6 -0.00015 -0.00005 -0.00088
Se7 0.00002 -0.00004 -0.00017
Se8 -0.00060 -0.00031 0.00025
Se9 0.00003 -0.00002 0.00004
Se10 0.00033 0.00027 0.00018
Se11 0.00327 0.00066 0.00031
Se12 -0.00035 0.00021 0.00020
Se13 -0.00010 0.00009 -0.00010
Se14 0.00041 -0.00014 -0.00051
Se15 0.00013 0.00011 0.00009
Se16 0.00074 -0.00010 0.00007
Se17 -0.00085 -0.00018 0.00049
Se18 0.00001 0.00007 -0.00034
Se19 -0.00024 -0.00003 -0.00009
Se20 -0.00110 0.00021 0.00025
Se21 0.00030 -0.00005 0.00000
Se22 -0.00110 -0.00022 -0.00003
Se23 0.00146 -0.00075 -0.00053
Se24 0.00010 -0.00006 0.00006

Se5 moved by 0.00012 0.01500 -0.00009; energy -165088.003733
F1 0.00004 -0.00045 -0.00028
F2 -0.00004 0.00016 -0.00040
Si1 -0.00015 0.00034 0.00055
Si2 0.00053 -0.00061 -0.00103
Si3 0.00006 -0.00131 -0.00191
Si4 0.00003 0.02429 0.03563
Si5 -0.00027 0.00068 0.00068
Si6 0.00017 0.00097 0.00227
Si7 -0.00016 -0.00110 -0.00179
Si8 0.00012 0.00129 -0.00112
Fe1 -0.00038 -0.00059 0.00002
Fe2 -0.00575 0.03557 -0.01446
Fe3 -0.00032 0.00052 0.00068
Fe4 0.00016 -0.00027 0.00107
Fe5 -0.00001 -0.00081 0.00300
Fe6 -0.00008 0.00208 0.00117
Se1 0.00005 -0.00032 0.00096
Se2 -0.00002 -0.00038 -0.00186
Se3 -0.00003 -0.00279 0.00315
Se4 -0.00038 0.00013 0.00060
Se5 0.00605 -0.09046 -0.03209
Se6 -0.00016 0.00038 -0.00220
Se7 0.00016 0.00025 0.00059
Se8 0.00033 0.00256 -0.00406
Se9 0.00004 -0.00006 -0.00002
Se10 0.00009 0.00198 0.00149
Se11 -0.00008 0.01496 0.00903
Se12 -0.00032 0.00083 0.00023
Se13 -0.00011 -0.00011 -0.00056
Se14 0.00041 -0.00038 0.00021
Se15 0.00021 -0.00004 0.00036
Se16 -0.00009 0.00157 -0.00048
Se17 -0.00006 -0.00245 -0.00002
Se18 -0.00001 0.00065 0.00068
Se19 -0.00015 0.00035 0.00029
Se20 0.00007 0.00372 0.00264
Se21 0.00030 -0.00006 -0.00002
Se22 -0.00005 -0.00127 0.00044
Se23 -0.00035 0.00966 -0.00364
Se24 0.00013 0.00053 0.00019

Se5 moved by -0.00012 -0.01500 0.00009; energy -165088.003675
F1 0.00005 0.00026 0.00040
F2 -0.00005 -0.00016 -0.00045
Si1 -0.00014 -0.00027 -0.00063
Si2 0.00055 0.00138 0.00046
Si3 0.00003 0.00088 0.00258
Si4 -0.00018 -0.02346 -0.03490
Si5 -0.00027 -0.00021 -0.00069
Si6 0.00018 -0.00091 -0.00065
Si7 -0.00016 0.00114 0.00208
Si8 0.00014 -0.00104 0.00040
Fe1 -0.00026 0.00034 -0.00035
Fe2 0.00572 -0.03750 0.01535
Fe3 -0.00041 -0.00163 -0.00104
Fe4 0.00001 -0.00032 0.00039
Fe5 -0.00018 0.00099 -0.00343
Fe6 0.00000 -0.00187 -0.00072
Se1 0.00006 0.00014 -0.00077
Se2 0.00020 0.00054 0.00124
Se3 -0.00017 0.00247 -0.00298
Se4 -0.00035 -0.00008 0.00033
Se5 -0.00667 0.09177 0.03029
Se6 -0.00012 -0.00051 0.00050
Se7 0.00022 -0.00025 -0.00094
Se8 -0.00016 -0.00259 0.00418
Se9 0.00003 0.00002 0.00010
Se10 0.00053 -0.00126 -0.00107
Se11 -0.00069 -0.01546 -0.00825
Se12 -0.00033 -0.00037 0.00020
Se13 -0.00010 0.00031 0.00039
Se14 0.00045 0.00012 -0.00114
Se15 0.00033 0.00019 -0.00026
Se16 0.00005 -0.00193 0.00055
Se17 0.00110 0.00232 0.00093
Se18 -0.00002 -0.00053 -0.00123
Se19 -0.00018 -0.00042 -0.00046
Se20 -0.00005 -0.00336 -0.00323
Se21 0.00029 -0.00004 0.00002
Se22 0.00007 0.00127 -0.00088
Se23 0.00039 -0.00928 0.00378
Se24 0.00010 -0.00064 -0.00008

Se5 moved by 0.00005 0.00336 0.01462; energy -165088.003000
F1 0.00004 -0.00016 0.00000
F2 -0.00004 0.00000 -0.00022
Si1 -0.00014 0.00048 0.00021
Si2 0.00053 -0.00027 -0.00110
Si3 0.00006 -0.00176 -0.00406
Si4 0.00090 0.04092 0.13585
Si5 -0.00026 0.00103 0.00043
Si6 0.00019 0.00023 0.00103
Si7 -0.00015 -0.00143 -0.00327
Si8 -0.00010 0.00167 0.00320
Fe1 -0.00042 0.00024 0.00021
Fe2 0.00127 -0.00725 0.01496
Fe3 -0.00038 0.00196 -0.00049
Fe4 0.00010 -0.00008 0.00095
Fe5 -0.00019 -0.00043 0.00218
Fe6 0.00001 0.00027 0.00260
Se1 0.00004 -0.00044 0.00132
Se2 0.00005 -0.00002 -0.00170
Se3 -0.00048 0.00971 0.02010
Se4 -0.00038 0.00013 0.00053
Se5 -0.00096 -0.05422 -0.18356
Se6 -0.00021 -0.00055 -0.00089
Se7 0.00016 0.00030 0.00134
Se8 0.00024 -0.00026 -0.00063
Se9 0.00003 -0.00004 0.00018
Se10 0.00037 0.00227 0.00287
Se11 -0.00034 0.01082 0.00167
Se12 -0.00032 0.00115 0.00043
Se13 -0.00010 0.00007 -0.00014
Se14 0.00040 -0.00054 0.00088
Se15 0.00050 -0.00111 -0.00069
Se16 -0.00005 -0.00077 -0.00054
Se17 0.00042 -0.00187 -0.00039
Se18 -0.00001 0.00046 0.00037
Se19 -0.00018 0.00003 0.00091
Se20 -0.00009 0.00553 0.00510
Se21 0.00030 -0.00013 0.00030
Se22 -0.00041 0.00044 -0.00137
Se23 -0.00053 -0.00724 0.00080
Se24 0.00013 0.00090 0.00065

Se5 moved by -0.00005 -0.00336 -0.01462; energy -165088.002981
F1 0.00004 -0.00002 0.00012
F2 -0.00005 0.00000 -0.00063
Si1 -0.00015 -0.00040 -0.00030
Si2 0.00055 0.00104 0.00052
Si3 0.00003 0.00129 0.00461
Si4 -0.00103 -0.03597 -0.12730
Si5 -0.00027 -0.00056 -0.00043
Si6 0.00017 -0.00020 0.00056
Si7 -0.00018 0.00143 0.00349
Si8 0.00035 -0.00123 -0.00394
Fe1 -0.00022 -0.00047 -0.00055
Fe2 -0.00167 0.00696 -0.01521
Fe3 -0.00035 -0.00307 0.00031
Fe4 0.00006 -0.00052 0.00049
Fe5 -0.00001 0.00063 -0.00257
Fe6 -0.00009 -0.00010 -0.00206
Se1 0.00007 0.00026 -0.00110
Se2 0.00013 0.00019 0.00108
Se3 0.00025 -0.00975 -0.01925
Se4 -0.00035 -0.00007 0.00041
Se5 0.00074 0.04952 0.17467
Se6 -0.00007 0.00039 -0.00075
Se7 0.00022 -0.00029 -0.00166
Se8 -0.00007 0.00020 0.00073
Se9 0.00003 0.00001 -0.00009
Se10 0.00027 -0.00155 -0.00259
Se11 -0.00045 -0.01137 -0.00105
Se12 -0.00033 -0.00066 0.00001
Se13 -0.00011 0.00013 -0.00002
Se14 0.00047 0.00028 -0.00176
Se15 0.00008 0.00121 0.00072
Se16 0.00001 0.00038 0.00061
Se17 0.00064 0.00170 0.00128
Se18 -0.00002 -0.00033 -0.00093
Se19 -0.00015 -0.00011 -0.00106
Se20 0.00012 -0.00523 -0.00569
Se21 0.00029 0.00003 -0.00028
Se22 0.00039 -0.00042 0.00092
Se23 0.00056 0.00767 -0.00075
Se24 0.00010 -0.00099 -0.00052

Se6 moved by 0.01500 0.00005 0.00003; energy -165088.003899
F1 -0.00435 -0.00039 0.00040
F2 0.00023 0.00002 -0.00045
Si1 -0.00014 0.00004 0.00000
Si2 0.00014 0.00042 -0.00032
Si3 0.00005 -0.00023 0.00032
Si4 -0.00011 0.00034 -0.00019
Si5 -0.00033 0.00024 0.00002
Si6 0.01351 0.00177 0.00098
Si7 -0.00024 0.00000 0.00013
Si8 0.00014 0.00027 -0.00032
Fe1 0.04671 0.00300 -0.00365
Fe2 -0.00012 -0.00006 0.00007
Fe3 -0.00122 -0.00095 -0.00032
Fe4 0.00010 -0.00031 0.00080
Fe5 -0.00013 0.00008 -0.00014
Fe6 -0.00018 0.00022 0.00018
Se1 0.00014 -0.00009 0.00010
Se2 -0.00008 -0.00005 -0.00036
Se3 -0.00012 -0.00010 0.00014
Se4 0.00084 0.00024 0.00038
Se5 -0.00014 -0.00007 0.00012
Se6 -0.06500 -0.00470 0.00181
Se7 0.00020 0.00000 -0.00017
Se8 -0.00003 -0.00013 0.00005
Se9 0.00014 -0.00002 0.00003
Se10 0.00149 0.00039 0.00018
Se11 -0.00041 -0.00040 0.00026
Se12 -0.00032 0.00024 0.00021
Se13 0.00871 0.00005 -0.00046
Se14 0.00046 -0.00014 -0.00046
Se15 -0.00193 0.00073 0.00093
Se16 -0.00004 -0.00020 0.00001
Se17 0.00054 0.00002 0.00036
Se18 0.00007 0.00004 -0.00029
Se19 -0.00020 -0.00004 -0.00009
Se20 0.00007 0.00032 -0.00031
Se21 0.00053 -0.00005 -0.00001
Se22 0.00083 -0.00066 -0.00001
Se23 0.00002 0.00019 0.00003
Se24 0.00014 -0.00004 0.00005

Se6 moved by -0.01500 -0.00005 -0.00003; energy -165088.003904
F1 0.00444 0.00029 -0.00022
F2 -0.00032 -0.00003 -0.00040
Si1 -0.00015 0.00002 -0.00011
Si2 0.00094 0.00040 -0.00023
Si3 0.00004 -0.00021 0.00033
Si4 -0.00005 -0.00011 -0.00042
Si5 -0.00020 0.00022 -0.00006
Si6 -0.01312 -0.00135 0.00145
Si7 -0.00009 0.00004 0.00016
Si8 0.00011 0.00048 -0.00012
Fe1 -0.04739 -0.00534 0.00508
Fe2 -0.00017 -0.00006 -0.00006
Fe3 0.00049 -0.00020 0.00000
Fe4 0.00006 -0.00031 0.00061
Fe5 -0.00006 0.00007 -0.00024
Fe6 0.00010 -0.00009 0.00023
Se1 -0.00004 -0.00008 0.00009
Se2 0.00025 0.00022 -0.00018
Se3 -0.00009 0.00002 0.00021
Se4 -0.00157 -0.00016 0.00055
Se5 -0.00016 -0.00002 0.00026
Se6 0.06470 0.00607 -0.00589
Se7 0.00019 0.00000 -0.00018
Se8 0.00018 0.00011 0.00004
Se9 -0.00008 -0.00001 0.00006
Se10 -0.00087 0.00025 0.00035
Se11 -0.00038 -0.00015 0.00028
Se12 -0.00033 0.00023 0.00024
Se13 -0.00890 0.00016 0.00007
Se14 0.00041 -0.00011 -0.00045
Se15 0.00252 -0.00053 -0.00084
Se16 -0.00002 -0.00026 -0.00001
Se17 0.00050 -0.00023 0.00032
Se18 -0.00010 0.00006 -0.00031
Se19 -0.00014 -0.00004 -0.00007
Se20 -0.00005 0.00010 -0.00032
Se21 0.00007 -0.00005 0.00003
Se22 -0.00084 0.00067 -0.00035
Se23 0.00001 0.00001 0.00003
Se24 0.00009 -0.00007 0.00007

Se6 moved by 0.00012 0.01500 -0.00009; energy -165088.003402
F1 -0.00004 0.01409 0.01494
F2 -0.00001 0.00085 -0.00102
Si1 -0.00015 0.00012 0.00023
Si2 0.00048 -0.00065 -0.00125
Si3 0.00005 -0.00034 0.00032
Si4 0.00015 0.00090 0.00041
Si5 -0.00027 0.00024 0.00044
Si6 0.00106 0.07153 0.06828
Si7 -0.00016 -0.00002 0.00009
Si8 0.00000 -0.00015 -0.00071
Fe1 0.00513 0.04194 -0.01970
Fe2 -0.00013 -0.00054 -0.00020
Fe3 -0.00034 0.00006 -0.00174
Fe4 0.00019 -0.00073 -0.00080
Fe5 0.00004 0.00074 0.00078
Fe6 -0.00021 0.00083 -0.00012
Se1 0.00005 -0.00025 0.00024
Se2 0.00000 0.00161 0.00149
Se3 0.00006 -0.00028 0.00008
Se4 -0.00013 0.00103 0.00081
Se5 -0.00016 0.00040 -0.00040
Se6 -0.00540 -0.13169 -0.05658
Se7 0.00020 0.00002 -0.00019
Se8 -0.00029 -0.00012 -0.00170
Se9 0.00004 -0.00017 0.00015
Se10 -0.00009 -0.00158 0.00437
Se11 -0.00023 -0.00061 -0.00008
Se12 -0.00032 0.00031 0.00016
Se13 0.00011 -0.00591 -0.00182
Se14 0.00043 -0.00029 -0.00058
Se15 -0.00158 0.00919 -0.00825
Se16 -0.00001 -0.00001 0.00010
Se17 0.00011 -0.00008 0.00049
Se18 -0.00002 0.00065 0.00076
Se19 -0.00017 -0.00004 -0.00015
Se20 -0.00002 0.00113 -0.00043
Se21 0.00031 0.00013 -0.00035
Se22 0.00114 -0.00289 0.00188
Se23 0.00006 0.00058 0.00016
Se24 0.00012 0.00003 -0.00010

Se6 moved by -0.00012 -0.01500 0.00009; energy -165088.003389
F1 0.00013 -0.01476 -0.01522
F2 -0.00008 -0.00083 0.00015
Si1 -0.00014 -0.00005 -0.00036
Si2 0.00060 0.00145 0.00068
Si3 0.00005 -0.00009 0.00033
Si4 -0.00030 -0.00064 -0.00101
Si5 -0.00026 0.00021 -0.00048
Si6 -0.00072 -0.07222 -0.06959
Si7 -0.00016 0.00007 0.00021
Si8 0.00024 0.00088 0.00026
Fe1 -0.00591 -0.04286 0.02052
Fe2 -0.00015 0.00043 0.00020
Fe3 -0.00037 -0.00127 0.00136
Fe4 -0.00002 0.00012 0.00220
Fe5 -0.00022 -0.00060 -0.00118
Fe6 0.00012 -0.00068 0.00057
Se1 0.00005 0.00008 -0.00004
Se2 0.00017 -0.00142 -0.00202
Se3 -0.00026 0.00021 0.00026
Se4 -0.00060 -0.00094 0.00012
Se5 -0.00015 -0.00050 0.00077
Se6 0.00526 0.13333 0.05695
Se7 0.00019 -0.00002 -0.00016
Se8 0.00045 0.00010 0.00181
Se9 0.00003 0.00014 -0.00005
Se10 0.00071 0.00220 -0.00391
Se11 -0.00056 0.00005 0.00063
Se12 -0.00033 0.00016 0.00029
Se13 -0.00032 0.00615 0.00178
Se14 0.00043 0.00004 -0.00033
Se15 0.00215 -0.00903 0.00848
Se16 -0.00004 -0.00044 -0.00010
Se17 0.00092 -0.00011 0.00020
Se18 -0.00001 -0.00053 -0.00133
Se19 -0.00016 -0.00004 -0.00001
Se20 0.00004 -0.00070 -0.00019
Se21 0.00029 -0.00023 0.00037
Se22 -0.00112 0.00289 -0.00227
Se23 -0.00003 -0.00037 -0.00010
Se24 0.00011 -0.00015 0.00022

Se6 moved by 0.00005 0.00336 0.01462; energy -165088.002939
F1 0.00020 0.01254 0.00482
F2 -0.00006 -0.00039 -0.00098
Si1 -0.00013 -0.00090 -0.00490
Si2 0.00056 0.00214 0.00151
Si3 0.00005 0.00016 0.00020
Si4 -0.00059 0.00110 -0.00013
Si5 -0.00026 -0.00168 -0.00461
Si6 0.00013 0.07629 0.12688
Si7 -0.00016 0.00093 -0.00023
Si8 0.00031 -0.00056 -0.00098
Fe1 -0.00284 -0.01369 0.02215
Fe2 -0.00017 0.00048 -0.00020
Fe3 -0.00027 0.00121 0.00055
Fe4 -0.00006 0.00086 0.00455
Fe5 -0.00034 -0.00130 -0.00205
Fe6 0.00012 -0.00043 0.00197
Se1 0.00007 0.00065 0.00054
Se2 0.00009 0.00125 -0.00117
Se3 -0.00040 -0.00018 0.00037
Se4 -0.00045 -0.00042 -0.00013
Se5 -0.00013 -0.00128 0.00028
Se6 0.00292 -0.08288 -0.17786
Se7 0.00019 0.00003 0.00013
Se8 0.00056 -0.00048 0.00327
Se9 0.00000 0.00034 0.00195
Se10 0.00023 -0.00046 0.01020
Se11 -0.00066 -0.00087 0.00094
Se12 -0.00034 -0.00007 0.00193
Se13 -0.00007 0.00636 0.01573
Se14 0.00045 0.00140 0.00078
Se15 0.00092 -0.00152 -0.00356
Se16 -0.00003 -0.00002 0.00029
Se17 0.00123 0.00074 0.00085
Se18 0.00001 -0.00133 -0.00189
Se19 -0.00016 -0.00018 0.00062
Se20 -0.00015 0.00019 -0.00037
Se21 0.00030 -0.00032 0.00138
Se22 -0.00117 0.00267 -0.00474
Se23 0.00003 0.00031 0.00026
Se24 0.00008 -0.00070 0.00162

Se6 moved by -0.00005 -0.00336 -0.01462; energy -165088.002895
F1 -0.00011 -0.01302 -0.00474
F2 -0.00003 0.00037 0.00015
Si1 -0.00016 0.00098 0.00487
Si2 0.00053 -0.00134 -0.00207
Si3 0.00005 -0.00060 0.00046
Si4 0.00043 -0.00084 -0.00047
Si5 -0.00028 0.00216 0.00464
Si6 0.00017 -0.08227 -0.13369
Si7 -0.00016 -0.00090 0.00052
Si8 -0.00006 0.00126 0.00053
Fe1 0.00219 0.01304 -0.02224
Fe2 -0.00011 -0.00058 0.00020
Fe3 -0.00045 -0.00239 -0.00086
Fe4 0.00023 -0.00141 -0.00308
Fe5 0.00016 0.00138 0.00159
Fe6 -0.00022 0.00060 -0.00151
Se1 0.00004 -0.00085 -0.00031
Se2 0.00008 -0.00104 0.00057
Se3 0.00020 0.00011 -0.00003
Se4 -0.00028 0.00046 0.00104
Se5 -0.00019 0.00115 0.00008
Se6 -0.00312 0.08941 0.18486
Se7 0.00020 -0.00003 -0.00049
Se8 -0.00040 0.00041 -0.00299
Se9 0.00006 -0.00038 -0.00188
Se10 0.00041 0.00113 -0.00945
Se11 -0.00014 0.00032 -0.00038
Se12 -0.00031 0.00053 -0.00151
Se13 -0.00016 -0.00633 -0.01652
Se14 0.00041 -0.00168 -0.00171
Se15 -0.00044 0.00190 0.00348
Se16 -0.00002 -0.00042 -0.00029
Se17 -0.00018 -0.00093 -0.00015
Se18 -0.00005 0.00143 0.00132
Se19 -0.00018 0.00010 -0.00079
Se20 0.00017 0.00022 -0.00023
Se21 0.00030 0.00024 -0.00138
Se22 0.00130 -0.00269 0.00420
Se23 0.00000 -0.00008 -0.00020
Se24 0.00015 0.00060 -0.00152

Se7 moved by 0.01500 0.00005 0.00003; energy -165088.003394
F1 0.00004 -0.00009 0.00006
F2 -0.00001 0.00000 -0.00040
Si1 0.00024 -0.00006 -0.00005
Si2 0.00054 0.00040 -0.00027
Si3 0.12176 0.00195 0.00351
Si4 -0.00045 0.00019 -0.00032
Si5 0.00147 0.00030 -0.00005
Si6 0.00017 0.00001 0.00078
Si7 0.00042 -0.00003 0.00024
Si8 0.00001 0.00029 -0.00015
Fe1 -0.00032 -0.00012 -0.00018
Fe2 -0.00010 -0.00002 0.00004
Fe3 -0.00035 -0.00058 -0.00016
Fe4 0.00009 -0.00032 0.00069
Fe5 -0.00011 0.00008 -0.00015
Fe6 -0.00003 0.00007 0.00020
Se1 -0.00012 -0.00022 0.00016
Se2 0.00008 0.00009 -0.00026
Se3 0.00133 0.00011 -0.00005
Se4 -0.00037 0.00003 0.00047
Se5 0.00002 -0.00008 0.00016
Se6 -0.00013 -0.00007 -0.00082
Se7 -0.13274 -0.00189 -0.00369
Se8 0.00008 -0.00001 0.00003
Se9 0.00016 -0.00002 0.00004
Se10 0.00031 0.00033 0.00027
Se11 -0.00012 -0.00020 0.00024
Se12 0.00239 0.00012 0.00022
Se13 -0.00004 0.00010 -0.00008
Se14 0.00298 -0.00011 -0.00057
Se15 0.00029 0.00007 0.00005
Se16 0.00016 -0.00032 -0.00011
Se17 0.00049 -0.00009 0.00033
Se18 -0.00002 0.00005 -0.00030
Se19 0.00002 -0.00004 -0.00008
Se20 -0.00001 0.00019 -0.00031
Se21 0.00256 -0.00007 0.00001
Se22 -0.00003 0.00000 -0.00017
Se23 -0.00107 0.00020 0.00055
Se24 0.00045 -0.00023 0.00010

Se7 moved by -0.01500 -0.00005 -0.00003; energy -165088.003388
F1 0.00005 -0.00009 0.00006
F2 -0.00008 0.00000 -0.00044
Si1 -0.00053 0.00012 -0.00006
Si2 0.00054 0.00041 -0.00028
Si3 -0.12170 0.00108 0.00342
Si4 0.00030 0.00006 -0.00029
Si5 -0.00200 0.00021 0.00009
Si6 0.00019 0.00000 0.00078
Si7 -0.00075 0.00007 0.00008
Si8 0.00024 0.00045 -0.00027
Fe1 -0.00032 -0.00013 -0.00019
Fe2 -0.00018 -0.00009 -0.00003
Fe3 -0.00037 -0.00058 -0.00016
Fe4 0.00008 -0.00031 0.00071
Fe5 -0.00008 0.00007 -0.00023
Fe6 -0.00005 0.00006 0.00022
Se1 0.00022 0.00002 0.00004
Se2 0.00010 0.00009 -0.00028
Se3 -0.00154 -0.00016 0.00035
Se4 -0.00036 0.00003 0.00046
Se5 -0.00032 -0.00002 0.00021
Se6 -0.00014 -0.00007 -0.00081
Se7 0.13317 -0.00156 -0.00297
Se8 0.00008 0.00000 0.00005
Se9 -0.00010 0.00000 0.00005
Se10 0.00032 0.00032 0.00027
Se11 -0.00067 -0.00034 0.00030
Se12 -0.00304 0.00030 0.00023
Se13 -0.00017 0.00010 -0.00008
Se14 -0.00212 -0.00014 -0.00037
Se15 0.00030 0.00008 0.00004
Se16 -0.00022 -0.00015 0.00009
Se17 0.00056 -0.00011 0.00034
Se18 -0.00002 0.00005 -0.00030
Se19 -0.00035 -0.00004 -0.00008
Se20 0.00004 0.00023 -0.00032
Se21 -0.00196 -0.00005 -0.00002
Se22 0.00001 0.00001 -0.00020
Se23 0.00111 0.00002 -0.00045
Se24 -0.00022 0.00010 0.00002

Se7 moved by 0.00012 0.01500 -0.00009; energy -165088.003865
F1 0.00004 0.00006 0.00012
F2 -0.00006 -0.00001 -0.00073
Si1 -0.00020 -0.00049 0.00091
Si2 0.00054 0.00045 0.00011
Si3 0.00101 0.05547 0.06261
Si4 -0.00012 0.00019 -0.00153
Si5 -0.00027 0.00971 -0.00570
Si6 0.00018 -0.00020 0.00074
Si7 -0.00024 -0.00169 -0.00074
Si8 0.00014 -0.00018 0.00079
Fe1 -0.00032 -0.00013 -0.00020
Fe2 -0.00020 0.00007 -0.00024
Fe3 -0.00036 -0.00056 -0.00015
Fe4 0.00008 -0.00030 0.00074
Fe5 -0.00010 0.00019 -0.00013
Fe6 -0.00004 0.00005 0.00016
Se1 0.00010 0.00165 -0.00042
Se2 0.00009 0.00009 -0.00024
Se3 0.00005 0.00152 -0.00007
Se4 -0.00037 -0.00001 0.00040
Se5 -0.00011 0.00020 0.00044
Se6 -0.00014 -0.00005 -0.00079
Se7 -0.00068 -0.07014 -0.06900
Se8 0.00008 0.00005 0.00004
Se9 0.00002 0.00037 0.00003
Se10 0.00032 0.00032 0.00029
Se11 -0.00039 -0.00068 0.00056
Se12 -0.00034 0.00942 0.01693
Se13 -0.00010 0.00013 -0.00008
Se14 0.00047 -0.00746 -0.00529
Se15 0.00029 0.00007 0.00007
Se16 -0.00008 -0.00028 -0.00063
Se17 0.00054 0.00015 0.00025
Se18 -0.00002 0.00001 -0.00040
Se19 -0.00019 0.00050 0.00016
Se20 0.00001 0.00017 -0.00031
Se21 0.00033 -0.00224 0.00195
Se22 -0.00001 0.00002 -0.00017
Se23 0.00013 0.00021 0.00108
Se24 -0.00010 0.00335 -0.00153

Se7 moved by -0.00012 -0.01500 0.00009; energy -165088.003856
F1 0.00005 -0.00024 0.00001
F2 -0.00003 0.00000 -0.00013
Si1 -0.00008 0.00054 -0.00104
Si2 0.00054 0.00036 -0.00063
Si3 -0.00083 -0.05730 -0.06173
Si4 -0.00003 0.00005 0.00089
Si5 -0.00027 -0.00920 0.00568
Si6 0.00018 0.00021 0.00083
Si7 -0.00008 0.00174 0.00107
Si8 0.00011 0.00096 -0.00124
Fe1 -0.00032 -0.00012 -0.00016
Fe2 -0.00008 -0.00021 0.00025
Fe3 -0.00036 -0.00061 -0.00017
Fe4 0.00008 -0.00032 0.00066
Fe5 -0.00009 -0.00005 -0.00027
Fe6 -0.00004 0.00008 0.00026
Se1 0.00001 -0.00186 0.00062
Se2 0.00009 0.00009 -0.00029
Se3 -0.00026 -0.00157 0.00040
Se4 -0.00037 0.00006 0.00053
Se5 -0.00019 -0.00029 -0.00004
Se6 -0.00014 -0.00009 -0.00084
Se7 0.00096 0.07130 0.06832
Se8 0.00008 -0.00006 0.00005
Se9 0.00004 -0.00040 0.00007
Se10 0.00031 0.00033 0.00025
Se11 -0.00040 0.00011 0.00000
Se12 -0.00032 -0.00866 -0.01625
Se13 -0.00011 0.00008 -0.00008
Se14 0.00039 0.00720 0.00424
Se15 0.00029 0.00008 0.00003
Se16 0.00003 -0.00018 0.00064
Se17 0.00050 -0.00036 0.00043
Se18 -0.00002 0.00009 -0.00021
Se19 -0.00014 -0.00059 -0.00032
Se20 0.00002 0.00026 -0.00032
Se21 0.00027 0.00212 -0.00193
Se22 -0.00001 -0.00001 -0.00020
Se23 -0.00011 0.00001 -0.00105
Se24 0.00034 -0.00356 0.00169

Se7 moved by 0.00005 0.00336 0.01462; energy -165088.002987
F1 0.00004 0.00004 0.00023
F2 -0.00003 -0.00030 0.00036
Si1 -0.00013 -0.00030 0.00161
Si2 0.00054 0.00069 -0.00126
Si3 0.00015 0.07476 0.14882
Si4 -0.00010 0.00046 -0.00222
Si5 -0.00025 -0.00287 0.00108
Si6 0.00017 -0.00027 0.00019
Si7 -0.00013 -0.00115 0.00042
Si8 0.00017 0.00152 -0.00039
Fe1 -0.00031 -0.00010 -0.00033
Fe2 -0.00017 -0.00059 -0.00011
Fe3 -0.00036 -0.00066 -0.00019
Fe4 0.00008 -0.00029 0.00048
Fe5 -0.00009 -0.00006 -0.00069
Fe6 -0.00004 0.00004 0.00011
Se1 0.00004 0.00143 -0.00073
Se2 0.00009 0.00007 -0.00016
Se3 -0.00022 0.00003 0.00103
Se4 -0.00037 0.00001 0.00062
Se5 -0.00015 0.00075 0.00156
Se6 -0.00014 -0.00008 -0.00050
Se7 -0.00001 -0.08491 -0.17230
Se8 0.00009 0.00009 0.00011
Se9 0.00003 0.00008 -0.00057
Se10 0.00032 0.00029 0.00042
Se11 -0.00045 -0.00140 0.00092
Se12 -0.00042 0.00762 0.00392
Se13 -0.00011 0.00018 0.00017
Se14 0.00029 0.00422 0.01229
Se15 0.00030 0.00016 0.00012
Se16 -0.00010 -0.00082 0.00025
Se17 0.00054 0.00004 0.00074
Se18 -0.00002 0.00005 -0.00010
Se19 -0.00016 0.00035 -0.00020
Se20 0.00002 0.00035 -0.00054
Se21 0.00029 0.00114 0.00004
Se22 0.00000 0.00011 -0.00014
Se23 0.00038 0.00049 0.00497
Se24 0.00021 -0.00113 -0.00003

Se7 moved by -0.00005 -0.00336 -0.01462; energy -165088.003012
F1 0.00004 -0.00022 -0.00011
F2 -0.00006 0.00029 -0.00120
Si1 -0.00016 0.00037 -0.00170
Si2 0.00054 0.00012 0.00071
Si3 -0.00001 -0.07295 -0.14559
Si4 -0.00005 -0.00022 0.00162
Si5 -0.00029 0.00325 -0.00113
Si6 0.00018 0.00028 0.00138
Si7 -0.00019 0.00117 -0.00012
Si8 0.00008 -0.00083 -0.00003
Fe1 -0.00033 -0.00015 -0.00003
Fe2 -0.00012 0.00050 0.00011
Fe3 -0.00036 -0.00050 -0.00013
Fe4 0.00009 -0.00033 0.00093
Fe5 -0.00010 0.00022 0.00032
Fe6 -0.00004 0.00010 0.00031
Se1 0.00007 -0.00160 0.00091
Se2 0.00008 0.00011 -0.00038
Se3 0.00002 -0.00013 -0.00069
Se4 -0.00036 0.00004 0.00031
Se5 -0.00015 -0.00087 -0.00120
Se6 -0.00014 -0.00006 -0.00114
Se7 0.00034 0.08260 0.16916
Se8 0.00007 -0.00010 -0.00002
Se9 0.00003 -0.00011 0.00065
Se10 0.00031 0.00037 0.00012
Se11 -0.00035 0.00087 -0.00039
Se12 -0.00023 -0.00699 -0.00352
Se13 -0.00010 0.00002 -0.00033
Se14 0.00057 -0.00450 -0.01277
Se15 0.00029 -0.00001 -0.00002
Se16 0.00005 0.00037 -0.00027
Se17 0.00051 -0.00025 -0.00007
Se18 -0.00001 0.00006 -0.00050
Se19 -0.00017 -0.00042 0.00005
Se20 0.00001 0.00006 -0.00007
Se21 0.00030 -0.00123 -0.00004
Se22 -0.00001 -0.00010 -0.00024
Se23 -0.00036 -0.00031 -0.00504
Se24 0.00002 0.00107 0.00013

Se8 moved by 0.01500 0.00005 0.00003; energy -165088.003759
F1 0.00004 -0.00001 0.00016
F2 -0.00004 -0.00004 -0.00039
Si1 -0.00014 -0.00001 -0.00016
Si2 0.00055 0.00048 -0.00028
Si3 0.00005 -0.00020 0.00033
Si4 -0.00003 -0.00019 -0.00070
Si5 -0.00027 0.00019 -0.00012
Si6 0.00018 -0.00022 0.00037
Si7 -0.00015 0.00004 0.00017
Si8 0.00112 0.00061 0.00003
Fe1 -0.00066 0.00023 -0.00029
Fe2 0.00004 0.00013 -0.00002
Fe3 -0.00028 -0.00041 0.00029
Fe4 -0.00085 -0.00028 0.00089
Fe5 0.00444 0.00031 0.00044
Fe6 0.06850 0.00291 -0.00458
Se1 0.00005 -0.00006 0.00010
Se2 0.00174 0.00023 -0.00060
Se3 -0.00020 0.00004 0.00024
Se4 -0.00029 0.00007 0.00041
Se5 0.00052 0.00020 0.00030
Se6 -0.00024 -0.00042 -0.00026
Se7 0.00019 0.00000 -0.00017
Se8 -0.08362 -0.00309 0.00491
Se9 0.00003 0.00000 0.00008
Se10 0.00032 0.00025 0.00007
Se11 0.00197 -0.00013 0.00023
Se12 -0.00033 0.00022 0.00026
Se13 -0.00011 0.00014 0.00001
Se14 0.00043 -0.00010 -0.00043
Se15 0.00179 -0.00114 0.00004
Se16 0.00006 -0.00035 -0.00012
Se17 0.00209 -0.00044 0.00019
Se18 -0.00006 -0.00003 -0.00036
Se19 -0.00020 -0.00004 -0.00006
Se20 -0.00023 0.00019 -0.00033
Se21 0.00030 -0.00005 0.00003
Se22 0.00342 0.00130 -0.00076
Se23 -0.00022 -0.00022 -0.00003
Se24 0.00011 -0.00007 0.00010

Se8 moved by -0.01500 -0.00005 -0.00003; energy -165088.003762
F1 0.00005 -0.00018 -0.00004
F2 -0.00005 0.00004 -0.00046
Si1 -0.00015 0.00008 0.00007
Si2 0.00053 0.00031 -0.00028
Si3 0.00005 -0.00023 0.00033
Si4 -0.00009 0.00037 0.00008
Si5 -0.00027 0.00027 0.00010
Si6 0.00017 0.00026 0.00123
Si7 -0.00018 0.00000 0.00014
Si8 -0.00089 0.00017 -0.00045
Fe1 0.00002 -0.00050 -0.00008
Fe2 -0.00032 -0.00030 0.00005
Fe3 -0.00044 -0.00079 -0.00066
Fe4 0.00102 -0.00031 0.00060
Fe5 -0.00461 -0.00018 -0.00084
Fe6 -0.06855 -0.00060 0.00172
Se1 0.00006 -0.00012 0.00009
Se2 -0.00158 -0.00002 -0.00004
Se3 0.00002 -0.00010 0.00010
Se4 -0.00044 -0.00001 0.00052
Se5 -0.00084 -0.00028 0.00010
Se6 -0.00003 0.00031 -0.00143
Se7 0.00020 0.00000 -0.00019
Se8 0.08374 0.00098 -0.00150
Se9 0.00003 -0.00003 0.00000
Se10 0.00030 0.00041 0.00049
Se11 -0.00273 -0.00038 0.00030
Se12 -0.00033 0.00024 0.00018
Se13 -0.00010 0.00006 -0.00017
Se14 0.00043 -0.00016 -0.00048
Se15 -0.00125 0.00132 0.00011
Se16 -0.00011 -0.00010 0.00012
Se17 -0.00109 0.00019 0.00048
Se18 0.00002 0.00014 -0.00022
Se19 -0.00013 -0.00004 -0.00009
Se20 0.00026 0.00026 -0.00031
Se21 0.00030 -0.00005 -0.00003
Se22 -0.00341 -0.00142 0.00036
Se23 0.00026 0.00044 0.00009
Se24 0.00012 -0.00005 0.00001

Se8 moved by 0.00012 0.01500 -0.00009; energy -165088.003902
F1 0.00004 -0.00020 0.00002
F2 -0.00005 -0.00004 -0.00044
Si1 -0.00015 0.00010 -0.00001
Si2 0.00054 0.00099 0.00016
Si3 0.00005 -0.00035 0.00007
Si4 -0.00047 -0.00225 -0.00145
Si5 -0.00027 0.00027 0.00007
Si6 0.00017 0.00030 0.00108
Si7 -0.00016 0.00006 0.00006
Si8 0.00023 0.00107 -0.00189
Fe1 -0.00041 0.00035 -0.00043
Fe2 -0.00016 0.00091 -0.00023
Fe3 -0.00028 -0.00052 0.00040
Fe4 -0.00004 -0.00036 -0.00135
Fe5 0.00035 0.02000 0.02337
Fe6 0.00259 0.03300 -0.04094
Se1 0.00005 -0.00014 0.00005
Se2 0.00015 -0.00032 0.00545
Se3 -0.00040 0.00069 0.00060
Se4 -0.00037 -0.00013 0.00084
Se5 0.00016 0.00253 -0.00063
Se6 -0.00025 -0.00016 -0.00128
Se7 0.00019 0.00005 -0.00010
Se8 -0.00249 -0.06879 0.01970
Se9 0.00003 -0.00003 0.00003
Se10 0.00032 0.00087 0.00030
Se11 -0.00054 0.00030 -0.00233
Se12 -0.00032 0.00030 0.00024
Se13 -0.00012 0.00007 -0.00012
Se14 0.00043 -0.00014 -0.00036
Se15 0.00117 -0.00251 0.00070
Se16 0.00002 -0.00059 0.00008
Se17 0.00081 0.00486 0.00579
Se18 0.00003 -0.00010 -0.00086
Se19 -0.00017 -0.00011 -0.00002
Se20 0.00004 -0.00031 -0.00007
Se21 0.00030 -0.00005 0.00000
Se22 -0.00118 0.01022 -0.00711
Se23 0.00003 0.00023 0.00057
Se24 0.00012 -0.00006 0.00004

Se8 moved by -0.00012 -0.01500 0.00009; energy -165088.003841
F1 0.00005 0.00002 0.00010
F2 -0.00004 0.00003 -0.00041
Si1 -0.00014 -0.00003 -0.00009
Si2 0.00054 -0.00021 -0.00073
Si3 0.00005 -0.00008 0.00058
Si4 0.00027 0.00253 0.00087
Si5 -0.00027 0.00019 -0.00009
Si6 0.00018 -0.00026 0.00052
Si7 -0.00016 -0.00002 0.00025
Si8 0.00004 -0.00032 0.00144
Fe1 -0.00023 -0.00063 0.00007
Fe2 -0.00013 -0.00108 0.00023
Fe3 -0.00045 -0.00068 -0.00078
Fe4 0.00021 -0.00020 0.00281
Fe5 -0.00055 -0.01960 -0.02283
Fe6 -0.00261 -0.03318 0.04060
Se1 0.00005 -0.00003 0.00013
Se2 0.00003 0.00047 -0.00603
Se3 0.00017 -0.00078 -0.00028
Se4 -0.00036 0.00019 0.00010
Se5 -0.00045 -0.00265 0.00102
Se6 -0.00001 0.00005 -0.00039
Se7 0.00019 -0.00005 -0.00026
Se8 0.00255 0.06864 -0.01959
Se9 0.00003 0.00000 0.00005
Se10 0.00031 -0.00026 0.00025
Se11 -0.00028 -0.00085 0.00287
Se12 -0.00033 0.00016 0.00020
Se13 -0.00009 0.00013 -0.00005
Se14 0.00043 -0.00012 -0.00056
Se15 -0.00063 0.00270 -0.00056
Se16 -0.00008 0.00013 -0.00008
Se17 0.00031 -0.00500 -0.00505
Se18 -0.00007 0.00021 0.00030
Se19 -0.00016 0.00003 -0.00014
Se20 -0.00002 0.00076 -0.00055
Se21 0.00030 -0.00005 0.00001
Se22 0.00124 -0.01006 0.00649
Se23 0.00000 0.00000 -0.00051
Se24 0.00011 -0.00005 0.00008

Se8 moved by 0.00005 0.00336 0.01462; energy -165088.003617
F1 0.00004 0.00062 0.00049
F2 -0.00005 -0.00040 -0.00046
Si1 -0.00014 -0.00015 -0.00067
Si2 0.00054 0.00163 0.00008
Si3 0.00005 -0.00022 0.00018
Si4 -0.00065 0.00225 0.00141
Si5 -0.00027 0.00003 -0.00054
Si6 0.00020 -0.00206 -0.00161
Si7 -0.00017 -0.00009 -0.00025
Si8 0.00025 -0.00106 -0.00318
Fe1 -0.00045 0.00046 -0.00049
Fe2 -0.00013 0.00040 0.00072
Fe3 -0.00044 0.00090 0.00156
Fe4 0.00016 0.00318 0.00487
Fe5 0.00072 0.02258 0.02934
Fe6 -0.00242 -0.02898 0.04825
Se1 0.00006 0.00004 0.00040
Se2 -0.00045 -0.00174 0.00784
Se3 -0.00043 -0.00041 -0.00010
Se4 -0.00037 -0.00001 0.00043
Se5 -0.00028 -0.00361 0.00022
Se6 -0.00014 -0.00174 0.00252
Se7 0.00018 0.00001 -0.00009
Se8 0.00262 0.00163 -0.10173
Se9 0.00003 0.00006 0.00029
Se10 0.00044 0.00153 -0.00008
Se11 -0.00102 -0.00039 0.00883
Se12 -0.00033 0.00024 0.00044
Se13 -0.00007 0.00048 0.00055
Se14 0.00043 0.00003 -0.00027
Se15 0.00034 0.00134 -0.00290
Se16 -0.00004 0.00036 0.00069
Se17 0.00119 0.00561 0.00622
Se18 -0.00001 -0.00077 -0.00096
Se19 -0.00015 0.00001 -0.00011
Se20 0.00010 -0.00137 0.00034
Se21 0.00030 -0.00008 0.00017
Se22 0.00020 -0.00275 -0.00323
Se23 0.00005 0.00243 0.00048
Se24 0.00011 0.00003 0.00035

Se8 moved by -0.00005 -0.00336 -0.01462; energy -165088.003674
F1 0.00004 -0.00081 -0.00040
F2 -0.00004 0.00041 -0.00043
Si1 -0.00015 0.00024 0.00063
Si2 0.00054 -0.00091 -0.00067
Si3 0.00004 -0.00022 0.00045
Si4 0.00043 -0.00189 -0.00194
Si5 -0.00027 0.00045 0.00057
Si6 0.00016 0.00216 0.00332
Si7 -0.00016 0.00012 0.00053
Si8 0.00003 0.00162 0.00263
Fe1 -0.00014 -0.00083 0.00019
Fe2 -0.00015 -0.00046 -0.00077
Fe3 -0.00031 -0.00215 -0.00204
Fe4 0.00003 -0.00353 -0.00312
Fe5 -0.00088 -0.02087 -0.02770
Fe6 0.00230 0.03038 -0.04822
Se1 0.00005 -0.00023 -0.00020
Se2 0.00064 0.00173 -0.00893
Se3 0.00018 0.00033 0.00044
Se4 -0.00035 0.00005 0.00048
Se5 -0.00005 0.00328 0.00012
Se6 -0.00009 0.00167 -0.00430
Se7 0.00020 -0.00001 -0.00026
Se8 -0.00255 -0.00463 0.10080
Se9 0.00004 -0.00010 -0.00022
Se10 0.00017 -0.00088 0.00069
Se11 0.00018 -0.00019 -0.00810
Se12 -0.00032 0.00023 -0.00001
Se13 -0.00014 -0.00029 -0.00075
Se14 0.00043 -0.00030 -0.00065
Se15 -0.00012 -0.00098 0.00307
Se16 -0.00001 -0.00078 -0.00065
Se17 -0.00006 -0.00567 -0.00547
Se18 -0.00004 0.00087 0.00050
Se19 -0.00018 -0.00009 -0.00006
Se20 -0.00006 0.00180 -0.00096
Se21 0.00030 -0.00003 -0.00017
Se22 0.00020 0.00279 0.00226
Se23 -0.00001 -0.00213 -0.00040
Se24 0.00012 -0.00013 -0.00025

Se9 moved by 0.01500 0.00005 0.00003; energy -165088.003357
F1 0.00063 -0.00009 0.00006
F2 -0.00031 -0.00013 -0.00051
Si1 0.12301 -0.00110 -0.00297
Si2 0.00023 0.00047 -0.00015
Si3 0.00041 -0.00030 0.00033
Si4 -0.00008 0.00011 -0.00031
Si5 0.00030 0.00018 0.00004
Si6 -0.00082 -0.00001 0.00082
Si7 0.00148 0.00005 0.00007
Si8 0.00013 0.00038 -0.00021
Fe1 -0.00032 -0.00013 -0.00017
Fe2 -0.00014 -0.00006 0.00000
Fe3 -0.00036 -0.00058 -0.00016
Fe4 0.00013 -0.00035 0.00066
Fe5 -0.00009 0.00008 -0.00019
Fe6 -0.00003 0.00006 0.00021
Se1 0.00261 -0.00017 0.00009
Se2 0.00011 0.00010 -0.00026
Se3 -0.00009 -0.00004 0.00017
Se4 0.00160 0.00016 0.00089
Se5 -0.00015 -0.00004 0.00019
Se6 -0.00003 -0.00007 -0.00084
Se7 0.00032 -0.00001 -0.00018
Se8 0.00008 0.00000 0.00004
Se9 -0.13751 0.00160 0.00237
Se10 0.00032 0.00033 0.00027
Se11 -0.00042 -0.00027 0.00028
Se12 -0.00048 0.00012 0.00028
Se13 0.00307 0.00008 -0.00005
Se14 0.00078 -0.00029 -0.00040
Se15 0.00029 0.00008 0.00005
Se16 -0.00006 -0.00023 0.00000
Se17 0.00052 -0.00010 0.00034
Se18 0.00017 0.00005 -0.00032
Se19 0.00209 -0.00005 -0.00006
Se20 0.00001 0.00021 -0.00032
Se21 0.00050 -0.00005 0.00001
Se22 -0.00001 0.00000 -0.00018
Se23 0.00001 0.00010 0.00003
Se24 0.00208 -0.00008 0.00004

Se9 moved by -0.01500 -0.00005 -0.00003; energy -165088.003356
F1 -0.00054 -0.00010 0.00008
F2 0.00022 0.00010 -0.00036
Si1 -0.12327 -0.00230 -0.00344
Si2 0.00085 0.00032 -0.00038
Si3 -0.00031 -0.00013 0.00032
Si4 -0.00007 0.00012 -0.00031
Si5 -0.00083 0.00029 -0.00008
Si6 0.00117 -0.00001 0.00073
Si7 -0.00180 -0.00007 0.00017
Si8 0.00012 0.00037 -0.00022
Fe1 -0.00032 -0.00012 -0.00020
Fe2 -0.00014 -0.00005 0.00000
Fe3 -0.00036 -0.00058 -0.00016
Fe4 0.00004 -0.00029 0.00071
Fe5 -0.00010 0.00007 -0.00020
Fe6 -0.00005 0.00007 0.00022
Se1 -0.00251 0.00002 0.00010
Se2 0.00007 0.00008 -0.00027
Se3 -0.00011 -0.00004 0.00017
Se4 -0.00234 -0.00006 0.00013
Se5 -0.00015 -0.00005 0.00019
Se6 -0.00025 -0.00007 -0.00079
Se7 0.00006 0.00001 -0.00018
Se8 0.00008 -0.00001 0.00005
Se9 0.13754 0.00187 0.00391
Se10 0.00031 0.00033 0.00027
Se11 -0.00037 -0.00028 0.00027
Se12 -0.00017 0.00037 0.00014
Se13 -0.00329 0.00006 -0.00004
Se14 0.00009 0.00005 -0.00051
Se15 0.00029 0.00008 0.00005
Se16 0.00001 -0.00023 0.00000
Se17 0.00052 -0.00010 0.00034
Se18 -0.00021 0.00006 -0.00028
Se19 -0.00243 -0.00001 -0.00008
Se20 0.00002 0.00021 -0.00031
Se21 0.00010 -0.00005 0.00000
Se22 -0.00001 0.00001 -0.00019
Se23 0.00002 0.00010 0.00003
Se24 -0.00185 -0.00003 0.00010

Se9 moved by 0.00012 0.01500 -0.00009; energy -165088.003848
F1 0.00005 -0.00007 0.00029
F2 -0.00011 0.00139 -0.00069
Si1 0.00087 0.05601 0.06291
Si2 0.00050 -0.00061 0.00197
Si3 -0.00001 -0.00066 0.00118
Si4 -0.00009 0.00012 -0.00023
Si5 -0.00035 -0.00131 -0.00072
Si6 0.00017 0.00058 -0.00074
Si7 -0.00016 0.00930 -0.00574
Si8 0.00013 0.00018 -0.00020
Fe1 -0.00031 -0.00005 -0.00033
Fe2 -0.00014 -0.00006 -0.00001
Fe3 -0.00036 -0.00057 -0.00019
Fe4 0.00009 -0.00046 0.00003
Fe5 -0.00010 0.00011 -0.00024
Fe6 -0.00003 0.00014 0.00038
Se1 0.00004 0.00818 0.01623
Se2 0.00008 0.00006 -0.00029
Se3 -0.00011 -0.00006 0.00017
Se4 -0.00024 0.00076 0.00072
Se5 -0.00015 -0.00009 0.00017
Se6 -0.00014 -0.00022 -0.00043
Se7 0.00018 0.00038 -0.00017
Se8 0.00009 -0.00002 0.00013
Se9 -0.00074 -0.07217 -0.06926
Se10 0.00031 0.00029 0.00033
Se11 -0.00040 -0.00029 0.00037
Se12 -0.00028 0.00194 -0.00037
Se13 -0.00009 0.00198 -0.00087
Se14 0.00021 0.00327 -0.00203
Se15 0.00032 0.00013 0.00006
Se16 -0.00004 -0.00006 -0.00005
Se17 0.00054 -0.00006 0.00027
Se18 -0.00001 0.00060 0.00010
Se19 -0.00014 -0.00228 0.00167
Se20 0.00002 0.00023 -0.00031
Se21 0.00028 0.00053 0.00020
Se22 -0.00004 0.00011 -0.00025
Se23 0.00001 0.00014 0.00003
Se24 0.00015 -0.00736 -0.00411

Se9 moved by -0.00012 -0.01500 0.00009; energy -165088.003860
F1 0.00004 -0.00009 -0.00019
F2 0.00001 -0.00133 -0.00017
Si1 -0.00124 -0.05458 -0.06329
Si2 0.00058 0.00131 -0.00245
Si3 0.00010 0.00024 -0.00051
Si4 -0.00006 0.00010 -0.00039
Si5 -0.00019 0.00175 0.00066
Si6 0.00018 -0.00056 0.00239
Si7 -0.00017 -0.00932 0.00604
Si8 0.00012 0.00059 -0.00024
Fe1 -0.00033 -0.00021 -0.00004
Fe2 -0.00015 -0.00005 0.00001
Fe3 -0.00036 -0.00060 -0.00013
Fe4 0.00007 -0.00018 0.00132
Fe5 -0.00009 0.00003 -0.00015
Fe6 -0.00005 -0.00001 0.00005
Se1 0.00007 -0.00865 -0.01629
Se2 0.00009 0.00012 -0.00024
Se3 -0.00010 -0.00001 0.00017
Se4 -0.00049 -0.00064 0.00024
Se5 -0.00015 0.00000 0.00021
Se6 -0.00013 0.00008 -0.00122
Se7 0.00020 -0.00039 -0.00019
Se8 0.00007 0.00001 -0.00004
Se9 0.00090 0.07097 0.06970
Se10 0.00031 0.00036 0.00020
Se11 -0.00039 -0.00026 0.00018
Se12 -0.00037 -0.00144 0.00081
Se13 -0.00012 -0.00183 0.00072
Se14 0.00065 -0.00343 0.00107
Se15 0.00026 0.00002 0.00004
Se16 -0.00002 -0.00040 0.00006
Se17 0.00051 -0.00014 0.00041
Se18 -0.00003 -0.00047 -0.00068
Se19 -0.00020 0.00221 -0.00184
Se20 0.00001 0.00019 -0.00032
Se21 0.00032 -0.00062 -0.00018
Se22 0.00002 -0.00010 -0.00011
Se23 0.00002 0.00006 0.00003
Se24 0.00008 0.00726 0.00434

Se9 moved by 0.00005 0.00336 0.01462; energy -165088.002994
F1 0.00005 -0.00143 0.00191
F2 -0.00012 0.00147 0.00199
Si1 0.00019 0.07299 0.14657
Si2 0.00047 0.00091 -0.00192
Si3 0.00007 -0.00049 0.00190
Si4 -0.00012 0.00023 -0.00047
Si5 -0.00024 -0.00057 0.00082
Si6 0.00017 -0.00136 -0.00416
Si7 -0.00015 -0.00354 0.00126
Si8 0.00014 0.00073 -0.00075
Fe1 -0.00028 0.00030 -0.00094
Fe2 -0.00015 -0.00007 -0.00017
Fe3 -0.00037 -0.00052 -0.00028
Fe4 0.00009 -0.00035 0.00001
Fe5 -0.00012 -0.00016 -0.00052
Fe6 -0.00003 0.00019 0.00056
Se1 -0.00002 0.00695 0.00403
Se2 0.00008 -0.00004 -0.00043
Se3 -0.00013 -0.00008 0.00030
Se4 -0.00004 0.00047 0.00318
Se5 -0.00015 -0.00011 0.00033
Se6 -0.00016 0.00000 0.00118
Se7 0.00019 0.00006 -0.00078
Se8 0.00012 -0.00002 0.00033
Se9 -0.00051 -0.08362 -0.17023
Se10 0.00031 0.00017 0.00058
Se11 -0.00042 -0.00042 0.00039
Se12 -0.00034 0.00167 -0.00085
Se13 -0.00010 0.00059 0.00276
Se14 0.00054 -0.00142 -0.00066
Se15 0.00035 0.00034 0.00005
Se16 -0.00002 -0.00038 0.00031
Se17 0.00058 0.00006 0.00074
Se18 0.00001 0.00043 0.00050
Se19 -0.00017 0.00134 0.00009
Se20 0.00001 0.00034 -0.00034
Se21 0.00030 0.00036 -0.00027
Se22 -0.00010 0.00031 -0.00047
Se23 0.00002 -0.00011 0.00016
Se24 0.00001 0.00482 0.01330

Se9 moved by -0.00005 -0.00336 -0.01462; energy -165088.002989
F1 0.00004 0.00124 -0.00176
F2 0.00003 -0.00141 -0.00275
Si1 -0.00055 -0.07522 -0.14913
Si2 0.00061 -0.00006 0.00132
Si3 0.00003 0.00007 -0.00126
Si4 -0.00004 0.00000 -0.00015
Si5 -0.00029 0.00104 -0.00083
Si6 0.00018 0.00135 0.00566
Si7 -0.00018 0.00363 -0.00094
Si8 0.00011 0.00002 0.00031
Fe1 -0.00037 -0.00054 0.00057
Fe2 -0.00014 -0.00004 0.00017
Fe3 -0.00035 -0.00064 -0.00004
Fe4 0.00007 -0.00027 0.00138
Fe5 -0.00007 0.00030 0.00013
Fe6 -0.00005 -0.00006 -0.00014
Se1 0.00012 -0.00727 -0.00381
Se2 0.00009 0.00022 -0.00011
Se3 -0.00008 0.00001 0.00004
Se4 -0.00068 -0.00042 -0.00215
Se5 -0.00015 0.00002 0.00005
Se6 -0.00012 -0.00014 -0.00279
Se7 0.00020 -0.00007 0.00043
Se8 0.00004 0.00001 -0.00023
Se9 0.00064 0.08587 0.17297
Se10 0.00031 0.00049 -0.00004
Se11 -0.00038 -0.00012 0.00016
Se12 -0.00031 -0.00121 0.00131
Se13 -0.00011 -0.00038 -0.00290
Se14 0.00033 0.00112 -0.00023
Se15 0.00023 -0.00018 0.00005
Se16 -0.00004 -0.00008 -0.00031
Se17 0.00047 -0.00026 -0.00006
Se18 -0.00004 -0.00032 -0.00108
Se19 -0.00016 -0.00143 -0.00024
Se20 0.00002 0.00008 -0.00028
Se21 0.00029 -0.00047 0.00027
Se22 0.00008 -0.00030 0.00010
Se23 0.00001 0.00031 -0.00009
Se24 0.00022 -0.00489 -0.01360

Se10 moved by 0.01500 0.00005 0.00003; energy -165088.003770
F1 0.00007 -0.00025 0.00014
F2 -0.00006 0.00001 -0.00041
Si1 -0.00014 0.00003 -0.00005
Si2 0.00052 0.00032 -0.00034
Si3 0.00005 -0.00022 0.00032
Si4 -0.00018 -0.00011 -0.00029
Si5 -0.00027 0.00023 -0.00001
Si6 0.00134 0.00040 0.00056
Si7 -0.00017 0.00002 0.00015
Si8 0.00040 0.00023 -0.00040
Fe1 0.00335 0.00035 -0.00069
Fe2 -0.00024 -0.00055 -0.00067
Fe3 0.06495 -0.00103 0.00054
Fe4 0.00004 -0.00009 0.00071
Fe5 -0.00072 0.00029 -0.00037
Fe6 -0.00006 -0.00009 0.00060
Se1 0.00006 -0.00009 0.00010
Se2 0.00009 0.00004 -0.00059
Se3 -0.00023 -0.00003 0.00019
Se4 -0.00036 0.00003 0.00046
Se5 -0.00016 -0.00026 0.00031
Se6 0.00104 -0.00047 -0.00080
Se7 0.00019 0.00000 -0.00017
Se8 0.00009 0.00000 0.00018
Se9 0.00004 -0.00002 0.00005
Se10 -0.08242 0.00013 -0.00037
Se11 -0.00071 -0.00045 0.00040
Se12 -0.00032 0.00024 0.00023
Se13 0.00077 0.00004 -0.00016
Se14 0.00043 -0.00013 -0.00045
Se15 0.00341 0.00023 0.00081
Se16 0.00010 -0.00021 0.00002
Se17 0.00321 -0.00070 0.00082
Se18 0.00020 -0.00003 -0.00018
Se19 -0.00016 -0.00004 -0.00007
Se20 0.00567 0.00151 0.00000
Se21 0.00032 -0.00005 0.00000
Se22 -0.00036 0.00062 -0.00067
Se23 0.00012 0.00014 0.00006
Se24 0.00012 -0.00005 0.00006

Se10 moved by -0.01500 -0.00005 -0.00003; energy -165088.003765
F1 0.00002 0.00006 0.00000
F2 -0.00003 -0.00002 -0.00043
Si1 -0.00015 0.00003 -0.00006
Si2 0.00057 0.00049 -0.00021
Si3 0.00005 -0.00021 0.00033
Si4 0.00001 0.00037 -0.00030
Si5 -0.00026 0.00023 -0.00002
Si6 -0.00099 -0.00038 0.00096
Si7 -0.00015 0.00002 0.00015
Si8 -0.00014 0.00051 -0.00005
Fe1 -0.00396 -0.00059 0.00038
Fe2 -0.00005 0.00042 0.00065
Fe3 -0.06565 -0.00374 0.00043
Fe4 0.00012 -0.00052 0.00069
Fe5 0.00052 -0.00014 0.00000
Fe6 -0.00002 0.00023 -0.00017
Se1 0.00004 -0.00009 0.00009
Se2 0.00009 0.00013 0.00006
Se3 0.00001 -0.00004 0.00015
Se4 -0.00038 0.00002 0.00047
Se5 -0.00014 0.00017 0.00009
Se6 -0.00132 0.00034 -0.00083
Se7 0.00020 0.00000 -0.00018
Se8 0.00007 -0.00002 -0.00011
Se9 0.00003 -0.00001 0.00005
Se10 0.08301 0.00416 -0.00045
Se11 -0.00009 -0.00009 0.00014
Se12 -0.00033 0.00023 0.00022
Se13 -0.00098 0.00016 0.00001
Se14 0.00043 -0.00013 -0.00046
Se15 -0.00282 -0.00010 -0.00068
Se16 -0.00016 -0.00025 -0.00002
Se17 -0.00213 0.00051 -0.00014
Se18 -0.00023 0.00011 -0.00042
Se19 -0.00018 -0.00004 -0.00008
Se20 -0.00565 -0.00111 -0.00063
Se21 0.00028 -0.00006 0.00001
Se22 0.00035 -0.00063 0.00031
Se23 -0.00008 0.00007 0.00000
Se24 0.00011 -0.00006 0.00006

Se10 moved by 0.00012 0.01500 -0.00009; energy -165088.003496
F1 -0.00004 -0.00053 0.00003
F2 -0.00005 0.00006 -0.00045
Si1 -0.00015 0.00011 0.00030
Si2 0.00053 0.00028 -0.00021
Si3 0.00005 -0.00020 0.00042
Si4 -0.00015 -0.00220 -0.00119
Si5 -0.00027 0.00035 0.00030
Si6 0.00023 0.00110 0.00105
Si7 -0.00016 0.00007 0.00039
Si8 0.00014 0.00149 0.00067
Fe1 0.00123 0.01839 0.01736
Fe2 -0.00027 -0.00014 -0.00093
Fe3 0.00085 0.07886 -0.02895
Fe4 0.00012 0.00054 0.00039
Fe5 -0.00003 0.00000 -0.00036
Fe6 -0.00006 0.00033 0.00036
Se1 0.00005 -0.00015 -0.00003
Se2 0.00010 -0.00024 -0.00053
Se3 -0.00016 0.00083 0.00105
Se4 -0.00038 -0.00006 0.00057
Se5 -0.00011 0.00156 0.00173
Se6 -0.00005 -0.00197 -0.00121
Se7 0.00020 0.00000 -0.00021
Se8 0.00000 0.00058 0.00114
Se9 0.00003 -0.00005 -0.00011
Se10 -0.00189 -0.11750 0.00961
Se11 -0.00037 0.00138 0.00047
Se12 -0.00032 0.00022 0.00009
Se13 -0.00012 -0.00016 -0.00083
Se14 0.00043 -0.00023 -0.00057
Se15 0.00025 0.01062 0.00462
Se16 -0.00008 -0.00054 -0.00018
Se17 0.00030 -0.00140 -0.00017
Se18 0.00002 -0.00032 -0.00021
Se19 -0.00017 -0.00008 -0.00015
Se20 -0.00026 0.00940 -0.00393
Se21 0.00030 -0.00003 -0.00009
Se22 0.00010 -0.00001 -0.00041
Se23 0.00002 -0.00029 0.00027
Se24 0.00012 -0.00007 -0.00010

Se10 moved by -0.00012 -0.01500 0.00009; energy -165088.003487
F1 0.00013 0.00036 0.00010
F2 -0.00004 -0.00007 -0.00040
Si1 -0.00014 -0.00004 -0.00042
Si2 0.00055 0.00055 -0.00033
Si3 0.00005 -0.00024 0.00021
Si4 -0.00001 0.00256 0.00067
Si5 -0.00027 0.00010 -0.00034
Si6 0.00012 -0.00113 0.00048
Si7 -0.00016 -0.00004 -0.00011
Si8 0.00011 -0.00085 -0.00121
Fe1 -0.00188 -0.01901 -0.01861
Fe2 -0.00001 0.00001 0.00092
Fe3 -0.00170 -0.08245 0.02998
Fe4 0.00005 -0.00113 0.00100
Fe5 -0.00015 0.00016 -0.00001
Fe6 -0.00002 -0.00018 0.00007
Se1 0.00005 -0.00002 0.00022
Se2 0.00007 0.00040 0.00000
Se3 -0.00005 -0.00093 -0.00071
Se4 -0.00035 0.00011 0.00036
Se5 -0.00019 -0.00168 -0.00141
Se6 -0.00023 0.00187 -0.00034
Se7 0.00019 0.00000 -0.00014
Se8 0.00016 -0.00056 -0.00107
Se9 0.00003 0.00002 0.00020
Se10 0.00265 0.12123 -0.00975
Se11 -0.00042 -0.00200 0.00007
Se12 -0.00033 0.00025 0.00036
Se13 -0.00010 0.00037 0.00069
Se14 0.00043 -0.00003 -0.00034
Se15 0.00034 -0.01061 -0.00465
Se16 0.00002 0.00011 0.00020
Se17 0.00073 0.00122 0.00092
Se18 -0.00005 0.00040 -0.00040
Se19 -0.00017 0.00000 -0.00001
Se20 0.00030 -0.00914 0.00356
Se21 0.00030 -0.00007 0.00010
Se22 -0.00012 -0.00002 0.00007
Se23 0.00001 0.00055 -0.00020
Se24 0.00011 -0.00004 0.00022

Se10 moved by 0.00005 0.00336 0.01462; energy -165088.003991
F1 0.00002 0.00062 0.00019
F2 -0.00005 -0.00011 -0.00040
Si1 -0.00014 -0.00010 -0.00069
Si2 0.00052 0.00085 0.00016
Si3 0.00005 -0.00026 0.00006
Si4 -0.00004 0.00086 0.00105
Si5 -0.00027 0.00002 -0.00059
Si6 0.00017 -0.00253 -0.00054
Si7 -0.00016 0.00000 -0.00012
Si8 0.00001 -0.00014 -0.00058
Fe1 0.00031 0.01723 0.02454
Fe2 -0.00022 0.00075 0.00224
Fe3 -0.00029 -0.01060 0.00632
Fe4 0.00013 -0.00052 0.00063
Fe5 0.00009 -0.00059 0.00053
Fe6 -0.00007 0.00042 -0.00048
Se1 0.00005 0.00002 0.00023
Se2 -0.00001 -0.00034 0.00053
Se3 -0.00002 -0.00036 0.00058
Se4 -0.00038 0.00000 0.00033
Se5 -0.00007 0.00158 0.00304
Se6 -0.00023 0.00359 0.00787
Se7 0.00019 0.00002 -0.00004
Se8 -0.00014 0.00014 -0.00011
Se9 0.00003 0.00004 0.00030
Se10 -0.00021 -0.01682 -0.05250
Se11 -0.00027 -0.00077 -0.00008
Se12 -0.00033 0.00024 0.00045
Se13 -0.00022 0.00061 0.00127
Se14 0.00043 0.00005 -0.00023
Se15 0.00088 0.00931 0.00330
Se16 -0.00003 -0.00008 -0.00003
Se17 -0.00027 0.00230 -0.00033
Se18 0.00000 -0.00028 -0.00088
Se19 -0.00017 -0.00003 0.00001
Se20 -0.00022 -0.00447 0.00256
Se21 0.00029 -0.00009 0.00020
Se22 0.00043 -0.00098 0.00081
Se23 0.00009 0.00045 0.00006
Se24 0.00011 -0.00006 0.00033

Se10 moved by -0.00005 -0.00336 -0.01462; energy -165088.003933
F1 0.00007 -0.00079 -0.00005
F2 -0.00005 0.00010 -0.00045
Si1 -0.00015 0.00017 0.00059
Si2 0.00057 -0.00004 -0.00071
Si3 0.00005 -0.00019 0.00057
Si4 -0.00012 -0.00047 -0.00157
Si5 -0.00027 0.00044 0.00057
Si6 0.00019 0.00255 0.00208
Si7 -0.00017 0.00002 0.00039
Si8 0.00024 0.00075 0.00003
Fe1 -0.00097 -0.01913 -0.02687
Fe2 -0.00006 -0.00088 -0.00220
Fe3 -0.00041 0.00998 -0.00705
Fe4 0.00004 -0.00010 0.00078
Fe5 -0.00028 0.00075 -0.00091
Fe6 -0.00001 -0.00028 0.00090
Se1 0.00005 -0.00020 -0.00003
Se2 0.00019 0.00052 -0.00107
Se3 -0.00018 0.00024 -0.00024
Se4 -0.00035 0.00005 0.00060
Se5 -0.00023 -0.00166 -0.00256
Se6 -0.00004 -0.00373 -0.00973
Se7 0.00019 -0.00002 -0.00031
Se8 0.00030 -0.00016 0.00018
Se9 0.00004 -0.00008 -0.00021
Se10 0.00081 0.01845 0.05551
Se11 -0.00052 0.00015 0.00063
Se12 -0.00032 0.00023 -0.00001
Se13 0.00001 -0.00042 -0.00143
Se14 0.00043 -0.00031 -0.00068
Se15 -0.00033 -0.00918 -0.00327
Se16 -0.00002 -0.00035 0.00005
Se17 0.00133 -0.00246 0.00109
Se18 -0.00003 0.00039 0.00028
Se19 -0.00017 -0.00004 -0.00017
Se20 0.00027 0.00499 -0.00320
Se21 0.00030 -0.00001 -0.00019
Se22 -0.00043 0.00097 -0.00117
Se23 -0.00006 -0.00020 0.00003
Se24 0.00012 -0.00005 -0.00021

Se11 moved by 0.01500 0.00005 0.00003; energy -165088.003859
F1 0.00004 -0.00014 0.00003
F2 -0.00004 0.00001 -0.00042
Si1 -0.00016 0.00004 -0.00001
Si2 0.00052 0.00039 -0.00027
Si3 0.00000 -0.00018 0.00037
Si4 0.01235 -0.00049 -0.00067
Si5 -0.00027 0.00024 0.00002
Si6 0.00017 0.00017 0.00099
Si7 0.00015 0.00007 0.00028
Si8 -0.00053 0.00033 0.00002
Fe1 -0.00033 -0.00024 -0.00023
Fe2 0.00059 0.00000 0.00011
Fe3 -0.00005 -0.00069 -0.00039
Fe4 0.00018 -0.00043 0.00049
Fe5 0.05213 0.00122 -0.00215
Fe6 -0.00017 0.00018 0.00006
Se1 -0.00010 -0.00010 0.00008
Se2 -0.00010 0.00014 -0.00002
Se3 0.01090 0.00012 0.00036
Se4 -0.00039 0.00001 0.00051
Se5 -0.00378 0.00040 0.00024
Se6 -0.00015 0.00008 -0.00110
Se7 0.00046 0.00000 -0.00024
Se8 0.00243 -0.00013 -0.00055
Se9 0.00001 -0.00002 0.00002
Se10 0.00003 0.00037 0.00038
Se11 -0.07032 -0.00074 0.00151
Se12 -0.00032 0.00022 0.00021
Se13 -0.00012 0.00007 -0.00013
Se14 0.00045 -0.00014 -0.00049
Se15 0.00019 0.00007 0.00034
Se16 0.00052 -0.00011 0.00013
Se17 -0.00280 -0.00059 0.00069
Se18 0.00000 0.00011 -0.00030
Se19 -0.00147 -0.00001 0.00017
Se20 -0.00025 0.00019 -0.00036
Se21 0.00029 -0.00005 -0.00001
Se22 -0.00026 -0.00032 0.00030
Se23 0.00013 0.00005 0.00002
Se24 0.00004 -0.00008 0.00001

Se11 moved by -0.01500 -0.00005 -0.00003; energy -165088.003869
F1 0.00005 -0.00002 0.00011
F2 -0.00005 -0.00002 -0.00043
Si1 -0.00013 0.00003 -0.00010
Si2 0.00057 0.00043 -0.00027
Si3 0.00010 -0.00025 0.00028
Si4 -0.01298 0.00147 -0.00014
Si5 -0.00027 0.00021 -0.00005
Si6 0.00018 -0.00018 0.00053
Si7 -0.00047 -0.00002 0.00001
Si8 0.00096 0.00024 -0.00066
Fe1 -0.00032 0.00000 -0.00013
Fe2 -0.00091 -0.00014 -0.00009
Fe3 -0.00073 -0.00045 0.00011
Fe4 -0.00005 -0.00018 0.00094
Fe5 -0.05245 0.00067 -0.00077
Fe6 0.00001 -0.00009 0.00048
Se1 0.00021 -0.00008 0.00010
Se2 0.00037 0.00004 -0.00057
Se3 -0.01140 -0.00035 0.00015
Se4 -0.00034 0.00004 0.00041
Se5 0.00365 -0.00041 0.00021
Se6 -0.00012 -0.00024 -0.00048
Se7 -0.00009 0.00000 -0.00012
Se8 -0.00228 0.00018 0.00059
Se9 0.00006 -0.00001 0.00007
Se10 0.00066 0.00030 0.00014
Se11 0.06923 -0.00240 0.00168
Se12 -0.00033 0.00024 0.00024
Se13 -0.00009 0.00013 -0.00002
Se14 0.00042 -0.00011 -0.00042
Se15 0.00044 0.00007 -0.00029
Se16 -0.00060 -0.00033 -0.00012
Se17 0.00460 0.00063 0.00011
Se18 -0.00004 -0.00001 -0.00030
Se19 0.00114 -0.00009 -0.00037
Se20 0.00025 0.00019 -0.00024
Se21 0.00030 -0.00005 0.00002
Se22 0.00042 0.00038 -0.00074
Se23 -0.00010 0.00024 0.00006
Se24 0.00019 -0.00004 0.00010

Se11 moved by 0.00012 0.01500 -0.00009; energy -165088.002824
F1 0.00004 -0.00022 -0.00029
F2 -0.00005 0.00013 -0.00066
Si1 -0.00015 0.00001 0.00043
Si2 0.00052 -0.00016 -0.00039
Si3 0.00002 0.00063 0.00220
Si4 -0.00015 0.13761 -0.00409
Si5 -0.00027 0.00022 0.00029
Si6 0.00019 0.00055 0.00191
Si7 -0.00017 -0.00023 0.00068
Si8 -0.00032 0.00161 0.00222
Fe1 -0.00042 0.00006 0.00013
Fe2 0.00070 -0.00395 -0.00065
Fe3 -0.00024 0.00000 -0.00073
Fe4 0.00019 -0.00011 0.00118
Fe5 0.00152 0.02054 -0.02201
Fe6 0.00016 0.00040 0.00154
Se1 0.00006 -0.00001 0.00008
Se2 -0.00014 0.00022 -0.00131
Se3 0.00051 0.01893 -0.00151
Se4 -0.00040 0.00000 0.00040
Se5 -0.00122 0.01490 0.00783
Se6 -0.00026 -0.00042 -0.00139
Se7 0.00027 -0.00040 -0.00123
Se8 0.00023 0.00055 -0.00017
Se9 0.00003 -0.00003 -0.00011
Se10 0.00013 0.00208 -0.00069
Se11 0.00047 -0.21047 0.02002
Se12 -0.00033 0.00006 0.00006
Se13 -0.00011 -0.00003 -0.00055
Se14 0.00045 -0.00025 -0.00106
Se15 0.00044 -0.00080 -0.00074
Se16 0.00012 0.01079 0.00370
Se17 -0.00152 0.00947 -0.00764
Se18 0.00001 0.00044 0.00011
Se19 -0.00012 0.00027 0.00088
Se20 0.00038 -0.00218 0.00313
Se21 0.00030 -0.00006 -0.00022
Se22 -0.00072 -0.00003 -0.00093
Se23 -0.00027 0.00025 0.00003
Se24 0.00011 -0.00033 -0.00045

Se11 moved by -0.00012 -0.01500 0.00009; energy -165088.002700
F1 0.00005 0.00004 0.00038
F2 -0.00005 -0.00013 -0.00019
Si1 -0.00014 0.00008 -0.00049
Si2 0.00056 0.00090 -0.00020
Si3 0.00007 -0.00112 -0.00168
Si4 0.00017 -0.14753 0.00404
Si5 -0.00027 0.00027 -0.00026
Si6 0.00016 -0.00049 -0.00025
Si7 -0.00016 0.00024 -0.00048
Si8 0.00056 -0.00145 -0.00322
Fe1 -0.00023 -0.00025 -0.00041
Fe2 -0.00100 0.00385 0.00057
Fe3 -0.00050 -0.00104 0.00053
Fe4 -0.00002 -0.00048 0.00026
Fe5 -0.00158 -0.01999 0.02080
Fe6 -0.00024 -0.00016 -0.00100
Se1 0.00004 -0.00019 0.00012
Se2 0.00031 -0.00004 0.00067
Se3 -0.00072 -0.01987 0.00198
Se4 -0.00033 0.00005 0.00053
Se5 0.00093 -0.01556 -0.00794
Se6 -0.00002 0.00023 -0.00030
Se7 0.00012 0.00041 0.00093
Se8 -0.00006 -0.00063 0.00040
Se9 0.00003 0.00000 0.00019
Se10 0.00050 -0.00129 0.00101
Se11 -0.00150 0.22059 -0.01890
Se12 -0.00032 0.00043 0.00038
Se13 -0.00010 0.00022 0.00035
Se14 0.00042 -0.00003 0.00019
Se15 0.00015 0.00084 0.00072
Se16 -0.00014 -0.01086 -0.00343
Se17 0.00250 -0.00947 0.00863
Se18 -0.00004 -0.00029 -0.00064
Se19 -0.00022 -0.00037 -0.00106
Se20 -0.00034 0.00254 -0.00362
Se21 0.00030 -0.00004 0.00023
Se22 0.00068 0.00005 0.00048
Se23 0.00031 0.00030 0.00010
Se24 0.00012 0.00024 0.00056

Se11 moved by 0.00005 0.00336 0.01462; energy -165088.003848
F1 0.00004 0.00000 0.00015
F2 -0.00005 -0.00007 -0.00032
Si1 -0.00014 -0.00026 -0.00004
Si2 0.00054 0.00051 -0.00036
Si3 0.00005 -0.00073 -0.00071
Si4 -0.00099 0.03992 0.01498
Si5 -0.00027 0.00032 0.00007
Si6 0.00018 -0.00026 0.00033
Si7 -0.00023 -0.00044 0.00072
Si8 0.00020 -0.00026 -0.00276
Fe1 -0.00038 0.00015 -0.00014
Fe2 0.00026 -0.00038 0.00271
Fe3 -0.00040 -0.00019 -0.00008
Fe4 0.00007 -0.00004 0.00063
Fe5 0.00019 -0.01636 0.03435
Fe6 -0.00008 0.00166 -0.00027
Se1 0.00009 -0.00008 0.00142
Se2 0.00008 0.00019 0.00030
Se3 -0.00014 -0.01005 -0.00122
Se4 -0.00037 0.00003 0.00051
Se5 -0.00051 0.01173 0.00137
Se6 -0.00018 -0.00049 -0.00020
Se7 0.00018 0.00019 0.00017
Se8 0.00007 -0.00235 0.00897
Se9 0.00004 0.00008 0.00010
Se10 0.00040 0.00090 -0.00033
Se11 -0.00025 -0.03050 -0.06795
Se12 -0.00032 0.00053 0.00026
Se13 -0.00010 0.00014 0.00003
Se14 0.00042 -0.00013 -0.00011
Se15 0.00047 -0.00030 -0.00062
Se16 0.00012 0.00464 0.00254
Se17 0.00051 -0.00064 -0.00004
Se18 -0.00002 0.00002 -0.00035
Se19 0.00023 0.00130 0.00580
Se20 0.00002 0.00007 0.00048
Se21 0.00030 -0.00006 0.00005
Se22 -0.00010 0.00072 -0.00080
Se23 -0.00007 0.00001 0.00022
Se24 0.00014 0.00049 0.00013

Se11 moved by -0.00005 -0.00336 -0.01462; energy -165088.003834
F1 0.00004 -0.00018 -0.00003
F2 -0.00005 0.00006 -0.00053
Si1 -0.00015 0.00032 -0.00007
Si2 0.00054 0.00029 -0.00019
Si3 0.00004 0.00030 0.00137
Si4 0.00086 -0.03949 -0.01497
Si5 -0.00027 0.00014 -0.00010
Si6 0.00018 0.00028 0.00124
Si7 -0.00010 0.00051 -0.00034
Si8 0.00005 0.00092 0.00229
Fe1 -0.00026 -0.00040 -0.00023
Fe2 -0.00055 0.00023 -0.00273
Fe3 -0.00033 -0.00095 -0.00021
Fe4 0.00009 -0.00058 0.00078
Fe5 -0.00042 0.01751 -0.03500
Fe6 0.00000 -0.00152 0.00068
Se1 0.00002 -0.00010 -0.00122
Se2 0.00010 -0.00001 -0.00084
Se3 -0.00007 0.01001 0.00152
Se4 -0.00036 0.00003 0.00042
Se5 0.00020 -0.01195 -0.00100
Se6 -0.00010 0.00034 -0.00144
Se7 0.00021 -0.00019 -0.00053
Se8 0.00009 0.00236 -0.00900
Se9 0.00003 -0.00011 -0.00002
Se10 0.00023 -0.00024 0.00086
Se11 -0.00050 0.02881 0.06793
Se12 -0.00033 -0.00006 0.00018
Se13 -0.00012 0.00006 -0.00019
Se14 0.00044 -0.00013 -0.00081
Se15 0.00011 0.00045 0.00071
Se16 -0.00017 -0.00496 -0.00248
Se17 0.00054 0.00031 0.00083
Se18 -0.00002 0.00008 -0.00025
Se19 -0.00056 -0.00136 -0.00572
Se20 0.00001 0.00038 -0.00112
Se21 0.00030 -0.00004 -0.00004
Se22 0.00009 -0.00072 0.00042
Se23 0.00010 0.00019 -0.00016
Se24 0.00010 -0.00060 -0.00002

Se12 moved by 0.01500 0.00005 0.00003; energy -165088.004267
F1 0.00003 -0.00008 0.00006
F2 -0.00009 0.00001 -0.00044
Si1 0.00008 0.00005 -0.00003
Si2 0.00054 0.00041 -0.00027
Si3 0.00875 0.00052 0.00039
Si4 -0.00014 0.00010 -0.00031
Si5 0.00909 0.00046 -0.00023
Si6 0.00017 0.00000 0.00078
Si7 -0.00036 -0.00002 0.00012
Si8 0.00013 0.00037 -0.00021
Fe1 -0.00032 -0.00013 -0.00018
Fe2 -0.00013 -0.00004 0.00000
Fe3 -0.00036 -0.00058 -0.00016
Fe4 0.00008 -0.00031 0.00070
Fe5 -0.00010 0.00007 -0.00019
Fe6 -0.00004 0.00006 0.00021
Se1 -0.00045 -0.00007 0.00012
Se2 0.00009 0.00009 -0.00027
Se3 0.00001 -0.00003 0.00017
Se4 -0.00037 0.00003 0.00046
Se5 -0.00012 -0.00005 0.00018
Se6 -0.00013 -0.00007 -0.00082
Se7 0.00290 0.00000 -0.00028
Se8 0.00008 0.00000 0.00004
Se9 -0.00012 0.00005 0.00002
Se10 0.00031 0.00033 0.00027
Se11 -0.00039 -0.00027 0.00027
Se12 -0.01584 -0.00080 0.00045
Se13 -0.00004 0.00010 -0.00008
Se14 -0.00682 -0.00011 -0.00045
Se15 0.00029 0.00008 0.00005
Se16 -0.00001 -0.00024 -0.00001
Se17 0.00053 -0.00010 0.00034
Se18 -0.00002 0.00005 -0.00030
Se19 -0.00002 -0.00005 -0.00006
Se20 0.00001 0.00021 -0.00031
Se21 0.00291 -0.00006 0.00002
Se22 -0.00001 0.00001 -0.00018
Se23 -0.00005 0.00009 0.00006
Se24 -0.00008 -0.00003 0.00005

Se12 moved by -0.01500 -0.00005 -0.00003; energy -165088.004276
F1 0.00006 -0.00009 0.00008
F2 0.00000 -0.00002 -0.00038
Si1 -0.00037 -0.00001 -0.00004
Si2 0.00054 0.00039 -0.00032
Si3 -0.00866 0.00003 0.00029
Si4 -0.00002 0.00012 -0.00027
Si5 -0.00963 0.00044 -0.00060
Si6 0.00018 -0.00001 0.00073
Si7 0.00003 -0.00001 0.00019
Si8 0.00013 0.00036 -0.00021
Fe1 -0.00032 -0.00012 -0.00019
Fe2 -0.00015 -0.00006 0.00001
Fe3 -0.00036 -0.00058 -0.00016
Fe4 0.00008 -0.00031 0.00069
Fe5 -0.00009 0.00007 -0.00019
Fe6 -0.00004 0.00007 0.00022
Se1 0.00055 -0.00011 0.00005
Se2 0.00009 0.00009 -0.00027
Se3 -0.00022 -0.00004 0.00015
Se4 -0.00037 0.00003 0.00048
Se5 -0.00018 -0.00006 0.00017
Se6 -0.00014 -0.00007 -0.00079
Se7 -0.00252 -0.00007 -0.00012
Se8 0.00008 -0.00001 0.00005
Se9 0.00019 -0.00005 0.00007
Se10 0.00031 0.00033 0.00027
Se11 -0.00040 -0.00027 0.00027
Se12 0.01519 -0.00018 0.00081
Se13 -0.00017 0.00011 -0.00006
Se14 0.00768 -0.00003 -0.00053
Se15 0.00029 0.00008 0.00005
Se16 -0.00005 -0.00021 0.00000
Se17 0.00052 -0.00010 0.00033
Se18 -0.00002 0.00006 -0.00028
Se19 -0.00031 -0.00001 -0.00010
Se20 0.00002 0.00021 -0.00031
Se21 -0.00232 -0.00004 0.00007
Se22 -0.00001 0.00001 -0.00019
Se23 0.00008 0.00012 0.00000
Se24 0.00031 -0.00004 0.00005

Se12 moved by 0.00012 0.01500 -0.00009; energy -165088.002769
F1 0.00004 0.00037 -0.00010
F2 -0.00007 -0.00006 -0.00171
Si1 -0.00012 -0.00004 -0.00154
Si2 0.00054 0.00086 0.00159
Si3 -0.00012 0.13755 0.01337
Si4 -0.00007 -0.00029 -0.00174
Si5 -0.00022 0.04505 -0.04172
Si6 0.00018 -0.00032 0.00149
Si7 -0.00012 0.00203 -0.00032
Si8 0.00015 0.00139 -0.00095
Fe1 -0.00032 -0.00024 -0.00008
Fe2 -0.00021 0.00015 -0.00039
Fe3 -0.00036 -0.00060 -0.00014
Fe4 0.00008 -0.00028 0.00107
Fe5 -0.00009 -0.00013 -0.00051
Fe6 -0.00005 -0.00005 -0.00006
Se1 0.00005 0.00283 0.00310
Se2 0.00009 0.00010 -0.00013
Se3 -0.00012 0.00037 0.00093
Se4 -0.00036 -0.00024 0.00009
Se5 -0.00012 0.00058 0.00101
Se6 -0.00013 0.00001 -0.00121
Se7 0.00009 0.00899 0.00518
Se8 0.00007 0.00007 0.00003
Se9 -0.00010 0.00169 0.00115
Se10 0.00032 0.00032 0.00027
Se11 -0.00041 -0.00046 0.00063
Se12 -0.00008 -0.21493 0.03306
Se13 -0.00010 0.00002 -0.00041
Se14 0.00061 0.02298 -0.01738
Se15 0.00027 0.00004 0.00010
Se16 -0.00006 -0.00059 0.00063
Se17 0.00053 0.00003 0.00085
Se18 -0.00001 -0.00022 -0.00090
Se19 -0.00018 0.00208 -0.00147
Se20 0.00000 0.00027 -0.00037
Se21 0.00035 -0.00665 0.00602
Se22 0.00003 0.00001 -0.00008
Se23 0.00005 -0.00097 0.00072
Se24 -0.00001 -0.00173 -0.00007

Se12 moved by -0.00012 -0.01500 0.00009; energy -165088.002695
F1 0.00005 -0.00060 0.00015
F2 -0.00002 0.00011 0.00073
Si1 -0.00017 0.00024 0.00143
Si2 0.00054 -0.00004 -0.00192
Si3 0.00025 -0.14882 -0.01459
Si4 -0.00008 0.00049 0.00101
Si5 -0.00031 -0.04486 0.04305
Si6 0.00017 0.00043 0.00029
Si7 -0.00020 -0.00184 0.00059
Si8 0.00010 -0.00056 0.00048
Fe1 -0.00032 -0.00004 -0.00025
Fe2 -0.00008 -0.00026 0.00037
Fe3 -0.00036 -0.00057 -0.00018
Fe4 0.00009 -0.00036 0.00039
Fe5 -0.00009 0.00027 0.00011
Fe6 -0.00003 0.00016 0.00044
Se1 0.00006 -0.00295 -0.00284
Se2 0.00008 0.00009 -0.00038
Se3 -0.00009 -0.00043 -0.00056
Se4 -0.00037 0.00028 0.00080
Se5 -0.00018 -0.00063 -0.00056
Se6 -0.00015 -0.00014 -0.00054
Se7 0.00030 -0.00895 -0.00564
Se8 0.00009 -0.00007 0.00005
Se9 0.00017 -0.00171 -0.00104
Se10 0.00031 0.00034 0.00026
Se11 -0.00039 -0.00010 -0.00006
Se12 -0.00063 0.22645 -0.03205
Se13 -0.00011 0.00016 0.00017
Se14 0.00026 -0.02365 0.01682
Se15 0.00031 0.00009 0.00000
Se16 0.00001 0.00011 -0.00060
Se17 0.00052 -0.00023 -0.00013
Se18 -0.00002 0.00029 0.00021
Se19 -0.00016 -0.00213 0.00127
Se20 0.00003 0.00015 -0.00026
Se21 0.00025 0.00664 -0.00633
Se22 -0.00004 -0.00001 -0.00027
Se23 -0.00002 0.00110 -0.00063
Se24 0.00024 0.00155 0.00021

Se12 moved by 0.00005 0.00336 0.01462; energy -165088.003167
F1 0.00004 0.00145 0.00133
F2 -0.00006 -0.00129 0.00135
Si1 -0.00016 0.00197 0.00294
Si2 0.00055 0.00109 -0.00325
Si3 0.00001 0.04355 0.03111
Si4 -0.00010 -0.00001 -0.00086
Si5 -0.00023 -0.03043 0.11650
Si6 0.00017 -0.00261 -0.00265
Si7 -0.00017 -0.00074 -0.00021
Si8 0.00015 0.00075 -0.00110
Fe1 -0.00029 0.00015 -0.00083
Fe2 -0.00019 0.00019 -0.00033
Fe3 -0.00037 -0.00052 -0.00025
Fe4 0.00009 -0.00007 -0.00008
Fe5 -0.00012 -0.00026 -0.00061
Fe6 -0.00003 0.00026 0.00061
Se1 0.00007 0.00328 0.00150
Se2 0.00007 -0.00013 -0.00047
Se3 -0.00012 0.00037 0.00021
Se4 -0.00037 0.00003 0.00091
Se5 -0.00012 0.00011 0.00058
Se6 -0.00015 -0.00011 0.00085
Se7 0.00011 0.01808 0.00101
Se8 0.00012 0.00003 0.00026
Se9 0.00007 -0.00020 -0.00066
Se10 0.00032 0.00019 0.00053
Se11 -0.00041 -0.00047 0.00043
Se12 -0.00022 -0.01621 -0.16386
Se13 -0.00010 0.00074 0.00123
Se14 0.00041 -0.01198 -0.00390
Se15 0.00035 0.00031 0.00011
Se16 -0.00006 -0.00042 0.00063
Se17 0.00057 0.00011 0.00083
Se18 -0.00002 0.00025 0.00081
Se19 -0.00016 -0.00097 0.00002
Se20 0.00001 0.00030 -0.00032
Se21 0.00026 -0.00593 0.01629
Se22 -0.00010 0.00029 -0.00036
Se23 0.00003 -0.00057 0.00034
Se24 0.00015 -0.00059 -0.00063

Se12 moved by -0.00005 -0.00336 -0.01462; energy -165088.003200
F1 0.00005 -0.00161 -0.00119
F2 -0.00003 0.00128 -0.00220
Si1 -0.00013 -0.00190 -0.00302
Si2 0.00053 -0.00028 0.00270
Si3 0.00009 -0.04502 -0.03011
Si4 -0.00005 0.00025 0.00023
Si5 -0.00031 0.02778 -0.11012
Si6 0.00018 0.00260 0.00419
Si7 -0.00015 0.00077 0.00054
Si8 0.00010 0.00000 0.00067
Fe1 -0.00035 -0.00040 0.00045
Fe2 -0.00009 -0.00031 0.00033
Fe3 -0.00036 -0.00065 -0.00007
Fe4 0.00008 -0.00055 0.00148
Fe5 -0.00007 0.00040 0.00022
Fe6 -0.00005 -0.00013 -0.00018
Se1 0.00003 -0.00333 -0.00127
Se2 0.00010 0.00031 -0.00007
Se3 -0.00009 -0.00045 0.00012
Se4 -0.00036 0.00002 0.00002
Se5 -0.00018 -0.00020 -0.00019
Se6 -0.00013 -0.00003 -0.00247
Se7 0.00028 -0.01831 -0.00142
Se8 0.00004 -0.00004 -0.00017
Se9 -0.00001 0.00020 0.00075
Se10 0.00031 0.00046 0.00001
Se11 -0.00038 -0.00008 0.00012
Se12 -0.00044 0.02087 0.15721
Se13 -0.00011 -0.00053 -0.00138
Se14 0.00045 0.01179 0.00289
Se15 0.00023 -0.00016 -0.00001
Se16 0.00000 -0.00004 -0.00064
Se17 0.00047 -0.00031 -0.00015
Se18 -0.00001 -0.00015 -0.00141
Se19 -0.00018 0.00087 -0.00017
Se20 0.00002 0.00012 -0.00030
Se21 0.00033 0.00579 -0.01586
Se22 0.00008 -0.00027 -0.00001
Se23 0.00000 0.00077 -0.00027
Se24 0.00008 0.00049 0.00073

Se13 moved by 0.01500 0.00005 0.00003; energy -165088.003199
F1 0.01362 -0.00015 0.00030
F2 -0.00006 -0.00001 -0.00042
Si1 -0.00073 0.00006 -0.00006
Si2 0.00063 0.00040 -0.00029
Si3 0.00009 -0.00022 0.00033
Si4 -0.00009 0.00010 -0.00032
Si5 -0.00089 0.00019 -0.00003
Si6 0.13227 -0.00075 0.00438
Si7 -0.00052 0.00003 0.00016
Si8 0.00014 0.00039 -0.00021
Fe1 -0.00178 -0.00009 0.00022
Fe2 -0.00014 -0.00005 0.00000
Fe3 -0.00060 -0.00065 -0.00023
Fe4 0.00009 -0.00029 0.00075
Fe5 -0.00011 0.00006 -0.00022
Fe6 -0.00006 0.00006 0.00024
Se1 0.00017 -0.00009 0.00010
Se2 0.00006 0.00008 -0.00030
Se3 -0.00011 -0.00003 0.00017
Se4 -0.00057 -0.00002 0.00046
Se5 -0.00015 -0.00006 0.00020
Se6 0.00866 0.00002 -0.00080
Se7 0.00025 0.00000 -0.00018
Se8 0.00008 -0.00002 0.00009
Se9 0.00321 0.00002 0.00001
Se10 0.00119 0.00031 0.00016
Se11 -0.00041 -0.00027 0.00029
Se12 -0.00026 0.00024 0.00023
Se13 -0.15837 0.00102 -0.00392
Se14 0.00071 -0.00014 -0.00047
Se15 0.00007 0.00012 -0.00005
Se16 -0.00003 -0.00023 0.00000
Se17 0.00057 -0.00010 0.00034
Se18 -0.00007 0.00004 -0.00031
Se19 -0.00030 -0.00004 -0.00007
Se20 0.00004 0.00022 -0.00031
Se21 0.00297 -0.00014 -0.00007
Se22 0.00005 0.00000 -0.00023
Se23 0.00001 0.00009 0.00003
Se24 0.00037 -0.00007 0.00005

Se13 moved by -0.01500 -0.00005 -0.00003; energy -165088.003203
F1 -0.01354 -0.00013 0.00012
F2 -0.00003 -0.00001 -0.00042
Si1 0.00044 0.00004 -0.00004
Si2 0.00045 0.00041 -0.00026
Si3 0.00000 -0.00022 0.00032
Si4 -0.00007 0.00012 -0.00030
Si5 0.00036 0.00025 0.00001
Si6 -0.13194 -0.00171 0.00458
Si7 0.00020 0.00002 0.00016
Si8 0.00011 0.00037 -0.00022
Fe1 0.00114 -0.00018 -0.00056
Fe2 -0.00015 -0.00006 0.00000
Fe3 -0.00012 -0.00050 -0.00006
Fe4 0.00007 -0.00033 0.00066
Fe5 -0.00008 0.00008 -0.00017
Fe6 -0.00002 0.00007 0.00018
Se1 -0.00006 -0.00009 0.00010
Se2 0.00012 0.00010 -0.00023
Se3 -0.00010 -0.00004 0.00017
Se4 -0.00016 0.00005 0.00047
Se5 -0.00015 -0.00004 0.00019
Se6 -0.00895 -0.00023 -0.00089
Se7 0.00013 0.00000 -0.00018
Se8 0.00009 0.00001 0.00001
Se9 -0.00315 0.00003 0.00000
Se10 -0.00056 0.00035 0.00037
Se11 -0.00039 -0.00027 0.00026
Se12 -0.00039 0.00024 0.00021
Se13 0.15818 0.00188 -0.00379
Se14 0.00016 -0.00013 -0.00045
Se15 0.00053 -0.00001 0.00014
Se16 -0.00002 -0.00023 0.00000
Se17 0.00047 -0.00010 0.00034
Se18 0.00003 0.00006 -0.00030
Se19 -0.00003 -0.00004 -0.00008
Se20 -0.00001 0.00020 -0.00032
Se21 -0.00237 -0.00003 0.00002
Se22 -0.00007 0.00002 -0.00015
Se23 0.00002 0.00010 0.00003
Se24 -0.00014 -0.00005 0.00006

Se13 moved by 0.00012 0.01500 -0.00009; energy -165088.004015
F1 0.00018 0.01104 -0.01944
F2 -0.00005 0.00019 -0.00085
Si1 -0.00014 -0.00063 -0.00384
Si2 0.00057 0.00009 0.00037
Si3 0.00005 -0.00019 0.00025
Si4 -0.00014 0.00033 -0.00025
Si5 -0.00026 0.00014 -0.00036
Si6 0.00159 0.03796 -0.03933
Si7 -0.00016 -0.00027 -0.00001
Si8 0.00015 0.00018 -0.00036
Fe1 -0.00010 0.00157 0.00079
Fe2 -0.00015 0.00001 -0.00005
Fe3 -0.00038 -0.00025 -0.00028
Fe4 0.00007 -0.00025 0.00103
Fe5 -0.00013 -0.00010 -0.00043
Fe6 -0.00003 -0.00002 0.00043
Se1 0.00005 -0.00005 0.00085
Se2 0.00010 0.00000 -0.00063
Se3 -0.00014 -0.00007 0.00019
Se4 -0.00045 0.00089 0.00049
Se5 -0.00014 -0.00025 0.00021
Se6 -0.00012 -0.00604 0.00695
Se7 0.00019 0.00003 -0.00010
Se8 0.00012 -0.00003 0.00044
Se9 0.00006 0.00193 0.00009
Se10 0.00026 0.00008 0.00084
Se11 -0.00043 -0.00040 0.00035
Se12 -0.00033 0.00017 0.00089
Se13 -0.00169 -0.04979 0.05189
Se14 0.00043 0.00041 -0.00012
Se15 0.00031 0.00028 -0.00059
Se16 -0.00003 -0.00020 0.00006
Se17 0.00061 0.00003 0.00044
Se18 -0.00004 0.00024 -0.00011
Se19 -0.00017 0.00011 -0.00026
Se20 0.00001 0.00025 -0.00032
Se21 0.00025 0.00174 0.00078
Se22 -0.00006 0.00030 -0.00073
Se23 0.00002 0.00016 0.00008
Se24 0.00011 0.00045 0.00062

Se13 moved by -0.00012 -0.01500 0.00009; energy -165088.004016
F1 -0.00010 -0.01150 0.01987
F2 -0.00004 -0.00020 -0.00001
Si1 -0.00015 0.00060 0.00368
Si2 0.00052 0.00074 -0.00089
Si3 0.00005 -0.00024 0.00040
Si4 -0.00001 -0.00010 -0.00037
Si5 -0.00027 0.00031 0.00028
Si6 -0.00130 -0.03663 0.04004
Si7 -0.00016 0.00026 0.00031
Si8 0.00011 0.00057 -0.00007
Fe1 -0.00055 -0.00185 -0.00115
Fe2 -0.00014 -0.00012 0.00005
Fe3 -0.00034 -0.00092 -0.00004
Fe4 0.00009 -0.00037 0.00036
Fe5 -0.00006 0.00025 0.00004
Fe6 -0.00005 0.00016 -0.00001
Se1 0.00005 -0.00008 -0.00062
Se2 0.00007 0.00018 0.00009
Se3 -0.00007 0.00000 0.00015
Se4 -0.00029 -0.00079 0.00045
Se5 -0.00016 0.00016 0.00017
Se6 -0.00015 0.00591 -0.00862
Se7 0.00019 -0.00003 -0.00025
Se8 0.00004 0.00002 -0.00036
Se9 0.00000 -0.00189 0.00001
Se10 0.00037 0.00058 -0.00031
Se11 -0.00037 -0.00015 0.00020
Se12 -0.00032 0.00030 -0.00043
Se13 0.00154 0.04894 -0.05143
Se14 0.00043 -0.00066 -0.00078
Se15 0.00027 -0.00012 0.00069
Se16 -0.00003 -0.00026 -0.00006
Se17 0.00044 -0.00024 0.00024
Se18 0.00000 -0.00013 -0.00049
Se19 -0.00017 -0.00017 0.00008
Se20 0.00002 0.00017 -0.00030
Se21 0.00035 -0.00190 -0.00077
Se22 0.00004 -0.00029 0.00036
Se23 0.00001 0.00004 -0.00002
Se24 0.00012 -0.00053 -0.00049

Se13 moved by 0.00005 0.00336 0.01462; energy -165088.003178
F1 0.00024 -0.00336 -0.00429
F2 -0.00005 0.00011 -0.00112
Si1 -0.00013 -0.00332 -0.00346
Si2 0.00054 0.00097 0.00074
Si3 0.00005 0.00026 0.00013
Si4 -0.00021 0.00085 -0.00013
Si5 -0.00026 -0.00073 -0.00374
Si6 0.00054 -0.03803 0.15365
Si7 -0.00016 -0.00016 0.00129
Si8 0.00016 -0.00024 -0.00087
Fe1 0.00025 0.00380 -0.00191
Fe2 -0.00015 -0.00004 -0.00033
Fe3 -0.00041 0.00000 -0.00060
Fe4 0.00007 -0.00001 0.00222
Fe5 -0.00017 -0.00031 -0.00079
Fe6 -0.00002 0.00010 0.00081
Se1 0.00005 0.00130 0.00419
Se2 0.00008 -0.00001 -0.00105
Se3 -0.00017 -0.00019 0.00029
Se4 -0.00039 0.00029 0.00068
Se5 -0.00013 -0.00056 0.00024
Se6 -0.00041 -0.00303 0.01764
Se7 0.00019 0.00001 0.00009
Se8 0.00017 -0.00005 0.00080
Se9 0.00004 -0.00034 0.00303
Se10 0.00022 -0.00045 0.00191
Se11 -0.00046 -0.00074 0.00051
Se12 -0.00034 -0.00005 0.00173
Se13 -0.00060 0.03932 -0.17444
Se14 0.00044 0.00160 0.00095
Se15 0.00028 0.00096 -0.00061
Se16 -0.00002 -0.00008 0.00025
Se17 0.00069 0.00033 0.00074
Se18 -0.00001 -0.00028 -0.00080
Se19 -0.00017 0.00002 0.00030
Se20 0.00003 0.00050 -0.00029
Se21 0.00024 0.00046 0.00229
Se22 -0.00016 0.00069 -0.00145
Se23 0.00004 0.00030 0.00025
Se24 0.00009 0.00012 0.00117

Se13 moved by -0.00005 -0.00336 -0.01462; energy -165088.003190
F1 -0.00015 0.00323 0.00423
F2 -0.00005 -0.00013 0.00029
Si1 -0.00016 0.00344 0.00345
Si2 0.00054 -0.00014 -0.00130
Si3 0.00005 -0.00070 0.00052
Si4 0.00005 -0.00061 -0.00048
Si5 -0.00028 0.00118 0.00374
Si6 -0.00012 0.03605 -0.15030
Si7 -0.00016 0.00022 -0.00104
Si8 0.00009 0.00098 0.00043
Fe1 -0.00089 -0.00406 0.00160
Fe2 -0.00013 -0.00008 0.00034
Fe3 -0.00031 -0.00118 0.00027
Fe4 0.00010 -0.00061 -0.00080
Fe5 -0.00002 0.00046 0.00041
Fe6 -0.00006 0.00004 -0.00039
Se1 0.00006 -0.00149 -0.00414
Se2 0.00009 0.00019 0.00051
Se3 -0.00004 0.00012 0.00005
Se4 -0.00034 -0.00023 0.00025
Se5 -0.00017 0.00046 0.00014
Se6 0.00013 0.00297 -0.01890
Se7 0.00019 -0.00001 -0.00044
Se8 -0.00002 0.00003 -0.00071
Se9 0.00003 0.00033 -0.00300
Se10 0.00041 0.00111 -0.00139
Se11 -0.00034 0.00020 0.00004
Se12 -0.00031 0.00052 -0.00130
Se13 0.00031 -0.03731 0.17250
Se14 0.00042 -0.00189 -0.00188
Se15 0.00029 -0.00078 0.00070
Se16 -0.00003 -0.00038 -0.00025
Se17 0.00035 -0.00053 -0.00006
Se18 -0.00002 0.00037 0.00018
Se19 -0.00017 -0.00010 -0.00047
Se20 0.00000 -0.00008 -0.00034
Se21 0.00035 -0.00056 -0.00230
Se22 0.00016 -0.00069 0.00107
Se23 -0.00001 -0.00010 -0.00019
Se24 0.00015 -0.00024 -0.00107

Se14 moved by 0.01500 0.00005 0.00003; energy -165088.004280
F1 0.00003 -0.00008 0.00009
F2 -0.00015 0.00001 -0.00042
Si1 -0.00038 0.00025 -0.00020
Si2 0.00054 0.00036 -0.00028
Si3 0.00917 -0.00051 0.00118
Si4 -0.00011 0.00013 -0.00025
Si5 0.00852 -0.00026 0.00001
Si6 0.00013 -0.00002 0.00070
Si7 0.00002 0.00016 0.00010
Si8 0.00011 0.00031 -0.00019
Fe1 -0.00032 -0.00012 -0.00020
Fe2 -0.00014 -0.00004 0.00002
Fe3 -0.00036 -0.00058 -0.00016
Fe4 0.00008 -0.00031 0.00068
Fe5 -0.00010 0.00008 -0.00018
Fe6 -0.00004 0.00007 0.00022
Se1 -0.00014 -0.00022 0.00014
Se2 0.00009 0.00009 -0.00027
Se3 0.00000 -0.00003 0.00013
Se4 -0.00037 0.00004 0.00048
Se5 -0.00013 -0.00008 0.00015
Se6 -0.00011 -0.00007 -0.00077
Se7 0.00274 -0.00002 -0.00032
Se8 0.00008 -0.00001 0.00005
Se9 0.00038 -0.00024 0.00019
Se10 0.00031 0.00033 0.00027
Se11 -0.00038 -0.00026 0.00026
Se12 -0.00758 0.00045 0.00015
Se13 0.00017 0.00010 -0.00005
Se14 -0.01467 0.00042 -0.00127
Se15 0.00029 0.00008 0.00005
Se16 -0.00003 -0.00022 -0.00002
Se17 0.00052 -0.00010 0.00032
Se18 -0.00001 0.00006 -0.00029
Se19 -0.00030 -0.00007 -0.00008
Se20 0.00001 0.00020 -0.00031
Se21 0.00241 0.00002 -0.00001
Se22 -0.00001 0.00001 -0.00019
Se23 -0.00011 0.00015 0.00007
Se24 -0.00018 -0.00007 0.00020

Se14 moved by -0.01500 -0.00005 -0.00003; energy -165088.004269
F1 0.00005 -0.00009 0.00005
F2 0.00006 -0.00003 -0.00038
Si1 0.00009 -0.00011 0.00012
Si2 0.00054 0.00045 -0.00033
Si3 -0.00906 -0.00036 0.00029
Si4 -0.00004 0.00010 -0.00034
Si5 -0.00904 -0.00023 -0.00005
Si6 0.00022 0.00002 0.00082
Si7 -0.00035 -0.00011 0.00018
Si8 0.00014 0.00042 -0.00024
Fe1 -0.00032 -0.00013 -0.00018
Fe2 -0.00015 -0.00007 -0.00001
Fe3 -0.00036 -0.00058 -0.00016
Fe4 0.00008 -0.00031 0.00070
Fe5 -0.00009 0.00007 -0.00020
Fe6 -0.00004 0.00006 0.00021
Se1 0.00025 0.00001 0.00006
Se2 0.00009 0.00009 -0.00026
Se3 -0.00020 -0.00004 0.00020
Se4 -0.00036 0.00001 0.00046
Se5 -0.00017 -0.00003 0.00021
Se6 -0.00016 -0.00007 -0.00083
Se7 -0.00235 0.00001 -0.00011
Se8 0.00008 0.00000 0.00004
Se9 -0.00031 0.00019 -0.00011
Se10 0.00031 0.00033 0.00027
Se11 -0.00041 -0.00028 0.00028
Se12 0.00692 -0.00010 0.00036
Se13 -0.00038 0.00010 -0.00009
Se14 0.01550 0.00075 -0.00047
Se15 0.00029 0.00008 0.00005
Se16 -0.00003 -0.00024 0.00001
Se17 0.00052 -0.00010 0.00035
Se18 -0.00002 0.00004 -0.00029
Se19 -0.00003 -0.00002 -0.00008
Se20 0.00002 0.00022 -0.00032
Se21 -0.00181 -0.00006 0.00006
Se22 -0.00001 0.00000 -0.00018
Se23 0.00014 0.00007 -0.00002
Se24 0.00041 -0.00004 -0.00008

Se14 moved by 0.00012 0.01500 -0.00009; energy -165088.002714
F1 0.00004 0.00049 0.00098
F2 -0.00007 -0.00031 0.00017
Si1 -0.00006 0.00192 0.00089
Si2 0.00054 0.00019 -0.00138
Si3 0.00017 0.04568 -0.04435
Si4 -0.00010 0.00004 0.00009
Si5 -0.00062 0.14793 0.01576
Si6 0.00017 -0.00103 -0.00258
Si7 -0.00012 -0.00147 -0.00157
Si8 0.00013 -0.00017 -0.00019
Fe1 -0.00029 0.00018 -0.00068
Fe2 -0.00017 0.00016 -0.00002
Fe3 -0.00037 -0.00050 -0.00024
Fe4 0.00009 -0.00020 0.00028
Fe5 -0.00011 -0.00002 -0.00027
Fe6 -0.00003 0.00021 0.00056
Se1 0.00006 -0.00183 -0.00017
Se2 0.00008 -0.00004 -0.00048
Se3 -0.00014 0.00033 -0.00002
Se4 -0.00038 0.00016 0.00076
Se5 -0.00014 -0.00027 -0.00014
Se6 -0.00016 -0.00022 0.00075
Se7 0.00024 -0.00731 0.00604
Se8 0.00011 -0.00002 0.00021
Se9 -0.00014 0.00330 -0.00198
Se10 0.00031 0.00023 0.00047
Se11 -0.00041 -0.00039 0.00031
Se12 -0.00047 0.02373 -0.01745
Se13 -0.00011 0.00063 0.00154
Se14 0.00088 -0.22389 0.03528
Se15 0.00034 0.00026 0.00003
Se16 -0.00002 -0.00018 0.00000
Se17 0.00056 0.00002 0.00034
Se18 -0.00002 0.00027 0.00035
Se19 -0.00018 0.00159 0.00079
Se20 0.00002 0.00021 -0.00025
Se21 0.00030 0.00819 0.00517
Se22 -0.00008 0.00019 -0.00042
Se23 0.00003 0.00039 0.00007
Se24 0.00010 0.00155 0.00136

Se14 moved by -0.00012 -0.01500 0.00009; energy -165088.002787
F1 0.00005 -0.00068 -0.00090
F2 -0.00002 0.00033 -0.00110
Si1 -0.00023 -0.00205 -0.00107
Si2 0.00054 0.00064 0.00099
Si3 -0.00009 -0.04584 0.04350
Si4 -0.00006 0.00017 -0.00084
Si5 0.00003 -0.13668 -0.01399
Si6 0.00018 0.00110 0.00432
Si7 -0.00021 0.00141 0.00190
Si8 0.00013 0.00099 -0.00027
Fe1 -0.00036 -0.00045 0.00034
Fe2 -0.00012 -0.00027 0.00000
Fe3 -0.00035 -0.00067 -0.00008
Fe4 0.00008 -0.00043 0.00116
Fe5 -0.00008 0.00016 -0.00014
Fe6 -0.00005 -0.00009 -0.00017
Se1 0.00005 0.00178 0.00034
Se2 0.00010 0.00023 -0.00004
Se3 -0.00007 -0.00039 0.00041
Se4 -0.00035 -0.00012 0.00014
Se5 -0.00016 0.00024 0.00060
Se6 -0.00012 0.00009 -0.00247
Se7 0.00014 0.00722 -0.00609
Se8 0.00005 0.00001 -0.00013
Se9 0.00020 -0.00339 0.00216
Se10 0.00031 0.00043 0.00006
Se11 -0.00038 -0.00018 0.00027
Se12 -0.00019 -0.02291 0.01760
Se13 -0.00010 -0.00046 -0.00177
Se14 0.00005 0.21258 -0.03669
Se15 0.00024 -0.00012 0.00007
Se16 -0.00004 -0.00030 0.00002
Se17 0.00048 -0.00022 0.00037
Se18 -0.00001 -0.00020 -0.00101
Se19 -0.00015 -0.00168 -0.00096
Se20 0.00001 0.00022 -0.00038
Se21 0.00030 -0.00833 -0.00504
Se22 0.00007 -0.00019 0.00006
Se23 0.00000 -0.00026 0.00004
Se24 0.00014 -0.00166 -0.00124

Se14 moved by 0.00005 0.00336 0.01462; energy -165088.003200
F1 0.00004 0.00043 0.00095
F2 0.00005 -0.00041 0.00034
Si1 -0.00015 -0.00054 -0.00017
Si2 0.00055 0.00061 -0.00085
Si3 0.00024 -0.02935 0.11068
Si4 -0.00011 0.00018 -0.00229
Si5 -0.00048 0.04470 0.03101
Si6 0.00017 -0.00092 -0.00281
Si7 -0.00019 0.00119 0.00187
Si8 0.00016 0.00062 -0.00058
Fe1 -0.00028 0.00017 -0.00072
Fe2 -0.00024 0.00025 -0.00062
Fe3 -0.00037 -0.00050 -0.00027
Fe4 0.00008 -0.00016 0.00042
Fe5 -0.00012 -0.00020 -0.00066
Fe6 -0.00003 0.00013 0.00038
Se1 0.00006 -0.00058 -0.00025
Se2 0.00008 -0.00004 -0.00038
Se3 -0.00014 0.00042 0.00075
Se4 -0.00037 -0.00003 0.00045
Se5 -0.00010 0.00056 0.00128
Se6 -0.00015 -0.00022 0.00082
Se7 0.00010 -0.00618 0.01457
Se8 0.00011 0.00009 0.00025
Se9 0.00005 -0.00076 -0.00029
Se10 0.00031 0.00019 0.00057
Se11 -0.00043 -0.00090 0.00077
Se12 -0.00027 -0.01129 -0.00321
Se13 -0.00012 0.00055 0.00163
Se14 0.00036 -0.01692 -0.15679
Se15 0.00033 0.00030 0.00010
Se16 -0.00006 -0.00055 0.00044
Se17 0.00059 0.00029 0.00084
Se18 -0.00002 0.00013 0.00012
Se19 -0.00016 -0.00016 -0.00047
Se20 0.00001 0.00028 -0.00028
Se21 0.00020 0.01729 0.00050
Se22 -0.00006 0.00027 -0.00037
Se23 0.00012 -0.00057 0.00128
Se24 0.00024 0.00163 0.00099

Se14 moved by -0.00005 -0.00336 -0.01462; energy -165088.003191
F1 0.00005 -0.00061 -0.00082
F2 -0.00014 0.00041 -0.00115
Si1 -0.00014 0.00062 0.00003
Si2 0.00053 0.00019 0.00033
Si3 -0.00015 0.03208 -0.11650
Si4 -0.00004 0.00005 0.00167
Si5 -0.00006 -0.04315 -0.03137
Si6 0.00018 0.00093 0.00438
Si7 -0.00013 -0.00115 -0.00158
Si8 0.00009 0.00012 0.00015
Fe1 -0.00036 -0.00042 0.00035
Fe2 -0.00004 -0.00035 0.00062
Fe3 -0.00036 -0.00066 -0.00005
Fe4 0.00008 -0.00047 0.00099
Fe5 -0.00007 0.00035 0.00027
Fe6 -0.00005 0.00000 0.00004
Se1 0.00004 0.00039 0.00045
Se2 0.00009 0.00022 -0.00016
Se3 -0.00007 -0.00050 -0.00040
Se4 -0.00036 0.00008 0.00048
Se5 -0.00020 -0.00066 -0.00090
Se6 -0.00013 0.00008 -0.00245
Se7 0.00029 0.00622 -0.01534
Se8 0.00005 -0.00010 -0.00016
Se9 0.00001 0.00076 0.00037
Se10 0.00031 0.00046 -0.00003
Se11 -0.00036 0.00036 -0.00022
Se12 -0.00038 0.01164 0.00378
Se13 -0.00009 -0.00035 -0.00179
Se14 0.00053 0.01235 0.16292
Se15 0.00025 -0.00015 0.00000
Se16 0.00000 0.00009 -0.00044
Se17 0.00045 -0.00049 -0.00016
Se18 -0.00001 -0.00003 -0.00073
Se19 -0.00017 0.00005 0.00031
Se20 0.00002 0.00014 -0.00034
Se21 0.00039 -0.01717 -0.00044
Se22 0.00005 -0.00026 0.00000
Se23 -0.00009 0.00078 -0.00121
Se24 -0.00001 -0.00184 -0.00090

Se15 moved by 0.01500 0.00005 0.00003; energy -165088.003942
F1 -0.00020 -0.00006 0.00034
F2 -0.00006 -0.00008 -0.00023
Si1 -0.00014 -0.00005 -0.00023
Si2 0.00054 0.00072 -0.00018
Si3 0.00005 -0.00019 0.00034
Si4 -0.00038 -0.00029 -0.00062
Si5 -0.00027 0.00017 -0.00017
Si6 0.00002 -0.00027 0.00024
Si7 -0.00016 0.00004 0.00018
Si8 0.00027 0.00083 0.00011
Fe1 0.05270 0.01317 -0.00473
Fe2 0.00012 0.00023 0.00024
Fe3 0.00750 0.00105 0.00071
Fe4 0.00005 -0.00074 0.00014
Fe5 -0.00028 -0.00026 -0.00051
Fe6 -0.00020 -0.00260 0.00120
Se1 0.00005 -0.00004 0.00010
Se2 -0.00018 0.00046 -0.00026
Se3 -0.00032 0.00008 0.00025
Se4 -0.00044 0.00027 0.00041
Se5 0.00000 -0.00014 0.00040
Se6 -0.00231 -0.00191 0.00022
Se7 0.00019 0.00000 -0.00017
Se8 0.00156 0.00086 0.00020
Se9 0.00003 0.00001 0.00009
Se10 0.00341 0.00032 0.00093
Se11 -0.00052 -0.00015 0.00044
Se12 -0.00033 0.00021 0.00028
Se13 -0.00033 0.00011 -0.00011
Se14 0.00043 -0.00008 -0.00043
Se15 -0.06189 -0.01353 0.00174
Se16 -0.00006 -0.00039 -0.00012
Se17 0.00080 0.00000 0.00017
Se18 -0.00015 -0.00002 -0.00051
Se19 -0.00016 -0.00004 -0.00007
Se20 0.00067 -0.00036 -0.00018
Se21 0.00029 -0.00004 0.00005
Se22 -0.00043 0.00305 -0.00033
Se23 0.00001 -0.00025 -0.00005
Se24 0.00011 -0.00007 0.00012

Se15 moved by -0.01500 -0.00005 -0.00003; energy -165088.003896
F1 0.00029 -0.00017 -0.00024
F2 -0.00003 0.00009 -0.00063
Si1 -0.00015 0.00013 0.00018
Si2 0.00054 0.00000 -0.00041
Si3 0.00005 -0.00025 0.00030
Si4 0.00021 0.00061 0.00006
Si5 -0.00027 0.00032 0.00020
Si6 0.00034 0.00042 0.00155
Si7 -0.00016 -0.00002 0.00010
Si8 -0.00002 -0.00019 -0.00060
Fe1 -0.05320 -0.01041 0.00309
Fe2 -0.00040 -0.00032 -0.00025
Fe3 -0.00827 -0.00239 -0.00129
Fe4 0.00013 0.00018 0.00135
Fe5 0.00007 0.00032 0.00002
Fe6 0.00006 0.00273 -0.00066
Se1 0.00005 -0.00015 0.00009
Se2 0.00037 -0.00032 -0.00043
Se3 0.00010 -0.00017 0.00009
Se4 -0.00028 -0.00022 0.00053
Se5 -0.00032 -0.00004 -0.00005
Se6 0.00213 0.00174 -0.00201
Se7 0.00020 0.00000 -0.00018
Se8 -0.00147 -0.00091 0.00011
Se9 0.00003 -0.00005 -0.00002
Se10 -0.00282 0.00036 -0.00038
Se11 -0.00028 -0.00044 0.00014
Se12 -0.00032 0.00026 0.00014
Se13 0.00012 0.00007 -0.00010
Se14 0.00043 -0.00019 -0.00049
Se15 0.06200 0.01087 -0.00014
Se16 0.00000 -0.00003 0.00014
Se17 0.00028 -0.00016 0.00055
Se18 0.00010 0.00017 0.00000
Se19 -0.00017 -0.00003 -0.00010
Se20 -0.00064 0.00078 -0.00044
Se21 0.00030 -0.00006 -0.00005
Se22 0.00085 -0.00298 -0.00026
Se23 0.00002 0.00051 0.00011
Se24 0.00012 -0.00003 -0.00002

Se15 moved by 0.00012 0.01500 -0.00009; energy -165088.003591
F1 0.00008 0.00000 0.00113
F2 -0.00004 -0.00020 -0.00031
Si1 -0.00014 -0.00013 -0.00070
Si2 0.00056 0.00188 0.00022
Si3 0.00005 -0.00018 0.00022
Si4 -0.00006 0.00183 0.00100
Si5 -0.00027 -0.00002 -0.00066
Si6 0.00022 -0.00083 -0.00210
Si7 -0.00016 0.00005 -0.00005
Si8 0.00007 -0.00128 -0.00167
Fe1 0.00986 0.05356 -0.01741
Fe2 -0.00011 -0.00050 -0.00035
Fe3 0.00012 0.03115 0.02730
Fe4 0.00014 0.00092 0.00360
Fe5 -0.00011 0.00021 -0.00004
Fe6 -0.00036 0.00398 -0.00172
Se1 0.00005 0.00003 0.00023
Se2 0.00035 -0.00035 -0.00012
Se3 -0.00006 -0.00057 0.00007
Se4 -0.00031 0.00025 0.00035
Se5 -0.00018 -0.00020 -0.00097
Se6 0.00045 0.00908 -0.00471
Se7 0.00019 0.00000 -0.00009
Se8 -0.00112 -0.00257 0.00188
Se9 0.00003 0.00004 0.00030
Se10 0.00045 0.01101 0.00733
Se11 -0.00039 -0.00111 0.00009
Se12 -0.00033 0.00021 0.00047
Se13 -0.00004 0.00030 0.00078
Se14 0.00043 0.00006 -0.00027
Se15 -0.01222 -0.10728 -0.01191
Se16 -0.00001 0.00037 0.00041
Se17 0.00061 -0.00003 0.00116
Se18 0.00007 0.00017 0.00017
Se19 -0.00017 -0.00003 0.00001
Se20 0.00006 0.00068 -0.00067
Se21 0.00030 -0.00005 0.00020
Se22 0.00178 -0.00161 -0.00366
Se23 0.00010 0.00124 0.00016
Se24 0.00011 -0.00008 0.00031

Se15 moved by -0.00012 -0.01500 0.00009; energy -165088.003594
F1 0.00000 -0.00018 -0.00096
F2 -0.00005 0.00019 -0.00054
Si1 -0.00015 0.00019 0.00059
Si2 0.00052 -0.00112 -0.00079
Si3 0.00005 -0.00025 0.00043
Si4 -0.00009 -0.00156 -0.00160
Si5 -0.00027 0.00048 0.00063
Si6 0.00013 0.00087 0.00359
Si7 -0.00016 -0.00001 0.00034
Si8 0.00018 0.00198 0.00119
Fe1 -0.01007 -0.05164 0.01589
Fe2 -0.00018 0.00042 0.00037
Fe3 -0.00084 -0.03156 -0.02612
Fe4 0.00002 -0.00155 -0.00219
Fe5 -0.00008 -0.00010 -0.00039
Fe6 0.00029 -0.00396 0.00225
Se1 0.00005 -0.00020 -0.00004
Se2 -0.00019 0.00052 -0.00049
Se3 -0.00015 0.00049 0.00027
Se4 -0.00043 -0.00021 0.00057
Se5 -0.00013 0.00005 0.00134
Se6 -0.00072 -0.00914 0.00294
Se7 0.00020 0.00000 -0.00026
Se8 0.00131 0.00258 -0.00172
Se9 0.00004 -0.00008 -0.00021
Se10 0.00018 -0.01025 -0.00673
Se11 -0.00040 0.00054 0.00047
Se12 -0.00032 0.00026 -0.00002
Se13 -0.00017 -0.00011 -0.00092
Se14 0.00043 -0.00032 -0.00064
Se15 0.01238 0.10449 0.01186
Se16 -0.00004 -0.00082 -0.00040
Se17 0.00043 -0.00015 -0.00045
Se18 -0.00011 -0.00009 -0.00079
Se19 -0.00017 -0.00005 -0.00016
Se20 -0.00006 -0.00034 -0.00005
Se21 0.00030 -0.00005 -0.00019
Se22 -0.00181 0.00174 0.00323
Se23 -0.00007 -0.00102 -0.00011
Se24 0.00012 -0.00003 -0.00019

Se15 moved by 0.00005 0.00336 0.01462; energy -165088.003764
F1 0.00015 -0.00194 0.00340
F2 -0.00006 -0.00012 0.00008
Si1 -0.00014 -0.00005 -0.00023
Si2 0.00066 0.00144 -0.00014
Si3 0.00005 -0.00030 0.00010
Si4 0.00035 0.00235 0.00117
Si5 -0.00027 0.00017 -0.00017
Si6 0.00001 0.00362 0.00044
Si7 -0.00016 -0.00012 -0.00014
Si8 -0.00012 -0.00115 -0.00173
Fe1 -0.00239 -0.00489 0.01550
Fe2 -0.00018 -0.00216 -0.00165
Fe3 -0.00018 0.03568 0.04823
Fe4 0.00025 -0.00145 -0.00026
Fe5 0.00012 0.00111 0.00138
Fe6 -0.00027 -0.00003 -0.00106
Se1 0.00005 -0.00004 0.00026
Se2 -0.00004 0.00075 0.00107
Se3 0.00023 -0.00065 -0.00001
Se4 -0.00025 0.00043 0.00076
Se5 -0.00019 0.00020 -0.00088
Se6 0.00089 -0.00620 -0.00332
Se7 0.00020 0.00002 -0.00009
Se8 -0.00022 -0.00001 -0.00265
Se9 0.00003 0.00001 0.00010
Se10 0.00104 0.00727 0.00407
Se11 -0.00008 -0.00121 -0.00026
Se12 -0.00033 0.00028 0.00032
Se13 -0.00018 -0.00048 -0.00041
Se14 0.00043 -0.00011 -0.00036
Se15 -0.00141 -0.03683 -0.07955
Se16 0.00000 0.00034 0.00033
Se17 -0.00020 0.00005 0.00063
Se18 0.00000 0.00129 0.00043
Se19 -0.00018 0.00000 -0.00006
Se20 -0.00005 0.00573 0.00840
Se21 0.00030 -0.00001 0.00002
Se22 0.00192 -0.00441 0.00549
Se23 0.00009 0.00140 0.00062
Se24 0.00011 0.00003 0.00019

Se15 moved by -0.00005 -0.00336 -0.01462; energy -165088.003746
F1 -0.00007 0.00177 -0.00342
F2 -0.00004 0.00011 -0.00094
Si1 -0.00015 0.00012 0.00015
Si2 0.00042 -0.00068 -0.00043
Si3 0.00005 -0.00014 0.00054
Si4 -0.00050 -0.00196 -0.00170
Si5 -0.00027 0.00029 0.00016
Si6 0.00034 -0.00359 0.00114
Si7 -0.00017 0.00014 0.00042
Si8 0.00037 0.00175 0.00118
Fe1 0.00170 0.00436 -0.01548
Fe2 -0.00011 0.00202 0.00164
Fe3 -0.00060 -0.03435 -0.04578
Fe4 -0.00008 0.00085 0.00172
Fe5 -0.00030 -0.00098 -0.00179
Fe6 0.00017 0.00022 0.00149
Se1 0.00006 -0.00015 -0.00006
Se2 0.00022 -0.00059 -0.00167
Se3 -0.00043 0.00054 0.00034
Se4 -0.00048 -0.00039 0.00017
Se5 -0.00012 -0.00033 0.00119
Se6 -0.00116 0.00608 0.00167
Se7 0.00019 -0.00002 -0.00026
Se8 0.00038 -0.00005 0.00281
Se9 0.00003 -0.00004 -0.00002
Se10 -0.00044 -0.00654 -0.00357
Se11 -0.00071 0.00060 0.00082
Se12 -0.00033 0.00019 0.00012
Se13 -0.00003 0.00068 0.00023
Se14 0.00043 -0.00016 -0.00055
Se15 0.00205 0.03476 0.07660
Se16 -0.00005 -0.00076 -0.00030
Se17 0.00123 -0.00022 0.00013
Se18 -0.00004 -0.00124 -0.00105
Se19 -0.00016 -0.00007 -0.00010
Se20 0.00007 -0.00521 -0.00881
Se21 0.00030 -0.00010 -0.00001
Se22 -0.00184 0.00435 -0.00596
Se23 -0.00006 -0.00112 -0.00055
Se24 0.00012 -0.00014 -0.00008

Se16 moved by 0.01500 0.00005 0.00003; energy -165088.003364
F1 0.00004 -0.00009 0.00007
F2 -0.00005 0.00000 -0.00042
Si1 -0.00025 0.00006 -0.00006
Si2 0.00055 0.00042 -0.00026
Si3 -0.00002 -0.00021 0.00040
Si4 0.00145 -0.00019 -0.00050
Si5 -0.00026 0.00022 -0.00001
Si6 0.00018 0.00001 0.00078
Si7 -0.00047 0.00011 0.00014
Si8 0.11708 0.00176 -0.00409
Fe1 -0.00031 -0.00014 -0.00020
Fe2 -0.00206 0.00009 0.00001
Fe3 -0.00033 -0.00057 -0.00013
Fe4 0.00015 -0.00033 0.00066
Fe5 0.00142 -0.00006 -0.00036
Fe6 -0.00012 0.00008 0.00014
Se1 0.00018 -0.00011 0.00007
Se2 0.00003 0.00010 -0.00021
Se3 0.00065 -0.00002 0.00022
Se4 -0.00037 0.00002 0.00047
Se5 -0.00092 -0.00009 0.00015
Se6 -0.00015 -0.00005 -0.00082
Se7 0.00039 -0.00006 -0.00024
Se8 0.00017 0.00004 0.00002
Se9 0.00000 -0.00003 0.00006
Se10 0.00044 0.00028 0.00027
Se11 0.00016 -0.00010 0.00043
Se12 -0.00031 0.00020 0.00020
Se13 -0.00011 0.00010 -0.00007
Se14 0.00043 -0.00012 -0.00048
Se15 0.00026 0.00010 0.00008
Se16 -0.13625 -0.00212 0.00384
Se17 0.00672 0.00020 0.00049
Se18 -0.00001 0.00004 -0.00031
Se19 0.00169 0.00021 -0.00029
Se20 -0.00041 0.00040 -0.00036
Se21 0.00030 -0.00005 0.00000
Se22 0.00002 -0.00006 -0.00016
Se23 0.00981 0.00006 0.00041
Se24 0.00026 -0.00009 0.00008

Se16 moved by -0.01500 -0.00005 -0.00003; energy -165088.003369
F1 0.00004 -0.00009 0.00006
F2 -0.00004 0.00000 -0.00042
Si1 -0.00004 0.00001 -0.00005
Si2 0.00054 0.00039 -0.00029
Si3 0.00011 -0.00024 0.00023
Si4 -0.00160 0.00037 -0.00014
Si5 -0.00028 0.00025 -0.00001
Si6 0.00018 0.00001 0.00079
Si7 0.00014 -0.00011 0.00012
Si8 -0.11682 0.00274 -0.00211
Fe1 -0.00034 -0.00011 -0.00016
Fe2 0.00178 -0.00022 -0.00003
Fe3 -0.00039 -0.00060 -0.00018
Fe4 0.00001 -0.00029 0.00074
Fe5 -0.00161 0.00020 -0.00007
Fe6 0.00004 0.00008 0.00031
Se1 -0.00008 -0.00007 0.00013
Se2 0.00014 0.00007 -0.00034
Se3 -0.00085 -0.00005 0.00013
Se4 -0.00036 0.00003 0.00046
Se5 0.00062 0.00003 0.00019
Se6 -0.00013 -0.00009 -0.00081
Se7 0.00000 0.00006 -0.00011
Se8 -0.00001 -0.00006 0.00007
Se9 0.00006 -0.00001 0.00003
Se10 0.00018 0.00038 0.00027
Se11 -0.00096 -0.00044 0.00017
Se12 -0.00034 0.00027 0.00025
Se13 -0.00010 0.00010 -0.00008
Se14 0.00043 -0.00014 -0.00042
Se15 0.00032 0.00006 0.00002
Se16 0.13620 -0.00202 0.00203
Se17 -0.00569 -0.00026 0.00016
Se18 -0.00002 0.00006 -0.00028
Se19 -0.00202 -0.00033 0.00020
Se20 0.00045 0.00001 -0.00028
Se21 0.00029 -0.00005 0.00001
Se22 -0.00003 0.00007 -0.00022
Se23 -0.00980 0.00003 -0.00039
Se24 -0.00003 -0.00001 0.00004

Se16 moved by 0.00012 0.01500 -0.00009; energy -165088.003761
F1 0.00004 -0.00003 0.00018
F2 -0.00005 -0.00005 -0.00043
Si1 -0.00014 -0.00071 -0.00012
Si2 0.00054 0.00082 0.00005
Si3 0.00007 0.00037 0.00152
Si4 0.00004 -0.00256 0.00133
Si5 -0.00027 0.00009 -0.00026
Si6 0.00018 -0.00018 0.00042
Si7 -0.00019 -0.00086 -0.00008
Si8 0.00144 0.05503 -0.06572
Fe1 -0.00026 -0.00024 -0.00041
Fe2 0.00015 -0.00127 0.00430
Fe3 -0.00036 -0.00093 -0.00043
Fe4 0.00009 -0.00043 0.00049
Fe5 -0.00005 -0.00423 -0.00610
Fe6 -0.00004 -0.00038 -0.00109
Se1 0.00007 0.00049 0.00017
Se2 0.00007 0.00015 0.00052
Se3 -0.00005 0.00189 -0.00040
Se4 -0.00036 -0.00002 0.00046
Se5 -0.00031 0.00165 -0.00082
Se6 -0.00011 0.00014 -0.00067
Se7 0.00011 -0.00005 -0.00077
Se8 -0.00004 -0.00037 0.00072
Se9 0.00003 0.00016 -0.00015
Se10 0.00034 0.00002 0.00046
Se11 -0.00032 0.01039 0.00265
Se12 -0.00034 -0.00012 0.00010
Se13 -0.00011 0.00013 0.00006
Se14 0.00044 -0.00007 -0.00080
Se15 0.00011 0.00067 0.00047
Se16 -0.00106 -0.08032 0.07040
Se17 0.00052 -0.00348 0.00983
Se18 -0.00002 -0.00019 -0.00069
Se19 0.00008 0.00193 -0.00088
Se20 -0.00013 0.00205 -0.00095
Se21 0.00029 -0.00006 0.00000
Se22 0.00012 -0.00001 0.00041
Se23 -0.00062 0.02040 -0.01423
Se24 0.00011 0.00022 0.00046

Se16 moved by -0.00012 -0.01500 0.00009; energy -165088.003797
F1 0.00004 -0.00015 -0.00006
F2 -0.00005 0.00004 -0.00042
Si1 -0.00014 0.00079 0.00002
Si2 0.00054 -0.00002 -0.00061
Si3 0.00003 -0.00079 -0.00086
Si4 -0.00020 0.00293 -0.00186
Si5 -0.00027 0.00037 0.00025
Si6 0.00018 0.00020 0.00116
Si7 -0.00014 0.00089 0.00032
Si8 -0.00112 -0.05550 0.06427
Fe1 -0.00039 0.00000 0.00006
Fe2 -0.00044 0.00122 -0.00433
Fe3 -0.00036 -0.00021 0.00012
Fe4 0.00008 -0.00018 0.00093
Fe5 -0.00014 0.00435 0.00573
Fe6 -0.00004 0.00052 0.00154
Se1 0.00004 -0.00066 0.00002
Se2 0.00010 0.00003 -0.00108
Se3 -0.00016 -0.00202 0.00075
Se4 -0.00037 0.00007 0.00047
Se5 0.00000 -0.00184 0.00116
Se6 -0.00016 -0.00029 -0.00098
Se7 0.00027 0.00006 0.00042
Se8 0.00021 0.00035 -0.00061
Se9 0.00003 -0.00019 0.00024
Se10 0.00029 0.00066 0.00004
Se11 -0.00046 -0.01126 -0.00219
Se12 -0.00031 0.00058 0.00034
Se13 -0.00010 0.00007 -0.00023
Se14 0.00042 -0.00019 -0.00012
Se15 0.00047 -0.00052 -0.00039
Se16 0.00095 0.08086 -0.06946
Se17 0.00053 0.00338 -0.00890
Se18 -0.00002 0.00030 0.00011
Se19 -0.00042 -0.00207 0.00080
Se20 0.00016 -0.00163 0.00035
Se21 0.00030 -0.00004 0.00001
Se22 -0.00014 0.00002 -0.00081
Se23 0.00065 -0.01978 0.01412
Se24 0.00012 -0.00034 -0.00035

Se16 moved by 0.00005 0.00336 0.01462; energy -165088.003539
F1 0.00005 -0.00006 0.00028
F2 -0.00005 -0.00005 -0.00023
Si1 -0.00014 0.00018 0.00005
Si2 0.00054 0.00061 -0.00032
Si3 0.00008 -0.00063 -0.00093
Si4 0.00001 -0.00046 -0.00099
Si5 -0.00027 0.00029 -0.00014
Si6 0.00018 -0.00022 0.00013
Si7 -0.00010 -0.00086 -0.00021
Si8 -0.00013 -0.05387 0.10460
Fe1 -0.00026 -0.00016 -0.00043
Fe2 -0.00016 -0.00005 0.00065
Fe3 -0.00038 -0.00076 -0.00012
Fe4 0.00008 -0.00049 0.00030
Fe5 -0.00008 -0.00394 0.00101
Fe6 -0.00005 -0.00087 -0.00144
Se1 0.00003 -0.00022 0.00043
Se2 0.00007 0.00017 0.00050
Se3 0.00000 0.00031 0.00018
Se4 -0.00036 0.00008 0.00057
Se5 -0.00024 -0.00018 -0.00049
Se6 -0.00012 0.00007 -0.00051
Se7 0.00008 -0.00063 0.00010
Se8 -0.00006 0.00000 0.00084
Se9 0.00003 -0.00003 0.00033
Se10 0.00034 0.00008 0.00030
Se11 -0.00027 0.00559 0.00253
Se12 -0.00034 0.00077 0.00070
Se13 -0.00011 0.00017 0.00018
Se14 0.00042 -0.00013 -0.00009
Se15 0.00012 0.00060 0.00036
Se16 0.00050 0.04839 -0.12501
Se17 0.00031 0.00018 0.02261
Se18 -0.00001 -0.00007 -0.00050
Se19 -0.00038 -0.00027 0.00072
Se20 -0.00019 0.00204 -0.00137
Se21 0.00029 -0.00005 0.00010
Se22 0.00008 0.00037 0.00054
Se23 0.00039 0.00371 -0.00542
Se24 0.00012 0.00041 0.00020

Se16 moved by -0.00005 -0.00336 -0.01462; energy -165088.003568
F1 0.00004 -0.00012 -0.00015
F2 -0.00005 0.00004 -0.00062
Si1 -0.00015 -0.00012 -0.00012
Si2 0.00054 0.00018 -0.00024
Si3 0.00001 0.00018 0.00154
Si4 -0.00017 0.00082 0.00046
Si5 -0.00027 0.00018 0.00013
Si6 0.00018 0.00024 0.00144
Si7 -0.00022 0.00081 0.00042
Si8 0.00033 0.05637 -0.10531
Fe1 -0.00038 -0.00008 0.00008
Fe2 -0.00013 -0.00004 -0.00072
Fe3 -0.00035 -0.00037 -0.00018
Fe4 0.00009 -0.00012 0.00112
Fe5 -0.00012 0.00400 -0.00154
Fe6 -0.00003 0.00102 0.00191
Se1 0.00008 0.00005 -0.00021
Se2 0.00010 0.00001 -0.00107
Se3 -0.00021 -0.00043 0.00015
Se4 -0.00037 -0.00002 0.00036
Se5 -0.00006 0.00004 0.00087
Se6 -0.00016 -0.00022 -0.00112
Se7 0.00031 0.00062 -0.00044
Se8 0.00023 -0.00001 -0.00075
Se9 0.00003 0.00000 -0.00023
Se10 0.00029 0.00060 0.00020
Se11 -0.00052 -0.00623 -0.00197
Se12 -0.00031 -0.00028 -0.00024
Se13 -0.00010 0.00003 -0.00034
Se14 0.00045 -0.00014 -0.00081
Se15 0.00046 -0.00046 -0.00028
Se16 -0.00051 -0.05038 0.12555
Se17 0.00076 -0.00035 -0.02229
Se18 -0.00002 0.00018 -0.00008
Se19 0.00005 0.00021 -0.00082
Se20 0.00022 -0.00164 0.00077
Se21 0.00030 -0.00006 -0.00009
Se22 -0.00010 -0.00035 -0.00094
Se23 -0.00035 -0.00365 0.00564
Se24 0.00011 -0.00049 -0.00006

Se17 moved by 0.01500 0.00005 0.00003; energy -165088.004077
F1 0.00005 0.00007 0.00019
F2 -0.00005 -0.00005 -0.00045
Si1 -0.00016 0.00000 -0.00019
Si2 0.00061 0.00046 -0.00028
Si3 0.00005 -0.00025 0.00027
Si4 -0.00592 -0.00011 0.00047
Si5 -0.00027 0.00017 -0.00014
Si6 0.00018 -0.00051 0.00009
Si7 -0.00026 0.00003 0.00011
Si8 0.01455 -0.00031 -0.00199
Fe1 -0.00033 0.00027 -0.00002
Fe2 -0.00081 -0.00061 -0.00029
Fe3 -0.00149 -0.00017 0.00140
Fe4 -0.00057 -0.00004 0.00136
Fe5 0.03167 0.00038 -0.00041
Fe6 -0.00160 -0.00041 0.00149
Se1 0.00010 -0.00007 0.00014
Se2 0.00129 -0.00007 -0.00121
Se3 -0.00433 -0.00031 0.00006
Se4 -0.00024 0.00008 0.00032
Se5 0.00188 -0.00069 0.00020
Se6 -0.00009 -0.00050 0.00008
Se7 0.00013 0.00002 -0.00016
Se8 0.00162 0.00041 0.00059
Se9 0.00003 0.00000 0.00010
Se10 0.00326 0.00009 -0.00057
Se11 -0.00525 -0.00223 0.00097
Se12 -0.00032 0.00024 0.00028
Se13 -0.00005 0.00019 0.00009
Se14 0.00043 -0.00008 -0.00039
Se15 0.00068 0.00013 -0.00078
Se16 0.00608 -0.00029 -0.00017
Se17 -0.03901 0.00181 0.00010
Se18 -0.00015 -0.00012 -0.00028
Se19 0.00020 0.00001 -0.00007
Se20 -0.00152 0.00015 0.00019
Se21 0.00030 -0.00006 0.00005
Se22 0.00200 0.00092 -0.00163
Se23 -0.00284 0.00150 0.00035
Se24 0.00016 -0.00005 0.00013

Se17 moved by -0.01500 -0.00005 -0.00003; energy -165088.004069
F1 0.00004 -0.00022 -0.00004
F2 -0.00004 0.00004 -0.00041
Si1 -0.00013 0.00006 0.00007
Si2 0.00050 0.00033 -0.00028
Si3 0.00005 -0.00018 0.00038
Si4 0.00348 0.00051 -0.00113
Si5 -0.00027 0.00028 0.00009
Si6 0.00016 0.00043 0.00134
Si7 -0.00009 -0.00001 0.00016
Si8 -0.01322 0.00040 0.00085
Fe1 -0.00035 -0.00048 -0.00031
Fe2 0.00032 0.00054 0.00026
Fe3 0.00046 -0.00087 -0.00162
Fe4 0.00052 -0.00063 0.00007
Fe5 -0.03259 -0.00297 0.00111
Fe6 0.00113 0.00049 -0.00080
Se1 0.00002 -0.00010 0.00007
Se2 -0.00064 0.00023 0.00042
Se3 0.00271 0.00016 0.00028
Se4 -0.00044 -0.00002 0.00058
Se5 -0.00132 0.00050 0.00016
Se6 -0.00015 0.00030 -0.00157
Se7 0.00021 -0.00002 -0.00019
Se8 -0.00152 -0.00020 -0.00057
Se9 0.00003 -0.00003 -0.00001
Se10 -0.00222 0.00059 0.00100
Se11 0.00262 0.00167 -0.00002
Se12 -0.00033 0.00022 0.00018
Se13 -0.00015 0.00002 -0.00022
Se14 0.00044 -0.00017 -0.00052
Se15 0.00010 -0.00003 0.00073
Se16 -0.00628 -0.00020 0.00023
Se17 0.04397 0.00122 0.00014
Se18 0.00006 0.00022 -0.00031
Se19 -0.00048 -0.00007 -0.00009
Se20 0.00124 0.00021 -0.00073
Se21 0.00029 -0.00005 -0.00003
Se22 -0.00105 -0.00069 0.00112
Se23 0.00283 -0.00141 -0.00043
Se24 0.00008 -0.00006 0.00001

Se17 moved by 0.00012 0.01500 -0.00009; energy -165088.003738
F1 0.00005 0.00013 0.00033
F2 -0.00005 -0.00011 -0.00024
Si1 -0.00015 -0.00003 -0.00039
Si2 0.00055 0.00089 -0.00008
Si3 0.00004 -0.00056 -0.00001
Si4 -0.00075 0.00148 -0.00011
Si5 -0.00027 0.00006 -0.00028
Si6 0.00015 -0.00064 -0.00027
Si7 -0.00016 -0.00024 -0.00048
Si8 0.00070 0.02301 0.03351
Fe1 -0.00036 -0.00035 -0.00058
Fe2 0.00018 -0.00092 0.00388
Fe3 -0.00025 0.00050 -0.00360
Fe4 0.00004 -0.00052 0.00015
Fe5 0.00042 0.03252 -0.01387
Fe6 -0.00001 0.00022 -0.00056
Se1 0.00005 -0.00002 0.00031
Se2 0.00020 0.00012 0.00082
Se3 -0.00053 0.00146 -0.00085
Se4 -0.00035 0.00002 0.00052
Se5 -0.00007 -0.00244 -0.00109
Se6 -0.00002 -0.00006 0.00003
Se7 0.00020 0.00026 -0.00009
Se8 -0.00024 0.00488 0.00467
Se9 0.00003 0.00002 0.00020
Se10 -0.00029 -0.00094 0.00299
Se11 -0.00107 0.00923 -0.00237
Se12 -0.00032 0.00036 0.00040
Se13 -0.00011 0.00024 0.00033
Se14 0.00043 0.00000 -0.00009
Se15 0.00037 0.00012 0.00016
Se16 0.00025 -0.00378 0.00087
Se17 0.00083 -0.08437 -0.02966
Se18 -0.00004 -0.00020 -0.00081
Se19 -0.00017 0.00001 0.00034
Se20 -0.00001 0.00453 -0.00358
Se21 0.00030 -0.00003 0.00011
Se22 0.00032 0.00153 0.00119
Se23 -0.00003 0.01361 0.00795
Se24 0.00012 0.00000 0.00025

Se17 moved by -0.00012 -0.01500 0.00009; energy -165088.003764
F1 0.00004 -0.00031 -0.00021
F2 -0.00005 0.00010 -0.00061
Si1 -0.00014 0.00010 0.00030
Si2 0.00053 -0.00009 -0.00047
Si3 0.00005 0.00013 0.00067
Si4 0.00065 -0.00130 -0.00049
Si5 -0.00027 0.00040 0.00026
Si6 0.00020 0.00067 0.00186
Si7 -0.00016 0.00029 0.00081
Si8 -0.00051 -0.02213 -0.03306
Fe1 -0.00028 0.00011 0.00024
Fe2 -0.00046 0.00084 -0.00389
Fe3 -0.00048 -0.00162 0.00318
Fe4 0.00013 -0.00010 0.00125
Fe5 -0.00067 -0.03430 0.01434
Fe6 -0.00007 -0.00001 0.00094
Se1 0.00005 -0.00015 -0.00013
Se2 -0.00004 0.00006 -0.00136
Se3 0.00036 -0.00153 0.00119
Se4 -0.00038 0.00003 0.00042
Se5 -0.00026 0.00234 0.00147
Se6 -0.00026 -0.00009 -0.00169
Se7 0.00018 -0.00025 -0.00027
Se8 0.00042 -0.00498 -0.00456
Se9 0.00003 -0.00006 -0.00012
Se10 0.00089 0.00164 -0.00248
Se11 0.00026 -0.00976 0.00296
Se12 -0.00033 0.00010 0.00004
Se13 -0.00011 -0.00004 -0.00049
Se14 0.00043 -0.00025 -0.00083
Se15 0.00020 0.00000 -0.00007
Se16 -0.00032 0.00319 -0.00100
Se17 0.00029 0.08578 0.02859
Se18 0.00000 0.00032 0.00022
Se19 -0.00016 -0.00009 -0.00051
Se20 0.00007 -0.00411 0.00304
Se21 0.00030 -0.00007 -0.00010
Se22 -0.00034 -0.00152 -0.00161
Se23 0.00007 -0.01319 -0.00769
Se24 0.00011 -0.00012 -0.00014

Se17 moved by 0.00005 0.00336 0.01462; energy -165088.002968
F1 0.00005 -0.00001 0.00039
F2 -0.00005 -0.00009 -0.00013
Si1 -0.00014 0.00058 -0.00048
Si2 0.00055 0.00072 -0.00034
Si3 0.00005 -0.00087 -0.00103
Si4 -0.00025 -0.00041 0.00323
Si5 -0.00026 0.00021 -0.00018
Si6 0.00018 -0.00046 -0.00029
Si7 -0.00016 -0.00040 -0.00265
Si8 0.00021 0.03525 0.13038
Fe1 -0.00026 -0.00021 -0.00046
Fe2 0.00034 -0.00130 0.00206
Fe3 -0.00050 -0.00117 0.00102
Fe4 0.00005 -0.00044 0.00035
Fe5 -0.00058 -0.00481 0.01295
Fe6 0.00000 0.00097 -0.00218
Se1 0.00005 -0.00040 0.00075
Se2 0.00012 -0.00015 0.00077
Se3 -0.00030 0.00013 -0.00053
Se4 -0.00036 0.00010 0.00057
Se5 -0.00027 -0.00126 -0.00099
Se6 -0.00010 0.00004 -0.00018
Se7 0.00019 -0.00003 0.00029
Se8 -0.00015 0.00635 0.00568
Se9 0.00003 -0.00008 0.00049
Se10 0.00067 -0.00041 0.00015
Se11 -0.00024 -0.00637 0.00110
Se12 -0.00032 0.00077 0.00063
Se13 -0.00010 0.00023 0.00036
Se14 0.00042 -0.00013 0.00014
Se15 0.00014 0.00080 0.00004
Se16 0.00015 0.00842 0.02094
Se17 0.00099 -0.05049 -0.17642
Se18 -0.00002 -0.00023 -0.00052
Se19 -0.00019 -0.00008 0.00129
Se20 -0.00030 0.00220 -0.00123
Se21 0.00030 -0.00004 0.00014
Se22 0.00009 0.00117 0.00207
Se23 -0.00012 0.01183 0.00149
Se24 0.00012 0.00009 0.00031

Se17 moved by -0.00005 -0.00336 -0.01462; energy -165088.003097
F1 0.00004 -0.00018 -0.00031
F2 -0.00004 0.00009 -0.00073
Si1 -0.00015 -0.00048 0.00043
Si2 0.00053 -0.00002 -0.00027
Si3 0.00004 0.00038 0.00155
Si4 0.00002 0.00173 -0.00326
Si5 -0.00027 0.00029 0.00022
Si6 0.00017 0.00053 0.00197
Si7 -0.00017 0.00035 0.00273
Si8 0.00007 -0.03168 -0.12299
Fe1 -0.00040 0.00003 0.00021
Fe2 -0.00065 0.00117 -0.00218
Fe3 -0.00026 0.00020 -0.00113
Fe4 0.00011 -0.00013 0.00113
Fe5 0.00041 0.00496 -0.01370
Fe6 -0.00009 -0.00072 0.00293
Se1 0.00006 0.00020 -0.00048
Se2 0.00006 0.00033 -0.00152
Se3 0.00006 -0.00048 0.00077
Se4 -0.00038 -0.00004 0.00035
Se5 -0.00001 0.00077 0.00105
Se6 -0.00019 -0.00025 -0.00150
Se7 0.00019 0.00003 -0.00060
Se8 0.00033 -0.00650 -0.00563
Se9 0.00003 0.00004 -0.00041
Se10 -0.00001 0.00123 0.00012
Se11 -0.00056 0.00527 -0.00047
Se12 -0.00033 -0.00026 -0.00020
Se13 -0.00011 -0.00004 -0.00057
Se14 0.00045 -0.00016 -0.00102
Se15 0.00047 -0.00079 -0.00013
Se16 -0.00018 -0.00855 -0.02020
Se17 0.00010 0.04646 0.16884
Se18 -0.00001 0.00040 0.00002
Se19 -0.00015 0.00003 -0.00142
Se20 0.00032 -0.00183 0.00070
Se21 0.00030 -0.00006 -0.00014
Se22 -0.00012 -0.00119 -0.00272
Se23 0.00016 -0.01096 -0.00129
Se24 0.00012 -0.00014 -0.00019

Se18 moved by 0.01500 0.00005 0.00003; energy -165088.004060
F1 -0.00021 0.00007 0.00001
F2 -0.00539 0.00009 -0.00041
Si1 -0.00021 0.00005 -0.00001
Si2 0.01628 0.00062 0.00028
Si3 0.00004 -0.00022 0.00032
Si4 -0.00001 0.00014 -0.00030
Si5 -0.00026 0.00024 0.00001
Si6 0.00016 0.00005 0.00073
Si7 -0.00016 0.00001 0.00015
Si8 0.00011 0.00036 -0.00021
Fe1 -0.00033 -0.00014 -0.00028
Fe2 -0.00014 -0.00006 0.00000
Fe3 -0.00034 -0.00057 -0.00010
Fe4 0.02749 -0.00097 0.00148
Fe5 -0.00006 0.00004 -0.00021
Fe6 -0.00064 0.00006 0.00014
Se1 0.00006 -0.00010 0.00009
Se2 0.00085 0.00011 -0.00022
Se3 -0.00007 -0.00003 0.00017
Se4 0.00579 -0.00008 0.00040
Se5 -0.00018 -0.00005 0.00019
Se6 -0.00005 -0.00007 -0.00079
Se7 0.00019 0.00000 -0.00018
Se8 0.00004 0.00006 0.00005
Se9 0.00022 -0.00001 0.00007
Se10 0.00053 0.00036 0.00028
Se11 -0.00037 -0.00026 0.00027
Se12 -0.00033 0.00024 0.00021
Se13 -0.00015 0.00008 -0.00007
Se14 0.00044 -0.00014 -0.00046
Se15 0.00017 0.00018 0.00007
Se16 -0.00002 -0.00022 0.00001
Se17 0.00043 -0.00011 0.00034
Se18 -0.04405 0.00024 -0.00168
Se19 -0.00016 -0.00004 -0.00008
Se20 0.00000 0.00021 -0.00031
Se21 0.00028 -0.00005 -0.00001
Se22 -0.00008 -0.00013 -0.00004
Se23 0.00001 0.00011 0.00003
Se24 0.00014 -0.00005 0.00005

Se18 moved by -0.01500 -0.00005 -0.00003; energy -165088.004057
F1 0.00030 -0.00023 0.00011
F2 0.00529 0.00000 -0.00035
Si1 -0.00008 0.00004 -0.00006
Si2 -0.01520 0.00082 -0.00010
Si3 0.00005 -0.00022 0.00032
Si4 -0.00014 0.00014 -0.00028
Si5 -0.00028 0.00023 0.00000
Si6 0.00019 -0.00008 0.00085
Si7 -0.00017 0.00002 0.00015
Si8 0.00014 0.00034 -0.00026
Fe1 -0.00031 -0.00012 -0.00009
Fe2 -0.00015 -0.00005 -0.00001
Fe3 -0.00037 -0.00060 -0.00024
Fe4 -0.02733 -0.00121 0.00152
Fe5 -0.00013 0.00009 -0.00020
Fe6 0.00056 0.00005 0.00016
Se1 0.00004 -0.00009 0.00010
Se2 -0.00067 0.00016 -0.00030
Se3 -0.00014 -0.00005 0.00017
Se4 -0.00652 -0.00001 0.00047
Se5 -0.00013 -0.00007 0.00018
Se6 -0.00023 -0.00007 -0.00083
Se7 0.00019 0.00000 -0.00017
Se8 0.00012 -0.00005 0.00005
Se9 -0.00016 -0.00003 0.00002
Se10 0.00009 0.00029 0.00027
Se11 -0.00042 -0.00031 0.00028
Se12 -0.00032 0.00023 0.00022
Se13 -0.00006 0.00012 -0.00009
Se14 0.00043 -0.00013 -0.00046
Se15 0.00042 0.00000 0.00005
Se16 -0.00003 -0.00022 0.00000
Se17 0.00061 -0.00007 0.00035
Se18 0.04401 0.00072 -0.00127
Se19 -0.00017 -0.00004 -0.00008
Se20 0.00003 0.00022 -0.00032
Se21 0.00032 -0.00005 0.00001
Se22 0.00006 0.00017 -0.00025
Se23 0.00002 0.00012 0.00004
Se24 0.00009 -0.00006 0.00005

Se18 moved by 0.00012 0.01500 -0.00009; energy -165088.003126
F1 0.00020 0.00137 -0.00062
F2 -0.00006 -0.00551 -0.00262
Si1 -0.00014 -0.00127 -0.00211
Si2 0.00003 0.10973 0.07281
Si3 0.00005 0.00001 0.00041
Si4 0.00004 -0.00065 -0.00090
Si5 -0.00027 0.00010 -0.00063
Si6 0.00020 0.00112 0.00160
Si7 -0.00016 0.00004 0.00032
Si8 0.00010 0.00131 0.00022
Fe1 -0.00023 -0.00013 0.00043
Fe2 -0.00014 -0.00010 0.00020
Fe3 -0.00040 -0.00047 0.00014
Fe4 0.00041 0.03881 -0.02507
Fe5 -0.00003 0.00043 0.00032
Fe6 0.00003 0.00363 0.00259
Se1 0.00006 0.00061 0.00050
Se2 0.00006 0.00768 -0.01116
Se3 -0.00004 0.00013 0.00027
Se4 -0.00041 0.00888 0.01205
Se5 -0.00017 0.00055 0.00046
Se6 -0.00015 0.00051 -0.00236
Se7 0.00019 -0.00004 -0.00017
Se8 -0.00001 -0.00017 -0.00076
Se9 0.00003 0.00052 0.00031
Se10 0.00024 -0.00003 0.00001
Se11 -0.00034 0.00010 0.00016
Se12 -0.00033 -0.00002 0.00048
Se13 -0.00012 0.00028 -0.00045
Se14 0.00044 0.00010 -0.00042
Se15 0.00019 0.00021 0.00132
Se16 -0.00003 -0.00048 -0.00008
Se17 0.00035 -0.00037 0.00007
Se18 0.00010 -0.16411 -0.05270
Se19 -0.00017 0.00000 0.00003
Se20 0.00004 -0.00010 -0.00033
Se21 0.00029 -0.00015 0.00030
Se22 0.00003 -0.00215 0.00437
Se23 0.00000 -0.00040 -0.00005
Se24 0.00010 0.00005 0.00107

Se18 moved by -0.00012 -0.01500 0.00009; energy -165088.003164
F1 -0.00011 -0.00150 0.00073
F2 -0.00003 0.00554 0.00183
Si1 -0.00015 0.00133 0.00199
Si2 0.00108 -0.11235 -0.07809
Si3 0.00005 -0.00044 0.00024
Si4 -0.00019 0.00085 0.00026
Si5 -0.00027 0.00035 0.00059
Si6 0.00015 -0.00104 -0.00007
Si7 -0.00017 0.00001 -0.00002
Si8 0.00015 -0.00053 -0.00064
Fe1 -0.00040 -0.00010 -0.00080
Fe2 -0.00015 -0.00001 -0.00018
Fe3 -0.00032 -0.00067 -0.00044
Fe4 -0.00028 -0.03961 0.02752
Fe5 -0.00016 -0.00027 -0.00069
Fe6 -0.00010 -0.00348 -0.00214
Se1 0.00005 -0.00079 -0.00031
Se2 0.00011 -0.00759 0.01072
Se3 -0.00016 -0.00019 0.00008
Se4 -0.00032 -0.00908 -0.01137
Se5 -0.00013 -0.00062 -0.00007
Se6 -0.00013 -0.00065 0.00072
Se7 0.00019 0.00004 -0.00018
Se8 0.00016 0.00015 0.00085
Se9 0.00003 -0.00055 -0.00021
Se10 0.00038 0.00069 0.00052
Se11 -0.00045 -0.00063 0.00038
Se12 -0.00032 0.00048 -0.00003
Se13 -0.00009 -0.00008 0.00030
Se14 0.00042 -0.00036 -0.00049
Se15 0.00038 -0.00006 -0.00121
Se16 -0.00002 0.00001 0.00007
Se17 0.00069 0.00015 0.00060
Se18 -0.00013 0.16803 0.05597
Se19 -0.00016 -0.00008 -0.00019
Se20 -0.00001 0.00051 -0.00030
Se21 0.00030 0.00005 -0.00029
Se22 -0.00004 0.00210 -0.00481
Se23 0.00003 0.00058 0.00010
Se24 0.00013 -0.00016 -0.00095

Se18 moved by 0.00005 0.00336 0.01462; energy -165088.003091
F1 0.00002 -0.00093 -0.00017
F2 -0.00007 0.00842 0.02116
Si1 -0.00013 -0.00214 -0.00411
Si2 0.00011 0.08460 0.08289
Si3 0.00005 0.00052 0.00035
Si4 -0.00003 -0.00108 -0.00136
Si5 -0.00027 -0.00088 -0.00369
Si6 0.00020 0.00095 0.00219
Si7 -0.00016 0.00018 0.00038
Si8 0.00015 0.00203 0.00030
Fe1 -0.00025 -0.00015 0.00114
Fe2 -0.00016 -0.00007 0.00036
Fe3 -0.00040 -0.00042 0.00072
Fe4 0.00035 -0.01307 0.02924
Fe5 -0.00006 0.00054 0.00051
Fe6 -0.00005 0.00252 0.00337
Se1 0.00006 0.00133 0.00091
Se2 0.00000 -0.00619 -0.00062
Se3 -0.00009 0.00014 0.00037
Se4 -0.00038 0.01116 0.00377
Se5 -0.00011 0.00101 0.00068
Se6 -0.00012 0.00107 -0.00299
Se7 0.00019 -0.00010 0.00004
Se8 -0.00001 -0.00063 -0.00071
Se9 0.00001 0.00049 0.00081
Se10 0.00042 0.00033 -0.00040
Se11 -0.00039 0.00017 0.00012
Se12 -0.00034 -0.00036 0.00151
Se13 -0.00012 0.00033 -0.00069
Se14 0.00043 0.00058 -0.00017
Se15 0.00000 0.00062 0.00098
Se16 -0.00004 -0.00067 -0.00014
Se17 0.00050 -0.00067 0.00013
Se18 0.00019 -0.08740 -0.14706
Se19 -0.00017 0.00000 0.00016
Se20 -0.00004 -0.00017 -0.00058
Se21 0.00029 0.00045 0.00109
Se22 0.00034 -0.00169 0.00775
Se23 -0.00001 -0.00078 -0.00005
Se24 0.00008 -0.00004 0.00182

Se18 moved by -0.00005 -0.00336 -0.01462; energy -165088.003203
F1 0.00007 0.00076 0.00031
F2 -0.00002 -0.00870 -0.02277
Si1 -0.00016 0.00222 0.00402
Si2 0.00101 -0.08985 -0.08821
Si3 0.00004 -0.00095 0.00030
Si4 -0.00013 0.00133 0.00075
Si5 -0.00027 0.00135 0.00368
Si6 0.00016 -0.00094 -0.00066
Si7 -0.00017 -0.00014 -0.00007
Si8 0.00010 -0.00128 -0.00075
Fe1 -0.00038 -0.00010 -0.00152
Fe2 -0.00013 -0.00004 -0.00034
Fe3 -0.00032 -0.00073 -0.00102
Fe4 -0.00016 0.01196 -0.02767
Fe5 -0.00013 -0.00041 -0.00090
Fe6 -0.00004 -0.00237 -0.00282
Se1 0.00005 -0.00152 -0.00072
Se2 0.00018 0.00628 -0.00003
Se3 -0.00012 -0.00022 -0.00003
Se4 -0.00035 -0.01142 -0.00280
Se5 -0.00020 -0.00111 -0.00031
Se6 -0.00015 -0.00121 0.00137
Se7 0.00019 0.00010 -0.00040
Se8 0.00016 0.00058 0.00087
Se9 0.00006 -0.00052 -0.00071
Se10 0.00021 0.00031 0.00092
Se11 -0.00041 -0.00073 0.00043
Se12 -0.00031 0.00082 -0.00107
Se13 -0.00010 -0.00012 0.00055
Se14 0.00043 -0.00085 -0.00073
Se15 0.00054 -0.00040 -0.00085
Se16 -0.00001 0.00022 0.00014
Se17 0.00056 0.00046 0.00056
Se18 -0.00029 0.09468 0.15159
Se19 -0.00017 -0.00008 -0.00032
Se20 0.00007 0.00057 -0.00005
Se21 0.00031 -0.00056 -0.00108
Se22 -0.00030 0.00172 -0.00804
Se23 0.00004 0.00099 0.00011
Se24 0.00015 -0.00008 -0.00171

Se19 moved by 0.01500 0.00005 0.00003; energy -165088.003379
F1 0.00003 -0.00008 0.00007
F2 -0.00005 -0.00001 -0.00043
Si1 0.00154 0.00008 -0.00003
Si2 0.00054 0.00041 -0.00027
Si3 0.00048 -0.00024 0.00036
Si4 -0.00026 0.00006 -0.00021
Si5 0.00009 0.00021 0.00000
Si6 0.00023 0.00000 0.00077
Si7 0.12244 0.00208 0.00336
Si8 -0.00038 0.00044 -0.00031
Fe1 -0.00032 -0.00012 -0.00019
Fe2 -0.00018 -0.00004 0.00004
Fe3 -0.00037 -0.00058 -0.00015
Fe4 0.00008 -0.00031 0.00071
Fe5 -0.00006 0.00011 -0.00017
Fe6 -0.00004 0.00006 0.00023
Se1 0.00321 -0.00008 0.00003
Se2 0.00009 0.00009 -0.00028
Se3 0.00020 -0.00012 0.00007
Se4 -0.00032 0.00003 0.00047
Se5 -0.00008 -0.00003 0.00017
Se6 -0.00017 -0.00008 -0.00080
Se7 0.00038 -0.00002 -0.00017
Se8 0.00005 -0.00001 0.00006
Se9 0.00229 -0.00001 0.00002
Se10 0.00032 0.00033 0.00027
Se11 -0.00170 -0.00020 0.00071
Se12 -0.00018 0.00022 0.00023
Se13 -0.00024 0.00010 -0.00007
Se14 0.00030 -0.00015 -0.00045
Se15 0.00030 0.00008 0.00004
Se16 0.00183 0.00002 -0.00031
Se17 0.00086 -0.00011 0.00032
Se18 -0.00001 0.00005 -0.00030
Se19 -0.13428 -0.00248 -0.00330
Se20 -0.00001 0.00022 -0.00032
Se21 0.00049 -0.00004 0.00001
Se22 0.00001 0.00002 -0.00021
Se23 0.00033 0.00017 0.00001
Se24 0.00256 -0.00004 0.00002

Se19 moved by -0.01500 -0.00005 -0.00003; energy -165088.003385
F1 0.00006 -0.00009 0.00006
F2 -0.00004 0.00000 -0.00042
Si1 -0.00183 0.00002 -0.00001
Si2 0.00054 0.00041 -0.00027
Si3 -0.00038 -0.00019 0.00030
Si4 0.00011 0.00017 -0.00038
Si5 -0.00063 0.00024 -0.00002
Si6 0.00012 0.00002 0.00079
Si7 -0.12280 0.00148 0.00323
Si8 0.00064 0.00031 -0.00013
Fe1 -0.00032 -0.00012 -0.00018
Fe2 -0.00010 -0.00006 -0.00003
Fe3 -0.00036 -0.00059 -0.00017
Fe4 0.00008 -0.00032 0.00070
Fe5 -0.00013 0.00004 -0.00021
Fe6 -0.00004 0.00007 0.00020
Se1 -0.00311 -0.00008 0.00012
Se2 0.00008 0.00009 -0.00026
Se3 -0.00041 0.00004 0.00025
Se4 -0.00041 0.00002 0.00046
Se5 -0.00022 -0.00007 0.00020
Se6 -0.00011 -0.00007 -0.00083
Se7 0.00001 0.00002 -0.00019
Se8 0.00011 0.00000 0.00003
Se9 -0.00223 -0.00004 0.00004
Se10 0.00030 0.00033 0.00027
Se11 0.00091 -0.00032 -0.00012
Se12 -0.00047 0.00023 0.00022
Se13 0.00003 0.00010 -0.00007
Se14 0.00057 -0.00013 -0.00046
Se15 0.00029 0.00007 0.00006
Se16 -0.00189 -0.00045 0.00025
Se17 0.00019 -0.00010 0.00036
Se18 -0.00002 0.00005 -0.00030
Se19 0.13398 -0.00115 -0.00315
Se20 0.00004 0.00020 -0.00031
Se21 0.00010 -0.00006 0.00000
Se22 -0.00003 -0.00001 -0.00016
Se23 -0.00030 0.00005 0.00004
Se24 -0.00232 -0.00010 0.00009

Se19 moved by 0.00012 0.01500 -0.00009; energy -165088.003858
F1 0.00004 -0.00005 0.00005
F2 -0.00005 0.00003 -0.00043
Si1 -0.00015 0.00992 -0.00616
Si2 0.00054 0.00022 -0.00028
Si3 0.00004 -0.00194 -0.00056
Si4 -0.00007 -0.00094 0.00064
Si5 -0.00025 -0.00042 0.00077
Si6 0.00018 -0.00008 0.00079
Si7 0.00088 0.05776 0.06350
Si8 0.00010 0.00091 -0.00107
Fe1 -0.00032 -0.00017 -0.00016
Fe2 -0.00014 0.00009 0.00011
Fe3 -0.00036 -0.00061 -0.00018
Fe4 0.00008 -0.00036 0.00055
Fe5 -0.00008 0.00020 -0.00041
Fe6 -0.00005 0.00007 0.00013
Se1 0.00008 -0.00774 -0.00433
Se2 0.00009 0.00010 -0.00016
Se3 -0.00016 0.00009 -0.00044
Se4 -0.00036 0.00015 0.00051
Se5 -0.00017 0.00034 0.00017
Se6 -0.00013 -0.00007 -0.00097
Se7 0.00019 0.00054 0.00009
Se8 0.00008 -0.00007 0.00010
Se9 0.00003 -0.00227 0.00198
Se10 0.00031 0.00029 0.00028
Se11 -0.00037 0.00006 0.00152
Se12 -0.00035 0.00231 -0.00118
Se13 -0.00011 0.00024 -0.00006
Se14 0.00040 0.00148 -0.00093
Se15 0.00029 0.00008 0.00008
Se16 0.00026 0.00179 -0.00072
Se17 0.00056 -0.00006 0.00027
Se18 -0.00002 0.00009 -0.00027
Se19 -0.00154 -0.07077 -0.06987
Se20 0.00001 0.00030 -0.00040
Se21 0.00030 0.00037 -0.00005
Se22 0.00001 0.00004 -0.00013
Se23 0.00005 -0.00047 0.00027
Se24 0.00013 0.00854 0.01692

Se19 moved by -0.00012 -0.01500 0.00009; energy -165088.003855
F1 0.00004 -0.00012 0.00007
F2 -0.00005 -0.00005 -0.00043
Si1 -0.00013 -0.00979 0.00606
Si2 0.00054 0.00060 -0.00025
Si3 0.00006 0.00152 0.00123
Si4 -0.00008 0.00120 -0.00128
Si5 -0.00029 0.00086 -0.00082
Si6 0.00017 0.00009 0.00079
Si7 -0.00112 -0.05911 -0.06292
Si8 0.00015 -0.00014 0.00060
Fe1 -0.00032 -0.00008 -0.00021
Fe2 -0.00014 -0.00020 -0.00012
Fe3 -0.00036 -0.00055 -0.00014
Fe4 0.00008 -0.00027 0.00085
Fe5 -0.00011 -0.00008 0.00002
Fe6 -0.00003 0.00006 0.00029
Se1 0.00002 0.00754 0.00439
Se2 0.00008 0.00008 -0.00038
Se3 -0.00004 -0.00017 0.00079
Se4 -0.00037 -0.00010 0.00042
Se5 -0.00014 -0.00043 0.00022
Se6 -0.00014 -0.00007 -0.00067
Se7 0.00019 -0.00055 -0.00045
Se8 0.00008 0.00007 -0.00002
Se9 0.00003 0.00222 -0.00189
Se10 0.00031 0.00037 0.00025
Se11 -0.00042 -0.00058 -0.00100
Se12 -0.00030 -0.00191 0.00168
Se13 -0.00010 -0.00004 -0.00011
Se14 0.00046 -0.00177 0.00002
Se15 0.00030 0.00007 0.00001
Se16 -0.00030 -0.00222 0.00071
Se17 0.00048 -0.00015 0.00043
Se18 -0.00002 0.00001 -0.00034
Se19 0.00111 0.07180 0.06934
Se20 0.00002 0.00012 -0.00023
Se21 0.00029 -0.00047 0.00007
Se22 -0.00003 -0.00003 -0.00024
Se23 -0.00002 0.00065 -0.00020
Se24 0.00010 -0.00836 -0.01657

Se19 moved by 0.00005 0.00336 0.01462; energy -165088.002987
F1 0.00005 -0.00032 0.00036
F2 -0.00005 0.00007 -0.00020
Si1 -0.00013 -0.00330 0.00093
Si2 0.00054 0.00008 -0.00071
Si3 0.00005 -0.00132 0.00048
Si4 -0.00007 0.00045 -0.00119
Si5 -0.00025 0.00000 0.00152
Si6 0.00017 0.00008 -0.00010
Si7 -0.00011 0.07647 0.14773
Si8 0.00020 0.00184 -0.00147
Fe1 -0.00030 0.00002 -0.00040
Fe2 -0.00016 -0.00017 -0.00055
Fe3 -0.00036 -0.00055 -0.00016
Fe4 0.00008 -0.00033 0.00047
Fe5 -0.00010 -0.00058 -0.00037
Fe6 -0.00004 0.00003 0.00024
Se1 -0.00003 0.00455 0.01258
Se2 0.00009 0.00007 -0.00025
Se3 -0.00017 -0.00036 0.00075
Se4 -0.00037 0.00018 0.00061
Se5 -0.00015 0.00041 0.00108
Se6 -0.00015 -0.00013 -0.00012
Se7 0.00020 0.00036 -0.00030
Se8 0.00009 0.00003 0.00003
Se9 0.00004 0.00120 0.00024
Se10 0.00032 0.00025 0.00038
Se11 -0.00015 0.00076 0.00602
Se12 -0.00030 -0.00062 0.00029
Se13 -0.00010 -0.00003 0.00035
Se14 0.00043 0.00109 -0.00116
Se15 0.00031 0.00016 0.00006
Se16 -0.00020 -0.00061 0.00080
Se17 0.00054 0.00033 0.00157
Se18 -0.00002 0.00017 -0.00008
Se19 -0.00020 -0.08600 -0.17241
Se20 -0.00001 0.00040 -0.00047
Se21 0.00030 0.00000 -0.00054
Se22 -0.00003 0.00018 -0.00024
Se23 0.00000 -0.00171 0.00068
Se24 0.00007 0.00687 0.00354

Se19 moved by -0.00005 -0.00336 -0.01462; energy -165088.003005
F1 0.00004 0.00014 -0.00023
F2 -0.00004 -0.00008 -0.00065
Si1 -0.00016 0.00328 -0.00105
Si2 0.00054 0.00074 0.00017
Si3 0.00005 0.00088 0.00016
Si4 -0.00008 -0.00028 0.00060
Si5 -0.00028 0.00046 -0.00154
Si6 0.00018 -0.00007 0.00166
Si7 -0.00016 -0.07415 -0.14493
Si8 0.00005 -0.00109 0.00105
Fe1 -0.00034 -0.00027 0.00003
Fe2 -0.00012 0.00007 0.00057
Fe3 -0.00036 -0.00061 -0.00016
Fe4 0.00008 -0.00029 0.00093
Fe5 -0.00009 0.00075 -0.00002
Fe6 -0.00004 0.00010 0.00018
Se1 0.00014 -0.00475 -0.01195
Se2 0.00009 0.00011 -0.00028
Se3 -0.00004 0.00029 -0.00044
Se4 -0.00037 -0.00013 0.00032
Se5 -0.00015 -0.00051 -0.00072
Se6 -0.00013 -0.00001 -0.00150
Se7 0.00019 -0.00036 -0.00005
Se8 0.00007 -0.00004 0.00007
Se9 0.00003 -0.00122 -0.00016
Se10 0.00031 0.00041 0.00016
Se11 -0.00065 -0.00133 -0.00563
Se12 -0.00035 0.00111 0.00013
Se13 -0.00011 0.00023 -0.00051
Se14 0.00044 -0.00134 0.00024
Se15 0.00028 -0.00001 0.00004
Se16 0.00015 0.00012 -0.00079
Se17 0.00051 -0.00054 -0.00091
Se18 -0.00002 -0.00007 -0.00052
Se19 -0.00019 0.08361 0.16956
Se20 0.00004 0.00002 -0.00016
Se21 0.00029 -0.00010 0.00055
Se22 0.00001 -0.00017 -0.00013
Se23 0.00003 0.00193 -0.00063
Se24 0.00016 -0.00682 -0.00346

Se20 moved by 0.01500 0.00005 0.00003; energy -165088.003757
F1 0.00003 -0.00007 0.00007
F2 -0.00004 -0.00001 -0.00044
Si1 -0.00015 0.00002 -0.00006
Si2 0.00054 0.00044 -0.00024
Si3 0.00006 -0.00020 0.00035
Si4 0.00137 0.00040 -0.00044
Si5 -0.00027 0.00023 -0.00002
Si6 0.00021 -0.00001 0.00070
Si7 -0.00016 0.00002 0.00018
Si8 0.00000 0.00091 0.00057
Fe1 -0.00047 0.00037 0.00117
Fe2 0.00378 0.00034 -0.00012
Fe3 0.06953 0.00084 -0.00241
Fe4 -0.00001 -0.00032 0.00055
Fe5 0.00092 -0.00088 0.00013
Fe6 0.00012 0.00000 -0.00001
Se1 0.00005 -0.00008 0.00009
Se2 0.00034 0.00022 -0.00020
Se3 0.00048 -0.00012 0.00023
Se4 -0.00034 0.00002 0.00047
Se5 0.00096 -0.00001 0.00010
Se6 -0.00008 -0.00011 -0.00096
Se7 0.00017 0.00000 -0.00017
Se8 -0.00016 0.00003 0.00013
Se9 0.00003 -0.00001 0.00004
Se10 0.00599 0.00002 0.00005
Se11 -0.00066 0.00011 0.00020
Se12 -0.00033 0.00022 0.00022
Se13 -0.00008 0.00010 -0.00006
Se14 0.00043 -0.00013 -0.00047
Se15 0.00095 0.00013 -0.00001
Se16 -0.00045 -0.00038 -0.00018
Se17 -0.00078 -0.00007 0.00001
Se18 -0.00003 0.00008 -0.00037
Se19 -0.00019 -0.00004 -0.00011
Se20 -0.08411 -0.00219 0.00054
Se21 0.00030 -0.00005 0.00000
Se22 -0.00013 0.00027 0.00030
Se23 0.00205 -0.00004 0.00008
Se24 0.00012 -0.00006 0.00006

Se20 moved by -0.01500 -0.00005 -0.00003; energy -165088.003756
F1 0.00005 -0.00010 0.00005
F2 -0.00005 0.00000 -0.00041
Si1 -0.00014 0.00005 -0.00005
Si2 0.00054 0.00037 -0.00031
Si3 0.00003 -0.00023 0.00030
Si4 -0.00155 -0.00015 -0.00021
Si5 -0.00027 0.00023 -0.00001
Si6 0.00014 0.00001 0.00086
Si7 -0.00017 0.00002 0.00013
Si8 0.00026 -0.00011 -0.00094
Fe1 -0.00017 -0.00058 -0.00151
Fe2 -0.00408 -0.00048 0.00009
Fe3 -0.07027 0.00013 -0.00138
Fe4 0.00017 -0.00029 0.00086
Fe5 -0.00114 0.00089 -0.00050
Fe6 -0.00020 0.00012 0.00043
Se1 0.00005 -0.00010 0.00010
Se2 -0.00016 -0.00004 -0.00035
Se3 -0.00070 0.00005 0.00012
Se4 -0.00039 0.00004 0.00046
Se5 -0.00126 -0.00014 0.00029
Se6 -0.00020 -0.00005 -0.00065
Se7 0.00022 0.00000 -0.00018
Se8 0.00033 -0.00003 -0.00001
Se9 0.00003 -0.00002 0.00005
Se10 -0.00534 0.00062 0.00048
Se11 -0.00015 -0.00060 0.00036
Se12 -0.00032 0.00024 0.00023
Se13 -0.00013 0.00010 -0.00009
Se14 0.00044 -0.00013 -0.00045
Se15 -0.00035 0.00002 0.00007
Se16 0.00040 -0.00010 0.00016
Se17 0.00189 -0.00002 0.00061
Se18 0.00000 0.00003 -0.00024
Se19 -0.00014 -0.00004 -0.00005
Se20 0.08412 0.00039 0.00237
Se21 0.00029 -0.00005 0.00000
Se22 0.00012 -0.00021 -0.00069
Se23 -0.00203 0.00022 -0.00003
Se24 0.00012 -0.00006 0.00006

Se20 moved by 0.00012 0.01500 -0.00009; energy -165088.003883
F1 0.00004 -0.00007 0.00027
F2 -0.00005 -0.00003 -0.00035
Si1 -0.00014 0.00005 -0.00023
Si2 0.00054 0.00062 -0.00017
Si3 0.00005 -0.00028 0.00001
Si4 -0.00001 0.00329 0.00008
Si5 -0.00027 0.00023 -0.00015
Si6 0.00023 -0.00018 0.00030
Si7 -0.00016 -0.00024 -0.00055
Si8 0.00012 -0.00615 -0.00545
Fe1 -0.00014 -0.00068 -0.00008
Fe2 -0.00050 0.02021 0.02047
Fe3 0.00034 0.03063 -0.04288
Fe4 0.00014 -0.00004 0.00035
Fe5 -0.00028 0.00309 -0.00059
Fe6 -0.00021 0.00031 0.00084
Se1 0.00005 -0.00008 0.00039
Se2 0.00013 -0.00056 -0.00002
Se3 -0.00025 -0.00129 -0.00028
Se4 -0.00037 0.00004 0.00056
Se5 -0.00018 0.00354 0.00490
Se6 -0.00003 0.00084 -0.00104
Se7 0.00017 -0.00005 -0.00002
Se8 0.00005 -0.00055 -0.00145
Se9 0.00003 0.00000 0.00017
Se10 0.00165 0.00969 -0.00677
Se11 -0.00039 -0.00264 0.00066
Se12 -0.00033 0.00029 0.00030
Se13 -0.00010 0.00015 0.00021
Se14 0.00043 -0.00013 -0.00038
Se15 -0.00028 0.00063 0.00552
Se16 0.00015 0.00161 0.00145
Se17 0.00043 0.00426 0.00141
Se18 -0.00002 -0.00025 -0.00060
Se19 -0.00016 0.00005 0.00010
Se20 -0.00173 -0.06856 0.02351
Se21 0.00030 -0.00006 0.00007
Se22 0.00061 -0.00069 0.00152
Se23 0.00001 0.00295 -0.00226
Se24 0.00012 0.00007 0.00023

Se20 moved by -0.00012 -0.01500 0.00009; energy -165088.003862
F1 0.00004 -0.00010 -0.00014
F2 -0.00005 0.00002 -0.00050
Si1 -0.00015 0.00001 0.00013
Si2 0.00054 0.00019 -0.00037
Si3 0.00004 -0.00016 0.00064
Si4 -0.00014 -0.00301 -0.00070
Si5 -0.00027 0.00023 0.00013
Si6 0.00012 0.00019 0.00127
Si7 -0.00016 0.00027 0.00085
Si8 0.00014 0.00698 0.00507
Fe1 -0.00049 0.00042 -0.00026
Fe2 0.00025 -0.01981 -0.01947
Fe3 -0.00107 -0.03230 0.04159
Fe4 0.00002 -0.00060 0.00105
Fe5 0.00011 -0.00307 0.00022
Fe6 0.00014 -0.00018 -0.00042
Se1 0.00005 -0.00009 -0.00020
Se2 0.00005 0.00075 -0.00052
Se3 0.00005 0.00120 0.00063
Se4 -0.00037 0.00001 0.00037
Se5 -0.00014 -0.00356 -0.00445
Se6 -0.00024 -0.00098 -0.00059
Se7 0.00021 0.00005 -0.00034
Se8 0.00011 0.00054 0.00157
Se9 0.00003 -0.00003 -0.00008
Se10 -0.00102 -0.00880 0.00723
Se11 -0.00040 0.00211 -0.00011
Se12 -0.00032 0.00017 0.00014
Se13 -0.00011 0.00006 -0.00037
Se14 0.00044 -0.00012 -0.00053
Se15 0.00088 -0.00046 -0.00536
Se16 -0.00021 -0.00209 -0.00149
Se17 0.00055 -0.00444 -0.00076
Se18 -0.00001 0.00036 0.00001
Se19 -0.00017 -0.00013 -0.00026
Se20 0.00180 0.06868 -0.02413
Se21 0.00030 -0.00004 -0.00006
Se22 -0.00064 0.00068 -0.00195
Se23 -0.00002 -0.00276 0.00225
Se24 0.00011 -0.00018 -0.00011

Se20 moved by 0.00005 0.00336 0.01462; energy -165088.003669
F1 0.00005 -0.00002 0.00021
F2 -0.00004 -0.00002 -0.00041
Si1 -0.00014 -0.00003 -0.00015
Si2 0.00052 0.00054 -0.00008
Si3 0.00005 -0.00015 0.00050
Si4 0.00019 -0.00146 -0.00268
Si5 -0.00027 0.00015 -0.00012
Si6 0.00019 -0.00010 0.00032
Si7 -0.00016 0.00024 0.00062
Si8 0.00035 0.00241 0.00223
Fe1 0.00002 0.00122 0.00138
Fe2 -0.00196 0.01870 0.02384
Fe3 0.00036 -0.03207 0.04602
Fe4 0.00014 -0.00035 0.00020
Fe5 -0.00010 -0.00089 0.00060
Fe6 -0.00012 -0.00026 -0.00083
Se1 0.00005 -0.00006 -0.00008
Se2 0.00012 0.00060 0.00016
Se3 0.00013 0.00110 0.00074
Se4 -0.00038 -0.00001 0.00050
Se5 -0.00081 0.00362 0.00600
Se6 -0.00011 0.00000 -0.00091
Se7 0.00019 0.00000 -0.00038
Se8 0.00006 0.00011 0.00029
Se9 0.00003 -0.00001 0.00004
Se10 0.00094 -0.00122 0.00241
Se11 -0.00047 0.00246 0.00039
Se12 -0.00033 0.00020 0.00024
Se13 -0.00010 0.00010 0.00001
Se14 0.00044 -0.00007 -0.00042
Se15 0.00027 -0.00010 0.00985
Se16 0.00000 -0.00043 -0.00058
Se17 0.00098 -0.00236 0.00039
Se18 -0.00001 -0.00003 -0.00063
Se19 -0.00017 -0.00010 -0.00017
Se20 -0.00124 0.00622 -0.09892
Se21 0.00030 -0.00004 0.00002
Se22 0.00026 0.00070 0.00162
Se23 0.00067 0.00160 0.00777
Se24 0.00011 -0.00016 0.00002

Se20 moved by -0.00005 -0.00336 -0.01462; energy -165088.003695
F1 0.00004 -0.00017 -0.00008
F2 -0.00005 0.00001 -0.00043
Si1 -0.00014 0.00010 0.00005
Si2 0.00056 0.00026 -0.00047
Si3 0.00005 -0.00029 0.00013
Si4 -0.00036 0.00181 0.00213
Si5 -0.00027 0.00032 0.00010
Si6 0.00016 0.00014 0.00124
Si7 -0.00017 -0.00021 -0.00034
Si8 -0.00003 -0.00181 -0.00278
Fe1 -0.00064 -0.00138 -0.00176
Fe2 0.00165 -0.01744 -0.02222
Fe3 -0.00109 0.03206 -0.04701
Fe4 0.00002 -0.00028 0.00121
Fe5 -0.00009 0.00104 -0.00099
Fe6 0.00004 0.00038 0.00127
Se1 0.00005 -0.00012 0.00028
Se2 0.00006 -0.00040 -0.00071
Se3 -0.00033 -0.00121 -0.00041
Se4 -0.00035 0.00006 0.00043
Se5 0.00039 -0.00377 -0.00557
Se6 -0.00017 -0.00016 -0.00073
Se7 0.00019 0.00000 0.00002
Se8 0.00010 -0.00011 -0.00022
Se9 0.00003 -0.00002 0.00005
Se10 -0.00030 0.00191 -0.00190
Se11 -0.00033 -0.00308 0.00014
Se12 -0.00032 0.00027 0.00020
Se13 -0.00011 0.00010 -0.00017
Se14 0.00043 -0.00019 -0.00049
Se15 0.00031 0.00016 -0.00993
Se16 -0.00002 0.00002 0.00060
Se17 0.00009 0.00216 0.00036
Se18 -0.00002 0.00014 0.00003
Se19 -0.00016 0.00003 0.00002
Se20 0.00131 -0.00835 0.09749
Se21 0.00030 -0.00006 -0.00001
Se22 -0.00029 -0.00072 -0.00201
Se23 -0.00065 -0.00125 -0.00760
Se24 0.00012 0.00006 0.00010

Se21 moved by 0.01500 0.00005 0.00003; energy -165088.003379
F1 -0.00014 -0.00007 0.00008
F2 -0.00052 0.00026 -0.00059
Si1 0.00034 0.00002 -0.00003
Si2 0.00055 0.00045 -0.00027
Si3 0.00168 -0.00023 0.00029
Si4 -0.00007 0.00011 -0.00031
Si5 0.12330 -0.00138 -0.00324
Si6 -0.00032 -0.00003 0.00075
Si7 0.00019 0.00001 0.00016
Si8 0.00012 0.00038 -0.00022
Fe1 -0.00034 -0.00013 -0.00018
Fe2 -0.00014 -0.00005 0.00000
Fe3 -0.00037 -0.00058 -0.00016
Fe4 0.00009 -0.00031 0.00070
Fe5 -0.00010 0.00007 -0.00019
Fe6 -0.00004 0.00007 0.00021
Se1 0.00021 -0.00009 0.00010
Se2 0.00009 0.00009 -0.00027
Se3 -0.00013 -0.00004 0.00017
Se4 -0.00040 0.00003 0.00045
Se5 -0.00015 -0.00005 0.00019
Se6 0.00009 -0.00006 -0.00081
Se7 0.00245 0.00002 -0.00018
Se8 0.00008 -0.00001 0.00005
Se9 0.00023 -0.00004 0.00005
Se10 0.00033 0.00033 0.00027
Se11 -0.00040 -0.00027 0.00027
Se12 0.00229 0.00025 0.00019
Se13 0.00256 0.00009 -0.00008
Se14 0.00254 -0.00009 -0.00050
Se15 0.00029 0.00008 0.00005
Se16 -0.00002 -0.00023 0.00000
Se17 0.00052 -0.00010 0.00034
Se18 -0.00004 0.00005 -0.00030
Se19 0.00002 -0.00004 -0.00008
Se20 0.00002 0.00021 -0.00031
Se21 -0.13480 0.00127 0.00349
Se22 -0.00001 0.00001 -0.00019
Se23 -0.00001 0.00010 0.00004
Se24 -0.00004 -0.00006 0.00006

Se21 moved by -0.01500 -0.00005 -0.00003; energy -165088.003371
F1 0.00023 -0.00011 0.00004
F2 0.00043 -0.00025 -0.00027
Si1 -0.00063 0.00006 -0.00008
Si2 0.00053 0.00036 -0.00028
Si3 -0.00158 -0.00024 0.00029
Si4 -0.00008 0.00011 -0.00030
Si5 -0.12379 -0.00175 -0.00304
Si6 0.00067 0.00005 0.00078
Si7 -0.00051 0.00004 0.00014
Si8 0.00013 0.00037 -0.00022
Fe1 -0.00030 -0.00012 -0.00019
Fe2 -0.00014 -0.00005 0.00000
Fe3 -0.00035 -0.00058 -0.00016
Fe4 0.00008 -0.00031 0.00070
Fe5 -0.00009 0.00007 -0.00019
Fe6 -0.00004 0.00007 0.00021
Se1 -0.00011 -0.00008 0.00009
Se2 0.00009 0.00009 -0.00027
Se3 -0.00008 -0.00003 0.00017
Se4 -0.00034 0.00003 0.00048
Se5 -0.00015 -0.00005 0.00019
Se6 -0.00037 -0.00008 -0.00081
Se7 -0.00207 0.00000 -0.00015
Se8 0.00008 0.00000 0.00004
Se9 -0.00017 0.00000 0.00003
Se10 0.00029 0.00033 0.00027
Se11 -0.00039 -0.00027 0.00027
Se12 -0.00294 0.00021 0.00025
Se13 -0.00277 0.00021 0.00000
Se14 -0.00168 -0.00014 -0.00040
Se15 0.00029 0.00008 0.00005
Se16 -0.00004 -0.00023 0.00000
Se17 0.00052 -0.00010 0.00034
Se18 0.00000 0.00006 -0.00029
Se19 -0.00036 -0.00005 -0.00008
Se20 0.00001 0.00021 -0.00031
Se21 0.13534 0.00206 0.00282
Se22 -0.00001 0.00001 -0.00018
Se23 0.00004 0.00010 0.00002
Se24 0.00027 -0.00003 0.00005

Se21 moved by 0.00012 0.01500 -0.00009; energy -165088.003834
F1 0.00003 0.00168 0.00039
F2 0.00014 0.00092 -0.00066
Si1 -0.00015 -0.00174 -0.00100
Si2 0.00055 0.00162 -0.00199
Si3 0.00004 0.00868 -0.00505
Si4 -0.00007 0.00002 -0.00026
Si5 0.00059 0.05898 0.06406
Si6 0.00018 -0.00141 0.00307
Si7 -0.00014 -0.00061 0.00111
Si8 0.00013 0.00030 -0.00020
Fe1 -0.00034 -0.00027 -0.00019
Fe2 -0.00015 0.00001 0.00000
Fe3 -0.00036 -0.00060 -0.00015
Fe4 0.00009 -0.00013 0.00028
Fe5 -0.00010 0.00007 -0.00018
Fe6 -0.00004 0.00018 0.00033
Se1 0.00003 0.00227 -0.00142
Se2 0.00008 -0.00005 -0.00030
Se3 -0.00011 0.00010 0.00013
Se4 -0.00035 -0.00006 0.00061
Se5 -0.00015 -0.00006 0.00011
Se6 -0.00013 0.00011 -0.00115
Se7 0.00020 -0.00218 0.00153
Se8 0.00008 0.00000 0.00002
Se9 0.00003 0.00056 0.00034
Se10 0.00032 0.00035 0.00022
Se11 -0.00040 -0.00028 0.00026
Se12 -0.00028 -0.00647 -0.00429
Se13 -0.00015 0.00196 0.00002
Se14 0.00042 0.00805 0.01519
Se15 0.00030 0.00008 0.00009
Se16 -0.00003 -0.00024 0.00001
Se17 0.00052 -0.00008 0.00035
Se18 -0.00002 -0.00005 0.00022
Se19 -0.00016 0.00038 -0.00013
Se20 0.00001 0.00020 -0.00030
Se21 -0.00072 -0.07402 -0.07065
Se22 -0.00002 0.00001 -0.00009
Se23 0.00003 0.00013 0.00010
Se24 0.00009 0.00161 -0.00046

Se21 moved by -0.00012 -0.01500 0.00009; energy -165088.003847
F1 0.00006 -0.00179 -0.00023
F2 -0.00024 -0.00096 -0.00019
Si1 -0.00014 0.00179 0.00087
Si2 0.00053 -0.00084 0.00153
Si3 0.00006 -0.00917 0.00570
Si4 -0.00008 0.00020 -0.00037
Si5 -0.00121 -0.05714 -0.06445
Si6 0.00017 0.00131 -0.00148
Si7 -0.00018 0.00066 -0.00078
Si8 0.00013 0.00045 -0.00024
Fe1 -0.00031 0.00001 -0.00018
Fe2 -0.00013 -0.00012 0.00000
Fe3 -0.00036 -0.00057 -0.00017
Fe4 0.00008 -0.00050 0.00113
Fe5 -0.00010 0.00007 -0.00021
Fe6 -0.00004 -0.00005 0.00009
Se1 0.00008 -0.00238 0.00155
Se2 0.00009 0.00023 -0.00023
Se3 -0.00010 -0.00017 0.00022
Se4 -0.00038 0.00011 0.00031
Se5 -0.00015 -0.00003 0.00028
Se6 -0.00014 -0.00024 -0.00048
Se7 0.00018 0.00219 -0.00190
Se8 0.00008 -0.00001 0.00007
Se9 0.00004 -0.00059 -0.00025
Se10 0.00031 0.00031 0.00031
Se11 -0.00040 -0.00027 0.00028
Se12 -0.00037 0.00695 0.00484
Se13 -0.00006 -0.00167 -0.00016
Se14 0.00044 -0.00860 -0.01634
Se15 0.00029 0.00008 0.00000
Se16 -0.00003 -0.00022 -0.00001
Se17 0.00052 -0.00012 0.00033
Se18 -0.00002 0.00015 -0.00084
Se19 -0.00017 -0.00046 -0.00004
Se20 0.00002 0.00022 -0.00032
Se21 0.00140 0.07277 0.07110
Se22 0.00000 0.00001 -0.00028
Se23 0.00000 0.00006 -0.00004
Se24 0.00014 -0.00169 0.00057

Se21 moved by 0.00005 0.00336 0.01462; energy -165088.002997
F1 0.00005 0.00007 0.00161
F2 -0.00016 -0.00305 0.00266
Si1 -0.00014 -0.00094 0.00052
Si2 0.00055 0.00161 -0.00453
Si3 0.00007 -0.00398 0.00159
Si4 -0.00011 0.00052 -0.00064
Si5 -0.00054 0.07557 0.14768
Si6 0.00018 0.00151 -0.00089
Si7 -0.00016 -0.00031 0.00164
Si8 0.00014 0.00030 -0.00040
Fe1 -0.00029 0.00014 -0.00057
Fe2 -0.00014 -0.00013 -0.00016
Fe3 -0.00036 -0.00054 -0.00026
Fe4 0.00009 -0.00006 -0.00006
Fe5 -0.00011 -0.00003 -0.00038
Fe6 -0.00003 0.00029 0.00061
Se1 0.00007 -0.00102 0.00040
Se2 0.00007 -0.00011 -0.00048
Se3 -0.00011 -0.00019 0.00038
Se4 -0.00038 -0.00007 0.00114
Se5 -0.00014 -0.00007 0.00047
Se6 -0.00016 -0.00038 0.00059
Se7 0.00021 0.00140 -0.00019
Se8 0.00011 -0.00001 0.00022
Se9 0.00004 0.00029 -0.00020
Se10 0.00031 0.00024 0.00048
Se11 -0.00041 -0.00050 0.00037
Se12 -0.00039 0.00485 0.01369
Se13 -0.00016 0.00129 0.00209
Se14 0.00038 0.00665 0.00242
Se15 0.00034 0.00027 0.00003
Se16 -0.00003 -0.00024 0.00009
Se17 0.00056 0.00001 0.00046
Se18 -0.00003 0.00032 0.00085
Se19 -0.00016 -0.00001 -0.00062
Se20 0.00001 0.00027 -0.00031
Se21 0.00078 -0.08540 -0.16926
Se22 -0.00008 0.00020 -0.00032
Se23 0.00002 0.00006 0.00010
Se24 0.00012 0.00119 -0.00079

Se21 moved by -0.00005 -0.00336 -0.01462; energy -165088.002995
F1 0.00004 -0.00025 -0.00141
F2 0.00006 0.00301 -0.00349
Si1 -0.00015 0.00103 -0.00060
Si2 0.00054 -0.00078 0.00394
Si3 0.00002 0.00361 -0.00092
Si4 -0.00005 -0.00029 0.00003
Si5 -0.00005 -0.07746 -0.15006
Si6 0.00018 -0.00142 0.00240
Si7 -0.00017 0.00035 -0.00135
Si8 0.00012 0.00045 -0.00004
Fe1 -0.00036 -0.00039 0.00019
Fe2 -0.00014 0.00002 0.00016
Fe3 -0.00036 -0.00062 -0.00006
Fe4 0.00007 -0.00056 0.00146
Fe5 -0.00008 0.00017 -0.00001
Fe6 -0.00005 -0.00015 -0.00018
Se1 0.00003 0.00082 -0.00019
Se2 0.00010 0.00029 -0.00006
Se3 -0.00010 0.00012 -0.00003
Se4 -0.00036 0.00012 -0.00020
Se5 -0.00016 -0.00003 -0.00009
Se6 -0.00012 0.00022 -0.00218
Se7 0.00017 -0.00141 -0.00016
Se8 0.00005 0.00000 -0.00012
Se9 0.00002 -0.00033 0.00029
Se10 0.00031 0.00041 0.00007
Se11 -0.00038 -0.00005 0.00018
Se12 -0.00026 -0.00436 -0.01365
Se13 -0.00005 -0.00106 -0.00218
Se14 0.00048 -0.00704 -0.00329
Se15 0.00024 -0.00011 0.00007
Se16 -0.00002 -0.00022 -0.00009
Se17 0.00049 -0.00021 0.00023
Se18 0.00000 -0.00022 -0.00144
Se19 -0.00017 -0.00008 0.00046
Se20 0.00002 0.00015 -0.00032
Se21 -0.00013 0.08763 0.17184
Se22 0.00006 -0.00018 -0.00006
Se23 0.00001 0.00014 -0.00003
Se24 0.00011 -0.00131 0.00091

Se22 moved by 0.01500 0.00005 0.00003; energy -165088.003852
F1 0.00006 -0.00017 -0.00023
F2 -0.00024 0.00007 -0.00063
Si1 -0.00015 0.00015 0.00025
Si2 0.00152 0.00019 -0.00038
Si3 0.00005 -0.00027 0.00027
Si4 -0.00102 0.00090 0.00035
Si5 -0.00027 0.00035 0.00027
Si6 0.00012 0.00050 0.00181
Si7 -0.00017 -0.00006 0.00006
Si8 0.00065 -0.00032 -0.00094
Fe1 0.00054 -0.00198 0.00066
Fe2 -0.00038 -0.00034 -0.00024
Fe3 -0.00072 -0.00132 -0.00182
Fe4 0.00804 0.00076 0.00174
Fe5 -0.00066 0.00049 0.00018
Fe6 0.05086 0.00545 -0.00145
Se1 0.00006 -0.00016 0.00011
Se2 0.00420 0.00016 -0.00029
Se3 -0.00062 -0.00033 0.00006
Se4 -0.00033 -0.00019 0.00055
Se5 0.00099 -0.00018 -0.00023
Se6 0.00072 0.00107 -0.00244
Se7 0.00017 0.00000 -0.00017
Se8 0.00345 -0.00123 0.00041
Se9 0.00003 -0.00005 -0.00005
Se10 -0.00005 0.00044 0.00070
Se11 -0.00078 -0.00101 0.00037
Se12 -0.00032 0.00027 0.00012
Se13 -0.00004 0.00004 -0.00025
Se14 0.00043 -0.00022 -0.00050
Se15 -0.00057 0.00191 0.00161
Se16 -0.00001 -0.00007 0.00008
Se17 0.00201 0.00027 0.00041
Se18 -0.00010 0.00010 0.00009
Se19 -0.00015 -0.00002 -0.00010
Se20 -0.00012 0.00084 -0.00017
Se21 0.00030 -0.00006 -0.00007
Se22 -0.06767 -0.00666 -0.00027
Se23 0.00003 0.00070 0.00016
Se24 0.00012 -0.00001 -0.00003

Se22 moved by -0.01500 -0.00005 -0.00003; energy -165088.003895
F1 0.00003 -0.00004 0.00033
F2 0.00015 -0.00007 -0.00024
Si1 -0.00014 -0.00006 -0.00031
Si2 -0.00044 0.00055 -0.00022
Si3 0.00004 -0.00018 0.00036
Si4 0.00071 -0.00054 -0.00088
Si5 -0.00027 0.00013 -0.00025
Si6 0.00023 -0.00038 -0.00010
Si7 -0.00016 0.00008 0.00021
Si8 -0.00034 0.00090 0.00041
Fe1 -0.00110 0.00168 -0.00098
Fe2 0.00009 0.00024 0.00021
Fe3 -0.00004 0.00010 0.00140
Fe4 -0.00785 -0.00113 0.00001
Fe5 0.00040 -0.00047 -0.00074
Fe6 -0.05096 -0.00822 0.00329
Se1 0.00005 -0.00003 0.00008
Se2 -0.00398 -0.00009 -0.00039
Se3 0.00032 0.00023 0.00027
Se4 -0.00039 0.00024 0.00039
Se5 -0.00126 -0.00003 0.00057
Se6 -0.00095 -0.00115 0.00063
Se7 0.00021 0.00000 -0.00018
Se8 -0.00339 0.00120 -0.00007
Se9 0.00004 0.00001 0.00012
Se10 0.00067 0.00021 -0.00013
Se11 -0.00012 0.00039 0.00023
Se12 -0.00033 0.00020 0.00031
Se13 -0.00017 0.00014 0.00006
Se14 0.00044 -0.00006 -0.00042
Se15 0.00072 -0.00168 -0.00143
Se16 -0.00005 -0.00034 -0.00005
Se17 -0.00072 -0.00040 0.00033
Se18 0.00005 0.00002 -0.00058
Se19 -0.00019 -0.00006 -0.00006
Se20 0.00014 -0.00042 -0.00046
Se21 0.00030 -0.00004 0.00007
Se22 0.06815 0.00956 -0.00186
Se23 0.00000 -0.00040 -0.00008
Se24 0.00011 -0.00009 0.00014

Se22 moved by 0.00012 0.01500 -0.00009; energy -165088.003536
F1 0.00005 0.00015 0.00073
F2 -0.00008 -0.00044 -0.00048
Si1 -0.00014 -0.00021 -0.00081
Si2 0.00067 0.00181 -0.00044
Si3 0.00005 -0.00024 0.00013
Si4 -0.00063 -0.00008 -0.00086
Si5 -0.00027 -0.00003 -0.00065
Si6 0.00015 -0.00132 -0.00163
Si7 -0.00017 -0.00002 -0.00014
Si8 0.00034 -0.00034 -0.00015
Fe1 -0.00129 0.00404 -0.00158
Fe2 -0.00020 0.00101 0.00055
Fe3 -0.00042 0.00164 0.00347
Fe4 -0.00008 0.02791 0.02828
Fe5 -0.00034 -0.00088 -0.00238
Fe6 0.00518 0.06391 -0.01918
Se1 0.00006 0.00007 0.00028
Se2 0.00018 0.01163 0.00254
Se3 -0.00046 0.00012 0.00027
Se4 -0.00035 0.00033 0.00103
Se5 0.00006 -0.00132 0.00093
Se6 -0.00080 -0.00294 0.00257
Se7 0.00018 0.00002 -0.00008
Se8 0.00146 0.01008 -0.00504
Se9 0.00003 0.00009 0.00033
Se10 0.00094 0.00031 -0.00073
Se11 -0.00074 -0.00030 0.00102
Se12 -0.00033 0.00024 0.00050
Se13 -0.00012 0.00039 0.00056
Se14 0.00043 0.00006 -0.00023
Se15 0.00337 -0.00170 -0.00403
Se16 -0.00009 -0.00024 0.00037
Se17 0.00129 0.00141 0.00118
Se18 -0.00016 -0.00209 -0.00156
Se19 -0.00016 0.00000 0.00009
Se20 0.00026 -0.00046 0.00059
Se21 0.00030 -0.00005 0.00020
Se22 -0.00822 -0.11263 -0.00596
Se23 -0.00007 0.00009 -0.00008
Se24 0.00011 -0.00004 0.00038

Se22 moved by -0.00012 -0.01500 0.00009; energy -165088.003529
F1 0.00004 -0.00035 -0.00061
F2 -0.00002 0.00043 -0.00037
Si1 -0.00015 0.00028 0.00072
Si2 0.00041 -0.00101 -0.00010
Si3 0.00004 -0.00020 0.00051
Si4 0.00051 0.00031 0.00024
Si5 -0.00027 0.00049 0.00065
Si6 0.00020 0.00141 0.00326
Si7 -0.00016 0.00006 0.00044
Si8 -0.00011 0.00108 -0.00027
Fe1 0.00063 -0.00421 0.00121
Fe2 -0.00008 -0.00112 -0.00056
Fe3 -0.00029 -0.00281 -0.00382
Fe4 0.00024 -0.02913 -0.02835
Fe5 0.00018 0.00102 0.00201
Fe6 -0.00543 -0.06591 0.02095
Se1 0.00005 -0.00025 -0.00009
Se2 -0.00002 -0.01154 -0.00314
Se3 0.00027 -0.00018 0.00007
Se4 -0.00038 -0.00030 -0.00010
Se5 -0.00038 0.00123 -0.00054
Se6 0.00052 0.00280 -0.00428
Se7 0.00020 -0.00002 -0.00028
Se8 -0.00126 -0.01018 0.00529
Se9 0.00004 -0.00012 -0.00025
Se10 -0.00032 0.00033 0.00127
Se11 -0.00003 -0.00023 -0.00048
Se12 -0.00032 0.00023 -0.00006
Se13 -0.00009 -0.00020 -0.00074
Se14 0.00043 -0.00033 -0.00068
Se15 -0.00269 0.00168 0.00423
Se16 0.00004 -0.00021 -0.00037
Se17 -0.00031 -0.00163 -0.00051
Se18 0.00012 0.00223 0.00104
Se19 -0.00018 -0.00008 -0.00025
Se20 -0.00022 0.00092 -0.00117
Se21 0.00030 -0.00005 -0.00019
Se22 0.00827 0.11554 0.00546
Se23 0.00010 0.00010 0.00014
Se24 0.00012 -0.00007 -0.00027

Se22 moved by 0.00005 0.00336 0.01462; energy -165088.003885
F1 0.00003 -0.00130 -0.00062
F2 -0.00003 0.00083 0.00083
Si1 -0.00015 0.00013 0.00045
Si2 0.00049 -0.00238 -0.00095
Si3 0.00004 -0.00035 0.00013
Si4 0.00063 0.00212 0.00124
Si5 -0.00027 0.00043 0.00044
Si6 0.00018 0.00275 0.00434
Si7 -0.00016 -0.00023 -0.00017
Si8 -0.00026 -0.00223 -0.00105
Fe1 -0.00012 -0.00105 0.00051
Fe2 -0.00005 -0.00095 -0.00059
Fe3 -0.00051 -0.00162 -0.00291
Fe4 -0.00006 0.02935 0.04153
Fe5 0.00029 0.00151 0.00149
Fe6 -0.00026 -0.00741 0.01365
Se1 0.00005 -0.00014 0.00025
Se2 0.00039 0.00923 0.00269
Se3 0.00035 -0.00035 -0.00009
Se4 -0.00039 0.00072 0.00182
Se5 -0.00027 0.00024 -0.00099
Se6 -0.00009 0.00132 -0.00507
Se7 0.00021 0.00002 -0.00010
Se8 -0.00013 -0.00446 -0.00199
Se9 0.00004 -0.00007 -0.00017
Se10 -0.00004 0.00011 0.00111
Se11 0.00002 -0.00102 0.00002
Se12 -0.00032 0.00033 0.00008
Se13 -0.00014 -0.00038 -0.00109
Se14 0.00043 -0.00033 -0.00054
Se15 0.00072 -0.00348 0.00566
Se16 -0.00001 0.00040 0.00072
Se17 -0.00065 0.00169 0.00270
Se18 0.00001 0.00409 0.00625
Se19 -0.00019 0.00003 -0.00010
Se20 0.00055 0.00177 0.00133
Se21 0.00030 0.00004 -0.00011
Se22 -0.00080 -0.03060 -0.07095
Se23 0.00006 0.00117 0.00026
Se24 0.00012 0.00010 -0.00002

Se22 moved by -0.00005 -0.00336 -0.01462; energy -165088.003718
F1 0.00005 0.00109 0.00070
F2 -0.00006 -0.00083 -0.00172
Si1 -0.00014 -0.00004 -0.00050
Si2 0.00059 0.00309 0.00031
Si3 0.00005 -0.00010 0.00050
Si4 -0.00082 -0.00162 -0.00171
Si5 -0.00027 0.00005 -0.00041
Si6 0.00018 -0.00263 -0.00260
Si7 -0.00017 0.00025 0.00043
Si8 0.00052 0.00270 0.00046
Fe1 -0.00045 0.00064 -0.00076
Fe2 -0.00022 0.00086 0.00056
Fe3 -0.00024 0.00039 0.00239
Fe4 0.00028 -0.03200 -0.04249
Fe5 -0.00049 -0.00160 -0.00212
Fe6 0.00014 0.00807 -0.01331
Se1 0.00006 -0.00005 -0.00005
Se2 -0.00023 -0.00931 -0.00367
Se3 -0.00058 0.00023 0.00041
Se4 -0.00032 -0.00069 -0.00089
Se5 -0.00007 -0.00049 0.00126
Se6 -0.00013 -0.00137 0.00323
Se7 0.00018 -0.00002 -0.00024
Se8 0.00028 0.00426 0.00278
Se9 0.00003 0.00003 0.00024
Se10 0.00064 0.00056 -0.00051
Se11 -0.00084 0.00038 0.00060
Se12 -0.00033 0.00015 0.00034
Se13 -0.00007 0.00056 0.00089
Se14 0.00044 0.00005 -0.00038
Se15 -0.00060 0.00395 -0.00546
Se16 -0.00004 -0.00078 -0.00065
Se17 0.00173 -0.00176 -0.00184
Se18 -0.00007 -0.00398 -0.00687
Se19 -0.00015 -0.00010 -0.00005
Se20 -0.00050 -0.00131 -0.00192
Se21 0.00030 -0.00015 0.00010
Se22 0.00124 0.03254 0.07303
Se23 -0.00003 -0.00080 -0.00019
Se24 0.00011 -0.00020 0.00013

Se23 moved by 0.01500 0.00005 0.00003; energy -165088.003876
F1 0.00004 -0.00008 0.00008
F2 -0.00005 -0.00001 -0.00041
Si1 -0.00014 0.00004 -0.00006
Si2 0.00054 0.00043 -0.00027
Si3 0.00031 -0.00027 0.00041
Si4 -0.00021 0.00055 -0.00014
Si5 -0.00028 0.00018 -0.00001
Si6 0.00018 -0.00001 0.00074
Si7 -0.00022 0.00005 0.00015
Si8 0.01141 0.00506 0.00021
Fe1 -0.00032 -0.00015 -0.00021
Fe2 0.04959 -0.00199 0.00501
Fe3 -0.00060 -0.00053 -0.00062
Fe4 0.00009 -0.00031 0.00069
Fe5 0.00051 0.00009 -0.00022
Fe6 -0.00001 0.00006 0.00014
Se1 0.00007 -0.00009 0.00009
Se2 0.00009 0.00009 -0.00021
Se3 0.00004 -0.00051 -0.00010
Se4 -0.00037 0.00003 0.00047
Se5 -0.00164 -0.00030 -0.00030
Se6 -0.00013 -0.00003 -0.00082
Se7 -0.00090 0.00013 0.00017
Se8 -0.00016 0.00001 0.00008
Se9 0.00003 -0.00002 0.00005
Se10 0.00041 0.00034 0.00034
Se11 -0.00028 -0.00054 0.00026
Se12 -0.00039 0.00027 0.00023
Se13 -0.00011 0.00011 -0.00006
Se14 0.00031 -0.00011 -0.00035
Se15 0.00028 0.00017 0.00011
Se16 0.00979 -0.00099 0.00058
Se17 -0.00230 -0.00006 0.00025
Se18 -0.00002 0.00003 -0.00032
Se19 0.00015 0.00000 -0.00011
Se20 0.00205 0.00020 0.00030
Se21 0.00028 -0.00004 0.00000
Se22 0.00001 -0.00008 -0.00012
Se23 -0.06818 -0.00163 -0.00608
Se24 0.00012 -0.00007 0.00005

Se23 moved by -0.01500 -0.00005 -0.00003; energy -165088.003876
F1 0.00004 -0.00010 0.00005
F2 -0.00005 0.00000 -0.00044
Si1 -0.00015 0.00003 -0.00003
Si2 0.00054 0.00037 -0.00028
Si3 -0.00021 -0.00018 0.00020
Si4 0.00005 -0.00048 -0.00063
Si5 -0.00026 0.00028 -0.00001
Si6 0.00017 0.00004 0.00084
Si7 -0.00011 -0.00001 0.00014
Si8 -0.01106 -0.00340 -0.00077
Fe1 -0.00033 -0.00011 -0.00015
Fe2 -0.04994 0.00353 -0.00730
Fe3 -0.00011 -0.00065 0.00034
Fe4 0.00007 -0.00031 0.00073
Fe5 -0.00070 0.00004 -0.00016
Fe6 -0.00007 0.00009 0.00030
Se1 0.00003 -0.00009 0.00011
Se2 0.00009 0.00008 -0.00034
Se3 -0.00024 0.00043 0.00046
Se4 -0.00036 0.00003 0.00046
Se5 0.00129 0.00037 0.00071
Se6 -0.00015 -0.00011 -0.00083
Se7 0.00127 -0.00013 -0.00056
Se8 0.00032 -0.00004 0.00002
Se9 0.00003 -0.00002 0.00004
Se10 0.00021 0.00033 0.00019
Se11 -0.00051 0.00005 0.00030
Se12 -0.00026 0.00020 0.00021
Se13 -0.00011 0.00009 -0.00011
Se14 0.00055 -0.00015 -0.00056
Se15 0.00030 -0.00001 -0.00001
Se16 -0.00982 0.00035 -0.00043
Se17 0.00336 -0.00012 0.00045
Se18 -0.00001 0.00007 -0.00027
Se19 -0.00048 -0.00007 -0.00004
Se20 -0.00202 0.00018 -0.00108
Se21 0.00032 -0.00006 0.00000
Se22 -0.00003 0.00008 -0.00026
Se23 0.06821 -0.00055 0.00863
Se24 0.00011 -0.00004 0.00007

Se23 moved by 0.00012 0.01500 -0.00009; energy -165088.002731
F1 0.00005 0.00003 0.00021
F2 -0.00005 -0.00007 -0.00052
Si1 -0.00014 -0.00050 -0.00037
Si2 0.00055 0.00119 0.00046
Si3 0.00003 0.00074 0.00303
Si4 -0.00032 0.00317 0.00380
Si5 -0.00027 -0.00023 -0.00047
Si6 0.00017 -0.00029 0.00032
Si7 -0.00019 0.00189 0.00444
Si8 0.00340 0.14246 0.00031
Fe1 -0.00018 -0.00035 -0.00054
Fe2 -0.00404 0.01681 -0.02049
Fe3 -0.00043 -0.00108 -0.00115
Fe4 0.00006 -0.00043 0.00043
Fe5 -0.00061 -0.00390 -0.00144
Fe6 -0.00012 -0.00075 -0.00318
Se1 0.00007 0.00018 -0.00126
Se2 0.00014 0.00026 0.00128
Se3 -0.00075 0.01015 0.00279
Se4 -0.00035 -0.00009 0.00043
Se5 0.00071 0.00932 -0.00981
Se6 -0.00005 0.00039 -0.00076
Se7 0.00027 0.00008 0.00019
Se8 -0.00026 0.00009 0.00236
Se9 0.00003 0.00002 -0.00018
Se10 0.00036 -0.00003 0.00062
Se11 -0.00049 -0.00047 0.00021
Se12 -0.00033 -0.00080 -0.00023
Se13 -0.00011 0.00016 0.00009
Se14 0.00047 0.00018 -0.00123
Se15 -0.00009 0.00118 0.00104
Se16 0.00000 0.01964 -0.00068
Se17 0.00191 0.01321 0.00897
Se18 -0.00002 -0.00042 -0.00105
Se19 -0.00010 -0.00060 -0.00180
Se20 -0.00011 0.00304 0.00058
Se21 0.00029 -0.00002 -0.00005
Se22 0.00054 -0.00001 0.00075
Se23 -0.00011 -0.21338 0.01309
Se24 0.00010 -0.00077 -0.00019

Se23 moved by -0.00012 -0.01500 0.00009; energy -165088.002746
F1 0.00004 -0.00023 -0.00011
F2 -0.00004 0.00007 -0.00033
Si1 -0.00015 0.00060 0.00032
Si2 0.00053 -0.00047 -0.00106
Si3 0.00007 -0.00119 -0.00244
Si4 0.00012 -0.00212 -0.00407
Si5 -0.00026 0.00072 0.00049
Si6 0.00018 0.00036 0.00135
Si7 -0.00014 -0.00194 -0.00433
Si8 -0.00348 -0.15362 -0.00146
Fe1 -0.00047 0.00013 0.00025
Fe2 0.00374 -0.01662 0.01971
Fe3 -0.00031 0.00004 0.00088
Fe4 0.00011 -0.00014 0.00106
Fe5 0.00043 0.00415 0.00104
Fe6 0.00004 0.00098 0.00383
Se1 0.00003 -0.00037 0.00151
Se2 0.00004 -0.00010 -0.00200
Se3 0.00051 -0.01017 -0.00239
Se4 -0.00038 0.00015 0.00050
Se5 -0.00098 -0.00954 0.00985
Se6 -0.00023 -0.00055 -0.00094
Se7 0.00011 -0.00011 -0.00053
Se8 0.00042 -0.00017 -0.00225
Se9 0.00003 -0.00006 0.00027
Se10 0.00028 0.00080 -0.00023
Se11 -0.00031 -0.00043 0.00039
Se12 -0.00032 0.00128 0.00067
Se13 -0.00010 0.00003 -0.00029
Se14 0.00039 -0.00046 0.00031
Se15 0.00067 -0.00109 -0.00101
Se16 -0.00004 -0.02069 0.00096
Se17 -0.00083 -0.01358 -0.00820
Se18 -0.00001 0.00057 0.00054
Se19 -0.00024 0.00055 0.00168
Se20 0.00014 -0.00270 -0.00095
Se21 0.00030 -0.00008 0.00005
Se22 -0.00054 -0.00001 -0.00128
Se23 0.00049 0.22534 -0.01207
Se24 0.00014 0.00070 0.00031

Se23 moved by 0.00005 0.00336 0.01462; energy -165088.003802
F1 0.00005 -0.00004 0.00026
F2 -0.00004 -0.00008 -0.00026
Si1 -0.00015 0.00003 -0.00020
Si2 0.00055 0.00070 -0.00026
Si3 -0.00005 -0.00039 0.00131
Si4 -0.00023 -0.00117 -0.00265
Si5 -0.00026 -0.00014 -0.00009
Si6 0.00017 -0.00023 0.00019
Si7 -0.00016 -0.00011 -0.00023
Si8 0.00203 0.04701 0.01742
Fe1 -0.00023 -0.00011 -0.00041
Fe2 0.00348 -0.01423 0.03598
Fe3 -0.00043 0.00121 -0.00101
Fe4 0.00007 -0.00036 0.00045
Fe5 -0.00035 -0.00019 0.00239
Fe6 -0.00007 -0.00021 -0.00122
Se1 0.00005 -0.00007 0.00018
Se2 0.00011 0.00015 0.00039
Se3 -0.00034 0.00460 0.00244
Se4 -0.00036 0.00004 0.00052
Se5 0.00058 -0.00165 -0.00036
Se6 -0.00012 0.00016 -0.00059
Se7 0.00069 0.00110 0.00478
Se8 -0.00006 0.00056 0.00088
Se9 0.00003 0.00000 0.00012
Se10 0.00035 0.00047 0.00031
Se11 -0.00043 -0.00033 0.00045
Se12 -0.00030 0.00066 0.00027
Se13 -0.00011 0.00016 0.00017
Se14 0.00048 -0.00004 0.00062
Se15 0.00013 0.00046 0.00083
Se16 0.00045 -0.00952 -0.00255
Se17 0.00120 0.01047 0.00192
Se18 -0.00002 -0.00014 -0.00054
Se19 -0.00017 0.00006 0.00013
Se20 0.00003 -0.00128 0.00798
Se21 0.00031 0.00002 0.00004
Se22 0.00023 -0.00010 0.00029
Se23 -0.00720 -0.03747 -0.07002
Se24 0.00012 0.00000 0.00007

Se23 moved by -0.00005 -0.00336 -0.01462; energy -165088.003825
F1 0.00004 -0.00013 -0.00013
F2 -0.00005 0.00006 -0.00059
Si1 -0.00014 0.00003 0.00009
Si2 0.00054 0.00012 -0.00027
Si3 0.00015 -0.00001 -0.00058
Si4 0.00007 0.00141 0.00207
Si5 -0.00027 0.00059 0.00006
Si6 0.00018 0.00024 0.00137
Si7 -0.00016 0.00016 0.00056
Si8 -0.00178 -0.04645 -0.01727
Fe1 -0.00041 -0.00013 0.00005
Fe2 -0.00383 0.01517 -0.03639
Fe3 -0.00030 -0.00236 0.00069
Fe4 0.00009 -0.00026 0.00095
Fe5 0.00016 0.00030 -0.00281
Fe6 -0.00001 0.00034 0.00165
Se1 0.00005 -0.00010 0.00000
Se2 0.00006 0.00003 -0.00093
Se3 0.00013 -0.00458 -0.00207
Se4 -0.00037 0.00001 0.00041
Se5 -0.00089 0.00136 0.00083
Se6 -0.00015 -0.00031 -0.00103
Se7 -0.00029 -0.00107 -0.00492
Se8 0.00022 -0.00055 -0.00078
Se9 0.00003 -0.00003 -0.00003
Se10 0.00027 0.00020 0.00020
Se11 -0.00036 -0.00026 0.00010
Se12 -0.00035 -0.00020 0.00016
Se13 -0.00010 0.00004 -0.00033
Se14 0.00038 -0.00022 -0.00152
Se15 0.00046 -0.00032 -0.00074
Se16 -0.00048 0.00916 0.00253
Se17 -0.00014 -0.01079 -0.00119
Se18 -0.00001 0.00023 -0.00006
Se19 -0.00017 -0.00014 -0.00030
Se20 0.00000 0.00173 -0.00875
Se21 0.00029 -0.00013 -0.00003
Se22 -0.00025 0.00012 -0.00067
Se23 0.00727 0.03686 0.06965
Se24 0.00011 -0.00012 0.00004

Se24 moved by 0.01500 0.00005 0.00003; energy -165088.004277
F1 0.00008 -0.00009 0.00005
F2 -0.00005 0.00000 -0.00046
Si1 0.00949 0.00026 -0.00015
Si2 0.00051 0.00041 -0.00021
Si3 -0.00022 -0.00005 0.00017
Si4 -0.00008 0.00010 -0.00032
Si5 -0.00007 0.00034 -0.00007
Si6 0.00009 0.00002 0.00084
Si7 0.00859 0.00032 0.00011
Si8 0.00006 0.00038 -0.00023
Fe1 -0.00032 -0.00013 -0.00017
Fe2 -0.00014 -0.00006 0.00000
Fe3 -0.00036 -0.00058 -0.00016
Fe4 0.00009 -0.00032 0.00071
Fe5 -0.00008 0.00008 -0.00019
Fe6 -0.00004 0.00006 0.00020
Se1 -0.00769 0.00020 -0.00003
Se2 0.00009 0.00009 -0.00026
Se3 -0.00007 -0.00004 0.00017
Se4 -0.00018 0.00004 0.00049
Se5 -0.00014 -0.00004 0.00020
Se6 -0.00012 -0.00007 -0.00085
Se7 0.00053 -0.00020 -0.00004
Se8 0.00008 0.00000 0.00004
Se9 0.00200 -0.00003 0.00001
Se10 0.00031 0.00033 0.00027
Se11 -0.00047 -0.00028 0.00029
Se12 -0.00052 0.00012 0.00027
Se13 0.00015 0.00010 -0.00010
Se14 0.00014 -0.00014 -0.00032
Se15 0.00029 0.00007 0.00005
Se16 0.00011 -0.00022 0.00000
Se17 0.00055 -0.00010 0.00033
Se18 0.00000 0.00005 -0.00032
Se19 0.00227 0.00000 -0.00014
Se20 0.00002 0.00021 -0.00031
Se21 0.00014 -0.00006 0.00001
Se22 -0.00001 0.00000 -0.00018
Se23 0.00002 0.00009 0.00004
Se24 -0.01506 -0.00084 0.00025

Se24 moved by -0.01500 -0.00005 -0.00003; energy -165088.004271
F1 0.00001 -0.00009 0.00009
F2 -0.00004 -0.00001 -0.00037
Si1 -0.00979 0.00025 -0.00077
Si2 0.00057 0.00039 -0.00037
Si3 0.00031 -0.00045 0.00046
Si4 -0.00007 0.00014 -0.00027
Si5 -0.00046 0.00011 0.00008
Si6 0.00026 -0.00001 0.00069
Si7 -0.00893 0.00066 0.00022
Si8 0.00020 0.00033 -0.00019
Fe1 -0.00032 -0.00011 -0.00020
Fe2 -0.00014 -0.00005 0.00001
Fe3 -0.00036 -0.00058 -0.00016
Fe4 0.00008 -0.00031 0.00068
Fe5 -0.00011 0.00007 -0.00019
Fe6 -0.00004 0.00007 0.00023
Se1 0.00780 -0.00025 0.00015
Se2 0.00009 0.00009 -0.00028
Se3 -0.00014 -0.00003 0.00016
Se4 -0.00055 0.00002 0.00045
Se5 -0.00016 -0.00007 0.00016
Se6 -0.00016 -0.00007 -0.00076
Se7 -0.00015 0.00022 -0.00032
Se8 0.00009 -0.00001 0.00005
Se9 -0.00193 0.00000 0.00015
Se10 0.00031 0.00032 0.00027
Se11 -0.00033 -0.00027 0.00025
Se12 -0.00013 0.00037 0.00016
Se13 -0.00036 0.00011 -0.00004
Se14 0.00073 -0.00012 -0.00060
Se15 0.00029 0.00008 0.00005
Se16 -0.00017 -0.00022 -0.00002
Se17 0.00049 -0.00010 0.00033
Se18 -0.00004 0.00006 -0.00027
Se19 -0.00261 -0.00013 -0.00006
Se20 0.00002 0.00021 -0.00031
Se21 0.00045 -0.00002 -0.00001
Se22 -0.00001 0.00001 -0.00019
Se23 0.00001 0.00013 0.00002
Se24 0.01532 -0.00072 0.00070

Se24 moved by 0.00012 0.01500 -0.00009; energy -165088.002761
F1 0.00004 -0.00007 -0.00010
F2 -0.00004 0.00026 -0.00074
Si1 0.00002 0.04825 -0.04577
Si2 0.00054 -0.00008 0.00011
Si3 0.00014 0.00171 0.00093
Si4 -0.00009 -0.00028 -0.00181
Si5 -0.00022 -0.00140 -0.00198
Si6 0.00018 -0.00027 0.00145
Si7 -0.00057 0.13817 0.01292
Si8 0.00017 0.00121 -0.00050
Fe1 -0.00034 -0.00032 -0.00004
Fe2 -0.00014 -0.00028 -0.00025
Fe3 -0.00036 -0.00067 -0.00016
Fe4 0.00008 -0.00044 0.00048
Fe5 -0.00008 0.00028 -0.00048
Fe6 -0.00005 0.00003 -0.00001
Se1 -0.00011 0.02177 -0.01532
Se2 0.00009 0.00013 -0.00003
Se3 -0.00012 -0.00007 0.00101
Se4 -0.00036 0.00026 0.00042
Se5 -0.00015 0.00057 0.00105
Se6 -0.00012 0.00002 -0.00157
Se7 0.00002 0.00347 -0.00214
Se8 0.00007 -0.00001 0.00012
Se9 0.00004 -0.00722 0.00643
Se10 0.00031 0.00031 0.00026
Se11 -0.00042 -0.00056 0.00091
Se12 -0.00031 -0.00149 0.00007
Se13 -0.00011 0.00058 -0.00005
Se14 0.00040 0.00148 0.00096
Se15 0.00027 0.00004 0.00014
Se16 -0.00007 0.00005 0.00040
Se17 0.00052 -0.00004 0.00045
Se18 -0.00002 0.00012 -0.00036
Se19 -0.00015 0.00839 0.00495
Se20 0.00001 0.00034 -0.00046
Se21 0.00027 0.00161 0.00093
Se22 0.00004 0.00001 -0.00002
Se23 0.00000 -0.00067 0.00027
Se24 0.00059 -0.21519 0.03751

Se24 moved by -0.00012 -0.01500 0.00009; energy -165088.002702
F1 0.00005 -0.00007 0.00016
F2 -0.00005 -0.00029 -0.00019
Si1 -0.00029 -0.04847 0.04730
Si2 0.00054 0.00103 -0.00049
Si3 -0.00004 -0.00191 -0.00020
Si4 -0.00007 0.00048 0.00109
Si5 -0.00032 0.00192 0.00186
Si6 0.00017 0.00031 0.00031
Si7 0.00031 -0.14900 -0.01453
Si8 0.00009 -0.00037 0.00002
Fe1 -0.00031 0.00004 -0.00030
Fe2 -0.00015 0.00016 0.00023
Fe3 -0.00037 -0.00050 -0.00016
Fe4 0.00008 -0.00018 0.00101
Fe5 -0.00011 -0.00013 0.00008
Fe6 -0.00003 0.00008 0.00039
Se1 0.00022 -0.02227 0.01582
Se2 0.00008 0.00005 -0.00048
Se3 -0.00008 0.00000 -0.00062
Se4 -0.00037 -0.00028 0.00045
Se5 -0.00015 -0.00061 -0.00061
Se6 -0.00015 -0.00015 -0.00017
Se7 0.00036 -0.00343 0.00169
Se8 0.00009 0.00000 -0.00004
Se9 0.00003 0.00727 -0.00670
Se10 0.00031 0.00034 0.00026
Se11 -0.00038 0.00000 -0.00033
Se12 -0.00034 0.00180 0.00041
Se13 -0.00010 -0.00040 -0.00018
Se14 0.00045 -0.00173 -0.00186
Se15 0.00031 0.00010 -0.00004
Se16 0.00001 -0.00051 -0.00040
Se17 0.00052 -0.00016 0.00025
Se18 -0.00002 -0.00008 -0.00034
Se19 -0.00018 -0.00839 -0.00521
Se20 0.00002 0.00009 -0.00018
Se21 0.00032 -0.00170 -0.00089
Se22 -0.00005 -0.00001 -0.00033
Se23 0.00003 0.00079 -0.00019
Se24 -0.00045 0.22617 -0.03692

Se24 moved by 0.00005 0.00336 0.01462; energy -165088.003167
F1 0.00005 -0.00064 0.00107
F2 -0.00006 0.00058 0.00042
Si1 -0.00002 -0.03383 0.11754
Si2 0.00055 -0.00267 -0.00245
Si3 0.00005 -0.00088 -0.00012
Si4 -0.00013 0.00025 -0.00164
Si5 -0.00030 0.00170 0.00230
Si6 0.00017 -0.00046 -0.00243
Si7 -0.00045 0.04268 0.03158
Si8 0.00016 0.00066 -0.00049
Fe1 -0.00029 0.00015 -0.00077
Fe2 -0.00013 -0.00034 -0.00034
Fe3 -0.00036 -0.00059 -0.00029
Fe4 0.00010 -0.00061 -0.00101
Fe5 -0.00010 0.00015 -0.00062
Fe6 -0.00003 0.00028 0.00061
Se1 0.00009 -0.01095 -0.00311
Se2 0.00007 0.00000 -0.00024
Se3 -0.00014 -0.00017 0.00105
Se4 -0.00033 0.00168 0.00157
Se5 -0.00015 0.00022 0.00093
Se6 -0.00015 -0.00020 0.00064
Se7 0.00020 -0.00081 -0.00032
Se8 0.00012 -0.00002 0.00037
Se9 -0.00001 -0.00571 0.01612
Se10 0.00031 0.00017 0.00057
Se11 -0.00044 -0.00082 0.00060
Se12 -0.00032 -0.00027 -0.00047
Se13 -0.00011 0.00076 0.00093
Se14 0.00056 0.00155 0.00053
Se15 0.00036 0.00032 0.00015
Se16 -0.00002 0.00022 0.00011
Se17 0.00058 0.00010 0.00057
Se18 -0.00003 0.00107 0.00124
Se19 -0.00025 0.01806 0.00078
Se20 0.00002 0.00041 -0.00042
Se21 0.00030 -0.00017 -0.00053
Se22 -0.00008 0.00033 -0.00030
Se23 0.00000 -0.00032 0.00016
Se24 0.00022 -0.01184 -0.16429

Se24 moved by -0.00005 -0.00336 -0.01462; energy -165088.003212
F1 0.00004 0.00047 -0.00094
F2 -0.00004 -0.00059 -0.00126
Si1 -0.00027 0.03072 -0.11120
Si2 0.00053 0.00347 0.00189
Si3 0.00004 0.00043 0.00079
Si4 -0.00003 -0.00003 0.00102
Si5 -0.00024 -0.00124 -0.00231
Si6 0.00018 0.00047 0.00399
Si7 0.00013 -0.04375 -0.03099
Si8 0.00009 0.00011 0.00004
Fe1 -0.00035 -0.00040 0.00040
Fe2 -0.00016 0.00023 0.00035
Fe3 -0.00036 -0.00057 -0.00003
Fe4 0.00007 -0.00002 0.00240
Fe5 -0.00009 -0.00001 0.00022
Fe6 -0.00005 -0.00015 -0.00019
Se1 0.00001 0.01087 0.00320
Se2 0.00010 0.00018 -0.00030
Se3 -0.00006 0.00010 -0.00070
Se4 -0.00040 -0.00162 -0.00063
Se5 -0.00015 -0.00031 -0.00055
Se6 -0.00012 0.00006 -0.00226
Se7 0.00019 0.00078 -0.00002
Se8 0.00004 0.00001 -0.00028
Se9 0.00008 0.00562 -0.01561
Se10 0.00031 0.00048 -0.00003
Se11 -0.00035 0.00028 -0.00005
Se12 -0.00033 0.00075 0.00090
Se13 -0.00010 -0.00055 -0.00109
Se14 0.00031 -0.00171 -0.00141
Se15 0.00023 -0.00016 -0.00005
Se16 -0.00004 -0.00069 -0.00014
Se17 0.00046 -0.00030 0.00012
Se18 -0.00001 -0.00096 -0.00183
Se19 -0.00008 -0.01837 -0.00099
Se20 0.00001 0.00001 -0.00020
Se21 0.00029 0.00010 0.00054
Se22 0.00007 -0.00032 -0.00007
Se23 0.00003 0.00050 -0.00009
Se24 0.00000 0.01614 0.15736
```

The force constants are Φ(iα, jβ) = −ΔF(jβ)/Δu(iα), with the forces at rest taken off. In the first cell the force on F1 changes by -0.02384 eV/Å along its shift, so its spring that way is 0.02384/0.015 = 1.589 eV/Å² from this one sense. The two senses are averaged, and symmetry supplies the other atoms.

An exact Φ is symmetric, and each row sums to zero over the atoms, since moving the whole crystal costs nothing. The raw one is asymmetric by 0.00066 eV/Å² in root mean square and 0.017 at most, and its sums miss zero by up to 0.00037. Both faults were taken out. That repair, weighted by the masses and applied to a mode's eigenvector, measures the mode's noise, which is taken as no less than the root-mean-square asymmetry divided by the mode's mean mass, weighted by the squared displacements. For the lowest mode its size is 4.47e-05 eV/Å²/amu, which is worth 521.47 × √4.47e-05 = 3.5 cm⁻¹. A mode whose frequency is under its own noise can't be told from zero.

Each site's own block of Φ gives the springs that hold it when all other atoms stand still, and the frequencies at which it would rattle alone:

| Site | Atoms | Principal springs (eV/Å²) | Lone frequencies (cm⁻¹) |
| --- | --- | --- | --- |
| F1 | 1 | 1.59 2.69 31.48 | 151 196 671 |
| F2 | 1 | 1.59 2.46 32.55 | 151 188 683 |
| Si1 | 1 | 9.24 13.58 22.13 | 299 363 463 |
| Si2 | 1 | 10.14 20.67 37.94 | 313 447 606 |
| Si3 | 1 | 9.18 13.31 22.02 | 298 359 462 |
| Si4 | 1 | 9.05 14.84 18.52 | 296 379 423 |
| Si5 | 1 | 9.30 13.07 22.33 | 300 356 465 |
| Si6 | 1 | 10.77 22.07 36.45 | 323 462 594 |
| Si7 | 1 | 9.24 13.49 22.11 | 299 361 463 |
| Si8 | 1 | 9.28 14.75 18.67 | 300 378 425 |
| Fe1 | 1 | 4.39 6.44 9.02 | 146 177 210 |
| Fe2 | 1 | 4.04 5.46 7.21 | 140 163 187 |
| Fe3 | 1 | 5.83 9.40 11.89 | 168 214 241 |
| Fe4 | 1 | 5.13 5.84 9.53 | 158 169 215 |
| Fe5 | 1 | 4.33 5.89 6.74 | 145 169 181 |
| Fe6 | 1 | 6.38 8.39 11.28 | 176 202 234 |
| Se1 | 1 | 1.03 10.72 16.08 | 60 192 235 |
| Se2 | 1 | 4.48 5.63 8.10 | 124 139 167 |
| Se3 | 1 | 2.37 8.88 12.44 | 90 175 207 |
| Se4 | 1 | 2.48 9.81 13.23 | 92 184 213 |
| Se5 | 1 | 3.26 5.47 12.48 | 106 137 207 |
| Se6 | 1 | 4.22 6.21 14.27 | 121 146 222 |
| Se7 | 1 | 2.19 8.86 13.17 | 87 175 213 |
| Se8 | 1 | 4.06 5.55 7.76 | 118 138 163 |
| Se9 | 1 | 2.20 9.17 13.26 | 87 178 214 |
| Se10 | 1 | 3.75 5.51 8.05 | 114 138 166 |
| Se11 | 1 | 4.65 4.77 14.53 | 127 128 224 |
| Se12 | 1 | 1.03 10.43 15.74 | 60 189 233 |
| Se13 | 1 | 2.18 10.55 13.73 | 87 191 217 |
| Se14 | 1 | 1.01 10.21 15.80 | 59 188 233 |
| Se15 | 1 | 3.86 4.96 7.52 | 115 131 161 |
| Se16 | 1 | 2.41 9.08 12.57 | 91 177 208 |
| Se17 | 1 | 2.77 5.04 11.99 | 98 132 203 |
| Se18 | 1 | 2.94 6.45 14.01 | 101 149 220 |
| Se19 | 1 | 2.16 8.94 13.23 | 86 175 213 |
| Se20 | 1 | 3.82 5.61 7.81 | 115 139 164 |
| Se21 | 1 | 2.19 9.00 13.30 | 87 176 214 |
| Se22 | 1 | 4.40 4.82 7.74 | 123 129 163 |
| Se23 | 1 | 4.21 5.23 14.69 | 120 134 225 |
| Se24 | 1 | 1.01 10.24 16.01 | 59 188 235 |

### The modes

Dividing Φ by the square roots of the two masses gives the dynamical matrix, whose eigenvalues are the squared frequencies. Three are the crystal's rigid translations, which leaves 117 optical modes. The matrix was first split by the point group's representations, so that each mode has a label however close two frequencies lie. By symmetry the optical modes are 117A, allowed in both Raman and infrared spectra.

For the highest mode the eigenvalue is 2.8741 eV/Å²/amu, and 521.47 × √2.8741 = 884.1 cm⁻¹. The number of atoms that take part is the inverse of the sum of the squares of their shares of the kinetic energy.

| Mode | cm⁻¹ | THz | Symmetry | Allowed in | Atoms taking part | Kinetic energy and motion |
| --- | --- | --- | --- | --- | --- | --- |
| 1 | 11.3 | 0.34 | A | Raman and infrared | 15.5 | Se 80% |
| 2 | 14.2 | 0.43 | A | Raman and infrared | 29.5 | Se 79% |
| 3 | 17.8 | 0.53 | A | Raman and infrared | 24.1 | Se 76% |
| 4 | 19.2 | 0.57 | A | Raman and infrared | 17.0 | Se 82% |
| 5 | 21.7 | 0.65 | A | Raman and infrared | 26.1 | Se 76% |
| 6 | 25.8 | 0.77 | A | Raman and infrared | 23.8 | Se 73% |
| 7 | 27.2 | 0.82 | A | Raman and infrared | 17.3 | Se 77% |
| 8 | 30.0 | 0.90 | A | Raman and infrared | 8.9 | Se 84% |
| 9 | 30.9 | 0.93 | A | Raman and infrared | 19.2 | Se 77%, Fe 17% |
| 10 | 34.0 | 1.02 | A | Raman and infrared | 18.7 | Se 74%, Fe 21% |
| 11 | 36.2 | 1.09 | A | Raman and infrared | 19.7 | Se 78% |
| 12 | 38.4 | 1.15 | A | Raman and infrared | 15.2 | Se 80% |
| 13 | 39.6 | 1.19 | A | Raman and infrared | 14.3 | Se 77% |
| 14 | 39.9 | 1.20 | A | Raman and infrared | 22.6 | Se 79% |
| 15 | 41.5 | 1.24 | A | Raman and infrared | 2.6 | Se 100% |
| 16 | 42.3 | 1.27 | A | Raman and infrared | 19.0 | Se 77% |
| 17 | 43.1 | 1.29 | A | Raman and infrared | 2.6 | Se 99% |
| 18 | 45.2 | 1.35 | A | Raman and infrared | 12.6 | Se 86% |
| 19 | 47.0 | 1.41 | A | Raman and infrared | 10.5 | Se 73% |
| 20 | 47.5 | 1.42 | A | Raman and infrared | 23.6 | Se 77% |
| 21 | 50.2 | 1.51 | A | Raman and infrared | 8.1 | Se 77% |
| 22 | 50.7 | 1.52 | A | Raman and infrared | 11.4 | Se 74% |
| 23 | 51.9 | 1.56 | A | Raman and infrared | 12.6 | Se 78% |
| 24 | 53.8 | 1.61 | A | Raman and infrared | 15.1 | Se 75%, Fe 18% |
| 25 | 54.9 | 1.65 | A | Raman and infrared | 21.3 | Se 77%, Fe 16% |
| 26 | 55.9 | 1.68 | A | Raman and infrared | 12.4 | Se 83% |
| 27 | 58.7 | 1.76 | A | Raman and infrared | 9.1 | Se 74%, Fe 19% |
| 28 | 64.0 | 1.92 | A | Raman and infrared | 16.2 | Se 69%, Fe 28% |
| 29 | 66.1 | 1.98 | A | Raman and infrared | 8.6 | Se 69%, Fe 21% |
| 30 | 69.7 | 2.09 | A | Raman and infrared | 4.3 | Se 75%, Si 23% |
| 31 | 70.5 | 2.11 | A | Raman and infrared | 19.9 | Se 66%, Fe 24% |
| 32 | 71.9 | 2.16 | A | Raman and infrared | 4.9 | Se 74%, Si 22% |
| 33 | 72.2 | 2.17 | A | Raman and infrared | 13.2 | Se 64%, Fe 28% |
| 34 | 74.6 | 2.24 | A | Raman and infrared | 8.0 | Se 67%, Fe 19% |
| 35 | 92.2 | 2.77 | A | Raman and infrared | 11.4 | Se 68%, Fe 23% |
| 36 | 93.3 | 2.80 | A | Raman and infrared | 10.6 | Se 72%, Fe 17% |
| 37 | 94.2 | 2.82 | A | Raman and infrared | 5.1 | Se 91% |
| 38 | 95.6 | 2.87 | A | Raman and infrared | 5.0 | Se 91% |
| 39 | 96.7 | 2.90 | A | Raman and infrared | 7.2 | Se 67%, Fe 21% |
| 40 | 100.5 | 3.01 | A | Raman and infrared | 7.2 | Se 87% |
| 41 | 105.1 | 3.15 | A | Raman and infrared | 6.7 | Se 92% |
| 42 | 106.2 | 3.18 | A | Raman and infrared | 13.4 | Se 80% |
| 43 | 106.4 | 3.19 | A | Raman and infrared | 14.4 | Se 89% |
| 44 | 108.3 | 3.25 | A | Raman and infrared | 2.6 | Se 91% |
| 45 | 110.5 | 3.31 | A | Raman and infrared | 9.7 | Se 93% |
| 46 | 113.3 | 3.40 | A | Raman and infrared | 12.7 | Se 92% |
| 47 | 116.5 | 3.49 | A | Raman and infrared | 3.2 | Se 93% |
| 48 | 120.8 | 3.62 | A | Raman and infrared | 9.6 | Se 83% |
| 49 | 122.6 | 3.68 | A | Raman and infrared | 12.1 | Se 78% |
| 50 | 127.6 | 3.83 | A | Raman and infrared | 7.6 | Se 92% |
| 51 | 131.4 | 3.94 | A | Raman and infrared | 7.0 | Se 87% |
| 52 | 132.2 | 3.96 | A | Raman and infrared | 11.7 | Se 89% |
| 53 | 132.9 | 3.98 | A | Raman and infrared | 3.5 | Se 96% |
| 54 | 134.3 | 4.03 | A | Raman and infrared | 7.4 | Se 88% |
| 55 | 136.7 | 4.10 | A | Raman and infrared | 10.2 | Se 86% |
| 56 | 138.4 | 4.15 | A | Raman and infrared | 8.4 | Se 76% |
| 57 | 143.0 | 4.29 | A | Raman and infrared | 2.4 | Se 98% |
| 58 | 145.8 | 4.37 | A | Raman and infrared | 10.5 | Se 89% |
| 59 | 154.3 | 4.63 | A | Raman and infrared | 10.3 | Se 80% |
| 60 | 159.1 | 4.77 | A | Raman and infrared | 8.4 | Se 82% |
| 61 | 162.4 | 4.87 | A | Raman and infrared | 3.6 | Se 49%, Fe 49% |
| 62 | 164.8 | 4.94 | A | Raman and infrared | 11.2 | Se 82% |
| 63 | 170.0 | 5.10 | A | Raman and infrared | 1.9 | F 70%, Se 27%; turns SiF groups |
| 64 | 171.1 | 5.13 | A | Raman and infrared | 2.8 | F 57%, Se 34% |
| 65 | 172.3 | 5.16 | A | Raman and infrared | 7.3 | Se 78% |
| 66 | 173.0 | 5.19 | A | Raman and infrared | 5.5 | Se 57%, Fe 39% |
| 67 | 175.8 | 5.27 | A | Raman and infrared | 6.8 | Se 73%, Fe 26% |
| 68 | 177.3 | 5.32 | A | Raman and infrared | 4.3 | Se 53%, Fe 46% |
| 69 | 191.1 | 5.73 | A | Raman and infrared | 2.3 | Fe 64%, Se 36% |
| 70 | 194.7 | 5.84 | A | Raman and infrared | 4.5 | Se 50%, Fe 49% |
| 71 | 196.8 | 5.90 | A | Raman and infrared | 1.9 | Fe 69%, Se 30% |
| 72 | 200.3 | 6.01 | A | Raman and infrared | 2.0 | Fe 67%, Se 33% |
| 73 | 204.1 | 6.12 | A | Raman and infrared | 4.1 | Se 51%, Fe 47% |
| 74 | 204.8 | 6.14 | A | Raman and infrared | 2.3 | Fe 65%, Se 30% |
| 75 | 205.9 | 6.17 | A | Raman and infrared | 2.6 | F 60%, Se 28% |
| 76 | 212.1 | 6.36 | A | Raman and infrared | 6.5 | Se 51%, Fe 43% |
| 77 | 213.4 | 6.40 | A | Raman and infrared | 8.6 | Se 87% |
| 78 | 214.3 | 6.43 | A | Raman and infrared | 10.8 | Se 61%, F 21%, Fe 18% |
| 79 | 215.2 | 6.45 | A | Raman and infrared | 10.4 | Se 90% |
| 80 | 218.2 | 6.54 | A | Raman and infrared | 5.3 | Se 36%, F 34%, Fe 29% |
| 81 | 223.7 | 6.71 | A | Raman and infrared | 4.6 | Fe 56%, Se 41% |
| 82 | 232.2 | 6.96 | A | Raman and infrared | 7.3 | Se 77%, Fe 22% |
| 83 | 233.0 | 6.98 | A | Raman and infrared | 7.2 | Se 75%, Fe 24% |
| 84 | 234.2 | 7.02 | A | Raman and infrared | 1.9 | Fe 72%, Se 28% |
| 85 | 243.0 | 7.28 | A | Raman and infrared | 5.4 | Se 99% |
| 86 | 244.7 | 7.34 | A | Raman and infrared | 5.2 | Se 99% |
| 87 | 245.1 | 7.35 | A | Raman and infrared | 2.3 | Fe 69%, Se 31% |
| 88 | 248.1 | 7.44 | A | Raman and infrared | 1.8 | Fe 73%, Se 27% |
| 89 | 252.1 | 7.56 | A | Raman and infrared | 2.4 | Fe 67%, Se 30% |
| 90 | 271.1 | 8.13 | A | Raman and infrared | 1.8 | Fe 73%, Se 27% |
| 91 | 280.4 | 8.41 | A | Raman and infrared | 1.9 | Fe 72%, Se 28% |
| 92 | 287.4 | 8.62 | A | Raman and infrared | 4.0 | Se 47%, Si 29%, F 24% |
| 93 | 297.0 | 8.90 | A | Raman and infrared | 4.1 | Se 49%, Si 27%, F 23% |
| 94 | 334.7 | 10.03 | A | Raman and infrared | 2.3 | Si 77%, Se 23%; stretches Si–Se |
| 95 | 336.4 | 10.08 | A | Raman and infrared | 3.7 | Si 76%, Se 24%; stretches Si–Se |
| 96 | 336.9 | 10.10 | A | Raman and infrared | 3.9 | Si 76%, Se 24%; stretches Si–Se |
| 97 | 339.3 | 10.17 | A | Raman and infrared | 2.3 | Si 77%, Se 23%; stretches Si–Se |
| 98 | 343.7 | 10.30 | A | Raman and infrared | 5.8 | Si 77%, Se 23%; stretches Si–Se |
| 99 | 344.9 | 10.34 | A | Raman and infrared | 6.1 | Si 77%, Se 23%; stretches Si–Se |
| 100 | 346.3 | 10.38 | A | Raman and infrared | 3.0 | Si 80%, Se 20%; stretches Si–Se |
| 101 | 348.7 | 10.45 | A | Raman and infrared | 3.0 | Si 80%, Se 20%; stretches Si–Se |
| 102 | 351.7 | 10.54 | A | Raman and infrared | 1.5 | Si 78%, Se 21%; stretches Si–Se |
| 103 | 363.6 | 10.90 | A | Raman and infrared | 1.5 | Si 78%, Se 22%; stretches Si–Se |
| 104 | 414.5 | 12.43 | A | Raman and infrared | 2.9 | Si 82%, Se 18%; stretches Si–Se |
| 105 | 417.0 | 12.50 | A | Raman and infrared | 2.9 | Si 81%, Se 19%; stretches Si–Se |
| 106 | 444.8 | 13.33 | A | Raman and infrared | 3.2 | Si 78%, Se 22%; stretches Si–Se |
| 107 | 452.3 | 13.56 | A | Raman and infrared | 3.4 | Si 79%, Se 21%; stretches Si–Se |
| 108 | 459.2 | 13.77 | A | Raman and infrared | 3.3 | Si 83%, Se 17%; stretches Si–Se |
| 109 | 467.6 | 14.02 | A | Raman and infrared | 2.8 | Si 83%, Se 17%; stretches Si–Se |
| 110 | 482.4 | 14.46 | A | Raman and infrared | 4.3 | Si 84%, Se 15%; stretches Si–Se |
| 111 | 485.9 | 14.57 | A | Raman and infrared | 3.5 | Si 85%, Se 15%; stretches Si–Se |
| 112 | 493.5 | 14.79 | A | Raman and infrared | 2.6 | Si 83%, Se 15%; stretches Si–Se |
| 113 | 500.4 | 15.00 | A | Raman and infrared | 4.5 | Si 85%; stretches Si–Se |
| 114 | 510.9 | 15.32 | A | Raman and infrared | 5.2 | Si 88%; stretches Si–Se |
| 115 | 515.5 | 15.45 | A | Raman and infrared | 5.1 | Si 86%; stretches Si–Se |
| 116 | 866.6 | 25.98 | A | Raman and infrared | 2.0 | F 57%, Si 43%; stretches Si–F |
| 117 | 884.1 | 26.50 | A | Raman and infrared | 2.0 | F 57%, Si 43%; stretches Si–F |

The eigenvectors of the lowest and highest modes follow, weighted by mass and of unit length, with one partner of any degenerate set:

| Atom | 11 cm⁻¹ (A) | 14 cm⁻¹ (A) | 18 cm⁻¹ (A) | 867 cm⁻¹ (A) | 884 cm⁻¹ (A) |
| --- | --- | --- | --- | --- | --- |
| F1 | 0.032 -0.004 0.007 | 0.024 0.038 -0.048 | -0.065 -0.004 -0.017 | 0.001 -0.733 0.172 | 0.000 0.039 -0.007 |
| F2 | -0.093 -0.001 -0.002 | -0.044 0.082 0.011 | 0.112 -0.009 0.025 | 0.000 -0.016 0.037 | 0.001 -0.326 0.677 |
| Si1 | 0.088 -0.021 -0.002 | -0.014 0.131 -0.015 | 0.132 0.050 -0.004 | 0.000 0.001 0.005 | 0.000 0.001 0.006 |
| Si2 | -0.107 0.005 0.000 | -0.052 0.069 -0.001 | 0.132 -0.024 0.024 | 0.000 0.012 -0.033 | -0.001 0.309 -0.580 |
| Si3 | 0.195 -0.019 -0.003 | 0.023 0.129 -0.012 | -0.010 0.046 -0.016 | 0.000 -0.001 0.000 | 0.000 -0.003 0.001 |
| Si4 | -0.059 0.014 -0.001 | 0.016 -0.108 0.002 | -0.102 -0.013 -0.002 | 0.000 0.000 0.000 | 0.000 0.000 0.001 |
| Si5 | 0.197 -0.023 0.000 | 0.025 0.133 -0.017 | -0.016 0.043 -0.015 | 0.000 -0.003 -0.002 | 0.000 0.005 0.018 |
| Si6 | 0.028 -0.006 0.002 | 0.029 0.059 -0.001 | -0.085 -0.002 -0.008 | 0.000 0.629 -0.184 | 0.000 -0.035 0.006 |
| Si7 | 0.095 -0.024 0.000 | -0.018 0.117 -0.004 | 0.149 0.051 -0.004 | 0.000 -0.001 0.000 | 0.000 -0.001 0.001 |
| Si8 | -0.076 0.013 0.005 | 0.000 -0.109 -0.001 | -0.040 -0.010 -0.029 | 0.000 -0.001 0.000 | 0.000 0.000 0.001 |
| Fe1 | -0.012 0.010 0.000 | 0.045 -0.064 0.011 | -0.155 -0.033 -0.001 | 0.001 0.008 0.004 | 0.000 0.000 0.000 |
| Fe2 | -0.093 0.017 0.003 | 0.020 -0.155 0.008 | -0.132 -0.007 -0.005 | 0.000 0.000 0.000 | 0.000 0.000 0.000 |
| Fe3 | -0.037 0.012 0.000 | 0.048 -0.128 0.018 | -0.186 -0.009 -0.007 | 0.000 0.001 -0.001 | 0.000 0.000 0.000 |
| Fe4 | -0.153 0.019 -0.002 | -0.068 -0.017 0.000 | 0.161 -0.080 0.034 | 0.000 -0.001 0.003 | 0.000 0.002 0.010 |
| Fe5 | -0.114 0.018 0.000 | -0.003 -0.160 0.001 | -0.058 -0.009 0.022 | 0.000 0.000 0.000 | 0.000 0.000 0.000 |
| Fe6 | -0.144 0.016 -0.001 | -0.052 -0.096 0.005 | 0.102 -0.056 0.032 | 0.000 -0.001 0.000 | 0.000 -0.001 -0.002 |
| Se1 | 0.152 -0.036 0.001 | -0.035 0.217 0.000 | 0.273 0.084 -0.007 | 0.000 0.000 0.000 | 0.000 -0.001 -0.001 |
| Se2 | -0.183 0.022 -0.002 | -0.080 -0.040 -0.046 | 0.184 -0.089 0.049 | 0.000 0.001 0.000 | 0.000 0.000 0.001 |
| Se3 | -0.096 0.024 -0.001 | 0.027 -0.178 0.003 | -0.169 -0.042 -0.016 | 0.000 0.000 0.000 | 0.000 0.000 0.000 |
| Se4 | -0.176 0.009 0.008 | -0.087 0.108 -0.049 | 0.221 -0.043 0.028 | 0.000 -0.001 0.000 | 0.000 -0.030 0.002 |
| Se5 | -0.106 0.020 0.000 | 0.024 -0.183 0.005 | -0.159 -0.011 -0.011 | 0.000 0.000 0.000 | 0.000 0.000 0.000 |
| Se6 | -0.001 0.003 -0.005 | 0.052 -0.021 0.075 | -0.164 -0.028 -0.001 | -0.001 -0.012 -0.006 | 0.000 0.001 0.001 |
| Se7 | 0.326 -0.028 -0.007 | 0.037 0.204 -0.015 | -0.015 0.074 -0.025 | 0.000 0.000 0.000 | 0.000 0.000 -0.001 |
| Se8 | -0.167 0.024 0.001 | -0.054 -0.161 -0.021 | 0.096 -0.057 0.045 | 0.000 0.000 0.001 | 0.000 0.000 0.000 |
| Se9 | 0.145 -0.034 -0.003 | -0.023 0.227 -0.028 | 0.215 0.084 -0.007 | 0.000 -0.001 -0.001 | 0.000 0.001 -0.002 |
| Se10 | -0.041 0.015 -0.001 | 0.055 -0.141 0.055 | -0.215 -0.015 -0.015 | 0.000 -0.001 0.001 | 0.000 0.000 0.000 |
| Se11 | -0.130 0.023 0.000 | 0.005 -0.182 0.008 | -0.105 -0.024 0.025 | 0.000 0.000 0.000 | 0.000 0.000 0.000 |
| Se12 | 0.343 -0.033 0.002 | 0.046 0.218 -0.029 | -0.037 0.077 -0.024 | 0.000 0.001 0.001 | 0.000 0.002 -0.003 |
| Se13 | 0.053 -0.021 0.000 | 0.048 0.198 0.028 | -0.137 0.017 -0.009 | 0.000 -0.009 0.030 | 0.000 0.001 -0.001 |
| Se14 | 0.338 -0.037 -0.007 | 0.042 0.222 -0.021 | -0.026 0.073 -0.029 | 0.000 0.000 0.000 | 0.000 -0.001 -0.001 |
| Se15 | -0.021 0.012 -0.001 | 0.058 -0.096 -0.023 | -0.200 -0.027 0.015 | 0.000 0.000 -0.003 | 0.000 0.000 0.000 |
| Se16 | -0.124 0.020 0.006 | 0.001 -0.184 -0.005 | -0.067 -0.021 -0.049 | 0.000 0.000 0.000 | 0.000 0.000 0.000 |
| Se17 | -0.140 0.023 0.006 | -0.012 -0.187 0.001 | -0.033 -0.027 -0.038 | 0.000 0.000 0.000 | 0.000 0.000 0.000 |
| Se18 | -0.182 0.016 -0.008 | -0.086 0.051 0.060 | 0.210 -0.067 0.066 | 0.000 0.001 0.000 | 0.000 0.005 0.003 |
| Se19 | 0.160 -0.042 0.001 | -0.031 0.175 0.004 | 0.248 0.083 -0.005 | 0.000 0.000 0.000 | 0.000 0.000 0.000 |
| Se20 | -0.050 0.018 0.004 | 0.056 -0.184 0.005 | -0.220 -0.001 -0.006 | 0.000 0.000 0.000 | 0.000 0.000 0.000 |
| Se21 | 0.327 -0.042 0.003 | 0.042 0.220 -0.027 | -0.028 0.064 -0.022 | 0.000 0.002 -0.001 | 0.000 -0.001 -0.005 |
| Se22 | -0.175 0.023 0.000 | -0.067 -0.091 0.049 | 0.140 -0.084 0.024 | 0.000 0.000 -0.001 | 0.000 0.000 0.000 |
| Se23 | -0.119 0.021 0.007 | 0.019 -0.184 0.012 | -0.138 -0.017 -0.016 | 0.000 0.000 0.000 | 0.000 0.000 0.000 |
| Se24 | 0.148 -0.039 -0.004 | -0.025 0.202 -0.031 | 0.236 0.085 -0.007 | 0.000 0.000 -0.001 | 0.000 0.001 -0.001 |

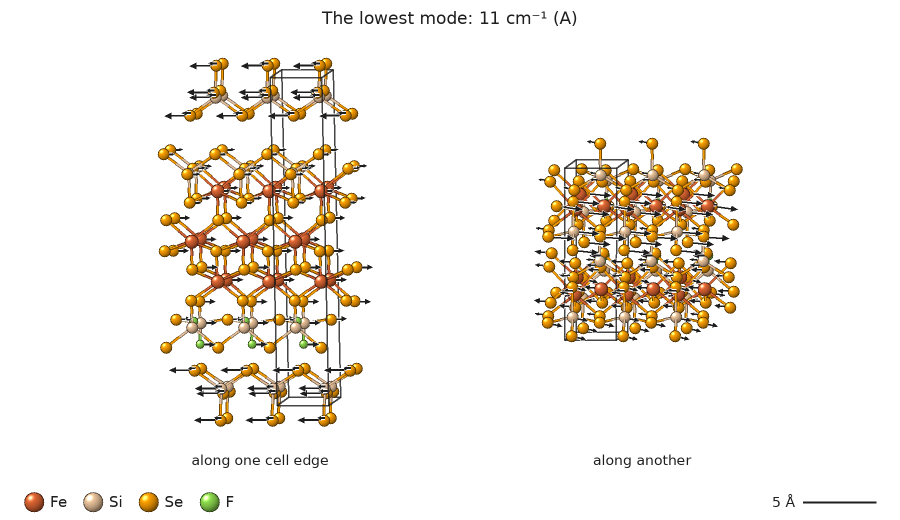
The lowest mode of polymorph S2 of Fe3Si4Se12F, at 11 cm⁻¹ (A). Its kinetic energy and motion: Se 80%. The arrows give the atoms' displacements, much enlarged and seen along two edges of the cell. Those under 15% of the largest are left out.

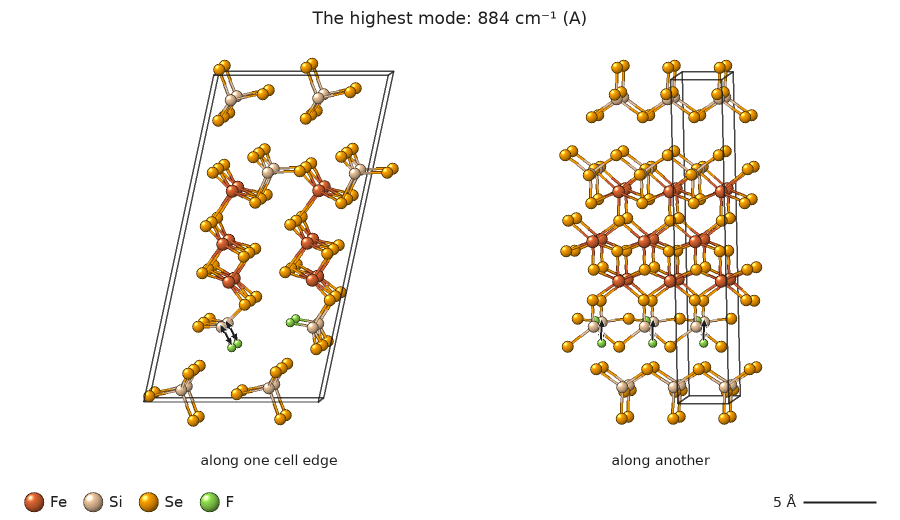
The highest mode of polymorph S2 of Fe3Si4Se12F, at 884 cm⁻¹ (A). Its kinetic energy and motion: F 57%, Si 43%; stretches Si–F. The arrows give the atoms' displacements, much enlarged and seen along two edges of the cell. Those under 15% of the largest are left out.

### Convergence and error bars

To test the settings, a mode was frozen in, by 0.03 Å for the atom that moves most, in both senses. The table has its normal coordinate Q in Å √amu, and the returned forces projected on it, in eV/(Å √amu). The frequency is 521.47 times the root of (F₋ − F₊)/2Q.

| Mode | k-mesh | Cutoff (eV) | Q | F₊ | F₋ | cm⁻¹ |
| --- | --- | --- | --- | --- | --- | --- |
| 11 cm⁻¹ (A) | 10×3×2 | 500 | 0.77318 | -0.000356 | 0.000376 | 11.35 |
| 11 cm⁻¹ (A) | 15×5×3 | 500 | 0.77318 | -0.000367 | 0.000368 | 11.37 |
| 11 cm⁻¹ (A) | 10×3×2 | 650 | 0.77318 | -0.000358 | 0.000376 | 11.37 |
| 884 cm⁻¹ (A) | 10×3×2 | 500 | 0.17409 | -0.430425 | 0.584300 | 890.24 |
| 884 cm⁻¹ (A) | 15×5×3 | 500 | 0.17409 | -0.432390 | 0.583144 | 890.59 |
| 884 cm⁻¹ (A) | 10×3×2 | 650 | 0.17409 | -0.431892 | 0.583202 | 890.40 |

So the mode at 11 cm⁻¹ (A) moves by 0.01 for the finer mesh, 0.01 for the higher cutoff, 0.04 for freezing the mode in place of single atoms and 0.52 for the noise in the force constants, which add in quadrature to ±0.6 cm⁻¹.

So the mode at 884 cm⁻¹ (A) moves by 0.35 for the finer mesh, 0.16 for the higher cutoff, 6.18 for freezing the mode in place of single atoms and 0.08 for the noise in the force constants, which add in quadrature to ±6.2 cm⁻¹.

A frozen mode moves its atoms further than the force constants' step does, so in a stiff bond the change from freezing it is largely that longer step's anharmonicity, and overstates the error.

The error bars are numerical, and rounded up. They leave out the functional's own error, which is usually the larger, and all effects of temperature.

### Against the learned potential

The search for structures calculated the same modes in its learned interatomic potential, which is neither PET-MAD nor PET-OMat, and returned the frequencies in the last column.

| Place | DFT (cm⁻¹) | Potential (cm⁻¹) |
| --- | --- | --- |
| 1 | 11 | 14 |
| 2 | 14 | 15 |
| 3 | 18 | 19 |
| 4 | 19 | 23 |
| 5 | 22 | 24 |
| 6 | 26 | 26 |
| 7 | 27 | 27 |
| 8 | 30 | 27 |
| 9 | 31 | 32 |
| 10 | 34 | 32 |
| 11 | 36 | 33 |
| 12 | 38 | 37 |
| 13 | 40 | 37 |
| 14 | 40 | 40 |
| 15 | 41 | 40 |
| 16 | 42 | 42 |
| 17 | 43 | 46 |
| 18 | 45 | 47 |
| 19 | 47 | 47 |
| 20 | 47 | 48 |
| 21 | 50 | 52 |
| 22 | 51 | 53 |
| 23 | 52 | 54 |
| 24 | 54 | 56 |
| 25 | 55 | 57 |
| 26 | 56 | 61 |
| 27 | 59 | 64 |
| 28 | 64 | 68 |
| 29 | 66 | 69 |
| 30 | 70 | 71 |
| 31 | 71 | 74 |
| 32 | 72 | 75 |
| 33 | 72 | 78 |
| 34 | 75 | 79 |
| 35 | 92 | 92 |
| 36 | 93 | 94 |
| 37 | 94 | 94 |
| 38 | 96 | 95 |
| 39 | 97 | 98 |
| 40 | 101 | 104 |
| 41 | 105 | 105 |
| 42 | 106 | 107 |
| 43 | 106 | 112 |
| 44 | 108 | 113 |
| 45 | 111 | 114 |
| 46 | 113 | 117 |
| 47 | 116 | 120 |
| 48 | 121 | 122 |
| 49 | 123 | 126 |
| 50 | 128 | 130 |
| 51 | 131 | 132 |
| 52 | 132 | 133 |
| 53 | 133 | 135 |
| 54 | 134 | 136 |
| 55 | 137 | 136 |
| 56 | 138 | 140 |
| 57 | 143 | 140 |
| 58 | 146 | 151 |
| 59 | 154 | 159 |
| 60 | 159 | 162 |
| 61 | 162 | 162 |
| 62 | 165 | 164 |
| 63 | 170 | 170 |
| 64 | 171 | 173 |
| 65 | 172 | 173 |
| 66 | 173 | 198 |
| 67 | 176 | 200 |
| 68 | 177 | 201 |
| 69 | 191 | 203 |
| 70 | 195 | 208 |
| 71 | 197 | 211 |
| 72 | 200 | 211 |
| 73 | 204 | 213 |
| 74 | 205 | 215 |
| 75 | 206 | 218 |
| 76 | 212 | 220 |
| 77 | 213 | 222 |
| 78 | 214 | 222 |
| 79 | 215 | 223 |
| 80 | 218 | 230 |
| 81 | 224 | 230 |
| 82 | 232 | 231 |
| 83 | 233 | 233 |
| 84 | 234 | 239 |
| 85 | 243 | 241 |
| 86 | 245 | 247 |
| 87 | 245 | 249 |
| 88 | 248 | 251 |
| 89 | 252 | 253 |
| 90 | 271 | 283 |
| 91 | 280 | 289 |
| 92 | 287 | 292 |
| 93 | 297 | 303 |
| 94 | 335 | 359 |
| 95 | 336 | 360 |
| 96 | 337 | 365 |
| 97 | 339 | 366 |
| 98 | 344 | 367 |
| 99 | 345 | 367 |
| 100 | 346 | 368 |
| 101 | 349 | 368 |
| 102 | 352 | 378 |
| 103 | 364 | 388 |
| 104 | 415 | 403 |
| 105 | 417 | 416 |
| 106 | 445 | 478 |
| 107 | 452 | 481 |
| 108 | 459 | 484 |
| 109 | 468 | 490 |
| 110 | 482 | 498 |
| 111 | 486 | 501 |
| 112 | 493 | 506 |
| 113 | 500 | 519 |
| 114 | 511 | 536 |
| 115 | 516 | 548 |
| 116 | 867 | 899 |
| 117 | 884 | 906 |

Paired in order of frequency, the learned potential's 117 optical modes differ from DFT's by 12 cm⁻¹ in root mean square, and by 33 at most. Above 100 cm⁻¹ the potential is 3.3% higher at the median. Its lowest is 14 cm⁻¹ and its highest 906. Each method is on its own relaxed cell.

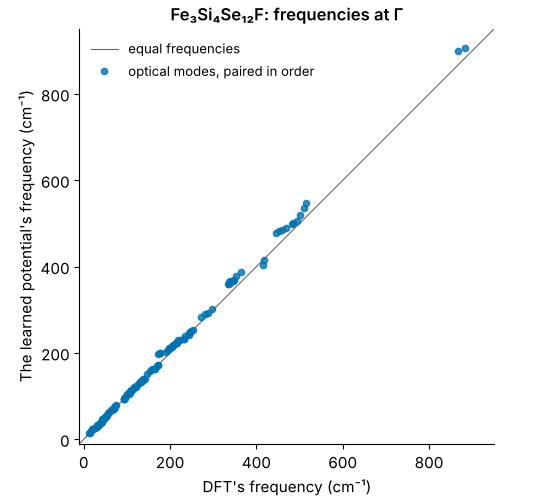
The optical frequencies at Γ of polymorph S2 of Fe3Si4Se12F, in the learned potential against DFT, paired in order of frequency and not by symmetry. An imaginary frequency is drawn as negative.


```
Our DFT code, r²SCAN+rVV10+U with spin, the search for a lower electronic state: 40 atoms (P1 at rest), 5×2×1 k-points, 500 eV, 3.5 min on one NVIDIA H100 GPU
Our DFT code, r²SCAN+rVV10+U with spin, a relaxation of the cell and the atoms: 40 atoms (P1 at rest), 10×3×2 k-points, 500 eV, 3.2 min on one NVIDIA H100 GPU
Our DFT code, r²SCAN+rVV10+U with spin, the forces and stress at rest: 40 atoms (P1 at rest), 10×3×2 k-points, 500 eV, 10 s on one NVIDIA H100 GPU
Our DFT code, r²SCAN+rVV10+U with spin, the forces of a displaced cell: 40 atoms (P1 at rest), 10×3×2 k-points, 500 eV, 22 s (median of 240 runs) on one NVIDIA H100 GPU
Our DFT code, r²SCAN+rVV10+U with spin, the forces of a frozen mode: 40 atoms (P1 at rest), 10×3×2 k-points, 500 eV, 22 s (median of 4 runs) on one NVIDIA H100 GPU
Our DFT code, r²SCAN+rVV10+U with spin, the forces of a frozen mode: 40 atoms (P1 at rest), 15×5×3 k-points, 500 eV, 80 s (median of 4 runs) on one NVIDIA H100 GPU
Our DFT code, r²SCAN+rVV10+U with spin, the forces of a frozen mode: 40 atoms (P1 at rest), 10×3×2 k-points, 650 eV, 33 s (median of 4 runs) on one NVIDIA H100 GPU
```

### Limits

Only Γ was calculated, so these modes say nothing of distortions that enlarge the cell. They are harmonic, at 0 K.

## The vibrations under pressure: polymorph S2 of Fe3Si4Se12F

The modes are from r²SCAN+rVV10 with a Hubbard U of 4.71 eV on Fe, in our DFT code. The log of the vibrations tells of the spins and the U.

Pressure shortens bonds and usually raises their frequencies, and a mode that falls instead may point to a coming distortion. The elastic constants and the atoms' shifts under strain, from strained cells, gave the cell and the atoms for a small pressure of each sign. Each of those cells then had its force constants calculated as the relaxed one had, by displacements of 0.015 Å in r²SCAN+rVV10 with a Hubbard U of 4.71 eV on Fe, in our DFT code.

The relaxed cell was strained in each of the six ways, in both senses, with the atoms held at their fractional places. The stress in GPa, positive in tension, and the forces in eV/Å are from r²SCAN+rVV10 with a Hubbard U of 4.71 eV on Fe on a mesh of 11×4×2 k-points. Shears are engineering strains, and tensors are listed as xx, yy, zz, yz, xz and xy. Our DFT code returned:

```
strain xx +1%
stress 1.3396 0.2652 0.2942 -0.0885 -0.0047 0.0098
F1 -0.00021 0.00891 -0.01167
F2 -0.00009 -0.01762 0.01203
Si1 -0.00097 0.04776 0.09107
Si2 0.00067 -0.08486 0.00200
Si3 0.00121 -0.04464 -0.07989
Si4 0.00329 0.02289 0.12216
Si5 -0.00192 0.05058 0.08791
Si6 0.00189 0.03169 -0.09388
Si7 0.00119 -0.04749 -0.08431
Si8 -0.00279 -0.10360 0.04443
Fe1 -0.00466 -0.01078 0.00450
Fe2 0.00213 0.00324 0.02691
Fe3 0.00348 0.00864 0.00316
Fe4 0.00087 -0.03472 -0.01760
Fe5 0.00168 -0.00295 0.02366
Fe6 0.00000 0.00346 0.03913
Se1 0.00007 -0.00692 0.00522
Se2 -0.00243 0.06289 -0.02492
Se3 0.00257 0.02746 -0.10480
Se4 -0.00118 0.11208 -0.00465
Se5 0.00180 -0.07039 -0.00788
Se6 -0.00466 -0.03499 0.02567
Se7 -0.00116 0.05021 0.09055
Se8 0.00638 0.05651 -0.06281
Se9 0.00112 -0.05237 -0.08819
Se10 -0.00222 -0.08989 0.03883
Se11 0.00465 0.00666 -0.04462
Se12 -0.00040 0.00503 -0.00628
Se13 -0.00077 -0.04359 0.11128
Se14 0.00089 -0.00792 0.00112
Se15 0.01541 0.04890 -0.00270
Se16 0.00184 0.05782 -0.08706
Se17 -0.01271 -0.00477 0.03199
Se18 0.00059 -0.03831 0.04321
Se19 -0.00175 0.05337 0.08728
Se20 0.00417 0.06180 -0.05268
Se21 0.00211 -0.04685 -0.09140
Se22 -0.01477 -0.04894 0.02451
Se23 -0.00499 0.06488 -0.04521
Se24 -0.00032 0.00681 -0.00599

strain xx -1%
stress -1.4227 -0.2967 -0.3126 0.0970 0.0017 -0.0069
F1 0.00029 -0.01127 0.00932
F2 0.00007 0.01848 -0.01093
Si1 0.00084 -0.05404 -0.10003
Si2 0.00017 0.08409 -0.01482
Si3 -0.00134 0.05559 0.10412
Si4 -0.00298 0.06745 -0.05589
Si5 0.00153 -0.05585 -0.09593
Si6 -0.00107 -0.02858 0.11901
Si7 -0.00173 0.05682 0.10380
Si8 -0.00030 -0.00027 -0.10342
Fe1 0.00328 0.00422 0.00802
Fe2 -0.00270 -0.01583 -0.04600
Fe3 -0.00347 -0.01613 -0.03171
Fe4 -0.00031 0.04572 0.03178
Fe5 -0.00068 -0.00268 -0.04557
Fe6 0.00233 -0.00613 -0.01780
Se1 0.00009 0.00858 -0.00856
Se2 0.00127 -0.07783 0.00387
Se3 -0.00104 -0.04993 0.09637
Se4 0.00055 -0.11939 0.00836
Se5 -0.00475 0.02277 -0.03522
Se6 0.00471 0.03368 -0.03543
Se7 0.00185 -0.05629 -0.09934
Se8 -0.00311 -0.05116 0.07329
Se9 -0.00120 0.05655 0.09485
Se10 0.00081 0.09838 -0.03550
Se11 -0.00200 -0.04570 0.05321
Se12 -0.00032 -0.00901 0.00481
Se13 0.00093 0.04612 -0.12634
Se14 0.00002 0.00912 -0.00960
Se15 -0.00980 -0.04252 0.00335
Se16 0.00007 -0.03766 0.10586
Se17 0.00711 0.03242 0.00188
Se18 -0.00064 0.04498 -0.03331
Se19 0.00168 -0.05780 -0.09960
Se20 -0.00062 -0.04527 0.07269
Se21 -0.00169 0.05138 0.09758
Se22 0.00466 0.06226 -0.04558
Se23 0.00699 -0.00419 0.05274
Se24 0.00050 -0.01109 0.00570

strain yy +1%
stress 0.2856 1.2430 0.3569 0.0139 0.0025 -0.0004
F1 -0.00104 0.45929 -0.08994
F2 0.00048 -0.06254 0.07986
Si1 0.00086 -0.14385 -0.04808
Si2 -0.00058 -0.00481 0.01633
Si3 -0.00085 0.14550 0.05210
Si4 -0.00411 0.17535 0.00763
Si5 0.00087 -0.13627 -0.03676
Si6 0.00164 -0.34145 0.15514
Si7 -0.00162 0.14133 0.04783
Si8 0.00370 0.09513 -0.03638
Fe1 -0.00402 -0.01436 0.02515
Fe2 -0.00218 0.00861 -0.02532
Fe3 -0.00133 0.03480 -0.03020
Fe4 -0.00034 0.00077 0.04584
Fe5 -0.00262 0.01756 -0.02436
Fe6 0.00509 0.02479 -0.01876
Se1 -0.00057 0.27335 -0.01077
Se2 0.00135 0.12977 -0.01729
Se3 -0.00026 0.03959 -0.04057
Se4 0.00047 0.19605 -0.01355
Se5 0.00387 -0.04876 0.04515
Se6 -0.00291 -0.13536 -0.04716
Se7 0.00219 0.04537 0.03387
Se8 -0.00023 0.06608 0.00594
Se9 -0.00146 -0.04455 -0.02807
Se10 -0.00160 -0.13452 0.00787
Se11 0.00141 -0.22395 -0.01444
Se12 0.00013 -0.27336 0.00856
Se13 -0.00008 -0.02857 0.00478
Se14 0.00003 0.27313 -0.01267
Se15 0.01358 0.11941 0.00169
Se16 0.00026 0.06566 -0.03055
Se17 0.00315 -0.02394 0.07349
Se18 0.00114 -0.17810 -0.05759
Se19 0.00121 0.05055 0.03070
Se20 0.00063 0.07238 0.00288
Se21 -0.00066 -0.04844 -0.03141
Se22 -0.00995 -0.12493 -0.01653
Se23 -0.00642 -0.19125 -0.02346
Se24 0.00080 -0.27549 0.00912

strain yy -1%
stress -0.2732 -1.3538 -0.3830 -0.0163 -0.0059 0.0037
F1 0.00121 -0.50344 0.09701
F2 -0.00053 0.06317 -0.07977
Si1 -0.00129 0.16535 0.05356
Si2 0.00169 -0.00694 -0.03355
Si3 0.00099 -0.16221 -0.04208
Si4 0.00526 -0.10918 0.07106
Si5 -0.00156 0.15872 0.04255
Si6 -0.00088 0.38942 -0.15105
Si7 0.00140 -0.15992 -0.04274
Si8 -0.00763 -0.23603 -0.01904
Fe1 0.00338 0.00937 -0.01523
Fe2 0.00192 -0.02235 0.00701
Fe3 0.00086 -0.03910 0.01039
Fe4 0.00095 0.00979 -0.03424
Fe5 0.00338 -0.02416 0.00489
Fe6 -0.00316 -0.02719 0.04950
Se1 0.00081 -0.29485 0.00429
Se2 -0.00260 -0.14276 -0.00718
Se3 0.00216 -0.05812 0.02591
Se4 -0.00139 -0.19741 0.01532
Se5 -0.00706 -0.00165 -0.09184
Se6 0.00272 0.13288 0.04027
Se7 -0.00184 -0.04667 -0.03507
Se8 0.00347 -0.05914 -0.00096
Se9 0.00169 0.04391 0.02677
Se10 0.00077 0.14447 -0.00679
Se11 -0.00007 0.20909 0.02113
Se12 -0.00089 0.29252 -0.00689
Se13 0.00019 0.02682 -0.01059
Se14 0.00089 -0.29553 0.00066
Se15 -0.00914 -0.11482 -0.00414
Se16 0.00194 -0.03840 0.04540
Se17 -0.00755 0.05077 -0.03947
Se18 -0.00125 0.18807 0.07620
Se19 -0.00155 -0.05030 -0.03539
Se20 0.00217 -0.05714 0.01495
Se21 0.00135 0.04817 0.02973
Se22 0.00077 0.13659 -0.00521
Se23 0.00907 0.28339 0.03053
Se24 -0.00066 0.29479 -0.00581

strain zz +1%
stress 0.3092 0.3461 1.2328 0.0269 0.0030 -0.0019
F1 0.00033 0.03636 -0.01610
F2 0.00062 -0.14898 0.39623
Si1 -0.00034 0.07156 -0.08027
Si2 -0.00029 0.20271 -0.24837
Si3 0.00079 -0.06654 0.08675
Si4 -0.00124 -0.06374 -0.01777
Si5 -0.00060 0.06966 -0.07898
Si6 0.00004 0.09140 0.04861
Si7 -0.00024 -0.06610 0.08985
Si8 -0.00015 -0.14862 -0.07847
Fe1 -0.00284 0.02560 0.01598
Fe2 0.00419 -0.03752 -0.02826
Fe3 0.00120 -0.05478 -0.01315
Fe4 -0.00055 0.04719 0.05011
Fe5 -0.00052 -0.04131 -0.03685
Fe6 -0.00054 -0.05214 -0.00119
Se1 0.00011 0.07139 -0.19518
Se2 -0.00082 0.05772 0.02061
Se3 -0.00053 0.03333 -0.16066
Se4 -0.00176 0.01442 -0.00666
Se5 0.00145 0.02459 0.19665
Se6 -0.00111 -0.11789 -0.13893
Se7 -0.00076 0.04996 0.13855
Se8 0.00457 0.06807 -0.01742
Se9 0.00080 -0.05151 -0.14977
Se10 0.00131 -0.03286 -0.03085
Se11 0.00143 0.00793 -0.03772
Se12 -0.00039 -0.07207 0.20034
Se13 0.00030 -0.03543 0.16010
Se14 0.00028 0.07372 -0.20893
Se15 0.00746 0.05249 0.05299
Se16 0.00098 0.05444 -0.13642
Se17 -0.00243 0.05372 0.22936
Se18 0.00084 -0.10418 -0.05142
Se19 -0.00068 0.05012 0.13477
Se20 -0.00042 0.06003 -0.02124
Se21 0.00038 -0.05116 -0.15295
Se22 -0.00772 -0.04473 -0.06923
Se23 -0.00336 0.05145 -0.04553
Se24 0.00017 -0.07835 0.20149

strain zz -1%
stress -0.2947 -0.3946 -1.3187 -0.0265 -0.0062 0.0045
F1 -0.00032 -0.03873 0.01215
F2 -0.00064 0.16448 -0.42507
Si1 0.00003 -0.08072 0.09716
Si2 0.00136 -0.23440 0.25877
Si3 -0.00080 0.08005 -0.08839
Si4 0.00197 0.16715 0.10960
Si5 0.00001 -0.07698 0.09701
Si6 0.00086 -0.09297 -0.03920
Si7 -0.00009 0.07748 -0.09723
Si8 -0.00292 0.04148 0.03643
Fe1 0.00193 -0.03573 -0.00652
Fe2 -0.00543 0.02868 0.01026
Fe3 -0.00204 0.05731 -0.00546
Fe4 0.00123 -0.04156 -0.03746
Fe5 0.00073 0.04044 0.01993
Fe6 0.00293 0.05695 0.03413
Se1 0.00005 -0.07707 0.20999
Se2 -0.00022 -0.07215 -0.05113
Se3 0.00230 -0.05361 0.14740
Se4 0.00106 -0.01243 0.00755
Se5 -0.00414 -0.08637 -0.25600
Se6 0.00118 0.12296 0.14041
Se7 0.00140 -0.05248 -0.13963
Se8 -0.00200 -0.06428 0.02077
Se9 -0.00077 0.05227 0.15071
Se10 -0.00196 0.04174 0.03411
Se11 -0.00009 -0.05099 0.04271
Se12 -0.00032 0.07560 -0.22137
Se13 -0.00024 0.03454 -0.16779
Se14 0.00064 -0.08040 0.22024
Se15 -0.00261 -0.04818 -0.06037
Se16 0.00109 -0.02792 0.15247
Se17 -0.00051 -0.03699 -0.20833
Se18 -0.00094 0.11672 0.06941
Se19 0.00050 -0.05061 -0.13947
Se20 0.00290 -0.04751 0.03909
Se21 0.00024 0.05183 0.15366
Se22 -0.00173 0.05688 0.04949
Se23 0.00538 0.01345 0.05092
Se24 0.00000 0.08201 -0.22093

strain yz +2%
stress -0.1812 -0.0049 0.0264 0.9085 -0.0031 0.0073
F1 0.00145 -0.18715 0.11555
F2 -0.00101 0.22411 -0.34422
Si1 0.00032 -0.06720 0.15739
Si2 0.00071 -0.05119 0.44197
Si3 -0.00016 0.07601 -0.14391
Si4 0.00291 0.03656 -0.15116
Si5 -0.00056 -0.06125 0.14720
Si6 -0.00091 0.26488 0.17306
Si7 -0.00004 0.07037 -0.14809
Si8 -0.00258 -0.04966 -0.20940
Fe1 0.00273 0.01710 0.05944
Fe2 0.00195 -0.01843 -0.07531
Fe3 0.00083 -0.07016 -0.14252
Fe4 0.00043 0.07825 0.10077
Fe5 0.00057 -0.01692 -0.09129
Fe6 0.00245 -0.06488 -0.09247
Se1 -0.00050 -0.05925 0.21158
Se2 0.00018 -0.01363 0.12498
Se3 0.00508 -0.11564 0.09485
Se4 0.00012 -0.00644 0.05778
Se5 -0.00876 0.11720 0.06909
Se6 0.00371 -0.07908 -0.26712
Se7 -0.00202 0.12125 0.12794
Se8 0.00023 -0.01527 0.15399
Se9 0.00146 -0.11302 -0.13227
Se10 -0.00566 0.03702 -0.08381
Se11 0.00252 -0.08862 0.00966
Se12 0.00006 0.05693 -0.20949
Se13 0.00064 0.06816 -0.07898
Se14 -0.00091 -0.05315 0.21172
Se15 -0.00433 0.02017 0.12606
Se16 0.00147 -0.09756 0.11483
Se17 -0.00435 0.14654 0.10653
Se18 0.00066 -0.11010 -0.24042
Se19 -0.00162 0.12025 0.12448
Se20 -0.00086 -0.01345 0.14943
Se21 0.00096 -0.11331 -0.12195
Se22 -0.00385 0.01137 -0.13283
Se23 0.00517 -0.05206 0.00813
Se24 0.00150 0.05124 -0.22115

strain yz -2%
stress 0.1873 -0.0651 -0.0811 -0.9102 0.0011 -0.0054
F1 -0.00133 0.17359 -0.12059
F2 0.00085 -0.21407 0.31741
Si1 -0.00076 0.06578 -0.14854
Si2 0.00044 0.01329 -0.44520
Si3 0.00033 -0.07000 0.15097
Si4 -0.00259 0.06174 0.23849
Si5 -0.00015 0.06047 -0.13772
Si6 0.00146 -0.25888 -0.17134
Si7 -0.00018 -0.06589 0.14947
Si8 -0.00021 -0.06127 0.16032
Fe1 -0.00393 -0.03007 -0.05161
Fe2 -0.00334 0.01346 0.05956
Fe3 -0.00144 0.07618 0.12770
Fe4 0.00004 -0.07549 -0.09169
Fe5 -0.00075 0.02031 0.07587
Fe6 -0.00022 0.07198 0.12884
Se1 0.00067 0.05205 -0.20250
Se2 -0.00118 -0.00879 -0.16152
Se3 -0.00340 0.09377 -0.11015
Se4 -0.00089 0.00606 -0.05407
Se5 0.00633 -0.17051 -0.12658
Se6 -0.00307 0.09121 0.27450
Se7 0.00217 -0.12455 -0.12871
Se8 0.00244 0.01368 -0.14987
Se9 -0.00113 0.11430 0.13000
Se10 0.00504 -0.02093 0.09000
Se11 -0.00194 0.04291 0.00209
Se12 -0.00082 -0.05182 0.19615
Se13 -0.00048 -0.06960 0.07258
Se14 0.00182 0.04512 -0.20805
Se15 0.00922 -0.02360 -0.13926
Se16 0.00080 0.12260 -0.10038
Se17 0.00214 -0.12290 -0.08006
Se18 -0.00090 0.14039 0.26738
Se19 0.00108 -0.12173 -0.12918
Se20 0.00319 0.02133 -0.13216
Se21 -0.00013 0.11383 0.12030
Se22 -0.00513 0.00820 0.11578
Se23 -0.00275 0.11404 0.00343
Se24 -0.00130 -0.04621 0.20843

strain xz +2%
stress -0.0131 -0.0170 -0.0149 0.0055 0.7741 -0.0827
F1 -0.05405 -0.00276 -0.00126
F2 0.04400 0.00014 0.00391
Si1 0.17836 -0.00384 -0.00759
Si2 0.03103 -0.00590 -0.01202
Si3 -0.18237 0.00681 0.01644
Si4 0.17187 0.05071 0.02981
Si5 0.18038 -0.00458 -0.00750
Si6 -0.18286 0.00415 0.02488
Si7 -0.18455 0.00630 0.01221
Si8 0.15215 -0.05657 -0.03589
Fe1 -0.00544 0.00107 0.01207
Fe2 0.05135 0.00244 -0.00146
Fe3 0.06144 0.00239 -0.01320
Fe4 0.01211 0.00308 0.00638
Fe5 0.05898 -0.00451 -0.01825
Fe6 0.05024 0.00542 0.00138
Se1 -0.01011 -0.00050 -0.00085
Se2 -0.02361 -0.00338 -0.01100
Se3 -0.23176 -0.01223 0.00010
Se4 -0.03029 0.00022 -0.00095
Se5 0.07306 -0.02992 -0.02067
Se6 0.00825 0.00271 -0.01907
Se7 0.25608 -0.00882 -0.01140
Se8 -0.11378 -0.00191 0.01496
Se9 -0.23634 0.00656 0.00919
Se10 0.03756 -0.00342 -0.00221
Se11 -0.08287 -0.01660 0.00929
Se12 0.00914 -0.00045 -0.00177
Se13 0.29600 0.00477 -0.01751
Se14 -0.00842 -0.00142 -0.00406
Se15 -0.00427 -0.01054 0.00641
Se16 -0.22906 0.01025 0.01832
Se17 0.05628 0.01422 0.01809
Se18 0.02837 0.00715 0.00647
Se19 0.25483 -0.00757 -0.01240
Se20 -0.12476 -0.00267 0.01162
Se21 -0.24945 0.00629 0.00872
Se22 0.01915 0.01008 -0.00950
Se23 -0.08636 0.03317 -0.00100
Se24 0.00970 -0.00038 -0.00059

strain xz -2%
stress -0.0107 -0.0261 -0.0293 0.0060 -0.7482 0.0471
F1 0.05422 -0.00267 -0.00170
F2 -0.04398 0.00206 -0.00012
Si1 -0.17863 -0.00643 -0.00849
Si2 -0.02967 -0.00743 -0.00584
Si3 0.18242 0.00835 0.01524
Si4 -0.19579 0.04868 0.02715
Si5 -0.18083 -0.00512 -0.00706
Si6 0.18349 0.00095 0.02146
Si7 0.18395 0.00719 0.01370
Si8 -0.14469 -0.05771 -0.03762
Fe1 0.00563 -0.01272 0.00711
Fe2 -0.05488 -0.01197 -0.02816
Fe3 -0.06551 0.00130 -0.01857
Fe4 -0.01407 0.00291 0.01023
Fe5 -0.06637 -0.00464 -0.01032
Fe6 -0.05307 0.00447 0.01484
Se1 0.01032 -0.00015 -0.00007
Se2 0.02800 -0.00734 -0.01446
Se3 0.21829 -0.01511 0.00428
Se4 0.03001 0.00017 0.00293
Se5 -0.06637 -0.01341 -0.02339
Se6 -0.00767 0.00003 -0.00288
Se7 -0.25596 -0.00551 -0.00834
Se8 0.11440 0.00465 0.00387
Se9 0.23641 0.00519 0.00681
Se10 -0.03476 0.01086 0.00174
Se11 0.06721 -0.02238 0.00531
Se12 -0.00984 -0.00127 -0.00200
Se13 -0.29613 0.00320 -0.01837
Se14 0.00926 0.00042 -0.00294
Se15 0.00874 0.01516 -0.00724
Se16 0.22944 0.00959 0.01525
Se17 -0.01705 0.00851 0.02184
Se18 -0.02902 0.00559 0.00300
Se19 -0.25461 -0.00517 -0.01080
Se20 0.12331 0.01251 0.01868
Se21 0.24986 0.00518 0.00816
Se22 -0.01572 -0.00483 -0.00716
Se23 0.08915 0.02872 0.01640
Se24 -0.00948 -0.00186 -0.00239

strain xy +2%
stress 0.0019 -0.0254 -0.0189 0.0120 -0.0587 0.5987
F1 0.05560 -0.00380 0.00121
F2 -0.06073 0.00281 -0.00057
Si1 0.10066 -0.00003 -0.00052
Si2 -0.18315 0.00385 -0.00912
Si3 -0.09751 0.00348 0.00853
Si4 -0.13059 0.04064 0.03423
Si5 0.09828 -0.00009 -0.00140
Si6 0.06794 0.00820 0.00813
Si7 -0.09994 0.00109 0.00595
Si8 -0.08957 -0.04724 -0.02868
Fe1 -0.02645 -0.01299 0.00068
Fe2 0.03054 -0.01750 -0.01269
Fe3 0.03027 -0.00665 -0.00524
Fe4 -0.04860 0.00483 0.00176
Fe5 0.00880 -0.01181 -0.00538
Fe6 -0.00394 -0.00410 0.01725
Se1 0.01664 -0.00134 -0.00235
Se2 0.15093 -0.00877 -0.01154
Se3 0.09930 -0.00689 -0.00478
Se4 0.29642 -0.01261 0.00307
Se5 -0.06070 -0.00538 -0.02576
Se6 -0.08955 -0.00622 -0.00117
Se7 0.13480 0.00105 -0.00506
Se8 0.11867 0.01122 0.00227
Se9 -0.14212 -0.00136 0.00280
Se10 -0.18617 0.01004 -0.00682
Se11 -0.01425 -0.01455 0.00638
Se12 -0.01742 0.00009 -0.00014
Se13 -0.10323 -0.00074 -0.00454
Se14 0.01733 -0.00125 -0.00584
Se15 0.13615 0.02183 -0.00770
Se16 0.13196 0.01099 0.01141
Se17 -0.00526 0.00844 0.02440
Se18 -0.10703 0.01024 0.00715
Se19 0.14099 0.00077 -0.00624
Se20 0.11810 0.01278 0.00492
Se21 -0.12312 -0.00123 0.00286
Se22 -0.14507 -0.00026 -0.00515
Se23 -0.00414 0.01252 0.00629
Se24 -0.01485 -0.00009 0.00145

strain xy -2%
stress -0.0158 -0.0281 -0.0110 0.0070 0.0858 -0.6372
F1 -0.05563 0.00068 -0.00333
F2 0.06078 0.00092 0.00086
Si1 -0.10103 -0.00254 -0.00218
Si2 0.18459 0.00828 -0.00888
Si3 0.09767 0.00447 0.01076
Si4 0.10580 0.05974 0.03616
Si5 -0.09887 -0.00246 -0.00105
Si6 -0.06724 0.00207 0.01880
Si7 0.09939 0.00499 0.00789
Si8 0.09769 -0.07194 -0.03215
Fe1 0.02636 0.01149 0.01252
Fe2 -0.03253 -0.00582 -0.01010
Fe3 -0.03414 -0.01097 -0.01605
Fe4 0.04674 0.00798 0.00517
Fe5 -0.01739 -0.00452 -0.00776
Fe6 0.00050 -0.00213 0.00644
Se1 -0.01646 0.00331 -0.00231
Se2 -0.14648 -0.01388 -0.00934
Se3 -0.11361 -0.01202 -0.00502
Se4 -0.29665 -0.01576 0.00353
Se5 0.06630 -0.03318 -0.02118
Se6 0.09022 0.01099 -0.02204
Se7 -0.13467 -0.00426 -0.00169
Se8 -0.11899 -0.00251 0.00248
Se9 0.14218 0.00310 0.00089
Se10 0.18959 0.01408 -0.00242
Se11 -0.00160 -0.02338 0.00183
Se12 0.01672 -0.00420 -0.00046
Se13 0.10363 0.00080 -0.00595
Se14 -0.01650 0.00279 -0.00464
Se15 -0.13319 -0.02864 0.01575
Se16 -0.13175 0.01652 0.01088
Se17 0.04768 0.01653 0.01647
Se18 0.10643 0.00551 0.00462
Se19 -0.14077 -0.00273 -0.00442
Se20 -0.11901 0.00366 0.01924
Se21 0.12371 0.00174 0.00140
Se22 0.14992 0.01716 -0.01256
Se23 0.00543 0.04923 -0.00127
Se24 0.01516 -0.00511 -0.00081
```

### The squeezed cell

Its vectors, as rows in Å, are:

```
 3.5529   0.0114   0.0091
 0.0929  12.1368  -0.0644
 0.0860   5.2081  22.5865
```

It returned this stress in GPa, positive in tension:

```
-0.2271   0.0012  -0.0008
 0.0012  -0.2335   0.0006
-0.0008   0.0006  -0.2351
```

So its pressure is +0.2318 GPa from the relaxed cell's 0.0000, at a volume -1.20% from it. The largest force left on an atom is 3.0 meV/Å. Its displaced cells returned these forces in eV/Å, with the shifts in Å:

```
at rest
F1 0.00003 0.00128 -0.00024
F2 0.00006 -0.00111 0.00171
Si1 -0.00013 -0.00024 -0.00104
Si2 0.00057 0.00121 -0.00011
Si3 0.00000 0.00014 0.00164
Si4 0.00005 -0.00198 -0.00113
Si5 -0.00028 -0.00035 -0.00070
Si6 0.00016 -0.00010 0.00106
Si7 -0.00013 0.00050 0.00128
Si8 0.00016 0.00131 0.00114
Fe1 -0.00035 -0.00043 -0.00059
Fe2 -0.00010 -0.00066 -0.00088
Fe3 -0.00034 0.00002 0.00065
Fe4 -0.00001 -0.00078 -0.00011
Fe5 0.00005 0.00000 -0.00014
Fe6 0.00001 0.00004 -0.00078
Se1 0.00008 0.00114 -0.00160
Se2 0.00018 0.00145 0.00142
Se3 0.00009 0.00063 -0.00018
Se4 -0.00038 0.00094 0.00085
Se5 -0.00018 0.00119 0.00105
Se6 -0.00018 -0.00147 -0.00151
Se7 0.00029 0.00058 0.00053
Se8 -0.00018 0.00155 -0.00114
Se9 0.00005 -0.00088 -0.00107
Se10 0.00036 -0.00027 -0.00011
Se11 -0.00076 0.00100 -0.00220
Se12 -0.00035 -0.00101 0.00048
Se13 -0.00019 -0.00049 0.00290
Se14 0.00041 0.00145 -0.00195
Se15 0.00070 0.00045 0.00042
Se16 0.00006 0.00035 -0.00096
Se17 0.00073 -0.00263 0.00048
Se18 0.00001 -0.00070 -0.00088
Se19 -0.00018 0.00033 0.00190
Se20 -0.00018 0.00102 -0.00073
Se21 0.00036 0.00007 -0.00081
Se22 -0.00025 -0.00093 0.00119
Se23 -0.00028 -0.00108 -0.00067
Se24 0.00004 -0.00153 0.00078

F1 moved by 0.01500 0.00005 0.00004
F1 -0.02366 0.00183 -0.00075
F2 0.00004 -0.00112 0.00172
Si1 -0.00022 -0.00025 -0.00106
Si2 0.00059 0.00124 -0.00014
Si3 0.00000 0.00015 0.00164
Si4 0.00005 -0.00197 -0.00112
Si5 -0.00018 -0.00035 -0.00069
Si6 0.01553 -0.00129 0.00129
Si7 -0.00017 0.00051 0.00128
Si8 0.00016 0.00130 0.00114
Fe1 -0.00097 -0.00007 -0.00054
Fe2 -0.00010 -0.00067 -0.00088
Fe3 -0.00049 -0.00001 0.00067
Fe4 0.00003 -0.00075 -0.00009
Fe5 0.00004 0.00001 -0.00014
Fe6 0.00002 0.00003 -0.00077
Se1 0.00015 0.00115 -0.00160
Se2 0.00022 0.00146 0.00140
Se3 0.00009 0.00063 -0.00018
Se4 -0.00049 0.00093 0.00086
Se5 -0.00018 0.00119 0.00105
Se6 -0.00457 -0.00150 -0.00132
Se7 0.00028 0.00058 0.00053
Se8 -0.00019 0.00154 -0.00114
Se9 0.00069 -0.00088 -0.00106
Se10 0.00040 -0.00036 -0.00011
Se11 -0.00076 0.00099 -0.00220
Se12 -0.00037 -0.00101 0.00048
Se13 0.01338 -0.00034 0.00287
Se14 0.00040 0.00145 -0.00195
Se15 0.00042 0.00049 0.00054
Se16 0.00006 0.00035 -0.00096
Se17 0.00074 -0.00263 0.00048
Se18 -0.00028 -0.00051 -0.00095
Se19 -0.00019 0.00033 0.00190
Se20 -0.00019 0.00102 -0.00072
Se21 0.00014 0.00006 -0.00080
Se22 -0.00023 -0.00093 0.00118
Se23 -0.00028 -0.00107 -0.00067
Se24 0.00008 -0.00154 0.00079

F1 moved by -0.01500 -0.00005 -0.00004
F1 0.02373 0.00408 -0.00021
F2 0.00008 -0.00110 0.00170
Si1 -0.00005 -0.00024 -0.00103
Si2 0.00055 0.00120 -0.00007
Si3 0.00000 0.00014 0.00165
Si4 0.00006 -0.00199 -0.00113
Si5 -0.00039 -0.00035 -0.00069
Si6 -0.01522 -0.00235 0.00170
Si7 -0.00009 0.00050 0.00129
Si8 0.00015 0.00131 0.00115
Fe1 0.00026 -0.00083 -0.00067
Fe2 -0.00010 -0.00066 -0.00088
Fe3 -0.00019 0.00004 0.00064
Fe4 -0.00005 -0.00079 -0.00014
Fe5 0.00005 0.00001 -0.00014
Fe6 0.00000 0.00004 -0.00078
Se1 0.00002 0.00114 -0.00160
Se2 0.00014 0.00142 0.00143
Se3 0.00009 0.00064 -0.00018
Se4 -0.00028 0.00095 0.00084
Se5 -0.00018 0.00120 0.00105
Se6 0.00420 -0.00156 -0.00176
Se7 0.00029 0.00058 0.00053
Se8 -0.00018 0.00155 -0.00114
Se9 -0.00059 -0.00088 -0.00107
Se10 0.00033 -0.00018 -0.00011
Se11 -0.00075 0.00100 -0.00220
Se12 -0.00033 -0.00100 0.00048
Se13 -0.01377 -0.00039 0.00262
Se14 0.00042 0.00145 -0.00195
Se15 0.00098 0.00040 0.00031
Se16 0.00006 0.00035 -0.00096
Se17 0.00073 -0.00264 0.00047
Se18 0.00031 -0.00088 -0.00081
Se19 -0.00017 0.00033 0.00189
Se20 -0.00016 0.00101 -0.00073
Se21 0.00058 0.00007 -0.00082
Se22 -0.00026 -0.00094 0.00121
Se23 -0.00028 -0.00108 -0.00067
Se24 0.00000 -0.00153 0.00078

F1 moved by 0.00011 0.01500 -0.00008
F1 -0.00005 -0.46725 0.10259
F2 0.00005 -0.00003 0.00115
Si1 -0.00015 0.00045 0.00153
Si2 0.00059 -0.00116 -0.00074
Si3 0.00000 -0.00019 0.00179
Si4 -0.00005 -0.00172 -0.00103
Si5 -0.00028 -0.00259 -0.00281
Si6 0.00014 0.43498 -0.10398
Si7 -0.00013 0.00013 0.00130
Si8 0.00019 0.00101 0.00108
Fe1 0.00021 0.00490 -0.00037
Fe2 -0.00010 -0.00049 -0.00083
Fe3 -0.00039 0.00070 0.00011
Fe4 -0.00009 -0.00164 0.00271
Fe5 -0.00001 -0.00033 -0.00055
Fe6 0.00001 -0.00035 -0.00098
Se1 0.00008 0.00110 -0.00177
Se2 0.00019 0.00284 0.00127
Se3 0.00003 0.00060 -0.00016
Se4 -0.00038 0.00168 0.00157
Se5 -0.00017 0.00084 0.00107
Se6 -0.00062 0.01318 0.00818
Se7 0.00028 0.00074 0.00063
Se8 -0.00010 0.00145 -0.00044
Se9 0.00006 -0.00085 -0.00249
Se10 0.00021 -0.00070 0.00071
Se11 -0.00080 0.00086 -0.00209
Se12 -0.00035 -0.00049 0.00196
Se13 -0.00013 0.01079 -0.00322
Se14 0.00042 0.00205 -0.00156
Se15 0.00077 0.00047 -0.00156
Se16 0.00006 0.00040 -0.00095
Se17 0.00086 -0.00241 0.00051
Se18 0.00018 0.00099 -0.00212
Se19 -0.00018 0.00037 0.00164
Se20 -0.00016 0.00102 -0.00064
Se21 0.00038 0.00185 -0.00102
Se22 -0.00033 -0.00071 -0.00006
Se23 -0.00028 -0.00096 -0.00066
Se24 0.00005 -0.00154 0.00020

F1 moved by -0.00011 -0.01500 0.00008
F1 0.00017 0.43132 -0.09245
F2 0.00007 -0.00219 0.00227
Si1 -0.00012 -0.00095 -0.00365
Si2 0.00055 0.00360 0.00053
Si3 0.00000 0.00048 0.00149
Si4 0.00016 -0.00224 -0.00122
Si5 -0.00028 0.00189 0.00141
Si6 0.00012 -0.39713 0.09543
Si7 -0.00013 0.00087 0.00126
Si8 0.00012 0.00161 0.00120
Fe1 -0.00089 -0.00574 -0.00071
Fe2 -0.00010 -0.00084 -0.00093
Fe3 -0.00029 -0.00067 0.00120
Fe4 0.00007 0.00009 -0.00294
Fe5 0.00011 0.00034 0.00027
Fe6 0.00001 0.00043 -0.00057
Se1 0.00008 0.00119 -0.00143
Se2 0.00017 0.00003 0.00155
Se3 0.00015 0.00067 -0.00019
Se4 -0.00038 0.00019 0.00013
Se5 -0.00019 0.00155 0.00104
Se6 0.00025 -0.01571 -0.01102
Se7 0.00029 0.00042 0.00043
Se8 -0.00027 0.00164 -0.00183
Se9 0.00003 -0.00090 0.00037
Se10 0.00052 0.00016 -0.00095
Se11 -0.00071 0.00113 -0.00231
Se12 -0.00035 -0.00152 -0.00100
Se13 -0.00025 -0.01171 0.00885
Se14 0.00041 0.00085 -0.00234
Se15 0.00062 0.00043 0.00234
Se16 0.00006 0.00030 -0.00096
Se17 0.00061 -0.00286 0.00045
Se18 -0.00016 -0.00242 0.00039
Se19 -0.00019 0.00029 0.00215
Se20 -0.00020 0.00101 -0.00082
Se21 0.00034 -0.00173 -0.00058
Se22 -0.00016 -0.00117 0.00244
Se23 -0.00029 -0.00120 -0.00068
Se24 0.00004 -0.00153 0.00136

F1 moved by 0.00006 0.00337 0.01462
F1 -0.00046 -0.00340 -0.04132
F2 0.00007 -0.00068 0.00090
Si1 -0.00012 -0.00125 -0.00404
Si2 0.00056 0.00079 0.00072
Si3 0.00000 0.00016 0.00164
Si4 -0.00005 -0.00134 -0.00098
Si5 -0.00028 -0.00223 -0.00360
Si6 0.00023 0.00220 0.03736
Si7 -0.00013 0.00072 0.00115
Si8 0.00018 0.00077 0.00058
Fe1 -0.00040 -0.00008 -0.00324
Fe2 -0.00010 -0.00070 -0.00120
Fe3 -0.00035 -0.00030 0.00054
Fe4 -0.00003 -0.00077 0.00116
Fe5 -0.00001 -0.00028 -0.00064
Fe6 0.00004 0.00008 -0.00031
Se1 0.00009 0.00164 -0.00158
Se2 0.00016 0.00180 0.00098
Se3 0.00004 0.00050 -0.00008
Se4 -0.00036 0.00086 0.00107
Se5 -0.00017 0.00076 0.00106
Se6 -0.00002 0.01640 0.00192
Se7 0.00029 0.00067 0.00072
Se8 -0.00006 0.00150 -0.00057
Se9 0.00004 -0.00065 0.00048
Se10 0.00040 -0.00040 0.00020
Se11 -0.00079 0.00060 -0.00200
Se12 -0.00036 -0.00102 0.00214
Se13 0.00000 -0.01719 0.00201
Se14 0.00043 0.00251 -0.00118
Se15 0.00103 0.00149 0.00364
Se16 0.00007 0.00048 -0.00075
Se17 0.00086 -0.00229 0.00081
Se18 0.00000 -0.00106 -0.00126
Se19 -0.00018 0.00033 0.00214
Se20 -0.00015 0.00123 -0.00061
Se21 0.00038 0.00083 0.00076
Se22 -0.00057 -0.00020 0.00012
Se23 -0.00027 -0.00088 -0.00050
Se24 0.00002 -0.00164 0.00170

F1 moved by -0.00006 -0.00337 -0.01462
F1 0.00050 0.00898 0.03972
F2 0.00006 -0.00154 0.00251
Si1 -0.00015 0.00075 0.00190
Si2 0.00058 0.00164 -0.00093
Si3 0.00000 0.00013 0.00164
Si4 0.00015 -0.00261 -0.00127
Si5 -0.00028 0.00153 0.00220
Si6 0.00010 -0.00570 -0.03436
Si7 -0.00013 0.00029 0.00141
Si8 0.00013 0.00184 0.00169
Fe1 -0.00030 -0.00079 0.00208
Fe2 -0.00010 -0.00063 -0.00056
Fe3 -0.00033 0.00032 0.00077
Fe4 0.00000 -0.00077 -0.00137
Fe5 0.00011 0.00029 0.00035
Fe6 -0.00002 -0.00001 -0.00124
Se1 0.00008 0.00065 -0.00161
Se2 0.00020 0.00108 0.00184
Se3 0.00014 0.00077 -0.00028
Se4 -0.00040 0.00102 0.00064
Se5 -0.00018 0.00162 0.00103
Se6 -0.00033 -0.01903 -0.00486
Se7 0.00029 0.00049 0.00034
Se8 -0.00031 0.00159 -0.00169
Se9 0.00006 -0.00111 -0.00260
Se10 0.00033 -0.00014 -0.00043
Se11 -0.00072 0.00139 -0.00240
Se12 -0.00034 -0.00101 -0.00119
Se13 -0.00039 0.01622 0.00389
Se14 0.00040 0.00038 -0.00273
Se15 0.00037 -0.00058 -0.00266
Se16 0.00006 0.00022 -0.00116
Se17 0.00061 -0.00298 0.00015
Se18 0.00002 -0.00034 -0.00050
Se19 -0.00018 0.00033 0.00165
Se20 -0.00020 0.00080 -0.00084
Se21 0.00034 -0.00073 -0.00245
Se22 0.00008 -0.00166 0.00225
Se23 -0.00030 -0.00127 -0.00084
Se24 0.00006 -0.00143 -0.00013

F2 moved by 0.01500 0.00005 0.00004
F1 0.00001 0.00128 -0.00023
F2 -0.02356 -0.00171 0.00259
Si1 -0.00003 -0.00025 -0.00101
Si2 0.01630 0.00161 -0.00095
Si3 0.00016 0.00019 0.00163
Si4 0.00005 -0.00198 -0.00113
Si5 -0.00023 -0.00027 -0.00067
Si6 0.00019 -0.00009 0.00104
Si7 -0.00014 0.00050 0.00129
Si8 0.00015 0.00131 0.00114
Fe1 -0.00040 -0.00042 -0.00059
Fe2 -0.00010 -0.00066 -0.00088
Fe3 -0.00034 0.00001 0.00065
Fe4 0.00095 -0.00078 -0.00011
Fe5 0.00005 0.00001 -0.00014
Fe6 0.00012 0.00005 -0.00077
Se1 0.00007 0.00113 -0.00162
Se2 0.00033 0.00145 0.00142
Se3 0.00009 0.00064 -0.00018
Se4 0.01230 0.00090 0.00091
Se5 -0.00018 0.00120 0.00105
Se6 0.00012 -0.00144 -0.00153
Se7 0.00034 0.00057 0.00055
Se8 -0.00018 0.00154 -0.00115
Se9 -0.00025 -0.00093 -0.00113
Se10 0.00035 -0.00027 -0.00011
Se11 -0.00075 0.00100 -0.00220
Se12 -0.00041 -0.00104 0.00046
Se13 -0.00021 -0.00049 0.00291
Se14 0.00031 0.00142 -0.00181
Se15 0.00068 0.00045 0.00041
Se16 0.00006 0.00035 -0.00096
Se17 0.00073 -0.00263 0.00048
Se18 -0.00533 -0.00068 -0.00089
Se19 -0.00019 0.00033 0.00189
Se20 -0.00017 0.00101 -0.00072
Se21 -0.00021 0.00028 -0.00099
Se22 -0.00045 -0.00096 0.00121
Se23 -0.00028 -0.00108 -0.00067
Se24 0.00004 -0.00153 0.00077

F2 moved by -0.01500 -0.00005 -0.00004
F1 0.00004 0.00129 -0.00024
F2 0.02370 -0.00180 0.00420
Si1 -0.00024 -0.00022 -0.00107
Si2 -0.01518 0.00245 -0.00266
Si3 -0.00016 0.00008 0.00166
Si4 0.00005 -0.00198 -0.00112
Si5 -0.00033 -0.00043 -0.00068
Si6 0.00013 -0.00012 0.00107
Si7 -0.00013 0.00051 0.00128
Si8 0.00016 0.00131 0.00114
Fe1 -0.00029 -0.00043 -0.00060
Fe2 -0.00010 -0.00066 -0.00088
Fe3 -0.00035 0.00002 0.00066
Fe4 -0.00097 -0.00080 -0.00009
Fe5 0.00004 0.00000 -0.00014
Fe6 -0.00010 0.00001 -0.00079
Se1 0.00010 0.00115 -0.00158
Se2 0.00003 0.00144 0.00142
Se3 0.00009 0.00063 -0.00018
Se4 -0.01306 0.00064 0.00096
Se5 -0.00017 0.00119 0.00105
Se6 -0.00049 -0.00150 -0.00148
Se7 0.00024 0.00060 0.00051
Se8 -0.00019 0.00155 -0.00113
Se9 0.00034 -0.00080 -0.00101
Se10 0.00038 -0.00027 -0.00011
Se11 -0.00076 0.00100 -0.00220
Se12 -0.00030 -0.00097 0.00049
Se13 -0.00018 -0.00048 0.00291
Se14 0.00051 0.00148 -0.00211
Se15 0.00072 0.00044 0.00043
Se16 0.00006 0.00035 -0.00096
Se17 0.00074 -0.00263 0.00048
Se18 0.00536 -0.00070 -0.00102
Se19 -0.00017 0.00033 0.00190
Se20 -0.00018 0.00102 -0.00073
Se21 0.00092 -0.00017 -0.00064
Se22 -0.00005 -0.00090 0.00116
Se23 -0.00028 -0.00107 -0.00067
Se24 0.00005 -0.00154 0.00079

F2 moved by 0.00011 0.01500 -0.00008
F1 0.00001 0.00237 -0.00004
F2 -0.00015 -0.12135 0.17444
Si1 -0.00009 -0.00080 -0.00270
Si2 0.00031 0.11441 -0.16357
Si3 -0.00001 -0.00026 0.00172
Si4 0.00009 -0.00221 -0.00112
Si5 -0.00034 0.00175 0.00419
Si6 0.00018 -0.00156 0.00048
Si7 -0.00013 0.00056 0.00129
Si8 0.00014 0.00151 0.00128
Fe1 -0.00037 -0.00068 0.00007
Fe2 -0.00010 -0.00070 -0.00080
Fe3 -0.00034 -0.00004 0.00074
Fe4 -0.00003 0.00384 0.00272
Fe5 0.00007 0.00017 0.00009
Fe6 0.00001 0.00062 -0.00084
Se1 0.00007 0.00170 -0.00097
Se2 0.00019 0.00009 0.00029
Se3 0.00011 0.00067 -0.00022
Se4 -0.00005 0.00491 -0.02044
Se5 -0.00018 0.00136 0.00101
Se6 -0.00015 -0.00059 -0.00212
Se7 0.00029 0.00058 0.00021
Se8 -0.00022 0.00150 -0.00153
Se9 -0.00009 0.00068 0.00026
Se10 0.00037 -0.00020 -0.00024
Se11 -0.00074 0.00114 -0.00230
Se12 -0.00034 -0.00111 -0.00085
Se13 -0.00019 -0.00031 0.00300
Se14 0.00044 0.00113 -0.00230
Se15 0.00060 0.00026 0.00034
Se16 0.00006 0.00031 -0.00100
Se17 0.00069 -0.00275 0.00040
Se18 0.00001 -0.00608 0.00911
Se19 -0.00019 0.00037 0.00197
Se20 -0.00018 0.00099 -0.00074
Se21 0.00066 0.00149 -0.00458
Se22 -0.00016 -0.00139 0.00212
Se23 -0.00029 -0.00114 -0.00073
Se24 0.00005 -0.00124 0.00133

F2 moved by -0.00011 -0.01500 0.00008
F1 0.00004 0.00020 -0.00043
F2 0.00023 0.11865 -0.17676
Si1 -0.00017 0.00030 0.00060
Si2 0.00087 -0.11140 0.16899
Si3 0.00001 0.00054 0.00156
Si4 0.00002 -0.00175 -0.00113
Si5 -0.00022 -0.00241 -0.00552
Si6 0.00015 0.00133 0.00163
Si7 -0.00013 0.00044 0.00128
Si8 0.00017 0.00110 0.00101
Fe1 -0.00032 -0.00017 -0.00124
Fe2 -0.00010 -0.00063 -0.00096
Fe3 -0.00035 0.00007 0.00057
Fe4 0.00001 -0.00545 -0.00292
Fe5 0.00003 -0.00017 -0.00038
Fe6 0.00001 -0.00056 -0.00072
Se1 0.00010 0.00059 -0.00223
Se2 0.00017 0.00280 0.00255
Se3 0.00008 0.00060 -0.00014
Se4 -0.00073 -0.00312 0.02251
Se5 -0.00018 0.00103 0.00109
Se6 -0.00021 -0.00234 -0.00091
Se7 0.00029 0.00058 0.00086
Se8 -0.00014 0.00159 -0.00075
Se9 0.00019 -0.00249 -0.00245
Se10 0.00035 -0.00034 0.00001
Se11 -0.00077 0.00086 -0.00211
Se12 -0.00037 -0.00091 0.00179
Se13 -0.00019 -0.00066 0.00281
Se14 0.00038 0.00176 -0.00161
Se15 0.00080 0.00063 0.00049
Se16 0.00006 0.00039 -0.00092
Se17 0.00078 -0.00251 0.00055
Se18 0.00002 0.00472 -0.01101
Se19 -0.00018 0.00029 0.00183
Se20 -0.00017 0.00104 -0.00072
Se21 0.00007 -0.00131 0.00288
Se22 -0.00033 -0.00048 0.00025
Se23 -0.00028 -0.00101 -0.00061
Se24 0.00003 -0.00182 0.00023

F2 moved by 0.00006 0.00337 0.01462
F1 0.00003 0.00097 -0.00087
F2 -0.00036 0.14831 -0.36597
Si1 -0.00009 -0.00120 -0.00488
Si2 0.00107 -0.14557 0.34259
Si3 0.00008 0.00198 0.00087
Si4 0.00007 -0.00178 -0.00143
Si5 -0.00029 -0.00076 -0.00685
Si6 0.00016 0.00084 0.00287
Si7 -0.00012 0.00078 0.00099
Si8 0.00015 0.00130 0.00080
Fe1 -0.00041 -0.00059 -0.00047
Fe2 -0.00011 -0.00070 -0.00108
Fe3 -0.00030 -0.00001 0.00050
Fe4 0.00002 0.00374 -0.00339
Fe5 0.00006 -0.00001 -0.00033
Fe6 0.00007 0.00161 0.00073
Se1 0.00008 0.00273 -0.00030
Se2 0.00012 0.00036 0.00012
Se3 0.00011 0.00061 -0.00001
Se4 -0.00024 -0.00425 0.00174
Se5 -0.00018 0.00125 0.00126
Se6 -0.00020 -0.00189 -0.00205
Se7 0.00031 0.00026 0.00136
Se8 -0.00015 0.00153 -0.00124
Se9 -0.00006 -0.00066 0.00173
Se10 0.00038 -0.00028 -0.00011
Se11 -0.00075 0.00078 -0.00205
Se12 -0.00038 -0.00228 0.00223
Se13 -0.00019 -0.00086 0.00230
Se14 0.00040 0.00191 -0.00114
Se15 0.00089 0.00052 0.00090
Se16 0.00006 0.00033 -0.00076
Se17 0.00070 -0.00246 0.00074
Se18 -0.00008 -0.00389 0.02418
Se19 -0.00018 0.00034 0.00214
Se20 -0.00019 0.00109 -0.00074
Se21 0.00025 -0.00006 0.00158
Se22 -0.00044 -0.00106 0.00270
Se23 -0.00027 -0.00119 -0.00048
Se24 0.00000 -0.00173 0.00177

F2 moved by -0.00006 -0.00337 -0.01462
F1 0.00002 0.00158 0.00041
F2 0.00046 -0.13658 0.34711
Si1 -0.00017 0.00070 0.00280
Si2 0.00009 0.13396 -0.32103
Si3 -0.00007 -0.00169 0.00242
Si4 0.00004 -0.00219 -0.00083
Si5 -0.00027 0.00002 0.00545
Si6 0.00016 -0.00102 -0.00076
Si7 -0.00014 0.00023 0.00160
Si8 0.00016 0.00133 0.00149
Fe1 -0.00028 -0.00027 -0.00070
Fe2 -0.00009 -0.00062 -0.00068
Fe3 -0.00038 0.00005 0.00081
Fe4 -0.00005 -0.00521 0.00324
Fe5 0.00003 0.00003 0.00005
Fe6 -0.00005 -0.00153 -0.00227
Se1 0.00009 -0.00045 -0.00292
Se2 0.00024 0.00252 0.00267
Se3 0.00008 0.00066 -0.00035
Se4 -0.00052 0.00614 -0.00031
Se5 -0.00017 0.00114 0.00085
Se6 -0.00016 -0.00104 -0.00098
Se7 0.00026 0.00090 -0.00031
Se8 -0.00022 0.00156 -0.00104
Se9 0.00016 -0.00109 -0.00391
Se10 0.00035 -0.00026 -0.00012
Se11 -0.00076 0.00122 -0.00235
Se12 -0.00033 0.00028 -0.00126
Se13 -0.00020 -0.00012 0.00351
Se14 0.00043 0.00098 -0.00275
Se15 0.00050 0.00037 -0.00007
Se16 0.00006 0.00037 -0.00117
Se17 0.00077 -0.00281 0.00021
Se18 0.00011 0.00254 -0.02518
Se19 -0.00018 0.00031 0.00165
Se20 -0.00016 0.00094 -0.00071
Se21 0.00047 0.00020 -0.00319
Se22 -0.00005 -0.00082 -0.00033
Se23 -0.00030 -0.00096 -0.00087
Se24 0.00008 -0.00135 -0.00020

Si1 moved by 0.01500 0.00005 0.00004
F1 -0.00006 0.00128 -0.00024
F2 0.00017 -0.00108 0.00171
Si1 -0.13983 -0.00294 -0.00528
Si2 0.00062 0.00118 -0.00014
Si3 -0.00040 0.00013 0.00162
Si4 0.00005 -0.00198 -0.00113
Si5 -0.00032 -0.00032 -0.00070
Si6 0.00027 -0.00010 0.00107
Si7 -0.00412 0.00048 0.00129
Si8 0.00020 0.00131 0.00115
Fe1 -0.00035 -0.00043 -0.00059
Fe2 -0.00010 -0.00066 -0.00088
Fe3 -0.00034 0.00002 0.00065
Fe4 -0.00003 -0.00076 -0.00009
Fe5 0.00004 0.00000 -0.00014
Fe6 0.00000 0.00003 -0.00078
Se1 0.00873 0.00174 -0.00145
Se2 0.00017 0.00145 0.00142
Se3 0.00010 0.00063 -0.00018
Se4 -0.00093 0.00093 0.00079
Se5 -0.00018 0.00120 0.00105
Se6 -0.00017 -0.00147 -0.00151
Se7 0.00070 0.00051 0.00057
Se8 -0.00018 0.00155 -0.00114
Se9 0.12454 0.00119 0.00247
Se10 0.00036 -0.00027 -0.00011
Se11 -0.00077 0.00100 -0.00220
Se12 -0.00012 -0.00098 0.00048
Se13 -0.00084 -0.00049 0.00290
Se14 0.00015 0.00154 -0.00196
Se15 0.00070 0.00045 0.00042
Se16 -0.00006 0.00035 -0.00095
Se17 0.00071 -0.00263 0.00048
Se18 -0.00006 -0.00071 -0.00088
Se19 0.00149 0.00033 0.00190
Se20 -0.00018 0.00102 -0.00073
Se21 0.00087 0.00004 -0.00081
Se22 -0.00025 -0.00094 0.00119
Se23 -0.00028 -0.00107 -0.00067
Se24 0.00968 -0.00150 0.00138

Si1 moved by -0.01500 -0.00005 -0.00004
F1 0.00011 0.00129 -0.00024
F2 -0.00004 -0.00115 0.00167
Si1 0.13959 -0.00153 -0.00398
Si2 0.00052 0.00124 -0.00004
Si3 0.00041 0.00016 0.00165
Si4 0.00006 -0.00198 -0.00112
Si5 -0.00024 -0.00037 -0.00070
Si6 0.00005 -0.00010 0.00109
Si7 0.00386 0.00055 0.00131
Si8 0.00011 0.00130 0.00113
Fe1 -0.00034 -0.00043 -0.00059
Fe2 -0.00010 -0.00066 -0.00088
Fe3 -0.00034 0.00002 0.00065
Fe4 0.00001 -0.00079 -0.00012
Fe5 0.00005 0.00001 -0.00014
Fe6 0.00002 0.00004 -0.00077
Se1 -0.00856 0.00139 -0.00152
Se2 0.00019 0.00145 0.00142
Se3 0.00008 0.00063 -0.00018
Se4 0.00016 0.00097 0.00094
Se5 -0.00018 0.00119 0.00105
Se6 -0.00019 -0.00147 -0.00152
Se7 -0.00013 0.00064 0.00050
Se8 -0.00018 0.00155 -0.00114
Se9 -0.12447 0.00043 0.00143
Se10 0.00036 -0.00027 -0.00011
Se11 -0.00074 0.00100 -0.00220
Se12 -0.00058 -0.00102 0.00049
Se13 0.00045 -0.00049 0.00290
Se14 0.00068 0.00135 -0.00192
Se15 0.00070 0.00045 0.00042
Se16 0.00018 0.00036 -0.00098
Se17 0.00075 -0.00263 0.00047
Se18 0.00008 -0.00070 -0.00088
Se19 -0.00185 0.00033 0.00190
Se20 -0.00017 0.00101 -0.00073
Se21 -0.00015 0.00008 -0.00081
Se22 -0.00025 -0.00094 0.00119
Se23 -0.00029 -0.00107 -0.00067
Se24 -0.00959 -0.00182 0.00102

Si1 moved by 0.00011 0.01500 -0.00008
F1 0.00002 0.00198 -0.00144
F2 0.00005 -0.00166 0.00083
Si1 -0.00108 -0.22746 -0.05236
Si2 0.00056 0.00499 0.00234
Si3 -0.00002 0.00131 0.00056
Si4 0.00008 -0.00214 -0.00202
Si5 -0.00037 0.00340 0.00018
Si6 0.00016 0.00092 0.00460
Si7 -0.00015 -0.02978 0.03017
Si8 0.00015 0.00277 0.00071
Fe1 -0.00035 -0.00065 -0.00006
Fe2 -0.00012 -0.00069 -0.00102
Fe3 -0.00034 -0.00003 0.00076
Fe4 -0.00004 -0.00039 0.00201
Fe5 0.00006 -0.00027 -0.00020
Fe6 -0.00001 -0.00029 -0.00143
Se1 -0.00022 0.14113 0.00962
Se2 0.00020 0.00153 0.00150
Se3 0.00010 0.00071 0.00015
Se4 -0.00036 -0.00080 0.00020
Se5 -0.00017 0.00155 0.00150
Se6 -0.00017 -0.00138 -0.00252
Se7 0.00020 0.00006 0.00030
Se8 -0.00023 0.00161 -0.00134
Se9 0.00125 0.05366 0.06216
Se10 0.00036 -0.00020 -0.00027
Se11 -0.00076 0.00098 -0.00252
Se12 -0.00033 -0.00107 0.00263
Se13 -0.00018 -0.00101 -0.00067
Se14 0.00059 0.00362 -0.00307
Se15 0.00059 0.00030 0.00037
Se16 0.00009 -0.00046 -0.00059
Se17 0.00071 -0.00271 0.00107
Se18 0.00003 -0.00205 -0.00284
Se19 -0.00016 0.01000 -0.00357
Se20 -0.00019 0.00104 -0.00081
Se21 0.00035 -0.00175 -0.00139
Se22 -0.00012 -0.00119 0.00132
Se23 -0.00028 -0.00171 -0.00051
Se24 0.00008 0.04609 -0.04436

Si1 moved by -0.00011 -0.01500 0.00008
F1 0.00003 0.00061 0.00089
F2 0.00007 -0.00056 0.00248
Si1 0.00069 0.23945 0.05312
Si2 0.00058 -0.00248 -0.00237
Si3 0.00003 -0.00092 0.00281
Si4 0.00002 -0.00189 -0.00036
Si5 -0.00020 -0.00419 -0.00180
Si6 0.00017 -0.00112 -0.00222
Si7 -0.00011 0.03152 -0.02851
Si8 0.00016 -0.00001 0.00152
Fe1 -0.00035 -0.00024 -0.00107
Fe2 -0.00008 -0.00065 -0.00077
Fe3 -0.00034 0.00005 0.00056
Fe4 0.00001 -0.00116 -0.00218
Fe5 0.00004 0.00029 -0.00011
Fe6 0.00003 0.00034 -0.00016
Se1 0.00043 -0.14986 -0.01426
Se2 0.00016 0.00137 0.00136
Se3 0.00009 0.00057 -0.00045
Se4 -0.00040 0.00264 0.00145
Se5 -0.00019 0.00091 0.00069
Se6 -0.00020 -0.00155 -0.00066
Se7 0.00037 0.00105 0.00075
Se8 -0.00014 0.00148 -0.00094
Se9 -0.00107 -0.05704 -0.06419
Se10 0.00036 -0.00034 0.00003
Se11 -0.00075 0.00101 -0.00183
Se12 -0.00038 -0.00110 -0.00158
Se13 -0.00021 0.00006 0.00642
Se14 0.00025 -0.00067 -0.00086
Se15 0.00080 0.00058 0.00048
Se16 0.00003 0.00114 -0.00130
Se17 0.00075 -0.00255 -0.00008
Se18 0.00000 0.00060 0.00100
Se19 -0.00021 -0.00947 0.00761
Se20 -0.00016 0.00100 -0.00066
Se21 0.00037 0.00191 -0.00016
Se22 -0.00036 -0.00069 0.00108
Se23 -0.00029 -0.00054 -0.00080
Se24 -0.00001 -0.04954 0.04506

Si1 moved by 0.00006 0.00337 0.01462
F1 0.00001 0.00395 -0.00406
F2 0.00010 -0.00286 -0.00194
Si1 -0.00037 -0.10787 -0.30609
Si2 0.00052 0.00760 0.00760
Si3 -0.00002 -0.00078 -0.00194
Si4 0.00015 -0.00284 -0.00162
Si5 -0.00025 0.00120 -0.00219
Si6 0.00017 0.00197 0.01207
Si7 -0.00024 0.02222 0.01244
Si8 0.00014 0.00230 0.00172
Fe1 -0.00044 -0.00157 0.00134
Fe2 -0.00010 -0.00067 -0.00065
Fe3 -0.00033 -0.00018 0.00099
Fe4 -0.00005 -0.00026 0.00366
Fe5 0.00010 0.00029 0.00038
Fe6 -0.00005 -0.00056 -0.00224
Se1 -0.00008 0.04727 0.02830
Se2 0.00023 0.00170 0.00182
Se3 0.00014 0.00078 -0.00016
Se4 -0.00026 -0.00172 -0.00093
Se5 -0.00018 0.00187 0.00127
Se6 -0.00012 -0.00119 -0.00673
Se7 0.00026 0.00147 0.00192
Se8 -0.00031 0.00157 -0.00177
Se9 0.00034 0.07585 0.14798
Se10 0.00037 0.00011 -0.00088
Se11 -0.00073 0.00148 -0.00236
Se12 -0.00034 -0.00246 0.00437
Se13 -0.00018 -0.00451 -0.00048
Se14 0.00030 0.00287 -0.00256
Se15 0.00043 -0.00018 0.00035
Se16 0.00007 0.00009 -0.00073
Se17 0.00063 -0.00302 0.00019
Se18 0.00006 -0.00302 -0.00486
Se19 -0.00017 -0.00337 0.00297
Se20 -0.00019 0.00083 -0.00080
Se21 0.00039 -0.00132 -0.00016
Se22 0.00010 -0.00176 0.00180
Se23 -0.00030 -0.00156 -0.00070
Se24 0.00018 -0.03369 0.11269

Si1 moved by -0.00006 -0.00337 -0.01462
F1 0.00004 -0.00137 0.00356
F2 0.00002 0.00065 0.00537
Si1 0.00001 0.10293 0.30836
Si2 0.00062 -0.00515 -0.00784
Si3 0.00002 0.00126 0.00534
Si4 -0.00005 -0.00114 -0.00069
Si5 -0.00032 -0.00190 0.00063
Si6 0.00015 -0.00216 -0.00980
Si7 -0.00002 -0.02229 -0.01016
Si8 0.00017 0.00039 0.00053
Fe1 -0.00026 0.00070 -0.00249
Fe2 -0.00010 -0.00066 -0.00113
Fe3 -0.00035 0.00021 0.00032
Fe4 0.00002 -0.00129 -0.00386
Fe5 -0.00001 -0.00029 -0.00068
Fe6 0.00006 0.00064 0.00069
Se1 0.00025 -0.04552 -0.03134
Se2 0.00013 0.00119 0.00100
Se3 0.00004 0.00049 -0.00017
Se4 -0.00051 0.00358 0.00263
Se5 -0.00018 0.00055 0.00087
Se6 -0.00025 -0.00174 0.00364
Se7 0.00031 -0.00038 -0.00089
Se8 -0.00006 0.00151 -0.00048
Se9 -0.00016 -0.07515 -0.14765
Se10 0.00036 -0.00065 0.00065
Se11 -0.00078 0.00050 -0.00202
Se12 -0.00036 0.00032 -0.00338
Se13 -0.00020 0.00359 0.00617
Se14 0.00053 -0.00009 -0.00125
Se15 0.00095 0.00108 0.00049
Se16 0.00006 0.00059 -0.00118
Se17 0.00084 -0.00224 0.00079
Se18 -0.00003 0.00161 0.00310
Se19 -0.00019 0.00421 0.00080
Se20 -0.00016 0.00121 -0.00066
Se21 0.00033 0.00147 -0.00143
Se22 -0.00058 -0.00011 0.00056
Se23 -0.00027 -0.00064 -0.00063
Se24 -0.00009 0.03412 -0.11776

Si2 moved by 0.01500 0.00005 0.00004
F1 0.00004 0.00129 -0.00025
F2 0.01581 -0.00249 0.00449
Si1 -0.00009 -0.00023 -0.00105
Si2 -0.15214 0.00537 -0.00315
Si3 0.00001 0.00014 0.00165
Si4 0.00003 -0.00195 -0.00110
Si5 -0.00029 -0.00035 -0.00068
Si6 0.00011 -0.00010 0.00109
Si7 -0.00013 0.00050 0.00128
Si8 0.00018 0.00128 0.00112
Fe1 -0.00028 -0.00041 -0.00057
Fe2 -0.00011 -0.00066 -0.00089
Fe3 -0.00039 0.00006 0.00067
Fe4 -0.00077 -0.00077 -0.00001
Fe5 0.00003 0.00001 -0.00014
Fe6 -0.00027 -0.00004 -0.00081
Se1 0.00007 0.00114 -0.00160
Se2 -0.00003 0.00145 0.00144
Se3 0.00008 0.00062 -0.00018
Se4 0.12185 -0.00136 0.00142
Se5 -0.00015 0.00118 0.00104
Se6 -0.00062 -0.00154 -0.00147
Se7 0.00029 0.00058 0.00053
Se8 -0.00017 0.00155 -0.00113
Se9 -0.00029 -0.00092 -0.00115
Se10 0.00033 -0.00028 -0.00013
Se11 -0.00077 0.00097 -0.00220
Se12 -0.00035 -0.00100 0.00048
Se13 -0.00011 -0.00046 0.00290
Se14 0.00042 0.00145 -0.00194
Se15 0.00070 0.00047 0.00054
Se16 0.00007 0.00036 -0.00096
Se17 0.00076 -0.00262 0.00049
Se18 0.01575 -0.00125 -0.00129
Se19 -0.00019 0.00033 0.00190
Se20 -0.00017 0.00101 -0.00075
Se21 0.00037 0.00007 -0.00082
Se22 0.00071 -0.00081 0.00110
Se23 -0.00028 -0.00106 -0.00067
Se24 0.00001 -0.00154 0.00077

Si2 moved by -0.01500 -0.00005 -0.00004
F1 0.00001 0.00128 -0.00022
F2 -0.01567 -0.00158 0.00257
Si1 -0.00018 -0.00025 -0.00102
Si2 0.15325 0.00645 -0.00067
Si3 -0.00001 0.00014 0.00164
Si4 0.00008 -0.00200 -0.00114
Si5 -0.00027 -0.00034 -0.00068
Si6 0.00022 -0.00011 0.00104
Si7 -0.00013 0.00050 0.00129
Si8 0.00013 0.00132 0.00116
Fe1 -0.00042 -0.00045 -0.00061
Fe2 -0.00009 -0.00066 -0.00088
Fe3 -0.00030 -0.00002 0.00064
Fe4 0.00074 -0.00073 -0.00004
Fe5 0.00007 -0.00001 -0.00015
Fe6 0.00029 0.00010 -0.00077
Se1 0.00010 0.00114 -0.00161
Se2 0.00039 0.00142 0.00139
Se3 0.00011 0.00064 -0.00018
Se4 -0.12262 -0.00346 0.00093
Se5 -0.00021 0.00120 0.00106
Se6 0.00026 -0.00141 -0.00155
Se7 0.00028 0.00058 0.00053
Se8 -0.00019 0.00155 -0.00114
Se9 0.00040 -0.00083 -0.00102
Se10 0.00039 -0.00026 -0.00009
Se11 -0.00074 0.00102 -0.00220
Se12 -0.00036 -0.00101 0.00047
Se13 -0.00028 -0.00050 0.00291
Se14 0.00041 0.00145 -0.00196
Se15 0.00070 0.00042 0.00030
Se16 0.00006 0.00035 -0.00096
Se17 0.00070 -0.00264 0.00047
Se18 -0.01572 -0.00101 -0.00130
Se19 -0.00018 0.00033 0.00190
Se20 -0.00018 0.00102 -0.00071
Se21 0.00035 0.00005 -0.00082
Se22 -0.00121 -0.00107 0.00129
Se23 -0.00028 -0.00108 -0.00067
Se24 0.00007 -0.00153 0.00079

Si2 moved by 0.00011 0.01500 -0.00008
F1 0.00005 -0.00112 -0.00013
F2 -0.00019 0.11144 -0.17203
Si1 -0.00019 0.00349 0.00456
Si2 -0.00009 -0.37853 0.11668
Si3 0.00001 0.00018 0.00136
Si4 -0.00003 -0.00065 -0.00020
Si5 -0.00029 -0.00136 -0.00337
Si6 0.00013 0.00241 0.00013
Si7 -0.00013 0.00066 0.00100
Si8 0.00015 -0.00033 0.00052
Fe1 -0.00035 0.00020 -0.00230
Fe2 -0.00009 -0.00058 -0.00113
Fe3 -0.00030 0.00011 0.00019
Fe4 0.00005 -0.02545 -0.00809
Fe5 0.00000 -0.00061 -0.00100
Fe6 0.00000 -0.00411 -0.00334
Se1 0.00008 -0.00097 -0.00305
Se2 0.00021 0.00739 0.00764
Se3 0.00006 0.00041 -0.00032
Se4 0.00077 0.17404 -0.00270
Se5 -0.00021 0.00016 0.00058
Se6 -0.00017 -0.00250 0.00052
Se7 0.00029 0.00062 0.00084
Se8 -0.00010 0.00218 -0.00002
Se9 0.00013 -0.00174 -0.00015
Se10 0.00027 -0.00039 0.00036
Se11 -0.00076 0.00042 -0.00196
Se12 -0.00035 -0.00054 0.00113
Se13 -0.00020 -0.00078 0.00351
Se14 0.00036 0.00122 -0.00167
Se15 0.00108 0.00195 0.00117
Se16 0.00007 0.00078 -0.00084
Se17 0.00079 -0.00209 0.00079
Se18 -0.00052 0.11316 0.06495
Se19 -0.00018 0.00013 0.00160
Se20 -0.00013 0.00123 -0.00064
Se21 0.00040 0.00141 0.00021
Se22 -0.00044 0.00050 -0.00196
Se23 -0.00026 -0.00021 -0.00058
Se24 0.00006 -0.00215 -0.00228

Si2 moved by -0.00011 -0.01500 0.00008
F1 0.00000 0.00363 -0.00034
F2 0.00027 -0.11432 0.17010
Si1 -0.00008 -0.00402 -0.00670
Si2 0.00147 0.38186 -0.11658
Si3 -0.00001 0.00010 0.00194
Si4 0.00013 -0.00331 -0.00206
Si5 -0.00028 0.00061 0.00193
Si6 0.00019 -0.00255 0.00202
Si7 -0.00013 0.00034 0.00157
Si8 0.00016 0.00296 0.00176
Fe1 -0.00034 -0.00107 0.00116
Fe2 -0.00011 -0.00075 -0.00063
Fe3 -0.00039 -0.00008 0.00112
Fe4 -0.00007 0.02365 0.00788
Fe5 0.00009 0.00061 0.00071
Fe6 0.00002 0.00418 0.00184
Se1 0.00009 0.00328 -0.00014
Se2 0.00016 -0.00439 -0.00500
Se3 0.00012 0.00086 -0.00004
Se4 -0.00170 -0.17589 0.00531
Se5 -0.00015 0.00223 0.00152
Se6 -0.00019 -0.00042 -0.00358
Se7 0.00029 0.00054 0.00022
Se8 -0.00027 0.00089 -0.00219
Se9 -0.00003 0.00004 -0.00192
Se10 0.00046 -0.00015 -0.00059
Se11 -0.00075 0.00157 -0.00243
Se12 -0.00036 -0.00147 -0.00016
Se13 -0.00019 -0.00019 0.00229
Se14 0.00047 0.00169 -0.00222
Se15 0.00028 -0.00104 -0.00034
Se16 0.00005 -0.00008 -0.00108
Se17 0.00068 -0.00317 0.00017
Se18 0.00051 -0.11096 -0.06244
Se19 -0.00019 0.00053 0.00220
Se20 -0.00022 0.00079 -0.00082
Se21 0.00032 -0.00127 -0.00181
Se22 -0.00001 -0.00237 0.00422
Se23 -0.00031 -0.00194 -0.00076
Se24 0.00002 -0.00091 0.00386

Si2 moved by 0.00006 0.00337 0.01462
F1 0.00000 0.00010 0.00077
F2 0.00044 -0.12920 0.32155
Si1 -0.00022 0.00290 0.00731
Si2 -0.00019 0.01608 -0.45275
Si3 0.00002 -0.00224 0.00235
Si4 0.00001 -0.00108 0.00021
Si5 -0.00028 0.00132 0.00944
Si6 0.00013 -0.00022 -0.00096
Si7 -0.00014 0.00006 0.00147
Si8 0.00014 -0.00018 0.00102
Fe1 -0.00026 0.00042 -0.00225
Fe2 -0.00007 -0.00056 -0.00082
Fe3 -0.00037 -0.00003 0.00012
Fe4 -0.00016 -0.01270 0.01541
Fe5 0.00002 -0.00037 -0.00055
Fe6 0.00001 -0.00382 -0.00462
Se1 0.00009 -0.00217 -0.00406
Se2 0.00030 0.00466 0.00791
Se3 0.00008 0.00048 -0.00057
Se4 0.00021 0.02336 0.02694
Se5 -0.00021 0.00023 0.00028
Se6 -0.00022 -0.00271 0.00098
Se7 0.00029 0.00097 -0.00052
Se8 -0.00017 0.00211 -0.00064
Se9 0.00018 0.00131 -0.00285
Se10 0.00027 -0.00023 0.00038
Se11 -0.00076 0.00078 -0.00224
Se12 -0.00033 0.00086 -0.00275
Se13 -0.00021 0.00008 0.00395
Se14 0.00046 0.00029 -0.00204
Se15 0.00091 0.00130 0.00062
Se16 0.00008 0.00076 -0.00107
Se17 0.00076 -0.00234 0.00046
Se18 -0.00032 0.10213 0.08421
Se19 -0.00018 0.00026 0.00139
Se20 -0.00013 0.00113 -0.00054
Se21 0.00039 -0.00139 -0.00448
Se22 -0.00037 -0.00080 -0.00019
Se23 -0.00028 -0.00013 -0.00086
Se24 0.00012 -0.00143 -0.00205

Si2 moved by -0.00006 -0.00337 -0.01462
F1 0.00005 0.00240 -0.00121
F2 -0.00034 0.14100 -0.33993
Si1 -0.00004 -0.00346 -0.00961
Si2 0.00141 -0.03580 0.46901
Si3 -0.00001 0.00260 0.00094
Si4 0.00009 -0.00294 -0.00249
Si5 -0.00029 -0.00202 -0.01092
Si6 0.00019 0.00008 0.00303
Si7 -0.00012 0.00098 0.00114
Si8 0.00018 0.00286 0.00131
Fe1 -0.00043 -0.00128 0.00110
Fe2 -0.00013 -0.00076 -0.00092
Fe3 -0.00032 0.00009 0.00121
Fe4 0.00013 0.01100 -0.01518
Fe5 0.00008 0.00039 0.00030
Fe6 0.00001 0.00392 0.00315
Se1 0.00008 0.00452 0.00090
Se2 0.00007 -0.00172 -0.00525
Se3 0.00010 0.00080 0.00022
Se4 -0.00098 -0.01974 -0.02521
Se5 -0.00014 0.00218 0.00184
Se6 -0.00014 -0.00023 -0.00400
Se7 0.00028 0.00018 0.00159
Se8 -0.00021 0.00094 -0.00159
Se9 -0.00008 -0.00300 0.00082
Se10 0.00046 -0.00032 -0.00063
Se11 -0.00076 0.00124 -0.00217
Se12 -0.00038 -0.00293 0.00375
Se13 -0.00018 -0.00106 0.00187
Se14 0.00037 0.00260 -0.00179
Se15 0.00046 -0.00036 0.00021
Se16 0.00004 -0.00008 -0.00086
Se17 0.00072 -0.00296 0.00047
Se18 0.00031 -0.09709 -0.08107
Se19 -0.00019 0.00039 0.00241
Se20 -0.00023 0.00087 -0.00093
Se21 0.00033 0.00151 0.00289
Se22 -0.00009 -0.00110 0.00243
Se23 -0.00029 -0.00205 -0.00050
Se24 -0.00004 -0.00165 0.00367

Si3 moved by 0.01500 0.00005 0.00004
F1 0.00003 0.00128 -0.00023
F2 0.00022 -0.00112 0.00180
Si1 -0.00054 -0.00026 -0.00106
Si2 0.00058 0.00122 -0.00011
Si3 -0.13863 0.00140 0.00452
Si4 0.00011 -0.00200 -0.00113
Si5 -0.00428 -0.00038 -0.00068
Si6 0.00015 -0.00010 0.00106
Si7 -0.00015 0.00052 0.00129
Si8 0.00019 0.00134 0.00112
Fe1 -0.00035 -0.00043 -0.00059
Fe2 -0.00011 -0.00068 -0.00090
Fe3 -0.00035 0.00002 0.00065
Fe4 -0.00001 -0.00077 -0.00011
Fe5 0.00005 0.00000 -0.00016
Fe6 0.00001 0.00004 -0.00077
Se1 0.00032 0.00116 -0.00161
Se2 0.00018 0.00144 0.00141
Se3 -0.00017 0.00062 -0.00013
Se4 -0.00038 0.00094 0.00085
Se5 -0.00022 0.00120 0.00106
Se6 -0.00018 -0.00147 -0.00151
Se7 0.12315 -0.00082 -0.00222
Se8 -0.00018 0.00155 -0.00114
Se9 0.00044 -0.00093 -0.00104
Se10 0.00036 -0.00027 -0.00011
Se11 -0.00080 0.00097 -0.00219
Se12 0.00826 -0.00111 0.00047
Se13 -0.00015 -0.00049 0.00290
Se14 0.00942 0.00171 -0.00211
Se15 0.00070 0.00045 0.00042
Se16 -0.00001 0.00037 -0.00093
Se17 0.00073 -0.00264 0.00048
Se18 0.00001 -0.00070 -0.00087
Se19 0.00027 0.00031 0.00190
Se20 -0.00016 0.00102 -0.00073
Se21 0.00197 0.00006 -0.00081
Se22 -0.00024 -0.00093 0.00118
Se23 0.00000 -0.00109 -0.00078
Se24 -0.00026 -0.00143 0.00076

Si3 moved by -0.01500 -0.00005 -0.00004
F1 0.00003 0.00128 -0.00024
F2 -0.00010 -0.00110 0.00163
Si1 0.00027 -0.00022 -0.00100
Si2 0.00056 0.00121 -0.00012
Si3 0.13861 0.00284 0.00590
Si4 -0.00001 -0.00196 -0.00113
Si5 0.00371 -0.00036 -0.00074
Si6 0.00018 -0.00010 0.00106
Si7 -0.00011 0.00047 0.00129
Si8 0.00013 0.00127 0.00116
Fe1 -0.00035 -0.00043 -0.00059
Fe2 -0.00009 -0.00065 -0.00087
Fe3 -0.00034 0.00002 0.00065
Fe4 -0.00001 -0.00078 -0.00011
Fe5 0.00005 0.00001 -0.00013
Fe6 0.00001 0.00003 -0.00078
Se1 -0.00016 0.00112 -0.00160
Se2 0.00018 0.00145 0.00142
Se3 0.00035 0.00066 -0.00023
Se4 -0.00038 0.00095 0.00086
Se5 -0.00014 0.00119 0.00106
Se6 -0.00019 -0.00147 -0.00151
Se7 -0.12255 -0.00134 -0.00278
Se8 -0.00018 0.00155 -0.00114
Se9 -0.00034 -0.00081 -0.00111
Se10 0.00036 -0.00027 -0.00011
Se11 -0.00071 0.00101 -0.00221
Se12 -0.00897 -0.00175 0.00027
Se13 -0.00024 -0.00049 0.00290
Se14 -0.00860 0.00143 -0.00261
Se15 0.00070 0.00045 0.00042
Se16 0.00013 0.00032 -0.00099
Se17 0.00074 -0.00262 0.00048
Se18 0.00002 -0.00070 -0.00088
Se19 -0.00064 0.00035 0.00189
Se20 -0.00019 0.00101 -0.00073
Se21 -0.00125 0.00007 -0.00083
Se22 -0.00025 -0.00094 0.00120
Se23 -0.00056 -0.00106 -0.00055
Se24 0.00034 -0.00163 0.00079

Si3 moved by 0.00011 0.01500 -0.00008
F1 0.00003 0.00092 -0.00018
F2 0.00011 -0.00146 0.00362
Si1 -0.00015 0.00082 -0.00237
Si2 0.00057 0.00123 -0.00249
Si3 -0.00085 -0.23617 -0.05352
Si4 0.00003 -0.00121 0.00145
Si5 -0.00029 -0.02907 0.02765
Si6 0.00016 0.00031 0.00030
Si7 -0.00023 0.00456 0.00283
Si8 0.00012 0.00041 0.00131
Fe1 -0.00035 -0.00031 -0.00066
Fe2 0.00000 -0.00100 -0.00024
Fe3 -0.00035 0.00003 0.00063
Fe4 0.00000 -0.00075 -0.00044
Fe5 0.00005 0.00023 0.00028
Fe6 0.00002 0.00017 -0.00045
Se1 0.00010 0.00109 0.00027
Se2 0.00017 0.00142 0.00123
Se3 0.00017 -0.00058 -0.00135
Se4 -0.00038 0.00107 0.00127
Se5 -0.00024 0.00010 -0.00020
Se6 -0.00020 -0.00160 -0.00114
Se7 0.00123 0.05788 0.06305
Se8 -0.00017 0.00140 -0.00111
Se9 -0.00003 -0.00128 -0.00124
Se10 0.00036 -0.00025 -0.00016
Se11 -0.00071 0.00181 -0.00292
Se12 -0.00049 0.14808 0.01339
Se13 -0.00020 -0.00047 0.00337
Se14 0.00038 0.04691 -0.04406
Se15 0.00073 0.00047 0.00033
Se16 0.00007 0.00094 -0.00148
Se17 0.00070 -0.00297 -0.00004
Se18 0.00001 -0.00048 -0.00019
Se19 -0.00019 -0.00148 0.00113
Se20 -0.00016 0.00096 -0.00064
Se21 0.00036 0.00893 -0.00687
Se22 -0.00030 -0.00097 0.00109
Se23 -0.00033 -0.00012 -0.00110
Se24 0.00023 0.00039 -0.00033

Si3 moved by -0.00011 -0.01500 0.00008
F1 0.00002 0.00159 -0.00036
F2 0.00001 -0.00069 -0.00033
Si1 -0.00011 -0.00141 0.00021
Si2 0.00057 0.00118 0.00249
Si3 0.00095 0.22403 0.05406
Si4 0.00007 -0.00274 -0.00385
Si5 -0.00027 0.02758 -0.02826
Si6 0.00016 -0.00041 0.00204
Si7 -0.00003 -0.00354 -0.00011
Si8 0.00019 0.00229 0.00094
Fe1 -0.00035 -0.00057 -0.00048
Fe2 -0.00020 -0.00034 -0.00155
Fe3 -0.00034 0.00000 0.00068
Fe4 -0.00002 -0.00081 0.00028
Fe5 0.00004 -0.00023 -0.00058
Fe6 0.00000 -0.00012 -0.00114
Se1 0.00006 0.00139 -0.00352
Se2 0.00019 0.00148 0.00162
Se3 0.00002 0.00180 0.00107
Se4 -0.00038 0.00080 0.00040
Se5 -0.00012 0.00234 0.00240
Se6 -0.00017 -0.00134 -0.00199
Se7 -0.00074 -0.05507 -0.06207
Se8 -0.00020 0.00170 -0.00117
Se9 0.00013 -0.00043 -0.00089
Se10 0.00037 -0.00029 -0.00007
Se11 -0.00080 0.00016 -0.00145
Se12 -0.00024 -0.13913 -0.01102
Se13 -0.00019 -0.00053 0.00235
Se14 0.00045 -0.04364 0.04097
Se15 0.00066 0.00041 0.00051
Se16 0.00005 -0.00026 -0.00041
Se17 0.00077 -0.00230 0.00103
Se18 0.00002 -0.00095 -0.00164
Se19 -0.00017 0.00211 0.00261
Se20 -0.00019 0.00107 -0.00082
Se21 0.00036 -0.00867 0.00501
Se22 -0.00019 -0.00091 0.00131
Se23 -0.00023 -0.00210 -0.00020
Se24 -0.00016 -0.00348 0.00192

Si3 moved by 0.00006 0.00337 0.01462
F1 0.00002 0.00135 -0.00026
F2 0.00006 -0.00111 0.00134
Si1 -0.00014 -0.00118 -0.00475
Si2 0.00057 0.00094 0.00013
Si3 -0.00019 -0.10332 -0.30569
Si4 0.00010 -0.00224 0.00561
Si5 -0.00035 0.02130 0.01047
Si6 0.00016 -0.00013 0.00124
Si7 -0.00011 0.00290 0.00152
Si8 0.00006 -0.00192 0.00279
Fe1 -0.00037 -0.00035 -0.00046
Fe2 -0.00003 -0.00030 0.00071
Fe3 -0.00035 0.00014 0.00073
Fe4 0.00000 -0.00073 0.00002
Fe5 0.00006 0.00063 0.00121
Fe6 0.00002 0.00018 -0.00037
Se1 0.00008 -0.00062 0.00154
Se2 0.00017 0.00144 0.00107
Se3 0.00008 -0.00082 -0.00173
Se4 -0.00038 0.00101 0.00083
Se5 -0.00027 -0.00131 -0.00311
Se6 -0.00020 -0.00150 -0.00160
Se7 0.00030 0.07406 0.14660
Se8 -0.00017 0.00124 -0.00122
Se9 0.00003 -0.00006 0.00032
Se10 0.00036 -0.00015 -0.00043
Se11 -0.00069 0.00302 -0.00387
Se12 -0.00041 0.04504 0.03023
Se13 -0.00019 -0.00057 0.00280
Se14 0.00064 -0.03212 0.11572
Se15 0.00073 0.00033 0.00018
Se16 0.00015 0.00168 -0.00258
Se17 0.00068 -0.00301 -0.00078
Se18 0.00001 -0.00057 -0.00075
Se19 -0.00015 -0.00100 0.00207
Se20 -0.00014 0.00069 -0.00044
Se21 0.00037 -0.00324 0.00033
Se22 -0.00030 -0.00115 0.00104
Se23 -0.00018 0.00192 -0.00030
Se24 -0.00005 -0.00045 -0.00018

Si3 moved by -0.00006 -0.00337 -0.01462
F1 0.00003 0.00121 -0.00023
F2 0.00006 -0.00109 0.00204
Si1 -0.00012 0.00055 0.00260
Si2 0.00057 0.00148 -0.00029
Si3 0.00026 0.10801 0.30489
Si4 0.00000 -0.00169 -0.00790
Si5 -0.00021 -0.02107 -0.01171
Si6 0.00016 -0.00005 0.00095
Si7 -0.00016 -0.00194 0.00113
Si8 0.00025 0.00450 -0.00051
Fe1 -0.00033 -0.00050 -0.00071
Fe2 -0.00018 -0.00102 -0.00248
Fe3 -0.00033 -0.00010 0.00058
Fe4 -0.00002 -0.00082 -0.00021
Fe5 0.00004 -0.00061 -0.00150
Fe6 0.00000 -0.00011 -0.00118
Se1 0.00009 0.00299 -0.00475
Se2 0.00019 0.00145 0.00175
Se3 0.00010 0.00203 0.00146
Se4 -0.00038 0.00088 0.00087
Se5 -0.00009 0.00369 0.00523
Se6 -0.00017 -0.00144 -0.00146
Se7 0.00020 -0.07533 -0.14813
Se8 -0.00019 0.00185 -0.00106
Se9 0.00007 -0.00164 -0.00243
Se10 0.00037 -0.00038 0.00020
Se11 -0.00082 -0.00105 -0.00053
Se12 -0.00030 -0.04652 -0.02944
Se13 -0.00020 -0.00041 0.00298
Se14 0.00019 0.03168 -0.11303
Se15 0.00066 0.00056 0.00066
Se16 -0.00003 -0.00096 0.00067
Se17 0.00079 -0.00225 0.00175
Se18 0.00001 -0.00084 -0.00102
Se19 -0.00021 0.00165 0.00171
Se20 -0.00021 0.00134 -0.00101
Se21 0.00035 0.00322 -0.00190
Se22 -0.00019 -0.00072 0.00134
Se23 -0.00038 -0.00404 -0.00099
Se24 0.00012 -0.00247 0.00165

Si4 moved by 0.01500 0.00005 0.00004
F1 0.00002 0.00118 -0.00031
F2 0.00006 -0.00107 0.00171
Si1 -0.00014 -0.00021 -0.00096
Si2 0.00055 0.00114 -0.00012
Si3 0.00006 0.00013 0.00171
Si4 -0.13717 0.00074 -0.00620
Si5 -0.00025 -0.00034 -0.00062
Si6 0.00019 0.00021 0.00144
Si7 -0.00008 0.00052 0.00132
Si8 -0.00128 0.00130 0.00152
Fe1 -0.00021 -0.00046 -0.00042
Fe2 0.00039 -0.00059 -0.00130
Fe3 -0.00031 -0.00018 0.00027
Fe4 0.00013 -0.00100 -0.00049
Fe5 -0.00072 -0.00009 0.00059
Fe6 0.00032 0.00040 -0.00133
Se1 0.00007 0.00113 -0.00162
Se2 -0.00011 0.00152 0.00179
Se3 0.11707 -0.00078 0.00319
Se4 -0.00042 0.00092 0.00093
Se5 0.01114 0.00159 0.00290
Se6 -0.00020 -0.00127 -0.00204
Se7 -0.00011 0.00053 0.00053
Se8 -0.00021 0.00128 -0.00161
Se9 0.00005 -0.00089 -0.00111
Se10 0.00043 -0.00034 -0.00013
Se11 0.01099 0.00038 -0.00313
Se12 -0.00042 -0.00100 0.00046
Se13 -0.00020 -0.00054 0.00280
Se14 0.00038 0.00144 -0.00198
Se15 0.00047 0.00044 0.00079
Se16 0.00158 0.00048 -0.00091
Se17 -0.00221 -0.00328 0.00061
Se18 0.00006 -0.00059 -0.00084
Se19 -0.00037 0.00034 0.00190
Se20 0.00123 0.00107 -0.00047
Se21 0.00037 0.00007 -0.00085
Se22 -0.00075 -0.00144 0.00204
Se23 -0.00043 -0.00119 -0.00078
Se24 0.00003 -0.00155 0.00073

Si4 moved by -0.01500 -0.00005 -0.00004
F1 0.00003 0.00139 -0.00016
F2 0.00006 -0.00115 0.00170
Si1 -0.00013 -0.00027 -0.00114
Si2 0.00060 0.00128 -0.00009
Si3 -0.00005 0.00015 0.00157
Si4 0.13684 -0.00081 -0.00254
Si5 -0.00031 -0.00037 -0.00078
Si6 0.00013 -0.00043 0.00066
Si7 -0.00018 0.00049 0.00125
Si8 0.00176 0.00127 0.00070
Fe1 -0.00049 -0.00039 -0.00075
Fe2 -0.00064 -0.00085 -0.00053
Fe3 -0.00043 0.00025 0.00110
Fe4 -0.00019 -0.00054 0.00031
Fe5 0.00068 0.00016 -0.00084
Fe6 -0.00037 -0.00035 -0.00016
Se1 0.00010 0.00116 -0.00157
Se2 0.00055 0.00137 0.00099
Se3 -0.11712 -0.00113 0.00211
Se4 -0.00034 0.00097 0.00077
Se5 -0.01130 0.00119 0.00009
Se6 -0.00016 -0.00169 -0.00095
Se7 0.00068 0.00062 0.00055
Se8 -0.00016 0.00184 -0.00066
Se9 0.00005 -0.00086 -0.00104
Se10 0.00037 -0.00020 -0.00012
Se11 -0.01279 0.00045 -0.00125
Se12 -0.00029 -0.00101 0.00051
Se13 -0.00019 -0.00043 0.00302
Se14 0.00045 0.00147 -0.00191
Se15 0.00096 0.00045 0.00001
Se16 -0.00148 0.00022 -0.00102
Se17 0.00433 -0.00194 0.00038
Se18 -0.00004 -0.00082 -0.00091
Se19 0.00002 0.00032 0.00188
Se20 -0.00162 0.00095 -0.00097
Se21 0.00035 0.00006 -0.00078
Se22 0.00042 -0.00037 0.00028
Se23 -0.00013 -0.00091 -0.00055
Se24 0.00005 -0.00152 0.00083

Si4 moved by 0.00011 0.01500 -0.00008
F1 0.00003 0.00153 0.00032
F2 0.00006 -0.00133 0.00196
Si1 -0.00013 -0.00033 -0.00184
Si2 0.00058 0.00245 0.00047
Si3 -0.00002 0.00083 0.00104
Si4 0.00056 -0.25242 0.02705
Si5 -0.00028 -0.00013 -0.00150
Si6 0.00013 -0.00100 -0.00069
Si7 -0.00010 0.00185 0.00248
Si8 0.00033 0.00559 0.00046
Fe1 -0.00013 -0.00069 -0.00099
Fe2 0.00015 0.01589 0.00883
Fe3 -0.00035 -0.00097 -0.00114
Fe4 -0.00004 -0.00106 -0.00096
Fe5 0.00015 0.00723 -0.01083
Fe6 -0.00011 -0.00023 -0.00420
Se1 0.00007 0.00113 -0.00273
Se2 0.00024 0.00139 0.00396
Se3 0.00113 0.04883 -0.06538
Se4 -0.00036 0.00091 0.00096
Se5 -0.00078 0.02493 0.03382
Se6 0.00007 -0.00069 -0.00075
Se7 0.00036 0.00066 0.00085
Se8 -0.00050 -0.00105 0.00183
Se9 0.00004 -0.00087 -0.00097
Se10 0.00011 -0.00257 0.00094
Se11 -0.00247 0.15145 0.00576
Se12 -0.00036 -0.00141 0.00041
Se13 -0.00021 -0.00027 0.00358
Se14 0.00042 0.00137 -0.00189
Se15 0.00014 0.00222 0.00224
Se16 -0.00021 -0.00242 -0.00095
Se17 0.00033 -0.00141 -0.00092
Se18 0.00001 -0.00146 -0.00187
Se19 -0.00025 -0.00079 0.00266
Se20 0.00019 0.00424 -0.00312
Se21 0.00036 -0.00003 -0.00037
Se22 0.00059 -0.00113 0.00296
Se23 0.00021 0.00169 -0.00256
Se24 0.00002 -0.00190 0.00104

Si4 moved by -0.00011 -0.01500 0.00008
F1 0.00002 0.00101 -0.00085
F2 0.00006 -0.00087 0.00144
Si1 -0.00013 -0.00010 -0.00019
Si2 0.00055 -0.00016 -0.00079
Si3 0.00002 -0.00063 0.00206
Si4 -0.00034 0.23761 -0.02760
Si5 -0.00029 -0.00053 0.00018
Si6 0.00020 0.00087 0.00297
Si7 -0.00016 -0.00093 -0.00014
Si8 -0.00003 -0.00458 0.00046
Fe1 -0.00059 -0.00003 0.00004
Fe2 -0.00039 -0.01759 -0.01072
Fe3 -0.00038 0.00123 0.00266
Fe4 0.00003 -0.00038 0.00090
Fe5 -0.00007 -0.00665 0.00999
Fe6 0.00012 0.00048 0.00305
Se1 0.00010 0.00112 -0.00039
Se2 0.00012 0.00146 -0.00143
Se3 -0.00108 -0.04684 0.06520
Se4 -0.00041 0.00098 0.00075
Se5 0.00047 -0.02298 -0.03336
Se6 -0.00045 -0.00233 -0.00236
Se7 0.00021 0.00051 0.00030
Se8 0.00019 0.00396 -0.00391
Se9 0.00005 -0.00089 -0.00118
Se10 0.00062 0.00226 -0.00156
Se11 0.00088 -0.13932 -0.00980
Se12 -0.00035 -0.00054 0.00054
Se13 -0.00017 -0.00072 0.00216
Se14 0.00040 0.00150 -0.00197
Se15 0.00125 -0.00154 -0.00162
Se16 0.00036 0.00346 -0.00063
Se17 0.00119 -0.00350 0.00291
Se18 0.00000 0.00013 0.00027
Se19 -0.00011 0.00145 0.00115
Se20 -0.00050 -0.00212 0.00182
Se21 0.00036 0.00016 -0.00126
Se22 -0.00106 -0.00068 -0.00091
Se23 -0.00078 -0.00315 0.00129
Se24 0.00006 -0.00112 0.00053

Si4 moved by 0.00006 0.00337 0.01462
F1 0.00003 0.00143 0.00000
F2 0.00006 -0.00115 0.00147
Si1 -0.00013 -0.00107 -0.00149
Si2 0.00058 0.00237 0.00114
Si3 -0.00003 0.00289 0.00762
Si4 -0.00141 -0.02789 -0.24456
Si5 -0.00028 -0.00118 -0.00155
Si6 0.00014 -0.00061 0.00031
Si7 -0.00017 0.00233 0.00660
Si8 0.00025 -0.00173 0.00229
Fe1 -0.00015 -0.00102 -0.00115
Fe2 -0.00055 0.00824 -0.01226
Fe3 -0.00043 -0.00048 0.00117
Fe4 -0.00007 -0.00113 -0.00060
Fe5 -0.00030 -0.00155 -0.00600
Fe6 -0.00011 -0.00067 -0.00418
Se1 0.00011 0.00173 -0.00328
Se2 0.00031 0.00149 0.00354
Se3 0.00137 -0.04850 0.11188
Se4 -0.00035 0.00081 0.00078
Se5 0.00051 0.03954 0.12834
Se6 0.00000 -0.00060 -0.00134
Se7 0.00030 -0.00061 -0.00105
Se8 -0.00066 -0.00027 0.00168
Se9 0.00005 -0.00080 -0.00125
Se10 0.00031 -0.00164 0.00158
Se11 -0.00144 0.02909 0.01501
Se12 -0.00037 -0.00249 0.00027
Se13 -0.00021 -0.00038 0.00319
Se14 0.00046 0.00186 -0.00404
Se15 0.00017 0.00220 0.00196
Se16 -0.00017 0.00133 -0.00207
Se17 0.00145 -0.00226 0.00332
Se18 0.00000 -0.00146 -0.00201
Se19 -0.00010 0.00113 0.00100
Se20 -0.00021 0.00212 -0.00369
Se21 0.00036 0.00010 -0.00107
Se22 0.00061 -0.00153 0.00306
Se23 0.00006 0.00343 -0.00437
Se24 0.00002 -0.00310 -0.00024

Si4 moved by -0.00006 -0.00337 -0.01462
F1 0.00002 0.00112 -0.00050
F2 0.00007 -0.00106 0.00195
Si1 -0.00013 0.00060 -0.00057
Si2 0.00055 -0.00003 -0.00144
Si3 0.00003 -0.00267 -0.00445
Si4 0.00137 0.03168 0.25128
Si5 -0.00028 0.00048 0.00019
Si6 0.00019 0.00044 0.00189
Si7 -0.00010 -0.00137 -0.00413
Si8 0.00005 0.00344 -0.00080
Fe1 -0.00056 0.00026 0.00011
Fe2 0.00029 -0.01021 0.01062
Fe3 -0.00028 0.00067 0.00025
Fe4 0.00006 -0.00035 0.00048
Fe5 0.00040 0.00177 0.00557
Fe6 0.00012 0.00084 0.00291
Se1 0.00006 0.00055 0.00014
Se2 0.00005 0.00137 -0.00090
Se3 -0.00113 0.04767 -0.11165
Se4 -0.00041 0.00107 0.00093
Se5 -0.00084 -0.04154 -0.13554
Se6 -0.00038 -0.00241 -0.00172
Se7 0.00027 0.00178 0.00215
Se8 0.00035 0.00330 -0.00388
Se9 0.00005 -0.00096 -0.00090
Se10 0.00042 0.00126 -0.00209
Se11 -0.00002 -0.02829 -0.01966
Se12 -0.00034 0.00052 0.00068
Se13 -0.00017 -0.00060 0.00258
Se14 0.00037 0.00103 0.00018
Se15 0.00122 -0.00145 -0.00128
Se16 0.00031 -0.00044 0.00035
Se17 0.00005 -0.00289 -0.00173
Se18 0.00002 0.00011 0.00036
Se19 -0.00026 -0.00046 0.00280
Se20 -0.00013 -0.00007 0.00241
Se21 0.00036 0.00004 -0.00056
Se22 -0.00109 -0.00029 -0.00092
Se23 -0.00063 -0.00499 0.00308
Se24 0.00006 0.00005 0.00179

Si5 moved by 0.01500 0.00005 0.00004
F1 0.00013 0.00126 -0.00025
F2 0.00011 -0.00113 0.00167
Si1 -0.00017 -0.00030 -0.00099
Si2 0.00056 0.00119 -0.00005
Si3 -0.00399 0.00016 0.00170
Si4 0.00008 -0.00198 -0.00113
Si5 -0.14065 -0.00271 -0.00441
Si6 0.00024 -0.00007 0.00109
Si7 -0.00040 0.00048 0.00130
Si8 0.00015 0.00131 0.00114
Fe1 -0.00034 -0.00043 -0.00059
Fe2 -0.00010 -0.00066 -0.00088
Fe3 -0.00034 0.00002 0.00066
Fe4 -0.00002 -0.00078 -0.00010
Fe5 0.00005 0.00000 -0.00014
Fe6 0.00001 0.00003 -0.00078
Se1 -0.00018 0.00118 -0.00161
Se2 0.00018 0.00145 0.00142
Se3 0.00002 0.00063 -0.00017
Se4 -0.00038 0.00094 0.00085
Se5 -0.00019 0.00120 0.00106
Se6 -0.00025 -0.00147 -0.00152
Se7 0.00202 0.00059 0.00054
Se8 -0.00018 0.00155 -0.00114
Se9 0.00068 -0.00098 -0.00102
Se10 0.00035 -0.00027 -0.00011
Se11 -0.00075 0.00100 -0.00220
Se12 0.00896 -0.00108 0.00102
Se13 -0.00086 -0.00046 0.00291
Se14 0.00910 0.00206 -0.00189
Se15 0.00070 0.00045 0.00042
Se16 0.00007 0.00035 -0.00096
Se17 0.00073 -0.00263 0.00048
Se18 0.00002 -0.00071 -0.00090
Se19 0.00021 0.00034 0.00191
Se20 -0.00018 0.00102 -0.00073
Se21 0.12491 0.00199 0.00209
Se22 -0.00025 -0.00094 0.00119
Se23 -0.00029 -0.00108 -0.00066
Se24 0.00023 -0.00149 0.00076

Si5 moved by -0.01500 -0.00005 -0.00004
F1 -0.00008 0.00128 -0.00023
F2 0.00001 -0.00105 0.00171
Si1 -0.00010 -0.00016 -0.00110
Si2 0.00058 0.00122 -0.00013
Si3 0.00400 0.00016 0.00162
Si4 0.00002 -0.00198 -0.00111
Si5 0.14012 -0.00208 -0.00409
Si6 0.00008 -0.00011 0.00105
Si7 0.00014 0.00053 0.00124
Si8 0.00016 0.00130 0.00114
Fe1 -0.00035 -0.00043 -0.00059
Fe2 -0.00010 -0.00066 -0.00088
Fe3 -0.00034 0.00002 0.00065
Fe4 -0.00001 -0.00077 -0.00011
Fe5 0.00005 0.00001 -0.00014
Fe6 0.00001 0.00004 -0.00077
Se1 0.00035 0.00109 -0.00157
Se2 0.00018 0.00145 0.00141
Se3 0.00017 0.00064 -0.00019
Se4 -0.00039 0.00094 0.00086
Se5 -0.00016 0.00119 0.00104
Se6 -0.00011 -0.00147 -0.00151
Se7 -0.00145 0.00058 0.00053
Se8 -0.00018 0.00155 -0.00114
Se9 -0.00058 -0.00078 -0.00112
Se10 0.00037 -0.00027 -0.00011
Se11 -0.00076 0.00100 -0.00220
Se12 -0.00966 -0.00117 0.00075
Se13 0.00047 -0.00048 0.00291
Se14 -0.00828 0.00167 -0.00180
Se15 0.00070 0.00045 0.00042
Se16 0.00005 0.00035 -0.00096
Se17 0.00073 -0.00263 0.00048
Se18 0.00000 -0.00070 -0.00087
Se19 -0.00057 0.00031 0.00189
Se20 -0.00018 0.00102 -0.00073
Se21 -0.12423 0.00156 0.00232
Se22 -0.00025 -0.00093 0.00119
Se23 -0.00027 -0.00107 -0.00068
Se24 -0.00015 -0.00157 0.00082

Si5 moved by 0.00011 0.01500 -0.00008
F1 0.00004 -0.00096 -0.00166
F2 0.00014 0.00098 0.00076
Si1 -0.00012 0.00351 -0.00043
Si2 0.00056 0.00025 0.00193
Si3 -0.00002 -0.02779 0.02939
Si4 0.00007 -0.00180 -0.00209
Si5 -0.00083 -0.22572 -0.05884
Si6 0.00017 0.00341 0.00473
Si7 -0.00015 0.00212 0.00023
Si8 0.00016 0.00216 0.00108
Fe1 -0.00038 -0.00077 0.00015
Fe2 -0.00007 -0.00099 -0.00093
Fe3 -0.00034 -0.00009 0.00075
Fe4 -0.00002 -0.00117 0.00065
Fe5 0.00007 0.00009 -0.00012
Fe6 -0.00001 -0.00025 -0.00135
Se1 0.00008 0.00374 -0.00269
Se2 0.00020 0.00176 0.00176
Se3 0.00013 0.00020 0.00018
Se4 -0.00037 0.00107 0.00057
Se5 -0.00018 0.00168 0.00182
Se6 -0.00017 -0.00147 -0.00350
Se7 0.00033 0.00988 -0.00460
Se8 -0.00023 0.00159 -0.00133
Se9 0.00000 -0.00244 -0.00151
Se10 0.00036 -0.00014 -0.00035
Se11 -0.00075 0.00098 -0.00209
Se12 -0.00031 0.04309 -0.04039
Se13 -0.00023 -0.00054 0.00197
Se14 0.00008 0.13866 0.00936
Se15 0.00061 0.00022 0.00041
Se16 0.00004 0.00020 -0.00086
Se17 0.00069 -0.00282 0.00046
Se18 0.00002 -0.00083 -0.00199
Se19 -0.00020 -0.00032 0.00181
Se20 -0.00018 0.00101 -0.00082
Se21 0.00110 0.05766 0.06429
Se22 -0.00012 -0.00120 0.00142
Se23 -0.00033 -0.00159 -0.00095
Se24 0.00014 -0.00336 0.00276

Si5 moved by -0.00011 -0.01500 0.00008
F1 0.00001 0.00351 0.00113
F2 -0.00002 -0.00312 0.00243
Si1 -0.00014 -0.00407 -0.00188
Si2 0.00058 0.00217 -0.00182
Si3 0.00003 0.02885 -0.02702
Si4 0.00003 -0.00218 -0.00031
Si5 0.00015 0.23738 0.05997
Si6 0.00016 -0.00357 -0.00240
Si7 -0.00011 -0.00103 0.00238
Si8 0.00015 0.00053 0.00118
Fe1 -0.00032 -0.00011 -0.00130
Fe2 -0.00013 -0.00034 -0.00086
Fe3 -0.00035 0.00012 0.00056
Fe4 0.00000 -0.00039 -0.00080
Fe5 0.00002 -0.00008 -0.00018
Fe6 0.00003 0.00030 -0.00024
Se1 0.00009 -0.00136 -0.00051
Se2 0.00016 0.00114 0.00109
Se3 0.00005 0.00109 -0.00049
Se4 -0.00039 0.00080 0.00109
Se5 -0.00017 0.00077 0.00037
Se6 -0.00020 -0.00146 0.00037
Se7 0.00024 -0.00884 0.00592
Se8 -0.00014 0.00152 -0.00095
Se9 0.00009 0.00071 -0.00055
Se10 0.00037 -0.00039 0.00012
Se11 -0.00076 0.00099 -0.00228
Se12 -0.00040 -0.04551 0.04060
Se13 -0.00016 -0.00045 0.00374
Se14 0.00078 -0.14671 -0.01463
Se15 0.00078 0.00067 0.00043
Se16 0.00008 0.00047 -0.00102
Se17 0.00078 -0.00244 0.00053
Se18 0.00001 -0.00061 0.00014
Se19 -0.00017 0.00095 0.00198
Se20 -0.00017 0.00102 -0.00064
Se21 -0.00030 -0.05915 -0.06568
Se22 -0.00037 -0.00068 0.00097
Se23 -0.00023 -0.00064 -0.00035
Se24 -0.00006 0.00014 -0.00110

Si5 moved by 0.00006 0.00337 0.01462
F1 0.00004 -0.00129 -0.00297
F2 0.00009 0.00406 -0.00574
Si1 -0.00013 0.00157 -0.00254
Si2 0.00055 -0.00154 0.01111
Si3 -0.00008 0.02068 0.01270
Si4 0.00014 -0.00278 -0.00203
Si5 0.00007 -0.11398 -0.30438
Si6 0.00017 0.00447 0.01139
Si7 -0.00008 0.00009 -0.00200
Si8 0.00015 0.00245 0.00157
Fe1 -0.00044 -0.00141 0.00118
Fe2 -0.00011 -0.00071 -0.00075
Fe3 -0.00033 -0.00018 0.00095
Fe4 -0.00003 -0.00156 0.00231
Fe5 0.00010 0.00025 0.00023
Fe6 -0.00004 -0.00067 -0.00222
Se1 0.00006 0.00154 -0.00228
Se2 0.00023 0.00210 0.00218
Se3 0.00014 0.00079 0.00027
Se4 -0.00036 0.00107 -0.00084
Se5 -0.00018 0.00199 0.00151
Se6 -0.00013 -0.00104 -0.00668
Se7 0.00024 -0.00280 0.00167
Se8 -0.00030 0.00161 -0.00168
Se9 0.00009 -0.00193 -0.00020
Se10 0.00036 0.00007 -0.00082
Se11 -0.00074 0.00130 -0.00215
Se12 -0.00035 -0.02984 0.11119
Se13 -0.00021 -0.00086 -0.00098
Se14 0.00028 0.04766 0.02833
Se15 0.00046 -0.00019 0.00038
Se16 0.00006 0.00006 -0.00102
Se17 0.00064 -0.00297 0.00029
Se18 0.00003 -0.00132 -0.00469
Se19 -0.00018 0.00100 0.00323
Se20 -0.00019 0.00087 -0.00082
Se21 0.00019 0.07853 0.14931
Se22 0.00008 -0.00164 0.00174
Se23 -0.00029 -0.00167 -0.00069
Se24 -0.00001 -0.00378 0.00394

Si5 moved by -0.00006 -0.00337 -0.01462
F1 0.00001 0.00385 0.00250
F2 0.00003 -0.00625 0.00912
Si1 -0.00014 -0.00204 0.00040
Si2 0.00059 0.00395 -0.01130
Si3 0.00009 -0.02119 -0.00958
Si4 -0.00004 -0.00118 -0.00025
Si5 -0.00071 0.10896 0.30703
Si6 0.00015 -0.00468 -0.00929
Si7 -0.00018 0.00098 0.00460
Si8 0.00016 0.00017 0.00070
Fe1 -0.00025 0.00055 -0.00235
Fe2 -0.00009 -0.00062 -0.00102
Fe3 -0.00035 0.00021 0.00035
Fe4 0.00001 0.00001 -0.00250
Fe5 -0.00001 -0.00025 -0.00053
Fe6 0.00006 0.00075 0.00069
Se1 0.00011 0.00068 -0.00082
Se2 0.00013 0.00079 0.00063
Se3 0.00004 0.00048 -0.00062
Se4 -0.00041 0.00082 0.00255
Se5 -0.00018 0.00040 0.00060
Se6 -0.00024 -0.00190 0.00366
Se7 0.00033 0.00409 -0.00065
Se8 -0.00006 0.00148 -0.00057
Se9 0.00000 0.00019 -0.00194
Se10 0.00036 -0.00061 0.00059
Se11 -0.00077 0.00069 -0.00224
Se12 -0.00036 0.03100 -0.11667
Se13 -0.00018 -0.00014 0.00678
Se14 0.00056 -0.04544 -0.03205
Se15 0.00092 0.00110 0.00045
Se16 0.00007 0.00063 -0.00088
Se17 0.00083 -0.00229 0.00067
Se18 -0.00001 -0.00007 0.00293
Se19 -0.00018 -0.00038 0.00055
Se20 -0.00016 0.00117 -0.00063
Se21 0.00060 -0.07588 -0.14851
Se22 -0.00056 -0.00023 0.00061
Se23 -0.00027 -0.00049 -0.00065
Se24 0.00009 0.00070 -0.00238

Si6 moved by 0.01500 0.00005 0.00004
F1 0.01541 0.00415 -0.00086
F2 0.00009 -0.00110 0.00171
Si1 -0.00002 -0.00024 -0.00102
Si2 0.00051 0.00120 -0.00013
Si3 -0.00001 0.00014 0.00165
Si4 0.00008 -0.00202 -0.00114
Si5 -0.00020 -0.00033 -0.00066
Si6 -0.16287 -0.00470 0.00526
Si7 0.00004 0.00050 0.00129
Si8 0.00015 0.00133 0.00116
Fe1 0.00123 -0.00121 -0.00021
Fe2 -0.00009 -0.00068 -0.00089
Fe3 -0.00060 -0.00001 0.00060
Fe4 0.00002 -0.00076 -0.00014
Fe5 0.00004 0.00001 -0.00015
Fe6 -0.00001 0.00006 -0.00080
Se1 -0.00020 0.00114 -0.00161
Se2 0.00008 0.00143 0.00141
Se3 0.00011 0.00064 -0.00018
Se4 -0.00024 0.00097 0.00087
Se5 -0.00020 0.00120 0.00106
Se6 0.01296 -0.00055 -0.00178
Se7 0.00027 0.00058 0.00053
Se8 -0.00018 0.00154 -0.00112
Se9 -0.00103 -0.00087 -0.00108
Se10 0.00151 -0.00021 -0.00016
Se11 -0.00076 0.00102 -0.00220
Se12 -0.00036 -0.00101 0.00046
Se13 0.13364 0.00096 -0.00050
Se14 0.00037 0.00144 -0.00196
Se15 0.00054 0.00049 0.00026
Se16 0.00006 0.00035 -0.00096
Se17 0.00075 -0.00266 0.00048
Se18 0.00000 -0.00067 -0.00086
Se19 -0.00012 0.00033 0.00189
Se20 -0.00014 0.00107 -0.00073
Se21 -0.00018 0.00007 -0.00081
Se22 -0.00030 -0.00096 0.00121
Se23 -0.00028 -0.00109 -0.00067
Se24 -0.00005 -0.00153 0.00077

Si6 moved by -0.01500 -0.00005 -0.00004
F1 -0.01534 0.00220 -0.00064
F2 0.00003 -0.00112 0.00170
Si1 -0.00024 -0.00025 -0.00111
Si2 0.00063 0.00125 -0.00007
Si3 0.00002 0.00015 0.00164
Si4 0.00002 -0.00194 -0.00111
Si5 -0.00036 -0.00037 -0.00074
Si6 0.16317 -0.00076 0.00572
Si7 -0.00031 0.00051 0.00128
Si8 0.00016 0.00129 0.00112
Fe1 -0.00189 0.00028 -0.00093
Fe2 -0.00011 -0.00065 -0.00087
Fe3 -0.00009 0.00004 0.00072
Fe4 -0.00004 -0.00078 -0.00006
Fe5 0.00005 -0.00001 -0.00014
Fe6 0.00003 0.00001 -0.00074
Se1 0.00037 0.00116 -0.00159
Se2 0.00028 0.00145 0.00141
Se3 0.00008 0.00063 -0.00018
Se4 -0.00052 0.00091 0.00084
Se5 -0.00015 0.00119 0.00104
Se6 -0.01336 -0.00295 -0.00222
Se7 0.00030 0.00058 0.00054
Se8 -0.00018 0.00155 -0.00114
Se9 0.00113 -0.00087 -0.00105
Se10 -0.00079 -0.00032 -0.00010
Se11 -0.00075 0.00097 -0.00219
Se12 -0.00035 -0.00101 0.00050
Se13 -0.13401 0.00014 -0.00054
Se14 0.00046 0.00146 -0.00194
Se15 0.00087 0.00041 0.00057
Se16 0.00006 0.00035 -0.00095
Se17 0.00072 -0.00260 0.00048
Se18 0.00003 -0.00073 -0.00090
Se19 -0.00025 0.00033 0.00191
Se20 -0.00021 0.00097 -0.00073
Se21 0.00090 0.00004 -0.00081
Se22 -0.00020 -0.00089 0.00116
Se23 -0.00028 -0.00107 -0.00067
Se24 0.00013 -0.00154 0.00080

Si6 moved by 0.00011 0.01500 -0.00008
F1 -0.00039 0.39824 -0.08702
F2 0.00008 -0.00254 0.00298
Si1 -0.00014 0.00075 0.00078
Si2 0.00057 0.00370 -0.00083
Si3 0.00000 0.00051 0.00152
Si4 0.00037 -0.00291 -0.00144
Si5 -0.00028 0.00312 0.00312
Si6 -0.00165 -0.49771 0.06949
Si7 -0.00013 0.00064 0.00145
Si8 0.00006 0.00220 0.00172
Fe1 -0.00152 -0.01307 -0.00503
Fe2 -0.00009 -0.00100 -0.00077
Fe3 -0.00022 -0.00169 0.00163
Fe4 0.00008 -0.00054 -0.00389
Fe5 0.00024 0.00086 0.00101
Fe6 -0.00008 0.00095 -0.00144
Se1 0.00008 0.00104 -0.00221
Se2 0.00008 0.00168 0.00292
Se3 0.00027 0.00080 -0.00028
Se4 -0.00035 0.00082 0.00073
Se5 -0.00021 0.00214 0.00104
Se6 0.00110 0.07219 0.06489
Se7 0.00029 0.00037 0.00029
Se8 -0.00043 0.00178 -0.00320
Se9 0.00005 -0.00022 -0.00267
Se10 0.00078 0.00088 -0.00302
Se11 -0.00062 0.00155 -0.00260
Se12 -0.00034 -0.00140 -0.00214
Se13 0.00132 0.03501 -0.04351
Se14 0.00040 0.00039 -0.00265
Se15 0.00027 -0.00028 0.00424
Se16 0.00006 0.00018 -0.00115
Se17 0.00033 -0.00333 0.00011
Se18 0.00007 0.00055 -0.00024
Se19 -0.00019 0.00024 0.00201
Se20 -0.00019 0.00082 -0.00081
Se21 0.00031 -0.00118 0.00126
Se22 0.00028 -0.00231 0.00414
Se23 -0.00030 -0.00138 -0.00083
Se24 0.00005 -0.00185 0.00039

Si6 moved by -0.00011 -0.01500 0.00008
F1 0.00051 -0.43396 0.09727
F2 0.00004 0.00032 0.00043
Si1 -0.00013 -0.00127 -0.00287
Si2 0.00057 -0.00126 0.00061
Si3 0.00000 -0.00022 0.00177
Si4 -0.00027 -0.00102 -0.00079
Si5 -0.00028 -0.00386 -0.00455
Si6 0.00184 0.53636 -0.08174
Si7 -0.00013 0.00035 0.00111
Si8 0.00026 0.00039 0.00055
Fe1 0.00083 0.01217 0.00383
Fe2 -0.00011 -0.00033 -0.00100
Fe3 -0.00046 0.00172 -0.00035
Fe4 -0.00010 -0.00100 0.00375
Fe5 -0.00014 -0.00087 -0.00131
Fe6 0.00009 -0.00087 -0.00010
Se1 0.00009 0.00126 -0.00097
Se2 0.00028 0.00121 -0.00013
Se3 -0.00009 0.00046 -0.00009
Se4 -0.00042 0.00108 0.00098
Se5 -0.00015 0.00023 0.00104
Se6 -0.00147 -0.07432 -0.06519
Se7 0.00028 0.00079 0.00078
Se8 0.00006 0.00129 0.00099
Se9 0.00005 -0.00152 0.00053
Se10 -0.00005 -0.00144 0.00281
Se11 -0.00089 0.00043 -0.00180
Se12 -0.00036 -0.00061 0.00312
Se13 -0.00165 -0.03747 0.05032
Se14 0.00043 0.00252 -0.00124
Se15 0.00109 0.00129 -0.00349
Se16 0.00006 0.00053 -0.00077
Se17 0.00114 -0.00193 0.00085
Se18 -0.00005 -0.00190 -0.00154
Se19 -0.00017 0.00042 0.00178
Se20 -0.00016 0.00121 -0.00064
Se21 0.00041 0.00135 -0.00283
Se22 -0.00072 0.00042 -0.00182
Se23 -0.00026 -0.00076 -0.00051
Se24 0.00003 -0.00121 0.00118

Si6 moved by 0.00006 0.00337 0.01462
F1 -0.00008 -0.00033 0.03687
F2 0.00004 -0.00199 0.00394
Si1 -0.00018 0.00337 0.00956
Si2 0.00060 0.00084 -0.00205
Si3 0.00000 -0.00061 0.00197
Si4 0.00050 -0.00397 -0.00156
Si5 -0.00030 0.00395 0.00965
Si6 -0.00008 -0.05036 -0.33798
Si7 -0.00014 -0.00009 0.00173
Si8 0.00002 0.00299 0.00283
Fe1 0.00023 -0.00834 0.01501
Fe2 -0.00008 -0.00082 -0.00004
Fe3 -0.00016 -0.00030 0.00216
Fe4 0.00010 -0.00150 -0.00498
Fe5 0.00033 0.00126 0.00185
Fe6 -0.00013 0.00027 -0.00289
Se1 0.00006 -0.00077 -0.00105
Se2 0.00015 0.00201 0.00402
Se3 0.00033 0.00101 -0.00050
Se4 -0.00043 0.00135 0.00008
Se5 -0.00022 0.00286 0.00093
Se6 -0.00064 0.08736 0.13196
Se7 0.00029 0.00049 -0.00013
Se8 -0.00066 0.00178 -0.00383
Se9 0.00011 -0.00232 -0.00611
Se10 0.00026 0.00029 -0.00218
Se11 -0.00056 0.00226 -0.00300
Se12 -0.00032 -0.00050 -0.00369
Se13 0.00001 -0.02877 0.15317
Se14 0.00038 -0.00220 -0.00498
Se15 -0.00020 -0.00226 0.00156
Se16 0.00005 -0.00003 -0.00160
Se17 0.00014 -0.00390 -0.00056
Se18 -0.00004 0.00036 0.00053
Se19 -0.00019 0.00029 0.00102
Se20 -0.00028 0.00048 -0.00109
Se21 0.00033 0.00226 -0.00247
Se22 0.00099 -0.00367 0.00567
Se23 -0.00034 -0.00162 -0.00118
Se24 0.00012 -0.00112 -0.00268

Si6 moved by -0.00006 -0.00337 -0.01462
F1 0.00013 0.00650 -0.03825
F2 0.00008 -0.00025 -0.00051
Si1 -0.00009 -0.00384 -0.01161
Si2 0.00054 0.00159 0.00182
Si3 0.00000 0.00093 0.00134
Si4 -0.00041 0.00009 -0.00063
Si5 -0.00026 -0.00468 -0.01115
Si6 0.00047 0.03839 0.33419
Si7 -0.00012 0.00111 0.00082
Si8 0.00029 -0.00046 -0.00060
Fe1 -0.00089 0.00715 -0.01582
Fe2 -0.00012 -0.00051 -0.00172
Fe3 -0.00052 0.00026 -0.00094
Fe4 -0.00011 0.00003 0.00485
Fe5 -0.00023 -0.00132 -0.00221
Fe6 0.00013 -0.00015 0.00140
Se1 0.00011 0.00304 -0.00208
Se2 0.00021 0.00084 -0.00130
Se3 -0.00016 0.00024 0.00012
Se4 -0.00033 0.00049 0.00158
Se5 -0.00015 -0.00051 0.00112
Se6 0.00029 -0.08395 -0.12663
Se7 0.00028 0.00067 0.00120
Se8 0.00030 0.00123 0.00176
Se9 -0.00001 0.00054 0.00398
Se10 0.00045 -0.00082 0.00193
Se11 -0.00095 -0.00029 -0.00138
Se12 -0.00038 -0.00153 0.00467
Se13 -0.00048 0.02982 -0.14931
Se14 0.00045 0.00511 0.00110
Se15 0.00147 0.00337 -0.00073
Se16 0.00008 0.00075 -0.00031
Se17 0.00134 -0.00133 0.00154
Se18 0.00006 -0.00175 -0.00223
Se19 -0.00017 0.00036 0.00277
Se20 -0.00007 0.00155 -0.00036
Se21 0.00039 -0.00207 0.00096
Se22 -0.00133 0.00179 -0.00348
Se23 -0.00023 -0.00047 -0.00016
Se24 -0.00004 -0.00196 0.00423

Si7 moved by 0.01500 0.00005 0.00004
F1 -0.00001 0.00128 -0.00023
F2 0.00006 -0.00111 0.00171
Si1 -0.00412 -0.00026 -0.00106
Si2 0.00057 0.00121 -0.00012
Si3 -0.00002 0.00005 0.00170
Si4 0.00010 -0.00195 -0.00115
Si5 -0.00055 -0.00037 -0.00064
Si6 0.00034 -0.00010 0.00105
Si7 -0.13992 0.00225 0.00465
Si8 0.00023 0.00128 0.00115
Fe1 -0.00034 -0.00042 -0.00060
Fe2 -0.00009 -0.00067 -0.00090
Fe3 -0.00034 0.00001 0.00065
Fe4 -0.00001 -0.00078 -0.00012
Fe5 0.00003 -0.00001 -0.00015
Fe6 0.00001 0.00004 -0.00078
Se1 0.00937 0.00130 -0.00196
Se2 0.00018 0.00145 0.00142
Se3 -0.00002 0.00065 -0.00015
Se4 -0.00036 0.00094 0.00086
Se5 -0.00021 0.00119 0.00106
Se6 -0.00027 -0.00147 -0.00150
Se7 0.00093 0.00049 0.00058
Se8 -0.00016 0.00155 -0.00115
Se9 0.00167 -0.00087 -0.00108
Se10 0.00035 -0.00027 -0.00011
Se11 -0.00042 0.00099 -0.00227
Se12 -0.00057 -0.00095 0.00045
Se13 -0.00060 -0.00049 0.00291
Se14 0.00060 0.00148 -0.00199
Se15 0.00070 0.00045 0.00042
Se16 -0.00026 0.00032 -0.00088
Se17 0.00066 -0.00263 0.00048
Se18 0.00002 -0.00070 -0.00087
Se19 0.12380 -0.00106 -0.00098
Se20 -0.00017 0.00101 -0.00072
Se21 0.00073 0.00008 -0.00081
Se22 -0.00025 -0.00094 0.00120
Se23 -0.00034 -0.00109 -0.00066
Se24 0.00871 -0.00188 0.00058

Si7 moved by -0.01500 -0.00005 -0.00004
F1 0.00007 0.00128 -0.00024
F2 0.00007 -0.00111 0.00170
Si1 0.00385 -0.00024 -0.00107
Si2 0.00057 0.00122 -0.00009
Si3 0.00002 0.00021 0.00159
Si4 0.00000 -0.00202 -0.00110
Si5 -0.00001 -0.00033 -0.00073
Si6 -0.00001 -0.00010 0.00107
Si7 0.13962 0.00277 0.00505
Si8 0.00009 0.00135 0.00112
Fe1 -0.00035 -0.00043 -0.00059
Fe2 -0.00011 -0.00066 -0.00087
Fe3 -0.00035 0.00002 0.00066
Fe4 -0.00001 -0.00077 -0.00010
Fe5 0.00006 0.00002 -0.00014
Fe6 0.00001 0.00003 -0.00078
Se1 -0.00920 0.00123 -0.00209
Se2 0.00018 0.00145 0.00142
Se3 0.00020 0.00061 -0.00021
Se4 -0.00041 0.00094 0.00085
Se5 -0.00015 0.00121 0.00105
Se6 -0.00010 -0.00147 -0.00151
Se7 -0.00036 0.00068 0.00048
Se8 -0.00020 0.00154 -0.00113
Se9 -0.00157 -0.00089 -0.00107
Se10 0.00037 -0.00027 -0.00011
Se11 -0.00109 0.00101 -0.00211
Se12 -0.00013 -0.00105 0.00050
Se13 0.00021 -0.00049 0.00291
Se14 0.00023 0.00141 -0.00192
Se15 0.00070 0.00045 0.00041
Se16 0.00038 0.00039 -0.00104
Se17 0.00081 -0.00263 0.00048
Se18 0.00001 -0.00071 -0.00088
Se19 -0.12413 -0.00171 -0.00127
Se20 -0.00018 0.00102 -0.00073
Se21 -0.00001 0.00006 -0.00082
Se22 -0.00024 -0.00093 0.00118
Se23 -0.00023 -0.00107 -0.00067
Se24 -0.00862 -0.00200 0.00077

Si7 moved by 0.00011 0.01500 -0.00008
F1 0.00003 0.00093 0.00004
F2 0.00005 -0.00106 0.00193
Si1 -0.00018 -0.03132 0.02933
Si2 0.00057 0.00146 -0.00053
Si3 0.00001 0.00425 0.00332
Si4 0.00006 -0.00059 0.00036
Si5 -0.00031 0.00117 -0.00157
Si6 0.00016 0.00005 0.00052
Si7 -0.00051 -0.23785 -0.05300
Si8 0.00005 0.00003 0.00178
Fe1 -0.00034 -0.00018 -0.00076
Fe2 -0.00012 -0.00041 -0.00054
Fe3 -0.00035 0.00017 0.00068
Fe4 -0.00001 -0.00066 0.00017
Fe5 0.00001 -0.00033 0.00035
Fe6 0.00002 0.00008 -0.00045
Se1 0.00016 0.04902 -0.04644
Se2 0.00017 0.00142 0.00108
Se3 0.00008 0.00075 -0.00098
Se4 -0.00040 0.00067 0.00083
Se5 -0.00017 0.00006 -0.00015
Se6 -0.00021 -0.00150 -0.00061
Se7 0.00025 -0.00121 -0.00032
Se8 -0.00016 0.00160 -0.00128
Se9 0.00011 0.00835 -0.00701
Se10 0.00036 -0.00021 -0.00016
Se11 -0.00068 0.00073 -0.00266
Se12 -0.00036 0.00107 -0.00076
Se13 -0.00019 -0.00079 0.00270
Se14 0.00053 -0.00001 -0.00043
Se15 0.00074 0.00045 0.00027
Se16 0.00018 -0.00064 -0.00164
Se17 0.00076 -0.00287 0.00033
Se18 0.00001 -0.00072 -0.00080
Se19 0.00060 0.06018 0.06577
Se20 -0.00018 0.00077 -0.00044
Se21 0.00035 -0.00055 -0.00098
Se22 -0.00033 -0.00099 0.00098
Se23 -0.00025 0.00079 -0.00123
Se24 -0.00051 0.14789 0.01230

Si7 moved by -0.00011 -0.01500 0.00008
F1 0.00002 0.00167 -0.00058
F2 0.00007 -0.00118 0.00140
Si1 -0.00009 0.02996 -0.03034
Si2 0.00057 0.00113 0.00049
Si3 -0.00001 -0.00384 0.00022
Si4 0.00005 -0.00341 -0.00275
Si5 -0.00025 -0.00198 0.00004
Si6 0.00017 -0.00023 0.00183
Si7 0.00038 0.22628 0.05282
Si8 0.00027 0.00276 0.00041
Fe1 -0.00036 -0.00070 -0.00038
Fe2 -0.00008 -0.00093 -0.00125
Fe3 -0.00034 -0.00015 0.00063
Fe4 -0.00002 -0.00088 -0.00030
Fe5 0.00008 0.00032 -0.00067
Fe6 -0.00001 -0.00003 -0.00115
Se1 0.00001 -0.04619 0.04404
Se2 0.00019 0.00148 0.00177
Se3 0.00011 0.00052 0.00068
Se4 -0.00036 0.00113 0.00082
Se5 -0.00018 0.00238 0.00234
Se6 -0.00016 -0.00144 -0.00253
Se7 0.00032 0.00233 0.00130
Se8 -0.00020 0.00150 -0.00100
Se9 -0.00001 -0.00997 0.00456
Se10 0.00036 -0.00033 -0.00008
Se11 -0.00083 0.00126 -0.00170
Se12 -0.00034 -0.00321 0.00176
Se13 -0.00020 -0.00021 0.00302
Se14 0.00029 0.00306 -0.00358
Se15 0.00065 0.00043 0.00057
Se16 -0.00006 0.00125 -0.00020
Se17 0.00071 -0.00239 0.00070
Se18 0.00002 -0.00074 -0.00106
Se19 -0.00104 -0.05785 -0.06216
Se20 -0.00017 0.00127 -0.00103
Se21 0.00037 0.00072 -0.00061
Se22 -0.00016 -0.00089 0.00142
Se23 -0.00031 -0.00305 -0.00008
Se24 0.00055 -0.13989 -0.00939

Si7 moved by 0.00006 0.00337 0.01462
F1 0.00003 0.00122 -0.00031
F2 0.00007 -0.00110 0.00145
Si1 -0.00027 0.02202 0.01051
Si2 0.00056 0.00100 0.00004
Si3 0.00000 0.00250 0.00193
Si4 0.00007 -0.00032 0.00431
Si5 -0.00025 -0.00113 -0.00401
Si6 0.00017 0.00010 0.00139
Si7 0.00027 -0.10257 -0.30834
Si8 0.00003 -0.00462 0.00433
Fe1 -0.00038 -0.00032 -0.00043
Fe2 -0.00009 0.00000 0.00050
Fe3 -0.00035 0.00029 0.00076
Fe4 0.00000 -0.00069 0.00018
Fe5 0.00002 0.00067 0.00158
Fe6 0.00003 0.00025 -0.00007
Se1 0.00002 -0.03304 0.11666
Se2 0.00017 0.00144 0.00083
Se3 0.00010 0.00089 -0.00288
Se4 -0.00039 0.00089 0.00070
Se5 -0.00019 -0.00106 -0.00232
Se6 -0.00021 -0.00155 -0.00168
Se7 0.00036 -0.00075 0.00081
Se8 -0.00015 0.00144 -0.00154
Se9 0.00003 -0.00463 0.00004
Se10 0.00037 0.00000 -0.00047
Se11 -0.00057 0.00145 -0.00171
Se12 -0.00039 -0.00108 -0.00012
Se13 -0.00020 -0.00074 0.00425
Se14 0.00041 -0.00057 0.00049
Se15 0.00077 0.00023 0.00011
Se16 0.00008 -0.00024 -0.00122
Se17 0.00074 -0.00327 -0.00196
Se18 0.00001 -0.00054 -0.00069
Se19 -0.00023 0.07575 0.14677
Se20 -0.00015 0.00026 0.00000
Se21 0.00036 0.00093 0.00046
Se22 -0.00035 -0.00125 0.00091
Se23 -0.00028 0.00377 -0.00221
Se24 -0.00022 0.04437 0.03096

Si7 moved by -0.00006 -0.00337 -0.01462
F1 0.00003 0.00135 -0.00018
F2 0.00005 -0.00113 0.00194
Si1 -0.00001 -0.02152 -0.01231
Si2 0.00058 0.00147 -0.00020
Si3 0.00000 -0.00218 0.00150
Si4 0.00003 -0.00362 -0.00654
Si5 -0.00032 0.00028 0.00247
Si6 0.00016 -0.00030 0.00083
Si7 -0.00043 0.10796 0.30657
Si8 0.00028 0.00723 -0.00215
Fe1 -0.00031 -0.00054 -0.00073
Fe2 -0.00011 -0.00132 -0.00228
Fe3 -0.00033 -0.00025 0.00056
Fe4 -0.00003 -0.00085 -0.00036
Fe5 0.00007 -0.00066 -0.00188
Fe6 -0.00001 -0.00018 -0.00148
Se1 0.00013 0.03193 -0.11332
Se2 0.00019 0.00145 0.00199
Se3 0.00008 0.00038 0.00252
Se4 -0.00038 0.00097 0.00099
Se5 -0.00017 0.00344 0.00442
Se6 -0.00016 -0.00139 -0.00138
Se7 0.00022 0.00189 0.00024
Se8 -0.00021 0.00165 -0.00073
Se9 0.00007 0.00272 -0.00217
Se10 0.00036 -0.00053 0.00023
Se11 -0.00093 0.00054 -0.00264
Se12 -0.00032 -0.00091 0.00102
Se13 -0.00019 -0.00024 0.00156
Se14 0.00043 0.00354 -0.00441
Se15 0.00063 0.00066 0.00072
Se16 0.00005 0.00089 -0.00057
Se17 0.00073 -0.00199 0.00297
Se18 0.00001 -0.00088 -0.00109
Se19 -0.00020 -0.07754 -0.14544
Se20 -0.00020 0.00178 -0.00145
Se21 0.00036 -0.00074 -0.00204
Se22 -0.00014 -0.00062 0.00146
Se23 -0.00028 -0.00593 0.00089
Se24 0.00029 -0.04679 -0.02955

Si8 moved by 0.01500 0.00005 0.00004
F1 0.00003 0.00131 -0.00022
F2 0.00006 -0.00112 0.00170
Si1 -0.00009 -0.00025 -0.00105
Si2 0.00059 0.00120 -0.00013
Si3 0.00003 0.00011 0.00156
Si4 -0.00149 -0.00177 -0.00107
Si5 -0.00029 -0.00035 -0.00070
Si6 0.00016 -0.00020 0.00096
Si7 -0.00006 0.00038 0.00118
Si8 -0.14015 -0.00092 -0.00231
Fe1 -0.00037 -0.00037 -0.00056
Fe2 -0.00148 -0.00073 -0.00160
Fe3 -0.00042 0.00015 0.00086
Fe4 0.00001 -0.00067 0.00006
Fe5 -0.00036 -0.00013 -0.00008
Fe6 -0.00017 -0.00007 -0.00043
Se1 0.00004 0.00115 -0.00154
Se2 0.00033 0.00143 0.00119
Se3 0.00103 0.00029 -0.00017
Se4 -0.00037 0.00095 0.00082
Se5 -0.00001 0.00117 0.00084
Se6 -0.00017 -0.00159 -0.00132
Se7 0.00016 0.00060 0.00059
Se8 0.00083 0.00158 -0.00107
Se9 0.00006 -0.00087 -0.00106
Se10 0.00060 -0.00025 -0.00022
Se11 -0.00132 0.00061 -0.00204
Se12 -0.00035 -0.00098 0.00050
Se13 -0.00018 -0.00047 0.00292
Se14 0.00040 0.00145 -0.00191
Se15 0.00083 0.00039 0.00019
Se16 0.11803 -0.00088 0.00099
Se17 0.01397 -0.00179 0.00111
Se18 0.00000 -0.00072 -0.00084
Se19 -0.00072 0.00029 0.00200
Se20 -0.00028 0.00098 -0.00047
Se21 0.00036 0.00006 -0.00080
Se22 0.00014 -0.00073 0.00073
Se23 0.01066 0.00223 0.00062
Se24 -0.00004 -0.00149 0.00080

Si8 moved by -0.01500 -0.00005 -0.00004
F1 0.00002 0.00125 -0.00025
F2 0.00007 -0.00110 0.00171
Si1 -0.00018 -0.00024 -0.00104
Si2 0.00055 0.00123 -0.00008
Si3 -0.00003 0.00019 0.00174
Si4 0.00153 -0.00219 -0.00118
Si5 -0.00028 -0.00036 -0.00070
Si6 0.00016 -0.00001 0.00117
Si7 -0.00020 0.00061 0.00140
Si8 0.14058 0.00789 -0.00169
Fe1 -0.00032 -0.00048 -0.00062
Fe2 0.00129 -0.00058 -0.00022
Fe3 -0.00027 -0.00012 0.00045
Fe4 -0.00004 -0.00088 -0.00027
Fe5 0.00043 0.00007 -0.00028
Fe6 0.00018 0.00016 -0.00109
Se1 0.00013 0.00114 -0.00166
Se2 0.00004 0.00146 0.00163
Se3 -0.00088 0.00098 -0.00019
Se4 -0.00039 0.00093 0.00089
Se5 -0.00032 0.00122 0.00126
Se6 -0.00019 -0.00136 -0.00170
Se7 0.00041 0.00056 0.00048
Se8 -0.00120 0.00151 -0.00119
Se9 0.00004 -0.00088 -0.00108
Se10 0.00013 -0.00029 -0.00001
Se11 -0.00024 0.00139 -0.00234
Se12 -0.00035 -0.00104 0.00046
Se13 -0.00020 -0.00050 0.00288
Se14 0.00043 0.00145 -0.00199
Se15 0.00058 0.00051 0.00065
Se16 -0.11794 -0.00193 0.00257
Se17 -0.01240 -0.00312 0.00069
Se18 0.00002 -0.00068 -0.00091
Se19 0.00036 0.00036 0.00181
Se20 -0.00008 0.00105 -0.00099
Se21 0.00036 0.00007 -0.00082
Se22 -0.00060 -0.00114 0.00163
Se23 -0.01130 -0.00554 -0.00191
Se24 0.00012 -0.00158 0.00076

Si8 moved by 0.00011 0.01500 -0.00008
F1 0.00002 0.00096 -0.00074
F2 0.00006 -0.00090 0.00164
Si1 -0.00013 0.00117 -0.00035
Si2 0.00056 -0.00051 -0.00135
Si3 0.00005 -0.00082 -0.00148
Si4 -0.00001 0.00383 -0.00465
Si5 -0.00028 0.00049 0.00030
Si6 0.00018 0.00084 0.00269
Si7 -0.00014 -0.00096 -0.00463
Si8 -0.00470 -0.26061 0.03043
Fe1 -0.00058 0.00005 0.00040
Fe2 -0.00056 0.00790 -0.01222
Fe3 -0.00032 0.00185 0.00112
Fe4 0.00004 -0.00019 0.00086
Fe5 0.00000 0.01627 0.01002
Fe6 0.00008 0.00270 0.00402
Se1 0.00008 0.00026 0.00022
Se2 0.00011 0.00123 -0.00167
Se3 0.00007 -0.00271 0.00097
Se4 -0.00040 0.00111 0.00087
Se5 0.00052 0.00170 0.00191
Se6 -0.00033 -0.00210 -0.00236
Se7 0.00019 -0.00003 0.00200
Se8 0.00014 0.00225 -0.00277
Se9 0.00006 -0.00110 -0.00061
Se10 0.00026 0.00105 -0.00112
Se11 -0.00072 0.00171 -0.00285
Se12 -0.00036 0.00006 0.00063
Se13 -0.00017 -0.00070 0.00230
Se14 0.00036 0.00084 -0.00155
Se15 0.00133 -0.00149 -0.00094
Se16 0.00056 0.05662 -0.07043
Se17 0.00060 0.02021 0.02923
Se18 0.00001 0.00032 0.00073
Se19 -0.00010 0.00090 0.00326
Se20 0.00040 -0.00572 0.00320
Se21 0.00036 -0.00001 -0.00088
Se22 -0.00093 -0.00157 -0.00136
Se23 0.00366 0.15576 0.01430
Se24 0.00005 -0.00069 0.00084

Si8 moved by -0.00011 -0.01500 0.00008
F1 0.00003 0.00156 0.00019
F2 0.00006 -0.00130 0.00176
Si1 -0.00014 -0.00160 -0.00163
Si2 0.00058 0.00273 0.00099
Si3 -0.00004 0.00106 0.00463
Si4 -0.00001 -0.00622 0.00315
Si5 -0.00028 -0.00114 -0.00162
Si6 0.00016 -0.00093 -0.00034
Si7 -0.00012 0.00180 0.00685
Si8 0.00477 0.24848 -0.02999
Fe1 -0.00013 -0.00079 -0.00134
Fe2 0.00036 -0.00861 0.00979
Fe3 -0.00041 -0.00153 0.00039
Fe4 -0.00005 -0.00124 -0.00088
Fe5 0.00010 -0.01636 -0.01057
Fe6 -0.00008 -0.00240 -0.00500
Se1 0.00009 0.00200 -0.00329
Se2 0.00025 0.00160 0.00407
Se3 0.00005 0.00355 -0.00140
Se4 -0.00036 0.00079 0.00084
Se5 -0.00084 0.00001 -0.00017
Se6 -0.00005 -0.00093 -0.00080
Se7 0.00038 0.00117 -0.00084
Se8 -0.00045 0.00074 0.00056
Se9 0.00004 -0.00066 -0.00153
Se10 0.00050 -0.00134 0.00049
Se11 -0.00075 -0.00069 -0.00142
Se12 -0.00035 -0.00203 0.00031
Se13 -0.00021 -0.00030 0.00343
Se14 0.00047 0.00201 -0.00234
Se15 0.00004 0.00217 0.00155
Se16 -0.00046 -0.05452 0.06962
Se17 0.00095 -0.02484 -0.02799
Se18 0.00000 -0.00162 -0.00227
Se19 -0.00026 -0.00020 0.00057
Se20 -0.00076 0.00767 -0.00437
Se21 0.00036 0.00014 -0.00076
Se22 0.00048 -0.00027 0.00333
Se23 -0.00395 -0.14567 -0.01469
Se24 0.00003 -0.00229 0.00071

Si8 moved by 0.00006 0.00337 0.01462
F1 0.00002 0.00114 -0.00091
F2 0.00006 -0.00092 0.00131
Si1 -0.00012 -0.00030 -0.00017
Si2 0.00055 0.00017 -0.00043
Si3 -0.00001 0.00009 0.00252
Si4 0.00039 -0.00003 -0.00005
Si5 -0.00028 -0.00019 0.00000
Si6 0.00018 0.00072 0.00308
Si7 -0.00013 0.00081 0.00296
Si8 -0.00096 -0.02569 -0.23364
Fe1 -0.00058 -0.00002 0.00041
Fe2 0.00001 -0.00112 -0.00730
Fe3 -0.00033 0.00135 0.00124
Fe4 0.00002 -0.00050 0.00074
Fe5 0.00096 0.00957 -0.01080
Fe6 0.00012 0.00204 0.00476
Se1 0.00009 0.00121 -0.00208
Se2 0.00008 0.00151 -0.00102
Se3 0.00017 -0.00002 -0.00086
Se4 -0.00041 0.00088 0.00067
Se5 -0.00012 0.00019 0.00471
Se6 -0.00034 -0.00218 -0.00243
Se7 0.00033 0.00151 0.00055
Se8 0.00018 0.00006 -0.00411
Se9 0.00006 -0.00091 -0.00153
Se10 0.00021 0.00111 -0.00115
Se11 -0.00048 0.00317 -0.00536
Se12 -0.00035 -0.00145 -0.00025
Se13 -0.00017 -0.00070 0.00207
Se14 0.00043 0.00131 -0.00220
Se15 0.00129 -0.00165 -0.00126
Se16 -0.00072 -0.05089 0.10354
Se17 -0.00098 0.03366 0.12289
Se18 0.00003 0.00003 0.00001
Se19 -0.00026 -0.00033 0.00115
Se20 0.00074 -0.00583 0.00414
Se21 0.00036 0.00007 -0.00103
Se22 -0.00111 -0.00101 -0.00029
Se23 0.00105 0.03468 0.01946
Se24 0.00003 -0.00153 0.00065

Si8 moved by -0.00006 -0.00337 -0.01462
F1 0.00003 0.00139 0.00036
F2 0.00006 -0.00127 0.00208
Si1 -0.00014 -0.00013 -0.00181
Si2 0.00059 0.00207 0.00010
Si3 0.00001 0.00012 0.00063
Si4 -0.00041 -0.00224 -0.00127
Si5 -0.00028 -0.00045 -0.00129
Si6 0.00015 -0.00081 -0.00073
Si7 -0.00013 0.00003 -0.00070
Si8 0.00126 0.03237 0.24322
Fe1 -0.00013 -0.00072 -0.00137
Fe2 -0.00023 -0.00010 0.00529
Fe3 -0.00041 -0.00104 0.00034
Fe4 -0.00004 -0.00095 -0.00077
Fe5 -0.00085 -0.00985 0.01039
Fe6 -0.00012 -0.00175 -0.00581
Se1 0.00008 0.00106 -0.00099
Se2 0.00029 0.00133 0.00346
Se3 -0.00005 0.00085 0.00037
Se4 -0.00035 0.00101 0.00103
Se5 -0.00021 0.00152 -0.00309
Se6 -0.00004 -0.00085 -0.00072
Se7 0.00024 -0.00034 0.00059
Se8 -0.00051 0.00294 0.00190
Se9 0.00004 -0.00085 -0.00063
Se10 0.00057 -0.00139 0.00049
Se11 -0.00101 -0.00203 0.00115
Se12 -0.00036 -0.00051 0.00118
Se13 -0.00021 -0.00030 0.00365
Se14 0.00040 0.00155 -0.00168
Se15 0.00012 0.00234 0.00185
Se16 0.00093 0.05029 -0.10492
Se17 0.00255 -0.04226 -0.12955
Se18 -0.00001 -0.00133 -0.00157
Se19 -0.00010 0.00104 0.00266
Se20 -0.00114 0.00795 -0.00544
Se21 0.00036 0.00006 -0.00061
Se22 0.00063 -0.00086 0.00233
Se23 -0.00162 -0.03639 -0.02105
Se24 0.00006 -0.00146 0.00091

Fe1 moved by 0.01500 0.00005 0.00004
F1 -0.00059 0.00184 -0.00042
F2 0.00001 -0.00113 0.00165
Si1 -0.00014 -0.00024 -0.00113
Si2 0.00064 0.00120 -0.00003
Si3 0.00000 0.00014 0.00162
Si4 0.00019 -0.00176 -0.00098
Si5 -0.00028 -0.00038 -0.00078
Si6 0.00171 -0.00129 0.00195
Si7 -0.00012 0.00051 0.00125
Si8 0.00013 0.00109 0.00097
Fe1 -0.10580 -0.01495 0.00671
Fe2 -0.00012 -0.00089 -0.00108
Fe3 0.00097 -0.00048 0.00014
Fe4 0.00001 -0.00070 -0.00005
Fe5 0.00007 0.00010 -0.00008
Fe6 0.00001 0.00047 -0.00091
Se1 0.00008 0.00115 -0.00158
Se2 0.00023 0.00141 0.00140
Se3 0.00018 0.00058 -0.00020
Se4 -0.00051 0.00086 0.00079
Se5 -0.00031 0.00112 0.00096
Se6 0.04720 0.00477 -0.00638
Se7 0.00029 0.00058 0.00055
Se8 -0.00055 0.00146 -0.00125
Se9 0.00005 -0.00087 -0.00104
Se10 0.00399 0.00132 0.00021
Se11 -0.00077 0.00089 -0.00223
Se12 -0.00035 -0.00101 0.00051
Se13 -0.00163 -0.00023 0.00341
Se14 0.00041 0.00148 -0.00192
Se15 0.05392 0.00860 -0.00339
Se16 0.00008 0.00042 -0.00091
Se17 0.00077 -0.00268 0.00058
Se18 0.00001 -0.00061 -0.00081
Se19 -0.00018 0.00033 0.00192
Se20 -0.00035 0.00118 -0.00044
Se21 0.00034 0.00005 -0.00078
Se22 0.00065 -0.00189 0.00157
Se23 -0.00028 -0.00092 -0.00061
Se24 0.00004 -0.00155 0.00081

Fe1 moved by -0.01500 -0.00005 -0.00004
F1 0.00065 0.00070 -0.00005
F2 0.00012 -0.00109 0.00177
Si1 -0.00013 -0.00024 -0.00094
Si2 0.00050 0.00121 -0.00019
Si3 0.00000 0.00014 0.00167
Si4 -0.00009 -0.00222 -0.00128
Si5 -0.00029 -0.00032 -0.00060
Si6 -0.00140 0.00118 0.00021
Si7 -0.00014 0.00049 0.00132
Si8 0.00018 0.00155 0.00133
Fe1 0.10514 0.01525 -0.00726
Fe2 -0.00008 -0.00043 -0.00069
Fe3 -0.00167 0.00060 0.00141
Fe4 -0.00004 -0.00085 -0.00018
Fe5 0.00003 -0.00009 -0.00020
Fe6 0.00002 -0.00041 -0.00065
Se1 0.00009 0.00114 -0.00161
Se2 0.00013 0.00149 0.00144
Se3 0.00000 0.00070 -0.00015
Se4 -0.00025 0.00102 0.00093
Se5 -0.00005 0.00127 0.00115
Se6 -0.04747 -0.00586 0.00150
Se7 0.00028 0.00058 0.00052
Se8 0.00018 0.00163 -0.00101
Se9 0.00005 -0.00088 -0.00112
Se10 -0.00331 -0.00205 -0.00062
Se11 -0.00074 0.00111 -0.00217
Se12 -0.00035 -0.00101 0.00045
Se13 0.00126 -0.00075 0.00234
Se14 0.00042 0.00141 -0.00199
Se15 -0.05259 -0.01067 0.00544
Se16 0.00005 0.00027 -0.00101
Se17 0.00069 -0.00260 0.00037
Se18 0.00002 -0.00080 -0.00094
Se19 -0.00018 0.00033 0.00187
Se20 0.00000 0.00082 -0.00103
Se21 0.00038 0.00008 -0.00085
Se22 -0.00114 0.00005 0.00080
Se23 -0.00028 -0.00124 -0.00072
Se24 0.00004 -0.00152 0.00075

Fe1 moved by 0.00011 0.01500 -0.00008
F1 0.00038 0.00658 -0.00109
F2 0.00006 -0.00136 0.00160
Si1 -0.00013 -0.00045 -0.00217
Si2 0.00058 0.00185 0.00061
Si3 0.00000 0.00027 0.00169
Si4 0.00003 -0.00230 -0.00170
Si5 -0.00028 -0.00069 -0.00163
Si6 -0.00052 -0.01270 -0.00400
Si7 -0.00013 0.00077 0.00134
Si8 0.00021 0.00172 0.00140
Fe1 -0.01590 -0.10425 0.02931
Fe2 -0.00014 -0.00113 -0.00147
Fe3 -0.00066 -0.00748 -0.00080
Fe4 -0.00010 -0.00027 0.00000
Fe5 -0.00006 -0.00021 -0.00066
Fe6 0.00032 -0.00085 0.00016
Se1 0.00009 0.00134 -0.00162
Se2 0.00023 0.00125 0.00074
Se3 0.00007 0.00080 -0.00020
Se4 -0.00034 0.00095 0.00030
Se5 -0.00024 0.00075 0.00155
Se6 0.00448 0.04163 -0.02593
Se7 0.00029 0.00058 0.00056
Se8 0.00019 0.00210 -0.00067
Se9 0.00004 -0.00079 -0.00065
Se10 0.00077 0.01875 0.01489
Se11 -0.00086 0.00117 -0.00197
Se12 -0.00036 -0.00112 0.00079
Se13 -0.00018 0.00130 0.00659
Se14 0.00042 0.00178 -0.00172
Se15 0.01255 0.05252 -0.01588
Se16 0.00005 0.00021 -0.00099
Se17 0.00108 -0.00285 0.00033
Se18 0.00000 -0.00071 -0.00093
Se19 -0.00018 0.00028 0.00207
Se20 0.00031 0.00044 0.00071
Se21 0.00036 -0.00008 -0.00049
Se22 -0.00214 0.00331 -0.00061
Se23 -0.00030 -0.00137 -0.00061
Se24 0.00003 -0.00172 0.00112

Fe1 moved by -0.00011 -0.01500 0.00008
F1 -0.00034 -0.00406 0.00061
F2 0.00006 -0.00084 0.00181
Si1 -0.00014 -0.00003 0.00009
Si2 0.00055 0.00055 -0.00085
Si3 0.00000 0.00001 0.00160
Si4 0.00009 -0.00162 -0.00053
Si5 -0.00028 -0.00001 0.00024
Si6 0.00085 0.01256 0.00623
Si7 -0.00013 0.00024 0.00123
Si8 0.00010 0.00086 0.00086
Fe1 0.01548 0.10442 -0.03121
Fe2 -0.00006 -0.00020 -0.00029
Fe3 -0.00001 0.00751 0.00199
Fe4 0.00009 -0.00129 -0.00021
Fe5 0.00016 0.00023 0.00039
Fe6 -0.00031 0.00094 -0.00169
Se1 0.00008 0.00095 -0.00158
Se2 0.00013 0.00163 0.00208
Se3 0.00012 0.00046 -0.00017
Se4 -0.00042 0.00093 0.00142
Se5 -0.00012 0.00163 0.00054
Se6 -0.00459 -0.04380 0.02161
Se7 0.00028 0.00058 0.00051
Se8 -0.00056 0.00099 -0.00164
Se9 0.00006 -0.00096 -0.00150
Se10 -0.00003 -0.01895 -0.01433
Se11 -0.00064 0.00080 -0.00243
Se12 -0.00035 -0.00090 0.00016
Se13 -0.00020 -0.00228 -0.00079
Se14 0.00041 0.00112 -0.00219
Se15 -0.01173 -0.05375 0.01797
Se16 0.00008 0.00050 -0.00092
Se17 0.00037 -0.00241 0.00064
Se18 0.00002 -0.00068 -0.00080
Se19 -0.00018 0.00038 0.00173
Se20 -0.00067 0.00160 -0.00218
Se21 0.00036 0.00022 -0.00114
Se22 0.00170 -0.00523 0.00302
Se23 -0.00026 -0.00076 -0.00073
Se24 0.00005 -0.00135 0.00044

Fe1 moved by 0.00006 0.00337 0.01462
F1 0.00016 0.00257 -0.00311
F2 0.00007 -0.00053 0.00165
Si1 -0.00014 0.00021 0.00050
Si2 0.00060 -0.00034 -0.00123
Si3 0.00000 0.00008 0.00180
Si4 0.00022 -0.00254 -0.00175
Si5 -0.00029 0.00028 0.00069
Si6 0.00035 -0.00704 0.01627
Si7 -0.00013 0.00038 0.00148
Si8 0.00019 0.00224 0.00189
Fe1 0.00286 0.00384 -0.08304
Fe2 -0.00001 -0.00107 -0.00056
Fe3 -0.00181 -0.00804 0.00694
Fe4 0.00006 -0.00126 -0.00134
Fe5 0.00001 0.00014 0.00000
Fe6 -0.00006 0.00049 -0.00095
Se1 0.00009 0.00086 -0.00176
Se2 0.00022 0.00153 0.00145
Se3 0.00017 0.00074 -0.00043
Se4 -0.00035 0.00111 0.00194
Se5 -0.00026 0.00134 0.00151
Se6 -0.00327 -0.01135 0.01968
Se7 0.00029 0.00056 0.00038
Se8 -0.00020 0.00142 -0.00135
Se9 0.00006 -0.00100 -0.00171
Se10 -0.00018 0.02267 0.02636
Se11 -0.00082 0.00136 -0.00219
Se12 -0.00035 -0.00095 -0.00011
Se13 0.00019 0.00081 0.00173
Se14 0.00041 0.00102 -0.00232
Se15 -0.00022 -0.00340 0.01542
Se16 0.00003 0.00007 -0.00119
Se17 0.00090 -0.00311 0.00013
Se18 -0.00009 -0.00007 0.00030
Se19 -0.00019 0.00034 0.00171
Se20 0.00125 0.00098 0.00109
Se21 0.00037 0.00004 -0.00112
Se22 0.00015 -0.00137 0.00179
Se23 -0.00032 -0.00157 -0.00080
Se24 0.00005 -0.00146 0.00024

Fe1 moved by -0.00006 -0.00337 -0.01462
F1 -0.00013 -0.00013 0.00266
F2 0.00006 -0.00169 0.00176
Si1 -0.00013 -0.00070 -0.00260
Si2 0.00054 0.00276 0.00101
Si3 0.00000 0.00020 0.00149
Si4 -0.00010 -0.00134 -0.00045
Si5 -0.00028 -0.00099 -0.00209
Si6 0.00000 0.00712 -0.01424
Si7 -0.00013 0.00062 0.00108
Si8 0.00012 0.00030 0.00034
Fe1 -0.00357 -0.00715 0.08044
Fe2 -0.00019 -0.00027 -0.00119
Fe3 0.00107 0.00789 -0.00554
Fe4 -0.00008 -0.00031 0.00111
Fe5 0.00009 -0.00010 -0.00027
Fe6 0.00008 -0.00042 -0.00059
Se1 0.00008 0.00143 -0.00143
Se2 0.00014 0.00135 0.00139
Se3 0.00002 0.00050 0.00006
Se4 -0.00041 0.00076 -0.00022
Se5 -0.00009 0.00104 0.00056
Se6 0.00292 0.00890 -0.02291
Se7 0.00028 0.00060 0.00069
Se8 -0.00016 0.00168 -0.00098
Se9 0.00003 -0.00075 -0.00043
Se10 0.00092 -0.02167 -0.02463
Se11 -0.00068 0.00058 -0.00221
Se12 -0.00036 -0.00106 0.00108
Se13 -0.00060 -0.00182 0.00402
Se14 0.00042 0.00188 -0.00158
Se15 0.00163 0.00473 -0.01491
Se16 0.00009 0.00065 -0.00071
Se17 0.00056 -0.00215 0.00088
Se18 0.00012 -0.00132 -0.00205
Se19 -0.00018 0.00032 0.00209
Se20 -0.00159 0.00114 -0.00253
Se21 0.00035 0.00010 -0.00050
Se22 -0.00063 -0.00052 0.00063
Se23 -0.00025 -0.00055 -0.00053
Se24 0.00003 -0.00160 0.00133

Fe2 moved by 0.01500 0.00005 0.00004
F1 0.00002 0.00127 -0.00024
F2 0.00006 -0.00110 0.00170
Si1 -0.00013 -0.00025 -0.00103
Si2 0.00056 0.00121 -0.00009
Si3 -0.00001 0.00022 0.00167
Si4 0.00057 -0.00172 -0.00171
Si5 -0.00028 -0.00032 -0.00070
Si6 0.00017 -0.00008 0.00110
Si7 -0.00012 0.00047 0.00127
Si8 -0.00122 0.00096 0.00140
Fe1 -0.00037 -0.00047 -0.00048
Fe2 -0.09010 0.00813 -0.00857
Fe3 -0.00061 0.00005 0.00095
Fe4 0.00000 -0.00078 -0.00014
Fe5 0.00008 -0.00026 0.00005
Fe6 0.00010 0.00004 -0.00083
Se1 0.00008 0.00116 -0.00158
Se2 0.00014 0.00143 0.00144
Se3 0.00134 0.00108 0.00031
Se4 -0.00038 0.00094 0.00086
Se5 0.03660 -0.00365 0.00346
Se6 -0.00016 -0.00146 -0.00156
Se7 0.00033 0.00052 0.00051
Se8 0.00002 0.00152 -0.00111
Se9 0.00005 -0.00087 -0.00108
Se10 0.00026 -0.00039 -0.00016
Se11 -0.00005 0.00185 -0.00199
Se12 -0.00034 -0.00106 0.00044
Se13 -0.00019 -0.00049 0.00289
Se14 0.00042 0.00142 -0.00204
Se15 0.00097 0.00047 0.00035
Se16 -0.00183 0.00064 -0.00104
Se17 0.00026 -0.00231 0.00091
Se18 0.00002 -0.00069 -0.00087
Se19 -0.00022 0.00033 0.00188
Se20 0.00369 0.00074 -0.00237
Se21 0.00036 0.00006 -0.00081
Se22 -0.00047 -0.00100 0.00127
Se23 0.05037 -0.00609 0.00513
Se24 0.00004 -0.00152 0.00080

Fe2 moved by -0.01500 -0.00005 -0.00004
F1 0.00003 0.00128 -0.00024
F2 0.00006 -0.00111 0.00171
Si1 -0.00013 -0.00022 -0.00104
Si2 0.00058 0.00119 -0.00015
Si3 0.00002 0.00002 0.00155
Si4 -0.00045 -0.00240 -0.00069
Si5 -0.00028 -0.00037 -0.00067
Si6 0.00015 -0.00010 0.00107
Si7 -0.00014 0.00050 0.00123
Si8 0.00155 0.00187 0.00098
Fe1 -0.00033 -0.00039 -0.00068
Fe2 0.09004 -0.01021 0.00519
Fe3 -0.00007 -0.00004 0.00044
Fe4 -0.00002 -0.00076 -0.00006
Fe5 0.00001 0.00029 -0.00029
Fe6 -0.00008 0.00007 -0.00066
Se1 0.00009 0.00112 -0.00159
Se2 0.00022 0.00144 0.00134
Se3 -0.00116 0.00022 -0.00061
Se4 -0.00038 0.00095 0.00086
Se5 -0.03716 0.00847 -0.00212
Se6 -0.00021 -0.00148 -0.00150
Se7 0.00024 0.00065 0.00056
Se8 -0.00038 0.00154 -0.00117
Se9 0.00005 -0.00088 -0.00107
Se10 0.00045 -0.00013 -0.00007
Se11 -0.00146 0.00022 -0.00242
Se12 -0.00036 -0.00093 0.00052
Se13 -0.00020 -0.00048 0.00290
Se14 0.00041 0.00147 -0.00183
Se15 0.00044 0.00042 0.00046
Se16 0.00197 -0.00001 -0.00088
Se17 0.00120 -0.00301 0.00000
Se18 0.00001 -0.00070 -0.00085
Se19 -0.00014 0.00033 0.00193
Se20 -0.00406 0.00134 0.00094
Se21 0.00036 0.00008 -0.00081
Se22 -0.00003 -0.00089 0.00107
Se23 -0.05089 0.00218 -0.00415
Se24 0.00004 -0.00153 0.00076

Fe2 moved by 0.00011 0.01500 -0.00008
F1 0.00002 0.00146 -0.00030
F2 0.00006 -0.00115 0.00167
Si1 -0.00013 -0.00027 -0.00106
Si2 0.00057 0.00132 -0.00001
Si3 -0.00001 -0.00016 0.00213
Si4 0.00013 0.01501 0.00464
Si5 -0.00028 -0.00069 -0.00069
Si6 0.00015 -0.00046 0.00095
Si7 -0.00014 0.00078 0.00193
Si8 0.00007 0.00950 -0.00125
Fe1 -0.00057 -0.00088 -0.00091
Fe2 0.00874 -0.08805 0.02019
Fe3 -0.00025 -0.00392 0.00400
Fe4 -0.00003 -0.00057 0.00000
Fe5 0.00016 0.00102 -0.00144
Fe6 0.00010 -0.00027 -0.00023
Se1 0.00009 0.00114 -0.00179
Se2 0.00016 0.00143 0.00142
Se3 0.00046 -0.00381 -0.00335
Se4 -0.00038 0.00089 0.00076
Se5 -0.00687 0.03933 -0.01567
Se6 -0.00018 -0.00198 -0.00081
Se7 0.00033 0.00074 -0.00009
Se8 0.00005 0.00267 -0.00099
Se9 0.00005 -0.00088 -0.00109
Se10 -0.00013 -0.00024 0.00070
Se11 -0.00068 -0.00299 -0.00158
Se12 -0.00035 -0.00080 0.00070
Se13 -0.00019 -0.00042 0.00292
Se14 0.00043 0.00168 -0.00167
Se15 0.00100 -0.00004 -0.00163
Se16 0.00021 -0.00090 -0.00067
Se17 0.00013 -0.00346 -0.00055
Se18 0.00001 -0.00076 -0.00091
Se19 -0.00017 0.00048 0.00173
Se20 0.00023 0.02109 0.01316
Se21 0.00036 0.00014 -0.00091
Se22 -0.00054 0.00019 0.00001
Se23 -0.00263 0.01559 -0.01988
Se24 0.00004 -0.00177 0.00052

Fe2 moved by -0.00011 -0.01500 0.00008
F1 0.00003 0.00111 -0.00016
F2 0.00006 -0.00108 0.00174
Si1 -0.00013 -0.00023 -0.00106
Si2 0.00057 0.00115 -0.00017
Si3 0.00002 0.00050 0.00126
Si4 -0.00001 -0.01846 -0.00670
Si5 -0.00028 -0.00004 -0.00074
Si6 0.00017 0.00022 0.00112
Si7 -0.00012 0.00026 0.00071
Si8 0.00028 -0.00709 0.00355
Fe1 -0.00012 0.00004 -0.00029
Fe2 -0.00873 0.08496 -0.02106
Fe3 -0.00045 0.00394 -0.00279
Fe4 0.00001 -0.00099 -0.00024
Fe5 -0.00006 -0.00101 0.00111
Fe6 -0.00008 0.00030 -0.00140
Se1 0.00008 0.00116 -0.00143
Se2 0.00020 0.00148 0.00148
Se3 -0.00025 0.00496 0.00294
Se4 -0.00038 0.00099 0.00094
Se5 0.00622 -0.03489 0.01672
Se6 -0.00018 -0.00097 -0.00217
Se7 0.00024 0.00041 0.00113
Se8 -0.00042 0.00047 -0.00128
Se9 0.00005 -0.00087 -0.00106
Se10 0.00084 -0.00026 -0.00090
Se11 -0.00083 0.00487 -0.00280
Se12 -0.00036 -0.00124 0.00026
Se13 -0.00020 -0.00055 0.00291
Se14 0.00040 0.00123 -0.00226
Se15 0.00040 0.00095 0.00251
Se16 -0.00006 0.00161 -0.00124
Se17 0.00133 -0.00177 0.00154
Se18 0.00002 -0.00067 -0.00089
Se19 -0.00019 0.00017 0.00205
Se20 -0.00052 -0.01952 -0.01529
Se21 0.00036 0.00000 -0.00072
Se22 0.00005 -0.00204 0.00241
Se23 0.00202 -0.01777 0.01921
Se24 0.00004 -0.00132 0.00103

Fe2 moved by 0.00006 0.00337 0.01462
F1 0.00002 0.00136 -0.00058
F2 0.00006 -0.00104 0.00148
Si1 -0.00013 -0.00037 -0.00078
Si2 0.00056 0.00099 0.00002
Si3 -0.00002 0.00073 0.00321
Si4 -0.00032 0.01131 -0.01362
Si5 -0.00028 -0.00046 -0.00055
Si6 0.00014 -0.00006 0.00185
Si7 -0.00015 0.00092 0.00275
Si8 -0.00048 -0.00766 -0.00326
Fe1 -0.00059 -0.00108 -0.00021
Fe2 -0.00501 0.00110 -0.07216
Fe3 -0.00018 -0.00374 0.00782
Fe4 -0.00002 -0.00065 0.00019
Fe5 0.00003 -0.00128 -0.00129
Fe6 0.00011 0.00019 -0.00052
Se1 0.00009 0.00122 -0.00198
Se2 0.00015 0.00128 0.00101
Se3 0.00004 -0.00613 0.00217
Se4 -0.00038 0.00085 0.00074
Se5 0.00107 -0.00541 0.01596
Se6 -0.00011 -0.00178 -0.00152
Se7 0.00034 0.00037 0.00038
Se8 -0.00016 0.00155 -0.00034
Se9 0.00005 -0.00088 -0.00125
Se10 -0.00040 -0.00119 0.00251
Se11 -0.00061 -0.00050 0.00084
Se12 -0.00035 -0.00135 0.00029
Se13 -0.00019 -0.00052 0.00259
Se14 0.00043 0.00149 -0.00252
Se15 0.00103 -0.00003 -0.00158
Se16 0.00010 0.00435 -0.00116
Se17 0.00028 0.00113 0.00161
Se18 0.00001 -0.00054 -0.00060
Se19 -0.00014 0.00050 0.00124
Se20 -0.00020 0.02486 0.02073
Se21 0.00036 0.00008 -0.00099
Se22 -0.00054 -0.00014 0.00029
Se23 0.00536 -0.01762 0.03680
Se24 0.00004 -0.00184 0.00043

Fe2 moved by -0.00006 -0.00337 -0.01462
F1 0.00003 0.00120 0.00011
F2 0.00006 -0.00118 0.00193
Si1 -0.00013 -0.00012 -0.00131
Si2 0.00058 0.00144 -0.00023
Si3 0.00002 -0.00042 0.00012
Si4 0.00039 -0.01520 0.01109
Si5 -0.00028 -0.00025 -0.00085
Si6 0.00018 -0.00014 0.00026
Si7 -0.00011 0.00010 -0.00015
Si8 0.00082 0.01019 0.00551
Fe1 -0.00011 0.00027 -0.00096
Fe2 0.00458 0.00044 0.07177
Fe3 -0.00051 0.00375 -0.00669
Fe4 0.00000 -0.00090 -0.00041
Fe5 0.00007 0.00129 0.00097
Fe6 -0.00008 -0.00012 -0.00104
Se1 0.00007 0.00107 -0.00122
Se2 0.00022 0.00162 0.00184
Se3 0.00013 0.00730 -0.00242
Se4 -0.00038 0.00104 0.00097
Se5 -0.00141 0.00757 -0.01355
Se6 -0.00025 -0.00117 -0.00150
Se7 0.00023 0.00078 0.00068
Se8 -0.00019 0.00154 -0.00194
Se9 0.00005 -0.00087 -0.00090
Se10 0.00113 0.00065 -0.00279
Se11 -0.00090 0.00241 -0.00520
Se12 -0.00036 -0.00067 0.00067
Se13 -0.00020 -0.00045 0.00322
Se14 0.00040 0.00141 -0.00139
Se15 0.00037 0.00093 0.00246
Se16 0.00005 -0.00364 -0.00075
Se17 0.00118 -0.00637 -0.00061
Se18 0.00002 -0.00087 -0.00116
Se19 -0.00023 0.00016 0.00254
Se20 -0.00008 -0.02451 -0.02397
Se21 0.00036 0.00005 -0.00063
Se22 0.00005 -0.00172 0.00210
Se23 -0.00580 0.01464 -0.03769
Se24 0.00004 -0.00124 0.00113

Fe3 moved by 0.01500 0.00005 0.00004
F1 -0.00012 0.00124 -0.00024
F2 0.00007 -0.00111 0.00175
Si1 -0.00013 -0.00024 -0.00104
Si2 0.00052 0.00126 -0.00014
Si3 0.00000 0.00014 0.00164
Si4 0.00010 -0.00195 -0.00119
Si5 -0.00028 -0.00035 -0.00069
Si6 -0.00010 0.00000 0.00122
Si7 -0.00013 0.00050 0.00127
Si8 0.00008 0.00133 0.00115
Fe1 0.00098 -0.00081 -0.00205
Fe2 -0.00037 -0.00055 -0.00069
Fe3 -0.14214 -0.00273 0.00090
Fe4 0.00010 -0.00090 -0.00008
Fe5 0.00033 -0.00012 -0.00014
Fe6 0.00001 0.00003 -0.00089
Se1 0.00008 0.00114 -0.00159
Se2 0.00005 0.00153 0.00153
Se3 0.00008 0.00064 -0.00017
Se4 -0.00046 0.00098 0.00089
Se5 -0.00081 0.00122 0.00102
Se6 -0.00107 -0.00146 -0.00137
Se7 0.00029 0.00058 0.00054
Se8 -0.00010 0.00165 -0.00120
Se9 0.00005 -0.00088 -0.00108
Se10 0.06585 0.00240 -0.00113
Se11 -0.00048 0.00111 -0.00225
Se12 -0.00035 -0.00101 0.00048
Se13 -0.00043 -0.00050 0.00286
Se14 0.00041 0.00144 -0.00195
Se15 0.00864 0.00119 0.00089
Se16 0.00009 0.00035 -0.00097
Se17 -0.00005 -0.00249 0.00037
Se18 0.00003 -0.00075 -0.00091
Se19 -0.00019 0.00033 0.00189
Se20 0.07015 0.00034 0.00109
Se21 0.00035 0.00007 -0.00082
Se22 -0.00057 -0.00097 0.00103
Se23 -0.00052 -0.00112 -0.00074
Se24 0.00004 -0.00153 0.00078

Fe3 moved by -0.01500 -0.00005 -0.00004
F1 0.00017 0.00133 -0.00024
F2 0.00005 -0.00111 0.00166
Si1 -0.00013 -0.00024 -0.00106
Si2 0.00062 0.00117 -0.00007
Si3 0.00001 0.00015 0.00165
Si4 -0.00001 -0.00198 -0.00104
Si5 -0.00028 -0.00036 -0.00071
Si6 0.00042 -0.00023 0.00089
Si7 -0.00013 0.00051 0.00129
Si8 0.00023 0.00124 0.00109
Fe1 -0.00167 -0.00007 0.00076
Fe2 0.00017 -0.00075 -0.00101
Fe3 0.14141 0.00129 -0.00168
Fe4 -0.00013 -0.00064 -0.00013
Fe5 -0.00023 0.00011 -0.00016
Fe6 0.00002 0.00003 -0.00065
Se1 0.00009 0.00115 -0.00160
Se2 0.00032 0.00137 0.00129
Se3 0.00010 0.00061 -0.00019
Se4 -0.00030 0.00091 0.00081
Se5 0.00046 0.00109 0.00105
Se6 0.00070 -0.00149 -0.00159
Se7 0.00028 0.00058 0.00053
Se8 -0.00026 0.00144 -0.00106
Se9 0.00005 -0.00088 -0.00107
Se10 -0.06513 0.00033 -0.00032
Se11 -0.00104 0.00084 -0.00215
Se12 -0.00035 -0.00101 0.00048
Se13 0.00004 -0.00047 0.00295
Se14 0.00041 0.00146 -0.00195
Se15 -0.00721 -0.00001 0.00028
Se16 0.00003 0.00036 -0.00094
Se17 0.00153 -0.00274 0.00061
Se18 0.00000 -0.00066 -0.00084
Se19 -0.00018 0.00033 0.00190
Se20 -0.07046 -0.00031 0.00054
Se21 0.00037 0.00006 -0.00081
Se22 0.00006 -0.00087 0.00130
Se23 -0.00004 -0.00101 -0.00064
Se24 0.00004 -0.00154 0.00078

Fe3 moved by 0.00011 0.01500 -0.00008
F1 0.00000 0.00196 -0.00070
F2 0.00006 -0.00117 0.00170
Si1 -0.00013 -0.00029 -0.00124
Si2 0.00061 0.00131 -0.00019
Si3 0.00000 0.00016 0.00176
Si4 -0.00016 -0.00302 -0.00143
Si5 -0.00028 -0.00046 -0.00088
Si6 0.00014 -0.00180 0.00114
Si7 -0.00013 0.00066 0.00151
Si8 0.00028 0.00302 0.00197
Fe1 -0.00082 -0.00793 -0.00702
Fe2 -0.00004 -0.00467 -0.00385
Fe3 -0.00311 -0.14043 0.04739
Fe4 -0.00014 -0.00058 0.00094
Fe5 -0.00009 -0.00034 -0.00106
Fe6 0.00016 -0.00004 -0.00069
Se1 0.00008 0.00118 -0.00170
Se2 0.00038 0.00193 0.00049
Se3 -0.00006 0.00105 -0.00055
Se4 -0.00038 0.00103 0.00067
Se5 -0.00044 0.00233 0.00343
Se6 -0.00058 -0.00076 0.00020
Se7 0.00029 0.00062 0.00044
Se8 0.00000 0.00171 0.00033
Se9 0.00005 -0.00086 -0.00101
Se10 0.00214 0.08237 -0.02961
Se11 -0.00086 0.00154 -0.00199
Se12 -0.00035 -0.00102 0.00055
Se13 -0.00027 -0.00013 0.00344
Se14 0.00042 0.00154 -0.00188
Se15 0.00234 0.03160 0.02853
Se16 0.00008 -0.00004 -0.00111
Se17 0.00099 -0.00143 -0.00072
Se18 0.00003 -0.00059 -0.00075
Se19 -0.00018 0.00029 0.00194
Se20 0.00082 0.03318 -0.04110
Se21 0.00036 0.00005 -0.00077
Se22 -0.00099 0.00133 -0.00029
Se23 -0.00023 -0.00168 0.00134
Se24 0.00004 -0.00163 0.00079

Fe3 moved by -0.00011 -0.01500 0.00008
F1 0.00005 0.00059 0.00025
F2 0.00007 -0.00105 0.00172
Si1 -0.00013 -0.00020 -0.00086
Si2 0.00053 0.00112 -0.00002
Si3 0.00000 0.00013 0.00152
Si4 0.00026 -0.00076 -0.00072
Si5 -0.00028 -0.00025 -0.00053
Si6 0.00019 0.00161 0.00094
Si7 -0.00013 0.00034 0.00104
Si8 0.00003 -0.00048 0.00022
Fe1 0.00014 0.00710 0.00593
Fe2 -0.00016 0.00326 0.00209
Fe3 0.00244 0.13817 -0.04415
Fe4 0.00012 -0.00098 -0.00115
Fe5 0.00020 0.00033 0.00079
Fe6 -0.00014 0.00012 -0.00088
Se1 0.00008 0.00111 -0.00148
Se2 -0.00002 0.00096 0.00236
Se3 0.00024 0.00017 0.00017
Se4 -0.00038 0.00086 0.00104
Se5 0.00008 0.00000 -0.00141
Se6 0.00021 -0.00216 -0.00325
Se7 0.00028 0.00055 0.00063
Se8 -0.00037 0.00136 -0.00262
Se9 0.00005 -0.00089 -0.00113
Se10 -0.00137 -0.08044 0.02806
Se11 -0.00064 0.00037 -0.00243
Se12 -0.00035 -0.00099 0.00041
Se13 -0.00012 -0.00084 0.00238
Se14 0.00041 0.00136 -0.00201
Se15 -0.00093 -0.03139 -0.02900
Se16 0.00004 0.00076 -0.00080
Se17 0.00042 -0.00375 0.00171
Se18 0.00000 -0.00082 -0.00101
Se19 -0.00019 0.00036 0.00185
Se20 -0.00124 -0.03060 0.04037
Se21 0.00036 0.00008 -0.00086
Se22 0.00053 -0.00328 0.00268
Se23 -0.00033 -0.00041 -0.00266
Se24 0.00004 -0.00144 0.00078

Fe3 moved by 0.00006 0.00337 0.01462
F1 0.00004 0.00089 -0.00032
F2 0.00005 -0.00104 0.00153
Si1 -0.00013 -0.00015 -0.00078
Si2 0.00060 0.00078 -0.00058
Si3 0.00000 0.00012 0.00174
Si4 -0.00040 -0.00400 -0.00023
Si5 -0.00028 -0.00029 -0.00046
Si6 0.00009 0.00051 0.00238
Si7 -0.00014 0.00055 0.00141
Si8 0.00038 0.00203 0.00165
Fe1 -0.00106 -0.00335 0.00456
Fe2 0.00015 0.00174 0.00493
Fe3 0.00015 0.01484 -0.11317
Fe4 -0.00018 0.00011 0.00084
Fe5 -0.00036 0.00047 -0.00221
Fe6 0.00026 -0.00079 0.00122
Se1 0.00008 0.00108 -0.00170
Se2 0.00021 0.00077 -0.00001
Se3 -0.00031 0.00098 -0.00037
Se4 -0.00040 0.00102 0.00082
Se5 0.00000 0.00235 0.00094
Se6 -0.00043 -0.00279 -0.00009
Se7 0.00029 0.00060 0.00048
Se8 0.00032 0.00225 0.00072
Se9 0.00005 -0.00091 -0.00117
Se10 0.00102 -0.01066 0.00644
Se11 -0.00099 0.00045 -0.00201
Se12 -0.00035 -0.00099 0.00040
Se13 -0.00030 -0.00053 0.00261
Se14 0.00041 0.00139 -0.00202
Se15 0.00191 0.03286 0.04699
Se16 0.00009 -0.00001 -0.00090
Se17 0.00223 -0.00593 0.00205
Se18 0.00008 -0.00038 -0.00005
Se19 -0.00017 0.00030 0.00191
Se20 -0.00055 -0.03364 0.04605
Se21 0.00036 0.00007 -0.00090
Se22 -0.00202 0.00310 -0.00255
Se23 -0.00074 -0.00225 -0.00081
Se24 0.00004 -0.00156 0.00065

Fe3 moved by -0.00006 -0.00337 -0.01462
F1 0.00001 0.00164 -0.00012
F2 0.00007 -0.00118 0.00189
Si1 -0.00013 -0.00033 -0.00132
Si2 0.00054 0.00165 0.00034
Si3 0.00000 0.00016 0.00153
Si4 0.00049 0.00028 -0.00181
Si5 -0.00028 -0.00042 -0.00095
Si6 0.00024 -0.00067 -0.00032
Si7 -0.00012 0.00044 0.00112
Si8 -0.00007 0.00041 0.00044
Fe1 0.00042 0.00267 -0.00564
Fe2 -0.00032 -0.00318 -0.00670
Fe3 -0.00092 -0.01048 0.11648
Fe4 0.00016 -0.00165 -0.00099
Fe5 0.00048 -0.00046 0.00191
Fe6 -0.00026 0.00091 -0.00278
Se1 0.00008 0.00121 -0.00148
Se2 0.00015 0.00211 0.00284
Se3 0.00050 0.00022 -0.00002
Se4 -0.00036 0.00087 0.00089
Se5 -0.00038 0.00003 0.00095
Se6 0.00008 -0.00007 -0.00304
Se7 0.00029 0.00056 0.00060
Se8 -0.00069 0.00076 -0.00295
Se9 0.00005 -0.00085 -0.00097
Se10 -0.00036 0.00920 -0.00624
Se11 -0.00051 0.00140 -0.00241
Se12 -0.00036 -0.00102 0.00057
Se13 -0.00009 -0.00045 0.00321
Se14 0.00041 0.00151 -0.00187
Se15 -0.00055 -0.03438 -0.04892
Se16 0.00004 0.00076 -0.00097
Se17 -0.00080 0.00076 -0.00100
Se18 -0.00006 -0.00103 -0.00170
Se19 -0.00019 0.00036 0.00188
Se20 0.00023 0.03462 -0.04711
Se21 0.00036 0.00006 -0.00072
Se22 0.00166 -0.00514 0.00494
Se23 0.00017 0.00023 -0.00050
Se24 0.00004 -0.00150 0.00092

Fe4 moved by 0.01500 0.00005 0.00004
F1 0.00007 0.00122 -0.00024
F2 0.00102 -0.00109 0.00172
Si1 -0.00015 -0.00024 -0.00103
Si2 -0.00018 0.00119 -0.00016
Si3 0.00000 0.00014 0.00165
Si4 0.00021 -0.00198 -0.00115
Si5 -0.00029 -0.00035 -0.00068
Si6 0.00019 -0.00003 0.00115
Si7 -0.00013 0.00050 0.00129
Si8 0.00018 0.00130 0.00114
Fe1 -0.00033 -0.00052 -0.00051
Fe2 -0.00009 -0.00068 -0.00089
Fe3 -0.00022 -0.00012 0.00050
Fe4 -0.08761 -0.00070 -0.00008
Fe5 -0.00001 -0.00005 -0.00022
Fe6 0.00105 0.00016 -0.00086
Se1 0.00009 0.00114 -0.00160
Se2 0.05086 0.00049 0.00213
Se3 0.00020 0.00064 -0.00018
Se4 0.00102 0.00097 0.00089
Se5 -0.00028 0.00125 0.00104
Se6 -0.00016 -0.00136 -0.00168
Se7 0.00029 0.00058 0.00053
Se8 -0.00112 0.00146 -0.00105
Se9 0.00010 -0.00087 -0.00107
Se10 0.00032 -0.00023 -0.00007
Se11 -0.00068 0.00109 -0.00223
Se12 -0.00035 -0.00101 0.00047
Se13 -0.00018 -0.00050 0.00289
Se14 0.00041 0.00144 -0.00196
Se15 0.00066 0.00051 0.00059
Se16 0.00013 0.00037 -0.00096
Se17 0.00030 -0.00265 0.00049
Se18 0.02730 0.00016 -0.00151
Se19 -0.00018 0.00033 0.00189
Se20 -0.00027 0.00110 -0.00068
Se21 0.00037 0.00007 -0.00081
Se22 0.00770 -0.00112 0.00111
Se23 -0.00027 -0.00107 -0.00067
Se24 0.00004 -0.00153 0.00077

Fe4 moved by -0.01500 -0.00005 -0.00004
F1 -0.00002 0.00136 -0.00025
F2 -0.00090 -0.00108 0.00164
Si1 -0.00011 -0.00020 -0.00098
Si2 0.00132 0.00126 0.00012
Si3 0.00000 0.00013 0.00163
Si4 -0.00011 -0.00189 -0.00103
Si5 -0.00028 -0.00033 -0.00065
Si6 0.00013 -0.00020 0.00101
Si7 -0.00013 0.00049 0.00126
Si8 0.00013 0.00120 0.00109
Fe1 -0.00037 -0.00034 -0.00068
Fe2 -0.00011 -0.00065 -0.00089
Fe3 -0.00046 0.00014 0.00078
Fe4 0.08757 0.00058 0.00016
Fe5 0.00011 0.00005 -0.00010
Fe6 -0.00102 -0.00016 -0.00074
Se1 0.00008 0.00112 -0.00160
Se2 -0.05049 -0.00018 0.00222
Se3 -0.00002 0.00060 -0.00019
Se4 -0.00179 0.00091 0.00076
Se5 -0.00008 0.00109 0.00103
Se6 -0.00020 -0.00157 -0.00134
Se7 0.00028 0.00058 0.00054
Se8 0.00076 0.00171 -0.00133
Se9 0.00000 -0.00089 -0.00109
Se10 0.00040 -0.00031 -0.00014
Se11 -0.00083 0.00086 -0.00216
Se12 -0.00035 -0.00099 0.00046
Se13 -0.00021 -0.00048 0.00290
Se14 0.00041 0.00144 -0.00195
Se15 0.00076 0.00037 0.00029
Se16 0.00000 0.00036 -0.00094
Se17 0.00116 -0.00257 0.00050
Se18 -0.02727 -0.00024 -0.00180
Se19 -0.00018 0.00033 0.00190
Se20 -0.00008 0.00097 -0.00077
Se21 0.00035 0.00006 -0.00083
Se22 -0.00821 -0.00098 0.00108
Se23 -0.00029 -0.00102 -0.00066
Se24 0.00004 -0.00153 0.00075

Fe4 moved by 0.00011 0.01500 -0.00008
F1 0.00005 0.00042 -0.00004
F2 0.00005 0.00351 0.00522
Si1 -0.00012 0.00014 -0.00062
Si2 0.00064 -0.02319 -0.00659
Si3 0.00001 0.00018 0.00169
Si4 -0.00018 -0.00233 -0.00146
Si5 -0.00028 -0.00075 -0.00142
Si6 0.00017 0.00012 0.00023
Si7 -0.00013 0.00061 0.00135
Si8 0.00026 0.00184 0.00126
Fe1 -0.00026 0.00007 -0.00118
Fe2 -0.00011 -0.00045 -0.00080
Fe3 -0.00048 0.00022 0.00151
Fe4 -0.00103 -0.11071 0.03298
Fe5 -0.00011 -0.00085 -0.00091
Fe6 -0.00025 -0.01032 -0.00785
Se1 0.00008 0.00093 -0.00182
Se2 0.00070 0.06427 -0.02278
Se3 -0.00005 0.00066 -0.00013
Se4 -0.00034 0.00859 -0.00246
Se5 -0.00016 0.00117 0.00127
Se6 -0.00018 -0.00185 -0.00029
Se7 0.00028 0.00059 0.00055
Se8 -0.00018 0.00144 0.00237
Se9 0.00002 -0.00103 -0.00110
Se10 0.00059 0.00061 -0.00052
Se11 -0.00088 0.00115 -0.00195
Se12 -0.00035 -0.00096 0.00072
Se13 -0.00018 -0.00043 0.00318
Se14 0.00041 0.00156 -0.00182
Se15 0.00018 0.00175 -0.00100
Se16 0.00005 0.00023 -0.00112
Se17 0.00111 -0.00281 0.00035
Se18 0.00028 0.03892 -0.02341
Se19 -0.00018 0.00028 0.00188
Se20 -0.00019 0.00133 -0.00082
Se21 0.00036 0.00027 -0.00060
Se22 0.00066 0.02768 0.02630
Se23 -0.00028 -0.00120 -0.00067
Se24 0.00004 -0.00167 0.00048

Fe4 moved by -0.00011 -0.01500 0.00008
F1 0.00000 0.00218 -0.00043
F2 0.00007 -0.00579 -0.00185
Si1 -0.00014 -0.00062 -0.00147
Si2 0.00050 0.02589 0.00659
Si3 0.00000 0.00011 0.00161
Si4 0.00027 -0.00165 -0.00081
Si5 -0.00028 0.00005 0.00003
Si6 0.00015 -0.00037 0.00186
Si7 -0.00013 0.00040 0.00123
Si8 0.00006 0.00079 0.00104
Fe1 -0.00042 -0.00094 0.00001
Fe2 -0.00009 -0.00087 -0.00096
Fe3 -0.00021 -0.00018 -0.00019
Fe4 0.00105 0.11061 -0.03493
Fe5 0.00020 0.00084 0.00061
Fe6 0.00026 0.01049 0.00635
Se1 0.00008 0.00136 -0.00137
Se2 -0.00041 -0.06364 0.02692
Se3 0.00023 0.00061 -0.00023
Se4 -0.00042 -0.00683 0.00420
Se5 -0.00019 0.00121 0.00085
Se6 -0.00018 -0.00110 -0.00272
Se7 0.00029 0.00057 0.00052
Se8 -0.00018 0.00158 -0.00453
Se9 0.00008 -0.00072 -0.00105
Se10 0.00014 -0.00114 0.00029
Se11 -0.00063 0.00086 -0.00244
Se12 -0.00035 -0.00106 0.00024
Se13 -0.00021 -0.00054 0.00264
Se14 0.00042 0.00134 -0.00209
Se15 0.00116 -0.00081 0.00183
Se16 0.00008 0.00047 -0.00080
Se17 0.00038 -0.00246 0.00060
Se18 -0.00022 -0.04020 0.02065
Se19 -0.00019 0.00037 0.00191
Se20 -0.00016 0.00069 -0.00064
Se21 0.00036 -0.00014 -0.00103
Se22 -0.00109 -0.02900 -0.02285
Se23 -0.00029 -0.00096 -0.00067
Se24 0.00004 -0.00140 0.00108

Fe4 moved by 0.00006 0.00337 0.01462
F1 0.00005 0.00384 0.00043
F2 0.00006 0.00263 -0.00144
Si1 -0.00013 0.00189 0.00232
Si2 0.00058 -0.01188 0.01534
Si3 0.00001 -0.00020 0.00185
Si4 -0.00040 -0.00294 -0.00152
Si5 -0.00028 0.00028 0.00137
Si6 0.00015 -0.00378 -0.00315
Si7 -0.00014 0.00075 0.00151
Si8 0.00034 0.00226 0.00171
Fe1 -0.00025 -0.00026 -0.00193
Fe2 -0.00014 -0.00048 -0.00059
Fe3 -0.00036 0.00107 0.00149
Fe4 -0.00035 0.00534 -0.10049
Fe5 -0.00027 -0.00055 -0.00041
Fe6 -0.00051 -0.00752 0.00599
Se1 0.00008 -0.00019 -0.00261
Se2 0.00075 -0.00735 0.01407
Se3 -0.00019 0.00073 -0.00020
Se4 -0.00030 0.00294 -0.00667
Se5 -0.00007 0.00146 0.00123
Se6 -0.00008 -0.00299 0.00283
Se7 0.00028 0.00062 0.00029
Se8 -0.00004 -0.00061 0.00435
Se9 0.00002 -0.00156 -0.00162
Se10 0.00042 -0.00039 -0.00015
Se11 -0.00100 0.00144 -0.00230
Se12 -0.00035 -0.00065 -0.00035
Se13 -0.00016 -0.00015 0.00437
Se14 0.00041 0.00103 -0.00210
Se15 -0.00016 0.00367 -0.00149
Se16 0.00002 0.00012 -0.00136
Se17 0.00151 -0.00319 0.00015
Se18 0.00009 -0.01713 0.02843
Se19 -0.00017 0.00017 0.00169
Se20 -0.00033 0.00076 -0.00117
Se21 0.00036 -0.00031 -0.00144
Se22 0.00078 0.03438 0.04338
Se23 -0.00029 -0.00136 -0.00083
Se24 0.00006 -0.00186 -0.00098

Fe4 moved by -0.00006 -0.00337 -0.01462
F1 0.00001 -0.00128 -0.00091
F2 0.00007 -0.00492 0.00486
Si1 -0.00013 -0.00240 -0.00445
Si2 0.00056 0.01456 -0.01588
Si3 0.00000 0.00050 0.00144
Si4 0.00048 -0.00096 -0.00071
Si5 -0.00028 -0.00099 -0.00279
Si6 0.00018 0.00360 0.00532
Si7 -0.00012 0.00025 0.00106
Si8 -0.00002 0.00030 0.00053
Fe1 -0.00042 -0.00067 0.00083
Fe2 -0.00006 -0.00082 -0.00117
Fe3 -0.00034 -0.00106 -0.00025
Fe4 0.00036 -0.00999 0.09834
Fe5 0.00035 0.00046 0.00001
Fe6 0.00049 0.00747 -0.00733
Se1 0.00009 0.00250 -0.00057
Se2 -0.00037 0.01069 -0.01176
Se3 0.00036 0.00053 -0.00016
Se4 -0.00046 -0.00122 0.00837
Se5 -0.00029 0.00088 0.00085
Se6 -0.00026 0.00011 -0.00593
Se7 0.00029 0.00054 0.00078
Se8 -0.00032 0.00358 -0.00623
Se9 0.00008 -0.00017 -0.00050
Se10 0.00030 -0.00014 -0.00006
Se11 -0.00053 0.00054 -0.00207
Se12 -0.00036 -0.00137 0.00132
Se13 -0.00023 -0.00082 0.00143
Se14 0.00042 0.00187 -0.00180
Se15 0.00134 -0.00263 0.00230
Se16 0.00010 0.00060 -0.00054
Se17 -0.00001 -0.00206 0.00083
Se18 -0.00009 0.01631 -0.03022
Se19 -0.00019 0.00049 0.00210
Se20 -0.00002 0.00126 -0.00029
Se21 0.00036 0.00045 -0.00017
Se22 -0.00105 -0.03400 -0.03866
Se23 -0.00027 -0.00076 -0.00051
Se24 0.00002 -0.00121 0.00256

Fe5 moved by 0.01500 0.00005 0.00004
F1 0.00002 0.00121 -0.00028
F2 0.00006 -0.00108 0.00172
Si1 -0.00014 -0.00023 -0.00099
Si2 0.00055 0.00116 -0.00013
Si3 0.00000 0.00015 0.00165
Si4 -0.00066 -0.00180 -0.00150
Si5 -0.00028 -0.00033 -0.00064
Si6 0.00016 0.00010 0.00132
Si7 -0.00015 0.00046 0.00126
Si8 -0.00023 0.00126 0.00205
Fe1 -0.00032 -0.00054 -0.00060
Fe2 -0.00007 -0.00054 -0.00092
Fe3 -0.00006 -0.00015 0.00023
Fe4 -0.00007 -0.00095 -0.00041
Fe5 -0.08942 -0.00267 -0.00090
Fe6 -0.00014 0.00011 -0.00125
Se1 0.00010 0.00114 -0.00158
Se2 0.00047 0.00151 0.00169
Se3 -0.00135 0.00063 -0.00015
Se4 -0.00038 0.00093 0.00091
Se5 -0.00061 0.00129 0.00088
Se6 -0.00022 -0.00131 -0.00185
Se7 0.00027 0.00057 0.00054
Se8 0.00418 0.00222 -0.00016
Se9 0.00005 -0.00088 -0.00109
Se10 -0.00027 -0.00022 0.00008
Se11 0.05232 0.00167 -0.00131
Se12 -0.00035 -0.00101 0.00045
Se13 -0.00021 -0.00053 0.00283
Se14 0.00041 0.00143 -0.00197
Se15 0.00052 0.00044 0.00070
Se16 0.00146 0.00035 -0.00097
Se17 0.03350 -0.00057 -0.00082
Se18 0.00004 -0.00062 -0.00085
Se19 -0.00014 0.00035 0.00188
Se20 0.00091 0.00082 -0.00069
Se21 0.00036 0.00007 -0.00083
Se22 -0.00069 -0.00124 0.00179
Se23 0.00030 -0.00169 -0.00087
Se24 0.00006 -0.00151 0.00077

Fe5 moved by -0.01500 -0.00005 -0.00004
F1 0.00003 0.00134 -0.00019
F2 0.00006 -0.00113 0.00170
Si1 -0.00013 -0.00025 -0.00110
Si2 0.00059 0.00126 -0.00009
Si3 0.00000 0.00013 0.00162
Si4 0.00075 -0.00202 -0.00070
Si5 -0.00028 -0.00038 -0.00075
Si6 0.00017 -0.00030 0.00081
Si7 -0.00012 0.00053 0.00128
Si8 0.00056 0.00119 0.00021
Fe1 -0.00037 -0.00032 -0.00058
Fe2 -0.00014 -0.00077 -0.00082
Fe3 -0.00062 0.00015 0.00103
Fe4 0.00004 -0.00063 0.00015
Fe5 0.08952 0.00191 -0.00118
Fe6 0.00016 -0.00004 -0.00032
Se1 0.00007 0.00115 -0.00161
Se2 -0.00010 0.00139 0.00116
Se3 0.00152 0.00058 -0.00021
Se4 -0.00039 0.00096 0.00080
Se5 0.00026 0.00108 0.00117
Se6 -0.00014 -0.00162 -0.00119
Se7 0.00030 0.00059 0.00054
Se8 -0.00457 0.00101 -0.00193
Se9 0.00005 -0.00087 -0.00105
Se10 0.00099 -0.00033 -0.00028
Se11 -0.05389 -0.00136 -0.00077
Se12 -0.00035 -0.00100 0.00051
Se13 -0.00018 -0.00045 0.00297
Se14 0.00041 0.00147 -0.00192
Se15 0.00087 0.00047 0.00017
Se16 -0.00135 0.00040 -0.00090
Se17 -0.03196 -0.00231 0.00105
Se18 -0.00001 -0.00078 -0.00090
Se19 -0.00023 0.00031 0.00191
Se20 -0.00127 0.00120 -0.00076
Se21 0.00036 0.00006 -0.00080
Se22 0.00023 -0.00064 0.00066
Se23 -0.00087 -0.00045 -0.00052
Se24 0.00003 -0.00155 0.00079

Fe5 moved by 0.00011 0.01500 -0.00008
F1 0.00003 0.00094 -0.00045
F2 0.00006 -0.00094 0.00164
Si1 -0.00014 -0.00052 -0.00068
Si2 0.00058 0.00060 -0.00035
Si3 0.00000 0.00038 0.00222
Si4 -0.00010 0.00495 -0.00436
Si5 -0.00028 -0.00026 -0.00046
Si6 0.00016 0.00077 0.00220
Si7 -0.00014 0.00018 0.00205
Si8 -0.00002 0.01778 0.00744
Fe1 -0.00025 -0.00065 -0.00040
Fe2 -0.00038 0.00036 -0.00245
Fe3 -0.00046 -0.00029 0.00122
Fe4 -0.00005 -0.00160 -0.00040
Fe5 -0.00265 -0.08873 0.01840
Fe6 -0.00011 -0.00290 0.00095
Se1 0.00010 0.00134 -0.00146
Se2 0.00038 0.00132 -0.00005
Se3 -0.00009 -0.00023 0.00032
Se4 -0.00037 0.00100 0.00089
Se5 0.00024 0.00028 0.00068
Se6 -0.00018 -0.00083 -0.00296
Se7 0.00029 0.00071 0.00037
Se8 -0.00004 0.02178 0.01675
Se9 0.00005 -0.00083 -0.00132
Se10 0.00062 -0.00035 -0.00080
Se11 0.00005 0.02112 -0.02464
Se12 -0.00035 -0.00122 0.00019
Se13 -0.00020 -0.00066 0.00258
Se14 0.00042 0.00136 -0.00221
Se15 0.00041 0.00066 0.00140
Se16 -0.00008 -0.00389 -0.00416
Se17 0.00337 0.03221 -0.01305
Se18 -0.00001 -0.00037 -0.00050
Se19 -0.00013 0.00051 0.00115
Se20 -0.00115 0.00429 -0.00259
Se21 0.00036 0.00007 -0.00091
Se22 0.00028 -0.00187 0.00294
Se23 -0.00025 -0.00513 -0.00003
Se24 0.00005 -0.00131 0.00084

Fe5 moved by -0.00011 -0.01500 0.00008
F1 0.00002 0.00162 -0.00003
F2 0.00006 -0.00128 0.00176
Si1 -0.00013 0.00004 -0.00140
Si2 0.00056 0.00181 0.00014
Si3 0.00001 -0.00009 0.00107
Si4 0.00019 -0.00894 0.00222
Si5 -0.00028 -0.00044 -0.00093
Si6 0.00016 -0.00096 -0.00004
Si7 -0.00012 0.00083 0.00054
Si8 0.00032 -0.01485 -0.00511
Fe1 -0.00044 -0.00021 -0.00075
Fe2 0.00017 -0.00168 0.00064
Fe3 -0.00023 0.00035 0.00010
Fe4 0.00003 0.00008 0.00024
Fe5 0.00283 0.08689 -0.01800
Fe6 0.00013 0.00298 -0.00251
Se1 0.00007 0.00095 -0.00174
Se2 -0.00002 0.00156 0.00283
Se3 0.00027 0.00146 -0.00068
Se4 -0.00040 0.00088 0.00082
Se5 -0.00060 0.00210 0.00143
Se6 -0.00019 -0.00212 -0.00009
Se7 0.00028 0.00046 0.00070
Se8 -0.00036 -0.01902 -0.01973
Se9 0.00005 -0.00092 -0.00083
Se10 0.00011 -0.00018 0.00056
Se11 -0.00163 -0.01930 0.02106
Se12 -0.00036 -0.00080 0.00076
Se13 -0.00019 -0.00032 0.00322
Se14 0.00041 0.00154 -0.00170
Se15 0.00093 0.00026 -0.00058
Se16 0.00019 0.00451 0.00222
Se17 -0.00184 -0.03537 0.01317
Se18 0.00004 -0.00103 -0.00124
Se19 -0.00023 0.00014 0.00263
Se20 0.00081 -0.00223 0.00114
Se21 0.00036 0.00007 -0.00072
Se22 -0.00072 0.00003 -0.00066
Se23 -0.00031 0.00296 -0.00127
Se24 0.00003 -0.00176 0.00072

Fe5 moved by 0.00006 0.00337 0.01462
F1 0.00003 0.00080 -0.00069
F2 0.00006 -0.00084 0.00144
Si1 -0.00014 -0.00035 -0.00042
Si2 0.00058 0.00022 -0.00040
Si3 -0.00002 0.00062 0.00304
Si4 0.00073 -0.01058 -0.00529
Si5 -0.00028 -0.00030 -0.00027
Si6 0.00015 0.00124 0.00311
Si7 -0.00015 0.00093 0.00308
Si8 0.00023 0.01495 -0.01054
Fe1 -0.00026 -0.00101 -0.00028
Fe2 0.00001 -0.00168 -0.00209
Fe3 -0.00036 -0.00097 -0.00109
Fe4 -0.00007 -0.00165 -0.00014
Fe5 -0.00043 -0.00092 -0.07467
Fe6 -0.00012 -0.00192 0.00715
Se1 0.00009 0.00122 -0.00219
Se2 0.00038 0.00120 -0.00089
Se3 0.00012 0.00455 -0.00065
Se4 -0.00036 0.00100 0.00084
Se5 -0.00019 0.00423 0.00265
Se6 -0.00013 -0.00041 -0.00386
Se7 0.00033 0.00069 -0.00003
Se8 0.00035 0.02848 0.02587
Se9 0.00005 -0.00091 -0.00145
Se10 0.00025 -0.00039 0.00041
Se11 -0.00162 -0.01616 0.03331
Se12 -0.00035 -0.00137 0.00007
Se13 -0.00021 -0.00076 0.00228
Se14 0.00043 0.00136 -0.00246
Se15 0.00037 0.00066 0.00210
Se16 -0.00008 -0.00619 0.00102
Se17 0.00037 -0.00900 0.01416
Se18 0.00000 -0.00013 -0.00021
Se19 -0.00015 0.00017 0.00166
Se20 -0.00007 0.00129 -0.00017
Se21 0.00036 0.00008 -0.00103
Se22 0.00038 -0.00331 0.00382
Se23 -0.00032 -0.00311 0.00236
Se24 0.00005 -0.00176 0.00043

Fe5 moved by -0.00006 -0.00337 -0.01462
F1 0.00003 0.00175 0.00021
F2 0.00006 -0.00137 0.00196
Si1 -0.00013 -0.00013 -0.00165
Si2 0.00056 0.00217 0.00017
Si3 0.00002 -0.00033 0.00026
Si4 -0.00069 0.00662 0.00309
Si5 -0.00028 -0.00040 -0.00112
Si6 0.00017 -0.00143 -0.00094
Si7 -0.00011 0.00008 -0.00049
Si8 0.00011 -0.01232 0.01247
Fe1 -0.00042 0.00012 -0.00087
Fe2 -0.00021 0.00037 0.00029
Fe3 -0.00034 0.00100 0.00236
Fe4 0.00005 0.00021 0.00009
Fe5 0.00059 0.00392 0.07624
Fe6 0.00011 0.00199 -0.00869
Se1 0.00007 0.00107 -0.00101
Se2 -0.00001 0.00164 0.00357
Se3 0.00001 -0.00331 0.00030
Se4 -0.00039 0.00088 0.00086
Se5 -0.00016 -0.00190 -0.00053
Se6 -0.00023 -0.00253 0.00080
Se7 0.00024 0.00048 0.00110
Se8 -0.00079 -0.02732 -0.03032
Se9 0.00005 -0.00085 -0.00070
Se10 0.00048 -0.00015 -0.00061
Se11 0.00007 0.01728 -0.03734
Se12 -0.00036 -0.00065 0.00088
Se13 -0.00017 -0.00022 0.00352
Se14 0.00040 0.00154 -0.00145
Se15 0.00092 0.00030 -0.00126
Se16 0.00020 0.00682 -0.00282
Se17 0.00120 0.00357 -0.01284
Se18 0.00002 -0.00128 -0.00149
Se19 -0.00022 0.00049 0.00212
Se20 -0.00028 0.00074 -0.00129
Se21 0.00036 0.00005 -0.00060
Se22 -0.00073 0.00149 -0.00175
Se23 -0.00024 0.00094 -0.00365
Se24 0.00004 -0.00131 0.00112

Fe6 moved by 0.01500 0.00005 0.00004
F1 0.00004 0.00128 -0.00020
F2 0.00017 -0.00111 0.00178
Si1 -0.00014 -0.00027 -0.00110
Si2 0.00029 0.00116 -0.00014
Si3 0.00000 0.00016 0.00166
Si4 0.00039 -0.00214 -0.00125
Si5 -0.00028 -0.00038 -0.00076
Si6 0.00014 -0.00018 0.00095
Si7 -0.00013 0.00052 0.00131
Si8 -0.00002 0.00143 0.00128
Fe1 -0.00036 -0.00011 -0.00073
Fe2 -0.00001 -0.00058 -0.00080
Fe3 -0.00035 0.00016 0.00089
Fe4 0.00102 -0.00107 -0.00061
Fe5 -0.00010 -0.00010 -0.00016
Fe6 -0.12811 -0.00712 0.00284
Se1 0.00009 0.00116 -0.00160
Se2 0.00840 0.00163 0.00194
Se3 0.00026 0.00070 -0.00014
Se4 0.00041 0.00099 0.00085
Se5 -0.00046 0.00118 0.00113
Se6 -0.00033 -0.00165 -0.00127
Se7 0.00029 0.00058 0.00053
Se8 0.06885 0.00258 -0.00270
Se9 0.00006 -0.00087 -0.00106
Se10 0.00037 -0.00028 -0.00016
Se11 -0.00095 0.00120 -0.00229
Se12 -0.00035 -0.00102 0.00050
Se13 -0.00022 -0.00047 0.00293
Se14 0.00041 0.00147 -0.00195
Se15 0.00061 0.00010 0.00024
Se16 -0.00003 0.00034 -0.00098
Se17 -0.00039 -0.00263 0.00049
Se18 -0.00060 -0.00061 -0.00085
Se19 -0.00018 0.00032 0.00190
Se20 -0.00002 0.00083 -0.00077
Se21 0.00036 0.00007 -0.00080
Se22 0.05105 0.00543 -0.00097
Se23 -0.00026 -0.00118 -0.00069
Se24 0.00004 -0.00154 0.00080

Fe6 moved by -0.01500 -0.00005 -0.00004
F1 0.00001 0.00128 -0.00027
F2 -0.00005 -0.00110 0.00165
Si1 -0.00013 -0.00022 -0.00099
Si2 0.00085 0.00122 -0.00011
Si3 0.00000 0.00013 0.00164
Si4 -0.00029 -0.00188 -0.00104
Si5 -0.00028 -0.00033 -0.00065
Si6 0.00018 -0.00001 0.00118
Si7 -0.00013 0.00049 0.00128
Si8 0.00033 0.00123 0.00104
Fe1 -0.00034 -0.00074 -0.00045
Fe2 -0.00019 -0.00076 -0.00096
Fe3 -0.00034 -0.00014 0.00042
Fe4 -0.00105 -0.00044 0.00029
Fe5 0.00020 0.00016 -0.00001
Fe6 0.12819 0.00644 -0.00637
Se1 0.00008 0.00113 -0.00160
Se2 -0.00804 0.00156 0.00125
Se3 -0.00007 0.00058 -0.00021
Se4 -0.00118 0.00090 0.00086
Se5 0.00010 0.00124 0.00100
Se6 -0.00004 -0.00128 -0.00176
Se7 0.00028 0.00058 0.00054
Se8 -0.06925 -0.00162 0.00342
Se9 0.00003 -0.00088 -0.00109
Se10 0.00035 -0.00026 -0.00007
Se11 -0.00056 0.00082 -0.00216
Se12 -0.00035 -0.00100 0.00046
Se13 -0.00017 -0.00050 0.00288
Se14 0.00041 0.00144 -0.00196
Se15 0.00079 0.00080 0.00061
Se16 0.00015 0.00035 -0.00095
Se17 0.00185 -0.00272 0.00042
Se18 0.00063 -0.00078 -0.00083
Se19 -0.00018 0.00033 0.00190
Se20 -0.00033 0.00121 -0.00070
Se21 0.00036 0.00006 -0.00083
Se22 -0.05158 -0.00473 0.00203
Se23 -0.00031 -0.00101 -0.00066
Se24 0.00004 -0.00153 0.00076

Fe6 moved by 0.00011 0.01500 -0.00008
F1 0.00002 0.00089 -0.00010
F2 0.00007 -0.00051 0.00317
Si1 -0.00013 -0.00056 -0.00158
Si2 0.00052 -0.00293 -0.00310
Si3 0.00000 0.00029 0.00176
Si4 0.00044 -0.00232 -0.00181
Si5 -0.00028 -0.00063 -0.00136
Si6 0.00018 0.00081 0.00108
Si7 -0.00013 0.00055 0.00149
Si8 0.00002 0.00387 0.00250
Fe1 0.00009 -0.00132 0.00009
Fe2 -0.00011 -0.00095 -0.00065
Fe3 -0.00034 -0.00007 -0.00022
Fe4 0.00021 -0.01117 -0.00543
Fe5 0.00014 -0.00299 -0.00153
Fe6 -0.00756 -0.12953 0.03710
Se1 0.00008 0.00136 -0.00153
Se2 0.00025 0.03490 0.03246
Se3 0.00032 0.00061 -0.00010
Se4 -0.00036 0.00210 0.00059
Se5 -0.00018 0.00329 0.00073
Se6 -0.00002 -0.00062 -0.00229
Se7 0.00029 0.00056 0.00050
Se8 0.00199 0.03530 -0.03963
Se9 0.00005 -0.00081 -0.00098
Se10 0.00020 0.00001 0.00023
Se11 -0.00066 0.00136 -0.00061
Se12 -0.00036 -0.00111 0.00070
Se13 -0.00020 -0.00059 0.00294
Se14 0.00042 0.00159 -0.00192
Se15 -0.00206 0.00458 -0.00057
Se16 0.00007 -0.00009 -0.00182
Se17 0.00030 -0.00254 0.00126
Se18 -0.00001 0.00288 0.00087
Se19 -0.00019 0.00034 0.00186
Se20 -0.00025 0.00129 -0.00112
Se21 0.00036 0.00019 -0.00062
Se22 0.00707 0.06544 -0.02264
Se23 -0.00029 -0.00194 -0.00075
Se24 0.00004 -0.00155 0.00100

Fe6 moved by -0.00011 -0.01500 0.00008
F1 0.00003 0.00167 -0.00037
F2 0.00005 -0.00171 0.00024
Si1 -0.00014 0.00007 -0.00051
Si2 0.00062 0.00536 0.00290
Si3 0.00000 0.00000 0.00153
Si4 -0.00032 -0.00161 -0.00044
Si5 -0.00028 -0.00008 -0.00004
Si6 0.00014 -0.00101 0.00105
Si7 -0.00013 0.00045 0.00108
Si8 0.00028 -0.00123 -0.00020
Fe1 -0.00079 0.00047 -0.00127
Fe2 -0.00009 -0.00038 -0.00111
Fe3 -0.00034 0.00010 0.00151
Fe4 -0.00023 0.00963 0.00524
Fe5 -0.00003 0.00292 0.00121
Fe6 0.00737 0.12787 -0.03657
Se1 0.00008 0.00093 -0.00167
Se2 0.00009 -0.03263 -0.03108
Se3 -0.00013 0.00065 -0.00026
Se4 -0.00040 -0.00021 0.00112
Se5 -0.00018 -0.00091 0.00135
Se6 -0.00034 -0.00233 -0.00073
Se7 0.00028 0.00060 0.00057
Se8 -0.00243 -0.03190 0.03817
Se9 0.00005 -0.00095 -0.00117
Se10 0.00052 -0.00055 -0.00046
Se11 -0.00085 0.00063 -0.00376
Se12 -0.00035 -0.00090 0.00026
Se13 -0.00019 -0.00039 0.00286
Se14 0.00041 0.00131 -0.00198
Se15 0.00347 -0.00369 0.00142
Se16 0.00006 0.00079 -0.00011
Se17 0.00116 -0.00277 -0.00034
Se18 0.00004 -0.00433 -0.00259
Se19 -0.00018 0.00032 0.00193
Se20 -0.00011 0.00073 -0.00033
Se21 0.00036 -0.00006 -0.00101
Se22 -0.00729 -0.06516 0.02356
Se23 -0.00027 -0.00021 -0.00060
Se24 0.00005 -0.00152 0.00056

Fe6 moved by 0.00006 0.00337 0.01462
F1 0.00003 0.00099 0.00030
F2 0.00007 -0.00103 0.00355
Si1 -0.00013 -0.00094 -0.00249
Si2 0.00056 -0.00224 -0.00409
Si3 0.00001 0.00052 0.00199
Si4 -0.00042 -0.00559 -0.00400
Si5 -0.00028 -0.00096 -0.00218
Si6 0.00014 -0.00054 -0.00090
Si7 -0.00013 0.00086 0.00195
Si8 0.00042 0.00632 0.00576
Fe1 -0.00037 0.00025 -0.00080
Fe2 -0.00019 -0.00015 -0.00071
Fe3 -0.00047 0.00010 0.00242
Fe4 -0.00001 -0.00978 0.00687
Fe5 -0.00041 0.00103 0.00706
Fe6 0.00282 0.00843 -0.12459
Se1 0.00009 0.00161 -0.00166
Se2 0.00028 0.03919 0.04983
Se3 -0.00023 0.00118 0.00027
Se4 -0.00037 0.00196 0.00107
Se5 -0.00006 0.00252 0.00320
Se6 -0.00016 -0.00155 0.00012
Se7 0.00028 0.00053 0.00043
Se8 -0.00255 -0.03158 0.04783
Se9 0.00004 -0.00070 -0.00075
Se10 0.00071 -0.00010 -0.00072
Se11 -0.00087 0.00235 -0.00260
Se12 -0.00036 -0.00128 0.00098
Se13 -0.00017 -0.00030 0.00344
Se14 0.00042 0.00183 -0.00187
Se15 0.00092 -0.00055 -0.00058
Se16 -0.00001 -0.00107 -0.00255
Se17 0.00171 -0.00331 -0.00197
Se18 -0.00002 0.00239 0.00214
Se19 -0.00017 0.00025 0.00195
Se20 -0.00042 0.00172 -0.00205
Se21 0.00036 0.00022 -0.00040
Se22 -0.00074 -0.00604 0.01378
Se23 -0.00034 -0.00479 -0.00132
Se24 0.00003 -0.00173 0.00128

Fe6 moved by -0.00006 -0.00337 -0.01462
F1 0.00002 0.00156 -0.00078
F2 0.00006 -0.00120 -0.00013
Si1 -0.00014 0.00045 0.00039
Si2 0.00059 0.00471 0.00387
Si3 0.00000 -0.00023 0.00130
Si4 0.00051 0.00173 0.00178
Si5 -0.00028 0.00026 0.00078
Si6 0.00018 0.00038 0.00307
Si7 -0.00013 0.00014 0.00061
Si8 -0.00011 -0.00376 -0.00345
Fe1 -0.00031 -0.00114 -0.00033
Fe2 -0.00001 -0.00118 -0.00106
Fe3 -0.00022 -0.00008 -0.00115
Fe4 -0.00001 0.00867 -0.00724
Fe5 0.00052 -0.00110 -0.00737
Fe6 -0.00277 -0.00404 0.12579
Se1 0.00008 0.00068 -0.00152
Se2 0.00006 -0.03905 -0.05022
Se3 0.00041 0.00007 -0.00063
Se4 -0.00040 -0.00010 0.00066
Se5 -0.00030 -0.00016 -0.00116
Se6 -0.00020 -0.00138 -0.00321
Se7 0.00030 0.00063 0.00064
Se8 0.00220 0.03335 -0.04951
Se9 0.00005 -0.00105 -0.00140
Se10 0.00001 -0.00045 0.00049
Se11 -0.00066 -0.00038 -0.00176
Se12 -0.00035 -0.00073 -0.00002
Se13 -0.00021 -0.00068 0.00235
Se14 0.00041 0.00106 -0.00204
Se15 0.00040 0.00148 0.00144
Se16 0.00013 0.00178 0.00063
Se17 -0.00023 -0.00194 0.00285
Se18 0.00004 -0.00392 -0.00375
Se19 -0.00020 0.00041 0.00184
Se20 0.00007 0.00031 0.00060
Se21 0.00036 -0.00008 -0.00122
Se22 0.00030 0.00368 -0.01139
Se23 -0.00022 0.00264 -0.00005
Se24 0.00005 -0.00134 0.00029

Se1 moved by 0.01500 0.00005 0.00004
F1 0.00009 0.00127 -0.00022
F2 0.00004 -0.00112 0.00172
Si1 0.00852 -0.00062 -0.00106
Si2 0.00055 0.00119 -0.00013
Si3 0.00024 0.00018 0.00162
Si4 0.00003 -0.00200 -0.00108
Si5 -0.00055 -0.00031 -0.00072
Si6 -0.00012 -0.00011 0.00101
Si7 0.00916 0.00033 0.00180
Si8 0.00011 0.00129 0.00115
Fe1 -0.00035 -0.00042 -0.00060
Fe2 -0.00010 -0.00066 -0.00087
Fe3 -0.00035 0.00002 0.00065
Fe4 -0.00001 -0.00078 -0.00013
Fe5 0.00006 0.00002 -0.00014
Fe6 0.00001 0.00004 -0.00076
Se1 -0.01536 0.00168 -0.00212
Se2 0.00018 0.00144 0.00141
Se3 0.00009 0.00063 -0.00020
Se4 -0.00024 0.00096 0.00089
Se5 -0.00017 0.00119 0.00103
Se6 -0.00009 -0.00148 -0.00147
Se7 0.00009 0.00062 0.00051
Se8 -0.00019 0.00154 -0.00113
Se9 0.00263 -0.00082 -0.00111
Se10 0.00037 -0.00027 -0.00011
Se11 -0.00093 0.00101 -0.00215
Se12 -0.00087 -0.00099 0.00052
Se13 -0.00010 -0.00049 0.00293
Se14 0.00021 0.00143 -0.00193
Se15 0.00070 0.00045 0.00041
Se16 0.00020 0.00037 -0.00099
Se17 0.00077 -0.00263 0.00047
Se18 0.00003 -0.00069 -0.00086
Se19 0.00310 0.00028 0.00180
Se20 -0.00018 0.00102 -0.00073
Se21 0.00056 0.00004 -0.00079
Se22 -0.00025 -0.00093 0.00118
Se23 -0.00026 -0.00105 -0.00068
Se24 -0.00763 -0.00164 0.00085

Se1 moved by -0.01500 -0.00005 -0.00004
F1 -0.00004 0.00127 -0.00023
F2 0.00008 -0.00110 0.00171
Si1 -0.00878 -0.00083 -0.00107
Si2 0.00059 0.00121 -0.00012
Si3 -0.00024 0.00013 0.00164
Si4 0.00007 -0.00195 -0.00114
Si5 -0.00001 -0.00031 -0.00068
Si6 0.00045 -0.00010 0.00106
Si7 -0.00942 0.00025 0.00162
Si8 0.00020 0.00130 0.00114
Fe1 -0.00034 -0.00042 -0.00060
Fe2 -0.00010 -0.00066 -0.00089
Fe3 -0.00034 0.00002 0.00065
Fe4 -0.00001 -0.00077 -0.00010
Fe5 0.00004 -0.00001 -0.00015
Fe6 0.00001 0.00004 -0.00078
Se1 0.01553 0.00207 -0.00195
Se2 0.00018 0.00145 0.00141
Se3 0.00010 0.00064 -0.00017
Se4 -0.00052 0.00093 0.00083
Se5 -0.00018 0.00119 0.00105
Se6 -0.00028 -0.00147 -0.00150
Se7 0.00048 0.00052 0.00056
Se8 -0.00017 0.00155 -0.00114
Se9 -0.00254 -0.00088 -0.00099
Se10 0.00035 -0.00027 -0.00011
Se11 -0.00058 0.00098 -0.00225
Se12 0.00016 -0.00102 0.00046
Se13 -0.00029 -0.00049 0.00290
Se14 0.00062 0.00142 -0.00195
Se15 0.00070 0.00045 0.00042
Se16 -0.00007 0.00034 -0.00093
Se17 0.00069 -0.00263 0.00048
Se18 0.00000 -0.00070 -0.00088
Se19 -0.00347 0.00036 0.00191
Se20 -0.00017 0.00102 -0.00072
Se21 0.00016 0.00008 -0.00083
Se22 -0.00025 -0.00094 0.00119
Se23 -0.00030 -0.00108 -0.00067
Se24 0.00771 -0.00155 0.00078

Se1 moved by 0.00011 0.01500 -0.00008
F1 0.00003 0.00124 0.00025
F2 0.00004 -0.00055 0.00316
Si1 -0.00042 0.15072 0.01387
Si2 0.00058 -0.00088 -0.00295
Si3 0.00003 -0.00009 -0.00018
Si4 0.00003 -0.00199 -0.00058
Si5 -0.00025 0.00210 -0.00086
Si6 0.00016 -0.00020 -0.00078
Si7 -0.00007 0.04819 -0.04437
Si8 0.00016 0.00049 0.00139
Fe1 -0.00034 -0.00024 -0.00092
Fe2 -0.00008 -0.00068 -0.00081
Fe3 -0.00034 0.00005 0.00058
Fe4 0.00000 -0.00100 -0.00140
Fe5 0.00005 0.00020 -0.00012
Fe6 0.00002 0.00024 -0.00037
Se1 0.00044 -0.22886 0.03240
Se2 0.00017 0.00138 0.00139
Se3 0.00009 0.00056 -0.00031
Se4 -0.00037 0.00208 0.00197
Se5 -0.00019 0.00098 0.00076
Se6 -0.00019 -0.00164 -0.00073
Se7 0.00015 0.00240 0.00171
Se8 -0.00015 0.00149 -0.00099
Se9 -0.00007 0.00767 0.00427
Se10 0.00036 -0.00034 0.00001
Se11 -0.00077 0.00107 -0.00217
Se12 -0.00036 0.00213 0.00340
Se13 -0.00019 -0.00053 0.00436
Se14 0.00031 -0.00036 -0.00204
Se15 0.00076 0.00055 0.00045
Se16 0.00004 0.00095 -0.00123
Se17 0.00074 -0.00256 0.00015
Se18 0.00000 0.00000 0.00039
Se19 -0.00015 -0.00721 0.00857
Se20 -0.00016 0.00103 -0.00070
Se21 0.00035 0.00256 -0.00237
Se22 -0.00032 -0.00077 0.00112
Se23 -0.00029 -0.00081 -0.00071
Se24 0.00019 0.02064 -0.01563

Se1 moved by -0.00011 -0.01500 0.00008
F1 0.00002 0.00133 -0.00078
F2 0.00008 -0.00167 0.00017
Si1 0.00011 -0.14028 -0.01404
Si2 0.00056 0.00339 0.00291
Si3 -0.00002 0.00024 0.00349
Si4 0.00007 -0.00203 -0.00180
Si5 -0.00032 -0.00302 -0.00057
Si6 0.00017 0.00004 0.00309
Si7 -0.00020 -0.04702 0.04544
Si8 0.00015 0.00226 0.00084
Fe1 -0.00035 -0.00063 -0.00024
Fe2 -0.00012 -0.00066 -0.00098
Fe3 -0.00034 -0.00002 0.00073
Fe4 -0.00003 -0.00055 0.00125
Fe5 0.00005 -0.00019 -0.00019
Fe6 0.00000 -0.00019 -0.00122
Se1 -0.00021 0.22008 -0.03614
Se2 0.00020 0.00152 0.00147
Se3 0.00010 0.00071 0.00001
Se4 -0.00040 -0.00025 -0.00030
Se5 -0.00017 0.00148 0.00143
Se6 -0.00018 -0.00129 -0.00236
Se7 0.00042 -0.00125 -0.00066
Se8 -0.00021 0.00160 -0.00128
Se9 0.00016 -0.00945 -0.00632
Se10 0.00036 -0.00021 -0.00024
Se11 -0.00075 0.00092 -0.00217
Se12 -0.00035 -0.00418 -0.00248
Se13 -0.00019 -0.00049 0.00142
Se14 0.00052 0.00336 -0.00189
Se15 0.00063 0.00034 0.00039
Se16 0.00009 -0.00027 -0.00066
Se17 0.00073 -0.00270 0.00084
Se18 0.00002 -0.00144 -0.00222
Se19 -0.00022 0.00778 -0.00447
Se20 -0.00019 0.00102 -0.00077
Se21 0.00037 -0.00246 0.00082
Se22 -0.00017 -0.00111 0.00127
Se23 -0.00028 -0.00144 -0.00060
Se24 -0.00012 -0.02329 0.01684

Se1 moved by 0.00006 0.00337 0.01462
F1 0.00003 0.00111 -0.00008
F2 0.00003 -0.00036 0.00321
Si1 -0.00025 0.04473 0.02904
Si2 0.00059 -0.00069 -0.00292
Si3 -0.00001 0.00197 0.00393
Si4 0.00003 -0.00313 -0.00243
Si5 -0.00029 -0.00084 -0.00124
Si6 0.00015 -0.00074 0.00133
Si7 -0.00021 -0.03072 0.11311
Si8 0.00021 0.00283 0.00028
Fe1 -0.00033 -0.00041 -0.00082
Fe2 -0.00009 -0.00084 -0.00120
Fe3 -0.00034 -0.00008 0.00055
Fe4 -0.00001 -0.00105 -0.00137
Fe5 0.00006 0.00018 -0.00075
Fe6 0.00001 0.00015 -0.00077
Se1 0.00038 -0.01889 -0.16647
Se2 0.00017 0.00142 0.00169
Se3 0.00007 0.00065 0.00048
Se4 -0.00038 0.00197 0.00190
Se5 -0.00018 0.00203 0.00204
Se6 -0.00018 -0.00134 -0.00096
Se7 0.00032 0.00043 0.00008
Se8 -0.00017 0.00150 -0.00079
Se9 -0.00003 0.01697 0.00050
Se10 0.00036 -0.00041 0.00008
Se11 -0.00077 0.00100 -0.00074
Se12 -0.00033 0.00276 0.00191
Se13 -0.00021 0.00034 0.00808
Se14 0.00043 0.00077 -0.00220
Se15 0.00071 0.00061 0.00057
Se16 0.00003 0.00057 -0.00075
Se17 0.00076 -0.00243 0.00090
Se18 0.00000 -0.00015 0.00012
Se19 -0.00025 -0.00541 0.01625
Se20 -0.00017 0.00131 -0.00097
Se21 0.00037 -0.00095 -0.00042
Se22 -0.00024 -0.00071 0.00129
Se23 -0.00029 -0.00238 -0.00028
Se24 0.00001 -0.01174 -0.00222

Se1 moved by -0.00006 -0.00337 -0.01462
F1 0.00002 0.00146 -0.00041
F2 0.00009 -0.00185 0.00020
Si1 -0.00002 -0.04413 -0.03150
Si2 0.00055 0.00313 0.00271
Si3 0.00001 -0.00169 -0.00068
Si4 0.00008 -0.00082 0.00020
Si5 -0.00028 0.00014 -0.00021
Si6 0.00017 0.00052 0.00090
Si7 -0.00004 0.03490 -0.11701
Si8 0.00010 -0.00022 0.00201
Fe1 -0.00036 -0.00045 -0.00035
Fe2 -0.00011 -0.00048 -0.00056
Fe3 -0.00034 0.00012 0.00076
Fe4 -0.00002 -0.00050 0.00116
Fe5 0.00003 -0.00017 0.00047
Fe6 0.00001 -0.00008 -0.00079
Se1 -0.00023 0.01681 0.17025
Se2 0.00019 0.00147 0.00114
Se3 0.00012 0.00062 -0.00085
Se4 -0.00038 -0.00009 -0.00020
Se5 -0.00017 0.00036 0.00005
Se6 -0.00019 -0.00160 -0.00208
Se7 0.00025 0.00070 0.00098
Se8 -0.00019 0.00160 -0.00149
Se9 0.00013 -0.01849 -0.00260
Se10 0.00036 -0.00013 -0.00031
Se11 -0.00074 0.00099 -0.00366
Se12 -0.00037 -0.00491 -0.00099
Se13 -0.00018 -0.00130 -0.00209
Se14 0.00040 0.00212 -0.00167
Se15 0.00068 0.00028 0.00026
Se16 0.00009 0.00012 -0.00116
Se17 0.00071 -0.00284 0.00006
Se18 0.00002 -0.00126 -0.00188
Se19 -0.00011 0.00613 -0.01291
Se20 -0.00018 0.00072 -0.00048
Se21 0.00035 0.00110 -0.00120
Se22 -0.00025 -0.00116 0.00109
Se23 -0.00027 0.00024 -0.00106
Se24 0.00007 0.00864 0.00388

Se2 moved by 0.01500 0.00005 0.00004
F1 0.00006 0.00129 -0.00026
F2 0.00021 -0.00110 0.00164
Si1 -0.00014 -0.00022 -0.00099
Si2 0.00036 0.00124 0.00002
Si3 0.00000 0.00013 0.00164
Si4 -0.00028 -0.00191 -0.00100
Si5 -0.00028 -0.00033 -0.00065
Si6 0.00006 -0.00020 0.00105
Si7 -0.00013 0.00049 0.00127
Si8 0.00031 0.00124 0.00105
Fe1 -0.00030 -0.00038 -0.00056
Fe2 -0.00014 -0.00068 -0.00091
Fe3 -0.00048 0.00021 0.00064
Fe4 0.05066 0.00102 -0.00053
Fe5 0.00033 0.00020 0.00000
Fe6 0.00823 0.00015 -0.00058
Se1 0.00009 0.00113 -0.00160
Se2 -0.06725 -0.00096 0.00212
Se3 -0.00012 0.00059 -0.00019
Se4 0.00155 0.00092 0.00073
Se5 -0.00005 0.00107 0.00103
Se6 -0.00039 -0.00155 -0.00148
Se7 0.00028 0.00058 0.00054
Se8 0.00152 0.00158 -0.00170
Se9 0.00007 -0.00088 -0.00108
Se10 0.00036 -0.00024 -0.00022
Se11 -0.00090 0.00077 -0.00216
Se12 -0.00035 -0.00100 0.00046
Se13 -0.00023 -0.00047 0.00289
Se14 0.00041 0.00144 -0.00195
Se15 0.00040 0.00072 0.00023
Se16 0.00002 0.00034 -0.00097
Se17 0.00144 -0.00252 0.00046
Se18 0.00085 -0.00075 -0.00091
Se19 -0.00018 0.00033 0.00189
Se20 0.00010 0.00105 -0.00070
Se21 0.00036 0.00006 -0.00083
Se22 0.00379 -0.00078 0.00149
Se23 -0.00028 -0.00103 -0.00066
Se24 0.00004 -0.00153 0.00076

Se2 moved by -0.01500 -0.00005 -0.00004
F1 -0.00001 0.00127 -0.00021
F2 -0.00009 -0.00110 0.00178
Si1 -0.00012 -0.00027 -0.00110
Si2 0.00079 0.00111 -0.00025
Si3 0.00000 0.00015 0.00165
Si4 0.00036 -0.00205 -0.00125
Si5 -0.00028 -0.00037 -0.00075
Si6 0.00026 -0.00001 0.00106
Si7 -0.00013 0.00051 0.00130
Si8 0.00001 0.00138 0.00123
Fe1 -0.00040 -0.00048 -0.00062
Fe2 -0.00006 -0.00065 -0.00085
Fe3 -0.00021 -0.00019 0.00068
Fe4 -0.05068 0.00040 -0.00117
Fe5 -0.00024 -0.00019 -0.00029
Fe6 -0.00821 -0.00027 -0.00118
Se1 0.00008 0.00116 -0.00160
Se2 0.06761 0.00108 0.00231
Se3 0.00029 0.00068 -0.00017
Se4 -0.00231 0.00098 0.00088
Se5 -0.00029 0.00132 0.00107
Se6 0.00002 -0.00138 -0.00152
Se7 0.00029 0.00058 0.00053
Se8 -0.00188 0.00151 -0.00049
Se9 0.00003 -0.00087 -0.00106
Se10 0.00036 -0.00029 -0.00001
Se11 -0.00063 0.00121 -0.00223
Se12 -0.00035 -0.00101 0.00050
Se13 -0.00016 -0.00050 0.00292
Se14 0.00041 0.00146 -0.00195
Se15 0.00100 0.00017 0.00060
Se16 0.00010 0.00036 -0.00095
Se17 0.00007 -0.00274 0.00049
Se18 -0.00082 -0.00070 -0.00067
Se19 -0.00019 0.00032 0.00190
Se20 -0.00046 0.00099 -0.00076
Se21 0.00036 0.00007 -0.00080
Se22 -0.00429 -0.00099 0.00083
Se23 -0.00028 -0.00113 -0.00068
Se24 0.00004 -0.00154 0.00080

Se2 moved by 0.00011 0.01500 -0.00008
F1 0.00004 0.00269 -0.00018
F2 0.00007 -0.00247 0.00090
Si1 -0.00014 -0.00016 -0.00080
Si2 0.00056 0.00714 0.00181
Si3 0.00000 0.00011 0.00165
Si4 0.00012 -0.00204 -0.00107
Si5 -0.00028 -0.00004 -0.00010
Si6 0.00015 0.00010 0.00157
Si7 -0.00013 0.00048 0.00129
Si8 0.00014 0.00116 0.00129
Fe1 -0.00039 -0.00062 -0.00046
Fe2 -0.00011 -0.00068 -0.00104
Fe3 -0.00027 0.00049 -0.00013
Fe4 0.00061 0.06432 -0.02497
Fe5 0.00011 -0.00010 -0.00032
Fe6 -0.00008 0.03414 0.03212
Se1 0.00008 0.00107 -0.00161
Se2 -0.00100 -0.12068 -0.00663
Se3 0.00014 0.00079 -0.00013
Se4 -0.00035 -0.00150 0.00102
Se5 -0.00023 0.00075 0.00107
Se6 -0.00034 0.00026 -0.00042
Se7 0.00029 0.00058 0.00051
Se8 -0.00003 0.00111 -0.00288
Se9 0.00006 -0.00091 -0.00119
Se10 0.00032 -0.00050 -0.00057
Se11 -0.00072 0.00116 -0.00216
Se12 -0.00035 -0.00100 0.00025
Se13 -0.00021 -0.00058 0.00286
Se14 0.00041 0.00132 -0.00206
Se15 0.00111 -0.00001 0.00118
Se16 0.00007 0.00040 -0.00090
Se17 0.00060 -0.00263 0.00019
Se18 -0.00001 0.00691 -0.00918
Se19 -0.00018 0.00034 0.00187
Se20 -0.00004 0.00028 -0.00004
Se21 0.00036 -0.00009 -0.00099
Se22 -0.00017 0.01087 0.00823
Se23 -0.00028 -0.00093 -0.00067
Se24 0.00004 -0.00150 0.00068

Se2 moved by -0.00011 -0.01500 0.00008
F1 0.00001 -0.00012 -0.00029
F2 0.00005 0.00023 0.00248
Si1 -0.00013 -0.00032 -0.00129
Si2 0.00058 -0.00459 -0.00197
Si3 0.00000 0.00018 0.00164
Si4 -0.00002 -0.00194 -0.00119
Si5 -0.00028 -0.00067 -0.00129
Si6 0.00018 -0.00036 0.00051
Si7 -0.00013 0.00053 0.00128
Si8 0.00017 0.00149 0.00101
Fe1 -0.00030 -0.00025 -0.00073
Fe2 -0.00009 -0.00064 -0.00071
Fe3 -0.00042 -0.00048 0.00145
Fe4 -0.00055 -0.06360 0.02320
Fe5 -0.00002 0.00012 0.00005
Fe6 0.00010 -0.03339 -0.03201
Se1 0.00009 0.00122 -0.00159
Se2 0.00126 0.12047 0.00960
Se3 0.00004 0.00048 -0.00022
Se4 -0.00041 0.00335 0.00066
Se5 -0.00012 0.00165 0.00104
Se6 -0.00002 -0.00328 -0.00264
Se7 0.00028 0.00058 0.00056
Se8 -0.00034 0.00192 0.00059
Se9 0.00004 -0.00084 -0.00095
Se10 0.00041 0.00001 0.00035
Se11 -0.00080 0.00083 -0.00225
Se12 -0.00036 -0.00101 0.00071
Se13 -0.00018 -0.00039 0.00295
Se14 0.00041 0.00158 -0.00185
Se15 0.00026 0.00093 -0.00033
Se16 0.00005 0.00030 -0.00102
Se17 0.00088 -0.00265 0.00076
Se18 0.00004 -0.00826 0.00708
Se19 -0.00018 0.00032 0.00192
Se20 -0.00032 0.00175 -0.00145
Se21 0.00036 0.00022 -0.00064
Se22 -0.00029 -0.01254 -0.00566
Se23 -0.00029 -0.00123 -0.00068
Se24 0.00004 -0.00157 0.00087

Se2 moved by 0.00006 0.00337 0.01462
F1 0.00002 0.00145 -0.00064
F2 0.00007 -0.00250 0.00049
Si1 -0.00014 -0.00014 -0.00057
Si2 0.00056 0.00866 0.00547
Si3 0.00000 -0.00007 0.00134
Si4 0.00043 0.00077 0.00056
Si5 -0.00028 0.00006 0.00016
Si6 0.00015 0.00148 0.00355
Si7 -0.00013 0.00015 0.00077
Si8 -0.00005 -0.00167 -0.00051
Fe1 -0.00036 -0.00116 -0.00035
Fe2 -0.00005 -0.00070 -0.00134
Fe3 -0.00021 -0.00082 -0.00079
Fe4 0.00021 -0.01054 0.01319
Fe5 0.00033 -0.00149 -0.00216
Fe6 0.00012 0.04024 0.05093
Se1 0.00008 0.00108 -0.00131
Se2 -0.00005 -0.03533 -0.08746
Se3 0.00036 0.00022 -0.00039
Se4 -0.00041 -0.00175 0.00779
Se5 -0.00042 -0.00049 -0.00006
Se6 -0.00031 0.00079 -0.00240
Se7 0.00029 0.00061 0.00064
Se8 -0.00046 0.00722 0.00584
Se9 0.00006 -0.00090 -0.00124
Se10 0.00002 -0.00062 0.00064
Se11 -0.00052 0.00000 -0.00138
Se12 -0.00035 -0.00088 0.00020
Se13 -0.00023 -0.00087 0.00222
Se14 0.00041 0.00121 -0.00203
Se15 0.00085 0.00055 0.00188
Se16 0.00012 0.00118 -0.00031
Se17 0.00001 -0.00149 0.00147
Se18 0.00008 -0.00963 -0.00054
Se19 -0.00019 0.00045 0.00188
Se20 -0.00006 0.00111 -0.00021
Se21 0.00036 0.00000 -0.00105
Se22 -0.00012 0.00449 0.00533
Se23 -0.00023 0.00065 -0.00041
Se24 0.00005 -0.00130 0.00076

Se2 moved by -0.00006 -0.00337 -0.01462
F1 0.00003 0.00109 0.00013
F2 0.00005 0.00033 0.00289
Si1 -0.00013 -0.00032 -0.00146
Si2 0.00058 -0.00637 -0.00572
Si3 0.00001 0.00034 0.00193
Si4 -0.00036 -0.00454 -0.00271
Si5 -0.00028 -0.00074 -0.00150
Si6 0.00018 -0.00162 -0.00131
Si7 -0.00013 0.00083 0.00177
Si8 0.00037 0.00410 0.00267
Fe1 -0.00030 0.00022 -0.00077
Fe2 -0.00015 -0.00062 -0.00045
Fe3 -0.00049 0.00080 0.00199
Fe4 -0.00023 0.00899 -0.01298
Fe5 -0.00024 0.00139 0.00174
Fe6 -0.00012 -0.03742 -0.04924
Se1 0.00009 0.00119 -0.00187
Se2 0.00042 0.03566 0.08669
Se3 -0.00019 0.00101 0.00002
Se4 -0.00034 0.00363 -0.00633
Se5 0.00005 0.00277 0.00209
Se6 -0.00004 -0.00375 -0.00080
Se7 0.00028 0.00056 0.00043
Se8 0.00009 -0.00413 -0.00764
Se9 0.00004 -0.00085 -0.00092
Se10 0.00069 0.00008 -0.00083
Se11 -0.00100 0.00192 -0.00297
Se12 -0.00036 -0.00113 0.00074
Se13 -0.00016 -0.00011 0.00355
Se14 0.00042 0.00167 -0.00188
Se15 0.00035 0.00044 -0.00097
Se16 0.00001 -0.00043 -0.00157
Se17 0.00150 -0.00370 -0.00045
Se18 -0.00006 0.00819 -0.00102
Se19 -0.00017 0.00022 0.00191
Se20 -0.00028 0.00094 -0.00123
Se21 0.00036 0.00013 -0.00059
Se22 -0.00014 -0.00629 -0.00321
Se23 -0.00034 -0.00269 -0.00093
Se24 0.00004 -0.00176 0.00078

Se3 moved by 0.01500 0.00005 0.00004
F1 0.00002 0.00122 -0.00027
F2 0.00006 -0.00109 0.00172
Si1 -0.00012 -0.00023 -0.00099
Si2 0.00056 0.00118 -0.00012
Si3 -0.00026 0.00020 0.00159
Si4 0.11706 -0.00013 -0.00320
Si5 -0.00036 -0.00031 -0.00066
Si6 0.00018 0.00008 0.00127
Si7 -0.00024 0.00048 0.00128
Si8 0.00113 0.00129 0.00123
Fe1 -0.00026 -0.00045 -0.00050
Fe2 0.00115 -0.00034 -0.00103
Fe3 -0.00036 -0.00013 0.00028
Fe4 0.00009 -0.00091 -0.00035
Fe5 -0.00141 -0.00017 -0.00005
Fe6 0.00017 0.00025 -0.00113
Se1 0.00008 0.00114 -0.00162
Se2 -0.00001 0.00149 0.00167
Se3 -0.13405 -0.00059 0.00260
Se4 -0.00040 0.00093 0.00090
Se5 0.00529 0.00130 0.00070
Se6 -0.00019 -0.00133 -0.00184
Se7 0.00179 0.00074 0.00038
Se8 -0.00034 0.00133 -0.00139
Se9 0.00006 -0.00088 -0.00109
Se10 0.00032 -0.00032 -0.00007
Se11 0.00999 0.00146 -0.00245
Se12 -0.00023 -0.00101 0.00048
Se13 -0.00020 -0.00052 0.00285
Se14 0.00052 0.00141 -0.00197
Se15 0.00053 0.00048 0.00071
Se16 0.00080 0.00042 -0.00087
Se17 -0.00181 -0.00304 0.00042
Se18 0.00004 -0.00064 -0.00087
Se19 0.00020 0.00025 0.00184
Se20 0.00041 0.00085 -0.00043
Se21 0.00033 0.00006 -0.00081
Se22 -0.00051 -0.00127 0.00173
Se23 -0.00011 -0.00164 -0.00072
Se24 0.00008 -0.00155 0.00075

Se3 moved by -0.01500 -0.00005 -0.00004
F1 0.00003 0.00134 -0.00020
F2 0.00006 -0.00113 0.00170
Si1 -0.00014 -0.00025 -0.00110
Si2 0.00059 0.00124 -0.00010
Si3 0.00026 0.00006 0.00166
Si4 -0.11711 -0.00054 -0.00505
Si5 -0.00021 -0.00039 -0.00074
Si6 0.00015 -0.00029 0.00085
Si7 -0.00002 0.00051 0.00126
Si8 -0.00077 0.00130 0.00103
Fe1 -0.00044 -0.00040 -0.00067
Fe2 -0.00136 -0.00098 -0.00076
Fe3 -0.00034 0.00018 0.00104
Fe4 -0.00013 -0.00063 0.00015
Fe5 0.00146 0.00018 -0.00027
Fe6 -0.00017 -0.00018 -0.00038
Se1 0.00009 0.00115 -0.00157
Se2 0.00040 0.00139 0.00113
Se3 0.13416 -0.00145 0.00311
Se4 -0.00036 0.00096 0.00080
Se5 -0.00558 0.00124 0.00140
Se6 -0.00017 -0.00162 -0.00118
Se7 -0.00121 0.00038 0.00074
Se8 -0.00003 0.00177 -0.00089
Se9 0.00004 -0.00087 -0.00105
Se10 0.00043 -0.00022 -0.00017
Se11 -0.01161 0.00041 -0.00198
Se12 -0.00048 -0.00099 0.00049
Se13 -0.00019 -0.00045 0.00296
Se14 0.00031 0.00149 -0.00192
Se15 0.00088 0.00042 0.00011
Se16 -0.00069 0.00027 -0.00106
Se17 0.00351 -0.00220 0.00050
Se18 -0.00001 -0.00077 -0.00088
Se19 -0.00056 0.00041 0.00197
Se20 -0.00077 0.00117 -0.00101
Se21 0.00039 0.00007 -0.00081
Se22 0.00008 -0.00058 0.00062
Se23 -0.00046 -0.00049 -0.00056
Se24 0.00000 -0.00151 0.00082

Se3 moved by 0.00011 0.01500 -0.00008
F1 0.00002 0.00125 -0.00037
F2 0.00006 -0.00107 0.00167
Si1 -0.00013 -0.00017 -0.00090
Si2 0.00056 0.00098 -0.00022
Si3 -0.00001 -0.00105 0.00044
Si4 0.00115 0.04537 -0.06232
Si5 -0.00028 -0.00079 -0.00043
Si6 0.00017 0.00008 0.00143
Si7 -0.00011 0.00062 0.00153
Si8 -0.00017 -0.00193 0.00134
Fe1 -0.00041 -0.00025 -0.00049
Fe2 0.00037 -0.00508 -0.00675
Fe3 -0.00033 0.00046 0.00095
Fe4 0.00001 -0.00075 -0.00001
Fe5 0.00005 -0.00079 0.00408
Fe6 0.00007 0.00003 -0.00019
Se1 0.00008 0.00107 -0.00157
Se2 0.00013 0.00160 0.00096
Se3 -0.00048 -0.07081 0.06516
Se4 -0.00039 0.00094 0.00083
Se5 -0.00028 -0.00144 0.01131
Se6 -0.00025 -0.00173 -0.00163
Se7 0.00045 0.00219 0.00030
Se8 -0.00010 0.00231 -0.00174
Se9 0.00005 -0.00090 -0.00112
Se10 0.00037 0.00065 -0.00066
Se11 -0.00043 0.02028 -0.01718
Se12 -0.00035 -0.00059 0.00084
Se13 -0.00019 -0.00053 0.00274
Se14 0.00042 0.00183 -0.00153
Se15 0.00085 -0.00015 -0.00010
Se16 0.00008 0.00238 -0.00096
Se17 0.00051 -0.00106 0.00066
Se18 0.00002 -0.00052 -0.00071
Se19 -0.00028 0.00054 0.00155
Se20 -0.00027 -0.00023 0.00082
Se21 0.00036 0.00020 -0.00102
Se22 -0.00055 -0.00079 0.00086
Se23 -0.00079 0.00944 0.00179
Se24 0.00003 -0.00156 0.00064

Se3 moved by -0.00011 -0.01500 0.00008
F1 0.00003 0.00131 -0.00011
F2 0.00006 -0.00115 0.00174
Si1 -0.00013 -0.00031 -0.00118
Si2 0.00058 0.00143 0.00000
Si3 0.00002 0.00133 0.00280
Si4 -0.00098 -0.05042 0.05960
Si5 -0.00028 0.00010 -0.00095
Si6 0.00016 -0.00027 0.00072
Si7 -0.00015 0.00039 0.00104
Si8 0.00048 0.00445 0.00086
Fe1 -0.00029 -0.00059 -0.00067
Fe2 -0.00057 0.00372 0.00503
Fe3 -0.00035 -0.00042 0.00037
Fe4 -0.00003 -0.00079 -0.00020
Fe5 0.00004 0.00086 -0.00438
Fe6 -0.00005 0.00006 -0.00133
Se1 0.00009 0.00122 -0.00162
Se2 0.00023 0.00129 0.00184
Se3 0.00058 0.07315 -0.06496
Se4 -0.00037 0.00095 0.00088
Se5 -0.00007 0.00389 -0.00911
Se6 -0.00012 -0.00122 -0.00141
Se7 0.00012 -0.00108 0.00084
Se8 -0.00026 0.00077 -0.00053
Se9 0.00005 -0.00085 -0.00103
Se10 0.00035 -0.00115 0.00041
Se11 -0.00108 -0.01801 0.01259
Se12 -0.00036 -0.00143 0.00011
Se13 -0.00020 -0.00044 0.00306
Se14 0.00041 0.00107 -0.00236
Se15 0.00055 0.00103 0.00092
Se16 0.00005 -0.00168 -0.00091
Se17 0.00096 -0.00424 0.00037
Se18 0.00001 -0.00088 -0.00103
Se19 -0.00008 0.00013 0.00225
Se20 -0.00007 0.00226 -0.00224
Se21 0.00036 -0.00007 -0.00061
Se22 0.00005 -0.00108 0.00149
Se23 0.00023 -0.01180 -0.00321
Se24 0.00005 -0.00151 0.00091

Se3 moved by 0.00006 0.00337 0.01462
F1 0.00002 0.00129 -0.00017
F2 0.00006 -0.00114 0.00188
Si1 -0.00014 0.00007 -0.00108
Si2 0.00057 0.00103 -0.00050
Si3 0.00006 -0.00134 0.00002
Si4 0.00089 -0.05319 0.11132
Si5 -0.00027 -0.00013 -0.00026
Si6 0.00017 -0.00016 0.00085
Si7 -0.00009 -0.00030 -0.00119
Si8 0.00009 0.00170 0.00029
Fe1 -0.00038 -0.00040 -0.00081
Fe2 0.00046 -0.00476 0.00074
Fe3 -0.00033 -0.00023 0.00063
Fe4 0.00000 -0.00072 -0.00012
Fe5 0.00008 0.00032 0.00019
Fe6 0.00005 0.00011 -0.00021
Se1 0.00007 0.00097 -0.00089
Se2 0.00016 0.00152 0.00110
Se3 -0.00033 0.04630 -0.13325
Se4 -0.00039 0.00100 0.00091
Se5 -0.00060 0.00355 0.02188
Se6 -0.00024 -0.00162 -0.00129
Se7 0.00009 0.00067 0.00149
Se8 -0.00008 0.00219 -0.00166
Se9 0.00005 -0.00088 -0.00094
Se10 0.00038 0.00081 0.00001
Se11 -0.00053 0.00327 -0.00633
Se12 -0.00035 -0.00013 0.00051
Se13 -0.00019 -0.00047 0.00300
Se14 0.00038 0.00134 -0.00122
Se15 0.00082 0.00020 0.00014
Se16 0.00011 0.00024 -0.00081
Se17 0.00059 -0.00326 0.00016
Se18 0.00001 -0.00057 -0.00066
Se19 -0.00032 -0.00023 0.00263
Se20 -0.00015 0.00029 0.00030
Se21 0.00036 0.00005 -0.00063
Se22 -0.00043 -0.00078 0.00084
Se23 -0.00067 0.00407 0.00160
Se24 0.00003 -0.00069 0.00150

Se3 moved by -0.00006 -0.00337 -0.01462
F1 0.00003 0.00127 -0.00030
F2 0.00006 -0.00108 0.00154
Si1 -0.00013 -0.00055 -0.00102
Si2 0.00057 0.00140 0.00028
Si3 -0.00005 0.00156 0.00320
Si4 -0.00087 0.05133 -0.11417
Si5 -0.00029 -0.00058 -0.00112
Si6 0.00016 -0.00005 0.00126
Si7 -0.00017 0.00130 0.00373
Si8 0.00022 0.00088 0.00198
Fe1 -0.00031 -0.00045 -0.00037
Fe2 -0.00066 0.00333 -0.00262
Fe3 -0.00036 0.00027 0.00068
Fe4 -0.00002 -0.00083 -0.00010
Fe5 0.00002 -0.00028 -0.00054
Fe6 -0.00003 -0.00004 -0.00134
Se1 0.00010 0.00131 -0.00230
Se2 0.00020 0.00137 0.00173
Se3 0.00059 -0.04675 0.13383
Se4 -0.00038 0.00089 0.00080
Se5 0.00026 -0.00120 -0.02022
Se6 -0.00013 -0.00133 -0.00173
Se7 0.00048 0.00050 -0.00037
Se8 -0.00028 0.00090 -0.00061
Se9 0.00005 -0.00087 -0.00121
Se10 0.00034 -0.00134 -0.00024
Se11 -0.00098 -0.00152 0.00210
Se12 -0.00036 -0.00186 0.00046
Se13 -0.00019 -0.00050 0.00281
Se14 0.00045 0.00157 -0.00266
Se15 0.00058 0.00069 0.00069
Se16 0.00001 0.00046 -0.00110
Se17 0.00088 -0.00201 0.00085
Se18 0.00001 -0.00084 -0.00109
Se19 -0.00005 0.00087 0.00118
Se20 -0.00020 0.00176 -0.00174
Se21 0.00036 0.00008 -0.00099
Se22 -0.00007 -0.00108 0.00153
Se23 0.00011 -0.00623 -0.00293
Se24 0.00005 -0.00237 0.00008

Se4 moved by 0.01500 0.00005 0.00004
F1 -0.00008 0.00129 -0.00022
F2 0.01274 -0.00078 0.00172
Si1 -0.00068 -0.00021 -0.00091
Si2 0.12281 0.00574 -0.00041
Si3 0.00000 0.00014 0.00165
Si4 0.00001 -0.00194 -0.00109
Si5 -0.00028 -0.00034 -0.00066
Si6 0.00030 -0.00007 0.00101
Si7 -0.00011 0.00048 0.00128
Si8 0.00017 0.00127 0.00111
Fe1 -0.00048 -0.00039 -0.00058
Fe2 -0.00010 -0.00066 -0.00089
Fe3 -0.00042 0.00001 0.00063
Fe4 0.00139 -0.00072 -0.00002
Fe5 0.00005 0.00002 -0.00014
Fe6 0.00081 0.00003 -0.00079
Se1 0.00022 0.00115 -0.00160
Se2 0.00211 0.00146 0.00142
Se3 0.00007 0.00062 -0.00018
Se4 -0.14858 -0.00437 0.00085
Se5 -0.00016 0.00117 0.00103
Se6 0.00116 -0.00126 -0.00164
Se7 0.00028 0.00058 0.00053
Se8 -0.00010 0.00155 -0.00115
Se9 0.00227 -0.00077 -0.00078
Se10 0.00037 -0.00028 -0.00012
Se11 -0.00077 0.00095 -0.00219
Se12 -0.00035 -0.00100 0.00047
Se13 -0.00040 -0.00056 0.00290
Se14 0.00041 0.00143 -0.00196
Se15 0.00061 0.00052 0.00053
Se16 0.00005 0.00036 -0.00095
Se17 0.00080 -0.00261 0.00049
Se18 0.00608 -0.00074 -0.00096
Se19 -0.00014 0.00033 0.00189
Se20 -0.00014 0.00102 -0.00075
Se21 0.00033 0.00008 -0.00083
Se22 -0.00023 -0.00092 0.00115
Se23 -0.00028 -0.00105 -0.00067
Se24 0.00025 -0.00153 0.00081

Se4 moved by -0.01500 -0.00005 -0.00004
F1 0.00013 0.00128 -0.00026
F2 -0.01262 -0.00119 0.00165
Si1 0.00041 -0.00024 -0.00114
Si2 -0.12167 0.00404 -0.00058
Si3 0.00000 0.00014 0.00164
Si4 0.00009 -0.00199 -0.00114
Si5 -0.00029 -0.00036 -0.00070
Si6 0.00002 -0.00014 0.00112
Si7 -0.00016 0.00052 0.00128
Si8 0.00014 0.00131 0.00116
Fe1 -0.00022 -0.00047 -0.00062
Fe2 -0.00010 -0.00066 -0.00088
Fe3 -0.00026 0.00002 0.00067
Fe4 -0.00142 -0.00081 -0.00013
Fe5 0.00004 -0.00002 -0.00016
Fe6 -0.00078 0.00000 -0.00081
Se1 -0.00006 0.00111 -0.00160
Se2 -0.00175 0.00144 0.00149
Se3 0.00011 0.00064 -0.00018
Se4 0.14781 -0.00126 0.00183
Se5 -0.00019 0.00120 0.00106
Se6 -0.00152 -0.00175 -0.00132
Se7 0.00029 0.00058 0.00053
Se8 -0.00026 0.00156 -0.00113
Se9 -0.00216 -0.00101 -0.00144
Se10 0.00035 -0.00026 -0.00010
Se11 -0.00074 0.00102 -0.00220
Se12 -0.00035 -0.00101 0.00048
Se13 0.00001 -0.00040 0.00291
Se14 0.00042 0.00146 -0.00195
Se15 0.00079 0.00039 0.00031
Se16 0.00007 0.00035 -0.00096
Se17 0.00066 -0.00265 0.00047
Se18 -0.00606 -0.00068 -0.00101
Se19 -0.00023 0.00032 0.00190
Se20 -0.00021 0.00102 -0.00071
Se21 0.00039 0.00005 -0.00081
Se22 -0.00027 -0.00095 0.00123
Se23 -0.00028 -0.00108 -0.00067
Se24 -0.00017 -0.00154 0.00072

Se4 moved by 0.00011 0.01500 -0.00008
F1 0.00002 0.00201 -0.00048
F2 0.00030 0.00298 -0.00467
Si1 -0.00015 -0.00196 -0.00335
Si2 0.00213 0.17786 -0.01883
Si3 0.00000 0.00028 0.00168
Si4 0.00003 -0.00202 -0.00125
Si5 -0.00028 -0.00022 -0.00060
Si6 0.00019 -0.00024 0.00153
Si7 -0.00013 0.00027 0.00130
Si8 0.00017 0.00147 0.00104
Fe1 -0.00043 -0.00042 -0.00042
Fe2 -0.00011 -0.00071 -0.00097
Fe3 -0.00031 0.00011 0.00071
Fe4 0.00000 0.00698 0.00036
Fe5 0.00003 0.00007 -0.00009
Fe6 0.00006 0.00120 0.00001
Se1 0.00009 0.00230 -0.00082
Se2 0.00018 -0.00098 -0.00086
Se3 0.00008 0.00063 -0.00012
Se4 -0.00256 -0.19895 0.01589
Se5 -0.00017 0.00130 0.00113
Se6 0.00004 -0.00036 -0.00228
Se7 0.00028 0.00055 0.00053
Se8 -0.00014 0.00138 -0.00112
Se9 0.00018 -0.00017 -0.00069
Se10 0.00037 -0.00036 -0.00011
Se11 -0.00077 0.00097 -0.00219
Se12 -0.00036 -0.00128 0.00054
Se13 -0.00023 0.00041 0.00300
Se14 0.00043 0.00159 -0.00205
Se15 0.00095 0.00069 0.00079
Se16 0.00006 0.00030 -0.00089
Se17 0.00078 -0.00264 0.00056
Se18 -0.00003 0.00851 0.00869
Se19 -0.00018 0.00046 0.00203
Se20 -0.00019 0.00103 -0.00077
Se21 0.00036 -0.00002 -0.00089
Se22 -0.00048 -0.00059 0.00182
Se23 -0.00028 -0.00120 -0.00062
Se24 0.00005 -0.00123 0.00244

Se4 moved by -0.00011 -0.01500 0.00008
F1 0.00003 0.00054 0.00001
F2 -0.00016 -0.00521 0.00789
Si1 -0.00012 0.00150 0.00127
Si2 -0.00082 -0.17192 0.01788
Si3 0.00001 0.00001 0.00161
Si4 0.00008 -0.00194 -0.00100
Si5 -0.00028 -0.00050 -0.00081
Si6 0.00013 0.00002 0.00059
Si7 -0.00013 0.00074 0.00127
Si8 0.00014 0.00115 0.00125
Fe1 -0.00026 -0.00045 -0.00076
Fe2 -0.00009 -0.00061 -0.00080
Fe3 -0.00038 -0.00007 0.00060
Fe4 -0.00003 -0.00847 -0.00042
Fe5 0.00006 -0.00006 -0.00019
Fe6 -0.00004 -0.00112 -0.00156
Se1 0.00008 -0.00002 -0.00238
Se2 0.00018 0.00390 0.00361
Se3 0.00011 0.00064 -0.00024
Se4 0.00162 0.19718 -0.01357
Se5 -0.00019 0.00109 0.00097
Se6 -0.00041 -0.00263 -0.00071
Se7 0.00029 0.00062 0.00054
Se8 -0.00023 0.00171 -0.00116
Se9 -0.00008 -0.00160 -0.00141
Se10 0.00035 -0.00018 -0.00012
Se11 -0.00074 0.00103 -0.00221
Se12 -0.00035 -0.00074 0.00042
Se13 -0.00015 -0.00142 0.00279
Se14 0.00040 0.00131 -0.00185
Se15 0.00044 0.00020 0.00003
Se16 0.00006 0.00040 -0.00103
Se17 0.00069 -0.00263 0.00040
Se18 0.00006 -0.00972 -0.01022
Se19 -0.00018 0.00019 0.00177
Se20 -0.00017 0.00100 -0.00069
Se21 0.00036 0.00016 -0.00072
Se22 -0.00001 -0.00129 0.00055
Se23 -0.00028 -0.00096 -0.00072
Se24 0.00003 -0.00185 -0.00091

Se4 moved by 0.00006 0.00337 0.01462
F1 0.00003 0.00215 -0.00024
F2 0.00016 -0.02106 0.00614
Si1 -0.00020 -0.00126 -0.00323
Si2 0.00133 0.03605 0.02266
Si3 0.00000 0.00060 0.00154
Si4 0.00012 -0.00188 -0.00125
Si5 -0.00028 -0.00058 -0.00232
Si6 0.00019 -0.00025 0.00046
Si7 -0.00012 0.00045 0.00114
Si8 0.00012 0.00136 0.00093
Fe1 -0.00043 -0.00096 0.00065
Fe2 -0.00010 -0.00076 -0.00100
Fe3 -0.00030 -0.00014 0.00068
Fe4 0.00009 -0.00232 -0.00680
Fe5 0.00010 0.00005 -0.00015
Fe6 0.00002 0.00003 -0.00033
Se1 0.00011 0.00251 -0.00063
Se2 0.00009 0.00109 0.00802
Se3 0.00014 0.00061 -0.00011
Se4 -0.00157 -0.02881 -0.03400
Se5 -0.00019 0.00135 0.00110
Se6 -0.00022 -0.00096 -0.00230
Se7 0.00029 0.00051 0.00071
Se8 -0.00023 0.00189 -0.00122
Se9 0.00047 -0.00037 0.00195
Se10 0.00036 -0.00019 -0.00027
Se11 -0.00072 0.00092 -0.00213
Se12 -0.00036 -0.00143 0.00102
Se13 -0.00021 -0.00024 0.00315
Se14 0.00042 0.00178 -0.00208
Se15 0.00069 0.00040 0.00082
Se16 0.00006 0.00034 -0.00082
Se17 0.00062 -0.00258 0.00061
Se18 -0.00005 0.01284 0.00183
Se19 -0.00018 0.00041 0.00206
Se20 -0.00017 0.00113 -0.00073
Se21 0.00034 0.00018 -0.00018
Se22 -0.00022 -0.00027 0.00261
Se23 -0.00028 -0.00113 -0.00059
Se24 0.00006 -0.00146 0.00229

Se4 moved by -0.00006 -0.00337 -0.01462
F1 0.00002 0.00041 -0.00024
F2 -0.00005 0.01894 -0.00274
Si1 -0.00006 0.00075 0.00110
Si2 -0.00018 -0.03502 -0.02304
Si3 0.00001 -0.00031 0.00175
Si4 -0.00002 -0.00207 -0.00100
Si5 -0.00028 -0.00012 0.00091
Si6 0.00014 0.00006 0.00169
Si7 -0.00014 0.00055 0.00143
Si8 0.00019 0.00125 0.00135
Fe1 -0.00026 0.00011 -0.00185
Fe2 -0.00010 -0.00056 -0.00077
Fe3 -0.00039 0.00018 0.00063
Fe4 -0.00011 0.00077 0.00658
Fe5 0.00000 -0.00005 -0.00014
Fe6 0.00000 0.00002 -0.00122
Se1 0.00006 -0.00023 -0.00257
Se2 0.00027 0.00177 -0.00503
Se3 0.00005 0.00066 -0.00025
Se4 0.00081 0.03187 0.03582
Se5 -0.00017 0.00103 0.00100
Se6 -0.00015 -0.00202 -0.00069
Se7 0.00029 0.00065 0.00036
Se8 -0.00014 0.00121 -0.00104
Se9 -0.00039 -0.00137 -0.00416
Se10 0.00036 -0.00035 0.00004
Se11 -0.00079 0.00107 -0.00226
Se12 -0.00035 -0.00059 -0.00005
Se13 -0.00018 -0.00074 0.00265
Se14 0.00041 0.00112 -0.00181
Se15 0.00071 0.00049 0.00001
Se16 0.00006 0.00036 -0.00109
Se17 0.00084 -0.00269 0.00035
Se18 0.00008 -0.01405 -0.00362
Se19 -0.00019 0.00025 0.00173
Se20 -0.00018 0.00090 -0.00073
Se21 0.00038 -0.00005 -0.00144
Se22 -0.00028 -0.00157 -0.00023
Se23 -0.00029 -0.00102 -0.00075
Se24 0.00002 -0.00160 -0.00073

Se5 moved by 0.01500 0.00005 0.00004
F1 0.00003 0.00128 -0.00024
F2 0.00006 -0.00110 0.00170
Si1 -0.00013 -0.00023 -0.00104
Si2 0.00060 0.00116 -0.00015
Si3 -0.00004 0.00007 0.00153
Si4 0.01123 -0.00272 -0.00023
Si5 -0.00030 -0.00035 -0.00068
Si6 0.00014 -0.00011 0.00107
Si7 -0.00016 0.00050 0.00125
Si8 0.00032 0.00204 0.00101
Fe1 -0.00047 -0.00050 -0.00065
Fe2 0.03686 -0.00857 0.00233
Fe3 -0.00098 -0.00022 0.00093
Fe4 -0.00012 -0.00075 0.00001
Fe5 -0.00040 0.00044 -0.00023
Fe6 -0.00028 0.00008 -0.00064
Se1 0.00009 0.00113 -0.00159
Se2 0.00031 0.00138 0.00116
Se3 0.00551 0.00049 -0.00047
Se4 -0.00036 0.00095 0.00084
Se5 -0.05104 0.00894 -0.00191
Se6 -0.00017 -0.00147 -0.00152
Se7 0.00046 0.00063 0.00053
Se8 0.00053 0.00184 -0.00142
Se9 0.00005 -0.00088 -0.00107
Se10 0.00034 -0.00021 -0.00002
Se11 -0.00436 -0.00003 -0.00229
Se12 -0.00032 -0.00097 0.00050
Se13 -0.00020 -0.00048 0.00291
Se14 0.00044 0.00146 -0.00189
Se15 0.00085 0.00042 0.00039
Se16 -0.00071 0.00018 -0.00102
Se17 0.00187 -0.00257 0.00028
Se18 -0.00001 -0.00071 -0.00081
Se19 -0.00010 0.00031 0.00191
Se20 0.00097 0.00096 -0.00139
Se21 0.00036 0.00007 -0.00081
Se22 0.00085 -0.00074 0.00104
Se23 -0.00176 -0.00018 -0.00013
Se24 0.00005 -0.00153 0.00078

Se5 moved by -0.01500 -0.00005 -0.00004
F1 0.00002 0.00127 -0.00025
F2 0.00007 -0.00111 0.00171
Si1 -0.00013 -0.00025 -0.00103
Si2 0.00054 0.00123 -0.00008
Si3 0.00004 0.00020 0.00172
Si4 -0.01123 -0.00163 -0.00273
Si5 -0.00027 -0.00034 -0.00069
Si6 0.00019 -0.00005 0.00112
Si7 -0.00010 0.00050 0.00130
Si8 0.00002 0.00067 0.00122
Fe1 -0.00022 -0.00037 -0.00051
Fe2 -0.03691 0.00490 -0.00307
Fe3 0.00029 0.00027 0.00042
Fe4 0.00009 -0.00079 -0.00021
Fe5 0.00048 -0.00041 -0.00003
Fe6 0.00028 0.00006 -0.00091
Se1 0.00008 0.00115 -0.00160
Se2 0.00007 0.00150 0.00163
Se3 -0.00537 0.00075 0.00027
Se4 -0.00040 0.00093 0.00087
Se5 0.05063 -0.00388 0.00372
Se6 -0.00019 -0.00146 -0.00158
Se7 0.00011 0.00054 0.00055
Se8 -0.00088 0.00125 -0.00086
Se9 0.00005 -0.00088 -0.00108
Se10 0.00040 -0.00034 -0.00021
Se11 0.00281 0.00194 -0.00220
Se12 -0.00038 -0.00103 0.00046
Se13 -0.00019 -0.00050 0.00288
Se14 0.00039 0.00144 -0.00201
Se15 0.00053 0.00048 0.00047
Se16 0.00084 0.00050 -0.00089
Se17 -0.00032 -0.00270 0.00066
Se18 0.00003 -0.00068 -0.00092
Se19 -0.00026 0.00034 0.00189
Se20 -0.00133 0.00106 -0.00010
Se21 0.00036 0.00006 -0.00082
Se22 -0.00130 -0.00117 0.00133
Se23 0.00115 -0.00191 -0.00123
Se24 0.00003 -0.00154 0.00078

Se5 moved by 0.00011 0.01500 -0.00008
F1 0.00002 0.00092 -0.00060
F2 0.00006 -0.00094 0.00172
Si1 -0.00013 0.00008 -0.00044
Si2 0.00056 0.00017 -0.00088
Si3 0.00002 -0.00098 -0.00062
Si4 0.00016 0.02225 0.03483
Si5 -0.00028 0.00010 0.00001
Si6 0.00016 0.00088 0.00260
Si7 -0.00013 -0.00066 -0.00072
Si8 0.00014 0.00189 0.00010
Fe1 -0.00042 -0.00087 -0.00032
Fe2 -0.00584 0.03553 -0.01570
Fe3 -0.00029 0.00118 0.00154
Fe4 0.00007 -0.00078 0.00023
Fe5 0.00014 -0.00088 0.00318
Fe6 -0.00004 0.00218 0.00010
Se1 0.00008 0.00090 -0.00069
Se2 0.00006 0.00098 -0.00018
Se3 0.00017 -0.00217 0.00268
Se4 -0.00040 0.00104 0.00100
Se5 0.00607 -0.09035 -0.03073
Se6 -0.00021 -0.00101 -0.00294
Se7 0.00025 0.00083 0.00131
Se8 0.00011 0.00433 -0.00548
Se9 0.00005 -0.00092 -0.00113
Se10 0.00014 0.00139 0.00117
Se11 -0.00039 0.01642 0.00657
Se12 -0.00035 -0.00038 0.00048
Se13 -0.00020 -0.00070 0.00241
Se14 0.00039 0.00120 -0.00128
Se15 0.00066 0.00029 0.00073
Se16 0.00001 0.00224 -0.00139
Se17 0.00017 -0.00495 0.00027
Se18 0.00002 -0.00007 0.00011
Se19 -0.00016 0.00073 0.00226
Se20 -0.00015 0.00457 0.00219
Se21 0.00036 0.00006 -0.00084
Se22 -0.00032 -0.00229 0.00196
Se23 -0.00063 0.00874 -0.00445
Se24 0.00005 -0.00094 0.00091

Se5 moved by -0.00011 -0.01500 0.00008
F1 0.00003 0.00163 0.00012
F2 0.00006 -0.00127 0.00168
Si1 -0.00013 -0.00056 -0.00164
Si2 0.00058 0.00223 0.00065
Si3 -0.00002 0.00128 0.00395
Si4 -0.00006 -0.02576 -0.03582
Si5 -0.00028 -0.00081 -0.00140
Si6 0.00016 -0.00105 -0.00042
Si7 -0.00013 0.00167 0.00331
Si8 0.00018 0.00035 0.00200
Fe1 -0.00027 0.00002 -0.00082
Fe2 0.00590 -0.03869 0.01484
Fe3 -0.00040 -0.00112 -0.00032
Fe4 -0.00009 -0.00074 -0.00039
Fe5 -0.00005 0.00091 -0.00351
Fe6 0.00005 -0.00203 -0.00166
Se1 0.00009 0.00139 -0.00251
Se2 0.00030 0.00189 0.00295
Se3 0.00002 0.00323 -0.00320
Se4 -0.00036 0.00084 0.00071
Se5 -0.00675 0.09421 0.03069
Se6 -0.00015 -0.00191 -0.00015
Se7 0.00032 0.00032 -0.00025
Se8 -0.00046 -0.00126 0.00326
Se9 0.00005 -0.00083 -0.00102
Se10 0.00057 -0.00190 -0.00147
Se11 -0.00110 -0.01431 -0.01074
Se12 -0.00035 -0.00164 0.00047
Se13 -0.00019 -0.00027 0.00338
Se14 0.00043 0.00170 -0.00265
Se15 0.00068 0.00062 0.00015
Se16 0.00013 -0.00147 -0.00049
Se17 0.00130 -0.00026 0.00085
Se18 0.00000 -0.00132 -0.00183
Se19 -0.00020 -0.00007 0.00151
Se20 -0.00020 -0.00259 -0.00363
Se21 0.00036 0.00008 -0.00080
Se22 -0.00011 0.00041 0.00036
Se23 0.00008 -0.01076 0.00318
Se24 0.00003 -0.00213 0.00064

Se5 moved by 0.00006 0.00337 0.01462
F1 0.00003 0.00121 -0.00031
F2 0.00006 -0.00111 0.00193
Si1 -0.00013 0.00023 -0.00080
Si2 0.00056 0.00050 -0.00097
Si3 0.00002 -0.00142 -0.00278
Si4 0.00106 0.03922 0.13580
Si5 -0.00028 0.00047 -0.00024
Si6 0.00017 0.00011 0.00131
Si7 -0.00012 -0.00100 -0.00229
Si8 -0.00007 0.00238 0.00445
Fe1 -0.00046 -0.00002 -0.00016
Fe2 0.00133 -0.00814 0.01396
Fe3 -0.00035 0.00265 0.00036
Fe4 0.00001 -0.00057 0.00012
Fe5 -0.00007 -0.00053 0.00228
Fe6 0.00006 0.00023 0.00171
Se1 0.00007 0.00077 -0.00032
Se2 0.00014 0.00135 -0.00005
Se3 -0.00031 0.01013 0.01950
Se4 -0.00040 0.00105 0.00092
Se5 -0.00100 -0.05273 -0.18362
Se6 -0.00027 -0.00199 -0.00157
Se7 0.00025 0.00087 0.00204
Se8 0.00000 0.00126 -0.00188
Se9 0.00005 -0.00091 -0.00092
Se10 0.00041 0.00176 0.00278
Se11 -0.00064 0.01210 -0.00074
Se12 -0.00036 -0.00006 0.00067
Se13 -0.00019 -0.00052 0.00285
Se14 0.00038 0.00103 -0.00060
Se15 0.00096 -0.00084 -0.00037
Se16 0.00004 -0.00014 -0.00145
Se17 0.00066 -0.00434 -0.00010
Se18 0.00002 -0.00027 -0.00019
Se19 -0.00020 0.00038 0.00291
Se20 -0.00031 0.00637 0.00469
Se21 0.00036 -0.00002 -0.00051
Se22 -0.00070 -0.00046 0.00000
Se23 -0.00083 -0.00845 0.00018
Se24 0.00005 -0.00055 0.00139

Se5 moved by -0.00006 -0.00337 -0.01462
F1 0.00003 0.00134 -0.00017
F2 0.00006 -0.00111 0.00149
Si1 -0.00013 -0.00071 -0.00129
Si2 0.00058 0.00190 0.00072
Si3 -0.00001 0.00168 0.00600
Si4 -0.00092 -0.03860 -0.12888
Si5 -0.00029 -0.00116 -0.00114
Si6 0.00015 -0.00031 0.00083
Si7 -0.00015 0.00198 0.00480
Si8 0.00038 0.00006 -0.00236
Fe1 -0.00023 -0.00081 -0.00100
Fe2 -0.00164 0.00665 -0.01597
Fe3 -0.00034 -0.00258 0.00105
Fe4 -0.00003 -0.00097 -0.00031
Fe5 0.00017 0.00058 -0.00257
Fe6 -0.00004 -0.00013 -0.00319
Se1 0.00010 0.00152 -0.00286
Se2 0.00022 0.00153 0.00282
Se3 0.00048 -0.00879 -0.01933
Se4 -0.00037 0.00084 0.00079
Se5 0.00073 0.05057 0.17641
Se6 -0.00010 -0.00097 -0.00145
Se7 0.00032 0.00030 -0.00095
Se8 -0.00036 0.00179 -0.00037
Se9 0.00005 -0.00085 -0.00122
Se10 0.00032 -0.00226 -0.00323
Se11 -0.00086 -0.01003 -0.00359
Se12 -0.00035 -0.00194 0.00028
Se13 -0.00020 -0.00046 0.00296
Se14 0.00044 0.00186 -0.00328
Se15 0.00043 0.00170 0.00117
Se16 0.00009 0.00088 -0.00042
Se17 0.00081 -0.00092 0.00119
Se18 0.00001 -0.00112 -0.00153
Se19 -0.00017 0.00027 0.00089
Se20 -0.00004 -0.00445 -0.00613
Se21 0.00036 0.00015 -0.00111
Se22 0.00022 -0.00140 0.00232
Se23 0.00026 0.00647 -0.00154
Se24 0.00003 -0.00250 0.00018

Se6 moved by 0.01500 0.00005 0.00004
F1 -0.00436 0.00099 0.00011
F2 0.00037 -0.00108 0.00167
Si1 -0.00012 -0.00023 -0.00099
Si2 0.00013 0.00123 -0.00015
Si3 0.00001 0.00013 0.00163
Si4 0.00003 -0.00171 -0.00098
Si5 -0.00035 -0.00034 -0.00066
Si6 0.01334 0.00169 0.00123
Si7 -0.00021 0.00048 0.00126
Si8 0.00016 0.00116 0.00101
Fe1 0.04698 0.00275 -0.00400
Fe2 -0.00008 -0.00066 -0.00081
Fe3 -0.00123 -0.00036 0.00049
Fe4 0.00001 -0.00078 0.00000
Fe5 0.00001 0.00001 -0.00009
Fe6 -0.00014 0.00020 -0.00079
Se1 0.00018 0.00114 -0.00158
Se2 -0.00002 0.00129 0.00131
Se3 0.00008 0.00056 -0.00022
Se4 0.00096 0.00118 0.00076
Se5 -0.00017 0.00116 0.00096
Se6 -0.06532 -0.00617 0.00112
Se7 0.00029 0.00058 0.00054
Se8 -0.00029 0.00141 -0.00114
Se9 0.00016 -0.00088 -0.00109
Se10 0.00159 -0.00021 -0.00022
Se11 -0.00076 0.00085 -0.00221
Se12 -0.00035 -0.00100 0.00047
Se13 0.00863 -0.00055 0.00252
Se14 0.00044 0.00144 -0.00196
Se15 -0.00159 0.00110 0.00131
Se16 0.00005 0.00039 -0.00094
Se17 0.00073 -0.00249 0.00052
Se18 0.00011 -0.00071 -0.00086
Se19 -0.00022 0.00033 0.00189
Se20 -0.00012 0.00113 -0.00073
Se21 0.00061 0.00007 -0.00083
Se22 0.00064 -0.00161 0.00136
Se23 -0.00027 -0.00097 -0.00067
Se24 0.00007 -0.00152 0.00077

Se6 moved by -0.01500 -0.00005 -0.00004
F1 0.00441 0.00165 -0.00053
F2 -0.00025 -0.00113 0.00173
Si1 -0.00014 -0.00025 -0.00110
Si2 0.00101 0.00120 -0.00007
Si3 0.00000 0.00016 0.00166
Si4 0.00007 -0.00225 -0.00127
Si5 -0.00021 -0.00037 -0.00075
Si6 -0.01298 -0.00147 0.00177
Si7 -0.00005 0.00052 0.00130
Si8 0.00015 0.00145 0.00127
Fe1 -0.04771 -0.00571 0.00463
Fe2 -0.00012 -0.00066 -0.00095
Fe3 0.00054 0.00040 0.00082
Fe4 -0.00003 -0.00077 -0.00021
Fe5 0.00009 0.00000 -0.00019
Fe6 0.00016 -0.00013 -0.00076
Se1 -0.00001 0.00115 -0.00160
Se2 0.00038 0.00159 0.00151
Se3 0.00010 0.00070 -0.00014
Se4 -0.00173 0.00074 0.00094
Se5 -0.00019 0.00123 0.00114
Se6 0.06493 0.00473 -0.00660
Se7 0.00028 0.00058 0.00053
Se8 -0.00008 0.00168 -0.00114
Se9 -0.00007 -0.00087 -0.00105
Se10 -0.00088 -0.00035 -0.00001
Se11 -0.00075 0.00114 -0.00220
Se12 -0.00036 -0.00102 0.00049
Se13 -0.00899 -0.00041 0.00305
Se14 0.00039 0.00147 -0.00194
Se15 0.00299 -0.00015 -0.00048
Se16 0.00007 0.00032 -0.00098
Se17 0.00073 -0.00277 0.00044
Se18 -0.00008 -0.00069 -0.00089
Se19 -0.00015 0.00032 0.00191
Se20 -0.00024 0.00091 -0.00073
Se21 0.00011 0.00006 -0.00079
Se22 -0.00113 -0.00026 0.00103
Se23 -0.00029 -0.00118 -0.00067
Se24 0.00002 -0.00155 0.00080

Se6 moved by 0.00011 0.01500 -0.00008
F1 -0.00006 0.01550 0.01439
F2 0.00010 -0.00022 0.00106
Si1 -0.00013 -0.00014 -0.00077
Si2 0.00051 0.00015 -0.00117
Si3 0.00000 0.00002 0.00164
Si4 0.00026 -0.00114 -0.00038
Si5 -0.00029 -0.00035 -0.00024
Si6 0.00104 0.07278 0.06980
Si7 -0.00013 0.00047 0.00121
Si8 0.00004 0.00070 0.00058
Fe1 0.00519 0.04195 -0.02040
Fe2 -0.00009 -0.00117 -0.00107
Fe3 -0.00033 0.00067 -0.00093
Fe4 0.00010 -0.00116 -0.00164
Fe5 0.00020 0.00066 0.00080
Fe6 -0.00018 0.00090 -0.00105
Se1 0.00008 0.00097 -0.00143
Se2 0.00008 0.00323 0.00335
Se3 0.00024 0.00038 -0.00028
Se4 -0.00012 0.00211 0.00114
Se5 -0.00019 0.00164 0.00042
Se6 -0.00550 -0.13546 -0.05826
Se7 0.00029 0.00060 0.00052
Se8 -0.00056 0.00138 -0.00282
Se9 0.00005 -0.00104 -0.00095
Se10 -0.00004 -0.00226 0.00400
Se11 -0.00060 0.00065 -0.00254
Se12 -0.00035 -0.00093 0.00042
Se13 0.00002 -0.00644 0.00129
Se14 0.00041 0.00128 -0.00208
Se15 -0.00124 0.00979 -0.00786
Se16 0.00008 0.00059 -0.00084
Se17 0.00034 -0.00261 0.00070
Se18 0.00001 -0.00009 0.00027
Se19 -0.00019 0.00033 0.00183
Se20 -0.00020 0.00196 -0.00086
Se21 0.00037 0.00024 -0.00118
Se22 0.00099 -0.00396 0.00323
Se23 -0.00024 -0.00054 -0.00055
Se24 0.00004 -0.00145 0.00062

Se6 moved by -0.00011 -0.01500 0.00008
F1 0.00012 -0.01344 -0.01527
F2 0.00003 -0.00197 0.00233
Si1 -0.00013 -0.00034 -0.00134
Si2 0.00063 0.00227 0.00092
Si3 0.00000 0.00027 0.00165
Si4 -0.00016 -0.00280 -0.00187
Si5 -0.00028 -0.00036 -0.00118
Si6 -0.00073 -0.07378 -0.07065
Si7 -0.00013 0.00054 0.00135
Si8 0.00027 0.00190 0.00169
Fe1 -0.00603 -0.04349 0.02041
Fe2 -0.00011 -0.00016 -0.00069
Fe3 -0.00035 -0.00069 0.00218
Fe4 -0.00012 -0.00037 0.00141
Fe5 -0.00010 -0.00066 -0.00110
Fe6 0.00019 -0.00081 -0.00047
Se1 0.00008 0.00132 -0.00176
Se2 0.00028 -0.00032 -0.00051
Se3 -0.00006 0.00089 -0.00009
Se4 -0.00063 -0.00018 0.00057
Se5 -0.00017 0.00074 0.00168
Se6 0.00527 0.13440 0.05733
Se7 0.00028 0.00056 0.00055
Se8 0.00020 0.00170 0.00057
Se9 0.00004 -0.00071 -0.00118
Se10 0.00076 0.00167 -0.00431
Se11 -0.00091 0.00133 -0.00185
Se12 -0.00035 -0.00109 0.00055
Se13 -0.00040 0.00552 0.00463
Se14 0.00041 0.00162 -0.00182
Se15 0.00262 -0.00888 0.00882
Se16 0.00005 0.00011 -0.00108
Se17 0.00112 -0.00264 0.00027
Se18 0.00002 -0.00131 -0.00199
Se19 -0.00018 0.00033 0.00197
Se20 -0.00015 0.00008 -0.00059
Se21 0.00035 -0.00011 -0.00043
Se22 -0.00145 0.00208 -0.00088
Se23 -0.00032 -0.00161 -0.00079
Se24 0.00004 -0.00163 0.00095

Se6 moved by 0.00006 0.00337 0.01462
F1 0.00018 0.01375 0.00430
F2 0.00005 -0.00151 0.00117
Si1 -0.00011 -0.00115 -0.00592
Si2 0.00058 0.00298 0.00168
Si3 0.00000 0.00053 0.00148
Si4 -0.00044 -0.00097 -0.00093
Si5 -0.00027 -0.00225 -0.00531
Si6 0.00008 0.07745 0.12735
Si7 -0.00013 0.00143 0.00090
Si8 0.00032 0.00038 0.00032
Fe1 -0.00283 -0.01403 0.02159
Fe2 -0.00013 -0.00011 -0.00108
Fe3 -0.00024 0.00185 0.00140
Fe4 -0.00017 0.00038 0.00370
Fe5 -0.00023 -0.00129 -0.00197
Fe6 0.00019 -0.00050 0.00102
Se1 0.00009 0.00189 -0.00116
Se2 0.00018 0.00294 0.00076
Se3 -0.00020 0.00047 0.00004
Se4 -0.00047 0.00043 0.00028
Se5 -0.00015 -0.00008 0.00115
Se6 0.00289 -0.08581 -0.17886
Se7 0.00028 0.00061 0.00086
Se8 0.00031 0.00111 0.00190
Se9 0.00002 -0.00053 0.00083
Se10 0.00027 -0.00116 0.01001
Se11 -0.00097 0.00032 -0.00151
Se12 -0.00037 -0.00133 0.00219
Se13 -0.00017 0.00600 0.01879
Se14 0.00043 0.00297 -0.00070
Se15 0.00143 -0.00113 -0.00323
Se16 0.00007 0.00054 -0.00066
Se17 0.00139 -0.00172 0.00101
Se18 0.00005 -0.00211 -0.00248
Se19 -0.00017 0.00019 0.00262
Se20 -0.00033 0.00100 -0.00078
Se21 0.00036 -0.00024 0.00059
Se22 -0.00153 0.00177 -0.00330
Se23 -0.00027 -0.00089 -0.00044
Se24 0.00000 -0.00218 0.00234

Se6 moved by -0.00006 -0.00337 -0.01462
F1 -0.00013 -0.01149 -0.00482
F2 0.00007 -0.00072 0.00225
Si1 -0.00015 0.00068 0.00390
Si2 0.00056 -0.00056 -0.00191
Si3 0.00000 -0.00024 0.00181
Si4 0.00053 -0.00295 -0.00130
Si5 -0.00029 0.00157 0.00396
Si6 0.00020 -0.08374 -0.13357
Si7 -0.00013 -0.00043 0.00165
Si8 -0.00001 0.00220 0.00195
Fe1 0.00214 0.01278 -0.02251
Fe2 -0.00007 -0.00121 -0.00067
Fe3 -0.00044 -0.00183 -0.00007
Fe4 0.00014 -0.00186 -0.00384
Fe5 0.00032 0.00123 0.00162
Fe6 -0.00019 0.00061 -0.00253
Se1 0.00007 0.00037 -0.00199
Se2 0.00019 -0.00002 0.00201
Se3 0.00037 0.00080 -0.00041
Se4 -0.00029 0.00145 0.00140
Se5 -0.00021 0.00243 0.00093
Se6 -0.00319 0.08961 0.18443
Se7 0.00029 0.00055 0.00021
Se8 -0.00068 0.00192 -0.00398
Se9 0.00008 -0.00124 -0.00300
Se10 0.00046 0.00063 -0.01002
Se11 -0.00055 0.00167 -0.00288
Se12 -0.00034 -0.00069 -0.00125
Se13 -0.00024 -0.00715 -0.01362
Se14 0.00040 -0.00010 -0.00322
Se15 -0.00014 0.00227 0.00388
Se16 0.00006 0.00017 -0.00126
Se17 0.00009 -0.00353 -0.00005
Se18 -0.00003 0.00071 0.00076
Se19 -0.00019 0.00047 0.00116
Se20 -0.00002 0.00101 -0.00065
Se21 0.00036 0.00039 -0.00221
Se22 0.00118 -0.00366 0.00550
Se23 -0.00030 -0.00123 -0.00091
Se24 0.00008 -0.00088 -0.00080

Se7 moved by 0.01500 0.00005 0.00004
F1 0.00002 0.00128 -0.00024
F2 0.00011 -0.00111 0.00173
Si1 0.00028 -0.00034 -0.00104
Si2 0.00057 0.00121 -0.00010
Si3 0.12284 0.00229 0.00493
Si4 -0.00035 -0.00189 -0.00113
Si5 0.00145 -0.00028 -0.00074
Si6 0.00015 -0.00010 0.00107
Si7 0.00051 0.00045 0.00137
Si8 0.00003 0.00121 0.00122
Fe1 -0.00035 -0.00042 -0.00059
Fe2 -0.00006 -0.00062 -0.00083
Fe3 -0.00033 0.00002 0.00065
Fe4 -0.00001 -0.00078 -0.00012
Fe5 0.00003 0.00001 -0.00009
Fe6 0.00002 0.00004 -0.00079
Se1 -0.00011 0.00101 -0.00153
Se2 0.00017 0.00145 0.00142
Se3 0.00159 0.00080 -0.00044
Se4 -0.00038 0.00094 0.00086
Se5 0.00000 0.00116 0.00102
Se6 -0.00018 -0.00147 -0.00152
Se7 -0.13395 -0.00131 -0.00312
Se8 -0.00019 0.00155 -0.00115
Se9 0.00018 -0.00088 -0.00108
Se10 0.00036 -0.00027 -0.00012
Se11 -0.00048 0.00108 -0.00224
Se12 0.00239 -0.00111 0.00048
Se13 -0.00013 -0.00049 0.00290
Se14 0.00297 0.00148 -0.00209
Se15 0.00069 0.00044 0.00042
Se16 0.00027 0.00025 -0.00108
Se17 0.00072 -0.00262 0.00047
Se18 0.00001 -0.00070 -0.00088
Se19 0.00002 0.00033 0.00190
Se20 -0.00021 0.00099 -0.00073
Se21 0.00260 0.00004 -0.00081
Se22 -0.00026 -0.00094 0.00121
Se23 -0.00149 -0.00095 -0.00005
Se24 0.00046 -0.00173 0.00082

Se7 moved by -0.01500 -0.00005 -0.00004
F1 0.00003 0.00128 -0.00024
F2 0.00001 -0.00111 0.00168
Si1 -0.00055 -0.00016 -0.00105
Si2 0.00057 0.00121 -0.00011
Si3 -0.12287 0.00150 0.00468
Si4 0.00045 -0.00205 -0.00111
Si5 -0.00202 -0.00037 -0.00060
Si6 0.00017 -0.00010 0.00107
Si7 -0.00078 0.00055 0.00121
Si8 0.00028 0.00139 0.00108
Fe1 -0.00035 -0.00043 -0.00059
Fe2 -0.00014 -0.00071 -0.00092
Fe3 -0.00035 0.00001 0.00066
Fe4 -0.00002 -0.00077 -0.00010
Fe5 0.00007 0.00000 -0.00019
Fe6 0.00000 0.00003 -0.00076
Se1 0.00028 0.00126 -0.00165
Se2 0.00019 0.00144 0.00141
Se3 -0.00141 0.00049 0.00004
Se4 -0.00038 0.00094 0.00085
Se5 -0.00036 0.00122 0.00107
Se6 -0.00019 -0.00148 -0.00151
Se7 0.13457 -0.00101 -0.00217
Se8 -0.00018 0.00155 -0.00113
Se9 -0.00008 -0.00086 -0.00107
Se10 0.00036 -0.00027 -0.00011
Se11 -0.00104 0.00092 -0.00217
Se12 -0.00310 -0.00095 0.00049
Se13 -0.00026 -0.00049 0.00290
Se14 -0.00215 0.00142 -0.00184
Se15 0.00070 0.00045 0.00041
Se16 -0.00015 0.00045 -0.00085
Se17 0.00075 -0.00265 0.00048
Se18 0.00001 -0.00071 -0.00088
Se19 -0.00038 0.00033 0.00189
Se20 -0.00014 0.00104 -0.00073
Se21 -0.00188 0.00007 -0.00084
Se22 -0.00023 -0.00093 0.00117
Se23 0.00094 -0.00117 -0.00126
Se24 -0.00038 -0.00136 0.00074

Se7 moved by 0.00011 0.01500 -0.00008
F1 0.00002 0.00143 -0.00018
F2 0.00005 -0.00111 0.00136
Si1 -0.00019 -0.00074 -0.00001
Si2 0.00057 0.00126 0.00030
Si3 0.00090 0.05592 0.06457
Si4 0.00000 -0.00190 -0.00237
Si5 -0.00028 0.00904 -0.00640
Si6 0.00016 -0.00031 0.00103
Si7 -0.00021 -0.00126 0.00035
Si8 0.00018 0.00072 0.00222
Fe1 -0.00034 -0.00043 -0.00061
Fe2 -0.00016 -0.00051 -0.00113
Fe3 -0.00034 0.00005 0.00067
Fe4 -0.00001 -0.00076 -0.00006
Fe5 0.00004 0.00013 -0.00006
Fe6 0.00001 0.00002 -0.00083
Se1 0.00013 0.00294 -0.00215
Se2 0.00018 0.00144 0.00144
Se3 0.00028 0.00228 -0.00048
Se4 -0.00038 0.00091 0.00078
Se5 -0.00013 0.00144 0.00129
Se6 -0.00018 -0.00146 -0.00149
Se7 -0.00053 -0.07044 -0.06889
Se8 -0.00018 0.00160 -0.00114
Se9 0.00004 -0.00049 -0.00109
Se10 0.00037 -0.00027 -0.00009
Se11 -0.00075 0.00061 -0.00192
Se12 -0.00037 0.00836 0.01720
Se13 -0.00019 -0.00046 0.00290
Se14 0.00045 -0.00583 -0.00675
Se15 0.00070 0.00044 0.00043
Se16 0.00000 0.00033 -0.00161
Se17 0.00075 -0.00237 0.00038
Se18 0.00001 -0.00075 -0.00098
Se19 -0.00021 0.00090 0.00214
Se20 -0.00018 0.00097 -0.00072
Se21 0.00039 -0.00207 0.00113
Se22 -0.00025 -0.00092 0.00120
Se23 -0.00015 -0.00102 0.00050
Se24 -0.00019 0.00232 -0.00096

Se7 moved by -0.00011 -0.01500 0.00008
F1 0.00003 0.00112 -0.00029
F2 0.00008 -0.00110 0.00203
Si1 -0.00007 0.00024 -0.00211
Si2 0.00057 0.00117 -0.00049
Si3 -0.00081 -0.05703 -0.06105
Si4 0.00010 -0.00204 0.00010
Si5 -0.00029 -0.00968 0.00500
Si6 0.00016 0.00011 0.00111
Si7 -0.00005 0.00228 0.00225
Si8 0.00013 0.00192 0.00004
Fe1 -0.00035 -0.00042 -0.00057
Fe2 -0.00003 -0.00085 -0.00064
Fe3 -0.00034 -0.00002 0.00064
Fe4 -0.00001 -0.00079 -0.00015
Fe5 0.00006 -0.00012 -0.00023
Fe6 0.00001 0.00005 -0.00073
Se1 0.00004 -0.00069 -0.00103
Se2 0.00018 0.00145 0.00139
Se3 -0.00009 -0.00099 0.00011
Se4 -0.00038 0.00098 0.00092
Se5 -0.00022 0.00094 0.00083
Se6 -0.00018 -0.00149 -0.00154
Se7 0.00101 0.07277 0.06962
Se8 -0.00019 0.00149 -0.00113
Se9 0.00006 -0.00126 -0.00105
Se10 0.00036 -0.00027 -0.00013
Se11 -0.00076 0.00137 -0.00247
Se12 -0.00034 -0.01008 -0.01600
Se13 -0.00019 -0.00051 0.00290
Se14 0.00038 0.00872 0.00271
Se15 0.00070 0.00045 0.00040
Se16 0.00013 0.00037 -0.00030
Se17 0.00071 -0.00290 0.00058
Se18 0.00001 -0.00066 -0.00078
Se19 -0.00016 -0.00025 0.00165
Se20 -0.00017 0.00107 -0.00074
Se21 0.00033 0.00219 -0.00275
Se22 -0.00025 -0.00096 0.00118
Se23 -0.00042 -0.00110 -0.00187
Se24 0.00028 -0.00549 0.00257

Se7 moved by 0.00006 0.00337 0.01462
F1 0.00003 0.00141 -0.00006
F2 0.00008 -0.00142 0.00254
Si1 -0.00012 -0.00057 0.00066
Si2 0.00057 0.00152 -0.00115
Si3 0.00020 0.07572 0.15037
Si4 0.00003 -0.00171 -0.00306
Si5 -0.00026 -0.00341 0.00035
Si6 0.00016 -0.00039 0.00045
Si7 -0.00010 -0.00070 0.00154
Si8 0.00021 0.00253 0.00106
Fe1 -0.00033 -0.00040 -0.00075
Fe2 -0.00014 -0.00121 -0.00095
Fe3 -0.00034 -0.00007 0.00062
Fe4 -0.00002 -0.00076 -0.00034
Fe5 0.00005 -0.00013 -0.00065
Fe6 0.00001 0.00000 -0.00088
Se1 0.00007 0.00271 -0.00244
Se2 0.00018 0.00142 0.00153
Se3 -0.00004 0.00073 0.00074
Se4 -0.00038 0.00093 0.00101
Se5 -0.00018 0.00201 0.00242
Se6 -0.00018 -0.00148 -0.00118
Se7 -0.00003 -0.08508 -0.17260
Se8 -0.00017 0.00165 -0.00107
Se9 0.00005 -0.00078 -0.00169
Se10 0.00037 -0.00031 0.00005
Se11 -0.00081 -0.00014 -0.00153
Se12 -0.00046 0.00639 0.00425
Se13 -0.00020 -0.00040 0.00316
Se14 0.00027 0.00585 0.01069
Se15 0.00070 0.00053 0.00049
Se16 -0.00003 -0.00024 -0.00071
Se17 0.00074 -0.00250 0.00085
Se18 0.00001 -0.00071 -0.00067
Se19 -0.00018 0.00073 0.00178
Se20 -0.00017 0.00116 -0.00097
Se21 0.00035 0.00125 -0.00076
Se22 -0.00024 -0.00082 0.00124
Se23 0.00016 -0.00062 0.00496
Se24 0.00013 -0.00271 0.00068

Se7 moved by -0.00006 -0.00337 -0.01462
F1 0.00003 0.00115 -0.00042
F2 0.00004 -0.00080 0.00088
Si1 -0.00015 0.00008 -0.00273
Si2 0.00057 0.00091 0.00092
Si3 -0.00014 -0.07318 -0.14447
Si4 0.00007 -0.00224 0.00083
Si5 -0.00030 0.00262 -0.00176
Si6 0.00016 0.00019 0.00169
Si7 -0.00016 0.00168 0.00102
Si8 0.00010 0.00001 0.00124
Fe1 -0.00036 -0.00045 -0.00043
Fe2 -0.00007 -0.00010 -0.00082
Fe3 -0.00034 0.00010 0.00069
Fe4 -0.00001 -0.00079 0.00013
Fe5 0.00005 0.00015 0.00038
Fe6 0.00001 0.00007 -0.00066
Se1 0.00010 -0.00042 -0.00076
Se2 0.00018 0.00147 0.00130
Se3 0.00023 0.00051 -0.00110
Se4 -0.00038 0.00096 0.00070
Se5 -0.00017 0.00036 -0.00033
Se6 -0.00019 -0.00146 -0.00185
Se7 0.00054 0.08392 0.17088
Se8 -0.00019 0.00145 -0.00120
Se9 0.00005 -0.00097 -0.00046
Se10 0.00036 -0.00023 -0.00028
Se11 -0.00069 0.00214 -0.00288
Se12 -0.00025 -0.00824 -0.00334
Se13 -0.00019 -0.00057 0.00265
Se14 0.00057 -0.00296 -0.01416
Se15 0.00070 0.00036 0.00034
Se16 0.00015 0.00095 -0.00124
Se17 0.00072 -0.00277 0.00009
Se18 0.00002 -0.00069 -0.00108
Se19 -0.00019 -0.00007 0.00202
Se20 -0.00018 0.00087 -0.00047
Se21 0.00037 -0.00110 -0.00087
Se22 -0.00025 -0.00105 0.00114
Se23 -0.00073 -0.00154 -0.00646
Se24 -0.00005 -0.00031 0.00086

Se8 moved by 0.01500 0.00005 0.00004
F1 0.00002 0.00136 -0.00013
F2 0.00007 -0.00115 0.00175
Si1 -0.00013 -0.00029 -0.00116
Si2 0.00058 0.00129 -0.00011
Si3 0.00000 0.00016 0.00165
Si4 0.00005 -0.00236 -0.00157
Si5 -0.00028 -0.00040 -0.00081
Si6 0.00016 -0.00034 0.00064
Si7 -0.00011 0.00053 0.00132
Si8 0.00116 0.00161 0.00143
Fe1 -0.00071 -0.00006 -0.00069
Fe2 0.00010 -0.00045 -0.00091
Fe3 -0.00026 0.00019 0.00111
Fe4 -0.00095 -0.00074 0.00009
Fe5 0.00443 0.00023 0.00052
Fe6 0.06907 0.00282 -0.00549
Se1 0.00008 0.00117 -0.00160
Se2 0.00187 0.00160 0.00108
Se3 -0.00005 0.00072 -0.00010
Se4 -0.00030 0.00099 0.00080
Se5 0.00052 0.00149 0.00118
Se6 -0.00029 -0.00184 -0.00094
Se7 0.00028 0.00058 0.00054
Se8 -0.08438 -0.00148 0.00365
Se9 0.00005 -0.00086 -0.00104
Se10 0.00034 -0.00036 -0.00031
Se11 0.00162 0.00113 -0.00224
Se12 -0.00035 -0.00102 0.00052
Se13 -0.00020 -0.00045 0.00299
Se14 0.00041 0.00148 -0.00193
Se15 0.00230 -0.00080 0.00042
Se16 0.00017 0.00021 -0.00109
Se17 0.00240 -0.00298 0.00030
Se18 -0.00004 -0.00079 -0.00095
Se19 -0.00022 0.00033 0.00191
Se20 -0.00044 0.00100 -0.00075
Se21 0.00036 0.00007 -0.00078
Se22 0.00315 0.00039 0.00059
Se23 -0.00051 -0.00144 -0.00073
Se24 0.00003 -0.00155 0.00082

Se8 moved by -0.01500 -0.00005 -0.00004
F1 0.00003 0.00119 -0.00035
F2 0.00006 -0.00107 0.00166
Si1 -0.00013 -0.00019 -0.00092
Si2 0.00056 0.00111 -0.00012
Si3 0.00000 0.00013 0.00164
Si4 0.00009 -0.00165 -0.00069
Si5 -0.00028 -0.00030 -0.00058
Si6 0.00016 0.00017 0.00153
Si7 -0.00015 0.00048 0.00126
Si8 -0.00086 0.00104 0.00087
Fe1 0.00002 -0.00082 -0.00048
Fe2 -0.00030 -0.00093 -0.00083
Fe3 -0.00042 -0.00020 0.00014
Fe4 0.00094 -0.00078 -0.00021
Fe5 -0.00432 -0.00025 -0.00083
Fe6 -0.06902 -0.00053 0.00064
Se1 0.00009 0.00111 -0.00160
Se2 -0.00152 0.00132 0.00165
Se3 0.00026 0.00056 -0.00026
Se4 -0.00046 0.00090 0.00091
Se5 -0.00089 0.00093 0.00095
Se6 -0.00007 -0.00108 -0.00215
Se7 0.00029 0.00058 0.00052
Se8 0.08397 0.00243 -0.00259
Se9 0.00005 -0.00089 -0.00111
Se10 0.00037 -0.00017 0.00011
Se11 -0.00310 0.00089 -0.00218
Se12 -0.00035 -0.00100 0.00044
Se13 -0.00019 -0.00053 0.00280
Se14 0.00041 0.00141 -0.00198
Se15 -0.00096 0.00172 0.00048
Se16 -0.00005 0.00049 -0.00081
Se17 -0.00098 -0.00234 0.00065
Se18 0.00007 -0.00061 -0.00078
Se19 -0.00014 0.00032 0.00188
Se20 0.00008 0.00106 -0.00071
Se21 0.00036 0.00007 -0.00085
Se22 -0.00361 -0.00239 0.00176
Se23 -0.00005 -0.00069 -0.00061
Se24 0.00005 -0.00152 0.00073

Se8 moved by 0.00011 0.01500 -0.00008
F1 0.00002 0.00117 -0.00026
F2 0.00006 -0.00115 0.00171
Si1 -0.00013 -0.00018 -0.00102
Si2 0.00057 0.00183 0.00033
Si3 0.00000 0.00000 0.00137
Si4 -0.00024 -0.00448 -0.00237
Si5 -0.00028 -0.00031 -0.00063
Si6 0.00016 0.00017 0.00132
Si7 -0.00013 0.00055 0.00117
Si8 0.00021 0.00206 -0.00050
Fe1 -0.00044 0.00011 -0.00085
Fe2 -0.00011 0.00041 -0.00114
Fe3 -0.00025 0.00016 0.00133
Fe4 -0.00014 -0.00084 -0.00223
Fe5 0.00055 0.02057 0.02409
Fe6 0.00269 0.03346 -0.04251
Se1 0.00008 0.00109 -0.00164
Se2 0.00022 0.00107 0.00726
Se3 -0.00015 0.00140 0.00029
Se4 -0.00039 0.00078 0.00125
Se5 0.00012 0.00399 0.00014
Se6 -0.00031 -0.00161 -0.00193
Se7 0.00029 0.00064 0.00062
Se8 -0.00267 -0.06872 0.01832
Se9 0.00005 -0.00089 -0.00108
Se10 0.00035 0.00045 -0.00006
Se11 -0.00082 0.00162 -0.00480
Se12 -0.00035 -0.00093 0.00051
Se13 -0.00021 -0.00051 0.00287
Se14 0.00041 0.00144 -0.00184
Se15 0.00159 -0.00225 0.00101
Se16 0.00013 -0.00003 -0.00088
Se17 0.00084 0.00229 0.00593
Se18 0.00007 -0.00087 -0.00146
Se19 -0.00019 0.00024 0.00195
Se20 -0.00013 0.00044 -0.00046
Se21 0.00036 0.00007 -0.00081
Se22 -0.00161 0.00934 -0.00565
Se23 -0.00026 -0.00105 -0.00013
Se24 0.00004 -0.00154 0.00077

Se8 moved by -0.00011 -0.01500 0.00008
F1 0.00003 0.00138 -0.00022
F2 0.00006 -0.00106 0.00171
Si1 -0.00013 -0.00030 -0.00106
Si2 0.00057 0.00055 -0.00058
Si3 0.00000 0.00029 0.00193
Si4 0.00030 0.00058 0.00016
Si5 -0.00028 -0.00039 -0.00076
Si6 0.00017 -0.00034 0.00085
Si7 -0.00013 0.00045 0.00140
Si8 0.00012 0.00055 0.00277
Fe1 -0.00025 -0.00099 -0.00033
Fe2 -0.00009 -0.00179 -0.00063
Fe3 -0.00045 -0.00017 -0.00010
Fe4 0.00012 -0.00065 0.00208
Fe5 -0.00046 -0.02028 -0.02342
Fe6 -0.00260 -0.03370 0.04019
Se1 0.00009 0.00120 -0.00156
Se2 0.00014 0.00180 -0.00448
Se3 0.00031 -0.00015 -0.00068
Se4 -0.00037 0.00111 0.00047
Se5 -0.00047 -0.00163 0.00198
Se6 -0.00005 -0.00130 -0.00114
Se7 0.00028 0.00052 0.00044
Se8 0.00221 0.07164 -0.02056
Se9 0.00005 -0.00086 -0.00107
Se10 0.00038 -0.00104 -0.00016
Se11 -0.00071 0.00037 0.00039
Se12 -0.00035 -0.00108 0.00045
Se13 -0.00018 -0.00047 0.00292
Se14 0.00041 0.00146 -0.00207
Se15 -0.00024 0.00319 -0.00013
Se16 -0.00001 0.00072 -0.00103
Se17 0.00069 -0.00749 -0.00492
Se18 -0.00005 -0.00053 -0.00025
Se19 -0.00017 0.00041 0.00184
Se20 -0.00022 0.00162 -0.00099
Se21 0.00036 0.00006 -0.00082
Se22 0.00119 -0.01106 0.00777
Se23 -0.00030 -0.00107 -0.00121
Se24 0.00004 -0.00153 0.00079

Se8 moved by 0.00006 0.00337 0.01462
F1 0.00003 0.00193 0.00014
F2 0.00005 -0.00149 0.00167
Si1 -0.00013 -0.00041 -0.00161
Si2 0.00057 0.00236 0.00020
Si3 0.00000 0.00013 0.00149
Si4 -0.00053 0.00036 0.00079
Si5 -0.00028 -0.00052 -0.00116
Si6 0.00019 -0.00205 -0.00112
Si7 -0.00014 0.00036 0.00086
Si8 0.00025 -0.00030 -0.00194
Fe1 -0.00045 0.00010 -0.00090
Fe2 -0.00007 -0.00024 -0.00020
Fe3 -0.00041 0.00145 0.00223
Fe4 0.00008 0.00274 0.00411
Fe5 0.00092 0.02331 0.03020
Fe6 -0.00230 -0.02940 0.04718
Se1 0.00009 0.00126 -0.00128
Se2 -0.00040 -0.00039 0.00956
Se3 -0.00022 0.00021 -0.00046
Se4 -0.00038 0.00092 0.00083
Se5 -0.00039 -0.00258 0.00104
Se6 -0.00019 -0.00310 0.00163
Se7 0.00028 0.00059 0.00063
Se8 0.00232 0.00263 -0.10378
Se9 0.00005 -0.00081 -0.00084
Se10 0.00047 0.00106 -0.00034
Se11 -0.00132 0.00083 0.00647
Se12 -0.00035 -0.00099 0.00067
Se13 -0.00017 -0.00013 0.00347
Se14 0.00041 0.00159 -0.00178
Se15 0.00065 0.00175 -0.00240
Se16 0.00005 0.00098 -0.00026
Se17 0.00142 0.00310 0.00637
Se18 0.00001 -0.00148 -0.00147
Se19 -0.00017 0.00039 0.00184
Se20 -0.00008 -0.00056 0.00000
Se21 0.00036 0.00004 -0.00066
Se22 -0.00002 -0.00357 -0.00202
Se23 -0.00024 0.00136 -0.00022
Se24 0.00004 -0.00143 0.00105

Se8 moved by -0.00006 -0.00337 -0.01462
F1 0.00003 0.00061 -0.00065
F2 0.00007 -0.00071 0.00170
Si1 -0.00014 -0.00005 -0.00042
Si2 0.00057 -0.00003 -0.00046
Si3 0.00000 0.00014 0.00178
Si4 0.00055 -0.00418 -0.00293
Si5 -0.00028 -0.00016 -0.00017
Si6 0.00014 0.00193 0.00340
Si7 -0.00012 0.00062 0.00167
Si8 0.00009 0.00270 0.00410
Fe1 -0.00018 -0.00109 -0.00020
Fe2 -0.00012 -0.00102 -0.00162
Fe3 -0.00030 -0.00150 -0.00109
Fe4 -0.00008 -0.00401 -0.00396
Fe5 -0.00081 -0.02171 -0.02846
Fe6 0.00227 0.03074 -0.04908
Se1 0.00008 0.00101 -0.00190
Se2 0.00077 0.00309 -0.00732
Se3 0.00036 0.00104 0.00010
Se4 -0.00036 0.00095 0.00085
Se5 0.00000 0.00470 0.00101
Se6 -0.00013 0.00023 -0.00481
Se7 0.00030 0.00057 0.00045
Se8 -0.00276 -0.00256 0.10048
Se9 0.00005 -0.00095 -0.00132
Se10 0.00024 -0.00161 0.00019
Se11 -0.00025 0.00112 -0.01066
Se12 -0.00035 -0.00101 0.00027
Se13 -0.00022 -0.00086 0.00229
Se14 0.00041 0.00129 -0.00213
Se15 0.00035 -0.00064 0.00331
Se16 0.00007 -0.00023 -0.00162
Se17 0.00015 -0.00820 -0.00534
Se18 -0.00001 0.00008 -0.00015
Se19 -0.00020 0.00027 0.00194
Se20 -0.00026 0.00260 -0.00145
Se21 0.00036 0.00009 -0.00098
Se22 -0.00002 0.00175 0.00375
Se23 -0.00032 -0.00339 -0.00110
Se24 0.00004 -0.00163 0.00049

Se9 moved by 0.01500 0.00005 0.00004
F1 0.00067 0.00128 -0.00024
F2 -0.00023 -0.00125 0.00162
Si1 0.12438 -0.00145 -0.00393
Si2 0.00022 0.00129 0.00002
Si3 0.00039 0.00006 0.00165
Si4 0.00005 -0.00198 -0.00113
Si5 0.00035 -0.00041 -0.00065
Si6 -0.00092 -0.00012 0.00110
Si7 0.00149 0.00054 0.00121
Si8 0.00017 0.00131 0.00115
Fe1 -0.00034 -0.00043 -0.00058
Fe2 -0.00010 -0.00066 -0.00088
Fe3 -0.00034 0.00002 0.00065
Fe4 0.00004 -0.00081 -0.00015
Fe5 0.00005 0.00001 -0.00014
Fe6 0.00003 0.00003 -0.00078
Se1 0.00267 0.00106 -0.00160
Se2 0.00020 0.00145 0.00143
Se3 0.00010 0.00063 -0.00018
Se4 0.00183 0.00108 0.00132
Se5 -0.00018 0.00120 0.00105
Se6 -0.00007 -0.00147 -0.00153
Se7 0.00042 0.00057 0.00053
Se8 -0.00018 0.00155 -0.00114
Se9 -0.13948 0.00083 0.00118
Se10 0.00037 -0.00027 -0.00012
Se11 -0.00078 0.00100 -0.00219
Se12 -0.00053 -0.00112 0.00054
Se13 0.00331 -0.00051 0.00294
Se14 0.00085 0.00127 -0.00189
Se15 0.00070 0.00045 0.00042
Se16 0.00002 0.00035 -0.00095
Se17 0.00073 -0.00263 0.00048
Se18 0.00022 -0.00070 -0.00090
Se19 0.00206 0.00031 0.00191
Se20 -0.00018 0.00102 -0.00073
Se21 0.00058 0.00007 -0.00080
Se22 -0.00025 -0.00094 0.00119
Se23 -0.00028 -0.00108 -0.00067
Se24 0.00197 -0.00155 0.00075

Se9 moved by -0.01500 -0.00005 -0.00004
F1 -0.00062 0.00127 -0.00022
F2 0.00036 -0.00099 0.00177
Si1 -0.12462 -0.00255 -0.00452
Si2 0.00092 0.00112 -0.00022
Si3 -0.00039 0.00024 0.00164
Si4 0.00006 -0.00197 -0.00113
Si5 -0.00091 -0.00029 -0.00076
Si6 0.00124 -0.00012 0.00101
Si7 -0.00175 0.00042 0.00131
Si8 0.00014 0.00130 0.00114
Fe1 -0.00035 -0.00042 -0.00061
Fe2 -0.00010 -0.00066 -0.00088
Fe3 -0.00034 0.00002 0.00065
Fe4 -0.00006 -0.00075 -0.00009
Fe5 0.00005 0.00000 -0.00014
Fe6 0.00000 0.00004 -0.00077
Se1 -0.00250 0.00125 -0.00159
Se2 0.00016 0.00144 0.00141
Se3 0.00008 0.00063 -0.00018
Se4 -0.00260 0.00085 0.00049
Se5 -0.00018 0.00119 0.00105
Se6 -0.00030 -0.00148 -0.00148
Se7 0.00015 0.00059 0.00053
Se8 -0.00018 0.00155 -0.00114
Se9 0.13954 0.00098 0.00290
Se10 0.00036 -0.00027 -0.00011
Se11 -0.00073 0.00099 -0.00221
Se12 -0.00018 -0.00087 0.00040
Se13 -0.00370 -0.00053 0.00294
Se14 -0.00002 0.00165 -0.00201
Se15 0.00070 0.00045 0.00042
Se16 0.00010 0.00035 -0.00097
Se17 0.00073 -0.00263 0.00048
Se18 -0.00020 -0.00070 -0.00085
Se19 -0.00242 0.00036 0.00190
Se20 -0.00017 0.00102 -0.00073
Se21 0.00014 0.00007 -0.00082
Se22 -0.00024 -0.00093 0.00119
Se23 -0.00028 -0.00108 -0.00067
Se24 -0.00189 -0.00152 0.00084

Se9 moved by 0.00011 0.01500 -0.00008
F1 0.00003 0.00132 -0.00003
F2 -0.00001 0.00050 0.00154
Si1 0.00082 0.05580 0.06270
Si2 0.00052 0.00028 0.00236
Si3 -0.00006 -0.00027 0.00256
Si4 0.00004 -0.00197 -0.00105
Si5 -0.00037 -0.00193 -0.00145
Si6 0.00015 0.00055 -0.00048
Si7 -0.00012 0.00963 -0.00460
Si8 0.00016 0.00109 0.00116
Fe1 -0.00034 -0.00035 -0.00073
Fe2 -0.00010 -0.00067 -0.00089
Fe3 -0.00034 0.00003 0.00062
Fe4 0.00000 -0.00094 -0.00081
Fe5 0.00004 0.00005 -0.00018
Fe6 0.00002 0.00011 -0.00061
Se1 0.00006 0.00962 0.01448
Se2 0.00018 0.00142 0.00140
Se3 0.00009 0.00061 -0.00018
Se4 -0.00025 0.00169 0.00120
Se5 -0.00018 0.00115 0.00103
Se6 -0.00019 -0.00164 -0.00113
Se7 0.00028 0.00096 0.00055
Se8 -0.00017 0.00153 -0.00106
Se9 -0.00063 -0.07450 -0.07113
Se10 0.00036 -0.00030 -0.00005
Se11 -0.00076 0.00097 -0.00209
Se12 -0.00031 0.00077 -0.00015
Se13 -0.00018 0.00163 0.00191
Se14 0.00018 0.00533 -0.00368
Se15 0.00073 0.00050 0.00043
Se16 0.00005 0.00053 -0.00102
Se17 0.00074 -0.00259 0.00040
Se18 0.00002 -0.00014 -0.00048
Se19 -0.00015 -0.00185 0.00363
Se20 -0.00017 0.00103 -0.00072
Se21 0.00034 0.00067 -0.00062
Se22 -0.00028 -0.00083 0.00113
Se23 -0.00028 -0.00103 -0.00067
Se24 0.00007 -0.00874 -0.00331

Se9 moved by -0.00011 -0.01500 0.00008
F1 0.00002 0.00125 -0.00047
F2 0.00013 -0.00265 0.00186
Si1 -0.00116 -0.05492 -0.06508
Si2 0.00062 0.00204 -0.00250
Si3 0.00006 0.00057 0.00076
Si4 0.00007 -0.00199 -0.00121
Si5 -0.00020 0.00121 0.00002
Si6 0.00017 -0.00075 0.00270
Si7 -0.00014 -0.00869 0.00717
Si8 0.00015 0.00154 0.00112
Fe1 -0.00035 -0.00051 -0.00044
Fe2 -0.00010 -0.00066 -0.00088
Fe3 -0.00034 0.00000 0.00069
Fe4 -0.00002 -0.00063 0.00054
Fe5 0.00005 -0.00004 -0.00010
Fe6 0.00000 -0.00003 -0.00094
Se1 0.00011 -0.00762 -0.01792
Se2 0.00018 0.00148 0.00144
Se3 0.00010 0.00066 -0.00018
Se4 -0.00052 0.00027 0.00054
Se5 -0.00018 0.00124 0.00107
Se6 -0.00018 -0.00131 -0.00192
Se7 0.00030 0.00019 0.00051
Se8 -0.00020 0.00156 -0.00122
Se9 0.00082 0.07157 0.06934
Se10 0.00036 -0.00024 -0.00018
Se11 -0.00075 0.00102 -0.00231
Se12 -0.00040 -0.00275 0.00111
Se13 -0.00021 -0.00266 0.00390
Se14 0.00064 -0.00232 -0.00027
Se15 0.00067 0.00039 0.00041
Se16 0.00008 0.00016 -0.00089
Se17 0.00072 -0.00267 0.00056
Se18 0.00000 -0.00124 -0.00125
Se19 -0.00021 0.00252 0.00016
Se20 -0.00018 0.00100 -0.00073
Se21 0.00038 -0.00053 -0.00100
Se22 -0.00021 -0.00104 0.00126
Se23 -0.00028 -0.00112 -0.00067
Se24 0.00001 0.00569 0.00498

Se9 moved by 0.00006 0.00337 0.01462
F1 0.00003 -0.00010 0.00168
F2 -0.00002 0.00062 0.00423
Si1 0.00027 0.07340 0.14569
Si2 0.00050 0.00190 -0.00162
Si3 0.00002 -0.00011 0.00325
Si4 0.00002 -0.00187 -0.00131
Si5 -0.00025 -0.00116 0.00012
Si6 0.00016 -0.00155 -0.00401
Si7 -0.00012 -0.00305 0.00238
Si8 0.00017 0.00170 0.00059
Fe1 -0.00031 0.00001 -0.00136
Fe2 -0.00010 -0.00068 -0.00106
Fe3 -0.00035 0.00007 0.00053
Fe4 0.00000 -0.00084 -0.00082
Fe5 0.00003 -0.00022 -0.00047
Fe6 0.00003 0.00015 -0.00043
Se1 0.00001 0.00817 0.00242
Se2 0.00017 0.00132 0.00127
Se3 0.00007 0.00059 -0.00003
Se4 -0.00003 0.00147 0.00396
Se5 -0.00017 0.00113 0.00121
Se6 -0.00021 -0.00139 0.00048
Se7 0.00028 0.00064 -0.00007
Se8 -0.00014 0.00154 -0.00088
Se9 -0.00057 -0.08550 -0.17222
Se10 0.00036 -0.00044 0.00020
Se11 -0.00077 0.00084 -0.00208
Se12 -0.00037 0.00047 -0.00063
Se13 -0.00019 -0.00012 0.00590
Se14 0.00052 0.00003 -0.00217
Se15 0.00077 0.00070 0.00043
Se16 0.00008 0.00018 -0.00062
Se17 0.00078 -0.00246 0.00090
Se18 0.00004 -0.00033 -0.00011
Se19 -0.00019 0.00172 0.00208
Se20 -0.00018 0.00115 -0.00076
Se21 0.00037 0.00051 -0.00108
Se22 -0.00035 -0.00062 0.00092
Se23 -0.00028 -0.00131 -0.00054
Se24 -0.00007 0.00345 0.01403

Se9 moved by -0.00006 -0.00337 -0.01462
F1 0.00002 0.00265 -0.00213
F2 0.00014 -0.00276 -0.00073
Si1 -0.00060 -0.07620 -0.15025
Si2 0.00064 0.00058 0.00135
Si3 -0.00002 0.00041 0.00003
Si4 0.00009 -0.00209 -0.00095
Si5 -0.00031 0.00047 -0.00150
Si6 0.00017 0.00133 0.00608
Si7 -0.00014 0.00410 0.00021
Si8 0.00014 0.00091 0.00169
Fe1 -0.00039 -0.00086 0.00017
Fe2 -0.00010 -0.00065 -0.00071
Fe3 -0.00034 -0.00004 0.00078
Fe4 -0.00002 -0.00071 0.00059
Fe5 0.00007 0.00023 0.00019
Fe6 -0.00001 -0.00008 -0.00111
Se1 0.00016 -0.00603 -0.00558
Se2 0.00019 0.00157 0.00156
Se3 0.00011 0.00068 -0.00032
Se4 -0.00073 0.00042 -0.00214
Se5 -0.00018 0.00125 0.00090
Se6 -0.00016 -0.00156 -0.00348
Se7 0.00029 0.00051 0.00114
Se8 -0.00022 0.00156 -0.00139
Se9 0.00074 0.08605 0.17273
Se10 0.00036 -0.00011 -0.00042
Se11 -0.00074 0.00115 -0.00232
Se12 -0.00034 -0.00250 0.00159
Se13 -0.00020 -0.00085 -0.00007
Se14 0.00031 0.00281 -0.00171
Se15 0.00063 0.00020 0.00041
Se16 0.00005 0.00052 -0.00130
Se17 0.00069 -0.00280 0.00006
Se18 -0.00001 -0.00107 -0.00163
Se19 -0.00018 -0.00107 0.00172
Se20 -0.00018 0.00088 -0.00069
Se21 0.00035 -0.00037 -0.00055
Se22 -0.00014 -0.00125 0.00145
Se23 -0.00029 -0.00085 -0.00080
Se24 0.00015 -0.00648 -0.01288

Se10 moved by 0.01500 0.00005 0.00004
F1 0.00006 0.00112 -0.00015
F2 0.00005 -0.00110 0.00172
Si1 -0.00013 -0.00024 -0.00105
Si2 0.00054 0.00112 -0.00018
Si3 0.00000 0.00014 0.00164
Si4 0.00008 -0.00224 -0.00112
Si5 -0.00029 -0.00036 -0.00070
Si6 0.00131 0.00030 0.00084
Si7 -0.00014 0.00050 0.00129
Si8 0.00039 0.00119 0.00098
Fe1 0.00333 0.00004 -0.00110
Fe2 -0.00019 -0.00116 -0.00156
Fe3 0.06515 -0.00036 0.00140
Fe4 -0.00005 -0.00055 -0.00010
Fe5 -0.00058 0.00026 -0.00031
Fe6 0.00002 -0.00012 -0.00038
Se1 0.00009 0.00114 -0.00160
Se2 0.00018 0.00140 0.00108
Se3 0.00003 0.00064 -0.00016
Se4 -0.00037 0.00095 0.00086
Se5 -0.00020 0.00099 0.00117
Se6 0.00105 -0.00187 -0.00150
Se7 0.00028 0.00058 0.00054
Se8 -0.00020 0.00152 -0.00103
Se9 0.00006 -0.00088 -0.00107
Se10 -0.08258 -0.00051 -0.00074
Se11 -0.00100 0.00082 -0.00208
Se12 -0.00035 -0.00100 0.00049
Se13 0.00068 -0.00055 0.00282
Se14 0.00042 0.00145 -0.00195
Se15 0.00376 0.00061 0.00117
Se16 0.00021 0.00037 -0.00093
Se17 0.00343 -0.00331 0.00096
Se18 0.00025 -0.00078 -0.00075
Se19 -0.00017 0.00033 0.00191
Se20 0.00531 0.00238 -0.00045
Se21 0.00038 0.00007 -0.00081
Se22 -0.00066 -0.00033 0.00070
Se23 -0.00019 -0.00105 -0.00064
Se24 0.00004 -0.00153 0.00078

Se10 moved by -0.01500 -0.00005 -0.00004
F1 -0.00001 0.00143 -0.00030
F2 0.00008 -0.00112 0.00170
Si1 -0.00013 -0.00024 -0.00105
Si2 0.00060 0.00131 -0.00003
Si3 0.00000 0.00015 0.00165
Si4 0.00001 -0.00170 -0.00112
Si5 -0.00028 -0.00035 -0.00070
Si6 -0.00099 -0.00050 0.00124
Si7 -0.00012 0.00050 0.00128
Si8 -0.00008 0.00141 0.00128
Fe1 -0.00399 -0.00089 -0.00001
Fe2 -0.00001 -0.00019 -0.00023
Fe3 -0.06581 -0.00324 0.00118
Fe4 0.00002 -0.00100 -0.00012
Fe5 0.00068 -0.00025 0.00004
Fe6 0.00000 0.00020 -0.00117
Se1 0.00007 0.00115 -0.00160
Se2 0.00018 0.00149 0.00175
Se3 0.00014 0.00062 -0.00020
Se4 -0.00039 0.00094 0.00085
Se5 -0.00015 0.00140 0.00095
Se6 -0.00142 -0.00106 -0.00152
Se7 0.00029 0.00058 0.00053
Se8 -0.00016 0.00155 -0.00127
Se9 0.00004 -0.00087 -0.00107
Se10 0.08327 0.00364 -0.00082
Se11 -0.00051 0.00117 -0.00232
Se12 -0.00036 -0.00101 0.00048
Se13 -0.00107 -0.00042 0.00299
Se14 0.00041 0.00145 -0.00195
Se15 -0.00237 0.00027 -0.00030
Se16 -0.00009 0.00033 -0.00098
Se17 -0.00195 -0.00194 -0.00001
Se18 -0.00023 -0.00064 -0.00100
Se19 -0.00019 0.00033 0.00189
Se20 -0.00568 -0.00036 -0.00102
Se21 0.00034 0.00006 -0.00081
Se22 0.00017 -0.00156 0.00168
Se23 -0.00037 -0.00108 -0.00070
Se24 0.00004 -0.00154 0.00078

Se10 moved by 0.00011 0.01500 -0.00008
F1 -0.00006 0.00084 -0.00026
F2 0.00006 -0.00104 0.00168
Si1 -0.00014 -0.00017 -0.00068
Si2 0.00056 0.00110 -0.00003
Si3 0.00000 0.00016 0.00175
Si4 -0.00001 -0.00440 -0.00204
Si5 -0.00028 -0.00023 -0.00038
Si6 0.00022 0.00106 0.00135
Si7 -0.00013 0.00056 0.00154
Si8 0.00017 0.00251 0.00214
Fe1 0.00125 0.01825 0.01721
Fe2 -0.00023 -0.00068 -0.00185
Fe3 0.00095 0.08018 -0.02769
Fe4 0.00002 0.00012 -0.00044
Fe5 0.00010 -0.00007 -0.00024
Fe6 0.00000 0.00032 -0.00065
Se1 0.00008 0.00108 -0.00173
Se2 0.00021 0.00118 0.00112
Se3 0.00004 0.00153 0.00071
Se4 -0.00040 0.00085 0.00096
Se5 -0.00012 0.00283 0.00269
Se6 -0.00009 -0.00344 -0.00198
Se7 0.00029 0.00058 0.00049
Se8 -0.00029 0.00232 0.00006
Se9 0.00005 -0.00091 -0.00123
Se10 -0.00192 -0.11917 0.00842
Se11 -0.00074 0.00274 -0.00204
Se12 -0.00035 -0.00102 0.00034
Se13 -0.00021 -0.00076 0.00215
Se14 0.00041 0.00135 -0.00207
Se15 0.00064 0.01087 0.00499
Se16 0.00001 0.00003 -0.00116
Se17 0.00053 -0.00403 -0.00013
Se18 0.00005 -0.00108 -0.00080
Se19 -0.00018 0.00028 0.00182
Se20 -0.00049 0.01016 -0.00429
Se21 0.00036 0.00009 -0.00091
Se22 -0.00013 -0.00095 0.00098
Se23 -0.00027 -0.00150 -0.00045
Se24 0.00004 -0.00155 0.00062

Se10 moved by -0.00011 -0.01500 0.00008
F1 0.00011 0.00172 -0.00020
F2 0.00006 -0.00118 0.00174
Si1 -0.00013 -0.00032 -0.00143
Si2 0.00058 0.00134 -0.00017
Si3 0.00000 0.00012 0.00153
Si4 0.00011 0.00053 -0.00015
Si5 -0.00028 -0.00048 -0.00103
Si6 0.00010 -0.00130 0.00074
Si7 -0.00013 0.00044 0.00102
Si8 0.00014 0.00003 0.00006
Fe1 -0.00195 -0.01948 -0.01928
Fe2 0.00003 -0.00067 0.00008
Fe3 -0.00176 -0.08264 0.03031
Fe4 -0.00004 -0.00164 0.00021
Fe5 0.00000 0.00009 -0.00003
Fe6 0.00002 -0.00023 -0.00090
Se1 0.00009 0.00121 -0.00146
Se2 0.00015 0.00169 0.00173
Se3 0.00015 -0.00029 -0.00108
Se4 -0.00037 0.00103 0.00075
Se5 -0.00023 -0.00046 -0.00064
Se6 -0.00028 0.00054 -0.00096
Se7 0.00028 0.00058 0.00058
Se8 -0.00008 0.00081 -0.00235
Se9 0.00005 -0.00084 -0.00091
Se10 0.00277 0.12173 -0.00929
Se11 -0.00076 -0.00081 -0.00237
Se12 -0.00035 -0.00099 0.00062
Se13 -0.00018 -0.00020 0.00368
Se14 0.00041 0.00156 -0.00183
Se15 0.00075 -0.01010 -0.00427
Se16 0.00012 0.00069 -0.00074
Se17 0.00092 -0.00120 0.00114
Se18 -0.00002 -0.00035 -0.00096
Se19 -0.00018 0.00038 0.00197
Se20 0.00016 -0.00828 0.00308
Se21 0.00036 0.00004 -0.00071
Se22 -0.00036 -0.00095 0.00144
Se23 -0.00029 -0.00060 -0.00089
Se24 0.00004 -0.00152 0.00095

Se10 moved by 0.00006 0.00337 0.01462
F1 0.00000 0.00199 -0.00011
F2 0.00006 -0.00122 0.00174
Si1 -0.00013 -0.00037 -0.00169
Si2 0.00055 0.00166 0.00031
Si3 0.00000 0.00010 0.00136
Si4 0.00002 -0.00121 0.00026
Si5 -0.00028 -0.00056 -0.00128
Si6 0.00016 -0.00269 -0.00028
Si7 -0.00013 0.00048 0.00099
Si8 0.00006 0.00070 0.00066
Fe1 0.00032 0.01736 0.02472
Fe2 -0.00018 0.00012 0.00140
Fe3 -0.00023 -0.00947 0.00674
Fe4 0.00003 -0.00097 -0.00013
Fe5 0.00024 -0.00067 0.00050
Fe6 -0.00004 0.00043 -0.00144
Se1 0.00008 0.00125 -0.00146
Se2 0.00008 0.00094 0.00220
Se3 0.00013 0.00030 0.00027
Se4 -0.00039 0.00093 0.00072
Se5 -0.00008 0.00288 0.00420
Se6 -0.00029 0.00219 0.00734
Se7 0.00028 0.00060 0.00068
Se8 -0.00041 0.00176 -0.00115
Se9 0.00004 -0.00082 -0.00081
Se10 -0.00019 -0.01854 -0.05369
Se11 -0.00063 0.00049 -0.00250
Se12 -0.00036 -0.00100 0.00071
Se13 -0.00030 0.00005 0.00425
Se14 0.00041 0.00163 -0.00171
Se15 0.00129 0.00964 0.00373
Se16 0.00006 0.00051 -0.00097
Se17 -0.00004 -0.00012 -0.00010
Se18 0.00003 -0.00105 -0.00146
Se19 -0.00018 0.00034 0.00199
Se20 -0.00039 -0.00359 0.00206
Se21 0.00036 0.00002 -0.00061
Se22 0.00022 -0.00189 0.00212
Se23 -0.00020 -0.00067 -0.00063
Se24 0.00004 -0.00153 0.00105

Se10 moved by -0.00006 -0.00337 -0.01462
F1 0.00005 0.00057 -0.00035
F2 0.00006 -0.00100 0.00168
Si1 -0.00014 -0.00011 -0.00040
Si2 0.00059 0.00078 -0.00052
Si3 0.00000 0.00018 0.00192
Si4 0.00008 -0.00267 -0.00245
Si5 -0.00028 -0.00015 -0.00012
Si6 0.00016 0.00249 0.00238
Si7 -0.00013 0.00052 0.00156
Si8 0.00025 0.00185 0.00156
Fe1 -0.00103 -0.01989 -0.02790
Fe2 -0.00002 -0.00146 -0.00311
Fe3 -0.00043 0.01005 -0.00586
Fe4 -0.00005 -0.00058 -0.00008
Fe5 -0.00014 0.00069 -0.00078
Fe6 0.00006 -0.00035 -0.00013
Se1 0.00008 0.00104 -0.00173
Se2 0.00028 0.00195 0.00065
Se3 0.00005 0.00094 -0.00062
Se4 -0.00037 0.00096 0.00099
Se5 -0.00027 -0.00046 -0.00197
Se6 -0.00006 -0.00512 -0.01059
Se7 0.00029 0.00056 0.00039
Se8 0.00004 0.00133 -0.00113
Se9 0.00005 -0.00093 -0.00133
Se10 0.00088 0.01896 0.05597
Se11 -0.00088 0.00147 -0.00190
Se12 -0.00035 -0.00101 0.00025
Se13 -0.00008 -0.00102 0.00156
Se14 0.00041 0.00127 -0.00218
Se15 0.00007 -0.00876 -0.00295
Se16 0.00007 0.00021 -0.00094
Se17 0.00150 -0.00511 0.00110
Se18 0.00000 -0.00037 -0.00031
Se19 -0.00018 0.00032 0.00180
Se20 0.00006 0.00574 -0.00355
Se21 0.00036 0.00011 -0.00101
Se22 -0.00070 0.00001 0.00028
Se23 -0.00036 -0.00146 -0.00070
Se24 0.00004 -0.00154 0.00051

Se11 moved by 0.01500 0.00005 0.00004
F1 0.00003 0.00124 -0.00026
F2 0.00006 -0.00110 0.00171
Si1 -0.00015 -0.00025 -0.00102
Si2 0.00056 0.00121 -0.00010
Si3 -0.00005 0.00019 0.00171
Si4 0.01180 -0.00285 -0.00155
Si5 -0.00028 -0.00035 -0.00068
Si6 0.00016 0.00002 0.00122
Si7 0.00020 0.00057 0.00145
Si8 -0.00034 0.00126 0.00133
Fe1 -0.00036 -0.00053 -0.00064
Fe2 0.00060 -0.00062 -0.00074
Fe3 -0.00008 -0.00009 0.00044
Fe4 0.00006 -0.00090 -0.00030
Fe5 0.05312 0.00131 -0.00254
Fe6 -0.00020 0.00012 -0.00086
Se1 -0.00009 0.00114 -0.00162
Se2 0.00007 0.00149 0.00163
Se3 0.01081 0.00082 0.00003
Se4 -0.00039 0.00093 0.00089
Se5 -0.00373 0.00168 0.00113
Se6 -0.00018 -0.00133 -0.00174
Se7 0.00056 0.00059 0.00047
Se8 0.00218 0.00148 -0.00168
Se9 0.00002 -0.00088 -0.00109
Se10 0.00013 -0.00025 0.00001
Se11 -0.07161 0.00044 -0.00070
Se12 -0.00035 -0.00102 0.00047
Se13 -0.00020 -0.00051 0.00287
Se14 0.00043 0.00144 -0.00198
Se15 0.00064 0.00043 0.00069
Se16 0.00070 0.00048 -0.00081
Se17 -0.00182 -0.00305 0.00088
Se18 0.00002 -0.00066 -0.00089
Se19 -0.00167 0.00036 0.00221
Se20 -0.00046 0.00100 -0.00081
Se21 0.00036 0.00007 -0.00082
Se22 -0.00034 -0.00122 0.00163
Se23 -0.00016 -0.00111 -0.00068
Se24 -0.00004 -0.00157 0.00073

Se11 moved by -0.01500 -0.00005 -0.00004
F1 0.00003 0.00133 -0.00020
F2 0.00006 -0.00112 0.00170
Si1 -0.00012 -0.00024 -0.00108
Si2 0.00058 0.00122 -0.00011
Si3 0.00005 0.00010 0.00159
Si4 -0.01198 -0.00031 -0.00088
Si5 -0.00028 -0.00036 -0.00072
Si6 0.00017 -0.00025 0.00087
Si7 -0.00047 0.00044 0.00111
Si8 0.00074 0.00121 0.00078
Fe1 -0.00034 -0.00031 -0.00054
Fe2 -0.00082 -0.00073 -0.00101
Fe3 -0.00064 0.00014 0.00089
Fe4 -0.00010 -0.00064 0.00011
Fe5 -0.05311 0.00044 -0.00029
Fe6 0.00018 -0.00009 -0.00059
Se1 0.00026 0.00115 -0.00159
Se2 0.00034 0.00140 0.00116
Se3 -0.01080 0.00029 -0.00022
Se4 -0.00037 0.00096 0.00081
Se5 0.00346 0.00077 0.00102
Se6 -0.00018 -0.00164 -0.00124
Se7 0.00000 0.00057 0.00060
Se8 -0.00254 0.00165 -0.00065
Se9 0.00008 -0.00087 -0.00106
Se10 0.00063 -0.00028 -0.00024
Se11 0.06996 -0.00104 -0.00103
Se12 -0.00036 -0.00099 0.00049
Se13 -0.00019 -0.00046 0.00295
Se14 0.00040 0.00146 -0.00192
Se15 0.00078 0.00045 0.00011
Se16 -0.00059 0.00023 -0.00109
Se17 0.00371 -0.00199 0.00015
Se18 0.00000 -0.00075 -0.00087
Se19 0.00130 0.00028 0.00153
Se20 0.00009 0.00099 -0.00062
Se21 0.00036 0.00006 -0.00080
Se22 -0.00007 -0.00060 0.00068
Se23 -0.00040 -0.00097 -0.00065
Se24 0.00012 -0.00151 0.00083

Se11 moved by 0.00011 0.01500 -0.00008
F1 0.00002 0.00114 -0.00062
F2 0.00006 -0.00097 0.00145
Si1 -0.00013 -0.00024 -0.00053
Si2 0.00055 0.00062 -0.00022
Si3 -0.00002 0.00097 0.00351
Si4 -0.00025 0.13809 -0.00503
Si5 -0.00028 -0.00035 -0.00037
Si6 0.00018 0.00048 0.00227
Si7 -0.00014 0.00025 0.00180
Si8 -0.00024 0.00231 0.00331
Fe1 -0.00046 -0.00022 -0.00020
Fe2 0.00073 -0.00459 -0.00149
Fe3 -0.00021 0.00061 0.00004
Fe4 0.00010 -0.00062 0.00033
Fe5 0.00203 0.02038 -0.02257
Fe6 0.00019 0.00044 0.00056
Se1 0.00010 0.00121 -0.00162
Se2 -0.00004 0.00160 0.00037
Se3 0.00064 0.01947 -0.00204
Se4 -0.00042 0.00091 0.00079
Se5 -0.00125 0.01634 0.00866
Se6 -0.00033 -0.00182 -0.00214
Se7 0.00037 0.00020 -0.00053
Se8 -0.00004 0.00215 -0.00139
Se9 0.00005 -0.00090 -0.00123
Se10 0.00018 0.00154 -0.00108
Se11 -0.00004 -0.21226 0.01805
Se12 -0.00035 -0.00116 0.00033
Se13 -0.00019 -0.00063 0.00240
Se14 0.00043 0.00132 -0.00254
Se15 0.00090 -0.00053 -0.00039
Se16 0.00025 0.01191 0.00309
Se17 -0.00130 0.00719 -0.00734
Se18 0.00004 -0.00028 -0.00046
Se19 -0.00012 0.00053 0.00296
Se20 0.00018 -0.00146 0.00283
Se21 0.00036 0.00006 -0.00105
Se22 -0.00097 -0.00100 0.00055
Se23 -0.00057 -0.00083 -0.00068
Se24 0.00003 -0.00183 0.00024

Se11 moved by -0.00011 -0.01500 0.00008
F1 0.00003 0.00141 0.00013
F2 0.00006 -0.00124 0.00196
Si1 -0.00013 -0.00022 -0.00154
Si2 0.00059 0.00177 -0.00002
Si3 0.00003 -0.00072 -0.00030
Si4 0.00054 -0.15265 0.00321
Si5 -0.00028 -0.00034 -0.00100
Si6 0.00015 -0.00066 -0.00009
Si7 -0.00012 0.00076 0.00073
Si8 0.00056 0.00004 -0.00137
Fe1 -0.00024 -0.00059 -0.00090
Fe2 -0.00094 0.00329 -0.00030
Fe3 -0.00048 -0.00052 0.00131
Fe4 -0.00012 -0.00091 -0.00053
Fe5 -0.00180 -0.02002 0.02147
Fe6 -0.00017 -0.00029 -0.00207
Se1 0.00007 0.00106 -0.00158
Se2 0.00040 0.00128 0.00242
Se3 -0.00047 -0.01898 0.00185
Se4 -0.00035 0.00097 0.00092
Se5 0.00091 -0.01442 -0.00696
Se6 -0.00004 -0.00115 -0.00091
Se7 0.00020 0.00097 0.00164
Se8 -0.00031 0.00087 -0.00072
Se9 0.00005 -0.00086 -0.00092
Se10 0.00054 -0.00199 0.00073
Se11 -0.00174 0.22523 -0.02192
Se12 -0.00035 -0.00083 0.00063
Se13 -0.00020 -0.00035 0.00338
Se14 0.00040 0.00157 -0.00134
Se15 0.00050 0.00136 0.00117
Se16 -0.00010 -0.01089 -0.00479
Se17 0.00270 -0.01227 0.00844
Se18 -0.00001 -0.00110 -0.00126
Se19 -0.00024 0.00009 0.00080
Se20 -0.00051 0.00346 -0.00419
Se21 0.00036 0.00007 -0.00057
Se22 0.00048 -0.00085 0.00179
Se23 0.00001 -0.00111 -0.00062
Se24 0.00005 -0.00123 0.00132

Se11 moved by 0.00006 0.00337 0.01462
F1 0.00003 0.00136 -0.00014
F2 0.00006 -0.00117 0.00182
Si1 -0.00013 -0.00059 -0.00102
Si2 0.00057 0.00131 -0.00021
Si3 0.00001 -0.00039 0.00057
Si4 -0.00099 0.03844 0.01385
Si5 -0.00028 -0.00026 -0.00060
Si6 0.00016 -0.00036 0.00061
Si7 -0.00021 0.00000 0.00202
Si8 0.00022 0.00081 -0.00144
Fe1 -0.00040 -0.00016 -0.00055
Fe2 0.00029 -0.00096 0.00185
Fe3 -0.00036 0.00037 0.00068
Fe4 -0.00002 -0.00050 -0.00018
Fe5 0.00026 -0.01702 0.03522
Fe6 -0.00002 0.00166 -0.00126
Se1 0.00013 0.00117 -0.00013
Se2 0.00016 0.00153 0.00197
Se3 0.00005 -0.00955 -0.00151
Se4 -0.00039 0.00095 0.00090
Se5 -0.00050 0.01303 0.00228
Se6 -0.00022 -0.00188 -0.00089
Se7 0.00027 0.00077 0.00090
Se8 -0.00019 -0.00078 0.00787
Se9 0.00006 -0.00077 -0.00102
Se10 0.00044 0.00029 -0.00066
Se11 -0.00039 -0.02961 -0.07252
Se12 -0.00035 -0.00069 0.00051
Se13 -0.00018 -0.00045 0.00302
Se14 0.00040 0.00145 -0.00160
Se15 0.00088 0.00006 -0.00022
Se16 0.00022 0.00546 0.00168
Se17 0.00058 -0.00315 0.00014
Se18 0.00001 -0.00072 -0.00091
Se19 0.00033 0.00182 0.00876
Se20 -0.00018 0.00087 0.00003
Se21 0.00036 0.00005 -0.00077
Se22 -0.00036 -0.00018 0.00057
Se23 -0.00037 -0.00120 -0.00047
Se24 0.00006 -0.00097 0.00082

Se11 moved by -0.00006 -0.00337 -0.01462
F1 0.00003 0.00120 -0.00033
F2 0.00006 -0.00105 0.00159
Si1 -0.00014 0.00009 -0.00107
Si2 0.00057 0.00111 0.00000
Si3 -0.00001 0.00068 0.00273
Si4 0.00111 -0.04217 -0.01548
Si5 -0.00028 -0.00045 -0.00079
Si6 0.00016 0.00016 0.00152
Si7 -0.00005 0.00104 0.00064
Si8 0.00009 0.00174 0.00370
Fe1 -0.00029 -0.00069 -0.00063
Fe2 -0.00049 -0.00040 -0.00364
Fe3 -0.00032 -0.00032 0.00066
Fe4 0.00000 -0.00104 -0.00003
Fe5 -0.00021 0.01805 -0.03579
Fe6 0.00004 -0.00158 -0.00031
Se1 0.00004 0.00112 -0.00304
Se2 0.00020 0.00136 0.00086
Se3 0.00013 0.01086 0.00111
Se4 -0.00038 0.00094 0.00081
Se5 0.00013 -0.01077 -0.00019
Se6 -0.00015 -0.00106 -0.00214
Se7 0.00031 0.00039 0.00016
Se8 -0.00017 0.00390 -0.01027
Se9 0.00004 -0.00098 -0.00113
Se10 0.00029 -0.00083 0.00043
Se11 -0.00108 0.03043 0.06751
Se12 -0.00035 -0.00132 0.00045
Se13 -0.00020 -0.00053 0.00278
Se14 0.00042 0.00145 -0.00231
Se15 0.00052 0.00083 0.00106
Se16 -0.00008 -0.00462 -0.00354
Se17 0.00088 -0.00225 0.00092
Se18 0.00001 -0.00068 -0.00084
Se19 -0.00068 -0.00113 -0.00470
Se20 -0.00018 0.00119 -0.00150
Se21 0.00036 0.00008 -0.00086
Se22 -0.00014 -0.00169 0.00180
Se23 -0.00019 -0.00096 -0.00087
Se24 0.00002 -0.00209 0.00072

Se12 moved by 0.01500 0.00005 0.00004
F1 0.00001 0.00129 -0.00023
F2 0.00000 -0.00110 0.00169
Si1 0.00010 -0.00023 -0.00102
Si2 0.00057 0.00122 -0.00011
Si3 0.00862 0.00094 0.00174
Si4 -0.00001 -0.00199 -0.00112
Si5 0.00903 -0.00012 -0.00094
Si6 0.00016 -0.00011 0.00106
Si7 -0.00035 0.00046 0.00126
Si8 0.00015 0.00129 0.00115
Fe1 -0.00035 -0.00043 -0.00059
Fe2 -0.00009 -0.00065 -0.00088
Fe3 -0.00034 0.00002 0.00066
Fe4 -0.00001 -0.00077 -0.00011
Fe5 0.00005 0.00001 -0.00014
Fe6 0.00001 0.00004 -0.00078
Se1 -0.00043 0.00116 -0.00157
Se2 0.00018 0.00145 0.00142
Se3 0.00021 0.00064 -0.00018
Se4 -0.00038 0.00094 0.00086
Se5 -0.00015 0.00118 0.00104
Se6 -0.00018 -0.00147 -0.00151
Se7 0.00303 0.00058 0.00042
Se8 -0.00018 0.00155 -0.00114
Se9 -0.00013 -0.00081 -0.00109
Se10 0.00036 -0.00027 -0.00011
Se11 -0.00075 0.00100 -0.00220
Se12 -0.01585 -0.00213 0.00073
Se13 -0.00013 -0.00049 0.00291
Se14 -0.00675 0.00149 -0.00196
Se15 0.00070 0.00045 0.00042
Se16 0.00008 0.00034 -0.00097
Se17 0.00074 -0.00263 0.00048
Se18 0.00001 -0.00070 -0.00088
Se19 0.00000 0.00032 0.00192
Se20 -0.00018 0.00101 -0.00073
Se21 0.00300 0.00005 -0.00079
Se22 -0.00025 -0.00093 0.00119
Se23 -0.00035 -0.00108 -0.00064
Se24 -0.00016 -0.00150 0.00077

Se12 moved by -0.01500 -0.00005 -0.00004
F1 0.00005 0.00128 -0.00022
F2 0.00012 -0.00113 0.00175
Si1 -0.00036 -0.00028 -0.00104
Si2 0.00057 0.00120 -0.00015
Si3 -0.00861 0.00033 0.00159
Si4 0.00012 -0.00197 -0.00109
Si5 -0.00959 -0.00015 -0.00127
Si6 0.00017 -0.00011 0.00102
Si7 0.00009 0.00047 0.00133
Si8 0.00015 0.00129 0.00114
Fe1 -0.00035 -0.00042 -0.00060
Fe2 -0.00011 -0.00067 -0.00088
Fe3 -0.00034 0.00002 0.00065
Fe4 -0.00001 -0.00077 -0.00012
Fe5 0.00005 0.00000 -0.00014
Fe6 0.00001 0.00004 -0.00077
Se1 0.00060 0.00112 -0.00164
Se2 0.00018 0.00144 0.00141
Se3 -0.00003 0.00063 -0.00020
Se4 -0.00038 0.00095 0.00086
Se5 -0.00021 0.00118 0.00103
Se6 -0.00019 -0.00148 -0.00149
Se7 -0.00246 0.00051 0.00060
Se8 -0.00018 0.00155 -0.00114
Se9 0.00022 -0.00092 -0.00105
Se10 0.00036 -0.00027 -0.00011
Se11 -0.00076 0.00100 -0.00221
Se12 0.01515 -0.00133 0.00106
Se13 -0.00026 -0.00048 0.00292
Se14 0.00758 0.00152 -0.00202
Se15 0.00070 0.00045 0.00042
Se16 0.00004 0.00037 -0.00095
Se17 0.00073 -0.00263 0.00047
Se18 0.00002 -0.00070 -0.00086
Se19 -0.00037 0.00036 0.00187
Se20 -0.00017 0.00102 -0.00072
Se21 -0.00228 0.00009 -0.00075
Se22 -0.00025 -0.00093 0.00119
Se23 -0.00021 -0.00105 -0.00071
Se24 0.00024 -0.00152 0.00077

Se12 moved by 0.00011 0.01500 -0.00008
F1 0.00002 0.00176 -0.00040
F2 0.00003 -0.00118 0.00034
Si1 -0.00011 -0.00018 -0.00249
Si2 0.00057 0.00168 0.00185
Si3 -0.00009 0.13831 0.01449
Si4 0.00006 -0.00245 -0.00263
Si5 -0.00020 0.04381 -0.04206
Si6 0.00016 -0.00043 0.00181
Si7 -0.00009 0.00272 0.00069
Si8 0.00019 0.00240 0.00042
Fe1 -0.00035 -0.00055 -0.00048
Fe2 -0.00016 -0.00044 -0.00129
Fe3 -0.00034 0.00000 0.00068
Fe4 -0.00002 -0.00073 0.00028
Fe5 0.00005 -0.00020 -0.00047
Fe6 0.00000 -0.00008 -0.00106
Se1 0.00008 0.00433 0.00164
Se2 0.00019 0.00146 0.00156
Se3 0.00008 0.00106 0.00062
Se4 -0.00038 0.00066 0.00046
Se5 -0.00015 0.00185 0.00190
Se6 -0.00017 -0.00139 -0.00192
Se7 0.00019 0.00975 0.00585
Se8 -0.00020 0.00162 -0.00115
Se9 -0.00009 0.00090 0.00006
Se10 0.00037 -0.00028 -0.00011
Se11 -0.00077 0.00083 -0.00183
Se12 -0.00026 -0.21704 0.03310
Se13 -0.00019 -0.00057 0.00256
Se14 0.00063 0.02454 -0.01890
Se15 0.00067 0.00042 0.00048
Se16 0.00002 -0.00002 -0.00031
Se17 0.00074 -0.00251 0.00097
Se18 0.00002 -0.00098 -0.00149
Se19 -0.00019 0.00263 0.00036
Se20 -0.00019 0.00108 -0.00079
Se21 0.00042 -0.00640 0.00525
Se22 -0.00020 -0.00093 0.00129
Se23 -0.00024 -0.00221 0.00006
Se24 -0.00007 -0.00325 0.00065

Se12 moved by -0.00011 -0.01500 0.00008
F1 0.00003 0.00075 -0.00014
F2 0.00009 -0.00098 0.00294
Si1 -0.00016 -0.00017 0.00040
Si2 0.00057 0.00075 -0.00185
Si3 0.00012 -0.14891 -0.01303
Si4 0.00004 -0.00155 0.00027
Si5 -0.00036 -0.04477 0.04198
Si6 0.00016 0.00033 0.00053
Si7 -0.00017 -0.00156 0.00185
Si8 0.00013 0.00030 0.00183
Fe1 -0.00035 -0.00033 -0.00066
Fe2 -0.00004 -0.00088 -0.00049
Fe3 -0.00034 0.00003 0.00064
Fe4 0.00000 -0.00083 -0.00044
Fe5 0.00005 0.00021 0.00017
Fe6 0.00002 0.00013 -0.00053
Se1 0.00009 -0.00198 -0.00476
Se2 0.00017 0.00145 0.00130
Se3 0.00011 0.00022 -0.00096
Se4 -0.00039 0.00121 0.00121
Se5 -0.00021 0.00059 0.00026
Se6 -0.00019 -0.00155 -0.00121
Se7 0.00039 -0.00856 -0.00490
Se8 -0.00017 0.00147 -0.00113
Se9 0.00019 -0.00263 -0.00218
Se10 0.00036 -0.00025 -0.00013
Se11 -0.00074 0.00115 -0.00255
Se12 -0.00049 0.22609 -0.03158
Se13 -0.00020 -0.00043 0.00316
Se14 0.00020 -0.02206 0.01535
Se15 0.00073 0.00046 0.00036
Se16 0.00010 0.00070 -0.00157
Se17 0.00073 -0.00275 0.00002
Se18 0.00001 -0.00045 -0.00034
Se19 -0.00017 -0.00194 0.00338
Se20 -0.00016 0.00096 -0.00067
Se21 0.00031 0.00662 -0.00719
Se22 -0.00028 -0.00095 0.00111
Se23 -0.00032 -0.00001 -0.00137
Se24 0.00015 0.00012 0.00094

Se12 moved by 0.00006 0.00337 0.01462
F1 0.00002 0.00285 0.00107
F2 0.00004 -0.00241 0.00346
Si1 -0.00015 0.00183 0.00205
Si2 0.00058 0.00193 -0.00309
Si3 -0.00001 0.04390 0.03201
Si4 0.00003 -0.00214 -0.00165
Si5 -0.00030 -0.03084 0.11611
Si6 0.00016 -0.00278 -0.00239
Si7 -0.00014 -0.00025 0.00088
Si8 0.00018 0.00169 0.00023
Fe1 -0.00032 -0.00015 -0.00124
Fe2 -0.00015 -0.00040 -0.00121
Fe3 -0.00034 0.00008 0.00056
Fe4 -0.00001 -0.00053 -0.00092
Fe5 0.00002 -0.00032 -0.00055
Fe6 0.00003 0.00023 -0.00038
Se1 0.00010 0.00479 -0.00006
Se2 0.00017 0.00122 0.00123
Se3 0.00008 0.00108 -0.00006
Se4 -0.00039 0.00094 0.00129
Se5 -0.00015 0.00134 0.00143
Se6 -0.00020 -0.00151 0.00015
Se7 0.00021 0.01872 0.00178
Se8 -0.00014 0.00159 -0.00094
Se9 0.00009 -0.00108 -0.00179
Se10 0.00037 -0.00041 0.00015
Se11 -0.00077 0.00081 -0.00205
Se12 -0.00019 -0.01797 -0.16405
Se13 -0.00019 0.00018 0.00421
Se14 0.00039 -0.01041 -0.00523
Se15 0.00077 0.00067 0.00048
Se16 0.00003 0.00016 -0.00031
Se17 0.00077 -0.00242 0.00097
Se18 0.00001 -0.00050 0.00024
Se19 -0.00017 -0.00073 0.00204
Se20 -0.00018 0.00111 -0.00074
Se21 0.00031 -0.00574 0.01553
Se22 -0.00035 -0.00065 0.00104
Se23 -0.00027 -0.00177 -0.00037
Se24 0.00007 -0.00210 0.00011

Se12 moved by -0.00006 -0.00337 -0.01462
F1 0.00003 -0.00028 -0.00153
F2 0.00008 0.00019 -0.00005
Si1 -0.00012 -0.00230 -0.00411
Si2 0.00056 0.00050 0.00287
Si3 0.00002 -0.04463 -0.02836
Si4 0.00007 -0.00181 -0.00063
Si5 -0.00027 0.02704 -0.11106
Si6 0.00016 0.00256 0.00449
Si7 -0.00012 0.00125 0.00172
Si8 0.00013 0.00092 0.00205
Fe1 -0.00038 -0.00071 0.00005
Fe2 -0.00005 -0.00093 -0.00056
Fe3 -0.00034 -0.00005 0.00075
Fe4 -0.00002 -0.00102 0.00070
Fe5 0.00007 0.00033 0.00027
Fe6 -0.00001 -0.00016 -0.00117
Se1 0.00007 -0.00237 -0.00309
Se2 0.00020 0.00167 0.00160
Se3 0.00010 0.00018 -0.00031
Se4 -0.00037 0.00094 0.00042
Se5 -0.00021 0.00105 0.00068
Se6 -0.00017 -0.00144 -0.00316
Se7 0.00036 -0.01779 -0.00076
Se8 -0.00022 0.00150 -0.00133
Se9 0.00000 -0.00064 -0.00035
Se10 0.00036 -0.00013 -0.00038
Se11 -0.00074 0.00118 -0.00235
Se12 -0.00052 0.02012 0.15786
Se13 -0.00020 -0.00115 0.00160
Se14 0.00044 0.01338 0.00123
Se15 0.00063 0.00023 0.00035
Se16 0.00010 0.00054 -0.00161
Se17 0.00069 -0.00284 -0.00001
Se18 0.00002 -0.00090 -0.00199
Se19 -0.00019 0.00136 0.00176
Se20 -0.00017 0.00092 -0.00071
Se21 0.00041 0.00583 -0.01673
Se22 -0.00015 -0.00122 0.00134
Se23 -0.00030 -0.00038 -0.00097
Se24 0.00001 -0.00095 0.00143

Se13 moved by 0.01500 0.00005 0.00004
F1 0.01360 0.00121 0.00000
F2 0.00005 -0.00111 0.00171
Si1 -0.00078 -0.00022 -0.00105
Si2 0.00066 0.00121 -0.00012
Si3 0.00005 0.00014 0.00166
Si4 0.00005 -0.00200 -0.00114
Si5 -0.00095 -0.00039 -0.00071
Si6 0.13398 -0.00086 0.00475
Si7 -0.00054 0.00051 0.00129
Si8 0.00016 0.00133 0.00115
Fe1 -0.00179 -0.00039 -0.00017
Fe2 -0.00010 -0.00066 -0.00088
Fe3 -0.00058 -0.00005 0.00058
Fe4 0.00000 -0.00076 -0.00007
Fe5 0.00003 0.00000 -0.00017
Fe6 -0.00001 0.00003 -0.00075
Se1 0.00018 0.00114 -0.00159
Se2 0.00015 0.00143 0.00138
Se3 0.00009 0.00064 -0.00018
Se4 -0.00058 0.00090 0.00085
Se5 -0.00018 0.00119 0.00106
Se6 0.00862 -0.00139 -0.00150
Se7 0.00035 0.00058 0.00053
Se8 -0.00018 0.00153 -0.00110
Se9 0.00355 -0.00084 -0.00111
Se10 0.00124 -0.00029 -0.00022
Se11 -0.00076 0.00100 -0.00219
Se12 -0.00029 -0.00100 0.00049
Se13 -0.16064 0.00046 -0.00103
Se14 0.00071 0.00144 -0.00197
Se15 0.00048 0.00050 0.00032
Se16 0.00006 0.00034 -0.00096
Se17 0.00077 -0.00263 0.00048
Se18 -0.00003 -0.00072 -0.00089
Se19 -0.00034 0.00033 0.00190
Se20 -0.00016 0.00102 -0.00072
Se21 0.00328 -0.00003 -0.00089
Se22 -0.00019 -0.00094 0.00115
Se23 -0.00028 -0.00109 -0.00067
Se24 0.00032 -0.00155 0.00078

Se13 moved by -0.01500 -0.00005 -0.00004
F1 -0.01355 0.00125 -0.00019
F2 0.00007 -0.00111 0.00171
Si1 0.00051 -0.00023 -0.00103
Si2 0.00048 0.00122 -0.00010
Si3 -0.00004 0.00014 0.00164
Si4 0.00006 -0.00197 -0.00111
Si5 0.00038 -0.00033 -0.00067
Si6 -0.13368 -0.00178 0.00487
Si7 0.00028 0.00050 0.00129
Si8 0.00015 0.00129 0.00113
Fe1 0.00110 -0.00048 -0.00098
Fe2 -0.00010 -0.00066 -0.00088
Fe3 -0.00010 0.00010 0.00076
Fe4 -0.00003 -0.00079 -0.00015
Fe5 0.00007 0.00001 -0.00012
Fe6 0.00003 0.00004 -0.00080
Se1 -0.00001 0.00114 -0.00159
Se2 0.00021 0.00146 0.00145
Se3 0.00010 0.00063 -0.00018
Se4 -0.00018 0.00097 0.00086
Se5 -0.00017 0.00120 0.00104
Se6 -0.00901 -0.00163 -0.00158
Se7 0.00022 0.00058 0.00053
Se8 -0.00018 0.00156 -0.00117
Se9 -0.00346 -0.00083 -0.00112
Se10 -0.00052 -0.00025 -0.00001
Se11 -0.00075 0.00100 -0.00221
Se12 -0.00042 -0.00100 0.00047
Se13 0.16029 0.00124 -0.00080
Se14 0.00012 0.00145 -0.00195
Se15 0.00093 0.00036 0.00051
Se16 0.00007 0.00036 -0.00096
Se17 0.00069 -0.00263 0.00048
Se18 0.00006 -0.00069 -0.00087
Se19 -0.00003 0.00033 0.00190
Se20 -0.00019 0.00101 -0.00073
Se21 -0.00257 0.00009 -0.00079
Se22 -0.00031 -0.00092 0.00122
Se23 -0.00028 -0.00107 -0.00067
Se24 -0.00024 -0.00153 0.00078

Se13 moved by 0.00011 0.01500 -0.00008
F1 0.00017 0.01232 -0.01980
F2 0.00005 -0.00094 0.00129
Si1 -0.00013 -0.00082 -0.00509
Si2 0.00059 0.00093 0.00055
Si3 0.00000 0.00018 0.00155
Si4 -0.00001 -0.00176 -0.00106
Si5 -0.00028 -0.00040 -0.00106
Si6 0.00156 0.03683 -0.03862
Si7 -0.00013 0.00019 0.00108
Si8 0.00017 0.00111 0.00098
Fe1 -0.00011 0.00133 0.00037
Fe2 -0.00010 -0.00060 -0.00093
Fe3 -0.00036 0.00036 0.00053
Fe4 -0.00002 -0.00072 0.00021
Fe5 0.00001 -0.00016 -0.00038
Fe6 0.00003 -0.00006 -0.00056
Se1 0.00008 0.00115 -0.00076
Se2 0.00019 0.00135 0.00105
Se3 0.00006 0.00059 -0.00015
Se4 -0.00047 0.00188 0.00091
Se5 -0.00017 0.00098 0.00107
Se6 -0.00018 -0.00740 0.00649
Se7 0.00028 0.00061 0.00061
Se8 -0.00014 0.00153 -0.00076
Se9 0.00008 0.00131 -0.00121
Se10 0.00031 -0.00054 0.00048
Se11 -0.00078 0.00086 -0.00213
Se12 -0.00036 -0.00107 0.00118
Se13 -0.00175 -0.05005 0.05444
Se14 0.00041 0.00204 -0.00158
Se15 0.00073 0.00065 -0.00022
Se16 0.00006 0.00037 -0.00089
Se17 0.00081 -0.00248 0.00059
Se18 -0.00001 -0.00052 -0.00067
Se19 -0.00018 0.00048 0.00170
Se20 -0.00018 0.00106 -0.00074
Se21 0.00030 0.00208 0.00012
Se22 -0.00031 -0.00063 0.00066
Se23 -0.00028 -0.00101 -0.00062
Se24 0.00004 -0.00101 0.00135

Se13 moved by -0.00011 -0.01500 0.00008
F1 -0.00012 -0.01004 0.01963
F2 0.00007 -0.00128 0.00212
Si1 -0.00014 0.00025 0.00294
Si2 0.00055 0.00151 -0.00074
Si3 0.00000 0.00012 0.00173
Si4 0.00011 -0.00220 -0.00119
Si5 -0.00029 -0.00032 -0.00039
Si6 -0.00128 -0.03573 0.03985
Si7 -0.00013 0.00077 0.00148
Si8 0.00014 0.00151 0.00130
Fe1 -0.00059 -0.00221 -0.00153
Fe2 -0.00010 -0.00073 -0.00083
Fe3 -0.00032 -0.00033 0.00078
Fe4 0.00000 -0.00083 -0.00043
Fe5 0.00009 0.00017 0.00009
Fe6 0.00000 0.00014 -0.00099
Se1 0.00008 0.00120 -0.00239
Se2 0.00017 0.00154 0.00178
Se3 0.00012 0.00068 -0.00021
Se4 -0.00030 0.00006 0.00081
Se5 -0.00019 0.00141 0.00103
Se6 -0.00018 0.00446 -0.00955
Se7 0.00029 0.00055 0.00046
Se8 -0.00022 0.00157 -0.00151
Se9 0.00002 -0.00299 -0.00093
Se10 0.00042 0.00000 -0.00072
Se11 -0.00073 0.00114 -0.00228
Se12 -0.00035 -0.00094 -0.00021
Se13 0.00142 0.04803 -0.04797
Se14 0.00042 0.00087 -0.00231
Se15 0.00067 0.00025 0.00105
Se16 0.00006 0.00033 -0.00102
Se17 0.00066 -0.00278 0.00037
Se18 0.00003 -0.00088 -0.00108
Se19 -0.00018 0.00019 0.00207
Se20 -0.00018 0.00097 -0.00071
Se21 0.00042 -0.00201 -0.00175
Se22 -0.00018 -0.00124 0.00172
Se23 -0.00029 -0.00114 -0.00072
Se24 0.00004 -0.00203 0.00023

Se13 moved by 0.00006 0.00337 0.01462
F1 0.00023 -0.00208 -0.00434
F2 0.00006 -0.00099 0.00100
Si1 -0.00011 -0.00381 -0.00443
Si2 0.00057 0.00176 0.00093
Si3 0.00000 0.00064 0.00142
Si4 -0.00007 -0.00123 -0.00096
Si5 -0.00027 -0.00125 -0.00444
Si6 0.00054 -0.03788 0.15495
Si7 -0.00013 0.00030 0.00259
Si8 0.00018 0.00069 0.00044
Fe1 0.00022 0.00355 -0.00232
Fe2 -0.00011 -0.00064 -0.00121
Fe3 -0.00039 0.00060 0.00020
Fe4 -0.00002 -0.00049 0.00139
Fe5 -0.00003 -0.00035 -0.00074
Fe6 0.00003 0.00005 -0.00019
Se1 0.00008 0.00259 0.00326
Se2 0.00017 0.00138 0.00068
Se3 0.00003 0.00047 -0.00004
Se4 -0.00041 0.00126 0.00110
Se5 -0.00016 0.00067 0.00110
Se6 -0.00046 -0.00430 0.01706
Se7 0.00028 0.00059 0.00080
Se8 -0.00008 0.00152 -0.00045
Se9 0.00006 -0.00134 0.00207
Se10 0.00027 -0.00107 0.00153
Se11 -0.00080 0.00049 -0.00195
Se12 -0.00036 -0.00130 0.00200
Se13 -0.00071 0.03837 -0.17420
Se14 0.00042 0.00322 -0.00051
Se15 0.00071 0.00131 -0.00022
Se16 0.00007 0.00049 -0.00070
Se17 0.00087 -0.00217 0.00092
Se18 0.00002 -0.00102 -0.00137
Se19 -0.00018 0.00038 0.00231
Se20 -0.00015 0.00132 -0.00071
Se21 0.00031 0.00071 0.00162
Se22 -0.00043 -0.00023 -0.00002
Se23 -0.00026 -0.00088 -0.00045
Se24 0.00001 -0.00133 0.00187

Se13 moved by -0.00006 -0.00337 -0.01462
F1 -0.00017 0.00467 0.00368
F2 0.00006 -0.00124 0.00243
Si1 -0.00015 0.00339 0.00243
Si2 0.00057 0.00069 -0.00116
Si3 0.00000 -0.00036 0.00187
Si4 0.00018 -0.00273 -0.00129
Si5 -0.00029 0.00054 0.00307
Si6 -0.00014 0.03568 -0.15099
Si7 -0.00013 0.00073 -0.00009
Si8 0.00013 0.00192 0.00185
Fe1 -0.00091 -0.00441 0.00120
Fe2 -0.00009 -0.00068 -0.00055
Fe3 -0.00029 -0.00058 0.00109
Fe4 0.00000 -0.00106 -0.00158
Fe5 0.00012 0.00036 0.00046
Fe6 -0.00001 0.00002 -0.00137
Se1 0.00009 -0.00032 -0.00661
Se2 0.00019 0.00152 0.00215
Se3 0.00015 0.00080 -0.00032
Se4 -0.00036 0.00064 0.00062
Se5 -0.00020 0.00171 0.00099
Se6 0.00009 0.00145 -0.01970
Se7 0.00029 0.00058 0.00026
Se8 -0.00028 0.00157 -0.00182
Se9 0.00004 -0.00039 -0.00428
Se10 0.00046 0.00053 -0.00177
Se11 -0.00071 0.00150 -0.00245
Se12 -0.00034 -0.00070 -0.00105
Se13 0.00023 -0.03754 0.17820
Se14 0.00041 -0.00034 -0.00341
Se15 0.00067 -0.00038 0.00105
Se16 0.00005 0.00021 -0.00122
Se17 0.00060 -0.00310 0.00004
Se18 0.00001 -0.00040 -0.00040
Se19 -0.00018 0.00027 0.00147
Se20 -0.00020 0.00071 -0.00074
Se21 0.00041 -0.00057 -0.00326
Se22 -0.00005 -0.00165 0.00239
Se23 -0.00031 -0.00127 -0.00089
Se24 0.00007 -0.00174 -0.00033

Se14 moved by 0.01500 0.00005 0.00004
F1 0.00002 0.00129 -0.00021
F2 -0.00004 -0.00109 0.00171
Si1 -0.00040 -0.00003 -0.00119
Si2 0.00057 0.00116 -0.00008
Si3 0.00902 -0.00014 0.00247
Si4 0.00002 -0.00197 -0.00107
Si5 0.00842 -0.00076 -0.00066
Si6 0.00011 -0.00013 0.00099
Si7 0.00005 0.00063 0.00124
Si8 0.00014 0.00124 0.00117
Fe1 -0.00035 -0.00042 -0.00060
Fe2 -0.00009 -0.00065 -0.00087
Fe3 -0.00034 0.00002 0.00065
Fe4 -0.00001 -0.00078 -0.00012
Fe5 0.00005 0.00001 -0.00013
Fe6 0.00001 0.00004 -0.00076
Se1 -0.00012 0.00102 -0.00155
Se2 0.00018 0.00144 0.00141
Se3 0.00020 0.00064 -0.00022
Se4 -0.00039 0.00096 0.00087
Se5 -0.00015 0.00117 0.00102
Se6 -0.00016 -0.00147 -0.00148
Se7 0.00285 0.00056 0.00038
Se8 -0.00018 0.00155 -0.00114
Se9 0.00049 -0.00111 -0.00092
Se10 0.00036 -0.00027 -0.00011
Se11 -0.00074 0.00101 -0.00222
Se12 -0.00752 -0.00076 0.00039
Se13 0.00010 -0.00049 0.00293
Se14 -0.01463 0.00191 -0.00277
Se15 0.00070 0.00045 0.00042
Se16 0.00006 0.00036 -0.00098
Se17 0.00073 -0.00263 0.00046
Se18 0.00002 -0.00069 -0.00087
Se19 -0.00033 0.00030 0.00190
Se20 -0.00018 0.00101 -0.00072
Se21 0.00242 0.00013 -0.00083
Se22 -0.00025 -0.00093 0.00118
Se23 -0.00042 -0.00103 -0.00062
Se24 -0.00024 -0.00155 0.00092

Se14 moved by -0.01500 -0.00005 -0.00004
F1 0.00004 0.00128 -0.00024
F2 0.00016 -0.00114 0.00174
Si1 0.00013 -0.00038 -0.00088
Si2 0.00057 0.00127 -0.00020
Si3 -0.00901 -0.00002 0.00165
Si4 0.00008 -0.00199 -0.00115
Si5 -0.00897 -0.00090 -0.00074
Si6 0.00021 -0.00009 0.00109
Si7 -0.00032 0.00039 0.00131
Si8 0.00017 0.00135 0.00112
Fe1 -0.00034 -0.00043 -0.00059
Fe2 -0.00011 -0.00068 -0.00089
Fe3 -0.00034 0.00001 0.00065
Fe4 -0.00001 -0.00077 -0.00011
Fe5 0.00005 0.00000 -0.00015
Fe6 0.00001 0.00003 -0.00078
Se1 0.00029 0.00124 -0.00163
Se2 0.00018 0.00145 0.00142
Se3 -0.00001 0.00063 -0.00015
Se4 -0.00038 0.00093 0.00086
Se5 -0.00020 0.00121 0.00107
Se6 -0.00021 -0.00147 -0.00153
Se7 -0.00227 0.00060 0.00060
Se8 -0.00018 0.00155 -0.00114
Se9 -0.00038 -0.00066 -0.00123
Se10 0.00036 -0.00027 -0.00011
Se11 -0.00077 0.00098 -0.00219
Se12 0.00681 -0.00136 0.00063
Se13 -0.00049 -0.00048 0.00290
Se14 0.01542 0.00242 -0.00197
Se15 0.00070 0.00045 0.00042
Se16 0.00006 0.00034 -0.00095
Se17 0.00074 -0.00264 0.00049
Se18 0.00001 -0.00071 -0.00086
Se19 -0.00003 0.00034 0.00189
Se20 -0.00017 0.00102 -0.00073
Se21 -0.00170 0.00006 -0.00076
Se22 -0.00025 -0.00093 0.00119
Se23 -0.00015 -0.00111 -0.00073
Se24 0.00032 -0.00152 0.00065

Se14 moved by 0.00011 0.01500 -0.00008
F1 0.00002 0.00187 0.00069
F2 0.00003 -0.00140 0.00222
Si1 -0.00005 0.00181 -0.00006
Si2 0.00057 0.00098 -0.00116
Si3 0.00017 0.04554 -0.04285
Si4 0.00003 -0.00205 -0.00074
Si5 -0.00054 0.14776 0.01494
Si6 0.00016 -0.00116 -0.00233
Si7 -0.00008 -0.00109 -0.00047
Si8 0.00016 0.00075 0.00114
Fe1 -0.00032 -0.00011 -0.00109
Fe2 -0.00012 -0.00044 -0.00090
Fe3 -0.00035 0.00010 0.00058
Fe4 -0.00001 -0.00067 -0.00054
Fe5 0.00003 -0.00009 -0.00022
Fe6 0.00002 0.00017 -0.00043
Se1 0.00009 -0.00065 -0.00187
Se2 0.00017 0.00132 0.00122
Se3 0.00005 0.00102 -0.00037
Se4 -0.00039 0.00108 0.00115
Se5 -0.00016 0.00097 0.00072
Se6 -0.00020 -0.00163 0.00005
Se7 0.00034 -0.00668 0.00680
Se8 -0.00015 0.00154 -0.00099
Se9 -0.00014 0.00291 -0.00332
Se10 0.00036 -0.00037 0.00009
Se11 -0.00076 0.00086 -0.00216
Se12 -0.00046 0.02247 -0.01723
Se13 -0.00020 0.00009 0.00455
Se14 0.00069 -0.22298 0.03409
Se15 0.00076 0.00062 0.00040
Se16 0.00007 0.00039 -0.00095
Se17 0.00077 -0.00249 0.00050
Se18 0.00001 -0.00048 -0.00025
Se19 -0.00020 0.00201 0.00277
Se20 -0.00017 0.00101 -0.00066
Se21 0.00037 0.00846 0.00428
Se22 -0.00033 -0.00074 0.00098
Se23 -0.00026 -0.00078 -0.00062
Se24 0.00002 0.00008 0.00203

Se14 moved by -0.00011 -0.01500 0.00008
F1 0.00003 0.00067 -0.00121
F2 0.00009 -0.00078 0.00112
Si1 -0.00022 -0.00251 -0.00211
Si2 0.00057 0.00147 0.00110
Si3 -0.00018 -0.04499 0.04466
Si4 0.00007 -0.00193 -0.00165
Si5 -0.00007 -0.13762 -0.01458
Si6 0.00016 0.00101 0.00464
Si7 -0.00018 0.00200 0.00306
Si8 0.00016 0.00194 0.00112
Fe1 -0.00038 -0.00076 -0.00006
Fe2 -0.00008 -0.00088 -0.00089
Fe3 -0.00034 -0.00008 0.00073
Fe4 -0.00002 -0.00089 0.00037
Fe5 0.00007 0.00009 -0.00008
Fe6 0.00000 -0.00011 -0.00115
Se1 0.00008 0.00308 -0.00135
Se2 0.00019 0.00158 0.00163
Se3 0.00013 0.00026 0.00005
Se4 -0.00037 0.00079 0.00053
Se5 -0.00019 0.00148 0.00147
Se6 -0.00016 -0.00131 -0.00316
Se7 0.00023 0.00776 -0.00543
Se8 -0.00022 0.00156 -0.00129
Se9 0.00024 -0.00473 0.00128
Se10 0.00036 -0.00017 -0.00032
Se11 -0.00075 0.00111 -0.00221
Se12 -0.00025 -0.02414 0.01790
Se13 -0.00018 -0.00109 0.00118
Se14 0.00020 0.21479 -0.03848
Se15 0.00063 0.00027 0.00044
Se16 0.00005 0.00028 -0.00094
Se17 0.00070 -0.00277 0.00049
Se18 0.00002 -0.00095 -0.00157
Se19 -0.00017 -0.00137 0.00102
Se20 -0.00018 0.00102 -0.00079
Se21 0.00035 -0.00836 -0.00578
Se22 -0.00015 -0.00114 0.00141
Se23 -0.00030 -0.00143 -0.00067
Se24 0.00007 -0.00315 -0.00047

Se14 moved by 0.00006 0.00337 0.01462
F1 0.00002 0.00180 0.00067
F2 0.00020 -0.00151 0.00274
Si1 -0.00013 -0.00082 -0.00124
Si2 0.00058 0.00142 -0.00053
Si3 0.00012 -0.02896 0.11248
Si4 0.00002 -0.00197 -0.00314
Si5 -0.00047 0.04405 0.02995
Si6 0.00016 -0.00105 -0.00260
Si7 -0.00016 0.00170 0.00298
Si8 0.00019 0.00156 0.00080
Fe1 -0.00030 -0.00013 -0.00113
Fe2 -0.00021 -0.00033 -0.00152
Fe3 -0.00035 0.00010 0.00054
Fe4 -0.00001 -0.00062 -0.00039
Fe5 0.00002 -0.00027 -0.00060
Fe6 0.00002 0.00010 -0.00062
Se1 0.00009 0.00064 -0.00190
Se2 0.00018 0.00132 0.00132
Se3 0.00006 0.00112 0.00040
Se4 -0.00039 0.00088 0.00081
Se5 -0.00012 0.00181 0.00215
Se6 -0.00020 -0.00163 0.00013
Se7 0.00016 -0.00557 0.01519
Se8 -0.00015 0.00166 -0.00095
Se9 0.00007 -0.00166 -0.00144
Se10 0.00036 -0.00041 0.00019
Se11 -0.00079 0.00039 -0.00170
Se12 -0.00031 -0.01253 -0.00279
Se13 -0.00021 0.00001 0.00465
Se14 0.00037 -0.01529 -0.15887
Se15 0.00074 0.00067 0.00048
Se16 0.00003 0.00002 -0.00052
Se17 0.00080 -0.00224 0.00097
Se18 0.00001 -0.00063 -0.00047
Se19 -0.00018 0.00019 0.00151
Se20 -0.00018 0.00109 -0.00069
Se21 0.00026 0.01740 -0.00033
Se22 -0.00031 -0.00066 0.00102
Se23 -0.00016 -0.00178 0.00069
Se24 0.00015 0.00011 0.00176

Se14 moved by -0.00006 -0.00337 -0.01462
F1 0.00003 0.00076 -0.00114
F2 -0.00007 -0.00070 0.00072
Si1 -0.00013 0.00036 -0.00089
Si2 0.00056 0.00100 0.00035
Si3 -0.00012 0.03240 -0.11570
Si4 0.00009 -0.00199 0.00089
Si5 -0.00010 -0.04368 -0.03168
Si6 0.00016 0.00084 0.00473
Si7 -0.00010 -0.00070 -0.00043
Si8 0.00012 0.00105 0.00149
Fe1 -0.00039 -0.00073 -0.00005
Fe2 0.00001 -0.00100 -0.00025
Fe3 -0.00034 -0.00007 0.00076
Fe4 -0.00001 -0.00093 0.00018
Fe5 0.00008 0.00028 0.00032
Fe6 0.00000 -0.00002 -0.00093
Se1 0.00008 0.00163 -0.00129
Se2 0.00019 0.00158 0.00152
Se3 0.00012 0.00013 -0.00075
Se4 -0.00038 0.00101 0.00090
Se5 -0.00023 0.00057 -0.00005
Se6 -0.00017 -0.00132 -0.00316
Se7 0.00041 0.00677 -0.01454
Se8 -0.00021 0.00144 -0.00132
Se9 0.00003 -0.00005 -0.00071
Se10 0.00036 -0.00013 -0.00042
Se11 -0.00072 0.00161 -0.00270
Se12 -0.00040 0.01040 0.00387
Se13 -0.00018 -0.00099 0.00115
Se14 0.00046 0.01390 0.16205
Se15 0.00065 0.00023 0.00036
Se16 0.00009 0.00068 -0.00140
Se17 0.00067 -0.00303 -0.00001
Se18 0.00002 -0.00078 -0.00128
Se19 -0.00019 0.00043 0.00228
Se20 -0.00017 0.00094 -0.00076
Se21 0.00046 -0.01705 -0.00124
Se22 -0.00018 -0.00121 0.00136
Se23 -0.00040 -0.00036 -0.00202
Se24 -0.00008 -0.00327 -0.00023

Se15 moved by 0.01500 0.00005 0.00004
F1 -0.00025 0.00133 0.00008
F2 0.00004 -0.00120 0.00192
Si1 -0.00013 -0.00034 -0.00126
Si2 0.00057 0.00158 0.00001
Si3 0.00000 0.00018 0.00166
Si4 -0.00020 -0.00249 -0.00150
Si5 -0.00028 -0.00043 -0.00089
Si6 0.00000 -0.00044 0.00041
Si7 -0.00013 0.00054 0.00133
Si8 0.00028 0.00189 0.00156
Fe1 0.05298 0.01292 -0.00507
Fe2 0.00016 -0.00036 -0.00063
Fe3 0.00755 0.00168 0.00158
Fe4 -0.00005 -0.00123 -0.00070
Fe5 -0.00013 -0.00030 -0.00042
Fe6 -0.00010 -0.00272 0.00018
Se1 0.00008 0.00120 -0.00159
Se2 -0.00011 0.00185 0.00149
Se3 -0.00009 0.00078 -0.00009
Se4 -0.00047 0.00120 0.00079
Se5 -0.00003 0.00114 0.00130
Se6 -0.00242 -0.00339 -0.00036
Se7 0.00028 0.00058 0.00054
Se8 0.00140 0.00242 -0.00106
Se9 0.00005 -0.00084 -0.00101
Se10 0.00342 -0.00028 0.00055
Se11 -0.00083 0.00117 -0.00205
Se12 -0.00035 -0.00103 0.00055
Se13 -0.00042 -0.00047 0.00289
Se14 0.00041 0.00151 -0.00192
Se15 -0.06163 -0.01316 0.00189
Se16 0.00003 0.00015 -0.00111
Se17 0.00088 -0.00253 0.00023
Se18 -0.00012 -0.00080 -0.00114
Se19 -0.00018 0.00032 0.00191
Se20 0.00054 0.00038 -0.00057
Se21 0.00036 0.00007 -0.00076
Se22 -0.00086 0.00216 0.00110
Se23 -0.00029 -0.00151 -0.00075
Se24 0.00004 -0.00155 0.00086

Se15 moved by -0.01500 -0.00005 -0.00004
F1 0.00031 0.00118 -0.00059
F2 0.00008 -0.00100 0.00147
Si1 -0.00013 -0.00013 -0.00077
Si2 0.00057 0.00076 -0.00027
Si3 0.00000 0.00010 0.00161
Si4 0.00027 -0.00136 -0.00068
Si5 -0.00028 -0.00025 -0.00045
Si6 0.00033 0.00038 0.00195
Si7 -0.00013 0.00045 0.00121
Si8 0.00004 0.00058 0.00065
Fe1 -0.05352 -0.01075 0.00264
Fe2 -0.00036 -0.00094 -0.00116
Fe3 -0.00829 -0.00183 -0.00055
Fe4 0.00004 -0.00025 0.00059
Fe5 0.00022 0.00021 0.00001
Fe6 0.00007 0.00278 -0.00160
Se1 0.00008 0.00107 -0.00160
Se2 0.00049 0.00099 0.00117
Se3 0.00026 0.00047 -0.00027
Se4 -0.00028 0.00068 0.00093
Se5 -0.00035 0.00115 0.00077
Se6 0.00215 0.00041 -0.00283
Se7 0.00029 0.00058 0.00054
Se8 -0.00184 0.00063 -0.00096
Se9 0.00005 -0.00091 -0.00115
Se10 -0.00272 -0.00022 -0.00077
Se11 -0.00069 0.00077 -0.00232
Se12 -0.00035 -0.00097 0.00039
Se13 0.00003 -0.00053 0.00285
Se14 0.00041 0.00138 -0.00199
Se15 0.06253 0.01121 0.00043
Se16 0.00010 0.00059 -0.00079
Se17 0.00062 -0.00268 0.00077
Se18 0.00013 -0.00056 -0.00052
Se19 -0.00019 0.00034 0.00188
Se20 -0.00089 0.00164 -0.00088
Se21 0.00036 0.00006 -0.00088
Se22 0.00084 -0.00395 0.00103
Se23 -0.00027 -0.00058 -0.00058
Se24 0.00004 -0.00151 0.00069

Se15 moved by 0.00011 0.01500 -0.00008
F1 0.00007 0.00131 0.00083
F2 0.00007 -0.00129 0.00182
Si1 -0.00013 -0.00039 -0.00166
Si2 0.00059 0.00269 0.00039
Si3 0.00000 0.00017 0.00153
Si4 0.00003 -0.00007 0.00031
Si5 -0.00028 -0.00058 -0.00131
Si6 0.00021 -0.00091 -0.00169
Si7 -0.00013 0.00051 0.00106
Si8 0.00011 -0.00057 -0.00051
Fe1 0.00981 0.05383 -0.01773
Fe2 -0.00007 -0.00113 -0.00124
Fe3 0.00015 0.03188 0.02838
Fe4 0.00005 0.00051 0.00283
Fe5 0.00003 0.00018 -0.00003
Fe6 -0.00034 0.00409 -0.00271
Se1 0.00009 0.00125 -0.00146
Se2 0.00045 0.00097 0.00154
Se3 0.00012 0.00005 -0.00030
Se4 -0.00032 0.00118 0.00075
Se5 -0.00020 0.00100 -0.00021
Se6 0.00040 0.00791 -0.00546
Se7 0.00028 0.00057 0.00062
Se8 -0.00141 -0.00114 0.00076
Se9 0.00005 -0.00082 -0.00082
Se10 0.00050 0.01028 0.00693
Se11 -0.00076 0.00005 -0.00236
Se12 -0.00036 -0.00103 0.00072
Se13 -0.00013 -0.00028 0.00374
Se14 0.00041 0.00163 -0.00177
Se15 -0.01180 -0.10800 -0.01192
Se16 0.00008 0.00100 -0.00050
Se17 0.00087 -0.00252 0.00146
Se18 0.00010 -0.00052 -0.00031
Se19 -0.00018 0.00035 0.00198
Se20 -0.00014 0.00158 -0.00112
Se21 0.00036 0.00006 -0.00062
Se22 0.00159 -0.00246 -0.00242
Se23 -0.00020 0.00020 -0.00055
Se24 0.00004 -0.00155 0.00102

Se15 moved by -0.00011 -0.01500 0.00008
F1 -0.00002 0.00124 -0.00125
F2 0.00006 -0.00092 0.00158
Si1 -0.00014 -0.00010 -0.00044
Si2 0.00055 -0.00030 -0.00063
Si3 0.00000 0.00012 0.00176
Si4 0.00007 -0.00387 -0.00257
Si5 -0.00028 -0.00013 -0.00010
Si6 0.00011 0.00073 0.00374
Si7 -0.00013 0.00049 0.00150
Si8 0.00020 0.00316 0.00277
Fe1 -0.01007 -0.05248 0.01541
Fe2 -0.00013 -0.00016 -0.00051
Fe3 -0.00083 -0.03111 -0.02557
Fe4 -0.00007 -0.00208 -0.00303
Fe5 0.00007 -0.00021 -0.00030
Fe6 0.00037 -0.00414 0.00126
Se1 0.00008 0.00104 -0.00174
Se2 -0.00010 0.00191 0.00122
Se3 0.00006 0.00122 -0.00006
Se4 -0.00045 0.00070 0.00095
Se5 -0.00016 0.00134 0.00231
Se6 -0.00076 -0.01077 0.00229
Se7 0.00029 0.00059 0.00045
Se8 0.00108 0.00425 -0.00296
Se9 0.00005 -0.00093 -0.00132
Se10 0.00023 -0.01072 -0.00709
Se11 -0.00075 0.00193 -0.00202
Se12 -0.00035 -0.00099 0.00025
Se13 -0.00026 -0.00069 0.00209
Se14 0.00041 0.00127 -0.00213
Se15 0.01277 0.10592 0.01261
Se16 0.00004 -0.00030 -0.00141
Se17 0.00059 -0.00272 -0.00048
Se18 -0.00008 -0.00091 -0.00148
Se19 -0.00018 0.00031 0.00181
Se20 -0.00024 0.00038 -0.00043
Se21 0.00036 0.00007 -0.00100
Se22 -0.00211 0.00072 0.00474
Se23 -0.00037 -0.00234 -0.00080
Se24 0.00004 -0.00152 0.00054

Se15 moved by 0.00006 0.00337 0.01462
F1 0.00014 -0.00060 0.00351
F2 0.00005 -0.00122 0.00223
Si1 -0.00013 -0.00033 -0.00124
Si2 0.00069 0.00226 0.00003
Si3 0.00000 0.00006 0.00139
Si4 0.00041 0.00043 0.00042
Si5 -0.00028 -0.00041 -0.00086
Si6 0.00001 0.00349 0.00073
Si7 -0.00012 0.00035 0.00096
Si8 -0.00008 -0.00043 -0.00058
Fe1 -0.00234 -0.00498 0.01486
Fe2 -0.00014 -0.00281 -0.00252
Fe3 -0.00014 0.03665 0.04960
Fe4 0.00016 -0.00187 -0.00100
Fe5 0.00030 0.00101 0.00133
Fe6 -0.00026 0.00000 -0.00200
Se1 0.00008 0.00120 -0.00142
Se2 0.00005 0.00207 0.00269
Se3 0.00039 -0.00001 -0.00037
Se4 -0.00026 0.00136 0.00115
Se5 -0.00023 0.00142 -0.00009
Se6 0.00085 -0.00752 -0.00407
Se7 0.00029 0.00059 0.00063
Se8 -0.00048 0.00146 -0.00367
Se9 0.00005 -0.00085 -0.00101
Se10 0.00108 0.00664 0.00375
Se11 -0.00047 -0.00001 -0.00270
Se12 -0.00035 -0.00095 0.00058
Se13 -0.00027 -0.00106 0.00259
Se14 0.00041 0.00147 -0.00184
Se15 -0.00121 -0.03712 -0.08023
Se16 0.00009 0.00097 -0.00058
Se17 0.00006 -0.00242 0.00092
Se18 0.00003 0.00062 -0.00005
Se19 -0.00019 0.00037 0.00192
Se20 -0.00021 0.00662 0.00811
Se21 0.00036 0.00011 -0.00080
Se22 0.00180 -0.00550 0.00680
Se23 -0.00021 0.00036 -0.00011
Se24 0.00004 -0.00144 0.00092

Se15 moved by -0.00006 -0.00337 -0.01462
F1 -0.00010 0.00316 -0.00414
F2 0.00007 -0.00099 0.00117
Si1 -0.00013 -0.00015 -0.00084
Si2 0.00045 0.00012 -0.00027
Si3 0.00000 0.00023 0.00189
Si4 -0.00031 -0.00429 -0.00262
Si5 -0.00028 -0.00029 -0.00052
Si6 0.00032 -0.00368 0.00140
Si7 -0.00014 0.00065 0.00160
Si8 0.00038 0.00295 0.00278
Fe1 0.00160 0.00382 -0.01564
Fe2 -0.00006 0.00146 0.00076
Fe3 -0.00060 -0.03411 -0.04551
Fe4 -0.00018 0.00033 0.00085
Fe5 -0.00019 -0.00102 -0.00164
Fe6 0.00026 0.00011 0.00045
Se1 0.00009 0.00109 -0.00177
Se2 0.00031 0.00080 0.00010
Se3 -0.00021 0.00125 0.00000
Se4 -0.00050 0.00051 0.00056
Se5 -0.00014 0.00094 0.00214
Se6 -0.00121 0.00459 0.00104
Se7 0.00028 0.00057 0.00044
Se8 0.00012 0.00159 0.00147
Se9 0.00005 -0.00090 -0.00114
Se10 -0.00038 -0.00712 -0.00399
Se11 -0.00104 0.00196 -0.00169
Se12 -0.00035 -0.00106 0.00037
Se13 -0.00011 0.00009 0.00320
Se14 0.00042 0.00142 -0.00206
Se15 0.00266 0.03580 0.07802
Se16 0.00003 -0.00024 -0.00132
Se17 0.00139 -0.00281 0.00008
Se18 -0.00001 -0.00209 -0.00173
Se19 -0.00017 0.00029 0.00188
Se20 -0.00014 -0.00449 -0.00937
Se21 0.00036 0.00002 -0.00083
Se22 -0.00219 0.00357 -0.00451
Se23 -0.00036 -0.00245 -0.00123
Se24 0.00004 -0.00162 0.00063

Se16 moved by 0.01500 0.00005 0.00004
F1 0.00003 0.00128 -0.00023
F2 0.00006 -0.00111 0.00171
Si1 -0.00025 -0.00021 -0.00105
Si2 0.00058 0.00123 -0.00009
Si3 -0.00007 0.00015 0.00172
Si4 0.00158 -0.00231 -0.00132
Si5 -0.00027 -0.00037 -0.00070
Si6 0.00016 -0.00010 0.00105
Si7 -0.00045 0.00061 0.00125
Si8 0.11816 0.00281 -0.00285
Fe1 -0.00033 -0.00045 -0.00061
Fe2 -0.00200 -0.00052 -0.00089
Fe3 -0.00031 0.00003 0.00068
Fe4 0.00006 -0.00079 -0.00014
Fe5 0.00146 -0.00016 -0.00029
Fe6 -0.00008 0.00005 -0.00085
Se1 0.00022 0.00112 -0.00162
Se2 0.00014 0.00146 0.00147
Se3 0.00084 0.00065 -0.00014
Se4 -0.00039 0.00094 0.00086
Se5 -0.00096 0.00116 0.00102
Se6 -0.00019 -0.00146 -0.00151
Se7 0.00050 0.00051 0.00046
Se8 -0.00007 0.00161 -0.00116
Se9 0.00001 -0.00089 -0.00105
Se10 0.00051 -0.00033 -0.00011
Se11 -0.00011 0.00121 -0.00205
Se12 -0.00033 -0.00104 0.00046
Se13 -0.00020 -0.00048 0.00291
Se14 0.00041 0.00146 -0.00198
Se15 0.00067 0.00047 0.00045
Se16 -0.13730 -0.00172 0.00304
Se17 0.00690 -0.00232 0.00064
Se18 0.00001 -0.00071 -0.00089
Se19 0.00180 0.00065 0.00164
Se20 -0.00064 0.00122 -0.00076
Se21 0.00037 0.00007 -0.00082
Se22 -0.00020 -0.00100 0.00121
Se23 0.00952 -0.00113 -0.00029
Se24 0.00020 -0.00158 0.00082

Se16 moved by -0.01500 -0.00005 -0.00004
F1 0.00003 0.00128 -0.00024
F2 0.00006 -0.00111 0.00171
Si1 -0.00001 -0.00027 -0.00104
Si2 0.00056 0.00120 -0.00012
Si3 0.00007 0.00013 0.00154
Si4 -0.00148 -0.00169 -0.00095
Si5 -0.00029 -0.00033 -0.00069
Si6 0.00016 -0.00010 0.00108
Si7 0.00019 0.00037 0.00128
Si8 -0.11782 0.00359 -0.00067
Fe1 -0.00036 -0.00041 -0.00056
Fe2 0.00180 -0.00082 -0.00090
Fe3 -0.00037 -0.00001 0.00063
Fe4 -0.00008 -0.00076 -0.00007
Fe5 -0.00136 0.00017 -0.00004
Fe6 0.00010 0.00005 -0.00069
Se1 -0.00005 0.00117 -0.00157
Se2 0.00022 0.00143 0.00135
Se3 -0.00065 0.00062 -0.00022
Se4 -0.00037 0.00094 0.00085
Se5 0.00060 0.00125 0.00104
Se6 -0.00017 -0.00149 -0.00152
Se7 0.00007 0.00065 0.00062
Se8 -0.00029 0.00147 -0.00111
Se9 0.00009 -0.00086 -0.00109
Se10 0.00021 -0.00021 -0.00012
Se11 -0.00139 0.00078 -0.00230
Se12 -0.00037 -0.00096 0.00051
Se13 -0.00019 -0.00049 0.00289
Se14 0.00041 0.00144 -0.00191
Se15 0.00073 0.00042 0.00039
Se16 0.13742 -0.00128 0.00095
Se17 -0.00545 -0.00281 0.00028
Se18 0.00001 -0.00069 -0.00086
Se19 -0.00215 -0.00004 0.00222
Se20 0.00030 0.00080 -0.00070
Se21 0.00035 0.00006 -0.00081
Se22 -0.00029 -0.00088 0.00116
Se23 -0.01011 -0.00113 -0.00109
Se24 -0.00011 -0.00148 0.00075

Se16 moved by 0.00011 0.01500 -0.00008
F1 0.00003 0.00133 -0.00012
F2 0.00006 -0.00115 0.00170
Si1 -0.00013 -0.00104 -0.00112
Si2 0.00057 0.00164 0.00022
Si3 0.00002 0.00076 0.00288
Si4 0.00020 -0.00492 0.00048
Si5 -0.00028 -0.00048 -0.00096
Si6 0.00016 -0.00028 0.00071
Si7 -0.00016 -0.00044 0.00090
Si8 0.00161 0.05637 -0.06461
Fe1 -0.00027 -0.00058 -0.00085
Fe2 0.00020 -0.00186 0.00349
Fe3 -0.00034 -0.00038 0.00035
Fe4 -0.00001 -0.00089 -0.00032
Fe5 0.00006 -0.00422 -0.00584
Fe6 0.00001 -0.00041 -0.00213
Se1 0.00010 0.00176 -0.00151
Se2 0.00017 0.00150 0.00222
Se3 0.00016 0.00264 -0.00075
Se4 -0.00038 0.00089 0.00086
Se5 -0.00035 0.00301 0.00009
Se6 -0.00015 -0.00123 -0.00138
Se7 0.00019 0.00056 -0.00007
Se8 -0.00032 0.00117 -0.00043
Se9 0.00005 -0.00069 -0.00129
Se10 0.00038 -0.00059 0.00011
Se11 -0.00067 0.01225 0.00028
Se12 -0.00037 -0.00138 0.00036
Se13 -0.00020 -0.00046 0.00304
Se14 0.00042 0.00150 -0.00231
Se15 0.00048 0.00110 0.00089
Se16 -0.00116 -0.08074 0.06989
Se17 0.00070 -0.00611 0.00960
Se18 0.00001 -0.00096 -0.00127
Se19 0.00012 0.00245 0.00107
Se20 -0.00033 0.00289 -0.00139
Se21 0.00036 0.00005 -0.00082
Se22 -0.00008 -0.00098 0.00179
Se23 -0.00090 0.01916 -0.01503
Se24 0.00004 -0.00123 0.00124

Se16 moved by -0.00011 -0.01500 0.00008
F1 0.00002 0.00123 -0.00036
F2 0.00006 -0.00106 0.00171
Si1 -0.00013 0.00056 -0.00097
Si2 0.00057 0.00078 -0.00044
Si3 -0.00002 -0.00046 0.00043
Si4 -0.00010 0.00103 -0.00268
Si5 -0.00028 -0.00022 -0.00044
Si6 0.00016 0.00008 0.00142
Si7 -0.00010 0.00144 0.00162
Si8 -0.00123 -0.05491 0.06593
Fe1 -0.00042 -0.00027 -0.00032
Fe2 -0.00041 0.00060 -0.00527
Fe3 -0.00034 0.00042 0.00095
Fe4 -0.00002 -0.00065 0.00012
Fe5 0.00004 0.00420 0.00558
Fe6 0.00001 0.00048 0.00059
Se1 0.00007 0.00054 -0.00168
Se2 0.00019 0.00139 0.00060
Se3 0.00002 -0.00142 0.00041
Se4 -0.00038 0.00099 0.00085
Se5 -0.00001 -0.00070 0.00199
Se6 -0.00022 -0.00171 -0.00165
Se7 0.00038 0.00060 0.00114
Se8 -0.00004 0.00191 -0.00182
Se9 0.00005 -0.00106 -0.00085
Se10 0.00034 0.00006 -0.00035
Se11 -0.00084 -0.01055 -0.00478
Se12 -0.00034 -0.00065 0.00059
Se13 -0.00019 -0.00051 0.00276
Se14 0.00040 0.00140 -0.00160
Se15 0.00092 -0.00020 -0.00005
Se16 0.00123 0.08245 -0.07087
Se17 0.00077 0.00094 -0.00844
Se18 0.00001 -0.00044 -0.00047
Se19 -0.00049 -0.00186 0.00280
Se20 -0.00001 -0.00086 -0.00005
Se21 0.00036 0.00008 -0.00081
Se22 -0.00041 -0.00088 0.00058
Se23 0.00034 -0.02091 0.01351
Se24 0.00004 -0.00185 0.00031

Se16 moved by 0.00006 0.00337 0.01462
F1 0.00003 0.00130 0.00000
F2 0.00006 -0.00116 0.00192
Si1 -0.00012 -0.00008 -0.00090
Si2 0.00057 0.00142 -0.00017
Si3 0.00004 -0.00026 0.00040
Si4 0.00014 -0.00281 -0.00193
Si5 -0.00028 -0.00030 -0.00084
Si6 0.00016 -0.00033 0.00038
Si7 -0.00006 -0.00046 0.00100
Si8 -0.00018 -0.05292 0.10635
Fe1 -0.00028 -0.00049 -0.00087
Fe2 -0.00012 -0.00065 -0.00020
Fe3 -0.00036 -0.00022 0.00066
Fe4 -0.00002 -0.00096 -0.00053
Fe5 0.00002 -0.00408 0.00114
Fe6 0.00000 -0.00090 -0.00246
Se1 0.00006 0.00101 -0.00129
Se2 0.00017 0.00152 0.00221
Se3 0.00020 0.00105 -0.00016
Se4 -0.00038 0.00100 0.00097
Se5 -0.00028 0.00115 0.00043
Se6 -0.00016 -0.00130 -0.00121
Se7 0.00015 -0.00006 0.00082
Se8 -0.00035 0.00154 -0.00031
Se9 0.00005 -0.00089 -0.00077
Se10 0.00039 -0.00054 -0.00004
Se11 -0.00061 0.00738 0.00010
Se12 -0.00037 -0.00046 0.00097
Se13 -0.00020 -0.00042 0.00318
Se14 0.00040 0.00146 -0.00158
Se15 0.00049 0.00103 0.00079
Se16 0.00070 0.04915 -0.12643
Se17 0.00056 -0.00260 0.02235
Se18 0.00001 -0.00084 -0.00107
Se19 -0.00046 0.00001 0.00278
Se20 -0.00041 0.00294 -0.00185
Se21 0.00036 0.00007 -0.00072
Se22 -0.00011 -0.00059 0.00193
Se23 0.00012 0.00232 -0.00613
Se24 0.00005 -0.00104 0.00109

Se16 moved by -0.00006 -0.00337 -0.01462
F1 0.00002 0.00126 -0.00047
F2 0.00006 -0.00106 0.00150
Si1 -0.00015 -0.00041 -0.00116
Si2 0.00057 0.00099 -0.00006
Si3 -0.00004 0.00054 0.00286
Si4 -0.00004 -0.00108 -0.00027
Si5 -0.00028 -0.00040 -0.00055
Si6 0.00017 0.00013 0.00175
Si7 -0.00020 0.00138 0.00149
Si8 0.00044 0.05735 -0.10430
Fe1 -0.00042 -0.00036 -0.00029
Fe2 -0.00009 -0.00065 -0.00163
Fe3 -0.00033 0.00026 0.00066
Fe4 -0.00001 -0.00059 0.00032
Fe5 0.00007 0.00401 -0.00157
Fe6 0.00002 0.00099 0.00095
Se1 0.00011 0.00129 -0.00187
Se2 0.00019 0.00137 0.00060
Se3 -0.00002 0.00019 -0.00020
Se4 -0.00038 0.00089 0.00074
Se5 -0.00008 0.00120 0.00168
Se6 -0.00021 -0.00165 -0.00182
Se7 0.00042 0.00121 0.00027
Se8 -0.00001 0.00155 -0.00195
Se9 0.00005 -0.00086 -0.00137
Se10 0.00034 0.00002 -0.00020
Se11 -0.00089 -0.00545 -0.00448
Se12 -0.00034 -0.00153 0.00000
Se13 -0.00019 -0.00056 0.00262
Se14 0.00043 0.00144 -0.00231
Se15 0.00091 -0.00015 0.00004
Se16 -0.00054 -0.05000 0.12503
Se17 0.00092 -0.00263 -0.02179
Se18 0.00001 -0.00057 -0.00067
Se19 0.00009 0.00066 0.00107
Se20 0.00006 -0.00092 0.00041
Se21 0.00036 0.00006 -0.00091
Se22 -0.00038 -0.00127 0.00043
Se23 -0.00067 -0.00464 0.00495
Se24 0.00004 -0.00200 0.00050

Se17 moved by 0.01500 0.00005 0.00004
F1 0.00003 0.00142 -0.00013
F2 0.00006 -0.00116 0.00168
Si1 -0.00015 -0.00027 -0.00116
Si2 0.00061 0.00127 -0.00011
Si3 0.00000 0.00011 0.00159
Si4 -0.00395 -0.00232 -0.00030
Si5 -0.00028 -0.00040 -0.00080
Si6 0.00018 -0.00057 0.00046
Si7 -0.00021 0.00052 0.00126
Si8 0.01371 0.00093 -0.00055
Fe1 -0.00032 -0.00005 -0.00049
Fe2 -0.00064 -0.00123 -0.00119
Fe3 -0.00124 0.00038 0.00216
Fe4 -0.00052 -0.00040 0.00062
Fe5 0.03249 0.00108 -0.00075
Fe6 -0.00124 -0.00042 0.00046
Se1 0.00013 0.00116 -0.00156
Se2 0.00102 0.00128 0.00058
Se3 -0.00303 0.00039 -0.00028
Se4 -0.00030 0.00099 0.00072
Se5 0.00122 0.00054 0.00108
Se6 -0.00017 -0.00190 -0.00066
Se7 0.00025 0.00060 0.00054
Se8 0.00152 0.00172 -0.00048
Se9 0.00005 -0.00086 -0.00102
Se10 0.00321 -0.00048 -0.00088
Se11 -0.00413 -0.00100 -0.00172
Se12 -0.00035 -0.00100 0.00052
Se13 -0.00015 -0.00040 0.00305
Se14 0.00041 0.00149 -0.00189
Se15 0.00090 0.00056 -0.00037
Se16 0.00620 0.00024 -0.00106
Se17 -0.04204 -0.00143 0.00040
Se18 -0.00007 -0.00088 -0.00086
Se19 0.00017 0.00038 0.00191
Se20 -0.00166 0.00097 -0.00021
Se21 0.00036 0.00006 -0.00078
Se22 0.00098 -0.00009 -0.00035
Se23 -0.00312 0.00030 -0.00029
Se24 0.00009 -0.00153 0.00084

Se17 moved by -0.01500 -0.00005 -0.00004
F1 0.00002 0.00117 -0.00032
F2 0.00006 -0.00107 0.00173
Si1 -0.00011 -0.00022 -0.00095
Si2 0.00055 0.00116 -0.00011
Si3 0.00001 0.00018 0.00170
Si4 0.00281 -0.00147 -0.00194
Si5 -0.00028 -0.00031 -0.00062
Si6 0.00014 0.00027 0.00153
Si7 -0.00006 0.00047 0.00128
Si8 -0.01279 0.00121 0.00217
Fe1 -0.00040 -0.00076 -0.00068
Fe2 0.00032 -0.00003 -0.00058
Fe3 0.00038 -0.00024 -0.00082
Fe4 0.00037 -0.00114 -0.00077
Fe5 -0.03288 -0.00370 0.00140
Fe6 0.00105 0.00042 -0.00173
Se1 0.00005 0.00114 -0.00161
Se2 -0.00040 0.00159 0.00206
Se3 0.00244 0.00080 -0.00008
Se4 -0.00044 0.00090 0.00097
Se5 -0.00108 0.00171 0.00099
Se6 -0.00017 -0.00112 -0.00220
Se7 0.00029 0.00056 0.00053
Se8 -0.00186 0.00149 -0.00178
Se9 0.00005 -0.00089 -0.00111
Se10 -0.00223 -0.00003 0.00062
Se11 0.00159 0.00293 -0.00238
Se12 -0.00036 -0.00102 0.00044
Se13 -0.00023 -0.00055 0.00279
Se14 0.00042 0.00141 -0.00201
Se15 0.00061 0.00030 0.00107
Se16 -0.00614 0.00038 -0.00079
Se17 0.04568 -0.00064 0.00012
Se18 0.00006 -0.00055 -0.00090
Se19 -0.00050 0.00029 0.00189
Se20 0.00110 0.00097 -0.00116
Se21 0.00036 0.00007 -0.00084
Se22 -0.00097 -0.00156 0.00250
Se23 0.00253 -0.00257 -0.00116
Se24 0.00000 -0.00153 0.00074

Se17 moved by 0.00011 0.01500 -0.00008
F1 0.00003 0.00150 0.00006
F2 0.00006 -0.00122 0.00191
Si1 -0.00013 -0.00033 -0.00142
Si2 0.00058 0.00175 0.00009
Si3 0.00000 -0.00019 0.00135
Si4 -0.00063 -0.00097 -0.00106
Si5 -0.00028 -0.00055 -0.00100
Si6 0.00014 -0.00080 -0.00008
Si7 -0.00013 0.00026 0.00072
Si8 0.00074 0.02396 0.03462
Fe1 -0.00038 -0.00064 -0.00101
Fe2 0.00024 -0.00147 0.00314
Fe3 -0.00022 0.00119 -0.00310
Fe4 -0.00005 -0.00094 -0.00065
Fe5 0.00106 0.03282 -0.01404
Fe6 0.00005 0.00018 -0.00151
Se1 0.00008 0.00122 -0.00141
Se2 0.00029 0.00146 0.00253
Se3 -0.00034 0.00222 -0.00118
Se4 -0.00036 0.00094 0.00091
Se5 -0.00011 -0.00115 -0.00015
Se6 -0.00004 -0.00146 -0.00060
Se7 0.00030 0.00084 0.00061
Se8 -0.00051 0.00639 0.00352
Se9 0.00005 -0.00083 -0.00091
Se10 -0.00032 -0.00164 0.00276
Se11 -0.00134 0.01076 -0.00488
Se12 -0.00035 -0.00089 0.00066
Se13 -0.00019 -0.00034 0.00334
Se14 0.00042 0.00159 -0.00159
Se15 0.00077 0.00053 0.00059
Se16 0.00035 -0.00329 -0.00031
Se17 0.00036 -0.08757 -0.02865
Se18 -0.00001 -0.00100 -0.00142
Se19 -0.00019 0.00037 0.00233
Se20 -0.00010 0.00572 -0.00417
Se21 0.00036 0.00009 -0.00070
Se22 0.00012 0.00067 0.00248
Se23 -0.00033 0.01231 0.00722
Se24 0.00004 -0.00149 0.00097

Se17 moved by -0.00011 -0.01500 0.00008
F1 0.00002 0.00105 -0.00054
F2 0.00006 -0.00099 0.00150
Si1 -0.00013 -0.00016 -0.00066
Si2 0.00056 0.00067 -0.00031
Si3 0.00001 0.00048 0.00196
Si4 0.00076 -0.00307 -0.00120
Si5 -0.00028 -0.00016 -0.00039
Si6 0.00019 0.00061 0.00224
Si7 -0.00013 0.00075 0.00188
Si8 -0.00048 -0.02120 -0.03146
Fe1 -0.00031 -0.00020 -0.00014
Fe2 -0.00043 0.00017 -0.00491
Fe3 -0.00047 -0.00111 0.00428
Fe4 0.00003 -0.00060 0.00042
Fe5 -0.00105 -0.03476 0.01461
Fe6 -0.00003 -0.00003 -0.00009
Se1 0.00008 0.00107 -0.00180
Se2 0.00006 0.00144 0.00029
Se3 0.00055 -0.00094 0.00082
Se4 -0.00040 0.00094 0.00080
Se5 -0.00027 0.00355 0.00227
Se6 -0.00032 -0.00149 -0.00245
Se7 0.00027 0.00032 0.00045
Se8 0.00016 -0.00339 -0.00576
Se9 0.00005 -0.00092 -0.00124
Se10 0.00101 0.00114 -0.00300
Se11 -0.00020 -0.00874 0.00053
Se12 -0.00035 -0.00113 0.00029
Se13 -0.00019 -0.00064 0.00246
Se14 0.00041 0.00131 -0.00232
Se15 0.00061 0.00034 0.00025
Se16 -0.00025 0.00386 -0.00174
Se17 0.00123 0.08393 0.02787
Se18 0.00003 -0.00040 -0.00033
Se19 -0.00018 0.00028 0.00145
Se20 -0.00021 -0.00368 0.00280
Se21 0.00036 0.00005 -0.00093
Se22 -0.00060 -0.00253 -0.00015
Se23 -0.00023 -0.01425 -0.00836
Se24 0.00004 -0.00158 0.00058

Se17 moved by 0.00006 0.00337 0.01462
F1 0.00003 0.00136 0.00014
F2 0.00006 -0.00120 0.00203
Si1 -0.00013 0.00032 -0.00154
Si2 0.00058 0.00160 -0.00016
Si3 0.00001 -0.00048 0.00038
Si4 -0.00003 -0.00329 0.00204
Si5 -0.00028 -0.00042 -0.00092
Si6 0.00016 -0.00060 -0.00012
Si7 -0.00013 0.00021 -0.00136
Si8 0.00014 0.03662 0.13248
Fe1 -0.00026 -0.00060 -0.00098
Fe2 0.00041 -0.00187 0.00132
Fe3 -0.00045 -0.00083 0.00170
Fe4 -0.00003 -0.00092 -0.00051
Fe5 -0.00055 -0.00508 0.01290
Fe6 0.00005 0.00087 -0.00339
Se1 0.00008 0.00082 -0.00102
Se2 0.00020 0.00117 0.00261
Se3 -0.00007 0.00102 -0.00082
Se4 -0.00037 0.00102 0.00098
Se5 -0.00033 0.00023 0.00007
Se6 -0.00012 -0.00128 -0.00084
Se7 0.00028 0.00055 0.00097
Se8 -0.00044 0.00789 0.00452
Se9 0.00005 -0.00094 -0.00060
Se10 0.00071 -0.00114 -0.00003
Se11 -0.00051 -0.00470 -0.00139
Se12 -0.00035 -0.00050 0.00090
Se13 -0.00019 -0.00035 0.00340
Se14 0.00040 0.00148 -0.00137
Se15 0.00046 0.00136 0.00059
Se16 0.00024 0.00858 0.01959
Se17 0.00122 -0.05232 -0.17674
Se18 0.00000 -0.00104 -0.00114
Se19 -0.00021 0.00023 0.00325
Se20 -0.00053 0.00304 -0.00177
Se21 0.00036 0.00008 -0.00067
Se22 -0.00008 0.00024 0.00359
Se23 -0.00041 0.01034 0.00084
Se24 0.00003 -0.00146 0.00102

Se17 moved by -0.00006 -0.00337 -0.01462
F1 0.00002 0.00120 -0.00064
F2 0.00006 -0.00101 0.00138
Si1 -0.00014 -0.00077 -0.00051
Si2 0.00056 0.00076 -0.00010
Si3 0.00000 0.00073 0.00282
Si4 0.00007 0.00006 -0.00391
Si5 -0.00029 -0.00026 -0.00043
Si6 0.00016 0.00043 0.00232
Si7 -0.00013 0.00073 0.00377
Si8 0.00020 -0.03088 -0.12205
Fe1 -0.00044 -0.00021 -0.00011
Fe2 -0.00063 0.00053 -0.00316
Fe3 -0.00026 0.00098 -0.00027
Fe4 0.00000 -0.00059 0.00035
Fe5 0.00067 0.00510 -0.01355
Fe6 -0.00004 -0.00071 0.00208
Se1 0.00009 0.00145 -0.00212
Se2 0.00017 0.00171 0.00008
Se3 0.00022 0.00006 0.00040
Se4 -0.00039 0.00086 0.00073
Se5 -0.00001 0.00189 0.00181
Se6 -0.00025 -0.00170 -0.00221
Se7 0.00029 0.00061 0.00013
Se8 0.00009 -0.00494 -0.00681
Se9 0.00005 -0.00081 -0.00155
Se10 0.00004 0.00071 -0.00037
Se11 -0.00100 0.00633 -0.00293
Se12 -0.00035 -0.00149 0.00005
Se13 -0.00019 -0.00063 0.00238
Se14 0.00042 0.00140 -0.00251
Se15 0.00095 -0.00056 0.00013
Se16 -0.00011 -0.00765 -0.02083
Se17 0.00026 0.04321 0.16919
Se18 0.00002 -0.00032 -0.00054
Se19 -0.00016 0.00045 0.00056
Se20 0.00017 -0.00103 0.00035
Se21 0.00036 0.00005 -0.00096
Se22 -0.00041 -0.00213 -0.00146
Se23 -0.00015 -0.01197 -0.00207
Se24 0.00005 -0.00158 0.00054

Se18 moved by 0.01500 0.00005 0.00004
F1 -0.00028 0.00146 -0.00029
F2 -0.00528 -0.00102 0.00172
Si1 -0.00020 -0.00023 -0.00100
Si2 0.01630 0.00142 0.00044
Si3 0.00000 0.00014 0.00164
Si4 0.00010 -0.00195 -0.00112
Si5 -0.00027 -0.00034 -0.00067
Si6 0.00014 -0.00005 0.00101
Si7 -0.00013 0.00050 0.00128
Si8 0.00014 0.00129 0.00115
Fe1 -0.00036 -0.00044 -0.00069
Fe2 -0.00010 -0.00067 -0.00089
Fe3 -0.00032 0.00003 0.00072
Fe4 0.02727 -0.00144 0.00068
Fe5 0.00008 -0.00002 -0.00016
Fe6 -0.00060 0.00002 -0.00085
Se1 0.00010 0.00113 -0.00160
Se2 0.00101 0.00146 0.00147
Se3 0.00012 0.00064 -0.00018
Se4 0.00569 0.00084 0.00079
Se5 -0.00020 0.00119 0.00105
Se6 -0.00009 -0.00148 -0.00148
Se7 0.00028 0.00058 0.00053
Se8 -0.00024 0.00162 -0.00114
Se9 0.00026 -0.00087 -0.00105
Se10 0.00060 -0.00024 -0.00010
Se11 -0.00075 0.00101 -0.00220
Se12 -0.00036 -0.00100 0.00047
Se13 -0.00024 -0.00051 0.00291
Se14 0.00042 0.00144 -0.00195
Se15 0.00058 0.00055 0.00044
Se16 0.00006 0.00036 -0.00095
Se17 0.00067 -0.00264 0.00048
Se18 -0.04388 -0.00052 -0.00225
Se19 -0.00018 0.00033 0.00190
Se20 -0.00019 0.00102 -0.00072
Se21 0.00033 0.00006 -0.00083
Se22 -0.00028 -0.00107 0.00135
Se23 -0.00029 -0.00107 -0.00068
Se24 0.00006 -0.00153 0.00077

Se18 moved by -0.01500 -0.00005 -0.00004
F1 0.00032 0.00112 -0.00019
F2 0.00541 -0.00111 0.00178
Si1 -0.00006 -0.00024 -0.00105
Si2 -0.01516 0.00165 0.00007
Si3 0.00001 0.00014 0.00164
Si4 0.00000 -0.00196 -0.00109
Si5 -0.00029 -0.00035 -0.00069
Si6 0.00018 -0.00019 0.00113
Si7 -0.00014 0.00050 0.00128
Si8 0.00016 0.00127 0.00110
Fe1 -0.00034 -0.00042 -0.00049
Fe2 -0.00010 -0.00066 -0.00089
Fe3 -0.00035 0.00000 0.00057
Fe4 -0.02730 -0.00167 0.00071
Fe5 0.00002 0.00002 -0.00015
Fe6 0.00062 0.00003 -0.00083
Se1 0.00007 0.00114 -0.00159
Se2 -0.00065 0.00152 0.00138
Se3 0.00007 0.00062 -0.00018
Se4 -0.00645 0.00091 0.00086
Se5 -0.00016 0.00117 0.00104
Se6 -0.00028 -0.00147 -0.00154
Se7 0.00029 0.00058 0.00054
Se8 -0.00013 0.00150 -0.00113
Se9 -0.00016 -0.00089 -0.00110
Se10 0.00012 -0.00031 -0.00011
Se11 -0.00076 0.00096 -0.00219
Se12 -0.00035 -0.00101 0.00048
Se13 -0.00015 -0.00046 0.00289
Se14 0.00041 0.00145 -0.00195
Se15 0.00084 0.00036 0.00042
Se16 0.00006 0.00036 -0.00095
Se17 0.00079 -0.00260 0.00049
Se18 0.04390 -0.00003 -0.00185
Se19 -0.00019 0.00033 0.00190
Se20 -0.00015 0.00103 -0.00073
Se21 0.00039 0.00006 -0.00080
Se22 -0.00022 -0.00077 0.00112
Se23 -0.00028 -0.00105 -0.00066
Se24 0.00002 -0.00153 0.00078

Se18 moved by 0.00011 0.01500 -0.00008
F1 0.00021 0.00302 -0.00101
F2 0.00005 -0.00655 -0.00044
Si1 -0.00013 -0.00157 -0.00311
Si2 0.00003 0.11157 0.07339
Si3 0.00000 0.00038 0.00173
Si4 0.00018 -0.00281 -0.00176
Si5 -0.00028 -0.00046 -0.00131
Si6 0.00019 0.00116 0.00184
Si7 -0.00013 0.00051 0.00146
Si8 0.00013 0.00231 0.00164
Fe1 -0.00025 -0.00043 0.00005
Fe2 -0.00010 -0.00071 -0.00070
Fe3 -0.00039 0.00014 0.00097
Fe4 0.00032 0.03867 -0.02602
Fe5 0.00013 0.00034 0.00037
Fe6 0.00007 0.00365 0.00163
Se1 0.00009 0.00186 -0.00120
Se2 0.00017 0.00897 -0.00943
Se3 0.00015 0.00081 -0.00008
Se4 -0.00043 0.00994 0.01241
Se5 -0.00019 0.00183 0.00135
Se6 -0.00019 -0.00088 -0.00309
Se7 0.00029 0.00054 0.00053
Se8 -0.00028 0.00137 -0.00189
Se9 0.00005 -0.00033 -0.00082
Se10 0.00030 -0.00064 -0.00038
Se11 -0.00071 0.00142 -0.00232
Se12 -0.00036 -0.00127 0.00074
Se13 -0.00021 -0.00031 0.00255
Se14 0.00042 0.00168 -0.00193
Se15 0.00057 0.00065 0.00176
Se16 0.00005 0.00009 -0.00104
Se17 0.00057 -0.00294 0.00017
Se18 0.00011 -0.16687 -0.05362
Se19 -0.00019 0.00037 0.00201
Se20 -0.00015 0.00068 -0.00074
Se21 0.00035 -0.00005 -0.00052
Se22 -0.00017 -0.00312 0.00572
Se23 -0.00030 -0.00161 -0.00074
Se24 0.00003 -0.00142 0.00180

Se18 moved by -0.00011 -0.01500 0.00008
F1 -0.00015 -0.00040 0.00052
F2 0.00007 0.00438 0.00391
Si1 -0.00014 0.00108 0.00100
Si2 0.00114 -0.11267 -0.07839
Si3 0.00000 -0.00009 0.00156
Si4 -0.00007 -0.00119 -0.00051
Si5 -0.00028 -0.00025 -0.00011
Si6 0.00014 -0.00129 0.00025
Si7 -0.00013 0.00050 0.00112
Si8 0.00018 0.00034 0.00067
Fe1 -0.00044 -0.00040 -0.00123
Fe2 -0.00010 -0.00062 -0.00106
Fe3 -0.00030 -0.00009 0.00036
Fe4 -0.00038 -0.04041 0.02686
Fe5 -0.00003 -0.00032 -0.00064
Fe6 -0.00005 -0.00356 -0.00315
Se1 0.00008 0.00043 -0.00199
Se2 0.00020 -0.00618 0.01235
Se3 0.00003 0.00046 -0.00028
Se4 -0.00034 -0.00832 -0.01095
Se5 -0.00016 0.00058 0.00077
Se6 -0.00018 -0.00207 0.00006
Se7 0.00028 0.00062 0.00053
Se8 -0.00009 0.00171 -0.00038
Se9 0.00005 -0.00142 -0.00132
Se10 0.00043 0.00009 0.00014
Se11 -0.00080 0.00059 -0.00209
Se12 -0.00035 -0.00075 0.00023
Se13 -0.00018 -0.00067 0.00327
Se14 0.00041 0.00122 -0.00197
Se15 0.00081 0.00025 -0.00091
Se16 0.00007 0.00060 -0.00088
Se17 0.00090 -0.00234 0.00077
Se18 -0.00008 0.16937 0.05579
Se19 -0.00018 0.00029 0.00178
Se20 -0.00020 0.00134 -0.00072
Se21 0.00037 0.00018 -0.00110
Se22 -0.00031 0.00119 -0.00342
Se23 -0.00027 -0.00056 -0.00060
Se24 0.00005 -0.00166 -0.00024

Se18 moved by 0.00006 0.00337 0.01462
F1 0.00000 0.00044 -0.00049
F2 0.00003 0.00746 0.02326
Si1 -0.00011 -0.00243 -0.00505
Si2 0.00012 0.08589 0.08288
Si3 0.00001 0.00091 0.00164
Si4 0.00011 -0.00323 -0.00222
Si5 -0.00028 -0.00144 -0.00440
Si6 0.00018 0.00081 0.00246
Si7 -0.00012 0.00064 0.00150
Si8 0.00018 0.00302 0.00172
Fe1 -0.00026 -0.00048 0.00073
Fe2 -0.00011 -0.00068 -0.00055
Fe3 -0.00039 0.00017 0.00153
Fe4 0.00025 -0.01344 0.02830
Fe5 0.00008 0.00044 0.00053
Fe6 0.00000 0.00256 0.00239
Se1 0.00009 0.00258 -0.00080
Se2 0.00009 -0.00482 0.00098
Se3 0.00011 0.00083 0.00002
Se4 -0.00039 0.01206 0.00410
Se5 -0.00013 0.00229 0.00157
Se6 -0.00017 -0.00024 -0.00373
Se7 0.00029 0.00047 0.00076
Se8 -0.00028 0.00090 -0.00180
Se9 0.00002 -0.00037 -0.00034
Se10 0.00047 -0.00029 -0.00076
Se11 -0.00076 0.00148 -0.00235
Se12 -0.00037 -0.00162 0.00178
Se13 -0.00020 -0.00025 0.00230
Se14 0.00041 0.00215 -0.00169
Se15 0.00034 0.00110 0.00144
Se16 0.00005 -0.00010 -0.00109
Se17 0.00072 -0.00323 0.00023
Se18 0.00024 -0.08900 -0.14726
Se19 -0.00018 0.00037 0.00214
Se20 -0.00024 0.00063 -0.00100
Se21 0.00035 0.00057 0.00029
Se22 0.00016 -0.00267 0.00917
Se23 -0.00031 -0.00198 -0.00073
Se24 0.00001 -0.00149 0.00253

Se18 moved by -0.00006 -0.00337 -0.01462
F1 0.00005 0.00212 0.00004
F2 0.00010 -0.00996 -0.02060
Si1 -0.00015 0.00195 0.00297
Si2 0.00105 -0.08956 -0.08786
Si3 0.00000 -0.00061 0.00165
Si4 -0.00002 -0.00074 -0.00003
Si5 -0.00028 0.00073 0.00301
Si6 0.00014 -0.00102 -0.00037
Si7 -0.00014 0.00037 0.00107
Si8 0.00013 -0.00039 0.00057
Fe1 -0.00042 -0.00037 -0.00192
Fe2 -0.00009 -0.00064 -0.00120
Fe3 -0.00030 -0.00013 -0.00020
Fe4 -0.00026 0.01141 -0.02836
Fe5 0.00001 -0.00044 -0.00082
Fe6 0.00002 -0.00246 -0.00380
Se1 0.00008 -0.00030 -0.00240
Se2 0.00028 0.00762 0.00173
Se3 0.00007 0.00044 -0.00039
Se4 -0.00038 -0.01049 -0.00234
Se5 -0.00022 0.00010 0.00053
Se6 -0.00020 -0.00270 0.00072
Se7 0.00028 0.00068 0.00030
Se8 -0.00009 0.00216 -0.00039
Se9 0.00007 -0.00137 -0.00179
Se10 0.00025 -0.00027 0.00053
Se11 -0.00075 0.00052 -0.00205
Se12 -0.00034 -0.00039 -0.00082
Se13 -0.00018 -0.00072 0.00352
Se14 0.00042 0.00075 -0.00221
Se15 0.00100 -0.00014 -0.00057
Se16 0.00008 0.00080 -0.00083
Se17 0.00076 -0.00204 0.00072
Se18 -0.00028 0.09480 0.15061
Se19 -0.00018 0.00028 0.00166
Se20 -0.00011 0.00139 -0.00046
Se21 0.00037 -0.00044 -0.00191
Se22 -0.00060 0.00081 -0.00673
Se23 -0.00025 -0.00017 -0.00061
Se24 0.00007 -0.00158 -0.00098

Se19 moved by 0.01500 0.00005 0.00004
F1 0.00001 0.00129 -0.00024
F2 0.00005 -0.00111 0.00170
Si1 0.00154 -0.00019 -0.00103
Si2 0.00057 0.00122 -0.00010
Si3 0.00046 0.00012 0.00168
Si4 -0.00014 -0.00205 -0.00101
Si5 0.00011 -0.00038 -0.00069
Si6 0.00023 -0.00011 0.00106
Si7 0.12382 0.00252 0.00455
Si8 -0.00038 0.00140 0.00103
Fe1 -0.00034 -0.00043 -0.00060
Fe2 -0.00014 -0.00065 -0.00084
Fe3 -0.00035 0.00002 0.00067
Fe4 -0.00001 -0.00077 -0.00010
Fe5 0.00009 0.00005 -0.00011
Fe6 0.00001 0.00003 -0.00076
Se1 0.00337 0.00116 -0.00168
Se2 0.00019 0.00144 0.00141
Se3 0.00047 0.00052 -0.00031
Se4 -0.00034 0.00094 0.00086
Se5 -0.00010 0.00121 0.00103
Se6 -0.00022 -0.00148 -0.00150
Se7 0.00049 0.00056 0.00054
Se8 -0.00022 0.00154 -0.00112
Se9 0.00229 -0.00088 -0.00110
Se10 0.00037 -0.00027 -0.00011
Se11 -0.00224 0.00109 -0.00165
Se12 -0.00017 -0.00102 0.00049
Se13 -0.00035 -0.00049 0.00291
Se14 0.00027 0.00143 -0.00194
Se15 0.00070 0.00045 0.00041
Se16 0.00203 0.00066 -0.00134
Se17 0.00106 -0.00264 0.00045
Se18 0.00002 -0.00071 -0.00088
Se19 -0.13580 -0.00217 -0.00138
Se20 -0.00021 0.00102 -0.00073
Se21 0.00057 0.00008 -0.00081
Se22 -0.00023 -0.00092 0.00116
Se23 0.00005 -0.00099 -0.00069
Se24 0.00246 -0.00150 0.00074

Se19 moved by -0.01500 -0.00005 -0.00004
F1 0.00004 0.00127 -0.00024
F2 0.00007 -0.00111 0.00171
Si1 -0.00180 -0.00025 -0.00100
Si2 0.00057 0.00121 -0.00011
Si3 -0.00045 0.00016 0.00162
Si4 0.00025 -0.00191 -0.00121
Si5 -0.00067 -0.00034 -0.00071
Si6 0.00010 -0.00009 0.00107
Si7 -0.12412 0.00207 0.00435
Si8 0.00069 0.00122 0.00124
Fe1 -0.00035 -0.00043 -0.00058
Fe2 -0.00006 -0.00067 -0.00092
Fe3 -0.00034 0.00001 0.00064
Fe4 -0.00001 -0.00078 -0.00011
Fe5 0.00000 -0.00004 -0.00016
Fe6 0.00001 0.00004 -0.00079
Se1 -0.00320 0.00115 -0.00156
Se2 0.00018 0.00145 0.00142
Se3 -0.00029 0.00073 -0.00008
Se4 -0.00043 0.00094 0.00085
Se5 -0.00026 0.00117 0.00107
Se6 -0.00015 -0.00147 -0.00152
Se7 0.00008 0.00060 0.00052
Se8 -0.00014 0.00156 -0.00116
Se9 -0.00219 -0.00090 -0.00107
Se10 0.00035 -0.00027 -0.00011
Se11 0.00074 0.00093 -0.00270
Se12 -0.00054 -0.00100 0.00047
Se13 -0.00004 -0.00049 0.00291
Se14 0.00056 0.00145 -0.00195
Se15 0.00069 0.00044 0.00043
Se16 -0.00192 0.00008 -0.00063
Se17 0.00040 -0.00263 0.00050
Se18 0.00001 -0.00070 -0.00088
Se19 0.13548 -0.00079 -0.00117
Se20 -0.00015 0.00101 -0.00072
Se21 0.00015 0.00006 -0.00081
Se22 -0.00026 -0.00095 0.00121
Se23 -0.00062 -0.00114 -0.00066
Se24 -0.00238 -0.00159 0.00082

Se19 moved by 0.00011 0.01500 -0.00008
F1 0.00003 0.00132 -0.00025
F2 0.00006 -0.00107 0.00171
Si1 -0.00014 0.00952 -0.00718
Si2 0.00057 0.00102 -0.00012
Si3 -0.00001 -0.00164 0.00071
Si4 0.00006 -0.00309 -0.00006
Si5 -0.00026 -0.00099 0.00013
Si6 0.00016 -0.00019 0.00106
Si7 0.00083 0.05882 0.06567
Si8 0.00012 0.00186 0.00031
Fe1 -0.00035 -0.00048 -0.00057
Fe2 -0.00010 -0.00051 -0.00075
Fe3 -0.00034 -0.00002 0.00063
Fe4 -0.00001 -0.00082 -0.00026
Fe5 0.00007 0.00018 -0.00035
Fe6 0.00000 0.00004 -0.00086
Se1 0.00011 -0.00642 -0.00592
Se2 0.00018 0.00145 0.00153
Se3 0.00002 0.00083 -0.00079
Se4 -0.00038 0.00108 0.00090
Se5 -0.00019 0.00159 0.00102
Se6 -0.00018 -0.00147 -0.00167
Se7 0.00029 0.00115 0.00081
Se8 -0.00018 0.00147 -0.00106
Se9 0.00005 -0.00307 0.00086
Se10 0.00036 -0.00032 -0.00010
Se11 -0.00073 0.00123 -0.00079
Se12 -0.00038 0.00125 -0.00109
Se13 -0.00020 -0.00034 0.00292
Se14 0.00039 0.00312 -0.00246
Se15 0.00069 0.00046 0.00046
Se16 0.00042 0.00253 -0.00181
Se17 0.00078 -0.00259 0.00035
Se18 0.00001 -0.00066 -0.00084
Se19 -0.00154 -0.07160 -0.06890
Se20 -0.00018 0.00111 -0.00082
Se21 0.00036 0.00049 -0.00088
Se22 -0.00022 -0.00089 0.00124
Se23 -0.00024 -0.00162 -0.00044
Se24 0.00005 0.00728 0.01763

Se19 moved by -0.00011 -0.01500 0.00008
F1 0.00003 0.00124 -0.00023
F2 0.00006 -0.00115 0.00170
Si1 -0.00013 -0.00994 0.00510
Si2 0.00057 0.00141 -0.00009
Si3 0.00001 0.00195 0.00261
Si4 0.00004 -0.00084 -0.00221
Si5 -0.00030 0.00027 -0.00156
Si6 0.00016 -0.00001 0.00108
Si7 -0.00101 -0.05921 -0.06280
Si8 0.00019 0.00077 0.00194
Fe1 -0.00035 -0.00038 -0.00061
Fe2 -0.00010 -0.00082 -0.00103
Fe3 -0.00034 0.00005 0.00068
Fe4 -0.00001 -0.00073 0.00005
Fe5 0.00003 -0.00020 0.00006
Fe6 0.00002 0.00003 -0.00069
Se1 0.00006 0.00869 0.00259
Se2 0.00018 0.00144 0.00130
Se3 0.00017 0.00042 0.00044
Se4 -0.00039 0.00081 0.00080
Se5 -0.00016 0.00080 0.00109
Se6 -0.00019 -0.00147 -0.00137
Se7 0.00029 0.00000 0.00025
Se8 -0.00019 0.00164 -0.00122
Se9 0.00005 0.00130 -0.00300
Se10 0.00036 -0.00022 -0.00014
Se11 -0.00078 0.00079 -0.00364
Se12 -0.00033 -0.00333 0.00211
Se13 -0.00019 -0.00063 0.00288
Se14 0.00044 -0.00025 -0.00144
Se15 0.00071 0.00043 0.00038
Se16 -0.00029 -0.00179 -0.00013
Se17 0.00068 -0.00268 0.00063
Se18 0.00001 -0.00074 -0.00091
Se19 0.00109 0.07336 0.07230
Se20 -0.00018 0.00092 -0.00063
Se21 0.00036 -0.00035 -0.00074
Se22 -0.00027 -0.00098 0.00113
Se23 -0.00033 -0.00055 -0.00088
Se24 0.00003 -0.01005 -0.01583

Se19 moved by 0.00006 0.00337 0.01462
F1 0.00003 0.00104 0.00007
F2 0.00006 -0.00103 0.00194
Si1 -0.00012 -0.00354 -0.00009
Si2 0.00057 0.00087 -0.00055
Si3 0.00000 -0.00099 0.00177
Si4 0.00006 -0.00154 -0.00194
Si5 -0.00027 -0.00057 0.00086
Si6 0.00016 -0.00002 0.00016
Si7 -0.00005 0.07804 0.14870
Si8 0.00024 0.00274 -0.00009
Fe1 -0.00033 -0.00027 -0.00081
Fe2 -0.00012 -0.00078 -0.00146
Fe3 -0.00035 0.00005 0.00066
Fe4 -0.00001 -0.00080 -0.00034
Fe5 0.00004 -0.00066 -0.00026
Fe6 0.00001 0.00000 -0.00074
Se1 -0.00001 0.00587 0.01079
Se2 0.00018 0.00142 0.00143
Se3 0.00001 0.00035 0.00047
Se4 -0.00038 0.00110 0.00100
Se5 -0.00017 0.00165 0.00196
Se6 -0.00020 -0.00154 -0.00079
Se7 0.00029 0.00095 0.00042
Se8 -0.00017 0.00158 -0.00117
Se9 0.00005 0.00033 -0.00086
Se10 0.00037 -0.00035 0.00000
Se11 -0.00044 0.00212 0.00452
Se12 -0.00033 -0.00195 0.00059
Se13 -0.00019 -0.00063 0.00337
Se14 0.00041 0.00268 -0.00265
Se15 0.00072 0.00053 0.00043
Se16 -0.00014 -0.00001 -0.00010
Se17 0.00075 -0.00220 0.00168
Se18 0.00001 -0.00058 -0.00066
Se19 -0.00026 -0.08685 -0.17149
Se20 -0.00020 0.00121 -0.00088
Se21 0.00036 0.00011 -0.00136
Se22 -0.00027 -0.00075 0.00113
Se23 -0.00031 -0.00291 0.00000
Se24 -0.00001 0.00533 0.00428

Se19 moved by -0.00006 -0.00337 -0.01462
F1 0.00002 0.00152 -0.00053
F2 0.00007 -0.00119 0.00147
Si1 -0.00015 0.00297 -0.00202
Si2 0.00057 0.00156 0.00034
Si3 0.00000 0.00127 0.00151
Si4 0.00004 -0.00249 -0.00028
Si5 -0.00029 -0.00014 -0.00224
Si6 0.00017 -0.00019 0.00196
Si7 -0.00016 -0.07472 -0.14363
Si8 0.00007 -0.00012 0.00239
Fe1 -0.00037 -0.00058 -0.00037
Fe2 -0.00008 -0.00053 -0.00029
Fe3 -0.00034 -0.00002 0.00065
Fe4 -0.00001 -0.00075 0.00013
Fe5 0.00005 0.00070 -0.00003
Fe6 0.00001 0.00007 -0.00082
Se1 0.00018 -0.00360 -0.01353
Se2 0.00018 0.00147 0.00140
Se3 0.00018 0.00092 -0.00086
Se4 -0.00038 0.00078 0.00071
Se5 -0.00018 0.00073 0.00012
Se6 -0.00017 -0.00141 -0.00223
Se7 0.00028 0.00021 0.00065
Se8 -0.00020 0.00151 -0.00109
Se9 0.00005 -0.00207 -0.00130
Se10 0.00035 -0.00019 -0.00023
Se11 -0.00108 -0.00016 -0.00910
Se12 -0.00038 -0.00004 0.00035
Se13 -0.00020 -0.00034 0.00243
Se14 0.00042 0.00023 -0.00126
Se15 0.00068 0.00036 0.00041
Se16 0.00026 0.00068 -0.00181
Se17 0.00071 -0.00308 -0.00074
Se18 0.00001 -0.00083 -0.00110
Se19 -0.00017 0.08518 0.17261
Se20 -0.00015 0.00082 -0.00057
Se21 0.00036 0.00002 -0.00027
Se22 -0.00023 -0.00112 0.00125
Se23 -0.00025 0.00079 -0.00135
Se24 0.00010 -0.00824 -0.00275

Se20 moved by 0.01500 0.00005 0.00004
F1 0.00002 0.00130 -0.00022
F2 0.00006 -0.00112 0.00169
Si1 -0.00014 -0.00026 -0.00106
Si2 0.00057 0.00126 -0.00006
Si3 0.00002 0.00016 0.00167
Si4 0.00146 -0.00162 -0.00127
Si5 -0.00028 -0.00035 -0.00071
Si6 0.00020 -0.00012 0.00095
Si7 -0.00013 0.00050 0.00132
Si8 0.00006 0.00190 0.00199
Fe1 -0.00053 0.00010 0.00077
Fe2 0.00376 -0.00023 -0.00094
Fe3 0.06995 0.00159 -0.00186
Fe4 -0.00011 -0.00079 -0.00026
Fe5 0.00113 -0.00104 0.00020
Fe6 0.00017 -0.00004 -0.00102
Se1 0.00008 0.00116 -0.00160
Se2 0.00046 0.00158 0.00149
Se3 0.00068 0.00053 -0.00013
Se4 -0.00035 0.00093 0.00086
Se5 0.00097 0.00120 0.00094
Se6 -0.00012 -0.00151 -0.00166
Se7 0.00025 0.00058 0.00054
Se8 -0.00044 0.00160 -0.00104
Se9 0.00005 -0.00087 -0.00107
Se10 0.00588 -0.00062 -0.00030
Se11 -0.00104 0.00138 -0.00227
Se12 -0.00036 -0.00102 0.00048
Se13 -0.00017 -0.00049 0.00293
Se14 0.00041 0.00145 -0.00196
Se15 0.00142 0.00049 0.00039
Se16 -0.00040 0.00019 -0.00117
Se17 -0.00059 -0.00250 0.00008
Se18 -0.00001 -0.00068 -0.00095
Se19 -0.00021 0.00033 0.00186
Se20 -0.08450 -0.00160 0.00034
Se21 0.00036 0.00006 -0.00081
Se22 -0.00037 -0.00064 0.00168
Se23 0.00175 -0.00123 -0.00065
Se24 0.00004 -0.00153 0.00078

Se20 moved by -0.01500 -0.00005 -0.00004
F1 0.00004 0.00126 -0.00026
F2 0.00006 -0.00110 0.00172
Si1 -0.00013 -0.00022 -0.00103
Si2 0.00057 0.00117 -0.00015
Si3 -0.00001 0.00013 0.00162
Si4 -0.00138 -0.00232 -0.00102
Si5 -0.00028 -0.00035 -0.00069
Si6 0.00013 -0.00009 0.00117
Si7 -0.00014 0.00051 0.00126
Si8 0.00026 0.00078 0.00036
Fe1 -0.00017 -0.00090 -0.00192
Fe2 -0.00397 -0.00113 -0.00087
Fe3 -0.07066 0.00062 -0.00031
Fe4 0.00008 -0.00075 0.00005
Fe5 -0.00106 0.00092 -0.00047
Fe6 -0.00015 0.00010 -0.00054
Se1 0.00009 0.00113 -0.00160
Se2 -0.00010 0.00131 0.00133
Se3 -0.00051 0.00074 -0.00022
Se4 -0.00041 0.00095 0.00085
Se5 -0.00133 0.00113 0.00117
Se6 -0.00024 -0.00146 -0.00135
Se7 0.00032 0.00058 0.00053
Se8 0.00008 0.00151 -0.00120
Se9 0.00005 -0.00088 -0.00107
Se10 -0.00512 0.00007 0.00007
Se11 -0.00048 0.00068 -0.00212
Se12 -0.00035 -0.00099 0.00048
Se13 -0.00021 -0.00049 0.00288
Se14 0.00042 0.00145 -0.00194
Se15 -0.00001 0.00040 0.00041
Se16 0.00053 0.00049 -0.00078
Se17 0.00212 -0.00264 0.00081
Se18 0.00003 -0.00072 -0.00080
Se19 -0.00015 0.00033 0.00192
Se20 0.08412 0.00137 0.00176
Se21 0.00036 0.00007 -0.00081
Se22 -0.00013 -0.00117 0.00067
Se23 -0.00232 -0.00094 -0.00070
Se24 0.00004 -0.00154 0.00078

Se20 moved by 0.00011 0.01500 -0.00008
F1 0.00003 0.00129 -0.00001
F2 0.00006 -0.00113 0.00179
Si1 -0.00013 -0.00022 -0.00124
Si2 0.00057 0.00143 -0.00002
Si3 0.00001 0.00009 0.00132
Si4 0.00011 0.00124 -0.00073
Si5 -0.00028 -0.00036 -0.00085
Si6 0.00022 -0.00030 0.00056
Si7 -0.00013 0.00024 0.00056
Si8 0.00016 -0.00539 -0.00437
Fe1 -0.00016 -0.00101 -0.00052
Fe2 -0.00046 0.01994 0.02014
Fe3 0.00052 0.03165 -0.04248
Fe4 0.00005 -0.00046 -0.00044
Fe5 -0.00013 0.00320 -0.00060
Fe6 -0.00018 0.00033 -0.00012
Se1 0.00008 0.00115 -0.00129
Se2 0.00022 0.00072 0.00167
Se3 -0.00006 -0.00063 -0.00065
Se4 -0.00038 0.00096 0.00096
Se5 -0.00025 0.00482 0.00578
Se6 -0.00007 -0.00053 -0.00173
Se7 0.00026 0.00053 0.00070
Se8 -0.00021 0.00095 -0.00261
Se9 0.00005 -0.00086 -0.00094
Se10 0.00176 0.00904 -0.00707
Se11 -0.00075 -0.00147 -0.00180
Se12 -0.00036 -0.00095 0.00056
Se13 -0.00019 -0.00043 0.00321
Se14 0.00041 0.00145 -0.00187
Se15 0.00006 0.00110 0.00596
Se16 0.00026 0.00222 0.00058
Se17 0.00067 0.00211 0.00147
Se18 0.00001 -0.00103 -0.00118
Se19 -0.00018 0.00042 0.00208
Se20 -0.00212 -0.06899 0.02292
Se21 0.00036 0.00006 -0.00075
Se22 0.00041 -0.00162 0.00297
Se23 -0.00030 0.00188 -0.00292
Se24 0.00004 -0.00141 0.00096

Se20 moved by -0.00011 -0.01500 0.00008
F1 0.00002 0.00128 -0.00046
F2 0.00006 -0.00109 0.00162
Si1 -0.00014 -0.00026 -0.00084
Si2 0.00057 0.00099 -0.00019
Si3 -0.00001 0.00020 0.00197
Si4 0.00000 -0.00515 -0.00153
Si5 -0.00028 -0.00035 -0.00055
Si6 0.00011 0.00009 0.00156
Si7 -0.00013 0.00076 0.00201
Si8 0.00016 0.00810 0.00671
Fe1 -0.00053 0.00016 -0.00063
Fe2 0.00030 -0.02074 -0.02088
Fe3 -0.00121 -0.03211 0.04277
Fe4 -0.00007 -0.00111 0.00022
Fe5 0.00025 -0.00333 0.00033
Fe6 0.00020 -0.00025 -0.00144
Se1 0.00008 0.00114 -0.00190
Se2 0.00015 0.00219 0.00116
Se3 0.00025 0.00188 0.00029
Se4 -0.00038 0.00092 0.00074
Se5 -0.00013 -0.00236 -0.00361
Se6 -0.00029 -0.00242 -0.00128
Se7 0.00031 0.00063 0.00037
Se8 -0.00016 0.00215 0.00036
Se9 0.00005 -0.00089 -0.00121
Se10 -0.00104 -0.00935 0.00678
Se11 -0.00076 0.00347 -0.00260
Se12 -0.00035 -0.00107 0.00040
Se13 -0.00020 -0.00054 0.00260
Se14 0.00042 0.00145 -0.00203
Se15 0.00134 -0.00018 -0.00505
Se16 -0.00014 -0.00154 -0.00253
Se17 0.00073 -0.00734 -0.00055
Se18 0.00001 -0.00037 -0.00056
Se19 -0.00019 0.00023 0.00171
Se20 0.00181 0.07069 -0.02437
Se21 0.00036 0.00008 -0.00088
Se22 -0.00091 -0.00028 -0.00064
Se23 -0.00031 -0.00404 0.00150
Se24 0.00004 -0.00166 0.00060

Se20 moved by 0.00006 0.00337 0.01462
F1 0.00003 0.00136 -0.00009
F2 0.00006 -0.00113 0.00171
Si1 -0.00013 -0.00031 -0.00114
Si2 0.00055 0.00135 0.00009
Si3 0.00000 0.00022 0.00183
Si4 0.00032 -0.00366 -0.00351
Si5 -0.00028 -0.00044 -0.00081
Si6 0.00017 -0.00022 0.00060
Si7 -0.00013 0.00073 0.00178
Si8 0.00042 0.00347 0.00381
Fe1 -0.00002 0.00091 0.00090
Fe2 -0.00189 0.01859 0.02369
Fe3 0.00024 -0.03170 0.04648
Fe4 0.00005 -0.00080 -0.00060
Fe5 0.00004 -0.00108 0.00073
Fe6 -0.00006 -0.00030 -0.00186
Se1 0.00008 0.00118 -0.00178
Se2 0.00022 0.00198 0.00183
Se3 0.00034 0.00183 0.00039
Se4 -0.00040 0.00091 0.00089
Se5 -0.00090 0.00484 0.00689
Se6 -0.00016 -0.00140 -0.00161
Se7 0.00028 0.00058 0.00032
Se8 -0.00021 0.00168 -0.00082
Se9 0.00005 -0.00087 -0.00108
Se10 0.00097 -0.00177 0.00195
Se11 -0.00086 0.00384 -0.00214
Se12 -0.00035 -0.00105 0.00050
Se13 -0.00019 -0.00049 0.00299
Se14 0.00042 0.00151 -0.00191
Se15 0.00068 0.00025 0.01039
Se16 0.00010 0.00014 -0.00158
Se17 0.00120 -0.00497 0.00045
Se18 0.00002 -0.00078 -0.00122
Se19 -0.00019 0.00026 0.00180
Se20 -0.00126 0.00656 -0.09996
Se21 0.00036 0.00007 -0.00079
Se22 0.00004 -0.00015 0.00304
Se23 0.00035 0.00048 0.00709
Se24 0.00004 -0.00165 0.00074

Se20 moved by -0.00006 -0.00337 -0.01462
F1 0.00002 0.00119 -0.00038
F2 0.00006 -0.00109 0.00170
Si1 -0.00013 -0.00017 -0.00095
Si2 0.00059 0.00108 -0.00030
Si3 0.00000 0.00007 0.00145
Si4 -0.00023 -0.00021 0.00131
Si5 -0.00028 -0.00027 -0.00059
Si6 0.00015 0.00004 0.00151
Si7 -0.00013 0.00027 0.00078
Si8 -0.00005 -0.00098 -0.00162
Fe1 -0.00066 -0.00166 -0.00210
Fe2 0.00167 -0.01854 -0.02383
Fe3 -0.00093 0.03287 -0.04582
Fe4 -0.00007 -0.00076 0.00039
Fe5 0.00005 0.00109 -0.00102
Fe6 0.00009 0.00036 0.00032
Se1 0.00008 0.00111 -0.00140
Se2 0.00015 0.00093 0.00101
Se3 -0.00015 -0.00059 -0.00075
Se4 -0.00036 0.00098 0.00082
Se5 0.00042 -0.00250 -0.00473
Se6 -0.00021 -0.00156 -0.00144
Se7 0.00029 0.00058 0.00075
Se8 -0.00015 0.00142 -0.00147
Se9 0.00005 -0.00088 -0.00106
Se10 -0.00024 0.00125 -0.00220
Se11 -0.00065 -0.00191 -0.00228
Se12 -0.00035 -0.00096 0.00046
Se13 -0.00020 -0.00049 0.00282
Se14 0.00041 0.00139 -0.00199
Se15 0.00071 0.00055 -0.00973
Se16 0.00006 0.00060 -0.00032
Se17 0.00028 -0.00028 0.00057
Se18 0.00001 -0.00062 -0.00054
Se19 -0.00018 0.00040 0.00199
Se20 0.00095 -0.00709 0.09766
Se21 0.00036 0.00006 -0.00083
Se22 -0.00054 -0.00176 -0.00068
Se23 -0.00093 -0.00248 -0.00833
Se24 0.00004 -0.00142 0.00082

Se21 moved by 0.01500 0.00005 0.00004
F1 -0.00019 0.00130 -0.00022
F2 -0.00050 -0.00080 0.00153
Si1 0.00038 -0.00025 -0.00102
Si2 0.00058 0.00126 -0.00011
Si3 0.00161 0.00013 0.00161
Si4 0.00006 -0.00198 -0.00113
Si5 0.12431 -0.00207 -0.00390
Si6 -0.00038 -0.00014 0.00103
Si7 0.00024 0.00049 0.00129
Si8 0.00015 0.00131 0.00114
Fe1 -0.00037 -0.00043 -0.00058
Fe2 -0.00010 -0.00066 -0.00088
Fe3 -0.00035 0.00002 0.00065
Fe4 0.00000 -0.00077 -0.00011
Fe5 0.00005 0.00000 -0.00014
Fe6 0.00001 0.00004 -0.00077
Se1 0.00028 0.00114 -0.00159
Se2 0.00018 0.00145 0.00141
Se3 0.00007 0.00063 -0.00018
Se4 -0.00041 0.00094 0.00084
Se5 -0.00018 0.00119 0.00106
Se6 0.00007 -0.00147 -0.00150
Se7 0.00253 0.00060 0.00053
Se8 -0.00018 0.00155 -0.00113
Se9 0.00027 -0.00090 -0.00106
Se10 0.00038 -0.00027 -0.00011
Se11 -0.00076 0.00100 -0.00220
Se12 0.00229 -0.00098 0.00043
Se13 0.00273 -0.00050 0.00290
Se14 0.00248 0.00150 -0.00201
Se15 0.00070 0.00045 0.00042
Se16 0.00007 0.00035 -0.00096
Se17 0.00074 -0.00263 0.00048
Se18 -0.00001 -0.00071 -0.00088
Se19 0.00003 0.00033 0.00190
Se20 -0.00017 0.00102 -0.00073
Se21 -0.13590 0.00143 0.00269
Se22 -0.00025 -0.00093 0.00119
Se23 -0.00031 -0.00108 -0.00066
Se24 -0.00013 -0.00154 0.00078

Se21 moved by -0.01500 -0.00005 -0.00004
F1 0.00025 0.00125 -0.00026
F2 0.00063 -0.00139 0.00188
Si1 -0.00065 -0.00022 -0.00107
Si2 0.00056 0.00117 -0.00012
Si3 -0.00161 0.00012 0.00161
Si4 0.00005 -0.00198 -0.00112
Si5 -0.12483 -0.00227 -0.00378
Si6 0.00070 -0.00006 0.00107
Si7 -0.00050 0.00052 0.00127
Si8 0.00016 0.00130 0.00114
Fe1 -0.00033 -0.00042 -0.00060
Fe2 -0.00010 -0.00066 -0.00088
Fe3 -0.00033 0.00002 0.00066
Fe4 -0.00002 -0.00078 -0.00011
Fe5 0.00005 0.00000 -0.00014
Fe6 0.00001 0.00004 -0.00077
Se1 -0.00012 0.00116 -0.00160
Se2 0.00018 0.00145 0.00142
Se3 0.00012 0.00064 -0.00019
Se4 -0.00035 0.00094 0.00087
Se5 -0.00018 0.00119 0.00105
Se6 -0.00043 -0.00148 -0.00150
Se7 -0.00196 0.00058 0.00056
Se8 -0.00018 0.00155 -0.00114
Se9 -0.00017 -0.00086 -0.00108
Se10 0.00034 -0.00027 -0.00011
Se11 -0.00075 0.00099 -0.00220
Se12 -0.00299 -0.00104 0.00052
Se13 -0.00312 -0.00037 0.00298
Se14 -0.00165 0.00143 -0.00189
Se15 0.00070 0.00045 0.00042
Se16 0.00005 0.00035 -0.00096
Se17 0.00073 -0.00263 0.00048
Se18 0.00004 -0.00070 -0.00087
Se19 -0.00039 0.00032 0.00190
Se20 -0.00018 0.00102 -0.00073
Se21 0.13657 0.00216 0.00202
Se22 -0.00025 -0.00093 0.00119
Se23 -0.00026 -0.00107 -0.00068
Se24 0.00021 -0.00151 0.00077

Se21 moved by 0.00011 0.01500 -0.00008
F1 0.00001 0.00311 0.00016
F2 0.00028 0.00028 0.00123
Si1 -0.00014 -0.00208 -0.00207
Si2 0.00058 0.00252 -0.00183
Si3 0.00000 0.00892 -0.00370
Si4 0.00006 -0.00207 -0.00108
Si5 0.00049 0.05874 0.06404
Si6 0.00017 -0.00142 0.00360
Si7 -0.00011 -0.00012 0.00229
Si8 0.00015 0.00123 0.00116
Fe1 -0.00036 -0.00058 -0.00058
Fe2 -0.00011 -0.00059 -0.00088
Fe3 -0.00034 0.00000 0.00066
Fe4 -0.00001 -0.00057 -0.00054
Fe5 0.00005 0.00000 -0.00012
Fe6 0.00001 0.00016 -0.00065
Se1 0.00006 0.00369 -0.00326
Se2 0.00017 0.00129 0.00139
Se3 0.00009 0.00077 -0.00022
Se4 -0.00037 0.00085 0.00098
Se5 -0.00018 0.00118 0.00097
Se6 -0.00018 -0.00129 -0.00189
Se7 0.00029 -0.00154 0.00222
Se8 -0.00018 0.00155 -0.00117
Se9 0.00005 -0.00028 -0.00075
Se10 0.00037 -0.00025 -0.00016
Se11 -0.00075 0.00099 -0.00221
Se12 -0.00032 -0.00756 -0.00399
Se13 -0.00024 0.00160 0.00308
Se14 0.00039 0.00976 0.01365
Se15 0.00071 0.00044 0.00046
Se16 0.00006 0.00034 -0.00095
Se17 0.00073 -0.00261 0.00049
Se18 0.00001 -0.00082 -0.00035
Se19 -0.00017 0.00075 0.00184
Se20 -0.00018 0.00101 -0.00072
Se21 -0.00058 -0.07558 -0.07207
Se22 -0.00026 -0.00094 0.00130
Se23 -0.00027 -0.00105 -0.00059
Se24 0.00002 0.00016 0.00024

Se21 moved by -0.00011 -0.01500 0.00008
F1 0.00004 -0.00048 -0.00059
F2 -0.00017 -0.00255 0.00218
Si1 -0.00013 0.00158 -0.00005
Si2 0.00056 -0.00012 0.00171
Si3 0.00001 -0.00869 0.00699
Si4 0.00004 -0.00188 -0.00118
Si5 -0.00113 -0.05806 -0.06582
Si6 0.00016 0.00111 -0.00144
Si7 -0.00015 0.00114 0.00031
Si8 0.00016 0.00138 0.00112
Fe1 -0.00033 -0.00028 -0.00060
Fe2 -0.00009 -0.00074 -0.00088
Fe3 -0.00034 0.00003 0.00065
Fe4 -0.00002 -0.00098 0.00033
Fe5 0.00005 0.00000 -0.00016
Fe6 0.00001 -0.00009 -0.00090
Se1 0.00011 -0.00132 0.00000
Se2 0.00019 0.00160 0.00145
Se3 0.00010 0.00049 -0.00013
Se4 -0.00040 0.00103 0.00072
Se5 -0.00018 0.00121 0.00114
Se6 -0.00019 -0.00165 -0.00114
Se7 0.00028 0.00272 -0.00116
Se8 -0.00018 0.00155 -0.00111
Se9 0.00005 -0.00147 -0.00138
Se10 0.00036 -0.00029 -0.00006
Se11 -0.00076 0.00100 -0.00219
Se12 -0.00039 0.00557 0.00504
Se13 -0.00015 -0.00248 0.00274
Se14 0.00043 -0.00717 -0.01780
Se15 0.00069 0.00045 0.00037
Se16 0.00006 0.00036 -0.00097
Se17 0.00074 -0.00265 0.00047
Se18 0.00001 -0.00059 -0.00143
Se19 -0.00019 -0.00010 0.00194
Se20 -0.00017 0.00103 -0.00074
Se21 0.00139 0.07458 0.07090
Se22 -0.00024 -0.00093 0.00108
Se23 -0.00029 -0.00111 -0.00075
Se24 0.00006 -0.00320 0.00131

Se21 moved by 0.00006 0.00337 0.01462
F1 0.00003 0.00148 0.00155
F2 -0.00006 -0.00442 0.00482
Si1 -0.00013 -0.00124 -0.00049
Si2 0.00058 0.00248 -0.00444
Si3 0.00002 -0.00362 0.00291
Si4 0.00002 -0.00156 -0.00147
Si5 -0.00054 0.07571 0.14702
Si6 0.00016 0.00164 -0.00057
Si7 -0.00013 0.00019 0.00279
Si8 0.00016 0.00123 0.00095
Fe1 -0.00031 -0.00014 -0.00097
Fe2 -0.00010 -0.00074 -0.00104
Fe3 -0.00034 0.00006 0.00055
Fe4 0.00000 -0.00052 -0.00089
Fe5 0.00003 -0.00009 -0.00034
Fe6 0.00002 0.00026 -0.00037
Se1 0.00010 0.00014 -0.00121
Se2 0.00017 0.00124 0.00121
Se3 0.00009 0.00047 0.00004
Se4 -0.00039 0.00084 0.00153
Se5 -0.00017 0.00117 0.00134
Se6 -0.00021 -0.00179 -0.00009
Se7 0.00030 0.00199 0.00053
Se8 -0.00015 0.00155 -0.00098
Se9 0.00006 -0.00056 -0.00131
Se10 0.00036 -0.00036 0.00010
Se11 -0.00077 0.00076 -0.00210
Se12 -0.00042 0.00368 0.01399
Se13 -0.00025 0.00091 0.00520
Se14 0.00036 0.00819 0.00092
Se15 0.00076 0.00063 0.00040
Se16 0.00006 0.00034 -0.00086
Se17 0.00076 -0.00252 0.00060
Se18 0.00000 -0.00044 0.00029
Se19 -0.00018 0.00035 0.00136
Se20 -0.00017 0.00108 -0.00072
Se21 0.00085 -0.08622 -0.17064
Se22 -0.00033 -0.00073 0.00108
Se23 -0.00028 -0.00112 -0.00060
Se24 0.00004 -0.00030 -0.00007

Se21 moved by -0.00006 -0.00337 -0.01462
F1 0.00002 0.00108 -0.00193
F2 0.00018 0.00217 -0.00140
Si1 -0.00013 0.00077 -0.00158
Si2 0.00056 -0.00004 0.00419
Si3 -0.00002 0.00398 0.00041
Si4 0.00008 -0.00239 -0.00078
Si5 -0.00008 -0.07880 -0.15077
Si6 0.00016 -0.00176 0.00265
Si7 -0.00014 0.00082 -0.00024
Si8 0.00015 0.00138 0.00133
Fe1 -0.00038 -0.00070 -0.00021
Fe2 -0.00010 -0.00059 -0.00072
Fe3 -0.00034 -0.00002 0.00075
Fe4 -0.00002 -0.00102 0.00067
Fe5 0.00006 0.00010 0.00005
Fe6 0.00000 -0.00018 -0.00117
Se1 0.00007 0.00212 -0.00196
Se2 0.00019 0.00165 0.00161
Se3 0.00009 0.00080 -0.00040
Se4 -0.00037 0.00104 0.00018
Se5 -0.00018 0.00121 0.00076
Se6 -0.00016 -0.00116 -0.00289
Se7 0.00027 -0.00083 0.00054
Se8 -0.00021 0.00154 -0.00129
Se9 0.00004 -0.00119 -0.00084
Se10 0.00036 -0.00018 -0.00032
Se11 -0.00075 0.00123 -0.00230
Se12 -0.00029 -0.00567 -0.01344
Se13 -0.00013 -0.00185 0.00067
Se14 0.00047 -0.00542 -0.00479
Se15 0.00064 0.00027 0.00043
Se16 0.00007 0.00036 -0.00105
Se17 0.00071 -0.00275 0.00036
Se18 0.00003 -0.00096 -0.00202
Se19 -0.00019 0.00030 0.00244
Se20 -0.00018 0.00096 -0.00073
Se21 -0.00006 0.08869 0.17158
Se22 -0.00017 -0.00113 0.00129
Se23 -0.00028 -0.00103 -0.00073
Se24 0.00004 -0.00278 0.00164

Se22 moved by 0.01500 0.00005 0.00004
F1 0.00004 0.00117 -0.00057
F2 -0.00014 -0.00102 0.00148
Si1 -0.00013 -0.00011 -0.00070
Si2 0.00153 0.00094 -0.00024
Si3 0.00001 0.00008 0.00159
Si4 -0.00058 -0.00105 -0.00038
Si5 -0.00028 -0.00021 -0.00038
Si6 0.00011 0.00047 0.00222
Si7 -0.00014 0.00041 0.00118
Si8 0.00055 0.00047 0.00034
Fe1 0.00060 -0.00237 0.00028
Fe2 -0.00032 -0.00095 -0.00113
Fe3 -0.00067 -0.00078 -0.00111
Fe4 0.00795 0.00033 0.00097
Fe5 -0.00044 0.00044 0.00021
Fe6 0.05130 0.00550 -0.00236
Se1 0.00009 0.00106 -0.00157
Se2 0.00424 0.00147 0.00133
Se3 -0.00023 0.00032 -0.00030
Se4 -0.00035 0.00071 0.00095
Se5 0.00090 0.00100 0.00057
Se6 0.00073 -0.00024 -0.00328
Se7 0.00027 0.00058 0.00055
Se8 0.00315 0.00011 -0.00071
Se9 0.00005 -0.00092 -0.00118
Se10 -0.00006 -0.00016 0.00035
Se11 -0.00091 0.00022 -0.00211
Se12 -0.00035 -0.00096 0.00036
Se13 -0.00014 -0.00056 0.00270
Se14 0.00041 0.00135 -0.00200
Se15 -0.00039 0.00233 0.00209
Se16 0.00011 0.00055 -0.00084
Se17 0.00172 -0.00222 0.00061
Se18 -0.00003 -0.00062 -0.00043
Se19 -0.00017 0.00036 0.00187
Se20 -0.00030 0.00168 -0.00057
Se21 0.00036 0.00006 -0.00090
Se22 -0.06827 -0.00758 0.00095
Se23 -0.00026 -0.00039 -0.00054
Se24 0.00005 -0.00148 0.00068

Se22 moved by -0.01500 -0.00005 -0.00004
F1 0.00001 0.00135 0.00006
F2 0.00026 -0.00119 0.00191
Si1 -0.00013 -0.00035 -0.00134
Si2 -0.00039 0.00140 -0.00004
Si3 0.00000 0.00019 0.00168
Si4 0.00059 -0.00275 -0.00177
Si5 -0.00028 -0.00047 -0.00097
Si6 0.00022 -0.00056 0.00007
Si7 -0.00013 0.00058 0.00136
Si8 -0.00020 0.00195 0.00183
Fe1 -0.00120 0.00146 -0.00140
Fe2 0.00012 -0.00036 -0.00066
Fe3 -0.00004 0.00075 0.00230
Fe4 -0.00795 -0.00162 -0.00083
Fe5 0.00048 -0.00056 -0.00069
Fe6 -0.05130 -0.00835 0.00225
Se1 0.00008 0.00121 -0.00161
Se2 -0.00385 0.00131 0.00133
Se3 0.00036 0.00092 -0.00007
Se4 -0.00040 0.00117 0.00077
Se5 -0.00125 0.00125 0.00148
Se6 -0.00104 -0.00264 0.00007
Se7 0.00030 0.00058 0.00053
Se8 -0.00361 0.00293 -0.00128
Se9 0.00005 -0.00084 -0.00098
Se10 0.00077 -0.00039 -0.00053
Se11 -0.00066 0.00168 -0.00223
Se12 -0.00035 -0.00104 0.00058
Se13 -0.00025 -0.00043 0.00307
Se14 0.00042 0.00153 -0.00191
Se15 0.00131 -0.00136 -0.00117
Se16 0.00002 0.00020 -0.00104
Se17 -0.00011 -0.00295 0.00041
Se18 0.00003 -0.00077 -0.00121
Se19 -0.00020 0.00031 0.00192
Se20 -0.00006 0.00035 -0.00088
Se21 0.00036 0.00007 -0.00074
Se22 0.06829 0.00866 -0.00038
Se23 -0.00030 -0.00165 -0.00079
Se24 0.00004 -0.00158 0.00087

Se22 moved by 0.00011 0.01500 -0.00008
F1 0.00003 0.00151 0.00046
F2 0.00003 -0.00156 0.00168
Si1 -0.00013 -0.00049 -0.00182
Si2 0.00070 0.00266 -0.00028
Si3 0.00000 0.00012 0.00143
Si4 -0.00047 -0.00220 -0.00171
Si5 -0.00028 -0.00061 -0.00135
Si6 0.00014 -0.00145 -0.00140
Si7 -0.00014 0.00045 0.00097
Si8 0.00036 0.00065 0.00122
Fe1 -0.00133 0.00388 -0.00201
Fe2 -0.00016 0.00046 -0.00033
Fe3 -0.00041 0.00234 0.00434
Fe4 -0.00018 0.02729 0.02747
Fe5 -0.00024 -0.00096 -0.00239
Fe6 0.00525 0.06428 -0.02025
Se1 0.00009 0.00131 -0.00141
Se2 0.00027 0.01308 0.00419
Se3 -0.00025 0.00079 -0.00006
Se4 -0.00037 0.00128 0.00144
Se5 0.00004 -0.00015 0.00185
Se6 -0.00086 -0.00447 0.00194
Se7 0.00028 0.00060 0.00064
Se8 0.00123 0.01170 -0.00612
Se9 0.00005 -0.00077 -0.00078
Se10 0.00098 -0.00028 -0.00109
Se11 -0.00106 0.00094 -0.00141
Se12 -0.00036 -0.00099 0.00077
Se13 -0.00021 -0.00019 0.00355
Se14 0.00041 0.00165 -0.00172
Se15 0.00381 -0.00125 -0.00384
Se16 0.00000 0.00030 -0.00060
Se17 0.00144 -0.00104 0.00130
Se18 -0.00013 -0.00287 -0.00216
Se19 -0.00017 0.00037 0.00207
Se20 0.00009 0.00036 0.00027
Se21 0.00036 0.00006 -0.00061
Se22 -0.00849 -0.11414 -0.00464
Se23 -0.00036 -0.00113 -0.00077
Se24 0.00004 -0.00151 0.00112

Se22 moved by -0.00011 -0.01500 0.00008
F1 0.00002 0.00103 -0.00093
F2 0.00009 -0.00065 0.00174
Si1 -0.00014 0.00001 -0.00025
Si2 0.00044 -0.00024 0.00007
Si3 0.00000 0.00017 0.00186
Si4 0.00060 -0.00175 -0.00055
Si5 -0.00028 -0.00009 -0.00002
Si6 0.00019 0.00133 0.00360
Si7 -0.00013 0.00055 0.00159
Si8 -0.00006 0.00195 0.00108
Fe1 0.00061 -0.00465 0.00083
Fe2 -0.00003 -0.00179 -0.00144
Fe3 -0.00027 -0.00231 -0.00306
Fe4 0.00016 -0.02944 -0.02916
Fe5 0.00036 0.00097 0.00211
Fe6 -0.00540 -0.06637 0.02006
Se1 0.00008 0.00097 -0.00179
Se2 0.00008 -0.01029 -0.00144
Se3 0.00045 0.00049 -0.00030
Se4 -0.00039 0.00059 0.00028
Se5 -0.00041 0.00255 0.00026
Se6 0.00048 0.00153 -0.00505
Se7 0.00030 0.00056 0.00043
Se8 -0.00156 -0.00869 0.00401
Se9 0.00005 -0.00099 -0.00137
Se10 -0.00025 -0.00027 0.00087
Se11 -0.00044 0.00107 -0.00300
Se12 -0.00035 -0.00102 0.00018
Se13 -0.00018 -0.00080 0.00223
Se14 0.00041 0.00125 -0.00219
Se15 -0.00233 0.00196 0.00478
Se16 0.00012 0.00040 -0.00131
Se17 -0.00002 -0.00424 -0.00036
Se18 0.00015 0.00150 0.00049
Se19 -0.00020 0.00029 0.00172
Se20 -0.00043 0.00171 -0.00168
Se21 0.00036 0.00007 -0.00102
Se22 0.00806 0.11520 0.00687
Se23 -0.00020 -0.00102 -0.00057
Se24 0.00004 -0.00155 0.00044

Se22 moved by 0.00006 0.00337 0.01462
F1 0.00002 0.00010 -0.00088
F2 0.00007 -0.00029 0.00299
Si1 -0.00013 -0.00017 -0.00061
Si2 0.00052 -0.00153 -0.00080
Si3 0.00000 0.00002 0.00146
Si4 0.00075 0.00000 0.00037
Si5 -0.00028 -0.00018 -0.00031
Si6 0.00016 0.00255 0.00448
Si7 -0.00012 0.00026 0.00097
Si8 -0.00022 -0.00128 0.00029
Fe1 -0.00016 -0.00132 0.00014
Fe2 -0.00001 -0.00158 -0.00140
Fe3 -0.00049 -0.00096 -0.00203
Fe4 -0.00016 0.02876 0.04058
Fe5 0.00051 0.00144 0.00160
Fe6 -0.00015 -0.00743 0.01242
Se1 0.00008 0.00110 -0.00143
Se2 0.00050 0.01073 0.00453
Se3 0.00054 0.00033 -0.00044
Se4 -0.00042 0.00164 0.00226
Se5 -0.00028 0.00159 -0.00016
Se6 -0.00014 -0.00013 -0.00568
Se7 0.00030 0.00060 0.00061
Se8 -0.00042 -0.00281 -0.00328
Se9 0.00005 -0.00092 -0.00126
Se10 0.00001 -0.00048 0.00067
Se11 -0.00038 0.00032 -0.00245
Se12 -0.00035 -0.00091 0.00037
Se13 -0.00023 -0.00095 0.00195
Se14 0.00041 0.00127 -0.00202
Se15 0.00119 -0.00321 0.00595
Se16 0.00007 0.00097 -0.00024
Se17 -0.00046 -0.00089 0.00299
Se18 0.00005 0.00331 0.00573
Se19 -0.00020 0.00040 0.00187
Se20 0.00038 0.00265 0.00096
Se21 0.00036 0.00017 -0.00090
Se22 -0.00115 -0.03177 -0.06955
Se23 -0.00024 -0.00003 -0.00048
Se24 0.00004 -0.00139 0.00072

Se22 moved by -0.00006 -0.00337 -0.01462
F1 0.00003 0.00243 0.00037
F2 0.00005 -0.00192 0.00038
Si1 -0.00013 -0.00029 -0.00142
Si2 0.00062 0.00384 0.00048
Si3 0.00001 0.00025 0.00181
Si4 -0.00070 -0.00369 -0.00247
Si5 -0.00028 -0.00050 -0.00103
Si6 0.00017 -0.00265 -0.00218
Si7 -0.00014 0.00071 0.00156
Si8 0.00054 0.00361 0.00183
Fe1 -0.00046 0.00029 -0.00119
Fe2 -0.00018 0.00028 -0.00039
Fe3 -0.00023 0.00091 0.00312
Fe4 0.00020 -0.03231 -0.04313
Fe5 -0.00044 -0.00168 -0.00217
Fe6 0.00012 0.00805 -0.01403
Se1 0.00009 0.00117 -0.00174
Se2 -0.00014 -0.00812 -0.00218
Se3 -0.00039 0.00089 0.00006
Se4 -0.00033 0.00023 -0.00055
Se5 -0.00011 0.00062 0.00215
Se6 -0.00017 -0.00272 0.00243
Se7 0.00027 0.00057 0.00047
Se8 0.00004 0.00570 0.00177
Se9 0.00005 -0.00084 -0.00090
Se10 0.00069 -0.00005 -0.00082
Se11 -0.00117 0.00157 -0.00185
Se12 -0.00036 -0.00109 0.00058
Se13 -0.00016 -0.00004 0.00382
Se14 0.00042 0.00161 -0.00188
Se15 -0.00028 0.00443 -0.00501
Se16 0.00005 -0.00019 -0.00162
Se17 0.00200 -0.00421 -0.00185
Se18 -0.00005 -0.00471 -0.00749
Se19 -0.00016 0.00027 0.00192
Se20 -0.00071 -0.00057 -0.00238
Se21 0.00036 -0.00004 -0.00073
Se22 0.00117 0.03183 0.07432
Se23 -0.00032 -0.00195 -0.00086
Se24 0.00004 -0.00167 0.00083

Se23 moved by 0.01500 0.00005 0.00004
F1 0.00003 0.00128 -0.00022
F2 0.00006 -0.00112 0.00172
Si1 -0.00013 -0.00024 -0.00106
Si2 0.00057 0.00124 -0.00011
Si3 0.00028 0.00009 0.00175
Si4 -0.00010 -0.00156 -0.00096
Si5 -0.00029 -0.00040 -0.00069
Si6 0.00016 -0.00012 0.00102
Si7 -0.00019 0.00054 0.00129
Si8 0.01118 0.00600 0.00161
Fe1 -0.00034 -0.00045 -0.00062
Fe2 0.05048 -0.00251 0.00415
Fe3 -0.00058 0.00006 0.00019
Fe4 0.00000 -0.00077 -0.00012
Fe5 0.00063 0.00002 -0.00018
Fe6 0.00004 0.00003 -0.00084
Se1 0.00010 0.00114 -0.00161
Se2 0.00018 0.00145 0.00147
Se3 0.00027 0.00016 -0.00044
Se4 -0.00038 0.00094 0.00086
Se5 -0.00165 0.00095 0.00056
Se6 -0.00017 -0.00143 -0.00151
Se7 -0.00094 0.00073 0.00096
Se8 -0.00041 0.00156 -0.00109
Se9 0.00005 -0.00088 -0.00107
Se10 0.00046 -0.00026 -0.00004
Se11 -0.00064 0.00073 -0.00222
Se12 -0.00042 -0.00097 0.00049
Se13 -0.00019 -0.00048 0.00293
Se14 0.00028 0.00147 -0.00183
Se15 0.00069 0.00054 0.00048
Se16 0.00989 -0.00041 -0.00037
Se17 -0.00208 -0.00259 0.00039
Se18 0.00001 -0.00072 -0.00090
Se19 0.00015 0.00037 0.00185
Se20 0.00185 0.00100 -0.00013
Se21 0.00034 0.00008 -0.00081
Se22 -0.00022 -0.00102 0.00124
Se23 -0.06900 -0.00291 -0.00692
Se24 0.00005 -0.00155 0.00077

Se23 moved by -0.01500 -0.00005 -0.00004
F1 0.00003 0.00127 -0.00025
F2 0.00006 -0.00110 0.00169
Si1 -0.00014 -0.00024 -0.00102
Si2 0.00057 0.00118 -0.00011
Si3 -0.00027 0.00019 0.00151
Si4 0.00021 -0.00255 -0.00145
Si5 -0.00027 -0.00030 -0.00069
Si6 0.00016 -0.00007 0.00113
Si7 -0.00008 0.00046 0.00127
Si8 -0.01078 -0.00247 0.00056
Fe1 -0.00035 -0.00041 -0.00055
Fe2 -0.05075 0.00285 -0.00825
Fe3 -0.00010 -0.00005 0.00116
Fe4 -0.00002 -0.00078 -0.00009
Fe5 -0.00054 -0.00002 -0.00009
Fe6 -0.00002 0.00006 -0.00069
Se1 0.00007 0.00115 -0.00158
Se2 0.00018 0.00144 0.00134
Se3 -0.00009 0.00111 0.00010
Se4 -0.00038 0.00094 0.00085
Se5 0.00125 0.00160 0.00157
Se6 -0.00019 -0.00151 -0.00153
Se7 0.00150 0.00043 0.00007
Se8 0.00005 0.00151 -0.00118
Se9 0.00005 -0.00088 -0.00108
Se10 0.00027 -0.00027 -0.00019
Se11 -0.00087 0.00131 -0.00217
Se12 -0.00029 -0.00104 0.00047
Se13 -0.00019 -0.00049 0.00287
Se14 0.00055 0.00143 -0.00207
Se15 0.00071 0.00036 0.00036
Se16 -0.00974 0.00092 -0.00140
Se17 0.00356 -0.00266 0.00058
Se18 0.00002 -0.00068 -0.00084
Se19 -0.00052 0.00029 0.00194
Se20 -0.00221 0.00100 -0.00148
Se21 0.00038 0.00005 -0.00081
Se22 -0.00027 -0.00086 0.00112
Se23 0.06843 -0.00164 0.00813
Se24 0.00004 -0.00151 0.00079

Se23 moved by 0.00011 0.01500 -0.00008
F1 0.00003 0.00139 -0.00008
F2 0.00006 -0.00117 0.00160
Si1 -0.00013 -0.00082 -0.00136
Si2 0.00058 0.00205 0.00065
Si3 -0.00002 0.00115 0.00445
Si4 -0.00012 0.00072 0.00275
Si5 -0.00029 -0.00082 -0.00118
Si6 0.00016 -0.00039 0.00059
Si7 -0.00016 0.00241 0.00575
Si8 0.00347 0.14612 0.00257
Fe1 -0.00019 -0.00073 -0.00102
Fe2 -0.00387 0.01617 -0.02180
Fe3 -0.00040 -0.00059 -0.00047
Fe4 -0.00003 -0.00087 -0.00035
Fe5 -0.00054 -0.00400 -0.00132
Fe6 -0.00006 -0.00080 -0.00430
Se1 0.00010 0.00145 -0.00299
Se2 0.00023 0.00159 0.00302
Se3 -0.00054 0.01131 0.00269
Se4 -0.00037 0.00082 0.00083
Se5 0.00068 0.01087 -0.00901
Se6 -0.00008 -0.00094 -0.00149
Se7 0.00038 0.00060 0.00097
Se8 -0.00056 0.00153 0.00131
Se9 0.00005 -0.00083 -0.00132
Se10 0.00038 -0.00068 0.00035
Se11 -0.00082 0.00102 -0.00234
Se12 -0.00036 -0.00210 0.00001
Se13 -0.00020 -0.00043 0.00307
Se14 0.00045 0.00176 -0.00276
Se15 0.00022 0.00171 0.00155
Se16 0.00008 0.02013 -0.00186
Se17 0.00209 0.01054 0.00882
Se18 0.00001 -0.00121 -0.00165
Se19 -0.00010 -0.00021 0.00014
Se20 -0.00032 0.00396 0.00018
Se21 0.00036 0.00010 -0.00087
Se22 0.00039 -0.00100 0.00213
Se23 -0.00056 -0.21755 0.01218
Se24 0.00003 -0.00226 0.00054

Se23 moved by -0.00011 -0.01500 0.00008
F1 0.00002 0.00115 -0.00042
F2 0.00006 -0.00104 0.00181
Si1 -0.00013 0.00036 -0.00069
Si2 0.00056 0.00031 -0.00092
Si3 0.00003 -0.00086 -0.00119
Si4 0.00019 -0.00407 -0.00478
Si5 -0.00028 0.00014 -0.00019
Si6 0.00017 0.00023 0.00161
Si7 -0.00010 -0.00148 -0.00333
Si8 -0.00349 -0.15533 -0.00087
Fe1 -0.00051 -0.00011 -0.00011
Fe2 0.00367 -0.01720 0.01930
Fe3 -0.00029 0.00070 0.00178
Fe4 0.00001 -0.00063 0.00021
Fe5 0.00065 0.00409 0.00100
Fe6 0.00008 0.00096 0.00292
Se1 0.00007 0.00083 -0.00016
Se2 0.00013 0.00128 -0.00033
Se3 0.00069 -0.00993 -0.00296
Se4 -0.00040 0.00107 0.00088
Se5 -0.00101 -0.00854 0.01082
Se6 -0.00029 -0.00201 -0.00159
Se7 0.00019 0.00052 0.00010
Se8 0.00020 0.00148 -0.00354
Se9 0.00005 -0.00092 -0.00083
Se10 0.00035 0.00022 -0.00066
Se11 -0.00069 0.00073 -0.00202
Se12 -0.00035 0.00010 0.00094
Se13 -0.00018 -0.00056 0.00271
Se14 0.00037 0.00112 -0.00115
Se15 0.00115 -0.00084 -0.00074
Se16 0.00006 -0.02007 0.00019
Se17 -0.00061 -0.01601 -0.00790
Se18 0.00002 -0.00016 -0.00004
Se19 -0.00027 0.00089 0.00369
Se20 -0.00003 -0.00199 -0.00141
Se21 0.00036 0.00004 -0.00076
Se22 -0.00085 -0.00089 0.00012
Se23 0.00034 0.22721 -0.01254
Se24 0.00006 -0.00078 0.00102

Se23 moved by 0.00006 0.00337 0.01462
F1 0.00003 0.00132 -0.00003
F2 0.00006 -0.00118 0.00189
Si1 -0.00014 -0.00024 -0.00119
Si2 0.00058 0.00150 -0.00013
Si3 -0.00011 -0.00004 0.00278
Si4 -0.00008 -0.00337 -0.00357
Si5 -0.00027 -0.00076 -0.00077
Si6 0.00016 -0.00033 0.00047
Si7 -0.00013 0.00038 0.00090
Si8 0.00210 0.04931 0.01886
Fe1 -0.00026 -0.00043 -0.00084
Fe2 0.00360 -0.01527 0.03592
Fe3 -0.00040 0.00182 -0.00021
Fe4 -0.00002 -0.00080 -0.00034
Fe5 -0.00027 -0.00030 0.00245
Fe6 -0.00002 -0.00025 -0.00221
Se1 0.00008 0.00116 -0.00152
Se2 0.00020 0.00149 0.00206
Se3 -0.00014 0.00552 0.00218
Se4 -0.00038 0.00096 0.00092
Se5 0.00055 -0.00043 0.00059
Se6 -0.00016 -0.00123 -0.00129
Se7 0.00089 0.00178 0.00619
Se8 -0.00033 0.00209 -0.00027
Se9 0.00005 -0.00087 -0.00100
Se10 0.00039 -0.00016 -0.00002
Se11 -0.00078 0.00099 -0.00203
Se12 -0.00033 -0.00056 0.00051
Se13 -0.00020 -0.00042 0.00316
Se14 0.00048 0.00155 -0.00078
Se15 0.00051 0.00086 0.00121
Se16 0.00053 -0.00903 -0.00354
Se17 0.00144 0.00788 0.00206
Se18 0.00000 -0.00089 -0.00111
Se19 -0.00018 0.00042 0.00212
Se20 -0.00019 -0.00041 0.00759
Se21 0.00037 0.00015 -0.00078
Se22 0.00001 -0.00104 0.00163
Se23 -0.00769 -0.03970 -0.07267
Se24 0.00004 -0.00148 0.00079

Se23 moved by -0.00006 -0.00337 -0.01462
F1 0.00002 0.00124 -0.00043
F2 0.00006 -0.00104 0.00152
Si1 -0.00013 -0.00025 -0.00090
Si2 0.00056 0.00094 -0.00008
Si3 0.00012 0.00037 0.00061
Si4 0.00019 -0.00062 0.00133
Si5 -0.00029 0.00004 -0.00064
Si6 0.00016 0.00012 0.00165
Si7 -0.00013 0.00064 0.00170
Si8 -0.00180 -0.04684 -0.01595
Fe1 -0.00044 -0.00041 -0.00034
Fe2 -0.00387 0.01500 -0.03812
Fe3 -0.00028 -0.00178 0.00151
Fe4 0.00000 -0.00075 0.00012
Fe5 0.00036 0.00028 -0.00277
Fe6 0.00004 0.00031 0.00065
Se1 0.00009 0.00113 -0.00169
Se2 0.00016 0.00141 0.00078
Se3 0.00031 -0.00415 -0.00250
Se4 -0.00039 0.00092 0.00079
Se5 -0.00091 0.00264 0.00161
Se6 -0.00020 -0.00172 -0.00173
Se7 -0.00029 -0.00060 -0.00489
Se8 -0.00003 0.00102 -0.00200
Se9 0.00005 -0.00089 -0.00114
Se10 0.00033 -0.00039 -0.00022
Se11 -0.00073 0.00098 -0.00237
Se12 -0.00038 -0.00146 0.00044
Se13 -0.00019 -0.00055 0.00266
Se14 0.00035 0.00134 -0.00312
Se15 0.00089 0.00003 -0.00037
Se16 -0.00039 0.00982 0.00159
Se17 0.00003 -0.01328 -0.00109
Se18 0.00002 -0.00052 -0.00066
Se19 -0.00018 0.00023 0.00166
Se20 -0.00016 0.00248 -0.00919
Se21 0.00035 -0.00002 -0.00085
Se22 -0.00051 -0.00082 0.00075
Se23 0.00716 0.03672 0.07087
Se24 0.00004 -0.00160 0.00077

Se24 moved by 0.01500 0.00005 0.00004
F1 0.00007 0.00128 -0.00025
F2 0.00006 -0.00110 0.00167
Si1 0.00950 -0.00001 -0.00117
Si2 0.00054 0.00121 -0.00005
Si3 -0.00030 0.00030 0.00151
Si4 0.00004 -0.00199 -0.00113
Si5 -0.00009 -0.00025 -0.00076
Si6 0.00007 -0.00009 0.00111
Si7 0.00853 0.00087 0.00126
Si8 0.00008 0.00130 0.00113
Fe1 -0.00035 -0.00043 -0.00058
Fe2 -0.00010 -0.00066 -0.00088
Fe3 -0.00034 0.00002 0.00066
Fe4 -0.00001 -0.00078 -0.00010
Fe5 0.00006 0.00002 -0.00014
Fe6 0.00001 0.00003 -0.00078
Se1 -0.00758 0.00145 -0.00173
Se2 0.00018 0.00145 0.00142
Se3 0.00013 0.00062 -0.00018
Se4 -0.00017 0.00096 0.00088
Se5 -0.00017 0.00120 0.00106
Se6 -0.00016 -0.00147 -0.00154
Se7 0.00070 0.00036 0.00068
Se8 -0.00019 0.00155 -0.00114
Se9 0.00198 -0.00089 -0.00110
Se10 0.00037 -0.00027 -0.00012
Se11 -0.00083 0.00099 -0.00218
Se12 -0.00056 -0.00111 0.00052
Se13 0.00008 -0.00049 0.00288
Se14 0.00014 0.00144 -0.00183
Se15 0.00070 0.00044 0.00042
Se16 0.00022 0.00036 -0.00096
Se17 0.00078 -0.00263 0.00046
Se18 0.00004 -0.00071 -0.00089
Se19 0.00224 0.00036 0.00183
Se20 -0.00018 0.00102 -0.00073
Se21 0.00019 0.00006 -0.00080
Se22 -0.00024 -0.00094 0.00119
Se23 -0.00028 -0.00108 -0.00066
Se24 -0.01515 -0.00237 0.00100

Se24 moved by -0.01500 -0.00005 -0.00004
F1 -0.00001 0.00128 -0.00021
F2 0.00007 -0.00112 0.00176
Si1 -0.00977 -0.00003 -0.00174
Si2 0.00060 0.00120 -0.00019
Si3 0.00030 -0.00009 0.00177
Si4 0.00006 -0.00195 -0.00109
Si5 -0.00048 -0.00046 -0.00061
Si6 0.00025 -0.00012 0.00098
Si7 -0.00880 0.00108 0.00134
Si8 0.00023 0.00127 0.00117
Fe1 -0.00034 -0.00042 -0.00061
Fe2 -0.00010 -0.00066 -0.00088
Fe3 -0.00034 0.00002 0.00065
Fe4 -0.00001 -0.00077 -0.00012
Fe5 0.00003 0.00000 -0.00014
Fe6 0.00001 0.00004 -0.00076
Se1 0.00776 0.00097 -0.00154
Se2 0.00018 0.00144 0.00141
Se3 0.00005 0.00064 -0.00018
Se4 -0.00059 0.00094 0.00084
Se5 -0.00019 0.00117 0.00103
Se6 -0.00021 -0.00148 -0.00147
Se7 -0.00014 0.00082 0.00039
Se8 -0.00018 0.00155 -0.00114
Se9 -0.00188 -0.00086 -0.00097
Se10 0.00036 -0.00027 -0.00011
Se11 -0.00068 0.00100 -0.00223
Se12 -0.00015 -0.00087 0.00042
Se13 -0.00047 -0.00048 0.00294
Se14 0.00069 0.00146 -0.00208
Se15 0.00070 0.00045 0.00042
Se16 -0.00009 0.00036 -0.00097
Se17 0.00069 -0.00263 0.00047
Se18 -0.00001 -0.00069 -0.00085
Se19 -0.00260 0.00023 0.00193
Se20 -0.00018 0.00101 -0.00072
Se21 0.00053 0.00009 -0.00082
Se22 -0.00025 -0.00093 0.00119
Se23 -0.00029 -0.00104 -0.00068
Se24 0.01526 -0.00213 0.00141

Se24 moved by 0.00011 0.01500 -0.00008
F1 0.00002 0.00130 -0.00038
F2 0.00006 -0.00083 0.00140
Si1 0.00007 0.04742 -0.04664
Si2 0.00057 0.00068 0.00024
Si3 0.00009 0.00221 0.00228
Si4 0.00005 -0.00241 -0.00270
Si5 -0.00023 -0.00209 -0.00266
Si6 0.00017 -0.00041 0.00169
Si7 -0.00047 0.13894 0.01384
Si8 0.00020 0.00217 0.00091
Fe1 -0.00036 -0.00063 -0.00045
Fe2 -0.00009 -0.00090 -0.00114
Fe3 -0.00034 -0.00008 0.00065
Fe4 -0.00001 -0.00090 -0.00036
Fe5 0.00007 0.00023 -0.00043
Fe6 0.00000 0.00001 -0.00099
Se1 -0.00005 0.02296 -0.01695
Se2 0.00019 0.00149 0.00165
Se3 0.00007 0.00061 0.00071
Se4 -0.00038 0.00121 0.00082
Se5 -0.00018 0.00182 0.00195
Se6 -0.00017 -0.00138 -0.00226
Se7 0.00010 0.00451 -0.00165
Se8 -0.00020 0.00154 -0.00104
Se9 0.00006 -0.00800 0.00543
Se10 0.00036 -0.00029 -0.00011
Se11 -0.00079 0.00070 -0.00154
Se12 -0.00034 -0.00277 0.00030
Se13 -0.00020 0.00001 0.00295
Se14 0.00038 0.00306 -0.00059
Se15 0.00067 0.00043 0.00052
Se16 0.00001 0.00066 -0.00055
Se17 0.00073 -0.00259 0.00054
Se18 0.00001 -0.00062 -0.00091
Se19 -0.00016 0.00897 0.00681
Se20 -0.00018 0.00115 -0.00088
Se21 0.00034 0.00176 0.00009
Se22 -0.00020 -0.00092 0.00134
Se23 -0.00030 -0.00185 -0.00043
Se24 0.00038 -0.21717 0.03855

Se24 moved by -0.00011 -0.01500 0.00008
F1 0.00003 0.00130 -0.00015
F2 0.00006 -0.00140 0.00193
Si1 -0.00032 -0.04818 0.04616
Si2 0.00057 0.00189 -0.00029
Si3 -0.00009 -0.00169 0.00110
Si4 0.00006 -0.00159 0.00034
Si5 -0.00033 0.00144 0.00116
Si6 0.00016 0.00022 0.00064
Si7 0.00027 -0.14885 -0.01312
Si8 0.00011 0.00054 0.00134
Fe1 -0.00034 -0.00025 -0.00069
Fe2 -0.00011 -0.00044 -0.00064
Fe3 -0.00035 0.00011 0.00066
Fe4 -0.00001 -0.00063 0.00023
Fe5 0.00003 -0.00021 0.00013
Fe6 0.00002 0.00005 -0.00060
Se1 0.00022 -0.02099 0.01407
Se2 0.00018 0.00141 0.00120
Se3 0.00011 0.00066 -0.00102
Se4 -0.00039 0.00061 0.00083
Se5 -0.00018 0.00062 0.00022
Se6 -0.00020 -0.00155 -0.00087
Se7 0.00047 -0.00330 0.00261
Se8 -0.00017 0.00155 -0.00124
Se9 0.00005 0.00632 -0.00792
Se10 0.00036 -0.00025 -0.00013
Se11 -0.00073 0.00128 -0.00283
Se12 -0.00037 0.00060 0.00070
Se13 -0.00018 -0.00100 0.00278
Se14 0.00043 -0.00016 -0.00331
Se15 0.00072 0.00046 0.00032
Se16 0.00011 0.00003 -0.00138
Se17 0.00073 -0.00268 0.00044
Se18 0.00001 -0.00084 -0.00093
Se19 -0.00021 -0.00823 -0.00312
Se20 -0.00018 0.00089 -0.00059
Se21 0.00038 -0.00162 -0.00169
Se22 -0.00029 -0.00096 0.00105
Se23 -0.00026 -0.00037 -0.00089
Se24 -0.00038 0.22521 -0.03652

Se24 moved by 0.00006 0.00337 0.01462
F1 0.00003 0.00072 0.00078
F2 0.00005 -0.00050 0.00251
Si1 -0.00008 -0.03408 0.11705
Si2 0.00058 -0.00194 -0.00223
Si3 0.00001 -0.00053 0.00113
Si4 0.00001 -0.00183 -0.00254
Si5 -0.00031 0.00115 0.00161
Si6 0.00016 -0.00058 -0.00219
Si7 -0.00039 0.04297 0.03228
Si8 0.00019 0.00157 0.00094
Fe1 -0.00032 -0.00014 -0.00118
Fe2 -0.00008 -0.00096 -0.00123
Fe3 -0.00034 0.00000 0.00051
Fe4 0.00000 -0.00111 -0.00188
Fe5 0.00004 0.00011 -0.00056
Fe6 0.00002 0.00025 -0.00037
Se1 0.00012 -0.00971 -0.00454
Se2 0.00016 0.00136 0.00147
Se3 0.00005 0.00051 0.00076
Se4 -0.00035 0.00265 0.00198
Se5 -0.00018 0.00146 0.00182
Se6 -0.00020 -0.00161 -0.00006
Se7 0.00029 -0.00028 0.00037
Se8 -0.00014 0.00154 -0.00083
Se9 -0.00001 -0.00648 0.01503
Se10 0.00036 -0.00043 0.00020
Se11 -0.00081 0.00041 -0.00188
Se12 -0.00035 -0.00152 -0.00020
Se13 -0.00020 0.00018 0.00390
Se14 0.00053 0.00308 -0.00092
Se15 0.00078 0.00068 0.00053
Se16 0.00008 0.00086 -0.00069
Se17 0.00078 -0.00243 0.00069
Se18 0.00000 0.00033 0.00066
Se19 -0.00026 0.01847 0.00274
Se20 -0.00017 0.00122 -0.00084
Se21 0.00036 -0.00007 -0.00134
Se22 -0.00033 -0.00060 0.00109
Se23 -0.00030 -0.00148 -0.00055
Se24 0.00021 -0.01324 -0.16401

Se24 moved by -0.00006 -0.00337 -0.01462
F1 0.00002 0.00184 -0.00125
F2 0.00007 -0.00171 0.00091
Si1 -0.00019 0.03042 -0.11264
Si2 0.00056 0.00434 0.00200
Si3 -0.00001 0.00080 0.00219
Si4 0.00010 -0.00214 0.00029
Si5 -0.00025 -0.00185 -0.00298
Si6 0.00016 0.00037 0.00431
Si7 0.00014 -0.04306 -0.02941
Si8 0.00013 0.00107 0.00132
Fe1 -0.00038 -0.00071 0.00000
Fe2 -0.00012 -0.00036 -0.00053
Fe3 -0.00034 0.00003 0.00079
Fe4 -0.00003 -0.00045 0.00165
Fe5 0.00005 -0.00010 0.00027
Fe6 0.00000 -0.00017 -0.00118
Se1 0.00005 0.01209 0.00124
Se2 0.00020 0.00153 0.00136
Se3 0.00013 0.00076 -0.00111
Se4 -0.00042 -0.00076 -0.00027
Se5 -0.00017 0.00093 0.00029
Se6 -0.00017 -0.00134 -0.00296
Se7 0.00029 0.00141 0.00071
Se8 -0.00022 0.00156 -0.00144
Se9 0.00011 0.00467 -0.01674
Se10 0.00036 -0.00011 -0.00042
Se11 -0.00070 0.00159 -0.00251
Se12 -0.00036 -0.00048 0.00115
Se13 -0.00019 -0.00114 0.00191
Se14 0.00030 -0.00009 -0.00295
Se15 0.00062 0.00021 0.00031
Se16 0.00004 -0.00019 -0.00125
Se17 0.00069 -0.00283 0.00027
Se18 0.00002 -0.00173 -0.00240
Se19 -0.00010 -0.01804 0.00100
Se20 -0.00018 0.00081 -0.00061
Se21 0.00036 0.00023 -0.00027
Se22 -0.00016 -0.00127 0.00129
Se23 -0.00027 -0.00068 -0.00078
Se24 -0.00014 0.01456 0.15847
```

### The stretched cell

Its vectors, as rows in Å, are:

```
 3.5608   0.0137   0.0061
 0.1005  12.2483  -0.0764
 0.0699   5.2352  22.8690
```

It returned this stress in GPa, positive in tension:

```
 0.2182  -0.0024   0.0018
-0.0024   0.2187  -0.0006
 0.0018  -0.0006   0.2162
```

So its pressure is -0.2177 GPa from the relaxed cell's 0.0000, at a volume +1.20% from it. The largest force left on an atom is 3.1 meV/Å. Its displaced cells returned these forces in eV/Å, with the shifts in Å:

```
at rest
F1 0.00004 0.00125 -0.00060
F2 0.00002 -0.00080 0.00106
Si1 -0.00012 0.00015 -0.00011
Si2 0.00060 0.00039 -0.00015
Si3 -0.00001 -0.00064 -0.00006
Si4 -0.00128 0.00237 0.00045
Si5 -0.00025 0.00010 0.00015
Si6 0.00024 -0.00003 0.00215
Si7 -0.00018 -0.00043 -0.00077
Si8 0.00061 -0.00130 -0.00279
Fe1 -0.00029 0.00006 0.00085
Fe2 -0.00001 0.00030 0.00067
Fe3 -0.00046 -0.00081 -0.00136
Fe4 0.00017 0.00008 0.00165
Fe5 -0.00010 -0.00032 -0.00094
Fe6 -0.00028 0.00048 0.00146
Se1 0.00005 0.00051 -0.00079
Se2 0.00014 0.00031 -0.00090
Se3 -0.00070 -0.00041 -0.00006
Se4 -0.00036 0.00085 0.00057
Se5 0.00003 -0.00168 0.00000
Se6 -0.00007 -0.00102 -0.00221
Se7 0.00026 0.00077 0.00095
Se8 0.00009 -0.00036 0.00084
Se9 0.00005 -0.00086 -0.00109
Se10 0.00025 -0.00066 0.00029
Se11 -0.00137 -0.00213 -0.00122
Se12 -0.00030 -0.00011 0.00042
Se13 -0.00006 -0.00061 0.00243
Se14 0.00031 0.00061 -0.00126
Se15 -0.00001 0.00058 0.00034
Se16 0.00002 0.00035 -0.00008
Se17 0.00178 0.00166 0.00194
Se18 -0.00010 -0.00059 -0.00017
Se19 -0.00017 0.00057 0.00205
Se20 0.00027 0.00066 -0.00067
Se21 0.00035 -0.00002 -0.00085
Se22 0.00079 0.00017 -0.00144
Se23 -0.00014 0.00105 -0.00147
Se24 0.00017 -0.00049 0.00071

F1 moved by 0.01500 0.00006 0.00003
F1 -0.02394 0.00182 -0.00105
F2 0.00001 -0.00082 0.00107
Si1 -0.00019 0.00014 -0.00013
Si2 0.00062 0.00042 -0.00018
Si3 -0.00001 -0.00063 -0.00006
Si4 -0.00129 0.00237 0.00045
Si5 -0.00016 0.00011 0.00015
Si6 0.01582 -0.00117 0.00235
Si7 -0.00021 -0.00042 -0.00077
Si8 0.00061 -0.00130 -0.00280
Fe1 -0.00091 0.00038 0.00088
Fe2 -0.00001 0.00030 0.00067
Fe3 -0.00058 -0.00084 -0.00134
Fe4 0.00020 0.00010 0.00167
Fe5 -0.00011 -0.00032 -0.00094
Fe6 -0.00027 0.00048 0.00147
Se1 0.00011 0.00051 -0.00079
Se2 0.00017 0.00032 -0.00092
Se3 -0.00071 -0.00042 -0.00006
Se4 -0.00045 0.00084 0.00057
Se5 0.00004 -0.00168 0.00001
Se6 -0.00447 -0.00104 -0.00201
Se7 0.00025 0.00077 0.00095
Se8 0.00009 -0.00036 0.00084
Se9 0.00059 -0.00086 -0.00108
Se10 0.00026 -0.00074 0.00029
Se11 -0.00137 -0.00214 -0.00122
Se12 -0.00032 -0.00011 0.00042
Se13 0.01352 -0.00045 0.00240
Se14 0.00030 0.00061 -0.00125
Se15 -0.00022 0.00062 0.00044
Se16 0.00002 0.00035 -0.00008
Se17 0.00179 0.00167 0.00194
Se18 -0.00032 -0.00043 -0.00023
Se19 -0.00018 0.00057 0.00205
Se20 0.00027 0.00066 -0.00067
Se21 0.00019 -0.00002 -0.00084
Se22 0.00081 0.00018 -0.00146
Se23 -0.00014 0.00105 -0.00147
Se24 0.00021 -0.00049 0.00072

F1 moved by -0.01500 -0.00006 -0.00003
F1 0.02403 0.00405 -0.00060
F2 0.00004 -0.00079 0.00105
Si1 -0.00004 0.00015 -0.00010
Si2 0.00058 0.00038 -0.00012
Si3 -0.00001 -0.00064 -0.00006
Si4 -0.00127 0.00236 0.00045
Si5 -0.00033 0.00010 0.00015
Si6 -0.01535 -0.00235 0.00278
Si7 -0.00014 -0.00043 -0.00077
Si8 0.00060 -0.00130 -0.00279
Fe1 0.00032 -0.00030 0.00081
Fe2 -0.00001 0.00030 0.00067
Fe3 -0.00033 -0.00079 -0.00138
Fe4 0.00013 0.00007 0.00162
Fe5 -0.00010 -0.00032 -0.00094
Fe6 -0.00029 0.00049 0.00146
Se1 0.00000 0.00050 -0.00079
Se2 0.00011 0.00029 -0.00089
Se3 -0.00070 -0.00041 -0.00006
Se4 -0.00026 0.00086 0.00056
Se5 0.00003 -0.00167 0.00000
Se6 0.00434 -0.00112 -0.00247
Se7 0.00026 0.00077 0.00095
Se8 0.00009 -0.00035 0.00083
Se9 -0.00048 -0.00086 -0.00109
Se10 0.00024 -0.00058 0.00029
Se11 -0.00136 -0.00213 -0.00122
Se12 -0.00028 -0.00011 0.00041
Se13 -0.01363 -0.00052 0.00216
Se14 0.00032 0.00061 -0.00126
Se15 0.00019 0.00054 0.00026
Se16 0.00002 0.00034 -0.00008
Se17 0.00177 0.00166 0.00194
Se18 0.00012 -0.00072 -0.00012
Se19 -0.00016 0.00057 0.00205
Se20 0.00028 0.00066 -0.00068
Se21 0.00051 -0.00002 -0.00086
Se22 0.00078 0.00017 -0.00142
Se23 -0.00013 0.00105 -0.00147
Se24 0.00014 -0.00049 0.00071

F1 moved by 0.00012 0.01500 -0.00009
F1 0.00036 -0.47033 0.09745
F2 0.00001 0.00040 0.00035
Si1 -0.00013 0.00085 0.00234
Si2 0.00061 -0.00208 -0.00038
Si3 -0.00001 -0.00094 0.00009
Si4 -0.00139 0.00262 0.00053
Si5 -0.00025 -0.00204 -0.00199
Si6 -0.00014 0.43890 -0.09865
Si7 -0.00017 -0.00076 -0.00075
Si8 0.00064 -0.00160 -0.00285
Fe1 0.00029 0.00519 0.00108
Fe2 -0.00001 0.00046 0.00070
Fe3 -0.00051 -0.00016 -0.00189
Fe4 0.00010 -0.00071 0.00441
Fe5 -0.00015 -0.00070 -0.00138
Fe6 -0.00029 0.00011 0.00128
Se1 0.00005 0.00044 -0.00097
Se2 0.00015 0.00152 -0.00114
Se3 -0.00077 -0.00044 -0.00005
Se4 -0.00036 0.00156 0.00118
Se5 0.00004 -0.00201 0.00002
Se6 -0.00053 0.01351 0.00782
Se7 0.00025 0.00091 0.00105
Se8 0.00017 -0.00048 0.00165
Se9 0.00007 -0.00088 -0.00242
Se10 0.00009 -0.00111 0.00111
Se11 -0.00143 -0.00224 -0.00110
Se12 -0.00030 0.00036 0.00183
Se13 0.00002 0.01086 -0.00353
Se14 0.00031 0.00118 -0.00086
Se15 0.00002 0.00071 -0.00160
Se16 0.00002 0.00040 -0.00006
Se17 0.00192 0.00186 0.00198
Se18 0.00003 0.00061 -0.00131
Se19 -0.00016 0.00060 0.00181
Se20 0.00029 0.00068 -0.00062
Se21 0.00037 0.00164 -0.00110
Se22 0.00075 0.00041 -0.00275
Se23 -0.00013 0.00118 -0.00145
Se24 0.00018 -0.00049 0.00015

F1 moved by -0.00012 -0.01500 0.00009
F1 -0.00018 0.43392 -0.08849
F2 0.00003 -0.00201 0.00178
Si1 -0.00011 -0.00057 -0.00258
Si2 0.00058 0.00289 0.00007
Si3 -0.00001 -0.00033 -0.00021
Si4 -0.00117 0.00212 0.00037
Si5 -0.00025 0.00225 0.00228
Si6 0.00051 -0.40051 0.09273
Si7 -0.00018 -0.00009 -0.00079
Si8 0.00057 -0.00100 -0.00274
Fe1 -0.00087 -0.00506 0.00073
Fe2 -0.00001 0.00014 0.00064
Fe3 -0.00041 -0.00146 -0.00083
Fe4 0.00024 0.00088 -0.00112
Fe5 -0.00006 0.00005 -0.00050
Fe6 -0.00027 0.00087 0.00165
Se1 0.00005 0.00057 -0.00060
Se2 0.00013 -0.00092 -0.00067
Se3 -0.00064 -0.00039 -0.00007
Se4 -0.00036 0.00013 -0.00004
Se5 0.00003 -0.00134 -0.00001
Se6 0.00039 -0.01515 -0.01207
Se7 0.00026 0.00062 0.00085
Se8 0.00001 -0.00024 0.00003
Se9 0.00004 -0.00083 0.00025
Se10 0.00040 -0.00021 -0.00055
Se11 -0.00131 -0.00203 -0.00134
Se12 -0.00030 -0.00058 -0.00100
Se13 -0.00012 -0.01202 0.00822
Se14 0.00030 0.00004 -0.00165
Se15 -0.00005 0.00046 0.00224
Se16 0.00002 0.00029 -0.00010
Se17 0.00164 0.00147 0.00191
Se18 -0.00024 -0.00179 0.00098
Se19 -0.00017 0.00053 0.00228
Se20 0.00026 0.00063 -0.00074
Se21 0.00034 -0.00169 -0.00058
Se22 0.00085 -0.00008 -0.00013
Se23 -0.00014 0.00092 -0.00149
Se24 0.00017 -0.00049 0.00129

F1 moved by 0.00004 0.00335 0.01462
F1 -0.00040 -0.00777 -0.03968
F2 0.00003 -0.00036 0.00026
Si1 -0.00011 -0.00082 -0.00296
Si2 0.00058 -0.00003 0.00068
Si3 -0.00001 -0.00060 -0.00002
Si4 -0.00137 0.00289 0.00055
Si5 -0.00025 -0.00170 -0.00274
Si6 0.00031 0.00617 0.03794
Si7 -0.00017 -0.00018 -0.00087
Si8 0.00063 -0.00174 -0.00322
Fe1 -0.00030 0.00034 -0.00193
Fe2 -0.00001 0.00028 0.00037
Fe3 -0.00047 -0.00107 -0.00151
Fe4 0.00016 0.00012 0.00291
Fe5 -0.00015 -0.00065 -0.00144
Fe6 -0.00026 0.00054 0.00192
Se1 0.00006 0.00097 -0.00071
Se2 0.00012 0.00057 -0.00140
Se3 -0.00075 -0.00052 0.00002
Se4 -0.00034 0.00078 0.00077
Se5 0.00004 -0.00205 0.00003
Se6 0.00006 0.01730 0.00162
Se7 0.00026 0.00085 0.00112
Se8 0.00021 -0.00043 0.00152
Se9 0.00004 -0.00061 0.00034
Se10 0.00028 -0.00080 0.00061
Se11 -0.00142 -0.00242 -0.00104
Se12 -0.00031 -0.00011 0.00197
Se13 0.00013 -0.01718 0.00104
Se14 0.00032 0.00164 -0.00051
Se15 0.00022 0.00166 0.00279
Se16 0.00002 0.00047 0.00009
Se17 0.00192 0.00194 0.00219
Se18 -0.00011 -0.00090 -0.00052
Se19 -0.00017 0.00056 0.00228
Se20 0.00028 0.00086 -0.00057
Se21 0.00037 0.00061 0.00032
Se22 0.00054 0.00085 -0.00257
Se23 -0.00012 0.00121 -0.00131
Se24 0.00015 -0.00063 0.00161

F1 moved by -0.00004 -0.00335 -0.01462
F1 0.00047 0.01333 0.03746
F2 0.00002 -0.00124 0.00185
Si1 -0.00013 0.00110 0.00270
Si2 0.00061 0.00083 -0.00099
Si3 -0.00001 -0.00067 -0.00010
Si4 -0.00118 0.00185 0.00035
Si5 -0.00025 0.00192 0.00303
Si6 0.00017 -0.00958 -0.03287
Si7 -0.00018 -0.00066 -0.00067
Si8 0.00058 -0.00087 -0.00237
Fe1 -0.00029 -0.00024 0.00366
Fe2 -0.00001 0.00033 0.00097
Fe3 -0.00045 -0.00056 -0.00121
Fe4 0.00018 0.00005 0.00040
Fe5 -0.00006 0.00001 -0.00045
Fe6 -0.00030 0.00043 0.00102
Se1 0.00005 0.00004 -0.00085
Se2 0.00016 0.00003 -0.00042
Se3 -0.00065 -0.00031 -0.00014
Se4 -0.00037 0.00092 0.00036
Se5 0.00003 -0.00131 -0.00003
Se6 -0.00019 -0.01902 -0.00596
Se7 0.00026 0.00069 0.00077
Se8 -0.00002 -0.00028 0.00017
Se9 0.00006 -0.00111 -0.00249
Se10 0.00022 -0.00051 -0.00004
Se11 -0.00131 -0.00184 -0.00140
Se12 -0.00029 -0.00011 -0.00115
Se13 -0.00025 0.01595 0.00392
Se14 0.00029 -0.00043 -0.00200
Se15 -0.00025 -0.00048 -0.00199
Se16 0.00002 0.00023 -0.00025
Se17 0.00164 0.00139 0.00170
Se18 -0.00009 -0.00026 0.00017
Se19 -0.00017 0.00057 0.00182
Se20 0.00026 0.00046 -0.00078
Se21 0.00034 -0.00067 -0.00206
Se22 0.00105 -0.00050 -0.00033
Se23 -0.00015 0.00089 -0.00162
Se24 0.00020 -0.00036 -0.00017

F2 moved by 0.01500 0.00006 0.00003
F1 0.00002 0.00125 -0.00059
F2 -0.02391 -0.00140 0.00203
Si1 -0.00002 0.00014 -0.00008
Si2 0.01640 0.00085 -0.00103
Si3 0.00008 -0.00060 -0.00007
Si4 -0.00127 0.00236 0.00044
Si5 -0.00021 0.00017 0.00017
Si6 0.00027 -0.00002 0.00213
Si7 -0.00018 -0.00043 -0.00076
Si8 0.00060 -0.00130 -0.00279
Fe1 -0.00034 0.00006 0.00086
Fe2 -0.00001 0.00030 0.00067
Fe3 -0.00045 -0.00082 -0.00136
Fe4 0.00113 0.00008 0.00165
Fe5 -0.00010 -0.00032 -0.00094
Fe6 -0.00017 0.00050 0.00146
Se1 0.00004 0.00049 -0.00080
Se2 0.00028 0.00031 -0.00090
Se3 -0.00070 -0.00041 -0.00006
Se4 0.01248 0.00082 0.00062
Se5 0.00003 -0.00167 0.00001
Se6 0.00018 -0.00099 -0.00223
Se7 0.00028 0.00076 0.00096
Se8 0.00009 -0.00036 0.00083
Se9 -0.00018 -0.00090 -0.00113
Se10 0.00023 -0.00066 0.00029
Se11 -0.00136 -0.00213 -0.00122
Se12 -0.00034 -0.00013 0.00040
Se13 -0.00007 -0.00061 0.00244
Se14 0.00020 0.00059 -0.00119
Se15 -0.00003 0.00058 0.00033
Se16 0.00002 0.00034 -0.00008
Se17 0.00178 0.00166 0.00194
Se18 -0.00544 -0.00057 -0.00018
Se19 -0.00017 0.00057 0.00204
Se20 0.00028 0.00066 -0.00067
Se21 -0.00005 0.00014 -0.00100
Se22 0.00059 0.00015 -0.00142
Se23 -0.00013 0.00105 -0.00147
Se24 0.00017 -0.00049 0.00070

F2 moved by -0.01500 -0.00006 -0.00003
F1 0.00005 0.00126 -0.00060
F2 0.02398 -0.00154 0.00345
Si1 -0.00021 0.00016 -0.00013
Si2 -0.01523 0.00162 -0.00266
Si3 -0.00011 -0.00068 -0.00005
Si4 -0.00128 0.00237 0.00045
Si5 -0.00028 0.00004 0.00017
Si6 0.00021 -0.00005 0.00216
Si7 -0.00017 -0.00042 -0.00077
Si8 0.00061 -0.00130 -0.00279
Fe1 -0.00025 0.00006 0.00085
Fe2 -0.00001 0.00030 0.00067
Fe3 -0.00046 -0.00080 -0.00135
Fe4 -0.00079 0.00006 0.00167
Fe5 -0.00011 -0.00032 -0.00094
Fe6 -0.00038 0.00046 0.00145
Se1 0.00007 0.00051 -0.00077
Se2 0.00001 0.00031 -0.00090
Se3 -0.00071 -0.00042 -0.00006
Se4 -0.01319 0.00054 0.00068
Se5 0.00004 -0.00168 0.00000
Se6 -0.00032 -0.00105 -0.00219
Se7 0.00023 0.00078 0.00093
Se8 0.00009 -0.00035 0.00085
Se9 0.00029 -0.00080 -0.00104
Se10 0.00026 -0.00066 0.00029
Se11 -0.00137 -0.00213 -0.00122
Se12 -0.00026 -0.00008 0.00042
Se13 -0.00004 -0.00060 0.00244
Se14 0.00042 0.00063 -0.00133
Se15 0.00000 0.00058 0.00035
Se16 0.00002 0.00035 -0.00008
Se17 0.00179 0.00166 0.00194
Se18 0.00524 -0.00057 -0.00032
Se19 -0.00016 0.00057 0.00205
Se20 0.00027 0.00066 -0.00068
Se21 0.00075 -0.00019 -0.00072
Se22 0.00099 0.00020 -0.00148
Se23 -0.00014 0.00105 -0.00147
Se24 0.00018 -0.00049 0.00072

F2 moved by 0.00012 0.01500 -0.00009
F1 0.00002 0.00246 -0.00042
F2 0.00005 -0.12462 0.17790
Si1 -0.00008 -0.00039 -0.00152
Si2 0.00016 0.11875 -0.16758
Si3 -0.00002 -0.00100 0.00000
Si4 -0.00125 0.00217 0.00047
Si5 -0.00029 0.00202 0.00471
Si6 0.00025 -0.00162 0.00165
Si7 -0.00018 -0.00040 -0.00076
Si8 0.00060 -0.00113 -0.00269
Fe1 -0.00032 -0.00016 0.00147
Fe2 -0.00001 0.00028 0.00075
Fe3 -0.00046 -0.00087 -0.00127
Fe4 0.00015 0.00455 0.00447
Fe5 -0.00009 -0.00014 -0.00071
Fe6 -0.00028 0.00103 0.00140
Se1 0.00004 0.00096 -0.00025
Se2 0.00015 -0.00107 -0.00198
Se3 -0.00069 -0.00039 -0.00010
Se4 -0.00004 0.00509 -0.02083
Se5 0.00004 -0.00153 -0.00004
Se6 -0.00004 -0.00021 -0.00276
Se7 0.00026 0.00076 0.00065
Se8 0.00005 -0.00038 0.00042
Se9 -0.00006 0.00030 -0.00014
Se10 0.00026 -0.00059 0.00016
Se11 -0.00135 -0.00203 -0.00131
Se12 -0.00028 -0.00019 -0.00088
Se13 -0.00006 -0.00038 0.00250
Se14 0.00033 0.00027 -0.00161
Se15 -0.00009 0.00037 0.00026
Se16 0.00002 0.00031 -0.00012
Se17 0.00174 0.00157 0.00189
Se18 -0.00010 -0.00607 0.00949
Se19 -0.00017 0.00061 0.00211
Se20 0.00027 0.00064 -0.00068
Se21 0.00057 0.00052 -0.00387
Se22 0.00085 -0.00024 -0.00051
Se23 -0.00014 0.00099 -0.00152
Se24 0.00018 -0.00022 0.00123

F2 moved by -0.00012 -0.01500 0.00009
F1 0.00005 0.00005 -0.00078
F2 -0.00004 0.12276 -0.18202
Si1 -0.00015 0.00068 0.00129
Si2 0.00108 -0.11758 0.17338
Si3 -0.00001 -0.00027 -0.00012
Si4 -0.00131 0.00256 0.00043
Si5 -0.00021 -0.00178 -0.00435
Si6 0.00023 0.00153 0.00264
Si7 -0.00017 -0.00045 -0.00077
Si8 0.00062 -0.00147 -0.00289
Fe1 -0.00027 0.00028 0.00024
Fe2 -0.00001 0.00033 0.00060
Fe3 -0.00046 -0.00076 -0.00145
Fe4 0.00019 -0.00445 -0.00116
Fe5 -0.00012 -0.00050 -0.00117
Fe6 -0.00028 -0.00007 0.00152
Se1 0.00006 0.00005 -0.00132
Se2 0.00013 0.00168 0.00018
Se3 -0.00072 -0.00044 -0.00002
Se4 -0.00069 -0.00348 0.02232
Se5 0.00003 -0.00182 0.00004
Se6 -0.00010 -0.00182 -0.00166
Se7 0.00026 0.00077 0.00124
Se8 0.00013 -0.00033 0.00126
Se9 0.00017 -0.00206 -0.00207
Se10 0.00023 -0.00073 0.00041
Se11 -0.00138 -0.00224 -0.00113
Se12 -0.00032 -0.00003 0.00169
Se13 -0.00006 -0.00083 0.00237
Se14 0.00029 0.00094 -0.00091
Se15 0.00006 0.00079 0.00042
Se16 0.00002 0.00038 -0.00004
Se17 0.00182 0.00176 0.00200
Se18 -0.00011 0.00494 -0.01000
Se19 -0.00016 0.00053 0.00198
Se20 0.00028 0.00068 -0.00066
Se21 0.00014 -0.00054 0.00211
Se22 0.00074 0.00059 -0.00239
Se23 -0.00013 0.00111 -0.00141
Se24 0.00016 -0.00076 0.00020

F2 moved by 0.00004 0.00335 0.01462
F1 0.00004 0.00081 -0.00119
F2 -0.00071 0.15203 -0.36271
Si1 -0.00008 -0.00086 -0.00404
Si2 0.00142 -0.14930 0.33965
Si3 0.00003 0.00095 -0.00065
Si4 -0.00126 0.00254 0.00018
Si5 -0.00026 -0.00061 -0.00588
Si6 0.00024 0.00102 0.00385
Si7 -0.00017 -0.00010 -0.00099
Si8 0.00060 -0.00129 -0.00308
Fe1 -0.00035 -0.00011 0.00101
Fe2 -0.00001 0.00026 0.00050
Fe3 -0.00042 -0.00084 -0.00150
Fe4 0.00020 0.00459 -0.00141
Fe5 -0.00009 -0.00033 -0.00109
Fe6 -0.00023 0.00203 0.00293
Se1 0.00005 0.00204 0.00050
Se2 0.00009 -0.00079 -0.00222
Se3 -0.00069 -0.00044 0.00008
Se4 -0.00023 -0.00439 0.00096
Se5 0.00003 -0.00161 0.00019
Se6 -0.00008 -0.00137 -0.00281
Se7 0.00027 0.00051 0.00167
Se8 0.00012 -0.00039 0.00074
Se9 -0.00005 -0.00091 0.00144
Se10 0.00026 -0.00067 0.00029
Se11 -0.00136 -0.00231 -0.00110
Se12 -0.00033 -0.00122 0.00218
Se13 -0.00005 -0.00097 0.00186
Se14 0.00029 0.00122 -0.00091
Se15 0.00015 0.00064 0.00079
Se16 0.00002 0.00033 0.00009
Se17 0.00175 0.00181 0.00215
Se18 -0.00016 -0.00388 0.02488
Se19 -0.00017 0.00057 0.00229
Se20 0.00026 0.00071 -0.00068
Se21 0.00026 0.00011 0.00151
Se22 0.00063 0.00001 0.00004
Se23 -0.00012 0.00094 -0.00131
Se24 0.00013 -0.00071 0.00177

F2 moved by -0.00004 -0.00335 -0.01462
F1 0.00003 0.00167 0.00000
F2 0.00070 -0.13959 0.34313
Si1 -0.00015 0.00115 0.00383
Si2 -0.00018 0.13596 -0.31877
Si3 -0.00006 -0.00223 0.00053
Si4 -0.00129 0.00219 0.00071
Si5 -0.00024 0.00078 0.00617
Si6 0.00024 -0.00106 0.00043
Si7 -0.00018 -0.00075 -0.00053
Si8 0.00061 -0.00131 -0.00250
Fe1 -0.00024 0.00023 0.00072
Fe2 -0.00001 0.00035 0.00085
Fe3 -0.00050 -0.00078 -0.00121
Fe4 0.00014 -0.00436 0.00478
Fe5 -0.00011 -0.00030 -0.00078
Fe6 -0.00033 -0.00106 0.00000
Se1 0.00006 -0.00103 -0.00210
Se2 0.00019 0.00139 0.00038
Se3 -0.00072 -0.00039 -0.00021
Se4 -0.00048 0.00610 -0.00011
Se5 0.00004 -0.00174 -0.00018
Se6 -0.00006 -0.00067 -0.00163
Se7 0.00024 0.00103 0.00021
Se8 0.00006 -0.00033 0.00094
Se9 0.00016 -0.00080 -0.00365
Se10 0.00024 -0.00065 0.00029
Se11 -0.00138 -0.00195 -0.00134
Se12 -0.00027 0.00101 -0.00134
Se13 -0.00006 -0.00024 0.00301
Se14 0.00033 -0.00001 -0.00158
Se15 -0.00018 0.00052 -0.00010
Se16 0.00002 0.00036 -0.00026
Se17 0.00181 0.00151 0.00173
Se18 -0.00004 0.00276 -0.02447
Se19 -0.00017 0.00056 0.00181
Se20 0.00029 0.00060 -0.00067
Se21 0.00045 -0.00014 -0.00320
Se22 0.00096 0.00032 -0.00293
Se23 -0.00015 0.00115 -0.00163
Se24 0.00022 -0.00028 -0.00034

Si1 moved by 0.01500 0.00006 0.00003
F1 -0.00004 0.00125 -0.00060
F2 0.00011 -0.00078 0.00107
Si1 -0.13759 -0.00250 -0.00416
Si2 0.00064 0.00037 -0.00018
Si3 -0.00037 -0.00066 -0.00008
Si4 -0.00128 0.00237 0.00044
Si5 -0.00027 0.00013 0.00014
Si6 0.00034 -0.00003 0.00216
Si7 -0.00417 -0.00044 -0.00077
Si8 0.00064 -0.00130 -0.00278
Fe1 -0.00029 0.00006 0.00086
Fe2 -0.00001 0.00030 0.00067
Fe3 -0.00046 -0.00081 -0.00136
Fe4 0.00015 0.00009 0.00167
Fe5 -0.00011 -0.00032 -0.00094
Fe6 -0.00028 0.00048 0.00146
Se1 0.00890 0.00105 -0.00066
Se2 0.00013 0.00031 -0.00090
Se3 -0.00070 -0.00041 -0.00006
Se4 -0.00082 0.00084 0.00051
Se5 0.00003 -0.00168 0.00001
Se6 -0.00006 -0.00102 -0.00221
Se7 0.00061 0.00070 0.00098
Se8 0.00009 -0.00036 0.00084
Se9 0.12184 0.00123 0.00228
Se10 0.00025 -0.00066 0.00029
Se11 -0.00138 -0.00213 -0.00121
Se12 -0.00008 -0.00009 0.00041
Se13 -0.00058 -0.00061 0.00243
Se14 0.00010 0.00069 -0.00128
Se15 -0.00001 0.00058 0.00034
Se16 -0.00006 0.00035 -0.00008
Se17 0.00176 0.00166 0.00194
Se18 -0.00016 -0.00059 -0.00017
Se19 0.00152 0.00057 0.00205
Se20 0.00027 0.00066 -0.00067
Se21 0.00081 -0.00004 -0.00085
Se22 0.00079 0.00017 -0.00144
Se23 -0.00013 0.00105 -0.00147
Se24 0.00983 -0.00047 0.00133

Si1 moved by -0.01500 -0.00006 -0.00003
F1 0.00011 0.00126 -0.00060
F2 -0.00007 -0.00084 0.00103
Si1 0.13737 -0.00109 -0.00315
Si2 0.00055 0.00042 -0.00009
Si3 0.00034 -0.00062 -0.00006
Si4 -0.00128 0.00237 0.00045
Si5 -0.00023 0.00009 0.00014
Si6 0.00014 -0.00003 0.00217
Si7 0.00382 -0.00039 -0.00073
Si8 0.00057 -0.00131 -0.00280
Fe1 -0.00029 0.00006 0.00086
Fe2 -0.00001 0.00030 0.00067
Fe3 -0.00046 -0.00081 -0.00136
Fe4 0.00018 0.00007 0.00164
Fe5 -0.00010 -0.00032 -0.00094
Fe6 -0.00027 0.00048 0.00146
Se1 -0.00880 0.00080 -0.00069
Se2 0.00015 0.00031 -0.00090
Se3 -0.00071 -0.00041 -0.00006
Se4 0.00010 0.00088 0.00064
Se5 0.00003 -0.00168 0.00000
Se6 -0.00008 -0.00102 -0.00222
Se7 -0.00010 0.00083 0.00092
Se8 0.00009 -0.00036 0.00084
Se9 -0.12175 0.00033 0.00150
Se10 0.00025 -0.00066 0.00029
Se11 -0.00136 -0.00213 -0.00122
Se12 -0.00052 -0.00012 0.00043
Se13 0.00047 -0.00061 0.00243
Se14 0.00051 0.00051 -0.00122
Se15 -0.00001 0.00058 0.00034
Se16 0.00010 0.00035 -0.00009
Se17 0.00180 0.00166 0.00194
Se18 -0.00004 -0.00058 -0.00018
Se19 -0.00186 0.00057 0.00205
Se20 0.00028 0.00066 -0.00067
Se21 -0.00011 0.00000 -0.00085
Se22 0.00079 0.00017 -0.00144
Se23 -0.00014 0.00105 -0.00147
Se24 -0.00948 -0.00076 0.00093

Si1 moved by 0.00012 0.01500 -0.00009
F1 0.00003 0.00195 -0.00177
F2 0.00001 -0.00133 0.00012
Si1 -0.00104 -0.22567 -0.05033
Si2 0.00059 0.00402 0.00236
Si3 -0.00004 0.00059 -0.00098
Si4 -0.00125 0.00228 -0.00033
Si5 -0.00034 0.00361 0.00099
Si6 0.00024 0.00095 0.00559
Si7 -0.00014 -0.03168 0.02821
Si8 0.00060 -0.00005 -0.00326
Fe1 -0.00031 -0.00015 0.00139
Fe2 -0.00003 0.00028 0.00056
Fe3 -0.00046 -0.00085 -0.00125
Fe4 0.00015 0.00040 0.00363
Fe5 -0.00009 -0.00053 -0.00099
Fe6 -0.00030 0.00016 0.00083
Se1 -0.00040 0.13978 0.01087
Se2 0.00016 0.00040 -0.00078
Se3 -0.00070 -0.00037 0.00023
Se4 -0.00034 -0.00082 -0.00013
Se5 0.00004 -0.00137 0.00039
Se6 -0.00006 -0.00095 -0.00327
Se7 0.00018 0.00020 0.00071
Se8 0.00005 -0.00029 0.00061
Se9 0.00142 0.05354 0.06065
Se10 0.00025 -0.00058 0.00012
Se11 -0.00136 -0.00221 -0.00143
Se12 -0.00027 -0.00043 0.00236
Se13 -0.00005 -0.00128 -0.00068
Se14 0.00049 0.00245 -0.00226
Se15 -0.00009 0.00040 0.00029
Se16 0.00004 -0.00036 0.00024
Se17 0.00175 0.00163 0.00252
Se18 -0.00009 -0.00188 -0.00212
Se19 -0.00015 0.01048 -0.00353
Se20 0.00026 0.00068 -0.00075
Se21 0.00034 -0.00170 -0.00142
Se22 0.00089 -0.00006 -0.00128
Se23 -0.00013 0.00050 -0.00133
Se24 0.00013 0.04827 -0.04477

Si1 moved by -0.00012 -0.01500 0.00009
F1 0.00004 0.00058 0.00049
F2 0.00003 -0.00027 0.00189
Si1 0.00066 0.23829 0.05314
Si2 0.00060 -0.00314 -0.00247
Si3 0.00002 -0.00177 0.00094
Si4 -0.00130 0.00240 0.00110
Si5 -0.00016 -0.00350 -0.00093
Si6 0.00024 -0.00100 -0.00103
Si7 -0.00021 0.03156 -0.03067
Si8 0.00061 -0.00242 -0.00239
Fe1 -0.00028 0.00023 0.00037
Fe2 0.00000 0.00032 0.00076
Fe3 -0.00046 -0.00078 -0.00146
Fe4 0.00019 -0.00024 -0.00028
Fe5 -0.00011 -0.00010 -0.00092
Fe6 -0.00026 0.00079 0.00206
Se1 0.00056 -0.14969 -0.01396
Se2 0.00012 0.00022 -0.00100
Se3 -0.00071 -0.00046 -0.00029
Se4 -0.00037 0.00247 0.00121
Se5 0.00002 -0.00192 -0.00030
Se6 -0.00008 -0.00109 -0.00132
Se7 0.00034 0.00129 0.00117
Se8 0.00013 -0.00042 0.00106
Se9 -0.00122 -0.05687 -0.06275
Se10 0.00024 -0.00073 0.00044
Se11 -0.00137 -0.00206 -0.00095
Se12 -0.00033 0.00007 -0.00143
Se13 -0.00007 0.00008 0.00548
Se14 0.00013 -0.00116 -0.00027
Se15 0.00006 0.00075 0.00040
Se16 0.00000 0.00103 -0.00038
Se17 0.00181 0.00171 0.00142
Se18 -0.00011 0.00067 0.00169
Se19 -0.00018 -0.00946 0.00787
Se20 0.00029 0.00065 -0.00062
Se21 0.00036 0.00170 -0.00021
Se22 0.00071 0.00040 -0.00159
Se23 -0.00014 0.00149 -0.00157
Se24 0.00021 -0.04961 0.04528

Si1 moved by 0.00004 0.00335 0.01462
F1 0.00002 0.00379 -0.00424
F2 0.00005 -0.00231 -0.00276
Si1 -0.00028 -0.10607 -0.30467
Si2 0.00055 0.00659 0.00775
Si3 -0.00003 -0.00137 -0.00349
Si4 -0.00118 0.00167 -0.00001
Si5 -0.00021 0.00160 -0.00141
Si6 0.00026 0.00189 0.01277
Si7 -0.00030 0.02109 0.01052
Si8 0.00059 -0.00046 -0.00240
Fe1 -0.00041 -0.00100 0.00276
Fe2 -0.00001 0.00029 0.00090
Fe3 -0.00045 -0.00099 -0.00101
Fe4 0.00014 0.00047 0.00526
Fe5 -0.00006 0.00002 -0.00044
Fe6 -0.00032 -0.00015 0.00001
Se1 -0.00017 0.04673 0.03024
Se2 0.00019 0.00060 -0.00040
Se3 -0.00065 -0.00031 -0.00002
Se4 -0.00025 -0.00181 -0.00134
Se5 0.00003 -0.00107 0.00021
Se6 -0.00001 -0.00074 -0.00739
Se7 0.00024 0.00151 0.00229
Se8 -0.00003 -0.00029 0.00007
Se9 0.00023 0.07434 0.14772
Se10 0.00026 -0.00029 -0.00049
Se11 -0.00132 -0.00179 -0.00135
Se12 -0.00029 -0.00168 0.00407
Se13 -0.00004 -0.00420 -0.00100
Se14 0.00019 0.00187 -0.00168
Se15 -0.00020 -0.00013 0.00028
Se16 0.00002 0.00013 0.00007
Se17 0.00165 0.00137 0.00178
Se18 -0.00006 -0.00288 -0.00425
Se19 -0.00015 -0.00304 0.00313
Se20 0.00027 0.00049 -0.00074
Se21 0.00038 -0.00123 -0.00020
Se22 0.00106 -0.00060 -0.00073
Se23 -0.00015 0.00060 -0.00150
Se24 0.00046 -0.03264 0.11169

Si1 moved by -0.00004 -0.00335 -0.01462
F1 0.00006 -0.00128 0.00301
F2 -0.00001 0.00072 0.00488
Si1 -0.00001 0.10201 0.30872
Si2 0.00064 -0.00578 -0.00807
Si3 0.00001 0.00027 0.00347
Si4 -0.00137 0.00305 0.00086
Si5 -0.00029 -0.00139 0.00155
Si6 0.00022 -0.00194 -0.00833
Si7 -0.00005 -0.02300 -0.01236
Si8 0.00063 -0.00209 -0.00323
Fe1 -0.00018 0.00110 -0.00102
Fe2 -0.00001 0.00031 0.00044
Fe3 -0.00047 -0.00063 -0.00171
Fe4 0.00020 -0.00031 -0.00194
Fe5 -0.00015 -0.00066 -0.00146
Fe6 -0.00024 0.00112 0.00293
Se1 0.00028 -0.04634 -0.03167
Se2 0.00009 0.00002 -0.00141
Se3 -0.00075 -0.00053 -0.00008
Se4 -0.00046 0.00349 0.00246
Se5 0.00003 -0.00227 -0.00017
Se6 -0.00013 -0.00130 0.00290
Se7 0.00028 -0.00004 -0.00044
Se8 0.00021 -0.00043 0.00162
Se9 -0.00006 -0.07366 -0.14742
Se10 0.00023 -0.00103 0.00105
Se11 -0.00142 -0.00249 -0.00107
Se12 -0.00031 0.00135 -0.00322
Se13 -0.00007 0.00303 0.00576
Se14 0.00044 -0.00076 -0.00075
Se15 0.00016 0.00129 0.00040
Se16 0.00002 0.00054 -0.00022
Se17 0.00191 0.00197 0.00214
Se18 -0.00014 0.00171 0.00390
Se19 -0.00019 0.00435 0.00094
Se20 0.00028 0.00083 -0.00061
Se21 0.00032 0.00121 -0.00147
Se22 0.00053 0.00094 -0.00217
Se23 -0.00012 0.00146 -0.00142
Se24 -0.00012 0.03515 -0.11678

Si2 moved by 0.01500 0.00006 0.00003
F1 0.00006 0.00126 -0.00061
F2 0.01585 -0.00218 0.00376
Si1 -0.00008 0.00016 -0.00011
Si2 -0.15101 0.00448 -0.00299
Si3 -0.00001 -0.00064 -0.00006
Si4 -0.00133 0.00239 0.00046
Si5 -0.00026 0.00010 0.00017
Si6 0.00019 -0.00003 0.00218
Si7 -0.00018 -0.00042 -0.00077
Si8 0.00064 -0.00132 -0.00281
Fe1 -0.00023 0.00008 0.00087
Fe2 -0.00002 0.00030 0.00067
Fe3 -0.00050 -0.00077 -0.00135
Fe4 -0.00071 0.00008 0.00174
Fe5 -0.00013 -0.00032 -0.00094
Fe6 -0.00056 0.00041 0.00143
Se1 0.00004 0.00050 -0.00079
Se2 -0.00002 0.00031 -0.00088
Se3 -0.00074 -0.00042 -0.00006
Se4 0.12056 -0.00145 0.00100
Se5 0.00007 -0.00169 0.00000
Se6 -0.00044 -0.00108 -0.00217
Se7 0.00026 0.00077 0.00095
Se8 0.00010 -0.00034 0.00085
Se9 -0.00022 -0.00089 -0.00115
Se10 0.00023 -0.00067 0.00027
Se11 -0.00140 -0.00216 -0.00121
Se12 -0.00030 -0.00010 0.00041
Se13 0.00003 -0.00058 0.00243
Se14 0.00031 0.00061 -0.00125
Se15 -0.00001 0.00060 0.00047
Se16 0.00002 0.00035 -0.00008
Se17 0.00186 0.00168 0.00195
Se18 0.01566 -0.00108 -0.00057
Se19 -0.00017 0.00057 0.00205
Se20 0.00027 0.00066 -0.00069
Se21 0.00036 -0.00001 -0.00086
Se22 0.00179 0.00030 -0.00153
Se23 -0.00014 0.00106 -0.00146
Se24 0.00015 -0.00049 0.00070

Si2 moved by -0.01500 -0.00006 -0.00003
F1 0.00002 0.00125 -0.00059
F2 -0.01578 -0.00133 0.00199
Si1 -0.00016 0.00014 -0.00009
Si2 0.15216 0.00568 -0.00084
Si3 -0.00002 -0.00064 -0.00006
Si4 -0.00122 0.00235 0.00044
Si5 -0.00024 0.00011 0.00016
Si6 0.00029 -0.00004 0.00213
Si7 -0.00017 -0.00043 -0.00076
Si8 0.00057 -0.00129 -0.00278
Fe1 -0.00035 0.00004 0.00084
Fe2 0.00000 0.00031 0.00068
Fe3 -0.00041 -0.00085 -0.00137
Fe4 0.00104 0.00013 0.00171
Fe5 -0.00008 -0.00033 -0.00094
Fe6 0.00000 0.00055 0.00147
Se1 0.00007 0.00050 -0.00080
Se2 0.00030 0.00029 -0.00093
Se3 -0.00067 -0.00041 -0.00006
Se4 -0.12127 -0.00350 0.00070
Se5 0.00000 -0.00167 0.00001
Se6 0.00030 -0.00097 -0.00225
Se7 0.00025 0.00077 0.00094
Se8 0.00009 -0.00036 0.00083
Se9 0.00033 -0.00082 -0.00104
Se10 0.00027 -0.00065 0.00031
Se11 -0.00133 -0.00211 -0.00122
Se12 -0.00030 -0.00011 0.00041
Se13 -0.00014 -0.00062 0.00244
Se14 0.00031 0.00061 -0.00126
Se15 -0.00001 0.00055 0.00022
Se16 0.00002 0.00034 -0.00008
Se17 0.00170 0.00166 0.00194
Se18 -0.01585 -0.00093 -0.00060
Se19 -0.00017 0.00057 0.00205
Se20 0.00028 0.00066 -0.00065
Se21 0.00035 -0.00003 -0.00086
Se22 -0.00021 0.00005 -0.00134
Se23 -0.00013 0.00104 -0.00147
Se24 0.00020 -0.00049 0.00072

Si2 moved by 0.00012 0.01500 -0.00009
F1 0.00006 -0.00125 -0.00048
F2 -0.00042 0.11711 -0.17713
Si1 -0.00016 0.00373 0.00534
Si2 0.00015 -0.38224 0.12016
Si3 -0.00001 -0.00061 -0.00032
Si4 -0.00132 0.00348 0.00122
Si5 -0.00025 -0.00085 -0.00227
Si6 0.00021 0.00255 0.00114
Si7 -0.00018 -0.00030 -0.00105
Si8 0.00059 -0.00268 -0.00323
Fe1 -0.00027 0.00060 -0.00083
Fe2 0.00000 0.00037 0.00040
Fe3 -0.00041 -0.00074 -0.00187
Fe4 0.00023 -0.02378 -0.00626
Fe5 -0.00013 -0.00099 -0.00182
Fe6 -0.00030 -0.00349 -0.00107
Se1 0.00005 -0.00146 -0.00219
Se2 0.00015 0.00622 0.00514
Se3 -0.00071 -0.00058 -0.00018
Se4 0.00074 0.17341 -0.00130
Se5 -0.00001 -0.00259 -0.00039
Se6 -0.00006 -0.00203 -0.00024
Se7 0.00026 0.00082 0.00122
Se8 0.00017 0.00019 0.00211
Se9 0.00012 -0.00187 -0.00046
Se10 0.00016 -0.00082 0.00081
Se11 -0.00138 -0.00257 -0.00098
Se12 -0.00029 0.00031 0.00103
Se13 -0.00006 -0.00096 0.00309
Se14 0.00026 0.00041 -0.00099
Se15 0.00027 0.00210 0.00108
Se16 0.00003 0.00073 0.00003
Se17 0.00182 0.00210 0.00213
Se18 -0.00060 0.11100 0.06511
Se19 -0.00016 0.00038 0.00176
Se20 0.00031 0.00087 -0.00060
Se21 0.00038 0.00115 0.00009
Se22 0.00068 0.00153 -0.00465
Se23 -0.00011 0.00181 -0.00136
Se24 0.00019 -0.00103 -0.00222

Si2 moved by -0.00012 -0.01500 0.00009
F1 0.00001 0.00371 -0.00072
F2 0.00042 -0.11916 0.17341
Si1 -0.00007 -0.00347 -0.00560
Si2 0.00130 0.38386 -0.11946
Si3 -0.00002 -0.00066 0.00021
Si4 -0.00124 0.00128 -0.00032
Si5 -0.00024 0.00102 0.00253
Si6 0.00027 -0.00256 0.00319
Si7 -0.00017 -0.00056 -0.00049
Si8 0.00062 0.00007 -0.00238
Fe1 -0.00031 -0.00049 0.00257
Fe2 -0.00002 0.00024 0.00095
Fe3 -0.00051 -0.00087 -0.00085
Fe4 0.00010 0.02369 0.00955
Fe5 -0.00007 0.00034 -0.00007
Fe6 -0.00027 0.00445 0.00404
Se1 0.00006 0.00249 0.00062
Se2 0.00013 -0.00549 -0.00712
Se3 -0.00070 -0.00025 0.00006
Se4 -0.00164 -0.17542 0.00325
Se5 0.00007 -0.00077 0.00039
Se6 -0.00008 0.00001 -0.00422
Se7 0.00026 0.00072 0.00068
Se8 0.00001 -0.00092 -0.00039
Se9 -0.00002 0.00020 -0.00164
Se10 0.00034 -0.00049 -0.00025
Se11 -0.00135 -0.00171 -0.00145
Se12 -0.00031 -0.00053 -0.00018
Se13 -0.00005 -0.00025 0.00177
Se14 0.00035 0.00082 -0.00151
Se15 -0.00033 -0.00093 -0.00041
Se16 0.00001 -0.00004 -0.00019
Se17 0.00175 0.00123 0.00177
Se18 0.00037 -0.10873 -0.06130
Se19 -0.00017 0.00076 0.00234
Se20 0.00024 0.00044 -0.00075
Se21 0.00032 -0.00118 -0.00177
Se22 0.00094 -0.00119 0.00166
Se23 -0.00016 0.00030 -0.00157
Se24 0.00015 0.00006 0.00366

Si2 moved by 0.00004 0.00335 0.01462
F1 0.00001 0.00046 0.00032
F2 0.00071 -0.13170 0.31859
Si1 -0.00019 0.00332 0.00840
Si2 -0.00031 0.01795 -0.45043
Si3 0.00000 -0.00280 0.00044
Si4 -0.00129 0.00314 0.00162
Si5 -0.00024 0.00211 0.00997
Si6 0.00021 -0.00046 0.00018
Si7 -0.00019 -0.00095 -0.00067
Si8 0.00058 -0.00263 -0.00283
Fe1 -0.00019 0.00082 -0.00083
Fe2 0.00001 0.00039 0.00067
Fe3 -0.00048 -0.00091 -0.00194
Fe4 0.00004 -0.01169 0.01644
Fe5 -0.00012 -0.00075 -0.00143
Fe6 -0.00028 -0.00326 -0.00236
Se1 0.00005 -0.00269 -0.00325
Se2 0.00024 0.00353 0.00552
Se3 -0.00070 -0.00053 -0.00040
Se4 0.00007 0.02467 0.02764
Se5 -0.00001 -0.00257 -0.00067
Se6 -0.00011 -0.00210 0.00023
Se7 0.00026 0.00110 -0.00001
Se8 0.00011 0.00017 0.00146
Se9 0.00017 0.00088 -0.00309
Se10 0.00016 -0.00066 0.00086
Se11 -0.00137 -0.00228 -0.00121
Se12 -0.00027 0.00156 -0.00277
Se13 -0.00007 -0.00007 0.00346
Se14 0.00031 -0.00065 -0.00160
Se15 0.00013 0.00143 0.00055
Se16 0.00004 0.00073 -0.00017
Se17 0.00177 0.00193 0.00188
Se18 -0.00042 0.10078 0.08536
Se19 -0.00017 0.00051 0.00155
Se20 0.00031 0.00081 -0.00050
Se21 0.00038 -0.00149 -0.00439
Se22 0.00072 0.00030 -0.00279
Se23 -0.00013 0.00190 -0.00159
Se24 0.00026 -0.00031 -0.00221

Si2 moved by -0.00004 -0.00335 -0.01462
F1 0.00006 0.00199 -0.00151
F2 -0.00073 0.14422 -0.33771
Si1 -0.00004 -0.00309 -0.00879
Si2 0.00160 -0.03927 0.46601
Si3 -0.00003 0.00158 -0.00057
Si4 -0.00127 0.00158 -0.00073
Si5 -0.00026 -0.00190 -0.00973
Si6 0.00027 0.00045 0.00409
Si7 -0.00016 0.00012 -0.00084
Si8 0.00063 0.00004 -0.00274
Fe1 -0.00039 -0.00071 0.00256
Fe2 -0.00004 0.00022 0.00069
Fe3 -0.00044 -0.00069 -0.00076
Fe4 0.00029 0.01170 -0.01270
Fe5 -0.00009 0.00012 -0.00043
Fe6 -0.00028 0.00423 0.00532
Se1 0.00006 0.00376 0.00171
Se2 0.00005 -0.00284 -0.00745
Se3 -0.00071 -0.00030 0.00028
Se4 -0.00079 -0.02126 -0.02646
Se5 0.00008 -0.00078 0.00068
Se6 -0.00003 0.00006 -0.00466
Se7 0.00025 0.00042 0.00191
Se8 0.00007 -0.00091 0.00024
Se9 -0.00007 -0.00254 0.00101
Se10 0.00033 -0.00066 -0.00030
Se11 -0.00137 -0.00198 -0.00123
Se12 -0.00033 -0.00182 0.00363
Se13 -0.00004 -0.00115 0.00142
Se14 0.00031 0.00185 -0.00084
Se15 -0.00018 -0.00024 0.00013
Se16 0.00000 -0.00004 0.00000
Se17 0.00180 0.00138 0.00201
Se18 0.00018 -0.09560 -0.08079
Se19 -0.00017 0.00063 0.00255
Se20 0.00024 0.00048 -0.00085
Se21 0.00033 0.00143 0.00271
Se22 0.00090 0.00001 -0.00020
Se23 -0.00014 0.00019 -0.00135
Se24 0.00008 -0.00068 0.00369

Si3 moved by 0.01500 0.00006 0.00003
F1 0.00004 0.00125 -0.00060
F2 0.00012 -0.00081 0.00112
Si1 -0.00047 0.00012 -0.00012
Si2 0.00060 0.00040 -0.00016
Si3 -0.13674 0.00062 0.00297
Si4 -0.00123 0.00236 0.00044
Si5 -0.00424 0.00008 0.00014
Si6 0.00023 -0.00003 0.00214
Si7 -0.00018 -0.00041 -0.00076
Si8 0.00064 -0.00128 -0.00280
Fe1 -0.00029 0.00006 0.00085
Fe2 -0.00002 0.00029 0.00066
Fe3 -0.00046 -0.00081 -0.00136
Fe4 0.00017 0.00008 0.00165
Fe5 -0.00010 -0.00032 -0.00095
Fe6 -0.00028 0.00048 0.00147
Se1 0.00028 0.00052 -0.00080
Se2 0.00014 0.00031 -0.00091
Se3 -0.00094 -0.00043 -0.00002
Se4 -0.00036 0.00085 0.00057
Se5 0.00000 -0.00167 0.00001
Se6 -0.00007 -0.00103 -0.00221
Se7 0.12087 -0.00054 -0.00193
Se8 0.00009 -0.00036 0.00084
Se9 0.00039 -0.00091 -0.00106
Se10 0.00025 -0.00066 0.00029
Se11 -0.00142 -0.00215 -0.00121
Se12 0.00850 -0.00028 0.00038
Se13 -0.00002 -0.00061 0.00244
Se14 0.00951 0.00085 -0.00136
Se15 -0.00001 0.00058 0.00034
Se16 -0.00004 0.00036 -0.00006
Se17 0.00179 0.00166 0.00195
Se18 -0.00010 -0.00058 -0.00016
Se19 0.00024 0.00055 0.00205
Se20 0.00029 0.00066 -0.00068
Se21 0.00200 -0.00002 -0.00085
Se22 0.00080 0.00018 -0.00145
Se23 0.00010 0.00104 -0.00155
Se24 -0.00006 -0.00039 0.00068

Si3 moved by -0.01500 -0.00006 -0.00003
F1 0.00004 0.00125 -0.00060
F2 -0.00007 -0.00079 0.00101
Si1 0.00024 0.00017 -0.00007
Si2 0.00059 0.00039 -0.00017
Si3 0.13669 0.00198 0.00396
Si4 -0.00133 0.00238 0.00044
Si5 0.00374 0.00009 0.00012
Si6 0.00025 -0.00003 0.00215
Si7 -0.00017 -0.00046 -0.00077
Si8 0.00058 -0.00132 -0.00278
Fe1 -0.00029 0.00006 0.00085
Fe2 0.00000 0.00032 0.00068
Fe3 -0.00045 -0.00081 -0.00136
Fe4 0.00017 0.00008 0.00165
Fe5 -0.00010 -0.00032 -0.00093
Fe6 -0.00028 0.00048 0.00146
Se1 -0.00017 0.00049 -0.00079
Se2 0.00014 0.00031 -0.00090
Se3 -0.00046 -0.00040 -0.00009
Se4 -0.00036 0.00085 0.00057
Se5 0.00007 -0.00168 0.00001
Se6 -0.00007 -0.00102 -0.00221
Se7 -0.12033 -0.00117 -0.00215
Se8 0.00009 -0.00036 0.00084
Se9 -0.00028 -0.00079 -0.00113
Se10 0.00025 -0.00066 0.00029
Se11 -0.00132 -0.00212 -0.00122
Se12 -0.00910 -0.00077 0.00023
Se13 -0.00009 -0.00061 0.00243
Se14 -0.00890 0.00061 -0.00196
Se15 -0.00001 0.00058 0.00034
Se16 0.00008 0.00032 -0.00011
Se17 0.00177 0.00167 0.00194
Se18 -0.00010 -0.00058 -0.00017
Se19 -0.00057 0.00059 0.00204
Se20 0.00026 0.00065 -0.00067
Se21 -0.00130 -0.00002 -0.00086
Se22 0.00079 0.00017 -0.00144
Se23 -0.00037 0.00106 -0.00138
Se24 0.00041 -0.00058 0.00073

Si3 moved by 0.00012 0.01500 -0.00009
F1 0.00004 0.00092 -0.00053
F2 0.00006 -0.00112 0.00270
Si1 -0.00014 0.00127 -0.00124
Si2 0.00060 0.00040 -0.00229
Si3 -0.00077 -0.23556 -0.05437
Si4 -0.00129 0.00288 0.00286
Si5 -0.00020 -0.02947 0.02865
Si6 0.00024 0.00035 0.00144
Si7 -0.00027 0.00339 0.00076
Si8 0.00058 -0.00203 -0.00252
Fe1 -0.00029 0.00016 0.00077
Fe2 0.00007 0.00004 0.00128
Fe3 -0.00046 -0.00081 -0.00139
Fe4 0.00017 0.00011 0.00135
Fe5 -0.00010 -0.00011 -0.00053
Fe6 -0.00027 0.00061 0.00176
Se1 0.00008 0.00019 0.00087
Se2 0.00013 0.00028 -0.00108
Se3 -0.00064 -0.00150 -0.00106
Se4 -0.00036 0.00097 0.00095
Se5 -0.00002 -0.00269 -0.00120
Se6 -0.00008 -0.00113 -0.00186
Se7 0.00136 0.05787 0.06223
Se8 0.00010 -0.00048 0.00087
Se9 -0.00002 -0.00133 -0.00128
Se10 0.00024 -0.00065 0.00027
Se11 -0.00134 -0.00124 -0.00191
Se12 -0.00064 0.14806 0.01376
Se13 -0.00006 -0.00060 0.00286
Se14 0.00019 0.04707 -0.04365
Se15 0.00001 0.00062 0.00027
Se16 0.00003 0.00087 -0.00061
Se17 0.00175 0.00131 0.00137
Se18 -0.00011 -0.00038 0.00046
Se19 -0.00018 -0.00111 0.00129
Se20 0.00029 0.00061 -0.00061
Se21 0.00035 0.00908 -0.00694
Se22 0.00076 0.00015 -0.00156
Se23 -0.00018 0.00190 -0.00184
Se24 0.00037 0.00115 -0.00032

Si3 moved by -0.00012 -0.01500 0.00009
F1 0.00003 0.00152 -0.00074
F2 -0.00001 -0.00041 -0.00072
Si1 -0.00009 -0.00108 0.00094
Si2 0.00059 0.00038 0.00221
Si3 0.00088 0.22200 0.05137
Si4 -0.00127 0.00189 -0.00211
Si5 -0.00030 0.02887 -0.02756
Si6 0.00024 -0.00031 0.00309
Si7 -0.00007 -0.00421 -0.00213
Si8 0.00064 -0.00049 -0.00311
Fe1 -0.00030 -0.00006 0.00098
Fe2 -0.00010 0.00056 0.00004
Fe3 -0.00046 -0.00081 -0.00132
Fe4 0.00016 0.00004 0.00201
Fe5 -0.00010 -0.00053 -0.00137
Fe6 -0.00029 0.00034 0.00114
Se1 0.00003 0.00100 -0.00251
Se2 0.00015 0.00035 -0.00071
Se3 -0.00077 0.00063 0.00102
Se4 -0.00036 0.00072 0.00015
Se5 0.00009 -0.00061 0.00131
Se6 -0.00006 -0.00091 -0.00268
Se7 -0.00094 -0.05470 -0.06040
Se8 0.00008 -0.00023 0.00079
Se9 0.00013 -0.00035 -0.00088
Se10 0.00026 -0.00066 0.00030
Se11 -0.00139 -0.00306 -0.00050
Se12 0.00000 -0.13740 -0.01146
Se13 -0.00005 -0.00064 0.00192
Se14 0.00043 -0.04549 0.04200
Se15 -0.00004 0.00053 0.00041
Se16 0.00001 -0.00020 0.00048
Se17 0.00181 0.00203 0.00255
Se18 -0.00009 -0.00081 -0.00089
Se19 -0.00015 0.00222 0.00275
Se20 0.00026 0.00071 -0.00075
Se21 0.00035 -0.00899 0.00499
Se22 0.00083 0.00018 -0.00132
Se23 -0.00009 0.00014 -0.00105
Se24 -0.00003 -0.00216 0.00178

Si3 moved by 0.00004 0.00335 0.01462
F1 0.00004 0.00132 -0.00058
F2 0.00002 -0.00082 0.00082
Si1 -0.00012 -0.00061 -0.00364
Si2 0.00060 0.00014 -0.00006
Si3 -0.00011 -0.10289 -0.30656
Si4 -0.00123 0.00169 0.00686
Si5 -0.00034 0.02172 0.01142
Si6 0.00024 -0.00011 0.00219
Si7 -0.00015 0.00188 -0.00062
Si8 0.00053 -0.00417 -0.00095
Fe1 -0.00031 0.00012 0.00093
Fe2 0.00006 0.00069 0.00221
Fe3 -0.00047 -0.00073 -0.00133
Fe4 0.00018 0.00014 0.00174
Fe5 -0.00009 0.00028 0.00037
Fe6 -0.00027 0.00061 0.00184
Se1 0.00005 -0.00134 0.00214
Se2 0.00013 0.00029 -0.00122
Se3 -0.00069 -0.00151 -0.00157
Se4 -0.00035 0.00092 0.00057
Se5 -0.00005 -0.00406 -0.00403
Se6 -0.00008 -0.00105 -0.00223
Se7 0.00014 0.07306 0.14658
Se8 0.00009 -0.00062 0.00078
Se9 0.00004 -0.00016 0.00025
Se10 0.00024 -0.00058 0.00005
Se11 -0.00133 0.00001 -0.00281
Se12 -0.00043 0.04601 0.03101
Se13 -0.00005 -0.00066 0.00238
Se14 0.00072 -0.03305 0.11536
Se15 0.00000 0.00051 0.00016
Se16 0.00010 0.00157 -0.00171
Se17 0.00172 0.00120 0.00052
Se18 -0.00010 -0.00046 0.00000
Se19 -0.00014 -0.00063 0.00226
Se20 0.00030 0.00036 -0.00043
Se21 0.00037 -0.00333 0.00031
Se22 0.00076 0.00000 -0.00162
Se23 -0.00007 0.00381 -0.00131
Se24 0.00006 0.00046 -0.00007

Si3 moved by -0.00004 -0.00335 -0.01462
F1 0.00004 0.00117 -0.00064
F2 0.00003 -0.00077 0.00126
Si1 -0.00011 0.00078 0.00337
Si2 0.00059 0.00064 -0.00019
Si3 0.00012 0.10594 0.30239
Si4 -0.00133 0.00310 -0.00600
Si5 -0.00016 -0.02060 -0.01096
Si6 0.00024 0.00007 0.00219
Si7 -0.00020 -0.00278 -0.00085
Si8 0.00068 0.00151 -0.00466
Fe1 -0.00028 0.00000 0.00080
Fe2 -0.00008 -0.00008 -0.00088
Fe3 -0.00045 -0.00088 -0.00138
Fe4 0.00016 0.00003 0.00159
Fe5 -0.00011 -0.00091 -0.00226
Fe6 -0.00029 0.00035 0.00110
Se1 0.00006 0.00242 -0.00372
Se2 0.00015 0.00033 -0.00060
Se3 -0.00072 0.00062 0.00154
Se4 -0.00036 0.00078 0.00056
Se5 0.00012 0.00070 0.00405
Se6 -0.00006 -0.00100 -0.00223
Se7 0.00032 -0.07391 -0.14726
Se8 0.00009 -0.00010 0.00089
Se9 0.00007 -0.00150 -0.00240
Se10 0.00026 -0.00073 0.00051
Se11 -0.00140 -0.00431 0.00038
Se12 -0.00017 -0.04564 -0.03033
Se13 -0.00006 -0.00056 0.00246
Se14 -0.00008 0.03093 -0.11137
Se15 -0.00003 0.00064 0.00052
Se16 -0.00006 -0.00086 0.00156
Se17 0.00184 0.00213 0.00340
Se18 -0.00010 -0.00071 -0.00036
Se19 -0.00020 0.00176 0.00183
Se20 0.00025 0.00095 -0.00090
Se21 0.00034 0.00315 -0.00196
Se22 0.00083 0.00034 -0.00127
Se23 -0.00020 -0.00168 -0.00157
Se24 0.00028 -0.00132 0.00141

Si4 moved by 0.01500 0.00006 0.00003
F1 0.00003 0.00114 -0.00067
F2 0.00003 -0.00077 0.00107
Si1 -0.00012 0.00017 -0.00002
Si2 0.00055 0.00035 -0.00015
Si3 0.00004 -0.00064 0.00000
Si4 -0.13614 0.00460 -0.00457
Si5 -0.00022 0.00012 0.00023
Si6 0.00027 0.00029 0.00256
Si7 -0.00012 -0.00041 -0.00071
Si8 -0.00149 -0.00101 -0.00218
Fe1 -0.00014 0.00000 0.00095
Fe2 0.00045 0.00045 0.00029
Fe3 -0.00022 -0.00108 -0.00190
Fe4 0.00042 -0.00007 0.00131
Fe5 -0.00069 -0.00044 -0.00052
Fe6 0.00028 0.00083 0.00085
Se1 0.00003 0.00049 -0.00082
Se2 -0.00042 0.00038 -0.00041
Se3 0.11592 -0.00179 0.00335
Se4 -0.00042 0.00083 0.00065
Se5 0.01099 -0.00133 0.00171
Se6 -0.00011 -0.00081 -0.00275
Se7 -0.00010 0.00073 0.00094
Se8 0.00021 -0.00082 0.00043
Se9 0.00005 -0.00087 -0.00113
Se10 0.00006 -0.00073 0.00042
Se11 0.01194 -0.00225 -0.00201
Se12 -0.00035 -0.00011 0.00039
Se13 -0.00007 -0.00066 0.00232
Se14 0.00028 0.00059 -0.00129
Se15 -0.00035 0.00064 0.00079
Se16 0.00155 0.00040 -0.00003
Se17 -0.00347 0.00108 0.00190
Se18 -0.00002 -0.00048 -0.00016
Se19 -0.00034 0.00057 0.00205
Se20 0.00176 0.00071 -0.00043
Se21 0.00036 -0.00001 -0.00089
Se22 -0.00032 -0.00037 -0.00064
Se23 -0.00024 0.00081 -0.00157
Se24 0.00016 -0.00051 0.00066

Si4 moved by -0.01500 -0.00006 -0.00003
F1 0.00004 0.00135 -0.00054
F2 0.00002 -0.00082 0.00105
Si1 -0.00011 0.00013 -0.00019
Si2 0.00066 0.00041 -0.00017
Si3 -0.00006 -0.00064 -0.00012
Si4 0.13244 0.00391 -0.00105
Si5 -0.00028 0.00008 0.00007
Si6 0.00021 -0.00032 0.00177
Si7 -0.00024 -0.00043 -0.00081
Si8 0.00319 -0.00168 -0.00344
Fe1 -0.00045 0.00010 0.00080
Fe2 -0.00057 0.00000 0.00096
Fe3 -0.00084 -0.00053 -0.00078
Fe4 -0.00018 0.00015 0.00192
Fe5 0.00022 -0.00015 -0.00107
Fe6 -0.00105 0.00020 0.00203
Se1 0.00008 0.00052 -0.00076
Se2 0.00093 0.00024 -0.00144
Se3 -0.11799 -0.00219 0.00213
Se4 -0.00028 0.00088 0.00050
Se5 -0.01049 -0.00152 -0.00078
Se6 -0.00001 -0.00120 -0.00175
Se7 0.00059 0.00080 0.00097
Se8 -0.00011 0.00015 0.00112
Se9 0.00006 -0.00085 -0.00106
Se10 0.00061 -0.00060 0.00010
Se11 -0.01552 -0.00290 -0.00053
Se12 -0.00025 -0.00011 0.00044
Se13 -0.00004 -0.00056 0.00254
Se14 0.00034 0.00063 -0.00122
Se15 0.00038 0.00050 -0.00005
Se16 -0.00158 0.00033 -0.00013
Se17 0.00887 0.00205 0.00207
Se18 -0.00020 -0.00066 -0.00016
Se19 0.00002 0.00056 0.00204
Se20 -0.00133 0.00064 -0.00091
Se21 0.00035 -0.00002 -0.00083
Se22 0.00241 0.00069 -0.00209
Se23 -0.00004 0.00136 -0.00138
Se24 0.00018 -0.00048 0.00075

Si4 moved by 0.00012 0.01500 -0.00009
F1 0.00004 0.00147 -0.00020
F2 0.00002 -0.00097 0.00126
Si1 -0.00011 0.00014 -0.00071
Si2 0.00060 0.00133 0.00029
Si3 -0.00002 -0.00026 -0.00114
Si4 -0.00116 -0.23994 0.03025
Si5 -0.00025 0.00040 -0.00044
Si6 0.00023 -0.00076 0.00079
Si7 -0.00016 0.00060 -0.00008
Si8 0.00072 -0.00038 -0.00582
Fe1 -0.00015 0.00001 0.00074
Fe2 0.00014 0.01651 0.01008
Fe3 -0.00049 -0.00116 -0.00256
Fe4 0.00015 -0.00020 0.00092
Fe5 -0.00010 0.00671 -0.01113
Fe6 -0.00041 0.00037 -0.00122
Se1 0.00004 0.00043 -0.00162
Se2 0.00018 0.00034 0.00115
Se3 0.00021 0.04739 -0.06577
Se4 -0.00034 0.00081 0.00064
Se5 -0.00058 0.02135 0.03141
Se6 0.00009 -0.00047 -0.00157
Se7 0.00030 0.00088 0.00147
Se8 -0.00009 -0.00270 0.00326
Se9 0.00005 -0.00087 -0.00099
Se10 0.00011 -0.00254 0.00076
Se11 -0.00254 0.14187 0.00700
Se12 -0.00030 -0.00034 0.00037
Se13 -0.00005 -0.00045 0.00296
Se14 0.00031 0.00048 -0.00104
Se15 -0.00032 0.00178 0.00159
Se16 -0.00015 -0.00164 0.00051
Se17 0.00167 0.00369 0.00231
Se18 -0.00010 -0.00112 -0.00096
Se19 -0.00021 -0.00041 0.00262
Se20 0.00045 0.00364 -0.00257
Se21 0.00035 -0.00010 -0.00046
Se22 0.00131 -0.00002 0.00014
Se23 0.00039 0.00490 -0.00318
Se24 0.00016 -0.00073 0.00093

Si4 moved by -0.00012 -0.01500 0.00009
F1 0.00003 0.00097 -0.00114
F2 0.00002 -0.00059 0.00082
Si1 -0.00012 0.00026 0.00067
Si2 0.00058 -0.00086 -0.00080
Si3 0.00000 -0.00120 0.00062
Si4 -0.00137 0.23581 -0.02680
Si5 -0.00025 -0.00008 0.00094
Si6 0.00026 0.00089 0.00391
Si7 -0.00019 -0.00169 -0.00197
Si8 0.00047 -0.00548 -0.00236
Fe1 -0.00048 0.00034 0.00132
Fe2 -0.00023 -0.01639 -0.00904
Fe3 -0.00053 0.00010 0.00044
Fe4 0.00019 0.00053 0.00266
Fe5 -0.00015 -0.00659 0.00866
Fe6 -0.00016 0.00092 0.00497
Se1 0.00006 0.00052 0.00023
Se2 0.00011 0.00024 -0.00360
Se3 -0.00178 -0.04796 0.06566
Se4 -0.00037 0.00090 0.00048
Se5 0.00072 -0.02570 -0.03354
Se6 -0.00026 -0.00178 -0.00304
Se7 0.00021 0.00069 0.00058
Se8 0.00033 0.00180 -0.00152
Se9 0.00006 -0.00087 -0.00121
Se10 0.00046 0.00173 -0.00103
Se11 -0.00030 -0.13718 -0.00900
Se12 -0.00030 0.00025 0.00043
Se13 -0.00005 -0.00082 0.00174
Se14 0.00030 0.00066 -0.00137
Se15 0.00037 -0.00104 -0.00143
Se16 0.00025 0.00307 -0.00003
Se17 0.00213 0.00023 0.00353
Se18 -0.00011 0.00014 0.00093
Se19 -0.00012 0.00159 0.00153
Se20 0.00007 -0.00235 0.00166
Se21 0.00035 0.00006 -0.00127
Se22 0.00023 0.00036 -0.00357
Se23 -0.00065 -0.00136 0.00045
Se24 0.00019 -0.00012 0.00051

Si4 moved by 0.00004 0.00335 0.01462
F1 0.00004 0.00137 -0.00045
F2 0.00002 -0.00082 0.00083
Si1 -0.00012 -0.00054 -0.00048
Si2 0.00060 0.00129 0.00091
Si3 -0.00003 0.00186 0.00549
Si4 -0.00289 -0.02008 -0.23927
Si5 -0.00025 -0.00066 -0.00054
Si6 0.00023 -0.00040 0.00164
Si7 -0.00020 0.00111 0.00377
Si8 0.00064 -0.00651 -0.00331
Fe1 -0.00015 -0.00036 0.00052
Fe2 -0.00057 0.00840 -0.01088
Fe3 -0.00055 -0.00097 -0.00058
Fe4 0.00012 -0.00031 0.00116
Fe5 -0.00031 -0.00166 -0.00667
Fe6 -0.00040 -0.00001 -0.00138
Se1 0.00008 0.00098 -0.00221
Se2 0.00024 0.00042 0.00088
Se3 0.00057 -0.05003 0.11036
Se4 -0.00034 0.00073 0.00050
Se5 0.00064 0.03629 0.12538
Se6 0.00004 -0.00031 -0.00215
Se7 0.00026 -0.00036 -0.00052
Se8 -0.00028 -0.00193 0.00307
Se9 0.00005 -0.00080 -0.00124
Se10 0.00025 -0.00176 0.00154
Se11 -0.00175 0.02415 0.01659
Se12 -0.00032 -0.00140 0.00011
Se13 -0.00006 -0.00054 0.00265
Se14 0.00036 0.00100 -0.00322
Se15 -0.00034 0.00185 0.00153
Se16 -0.00017 0.00170 -0.00074
Se17 0.00249 0.00249 0.00599
Se18 -0.00011 -0.00115 -0.00112
Se19 -0.00011 0.00120 0.00105
Se20 0.00020 0.00159 -0.00334
Se21 0.00035 0.00002 -0.00111
Se22 0.00138 -0.00040 0.00038
Se23 0.00021 0.00640 -0.00496
Se24 0.00015 -0.00185 -0.00019

Si4 moved by -0.00004 -0.00335 -0.01462
F1 0.00003 0.00110 -0.00083
F2 0.00003 -0.00076 0.00127
Si1 -0.00012 0.00089 0.00037
Si2 0.00058 -0.00071 -0.00135
Si3 0.00001 -0.00327 -0.00586
Si4 0.00019 0.03352 0.24957
Si5 -0.00025 0.00092 0.00096
Si6 0.00025 0.00046 0.00290
Si7 -0.00015 -0.00211 -0.00561
Si8 0.00055 0.00200 -0.00381
Fe1 -0.00046 0.00063 0.00141
Fe2 0.00047 -0.00852 0.01221
Fe3 -0.00043 -0.00027 -0.00178
Fe4 0.00022 0.00058 0.00232
Fe5 0.00010 0.00134 0.00463
Fe6 -0.00016 0.00118 0.00484
Se1 0.00003 -0.00001 0.00074
Se2 0.00004 0.00017 -0.00310
Se3 -0.00193 0.04688 -0.11007
Se4 -0.00038 0.00098 0.00063
Se5 -0.00054 -0.04435 -0.13481
Se6 -0.00020 -0.00188 -0.00238
Se7 0.00025 0.00193 0.00250
Se8 0.00050 0.00116 -0.00140
Se9 0.00006 -0.00093 -0.00096
Se10 0.00029 0.00078 -0.00153
Se11 -0.00095 -0.03011 -0.01926
Se12 -0.00028 0.00126 0.00070
Se13 -0.00005 -0.00070 0.00211
Se14 0.00026 0.00018 0.00078
Se15 0.00036 -0.00097 -0.00119
Se16 0.00025 -0.00057 0.00096
Se17 0.00118 0.00109 -0.00093
Se18 -0.00010 0.00011 0.00098
Se19 -0.00022 -0.00003 0.00307
Se20 0.00033 -0.00033 0.00236
Se21 0.00036 -0.00005 -0.00061
Se22 0.00016 0.00075 -0.00362
Se23 -0.00048 -0.00327 0.00216
Se24 0.00020 0.00095 0.00162

Si5 moved by 0.01500 0.00006 0.00003
F1 0.00012 0.00123 -0.00061
F2 0.00006 -0.00082 0.00103
Si1 -0.00014 0.00008 -0.00006
Si2 0.00059 0.00038 -0.00010
Si3 -0.00400 -0.00060 -0.00002
Si4 -0.00125 0.00236 0.00044
Si5 -0.13881 -0.00222 -0.00345
Si6 0.00031 0.00000 0.00217
Si7 -0.00044 -0.00046 -0.00074
Si8 0.00060 -0.00129 -0.00280
Fe1 -0.00029 0.00006 0.00086
Fe2 -0.00001 0.00030 0.00067
Fe3 -0.00046 -0.00081 -0.00136
Fe4 0.00017 0.00008 0.00166
Fe5 -0.00010 -0.00032 -0.00094
Fe6 -0.00028 0.00048 0.00146
Se1 -0.00016 0.00055 -0.00080
Se2 0.00014 0.00031 -0.00090
Se3 -0.00076 -0.00041 -0.00005
Se4 -0.00035 0.00085 0.00056
Se5 0.00002 -0.00167 0.00001
Se6 -0.00013 -0.00103 -0.00222
Se7 0.00200 0.00078 0.00096
Se8 0.00009 -0.00036 0.00084
Se9 0.00057 -0.00095 -0.00105
Se10 0.00024 -0.00066 0.00029
Se11 -0.00137 -0.00213 -0.00122
Se12 0.00911 -0.00020 0.00096
Se13 -0.00064 -0.00059 0.00244
Se14 0.00917 0.00109 -0.00121
Se15 -0.00001 0.00058 0.00034
Se16 0.00003 0.00034 -0.00008
Se17 0.00178 0.00167 0.00195
Se18 -0.00009 -0.00059 -0.00019
Se19 0.00016 0.00058 0.00206
Se20 0.00027 0.00066 -0.00067
Se21 0.12285 0.00197 0.00198
Se22 0.00079 0.00017 -0.00144
Se23 -0.00014 0.00104 -0.00146
Se24 0.00037 -0.00045 0.00069

Si5 moved by -0.01500 -0.00006 -0.00003
F1 -0.00005 0.00125 -0.00059
F2 -0.00001 -0.00076 0.00106
Si1 -0.00010 0.00023 -0.00017
Si2 0.00060 0.00040 -0.00017
Si3 0.00398 -0.00064 -0.00007
Si4 -0.00130 0.00237 0.00046
Si5 0.13835 -0.00156 -0.00331
Si6 0.00017 -0.00004 0.00214
Si7 0.00008 -0.00039 -0.00081
Si8 0.00061 -0.00131 -0.00279
Fe1 -0.00030 0.00006 0.00086
Fe2 -0.00001 0.00031 0.00067
Fe3 -0.00046 -0.00081 -0.00136
Fe4 0.00017 0.00008 0.00165
Fe5 -0.00010 -0.00032 -0.00094
Fe6 -0.00028 0.00048 0.00147
Se1 0.00027 0.00045 -0.00076
Se2 0.00014 0.00031 -0.00091
Se3 -0.00064 -0.00041 -0.00007
Se4 -0.00036 0.00085 0.00057
Se5 0.00005 -0.00168 -0.00001
Se6 -0.00001 -0.00102 -0.00221
Se7 -0.00148 0.00076 0.00095
Se8 0.00009 -0.00036 0.00084
Se9 -0.00046 -0.00077 -0.00113
Se10 0.00025 -0.00066 0.00029
Se11 -0.00137 -0.00213 -0.00122
Se12 -0.00971 -0.00026 0.00068
Se13 0.00053 -0.00061 0.00244
Se14 -0.00856 0.00094 -0.00109
Se15 -0.00001 0.00058 0.00034
Se16 0.00001 0.00035 -0.00008
Se17 0.00178 0.00166 0.00194
Se18 -0.00011 -0.00058 -0.00017
Se19 -0.00050 0.00055 0.00204
Se20 0.00027 0.00066 -0.00067
Se21 -0.12218 0.00133 0.00229
Se22 0.00079 0.00017 -0.00144
Se23 -0.00013 0.00106 -0.00147
Se24 -0.00002 -0.00053 0.00075

Si5 moved by 0.00012 0.01500 -0.00009
F1 0.00005 -0.00090 -0.00197
F2 0.00009 0.00110 -0.00015
Si1 -0.00011 0.00367 0.00051
Si2 0.00059 -0.00052 0.00220
Si3 0.00002 -0.02942 0.02780
Si4 -0.00126 0.00260 -0.00048
Si5 -0.00080 -0.22381 -0.05633
Si6 0.00025 0.00334 0.00583
Si7 -0.00021 0.00112 -0.00172
Si8 0.00061 -0.00053 -0.00295
Fe1 -0.00033 -0.00026 0.00160
Fe2 0.00001 0.00001 0.00062
Fe3 -0.00045 -0.00091 -0.00125
Fe4 0.00016 -0.00030 0.00239
Fe5 -0.00008 -0.00023 -0.00092
Fe6 -0.00030 0.00020 0.00089
Se1 0.00006 0.00268 -0.00178
Se2 0.00016 0.00061 -0.00054
Se3 -0.00067 -0.00084 0.00029
Se4 -0.00035 0.00096 0.00023
Se5 0.00003 -0.00122 0.00073
Se6 -0.00006 -0.00102 -0.00421
Se7 0.00029 0.01025 -0.00430
Se8 0.00005 -0.00031 0.00059
Se9 0.00001 -0.00233 -0.00153
Se10 0.00025 -0.00053 0.00003
Se11 -0.00135 -0.00221 -0.00111
Se12 -0.00032 0.04533 -0.04115
Se13 -0.00009 -0.00074 0.00141
Se14 -0.00026 0.13708 0.01051
Se15 -0.00007 0.00031 0.00033
Se16 0.00001 0.00020 0.00003
Se17 0.00173 0.00152 0.00200
Se18 -0.00009 -0.00074 -0.00133
Se19 -0.00018 -0.00010 0.00194
Se20 0.00027 0.00066 -0.00075
Se21 0.00134 0.05688 0.06278
Se22 0.00089 -0.00008 -0.00116
Se23 -0.00017 0.00056 -0.00167
Se24 0.00030 -0.00210 0.00257

Si5 moved by -0.00012 -0.01500 0.00009
F1 0.00002 0.00338 0.00072
F2 -0.00004 -0.00263 0.00205
Si1 -0.00012 -0.00345 -0.00095
Si2 0.00060 0.00130 -0.00220
Si3 -0.00004 0.02891 -0.02882
Si4 -0.00130 0.00213 0.00123
Si5 0.00016 0.23622 0.05934
Si6 0.00023 -0.00336 -0.00131
Si7 -0.00015 -0.00189 0.00023
Si8 0.00061 -0.00199 -0.00268
Fe1 -0.00025 0.00036 0.00014
Fe2 -0.00004 0.00060 0.00070
Fe3 -0.00046 -0.00072 -0.00146
Fe4 0.00017 0.00045 0.00098
Fe5 -0.00012 -0.00042 -0.00098
Fe6 -0.00026 0.00075 0.00200
Se1 0.00005 -0.00158 0.00020
Se2 0.00013 0.00001 -0.00125
Se3 -0.00074 0.00002 -0.00036
Se4 -0.00037 0.00073 0.00085
Se5 0.00004 -0.00207 -0.00064
Se6 -0.00008 -0.00102 -0.00032
Se7 0.00022 -0.00884 0.00644
Se8 0.00013 -0.00040 0.00108
Se9 0.00010 0.00064 -0.00057
Se10 0.00025 -0.00078 0.00053
Se11 -0.00139 -0.00209 -0.00130
Se12 -0.00028 -0.04591 0.04117
Se13 -0.00002 -0.00049 0.00337
Se14 0.00093 -0.14669 -0.01445
Se15 0.00004 0.00084 0.00036
Se16 0.00003 0.00046 -0.00016
Se17 0.00183 0.00181 0.00192
Se18 -0.00010 -0.00046 0.00089
Se19 -0.00015 0.00120 0.00215
Se20 0.00027 0.00066 -0.00060
Se21 -0.00054 -0.05853 -0.06432
Se22 0.00070 0.00042 -0.00171
Se23 -0.00009 0.00147 -0.00122
Se24 0.00004 0.00097 -0.00104

Si5 moved by 0.00004 0.00335 0.01462
F1 0.00005 -0.00133 -0.00330
F2 0.00003 0.00401 -0.00624
Si1 -0.00011 0.00187 -0.00166
Si2 0.00059 -0.00209 0.01074
Si3 -0.00011 0.01992 0.01108
Si4 -0.00119 0.00175 -0.00035
Si5 0.00012 -0.11157 -0.30361
Si6 0.00025 0.00443 0.01227
Si7 -0.00013 -0.00075 -0.00400
Si8 0.00059 -0.00033 -0.00256
Fe1 -0.00041 -0.00085 0.00262
Fe2 -0.00002 0.00026 0.00081
Fe3 -0.00044 -0.00098 -0.00104
Fe4 0.00015 -0.00069 0.00391
Fe5 -0.00006 -0.00003 -0.00057
Fe6 -0.00032 -0.00022 0.00005
Se1 0.00003 0.00102 -0.00130
Se2 0.00018 0.00095 -0.00009
Se3 -0.00066 -0.00029 0.00032
Se4 -0.00034 0.00093 -0.00111
Se5 0.00004 -0.00096 0.00041
Se6 -0.00002 -0.00062 -0.00737
Se7 0.00021 -0.00257 0.00215
Se8 -0.00002 -0.00026 0.00016
Se9 0.00010 -0.00182 -0.00021
Se10 0.00026 -0.00032 -0.00044
Se11 -0.00132 -0.00196 -0.00117
Se12 -0.00015 -0.02933 0.11060
Se13 -0.00008 -0.00097 -0.00145
Se14 0.00010 0.04668 0.02982
Se15 -0.00017 -0.00014 0.00031
Se16 0.00002 0.00009 -0.00011
Se17 0.00166 0.00142 0.00189
Se18 -0.00008 -0.00123 -0.00393
Se19 -0.00016 0.00115 0.00336
Se20 0.00027 0.00052 -0.00076
Se21 0.00013 0.07701 0.14917
Se22 0.00104 -0.00050 -0.00077
Se23 -0.00015 0.00051 -0.00148
Se24 0.00012 -0.00270 0.00385

Si5 moved by -0.00004 -0.00335 -0.01462
F1 0.00002 0.00383 0.00210
F2 0.00002 -0.00558 0.00832
Si1 -0.00012 -0.00156 0.00141
Si2 0.00060 0.00286 -0.01101
Si3 0.00009 -0.02200 -0.01139
Si4 -0.00137 0.00301 0.00122
Si5 -0.00067 0.10752 0.30792
Si6 0.00023 -0.00449 -0.00798
Si7 -0.00023 -0.00004 0.00249
Si8 0.00062 -0.00226 -0.00305
Fe1 -0.00018 0.00096 -0.00090
Fe2 -0.00001 0.00034 0.00053
Fe3 -0.00047 -0.00064 -0.00168
Fe4 0.00019 0.00086 -0.00058
Fe5 -0.00015 -0.00062 -0.00132
Fe6 -0.00024 0.00120 0.00289
Se1 0.00008 -0.00008 -0.00019
Se2 0.00010 -0.00034 -0.00174
Se3 -0.00075 -0.00054 -0.00043
Se4 -0.00038 0.00077 0.00225
Se5 0.00003 -0.00239 -0.00039
Se6 -0.00012 -0.00143 0.00294
Se7 0.00030 0.00424 -0.00030
Se8 0.00020 -0.00046 0.00154
Se9 0.00001 0.00011 -0.00196
Se10 0.00024 -0.00100 0.00101
Se11 -0.00141 -0.00232 -0.00126
Se12 -0.00045 0.03232 -0.11615
Se13 -0.00004 -0.00027 0.00630
Se14 0.00053 -0.04616 -0.03217
Se15 0.00013 0.00131 0.00037
Se16 0.00003 0.00060 -0.00004
Se17 0.00190 0.00192 0.00202
Se18 -0.00012 0.00007 0.00358
Se19 -0.00017 -0.00005 0.00072
Se20 0.00028 0.00079 -0.00058
Se21 0.00062 -0.07458 -0.14845
Se22 0.00055 0.00084 -0.00214
Se23 -0.00012 0.00158 -0.00144
Se24 0.00022 0.00171 -0.00243

Si6 moved by 0.01500 0.00006 0.00003
F1 0.01563 0.00415 -0.00120
F2 0.00005 -0.00080 0.00106
Si1 -0.00002 0.00015 -0.00009
Si2 0.00055 0.00038 -0.00018
Si3 -0.00002 -0.00064 -0.00006
Si4 -0.00125 0.00234 0.00044
Si5 -0.00017 0.00013 0.00019
Si6 -0.15992 -0.00478 0.00624
Si7 -0.00003 -0.00043 -0.00076
Si8 0.00060 -0.00130 -0.00279
Fe1 0.00104 -0.00066 0.00130
Fe2 0.00000 0.00029 0.00065
Fe3 -0.00073 -0.00084 -0.00141
Fe4 0.00019 0.00009 0.00162
Fe5 -0.00011 -0.00031 -0.00095
Fe6 -0.00029 0.00051 0.00144
Se1 -0.00019 0.00050 -0.00080
Se2 0.00006 0.00030 -0.00091
Se3 -0.00069 -0.00041 -0.00006
Se4 -0.00023 0.00087 0.00058
Se5 0.00001 -0.00168 0.00001
Se6 0.01340 -0.00011 -0.00245
Se7 0.00025 0.00077 0.00094
Se8 0.00010 -0.00036 0.00085
Se9 -0.00087 -0.00085 -0.00110
Se10 0.00142 -0.00061 0.00023
Se11 -0.00137 -0.00212 -0.00122
Se12 -0.00031 -0.00011 0.00040
Se13 0.13032 0.00093 -0.00096
Se14 0.00027 0.00060 -0.00127
Se15 -0.00017 0.00061 0.00017
Se16 0.00002 0.00035 -0.00008
Se17 0.00179 0.00164 0.00196
Se18 -0.00011 -0.00056 -0.00016
Se19 -0.00012 0.00057 0.00204
Se20 0.00031 0.00071 -0.00067
Se21 -0.00010 -0.00002 -0.00085
Se22 0.00073 0.00015 -0.00143
Se23 -0.00013 0.00105 -0.00147
Se24 0.00009 -0.00049 0.00071

Si6 moved by -0.01500 -0.00006 -0.00003
F1 -0.01554 0.00216 -0.00098
F2 0.00000 -0.00081 0.00106
Si1 -0.00021 0.00013 -0.00018
Si2 0.00064 0.00043 -0.00012
Si3 0.00000 -0.00063 -0.00006
Si4 -0.00131 0.00239 0.00045
Si5 -0.00032 0.00008 0.00010
Si6 0.16038 -0.00063 0.00669
Si7 -0.00032 -0.00042 -0.00077
Si8 0.00061 -0.00130 -0.00280
Fe1 -0.00159 0.00071 0.00046
Fe2 -0.00002 0.00032 0.00070
Fe3 -0.00019 -0.00079 -0.00130
Fe4 0.00015 0.00008 0.00169
Fe5 -0.00010 -0.00034 -0.00094
Fe6 -0.00027 0.00046 0.00149
Se1 0.00029 0.00052 -0.00078
Se2 0.00022 0.00031 -0.00091
Se3 -0.00072 -0.00042 -0.00006
Se4 -0.00048 0.00082 0.00055
Se5 0.00006 -0.00168 0.00000
Se6 -0.01357 -0.00247 -0.00294
Se7 0.00027 0.00077 0.00095
Se8 0.00009 -0.00035 0.00084
Se9 0.00097 -0.00085 -0.00106
Se10 -0.00093 -0.00071 0.00032
Se11 -0.00137 -0.00215 -0.00121
Se12 -0.00029 -0.00011 0.00043
Se13 -0.13042 -0.00002 -0.00085
Se14 0.00035 0.00063 -0.00124
Se15 0.00016 0.00056 0.00051
Se16 0.00002 0.00034 -0.00008
Se17 0.00178 0.00169 0.00193
Se18 -0.00009 -0.00061 -0.00020
Se19 -0.00022 0.00056 0.00206
Se20 0.00023 0.00061 -0.00068
Se21 0.00080 -0.00003 -0.00085
Se22 0.00084 0.00021 -0.00147
Se23 -0.00014 0.00105 -0.00147
Se24 0.00025 -0.00050 0.00073

Si6 moved by 0.00012 0.01500 -0.00009
F1 -0.00066 0.40166 -0.08376
F2 0.00004 -0.00236 0.00247
Si1 -0.00012 0.00110 0.00157
Si2 0.00059 0.00295 -0.00120
Si3 -0.00001 -0.00030 -0.00023
Si4 -0.00096 0.00156 0.00021
Si5 -0.00025 0.00344 0.00388
Si6 -0.00137 -0.49974 0.07058
Si7 -0.00018 -0.00030 -0.00066
Si8 0.00049 -0.00050 -0.00235
Fe1 -0.00142 -0.01195 -0.00375
Fe2 0.00000 -0.00001 0.00080
Fe3 -0.00034 -0.00240 -0.00039
Fe4 0.00025 0.00024 -0.00219
Fe5 0.00004 0.00063 0.00025
Fe6 -0.00034 0.00128 0.00082
Se1 0.00005 0.00037 -0.00130
Se2 0.00005 0.00044 0.00060
Se3 -0.00052 -0.00029 -0.00014
Se4 -0.00033 0.00065 0.00053
Se5 0.00001 -0.00081 -0.00002
Se6 0.00120 0.06973 0.06195
Se7 0.00026 0.00057 0.00073
Se8 -0.00014 -0.00006 -0.00146
Se9 0.00005 -0.00036 -0.00248
Se10 0.00066 0.00038 -0.00253
Se11 -0.00119 -0.00173 -0.00159
Se12 -0.00029 -0.00049 -0.00207
Se13 0.00149 0.03689 -0.04507
Se14 0.00029 -0.00042 -0.00192
Se15 -0.00031 -0.00020 0.00417
Se16 0.00003 0.00017 -0.00025
Se17 0.00134 0.00110 0.00165
Se18 -0.00005 0.00039 0.00060
Se19 -0.00018 0.00049 0.00214
Se20 0.00027 0.00048 -0.00073
Se21 0.00031 -0.00144 0.00080
Se22 0.00119 -0.00113 0.00163
Se23 -0.00016 0.00076 -0.00162
Se24 0.00019 -0.00076 0.00033

Si6 moved by -0.00012 -0.01500 0.00009
F1 0.00083 -0.43786 0.09282
F2 0.00000 0.00076 -0.00035
Si1 -0.00011 -0.00083 -0.00179
Si2 0.00060 -0.00216 0.00089
Si3 -0.00001 -0.00097 0.00011
Si4 -0.00159 0.00321 0.00071
Si5 -0.00025 -0.00327 -0.00361
Si6 0.00167 0.53913 -0.07990
Si7 -0.00017 -0.00057 -0.00088
Si8 0.00071 -0.00214 -0.00326
Fe1 0.00085 0.01203 0.00545
Fe2 -0.00002 0.00062 0.00054
Fe3 -0.00058 0.00078 -0.00235
Fe4 0.00009 -0.00007 0.00557
Fe5 -0.00024 -0.00129 -0.00215
Fe6 -0.00023 -0.00030 0.00212
Se1 0.00006 0.00065 -0.00026
Se2 0.00023 0.00017 -0.00245
Se3 -0.00088 -0.00054 0.00002
Se4 -0.00038 0.00106 0.00060
Se5 0.00005 -0.00256 0.00001
Se6 -0.00134 -0.07111 -0.06386
Se7 0.00025 0.00097 0.00117
Se8 0.00033 -0.00068 0.00320
Se9 0.00006 -0.00135 0.00030
Se10 -0.00016 -0.00172 0.00311
Se11 -0.00154 -0.00254 -0.00084
Se12 -0.00031 0.00028 0.00292
Se13 -0.00154 -0.03960 0.05084
Se14 0.00033 0.00164 -0.00059
Se15 0.00024 0.00147 -0.00355
Se16 0.00002 0.00054 0.00010
Se17 0.00221 0.00224 0.00225
Se18 -0.00016 -0.00151 -0.00097
Se19 -0.00016 0.00065 0.00195
Se20 0.00028 0.00084 -0.00061
Se21 0.00039 0.00144 -0.00246
Se22 0.00044 0.00145 -0.00458
Se23 -0.00011 0.00136 -0.00131
Se24 0.00016 -0.00021 0.00110

Si6 moved by 0.00004 0.00335 0.01462
F1 -0.00006 0.00372 0.03605
F2 0.00001 -0.00163 0.00320
Si1 -0.00015 0.00367 0.01010
Si2 0.00062 -0.00005 -0.00212
Si3 -0.00001 -0.00136 0.00009
Si4 -0.00080 0.00071 0.00015
Si5 -0.00026 0.00439 0.01027
Si6 -0.00015 -0.05056 -0.33323
Si7 -0.00019 -0.00115 -0.00040
Si8 0.00044 0.00014 -0.00145
Fe1 0.00020 -0.00741 0.01603
Fe2 0.00001 0.00018 0.00151
Fe3 -0.00027 -0.00104 0.00018
Fe4 0.00027 -0.00074 -0.00332
Fe5 0.00012 0.00111 0.00110
Fe6 -0.00037 0.00061 -0.00058
Se1 0.00003 -0.00130 -0.00062
Se2 0.00010 0.00087 0.00180
Se3 -0.00044 -0.00014 -0.00033
Se4 -0.00041 0.00124 -0.00010
Se5 -0.00001 -0.00019 -0.00015
Se6 -0.00041 0.08452 0.13096
Se7 0.00026 0.00067 0.00034
Se8 -0.00036 0.00000 -0.00231
Se9 0.00011 -0.00229 -0.00583
Se10 0.00016 -0.00013 -0.00175
Se11 -0.00108 -0.00120 -0.00196
Se12 -0.00026 0.00033 -0.00366
Se13 0.00014 -0.02924 0.15069
Se14 0.00026 -0.00296 -0.00415
Se15 -0.00065 -0.00240 0.00146
Se16 0.00003 -0.00002 -0.00064
Se17 0.00107 0.00063 0.00112
Se18 -0.00015 0.00051 0.00128
Se19 -0.00018 0.00056 0.00120
Se20 0.00021 0.00013 -0.00101
Se21 0.00033 0.00167 -0.00257
Se22 0.00177 -0.00243 0.00327
Se23 -0.00019 0.00056 -0.00196
Se24 0.00026 0.00002 -0.00268

Si6 moved by -0.00004 -0.00335 -0.01462
F1 0.00013 0.00241 -0.03806
F2 0.00003 0.00001 -0.00107
Si1 -0.00008 -0.00335 -0.01027
Si2 0.00057 0.00084 0.00180
Si3 -0.00001 0.00011 -0.00020
Si4 -0.00175 0.00415 0.00082
Si5 -0.00024 -0.00420 -0.01006
Si6 0.00068 0.03890 0.33139
Si7 -0.00016 0.00030 -0.00117
Si8 0.00076 -0.00285 -0.00420
Fe1 -0.00075 0.00720 -0.01394
Fe2 -0.00003 0.00042 -0.00017
Fe3 -0.00064 -0.00064 -0.00298
Fe4 0.00008 0.00097 0.00671
Fe5 -0.00032 -0.00181 -0.00304
Fe6 -0.00021 0.00042 0.00358
Se1 0.00008 0.00229 -0.00090
Se2 0.00017 -0.00029 -0.00372
Se3 -0.00096 -0.00071 0.00020
Se4 -0.00031 0.00042 0.00120
Se5 0.00005 -0.00322 0.00010
Se6 0.00029 -0.08040 -0.12697
Se7 0.00026 0.00086 0.00156
Se8 0.00055 -0.00078 0.00417
Se9 0.00000 0.00054 0.00367
Se10 0.00032 -0.00117 0.00229
Se11 -0.00164 -0.00310 -0.00046
Se12 -0.00034 -0.00056 0.00451
Se13 -0.00032 0.03004 -0.14768
Se14 0.00036 0.00419 0.00166
Se15 0.00049 0.00378 -0.00079
Se16 0.00002 0.00075 0.00049
Se17 0.00246 0.00273 0.00280
Se18 -0.00006 -0.00166 -0.00157
Se19 -0.00016 0.00057 0.00289
Se20 0.00034 0.00118 -0.00032
Se21 0.00038 -0.00165 0.00097
Se22 -0.00006 0.00274 -0.00633
Se23 -0.00008 0.00161 -0.00098
Se24 0.00009 -0.00101 0.00410

Si7 moved by 0.01500 0.00006 0.00003
F1 0.00000 0.00125 -0.00059
F2 0.00002 -0.00081 0.00107
Si1 -0.00411 0.00014 -0.00014
Si2 0.00059 0.00039 -0.00017
Si3 -0.00002 -0.00073 0.00000
Si4 -0.00122 0.00239 0.00043
Si5 -0.00051 0.00008 0.00021
Si6 0.00038 -0.00004 0.00213
Si7 -0.13765 0.00121 0.00267
Si8 0.00067 -0.00131 -0.00279
Fe1 -0.00029 0.00006 0.00085
Fe2 0.00000 0.00030 0.00066
Fe3 -0.00045 -0.00081 -0.00137
Fe4 0.00017 0.00008 0.00164
Fe5 -0.00011 -0.00033 -0.00095
Fe6 -0.00028 0.00049 0.00146
Se1 0.00950 0.00066 -0.00116
Se2 0.00014 0.00031 -0.00090
Se3 -0.00078 -0.00040 -0.00004
Se4 -0.00034 0.00085 0.00058
Se5 0.00000 -0.00168 0.00001
Se6 -0.00014 -0.00102 -0.00220
Se7 0.00079 0.00068 0.00099
Se8 0.00011 -0.00036 0.00083
Se9 0.00171 -0.00085 -0.00110
Se10 0.00024 -0.00066 0.00029
Se11 -0.00108 -0.00214 -0.00127
Se12 -0.00048 -0.00005 0.00038
Se13 -0.00038 -0.00061 0.00244
Se14 0.00049 0.00064 -0.00129
Se15 -0.00001 0.00058 0.00035
Se16 -0.00027 0.00033 -0.00004
Se17 0.00169 0.00167 0.00194
Se18 -0.00010 -0.00058 -0.00016
Se19 0.12111 -0.00067 -0.00085
Se20 0.00028 0.00066 -0.00067
Se21 0.00068 0.00000 -0.00085
Se22 0.00078 0.00017 -0.00144
Se23 -0.00019 0.00104 -0.00146
Se24 0.00903 -0.00091 0.00049

Si7 moved by -0.01500 -0.00006 -0.00003
F1 0.00007 0.00125 -0.00060
F2 0.00003 -0.00080 0.00105
Si1 0.00388 0.00014 -0.00012
Si2 0.00060 0.00040 -0.00014
Si3 -0.00001 -0.00057 -0.00011
Si4 -0.00133 0.00234 0.00046
Si5 0.00001 0.00012 0.00011
Si6 0.00009 -0.00003 0.00216
Si7 0.13726 0.00183 0.00285
Si8 0.00054 -0.00127 -0.00281
Fe1 -0.00030 0.00006 0.00086
Fe2 -0.00002 0.00031 0.00068
Fe3 -0.00046 -0.00081 -0.00136
Fe4 0.00017 0.00008 0.00166
Fe5 -0.00009 -0.00031 -0.00094
Fe6 -0.00028 0.00048 0.00146
Se1 -0.00939 0.00059 -0.00126
Se2 0.00014 0.00031 -0.00090
Se3 -0.00063 -0.00043 -0.00008
Se4 -0.00038 0.00085 0.00056
Se5 0.00006 -0.00167 0.00001
Se6 0.00000 -0.00103 -0.00221
Se7 -0.00028 0.00086 0.00090
Se8 0.00008 -0.00036 0.00084
Se9 -0.00161 -0.00087 -0.00109
Se10 0.00026 -0.00066 0.00029
Se11 -0.00165 -0.00212 -0.00116
Se12 -0.00012 -0.00015 0.00044
Se13 0.00027 -0.00061 0.00244
Se14 0.00012 0.00057 -0.00123
Se15 -0.00001 0.00058 0.00034
Se16 0.00031 0.00037 -0.00013
Se17 0.00187 0.00166 0.00195
Se18 -0.00010 -0.00059 -0.00018
Se19 -0.12142 -0.00150 -0.00102
Se20 0.00027 0.00066 -0.00068
Se21 0.00002 -0.00003 -0.00086
Se22 0.00080 0.00018 -0.00145
Se23 -0.00008 0.00105 -0.00147
Se24 -0.00867 -0.00088 0.00072

Si7 moved by 0.00012 0.01500 -0.00009
F1 0.00004 0.00093 -0.00032
F2 0.00002 -0.00079 0.00134
Si1 -0.00010 -0.03191 0.03019
Si2 0.00060 0.00061 -0.00064
Si3 -0.00001 0.00322 0.00158
Si4 -0.00127 0.00351 0.00175
Si5 -0.00029 0.00156 -0.00061
Si6 0.00023 0.00011 0.00150
Si7 -0.00057 -0.23702 -0.05402
Si8 0.00052 -0.00252 -0.00190
Fe1 -0.00027 0.00028 0.00066
Fe2 -0.00002 0.00053 0.00101
Fe3 -0.00047 -0.00070 -0.00137
Fe4 0.00017 0.00019 0.00188
Fe5 -0.00011 -0.00056 -0.00045
Fe6 -0.00027 0.00053 0.00178
Se1 0.00007 0.04953 -0.04557
Se2 0.00013 0.00027 -0.00121
Se3 -0.00071 -0.00029 -0.00080
Se4 -0.00037 0.00063 0.00057
Se5 0.00004 -0.00270 -0.00108
Se6 -0.00009 -0.00106 -0.00132
Se7 0.00022 -0.00091 0.00012
Se8 0.00011 -0.00032 0.00075
Se9 0.00010 0.00866 -0.00709
Se10 0.00024 -0.00062 0.00029
Se11 -0.00134 -0.00233 -0.00159
Se12 -0.00031 0.00157 -0.00073
Se13 -0.00005 -0.00087 0.00228
Se14 0.00046 -0.00064 0.00015
Se15 0.00001 0.00062 0.00023
Se16 0.00012 -0.00051 -0.00065
Se17 0.00179 0.00137 0.00154
Se18 -0.00010 -0.00060 -0.00006
Se19 0.00083 0.05926 0.06396
Se20 0.00028 0.00043 -0.00042
Se21 0.00034 -0.00065 -0.00105
Se22 0.00074 0.00014 -0.00168
Se23 -0.00012 0.00282 -0.00202
Se24 -0.00058 0.14823 0.01301

Si7 moved by -0.00012 -0.01500 0.00009
F1 0.00003 0.00160 -0.00096
F2 0.00003 -0.00084 0.00069
Si1 -0.00013 0.03133 -0.02936
Si2 0.00059 0.00034 0.00052
Si3 -0.00002 -0.00437 -0.00146
Si4 -0.00129 0.00121 -0.00097
Si5 -0.00021 -0.00146 0.00076
Si6 0.00025 -0.00015 0.00304
Si7 0.00037 0.22377 0.04951
Si8 0.00070 0.00007 -0.00380
Fe1 -0.00031 -0.00019 0.00109
Fe2 0.00000 0.00006 0.00030
Fe3 -0.00045 -0.00093 -0.00134
Fe4 0.00016 -0.00002 0.00152
Fe5 -0.00009 -0.00009 -0.00146
Fe6 -0.00030 0.00041 0.00111
Se1 0.00004 -0.04802 0.04485
Se2 0.00015 0.00036 -0.00057
Se3 -0.00070 -0.00054 0.00074
Se4 -0.00034 0.00099 0.00050
Se5 0.00002 -0.00060 0.00116
Se6 -0.00005 -0.00098 -0.00322
Se7 0.00029 0.00241 0.00170
Se8 0.00007 -0.00039 0.00092
Se9 0.00000 -0.01025 0.00461
Se10 0.00025 -0.00069 0.00027
Se11 -0.00140 -0.00195 -0.00081
Se12 -0.00030 -0.00190 0.00160
Se13 -0.00006 -0.00037 0.00251
Se14 0.00015 0.00200 -0.00276
Se15 -0.00004 0.00052 0.00046
Se16 -0.00008 0.00113 0.00057
Se17 0.00177 0.00196 0.00243
Se18 -0.00010 -0.00063 -0.00039
Se19 -0.00125 -0.05647 -0.05997
Se20 0.00027 0.00090 -0.00094
Se21 0.00036 0.00066 -0.00062
Se22 0.00085 0.00019 -0.00119
Se23 -0.00015 -0.00082 -0.00088
Se24 0.00087 -0.13824 -0.01015

Si7 moved by 0.00004 0.00335 0.01462
F1 0.00004 0.00120 -0.00065
F2 0.00003 -0.00080 0.00088
Si1 -0.00026 0.02236 0.01156
Si2 0.00059 0.00017 -0.00011
Si3 -0.00001 0.00163 0.00014
Si4 -0.00124 0.00361 0.00526
Si5 -0.00022 -0.00060 -0.00310
Si6 0.00024 0.00011 0.00240
Si7 0.00022 -0.10201 -0.30914
Si8 0.00048 -0.00671 0.00076
Fe1 -0.00031 0.00012 0.00096
Fe2 0.00000 0.00091 0.00197
Fe3 -0.00047 -0.00063 -0.00133
Fe4 0.00018 0.00017 0.00188
Fe5 -0.00010 0.00035 0.00073
Fe6 -0.00026 0.00068 0.00210
Se1 0.00013 -0.03379 0.11574
Se2 0.00013 0.00028 -0.00142
Se3 -0.00067 -0.00009 -0.00252
Se4 -0.00036 0.00084 0.00046
Se5 0.00003 -0.00371 -0.00303
Se6 -0.00008 -0.00107 -0.00238
Se7 0.00033 -0.00045 0.00123
Se8 0.00011 -0.00044 0.00047
Se9 0.00003 -0.00456 0.00004
Se10 0.00024 -0.00044 0.00003
Se11 -0.00126 -0.00153 -0.00102
Se12 -0.00034 -0.00004 -0.00013
Se13 -0.00006 -0.00078 0.00345
Se14 0.00032 -0.00130 0.00119
Se15 0.00002 0.00043 0.00013
Se16 0.00007 0.00005 -0.00054
Se17 0.00175 0.00090 -0.00080
Se18 -0.00010 -0.00044 0.00004
Se19 -0.00026 0.07384 0.14721
Se20 0.00030 -0.00004 -0.00003
Se21 0.00036 0.00075 0.00040
Se22 0.00073 -0.00010 -0.00173
Se23 -0.00014 0.00553 -0.00293
Se24 -0.00016 0.04558 0.03182

Si7 moved by -0.00004 -0.00335 -0.01462
F1 0.00004 0.00131 -0.00058
F2 0.00002 -0.00081 0.00120
Si1 0.00002 -0.02108 -0.01147
Si2 0.00060 0.00065 -0.00014
Si3 -0.00001 -0.00288 -0.00014
Si4 -0.00132 0.00120 -0.00431
Si5 -0.00028 0.00066 0.00326
Si6 0.00024 -0.00016 0.00201
Si7 -0.00050 0.10543 0.30337
Si8 0.00073 0.00405 -0.00649
Fe1 -0.00027 -0.00001 0.00078
Fe2 -0.00003 -0.00030 -0.00065
Fe3 -0.00045 -0.00097 -0.00137
Fe4 0.00016 0.00000 0.00147
Fe5 -0.00010 -0.00099 -0.00263
Fe6 -0.00030 0.00029 0.00084
Se1 -0.00002 0.03140 -0.11089
Se2 0.00015 0.00033 -0.00040
Se3 -0.00073 -0.00075 0.00240
Se4 -0.00035 0.00084 0.00066
Se5 0.00004 0.00032 0.00302
Se6 -0.00006 -0.00098 -0.00210
Se7 0.00019 0.00197 0.00064
Se8 0.00007 -0.00028 0.00120
Se9 0.00008 0.00268 -0.00220
Se10 0.00026 -0.00086 0.00051
Se11 -0.00147 -0.00277 -0.00137
Se12 -0.00026 -0.00015 0.00091
Se13 -0.00005 -0.00045 0.00141
Se14 0.00031 0.00258 -0.00371
Se15 -0.00004 0.00071 0.00054
Se16 -0.00003 0.00060 0.00051
Se17 0.00183 0.00245 0.00477
Se18 -0.00010 -0.00074 -0.00040
Se19 -0.00013 -0.07510 -0.14561
Se20 0.00024 0.00135 -0.00130
Se21 0.00035 -0.00073 -0.00206
Se22 0.00086 0.00044 -0.00117
Se23 -0.00013 -0.00342 0.00002
Se24 0.00049 -0.04586 -0.03053

Si8 moved by 0.01500 0.00006 0.00003
F1 0.00004 0.00128 -0.00058
F2 0.00002 -0.00081 0.00105
Si1 -0.00009 0.00014 -0.00012
Si2 0.00063 0.00037 -0.00018
Si3 0.00002 -0.00067 -0.00013
Si4 -0.00370 0.00251 0.00044
Si5 -0.00025 0.00010 0.00013
Si6 0.00023 -0.00014 0.00202
Si7 -0.00011 -0.00053 -0.00088
Si8 -0.13763 -0.00343 -0.00645
Fe1 -0.00033 0.00011 0.00091
Fe2 -0.00158 0.00026 0.00002
Fe3 -0.00064 -0.00068 -0.00110
Fe4 0.00012 0.00014 0.00179
Fe5 -0.00083 -0.00032 -0.00084
Fe6 -0.00062 0.00038 0.00178
Se1 0.00002 0.00052 -0.00073
Se2 0.00046 0.00029 -0.00119
Se3 -0.00039 -0.00073 -0.00004
Se4 -0.00033 0.00087 0.00053
Se5 0.00047 -0.00162 -0.00020
Se6 -0.00004 -0.00113 -0.00202
Se7 0.00014 0.00078 0.00099
Se8 0.00105 -0.00021 0.00090
Se9 0.00006 -0.00085 -0.00108
Se10 0.00060 -0.00065 0.00014
Se11 -0.00251 -0.00254 -0.00103
Se12 -0.00030 -0.00008 0.00043
Se13 -0.00004 -0.00059 0.00246
Se14 0.00030 0.00061 -0.00122
Se15 0.00017 0.00051 0.00011
Se16 0.11590 -0.00108 0.00201
Se17 0.01653 0.00236 0.00275
Se18 -0.00013 -0.00060 -0.00013
Se19 -0.00065 0.00055 0.00213
Se20 0.00010 0.00063 -0.00050
Se21 0.00035 -0.00002 -0.00084
Se22 0.00155 0.00038 -0.00184
Se23 0.01131 0.00436 -0.00025
Se24 0.00011 -0.00045 0.00074

Si8 moved by -0.01500 -0.00006 -0.00003
F1 0.00003 0.00121 -0.00062
F2 0.00003 -0.00079 0.00106
Si1 -0.00015 0.00015 -0.00009
Si2 0.00056 0.00041 -0.00012
Si3 -0.00004 -0.00060 0.00003
Si4 0.00093 0.00221 0.00044
Si5 -0.00025 0.00010 0.00016
Si6 0.00024 0.00008 0.00229
Si7 -0.00024 -0.00034 -0.00065
Si8 0.13900 0.00507 -0.00535
Fe1 -0.00026 0.00000 0.00081
Fe2 0.00155 0.00037 0.00127
Fe3 -0.00030 -0.00094 -0.00162
Fe4 0.00020 0.00001 0.00150
Fe5 0.00057 -0.00036 -0.00111
Fe6 0.00002 0.00062 0.00115
Se1 0.00009 0.00050 -0.00085
Se2 -0.00014 0.00033 -0.00064
Se3 -0.00115 -0.00010 -0.00008
Se4 -0.00038 0.00084 0.00061
Se5 -0.00033 -0.00171 0.00021
Se6 -0.00009 -0.00091 -0.00242
Se7 0.00037 0.00075 0.00090
Se8 -0.00088 -0.00050 0.00077
Se9 0.00005 -0.00086 -0.00111
Se10 -0.00007 -0.00067 0.00043
Se11 -0.00038 -0.00170 -0.00139
Se12 -0.00030 -0.00014 0.00039
Se13 -0.00007 -0.00063 0.00241
Se14 0.00032 0.00061 -0.00129
Se15 -0.00019 0.00065 0.00059
Se16 -0.11588 -0.00167 0.00323
Se17 -0.01261 0.00128 0.00202
Se18 -0.00007 -0.00056 -0.00021
Se19 0.00032 0.00057 0.00197
Se20 0.00043 0.00070 -0.00086
Se21 0.00036 -0.00001 -0.00086
Se22 0.00013 -0.00004 -0.00102
Se23 -0.01166 -0.00338 -0.00263
Se24 0.00023 -0.00053 0.00069

Si8 moved by 0.00012 0.01500 -0.00009
F1 0.00003 0.00091 -0.00105
F2 0.00003 -0.00061 0.00101
Si1 -0.00012 0.00140 0.00056
Si2 0.00058 -0.00117 -0.00134
Si3 0.00002 -0.00150 -0.00297
Si4 -0.00106 0.00651 -0.00368
Si5 -0.00024 0.00090 0.00107
Si6 0.00024 0.00091 0.00372
Si7 -0.00018 -0.00191 -0.00633
Si8 -0.00401 -0.25684 0.02759
Fe1 -0.00046 0.00035 0.00162
Fe2 -0.00041 0.00868 -0.01000
Fe3 -0.00040 0.00065 -0.00110
Fe4 0.00024 0.00071 0.00261
Fe5 -0.00004 0.01576 0.00937
Fe6 -0.00017 0.00313 0.00596
Se1 0.00004 -0.00024 0.00090
Se2 0.00006 0.00003 -0.00380
Se3 -0.00056 -0.00329 0.00117
Se4 -0.00037 0.00101 0.00060
Se5 0.00063 -0.00051 0.00118
Se6 -0.00015 -0.00150 -0.00309
Se7 0.00019 0.00022 0.00226
Se8 0.00028 0.00023 -0.00051
Se9 0.00006 -0.00105 -0.00072
Se10 0.00010 0.00056 -0.00050
Se11 -0.00125 -0.00084 -0.00228
Se12 -0.00030 0.00083 0.00057
Se13 -0.00005 -0.00081 0.00183
Se14 0.00025 0.00002 -0.00087
Se15 0.00037 -0.00095 -0.00071
Se16 0.00030 0.05593 -0.06926
Se17 0.00125 0.02458 0.03022
Se18 -0.00010 0.00032 0.00137
Se19 -0.00013 0.00111 0.00350
Se20 0.00074 -0.00569 0.00294
Se21 0.00035 -0.00009 -0.00092
Se22 0.00030 -0.00060 -0.00400
Se23 0.00374 0.15256 0.01221
Se24 0.00020 0.00033 0.00084

Si8 moved by -0.00012 -0.01500 0.00009
F1 0.00004 0.00151 -0.00030
F2 0.00002 -0.00094 0.00106
Si1 -0.00011 -0.00098 -0.00055
Si2 0.00060 0.00158 0.00078
Si3 -0.00004 0.00007 0.00249
Si4 -0.00167 0.00148 0.00624
Si5 -0.00025 -0.00057 -0.00056
Si6 0.00025 -0.00073 0.00106
Si7 -0.00017 0.00074 0.00414
Si8 0.00498 0.23817 -0.03609
Fe1 -0.00016 -0.00002 0.00045
Fe2 0.00036 -0.00744 0.01042
Fe3 -0.00062 -0.00164 -0.00103
Fe4 0.00010 -0.00036 0.00101
Fe5 -0.00021 -0.01647 -0.01146
Fe6 -0.00040 -0.00179 -0.00204
Se1 0.00006 0.00119 -0.00224
Se2 0.00024 0.00053 0.00121
Se3 -0.00093 0.00160 -0.00154
Se4 -0.00034 0.00071 0.00052
Se5 -0.00050 -0.00408 -0.00197
Se6 -0.00002 -0.00074 -0.00158
Se7 0.00032 0.00132 -0.00018
Se8 -0.00004 -0.00104 0.00211
Se9 0.00005 -0.00069 -0.00148
Se10 0.00049 -0.00135 0.00020
Se11 -0.00148 -0.00526 -0.00005
Se12 -0.00030 -0.00093 0.00021
Se13 -0.00005 -0.00047 0.00284
Se14 0.00036 0.00111 -0.00158
Se15 -0.00034 0.00167 0.00087
Se16 -0.00025 -0.05346 0.07049
Se17 0.00257 -0.02035 -0.02525
Se18 -0.00011 -0.00127 -0.00134
Se19 -0.00021 0.00011 0.00067
Se20 -0.00024 0.00678 -0.00371
Se21 0.00035 0.00005 -0.00082
Se22 0.00125 0.00091 0.00050
Se23 -0.00374 -0.13779 -0.01408
Se24 0.00015 -0.00113 0.00059

Si8 moved by 0.00004 0.00335 0.01462
F1 0.00003 0.00109 -0.00116
F2 0.00002 -0.00064 0.00072
Si1 -0.00011 0.00004 0.00062
Si2 0.00058 -0.00049 -0.00045
Si3 -0.00002 -0.00059 0.00096
Si4 -0.00066 0.00279 0.00082
Si5 -0.00025 0.00019 0.00071
Si6 0.00024 0.00071 0.00393
Si7 -0.00017 0.00008 0.00120
Si8 -0.00079 -0.02559 -0.23504
Fe1 -0.00047 0.00029 0.00159
Fe2 0.00020 0.00004 -0.00530
Fe3 -0.00038 0.00015 -0.00103
Fe4 0.00022 0.00040 0.00245
Fe5 0.00062 0.00818 -0.01158
Fe6 -0.00013 0.00227 0.00652
Se1 0.00006 0.00058 -0.00143
Se2 0.00001 0.00029 -0.00307
Se3 -0.00046 -0.00069 -0.00062
Se4 -0.00038 0.00081 0.00042
Se5 -0.00002 -0.00225 0.00390
Se6 -0.00017 -0.00158 -0.00305
Se7 0.00029 0.00157 0.00079
Se8 0.00037 -0.00193 -0.00186
Se9 0.00006 -0.00089 -0.00152
Se10 0.00004 0.00053 -0.00041
Se11 -0.00095 0.00075 -0.00454
Se12 -0.00030 -0.00059 -0.00025
Se13 -0.00005 -0.00079 0.00170
Se14 0.00032 0.00052 -0.00155
Se15 0.00036 -0.00106 -0.00098
Se16 -0.00056 -0.05047 0.10365
Se17 -0.00002 0.03859 0.12313
Se18 -0.00008 0.00002 0.00063
Se19 -0.00022 -0.00014 0.00129
Se20 0.00106 -0.00556 0.00359
Se21 0.00035 -0.00001 -0.00104
Se22 0.00008 0.00005 -0.00289
Se23 0.00113 0.03390 0.01865
Se24 0.00016 -0.00057 0.00049

Si8 moved by -0.00004 -0.00335 -0.01462
F1 0.00004 0.00134 -0.00018
F2 0.00002 -0.00091 0.00135
Si1 -0.00012 0.00036 -0.00064
Si2 0.00061 0.00094 -0.00007
Si3 0.00000 -0.00085 -0.00141
Si4 -0.00205 0.00509 0.00180
Si5 -0.00025 0.00013 -0.00021
Si6 0.00025 -0.00055 0.00080
Si7 -0.00018 -0.00123 -0.00330
Si8 0.00200 0.02572 0.23559
Fe1 -0.00016 0.00002 0.00045
Fe2 -0.00026 0.00068 0.00620
Fe3 -0.00063 -0.00122 -0.00111
Fe4 0.00011 -0.00008 0.00113
Fe5 -0.00082 -0.00911 0.00961
Fe6 -0.00044 -0.00097 -0.00274
Se1 0.00005 0.00037 0.00007
Se2 0.00029 0.00028 0.00058
Se3 -0.00102 -0.00095 0.00020
Se4 -0.00033 0.00091 0.00071
Se5 0.00013 -0.00227 -0.00476
Se6 -0.00001 -0.00065 -0.00160
Se7 0.00022 0.00000 0.00124
Se8 -0.00014 0.00112 0.00349
Se9 0.00005 -0.00084 -0.00068
Se10 0.00054 -0.00136 0.00017
Se11 -0.00178 -0.00659 0.00225
Se12 -0.00030 0.00048 0.00104
Se13 -0.00005 -0.00048 0.00298
Se14 0.00029 0.00061 -0.00089
Se15 -0.00031 0.00183 0.00117
Se16 0.00070 0.05023 -0.10302
Se17 0.00375 -0.03838 -0.12604
Se18 -0.00012 -0.00099 -0.00065
Se19 -0.00011 0.00135 0.00285
Se20 -0.00056 0.00682 -0.00451
Se21 0.00035 -0.00003 -0.00070
Se22 0.00146 0.00023 -0.00051
Se23 -0.00139 -0.03079 -0.02165
Se24 0.00019 -0.00026 0.00096

Fe1 moved by 0.01500 0.00006 0.00003
F1 -0.00057 0.00184 -0.00074
F2 -0.00002 -0.00083 0.00101
Si1 -0.00012 0.00014 -0.00021
Si2 0.00066 0.00041 -0.00006
Si3 -0.00001 -0.00063 -0.00007
Si4 -0.00113 0.00252 0.00056
Si5 -0.00024 0.00006 0.00005
Si6 0.00155 -0.00118 0.00292
Si7 -0.00017 -0.00041 -0.00079
Si8 0.00057 -0.00144 -0.00291
Fe1 -0.10404 -0.01431 0.00829
Fe2 -0.00003 0.00007 0.00047
Fe3 0.00067 -0.00133 -0.00181
Fe4 0.00019 0.00014 0.00170
Fe5 -0.00008 -0.00022 -0.00086
Fe6 -0.00027 0.00089 0.00131
Se1 0.00005 0.00052 -0.00078
Se2 0.00019 0.00028 -0.00089
Se3 -0.00061 -0.00045 -0.00008
Se4 -0.00047 0.00077 0.00051
Se5 -0.00009 -0.00172 -0.00007
Se6 0.04672 0.00503 -0.00708
Se7 0.00026 0.00077 0.00096
Se8 -0.00022 -0.00045 0.00069
Se9 0.00006 -0.00085 -0.00105
Se10 0.00387 0.00083 0.00058
Se11 -0.00136 -0.00220 -0.00126
Se12 -0.00030 -0.00011 0.00045
Se13 -0.00153 -0.00038 0.00296
Se14 0.00031 0.00065 -0.00122
Se15 0.05259 0.00882 -0.00358
Se16 0.00003 0.00040 -0.00004
Se17 0.00177 0.00162 0.00199
Se18 -0.00011 -0.00050 -0.00013
Se19 -0.00017 0.00056 0.00207
Se20 0.00015 0.00081 -0.00036
Se21 0.00033 -0.00003 -0.00081
Se22 0.00153 -0.00075 -0.00105
Se23 -0.00013 0.00117 -0.00141
Se24 0.00017 -0.00051 0.00075

Fe1 moved by -0.01500 -0.00006 -0.00003
F1 0.00066 0.00064 -0.00045
F2 0.00007 -0.00077 0.00111
Si1 -0.00011 0.00016 0.00001
Si2 0.00054 0.00037 -0.00025
Si3 -0.00001 -0.00064 -0.00005
Si4 -0.00143 0.00219 0.00033
Si5 -0.00026 0.00014 0.00026
Si6 -0.00108 0.00121 0.00141
Si7 -0.00018 -0.00045 -0.00074
Si8 0.00064 -0.00114 -0.00266
Fe1 0.10349 0.01557 -0.00600
Fe2 0.00001 0.00054 0.00087
Fe3 -0.00160 -0.00020 -0.00069
Fe4 0.00014 0.00002 0.00159
Fe5 -0.00012 -0.00043 -0.00102
Fe6 -0.00029 0.00007 0.00161
Se1 0.00006 0.00049 -0.00080
Se2 0.00010 0.00034 -0.00091
Se3 -0.00080 -0.00037 -0.00004
Se4 -0.00025 0.00093 0.00064
Se5 0.00015 -0.00163 0.00008
Se6 -0.04677 -0.00527 0.00081
Se7 0.00026 0.00077 0.00094
Se8 0.00040 -0.00027 0.00100
Se9 0.00005 -0.00087 -0.00114
Se10 -0.00343 -0.00233 -0.00017
Se11 -0.00138 -0.00204 -0.00118
Se12 -0.00030 -0.00010 0.00037
Se13 0.00143 -0.00085 0.00186
Se14 0.00031 0.00057 -0.00130
Se15 -0.05269 -0.01057 0.00551
Se16 0.00001 0.00029 -0.00012
Se17 0.00179 0.00170 0.00188
Se18 -0.00009 -0.00066 -0.00020
Se19 -0.00017 0.00057 0.00202
Se20 0.00039 0.00047 -0.00100
Se21 0.00037 0.00000 -0.00090
Se22 0.00005 0.00112 -0.00184
Se23 -0.00014 0.00092 -0.00152
Se24 0.00018 -0.00047 0.00067

Fe1 moved by 0.00012 0.01500 -0.00009
F1 0.00035 0.00635 -0.00146
F2 0.00002 -0.00103 0.00094
Si1 -0.00011 -0.00005 -0.00116
Si2 0.00061 0.00094 0.00051
Si3 -0.00001 -0.00053 -0.00002
Si4 -0.00133 0.00222 -0.00001
Si5 -0.00025 -0.00022 -0.00072
Si6 -0.00038 -0.01199 -0.00263
Si7 -0.00018 -0.00019 -0.00075
Si8 0.00066 -0.00114 -0.00271
Fe1 -0.01566 -0.10176 0.03082
Fe2 -0.00006 -0.00018 0.00005
Fe3 -0.00079 -0.00811 -0.00260
Fe4 0.00008 0.00061 0.00178
Fe5 -0.00019 -0.00054 -0.00152
Fe6 0.00000 -0.00025 0.00244
Se1 0.00006 0.00068 -0.00077
Se2 0.00018 0.00003 -0.00166
Se3 -0.00074 -0.00029 -0.00010
Se4 -0.00031 0.00082 0.00008
Se5 -0.00002 -0.00217 0.00042
Se6 0.00445 0.04140 -0.02633
Se7 0.00026 0.00077 0.00097
Se8 0.00043 0.00008 0.00143
Se9 0.00005 -0.00078 -0.00068
Se10 0.00066 0.01802 0.01445
Se11 -0.00148 -0.00202 -0.00097
Se12 -0.00030 -0.00019 0.00071
Se13 -0.00003 0.00106 0.00604
Se14 0.00031 0.00092 -0.00103
Se15 0.01174 0.05155 -0.01605
Se16 0.00001 0.00027 -0.00006
Se17 0.00215 0.00143 0.00197
Se18 -0.00011 -0.00059 -0.00016
Se19 -0.00017 0.00053 0.00220
Se20 0.00071 0.00015 0.00078
Se21 0.00035 -0.00015 -0.00056
Se22 -0.00096 0.00413 -0.00325
Se23 -0.00015 0.00089 -0.00139
Se24 0.00016 -0.00066 0.00103

Fe1 moved by -0.00012 -0.01500 0.00009
F1 -0.00029 -0.00389 0.00025
F2 0.00002 -0.00057 0.00118
Si1 -0.00012 0.00035 0.00095
Si2 0.00058 -0.00018 -0.00083
Si3 -0.00001 -0.00074 -0.00010
Si4 -0.00122 0.00256 0.00093
Si5 -0.00025 0.00042 0.00102
Si6 0.00087 0.01200 0.00704
Si7 -0.00018 -0.00066 -0.00078
Si8 0.00055 -0.00150 -0.00290
Fe1 0.01534 0.10287 -0.02985
Fe2 0.00003 0.00079 0.00130
Fe3 -0.00011 0.00649 -0.00024
Fe4 0.00026 -0.00046 0.00153
Fe5 -0.00001 -0.00009 -0.00034
Fe6 -0.00056 0.00123 0.00051
Se1 0.00005 0.00033 -0.00080
Se2 0.00010 0.00057 -0.00016
Se3 -0.00066 -0.00055 -0.00003
Se4 -0.00040 0.00088 0.00108
Se5 0.00009 -0.00119 -0.00043
Se6 -0.00436 -0.04271 0.02063
Se7 0.00026 0.00077 0.00092
Se8 -0.00026 -0.00079 0.00020
Se9 0.00006 -0.00094 -0.00150
Se10 -0.00015 -0.01900 -0.01311
Se11 -0.00125 -0.00226 -0.00147
Se12 -0.00030 -0.00002 0.00012
Se13 -0.00007 -0.00228 -0.00118
Se14 0.00030 0.00030 -0.00148
Se15 -0.01233 -0.05245 0.01800
Se16 0.00004 0.00043 -0.00009
Se17 0.00140 0.00190 0.00194
Se18 -0.00010 -0.00056 -0.00016
Se19 -0.00017 0.00060 0.00190
Se20 -0.00017 0.00118 -0.00214
Se21 0.00035 0.00011 -0.00114
Se22 0.00258 -0.00384 0.00040
Se23 -0.00012 0.00123 -0.00154
Se24 0.00018 -0.00032 0.00039

Fe1 moved by 0.00004 0.00335 0.01462
F1 0.00014 0.00249 -0.00361
F2 0.00003 -0.00025 0.00104
Si1 -0.00012 0.00061 0.00143
Si2 0.00063 -0.00115 -0.00132
Si3 -0.00001 -0.00071 0.00003
Si4 -0.00120 0.00209 -0.00001
Si5 -0.00025 0.00075 0.00155
Si6 0.00051 -0.00696 0.01704
Si7 -0.00018 -0.00058 -0.00064
Si8 0.00066 -0.00073 -0.00237
Fe1 0.00313 0.00500 -0.08038
Fe2 0.00008 -0.00016 0.00086
Fe3 -0.00188 -0.00863 0.00476
Fe4 0.00022 -0.00032 0.00048
Fe5 -0.00017 -0.00014 -0.00086
Fe6 -0.00035 0.00095 0.00138
Se1 0.00005 0.00022 -0.00094
Se2 0.00019 0.00037 -0.00094
Se3 -0.00067 -0.00038 -0.00031
Se4 -0.00033 0.00104 0.00160
Se5 -0.00003 -0.00168 0.00038
Se6 -0.00330 -0.01051 0.01918
Se7 0.00026 0.00075 0.00082
Se8 0.00007 -0.00049 0.00066
Se9 0.00007 -0.00099 -0.00171
Se10 -0.00026 0.02168 0.02545
Se11 -0.00146 -0.00197 -0.00116
Se12 -0.00030 -0.00005 -0.00017
Se13 0.00031 0.00070 0.00125
Se14 0.00030 0.00017 -0.00161
Se15 -0.00109 -0.00377 0.01582
Se16 0.00000 0.00014 -0.00023
Se17 0.00208 0.00126 0.00183
Se18 -0.00019 0.00001 0.00104
Se19 -0.00017 0.00058 0.00187
Se20 0.00168 0.00069 0.00129
Se21 0.00036 -0.00006 -0.00117
Se22 0.00119 -0.00029 -0.00093
Se23 -0.00016 0.00072 -0.00158
Se24 0.00019 -0.00039 0.00018

Fe1 moved by -0.00004 -0.00335 -0.01462
F1 -0.00008 -0.00011 0.00243
F2 0.00002 -0.00135 0.00108
Si1 -0.00011 -0.00032 -0.00165
Si2 0.00056 0.00193 0.00101
Si3 -0.00001 -0.00056 -0.00016
Si4 -0.00135 0.00274 0.00096
Si5 -0.00024 -0.00055 -0.00126
Si6 -0.00001 0.00718 -0.01282
Si7 -0.00017 -0.00027 -0.00091
Si8 0.00055 -0.00196 -0.00329
Fe1 -0.00374 -0.00727 0.08077
Fe2 -0.00010 0.00075 0.00049
Fe3 0.00090 0.00684 -0.00739
Fe4 0.00012 0.00047 0.00281
Fe5 -0.00004 -0.00047 -0.00100
Fe6 -0.00021 0.00001 0.00156
Se1 0.00005 0.00079 -0.00062
Se2 0.00009 0.00023 -0.00086
Se3 -0.00073 -0.00048 0.00018
Se4 -0.00038 0.00066 -0.00045
Se5 0.00010 -0.00169 -0.00041
Se6 0.00318 0.00898 -0.02385
Se7 0.00026 0.00079 0.00108
Se8 0.00011 -0.00022 0.00095
Se9 0.00004 -0.00073 -0.00047
Se10 0.00077 -0.02149 -0.02299
Se11 -0.00127 -0.00236 -0.00128
Se12 -0.00031 -0.00017 0.00101
Se13 -0.00044 -0.00195 0.00357
Se14 0.00031 0.00105 -0.00090
Se15 0.00109 0.00532 -0.01547
Se16 0.00004 0.00057 0.00009
Se17 0.00149 0.00208 0.00211
Se18 -0.00001 -0.00117 -0.00138
Se19 -0.00016 0.00055 0.00222
Se20 -0.00112 0.00071 -0.00260
Se21 0.00035 0.00003 -0.00053
Se22 0.00040 0.00062 -0.00192
Se23 -0.00011 0.00141 -0.00135
Se24 0.00016 -0.00058 0.00125

Fe2 moved by 0.01500 0.00006 0.00003
F1 0.00003 0.00124 -0.00061
F2 0.00002 -0.00080 0.00105
Si1 -0.00012 0.00014 -0.00010
Si2 0.00058 0.00039 -0.00014
Si3 -0.00003 -0.00057 -0.00004
Si4 -0.00077 0.00253 -0.00022
Si5 -0.00025 0.00013 0.00014
Si6 0.00025 -0.00001 0.00219
Si7 -0.00017 -0.00045 -0.00078
Si8 -0.00095 -0.00154 -0.00242
Fe1 -0.00032 0.00001 0.00097
Fe2 -0.08730 0.00905 -0.00671
Fe3 -0.00073 -0.00080 -0.00104
Fe4 0.00019 0.00008 0.00163
Fe5 -0.00004 -0.00055 -0.00077
Fe6 -0.00017 0.00049 0.00142
Se1 0.00005 0.00052 -0.00078
Se2 0.00008 0.00029 -0.00088
Se3 0.00072 0.00004 0.00040
Se4 -0.00036 0.00085 0.00057
Se5 0.03586 -0.00624 0.00235
Se6 -0.00005 -0.00102 -0.00225
Se7 0.00030 0.00072 0.00094
Se8 0.00025 -0.00040 0.00085
Se9 0.00005 -0.00086 -0.00109
Se10 0.00014 -0.00078 0.00025
Se11 -0.00057 -0.00125 -0.00098
Se12 -0.00029 -0.00016 0.00038
Se13 -0.00005 -0.00061 0.00242
Se14 0.00032 0.00059 -0.00133
Se15 0.00025 0.00061 0.00027
Se16 -0.00190 0.00060 -0.00017
Se17 0.00114 0.00195 0.00232
Se18 -0.00009 -0.00058 -0.00017
Se19 -0.00021 0.00057 0.00204
Se20 0.00428 0.00038 -0.00237
Se21 0.00035 -0.00003 -0.00085
Se22 0.00053 0.00012 -0.00138
Se23 0.04880 -0.00417 0.00416
Se24 0.00017 -0.00048 0.00073

Fe2 moved by -0.01500 -0.00006 -0.00003
F1 0.00004 0.00125 -0.00060
F2 0.00002 -0.00080 0.00106
Si1 -0.00012 0.00017 -0.00010
Si2 0.00061 0.00037 -0.00019
Si3 0.00000 -0.00074 -0.00015
Si4 -0.00178 0.00201 0.00094
Si5 -0.00025 0.00009 0.00017
Si6 0.00023 -0.00003 0.00216
Si7 -0.00018 -0.00043 -0.00082
Si8 0.00218 -0.00082 -0.00304
Fe1 -0.00027 0.00010 0.00076
Fe2 0.08741 -0.00917 0.00655
Fe3 -0.00019 -0.00085 -0.00160
Fe4 0.00015 0.00009 0.00170
Fe5 -0.00016 -0.00007 -0.00107
Fe6 -0.00039 0.00051 0.00157
Se1 0.00006 0.00049 -0.00078
Se2 0.00020 0.00031 -0.00098
Se3 -0.00213 -0.00082 -0.00046
Se4 -0.00035 0.00086 0.00057
Se5 -0.03600 0.00529 -0.00308
Se6 -0.00009 -0.00103 -0.00220
Se7 0.00022 0.00082 0.00096
Se8 -0.00007 -0.00035 0.00083
Se9 0.00005 -0.00086 -0.00109
Se10 0.00034 -0.00052 0.00033
Se11 -0.00217 -0.00292 -0.00146
Se12 -0.00031 -0.00004 0.00045
Se13 -0.00006 -0.00061 0.00244
Se14 0.00030 0.00062 -0.00115
Se15 -0.00027 0.00054 0.00039
Se16 0.00196 0.00000 0.00000
Se17 0.00243 0.00131 0.00151
Se18 -0.00011 -0.00058 -0.00014
Se19 -0.00013 0.00057 0.00208
Se20 -0.00374 0.00098 0.00104
Se21 0.00035 -0.00001 -0.00085
Se22 0.00105 0.00022 -0.00154
Se23 -0.04903 0.00453 -0.00488
Se24 0.00017 -0.00049 0.00070

Fe2 moved by 0.00012 0.01500 -0.00009
F1 0.00004 0.00141 -0.00065
F2 0.00002 -0.00083 0.00102
Si1 -0.00012 0.00012 -0.00013
Si2 0.00059 0.00048 -0.00006
Si3 -0.00002 -0.00087 0.00043
Si4 -0.00112 0.01908 0.00555
Si5 -0.00025 -0.00020 0.00016
Si6 0.00022 -0.00036 0.00207
Si7 -0.00018 -0.00018 -0.00017
Si8 0.00053 0.00670 -0.00493
Fe1 -0.00052 -0.00042 0.00049
Fe2 0.00879 -0.08433 0.02110
Fe3 -0.00033 -0.00459 0.00186
Fe4 0.00015 0.00028 0.00176
Fe5 -0.00002 0.00060 -0.00212
Fe6 -0.00019 0.00026 0.00194
Se1 0.00006 0.00050 -0.00097
Se2 0.00012 0.00028 -0.00092
Se3 -0.00031 -0.00499 -0.00317
Se4 -0.00036 0.00081 0.00049
Se5 -0.00651 0.03531 -0.01581
Se6 -0.00007 -0.00149 -0.00156
Se7 0.00029 0.00087 0.00036
Se8 0.00029 0.00055 0.00110
Se9 0.00005 -0.00086 -0.00110
Se10 -0.00024 -0.00076 0.00117
Se11 -0.00125 -0.00604 -0.00068
Se12 -0.00030 0.00008 0.00061
Se13 -0.00006 -0.00054 0.00245
Se14 0.00032 0.00082 -0.00104
Se15 0.00025 0.00014 -0.00162
Se16 0.00018 -0.00093 0.00020
Se17 0.00121 0.00072 0.00089
Se18 -0.00010 -0.00064 -0.00019
Se19 -0.00016 0.00070 0.00189
Se20 0.00062 0.02008 0.01236
Se21 0.00035 0.00005 -0.00094
Se22 0.00050 0.00118 -0.00254
Se23 -0.00266 0.01772 -0.01976
Se24 0.00017 -0.00071 0.00048

Fe2 moved by -0.00012 -0.01500 0.00009
F1 0.00004 0.00109 -0.00053
F2 0.00002 -0.00077 0.00110
Si1 -0.00012 0.00016 -0.00012
Si2 0.00060 0.00034 -0.00021
Si3 0.00000 -0.00035 -0.00046
Si4 -0.00142 -0.01379 -0.00443
Si5 -0.00025 0.00038 0.00011
Si6 0.00026 0.00027 0.00218
Si7 -0.00017 -0.00065 -0.00129
Si8 0.00071 -0.00954 -0.00065
Fe1 -0.00006 0.00055 0.00120
Fe2 -0.00864 0.08321 -0.01893
Fe3 -0.00060 0.00296 -0.00467
Fe4 0.00018 -0.00013 0.00151
Fe5 -0.00019 -0.00123 0.00019
Fe6 -0.00037 0.00067 0.00091
Se1 0.00005 0.00052 -0.00063
Se2 0.00017 0.00035 -0.00083
Se3 -0.00107 0.00403 0.00299
Se4 -0.00035 0.00089 0.00065
Se5 0.00631 -0.03664 0.01477
Se6 -0.00007 -0.00057 -0.00282
Se7 0.00022 0.00065 0.00151
Se8 -0.00011 -0.00123 0.00058
Se9 0.00005 -0.00085 -0.00107
Se10 0.00073 -0.00052 -0.00058
Se11 -0.00149 0.00164 -0.00173
Se12 -0.00030 -0.00032 0.00022
Se13 -0.00006 -0.00067 0.00244
Se14 0.00030 0.00041 -0.00150
Se15 -0.00028 0.00103 0.00234
Se16 -0.00012 0.00163 -0.00035
Se17 0.00235 0.00267 0.00306
Se18 -0.00010 -0.00056 -0.00019
Se19 -0.00017 0.00043 0.00219
Se20 -0.00002 -0.01920 -0.01436
Se21 0.00035 -0.00008 -0.00077
Se22 0.00109 -0.00082 -0.00030
Se23 0.00235 -0.01569 0.01753
Se24 0.00017 -0.00029 0.00094

Fe2 moved by 0.00004 0.00335 0.01462
F1 0.00004 0.00131 -0.00092
F2 0.00002 -0.00073 0.00086
Si1 -0.00012 0.00005 0.00014
Si2 0.00059 0.00014 -0.00008
Si3 -0.00003 -0.00007 0.00146
Si4 -0.00160 0.01535 -0.01225
Si5 -0.00025 -0.00001 0.00030
Si6 0.00021 0.00003 0.00295
Si7 -0.00019 -0.00002 0.00060
Si8 0.00003 -0.00955 -0.00678
Fe1 -0.00053 -0.00064 0.00110
Fe2 -0.00470 0.00212 -0.06751
Fe3 -0.00026 -0.00457 0.00577
Fe4 0.00016 0.00024 0.00199
Fe5 -0.00008 -0.00167 -0.00201
Fe6 -0.00018 0.00067 0.00174
Se1 0.00006 0.00057 -0.00117
Se2 0.00010 0.00012 -0.00139
Se3 -0.00075 -0.00735 0.00231
Se4 -0.00036 0.00077 0.00047
Se5 0.00114 -0.00782 0.01522
Se6 -0.00001 -0.00133 -0.00222
Se7 0.00030 0.00055 0.00072
Se8 0.00011 -0.00036 0.00173
Se9 0.00006 -0.00087 -0.00126
Se10 -0.00050 -0.00155 0.00287
Se11 -0.00125 -0.00356 0.00176
Se12 -0.00030 -0.00043 0.00021
Se13 -0.00006 -0.00064 0.00212
Se14 0.00032 0.00065 -0.00182
Se15 0.00027 0.00014 -0.00164
Se16 0.00008 0.00419 -0.00032
Se17 0.00137 0.00512 0.00286
Se18 -0.00010 -0.00041 0.00014
Se19 -0.00014 0.00068 0.00144
Se20 0.00013 0.02336 0.01936
Se21 0.00035 -0.00001 -0.00103
Se22 0.00052 0.00094 -0.00244
Se23 0.00538 -0.01465 0.03432
Se24 0.00017 -0.00078 0.00037

Fe2 moved by -0.00004 -0.00335 -0.01462
F1 0.00004 0.00118 -0.00028
F2 0.00002 -0.00087 0.00126
Si1 -0.00012 0.00024 -0.00036
Si2 0.00060 0.00065 -0.00022
Si3 0.00000 -0.00118 -0.00155
Si4 -0.00098 -0.01049 0.01289
Si5 -0.00025 0.00020 -0.00001
Si6 0.00027 -0.00009 0.00135
Si7 -0.00016 -0.00083 -0.00212
Si8 0.00120 0.00682 0.00113
Fe1 -0.00005 0.00079 0.00062
Fe2 0.00445 0.00125 0.07023
Fe3 -0.00067 0.00293 -0.00866
Fe4 0.00018 -0.00008 0.00132
Fe5 -0.00012 0.00103 0.00009
Fe6 -0.00038 0.00030 0.00120
Se1 0.00005 0.00045 -0.00041
Se2 0.00018 0.00049 -0.00043
Se3 -0.00066 0.00641 -0.00233
Se4 -0.00036 0.00093 0.00067
Se5 -0.00105 0.00424 -0.01492
Se6 -0.00013 -0.00073 -0.00221
Se7 0.00022 0.00098 0.00117
Se8 0.00008 -0.00036 -0.00006
Se9 0.00005 -0.00084 -0.00092
Se10 0.00100 0.00024 -0.00235
Se11 -0.00148 -0.00081 -0.00416
Se12 -0.00030 0.00020 0.00062
Se13 -0.00005 -0.00057 0.00275
Se14 0.00029 0.00057 -0.00071
Se15 -0.00030 0.00102 0.00235
Se16 -0.00001 -0.00348 0.00017
Se17 0.00220 -0.00176 0.00108
Se18 -0.00010 -0.00076 -0.00049
Se19 -0.00019 0.00045 0.00264
Se20 0.00049 -0.02366 -0.02246
Se21 0.00035 -0.00003 -0.00068
Se22 0.00107 -0.00059 -0.00045
Se23 -0.00555 0.01597 -0.03683
Se24 0.00018 -0.00021 0.00105

Fe3 moved by 0.01500 0.00006 0.00003
F1 -0.00009 0.00120 -0.00060
F2 0.00003 -0.00080 0.00110
Si1 -0.00012 0.00015 -0.00010
Si2 0.00055 0.00044 -0.00019
Si3 -0.00002 -0.00064 -0.00007
Si4 -0.00099 0.00241 0.00039
Si5 -0.00025 0.00011 0.00016
Si6 -0.00003 0.00008 0.00231
Si7 -0.00017 -0.00043 -0.00077
Si8 0.00044 -0.00121 -0.00271
Fe1 0.00085 -0.00034 -0.00056
Fe2 -0.00028 0.00044 0.00089
Fe3 -0.14092 -0.00313 -0.00143
Fe4 0.00029 -0.00003 0.00170
Fe5 0.00020 -0.00044 -0.00091
Fe6 -0.00024 0.00047 0.00135
Se1 0.00005 0.00051 -0.00079
Se2 -0.00003 0.00038 -0.00078
Se3 -0.00057 -0.00041 -0.00005
Se4 -0.00043 0.00089 0.00061
Se5 -0.00062 -0.00167 -0.00003
Se6 -0.00090 -0.00100 -0.00209
Se7 0.00027 0.00077 0.00095
Se8 0.00018 -0.00030 0.00078
Se9 0.00005 -0.00086 -0.00110
Se10 0.06534 0.00187 -0.00075
Se11 -0.00096 -0.00203 -0.00130
Se12 -0.00030 -0.00011 0.00041
Se13 -0.00030 -0.00062 0.00239
Se14 0.00031 0.00060 -0.00126
Se15 0.00786 0.00130 0.00077
Se16 0.00006 0.00034 -0.00011
Se17 0.00068 0.00180 0.00176
Se18 -0.00008 -0.00063 -0.00020
Se19 -0.00017 0.00057 0.00205
Se20 0.06978 -0.00028 0.00146
Se21 0.00035 -0.00001 -0.00086
Se22 0.00040 0.00015 -0.00161
Se23 -0.00039 0.00098 -0.00154
Se24 0.00017 -0.00049 0.00071

Fe3 moved by -0.01500 -0.00006 -0.00003
F1 0.00016 0.00130 -0.00060
F2 0.00002 -0.00080 0.00102
Si1 -0.00012 0.00015 -0.00012
Si2 0.00064 0.00035 -0.00012
Si3 -0.00001 -0.00063 -0.00005
Si4 -0.00158 0.00237 0.00052
Si5 -0.00025 0.00009 0.00013
Si6 0.00051 -0.00016 0.00198
Si7 -0.00018 -0.00042 -0.00077
Si8 0.00078 -0.00144 -0.00291
Fe1 -0.00143 0.00044 0.00216
Fe2 0.00026 0.00019 0.00052
Fe3 0.13995 0.00001 -0.00333
Fe4 0.00004 0.00020 0.00161
Fe5 -0.00041 -0.00022 -0.00098
Fe6 -0.00032 0.00050 0.00159
Se1 0.00006 0.00051 -0.00079
Se2 0.00032 0.00024 -0.00104
Se3 -0.00085 -0.00044 -0.00008
Se4 -0.00028 0.00082 0.00053
Se5 0.00070 -0.00176 0.00001
Se6 0.00076 -0.00105 -0.00228
Se7 0.00025 0.00077 0.00095
Se8 0.00000 -0.00042 0.00092
Se9 0.00005 -0.00086 -0.00108
Se10 -0.06485 0.00005 0.00006
Se11 -0.00180 -0.00227 -0.00114
Se12 -0.00030 -0.00011 0.00042
Se13 0.00018 -0.00059 0.00248
Se14 0.00031 0.00062 -0.00125
Se15 -0.00786 0.00014 0.00025
Se16 -0.00002 0.00037 -0.00005
Se17 0.00292 0.00155 0.00214
Se18 -0.00012 -0.00054 -0.00014
Se19 -0.00016 0.00057 0.00205
Se20 -0.06920 -0.00035 0.00025
Se21 0.00036 -0.00002 -0.00085
Se22 0.00118 0.00023 -0.00131
Se23 0.00011 0.00114 -0.00143
Se24 0.00017 -0.00049 0.00072

Fe3 moved by 0.00012 0.01500 -0.00009
F1 0.00001 0.00189 -0.00100
F2 0.00002 -0.00086 0.00104
Si1 -0.00012 0.00011 -0.00029
Si2 0.00063 0.00046 -0.00028
Si3 -0.00001 -0.00064 0.00001
Si4 -0.00154 0.00185 0.00028
Si5 -0.00025 0.00000 -0.00001
Si6 0.00022 -0.00161 0.00228
Si7 -0.00018 -0.00031 -0.00063
Si8 0.00072 -0.00019 -0.00240
Fe1 -0.00080 -0.00726 -0.00540
Fe2 0.00003 -0.00355 -0.00235
Fe3 -0.00273 -0.13817 0.04578
Fe4 0.00005 0.00033 0.00275
Fe5 -0.00020 -0.00064 -0.00196
Fe6 -0.00017 0.00054 0.00165
Se1 0.00005 0.00053 -0.00085
Se2 0.00032 0.00068 -0.00189
Se3 -0.00088 -0.00013 -0.00046
Se4 -0.00036 0.00094 0.00041
Se5 -0.00020 -0.00075 0.00217
Se6 -0.00045 -0.00034 -0.00060
Se7 0.00026 0.00079 0.00088
Se8 0.00027 -0.00036 0.00241
Se9 0.00005 -0.00084 -0.00103
Se10 0.00182 0.08046 -0.02987
Se11 -0.00149 -0.00177 -0.00093
Se12 -0.00030 -0.00011 0.00049
Se13 -0.00013 -0.00028 0.00295
Se14 0.00031 0.00069 -0.00118
Se15 0.00156 0.03143 0.02774
Se16 0.00004 0.00008 -0.00013
Se17 0.00209 0.00270 0.00129
Se18 -0.00009 -0.00048 -0.00001
Se19 -0.00016 0.00055 0.00208
Se20 0.00099 0.03197 -0.04033
Se21 0.00035 -0.00003 -0.00081
Se22 0.00015 0.00221 -0.00302
Se23 -0.00007 0.00068 0.00049
Se24 0.00017 -0.00056 0.00073

Fe3 moved by -0.00012 -0.01500 0.00009
F1 0.00006 0.00059 -0.00018
F2 0.00003 -0.00075 0.00108
Si1 -0.00012 0.00018 0.00006
Si2 0.00056 0.00033 -0.00003
Si3 -0.00001 -0.00064 -0.00014
Si4 -0.00100 0.00312 0.00073
Si5 -0.00025 0.00020 0.00030
Si6 0.00026 0.00157 0.00198
Si7 -0.00017 -0.00055 -0.00093
Si8 0.00048 -0.00252 -0.00331
Fe1 0.00023 0.00740 0.00720
Fe2 -0.00005 0.00407 0.00368
Fe3 0.00184 0.13432 -0.04649
Fe4 0.00029 -0.00017 0.00056
Fe5 0.00001 -0.00002 0.00011
Fe6 -0.00039 0.00044 0.00127
Se1 0.00005 0.00048 -0.00071
Se2 -0.00005 -0.00006 0.00009
Se3 -0.00051 -0.00076 0.00030
Se4 -0.00036 0.00077 0.00073
Se5 0.00025 -0.00268 -0.00225
Se6 0.00030 -0.00168 -0.00386
Se7 0.00026 0.00074 0.00102
Se8 -0.00010 -0.00037 -0.00076
Se9 0.00006 -0.00087 -0.00115
Se10 -0.00128 -0.07936 0.02908
Se11 -0.00124 -0.00260 -0.00153
Se12 -0.00030 -0.00011 0.00035
Se13 0.00002 -0.00094 0.00192
Se14 0.00031 0.00053 -0.00132
Se15 -0.00158 -0.03096 -0.02836
Se16 0.00000 0.00064 -0.00002
Se17 0.00141 0.00072 0.00264
Se18 -0.00011 -0.00068 -0.00034
Se19 -0.00017 0.00059 0.00201
Se20 -0.00051 -0.03009 0.03967
Se21 0.00035 0.00000 -0.00089
Se22 0.00146 -0.00194 0.00015
Se23 -0.00020 0.00150 -0.00340
Se24 0.00017 -0.00041 0.00070

Fe3 moved by 0.00004 0.00335 0.01462
F1 0.00005 0.00086 -0.00071
F2 0.00002 -0.00073 0.00089
Si1 -0.00012 0.00025 0.00017
Si2 0.00062 -0.00009 -0.00067
Si3 -0.00001 -0.00068 -0.00003
Si4 -0.00188 0.00092 0.00145
Si5 -0.00025 0.00019 0.00041
Si6 0.00017 0.00061 0.00354
Si7 -0.00018 -0.00042 -0.00074
Si8 0.00088 -0.00118 -0.00274
Fe1 -0.00093 -0.00260 0.00584
Fe2 0.00026 0.00263 0.00647
Fe3 -0.00021 0.01517 -0.11516
Fe4 0.00002 0.00102 0.00271
Fe5 -0.00044 -0.00002 -0.00315
Fe6 -0.00010 -0.00014 0.00354
Se1 0.00005 0.00044 -0.00085
Se2 0.00018 -0.00043 -0.00251
Se3 -0.00117 -0.00019 -0.00030
Se4 -0.00037 0.00093 0.00055
Se5 0.00019 -0.00076 -0.00029
Se6 -0.00029 -0.00233 -0.00093
Se7 0.00025 0.00078 0.00091
Se8 0.00058 0.00008 0.00301
Se9 0.00006 -0.00089 -0.00119
Se10 0.00074 -0.01231 0.00759
Se11 -0.00166 -0.00280 -0.00093
Se12 -0.00030 -0.00008 0.00034
Se13 -0.00016 -0.00066 0.00212
Se14 0.00031 0.00054 -0.00132
Se15 0.00106 0.03240 0.04576
Se16 0.00006 0.00013 0.00007
Se17 0.00330 -0.00113 0.00377
Se18 -0.00004 -0.00027 0.00070
Se19 -0.00016 0.00056 0.00206
Se20 0.00032 -0.03348 0.04692
Se21 0.00035 -0.00002 -0.00094
Se22 -0.00078 0.00400 -0.00533
Se23 -0.00059 0.00022 -0.00162
Se24 0.00018 -0.00049 0.00059

Fe3 moved by -0.00004 -0.00335 -0.01462
F1 0.00003 0.00160 -0.00047
F2 0.00003 -0.00087 0.00123
Si1 -0.00012 0.00005 -0.00039
Si2 0.00057 0.00087 0.00034
Si3 -0.00001 -0.00061 -0.00013
Si4 -0.00066 0.00416 -0.00029
Si5 -0.00025 0.00002 -0.00012
Si6 0.00031 -0.00061 0.00074
Si7 -0.00017 -0.00045 -0.00085
Si8 0.00032 -0.00169 -0.00308
Fe1 0.00040 0.00289 -0.00402
Fe2 -0.00026 -0.00213 -0.00516
Fe3 -0.00081 -0.01249 0.11431
Fe4 0.00033 -0.00086 0.00066
Fe5 0.00026 -0.00061 0.00129
Fe6 -0.00047 0.00117 -0.00061
Se1 0.00005 0.00057 -0.00070
Se2 0.00010 0.00104 0.00067
Se3 -0.00021 -0.00074 0.00014
Se4 -0.00034 0.00078 0.00060
Se5 -0.00015 -0.00264 0.00008
Se6 0.00017 0.00036 -0.00362
Se7 0.00026 0.00076 0.00100
Se8 -0.00040 -0.00086 -0.00132
Se9 0.00005 -0.00083 -0.00099
Se10 -0.00030 0.01015 -0.00661
Se11 -0.00106 -0.00165 -0.00154
Se12 -0.00030 -0.00013 0.00050
Se13 0.00005 -0.00057 0.00274
Se14 0.00031 0.00068 -0.00118
Se15 -0.00113 -0.03363 -0.04780
Se16 -0.00001 0.00064 -0.00018
Se17 0.00021 0.00454 0.00025
Se18 -0.00017 -0.00089 -0.00104
Se19 -0.00018 0.00058 0.00204
Se20 0.00024 0.03371 -0.04774
Se21 0.00035 -0.00002 -0.00076
Se22 0.00248 -0.00385 0.00246
Se23 0.00032 0.00204 -0.00127
Se24 0.00017 -0.00048 0.00085

Fe4 moved by 0.01500 0.00006 0.00003
F1 0.00007 0.00119 -0.00060
F2 0.00099 -0.00078 0.00107
Si1 -0.00013 0.00015 -0.00009
Si2 -0.00028 0.00037 -0.00021
Si3 -0.00001 -0.00064 -0.00006
Si4 -0.00099 0.00238 0.00043
Si5 -0.00025 0.00011 0.00016
Si6 0.00026 0.00004 0.00224
Si7 -0.00017 -0.00043 -0.00076
Si8 0.00057 -0.00128 -0.00277
Fe1 -0.00027 -0.00004 0.00092
Fe2 0.00001 0.00028 0.00066
Fe3 -0.00033 -0.00094 -0.00151
Fe4 -0.08731 0.00003 0.00177
Fe5 -0.00015 -0.00036 -0.00097
Fe6 0.00077 0.00058 0.00139
Se1 0.00006 0.00050 -0.00079
Se2 0.05061 -0.00054 -0.00026
Se3 -0.00052 -0.00041 -0.00006
Se4 0.00096 0.00088 0.00060
Se5 -0.00010 -0.00163 -0.00001
Se6 -0.00005 -0.00093 -0.00236
Se7 0.00026 0.00077 0.00094
Se8 -0.00083 -0.00044 0.00090
Se9 0.00009 -0.00086 -0.00109
Se10 0.00020 -0.00062 0.00034
Se11 -0.00120 -0.00206 -0.00125
Se12 -0.00030 -0.00011 0.00041
Se13 -0.00005 -0.00062 0.00242
Se14 0.00031 0.00060 -0.00126
Se15 -0.00005 0.00065 0.00050
Se16 0.00010 0.00036 -0.00008
Se17 0.00116 0.00164 0.00192
Se18 0.02742 0.00029 -0.00083
Se19 -0.00017 0.00057 0.00204
Se20 0.00020 0.00073 -0.00062
Se21 0.00036 -0.00002 -0.00086
Se22 0.00872 0.00001 -0.00153
Se23 -0.00012 0.00104 -0.00146
Se24 0.00017 -0.00049 0.00071

Fe4 moved by -0.01500 -0.00006 -0.00003
F1 0.00000 0.00133 -0.00061
F2 -0.00094 -0.00077 0.00099
Si1 -0.00010 0.00018 -0.00005
Si2 0.00147 0.00044 0.00007
Si3 -0.00001 -0.00065 -0.00007
Si4 -0.00157 0.00243 0.00052
Si5 -0.00025 0.00012 0.00020
Si6 0.00022 -0.00012 0.00210
Si7 -0.00018 -0.00044 -0.00079
Si8 0.00065 -0.00142 -0.00286
Fe1 -0.00032 0.00014 0.00078
Fe2 -0.00003 0.00032 0.00067
Fe3 -0.00058 -0.00071 -0.00125
Fe4 0.08763 0.00156 0.00185
Fe5 -0.00005 -0.00030 -0.00095
Fe6 -0.00132 0.00032 0.00149
Se1 0.00005 0.00048 -0.00079
Se2 -0.05033 -0.00141 -0.00004
Se3 -0.00089 -0.00044 -0.00007
Se4 -0.00167 0.00081 0.00048
Se5 0.00017 -0.00177 -0.00001
Se6 -0.00009 -0.00111 -0.00207
Se7 0.00025 0.00077 0.00095
Se8 0.00101 -0.00021 0.00068
Se9 0.00002 -0.00087 -0.00110
Se10 0.00030 -0.00070 0.00026
Se11 -0.00154 -0.00224 -0.00118
Se12 -0.00030 -0.00010 0.00040
Se13 -0.00007 -0.00060 0.00244
Se14 0.00031 0.00060 -0.00126
Se15 0.00004 0.00050 0.00024
Se16 -0.00006 0.00036 -0.00006
Se17 0.00241 0.00173 0.00199
Se18 -0.02762 -0.00013 -0.00109
Se19 -0.00017 0.00057 0.00205
Se20 0.00036 0.00062 -0.00071
Se21 0.00035 -0.00003 -0.00087
Se22 -0.00715 0.00011 -0.00155
Se23 -0.00014 0.00111 -0.00146
Se24 0.00017 -0.00049 0.00069

Fe4 moved by 0.00012 0.01500 -0.00009
F1 0.00006 0.00046 -0.00038
F2 0.00002 0.00367 0.00462
Si1 -0.00011 0.00045 0.00019
Si2 0.00067 -0.02320 -0.00670
Si3 -0.00001 -0.00059 -0.00001
Si4 -0.00140 0.00200 0.00007
Si5 -0.00025 -0.00028 -0.00057
Si6 0.00025 0.00012 0.00125
Si7 -0.00018 -0.00032 -0.00071
Si8 0.00067 -0.00076 -0.00267
Fe1 -0.00023 0.00058 0.00034
Fe2 -0.00001 0.00051 0.00080
Fe3 -0.00057 -0.00056 -0.00045
Fe4 -0.00093 -0.10928 0.03405
Fe5 -0.00018 -0.00115 -0.00165
Fe6 -0.00050 -0.00982 -0.00569
Se1 0.00005 0.00034 -0.00098
Se2 0.00073 0.06262 -0.02474
Se3 -0.00078 -0.00037 0.00000
Se4 -0.00034 0.00825 -0.00261
Se5 0.00003 -0.00163 0.00022
Se6 -0.00008 -0.00146 -0.00096
Se7 0.00025 0.00078 0.00096
Se8 0.00009 -0.00044 0.00427
Se9 0.00003 -0.00098 -0.00107
Se10 0.00044 0.00014 -0.00014
Se11 -0.00146 -0.00191 -0.00099
Se12 -0.00030 -0.00008 0.00066
Se13 -0.00004 -0.00054 0.00274
Se14 0.00031 0.00074 -0.00113
Se15 -0.00047 0.00175 -0.00115
Se16 0.00001 0.00022 -0.00023
Se17 0.00195 0.00142 0.00186
Se18 0.00016 0.03838 -0.02268
Se19 -0.00016 0.00052 0.00204
Se20 0.00027 0.00089 -0.00077
Se21 0.00035 0.00016 -0.00064
Se22 0.00161 0.02909 0.02390
Se23 -0.00014 0.00089 -0.00150
Se24 0.00017 -0.00062 0.00048

Fe4 moved by -0.00012 -0.01500 0.00009
F1 0.00002 0.00208 -0.00081
F2 0.00003 -0.00533 -0.00254
Si1 -0.00012 -0.00016 -0.00042
Si2 0.00052 0.02426 0.00661
Si3 -0.00002 -0.00067 -0.00010
Si4 -0.00116 0.00272 0.00080
Si5 -0.00025 0.00049 0.00087
Si6 0.00023 -0.00023 0.00301
Si7 -0.00017 -0.00053 -0.00082
Si8 0.00054 -0.00182 -0.00290
Fe1 -0.00035 -0.00047 0.00138
Fe2 -0.00001 0.00011 0.00056
Fe3 -0.00035 -0.00106 -0.00225
Fe4 0.00131 0.11088 -0.03251
Fe5 -0.00003 0.00049 -0.00024
Fe6 -0.00007 0.01088 0.00867
Se1 0.00005 0.00068 -0.00060
Se2 -0.00052 -0.06424 0.02425
Se3 -0.00063 -0.00045 -0.00011
Se4 -0.00038 -0.00667 0.00378
Se5 0.00004 -0.00172 -0.00020
Se6 -0.00006 -0.00059 -0.00345
Se7 0.00026 0.00076 0.00093
Se8 0.00009 -0.00034 -0.00249
Se9 0.00008 -0.00073 -0.00110
Se10 0.00005 -0.00145 0.00071
Se11 -0.00128 -0.00234 -0.00144
Se12 -0.00030 -0.00014 0.00017
Se13 -0.00007 -0.00067 0.00214
Se14 0.00031 0.00048 -0.00139
Se15 0.00040 -0.00055 0.00182
Se16 0.00003 0.00046 0.00006
Se17 0.00162 0.00191 0.00202
Se18 -0.00032 -0.03944 0.02135
Se19 -0.00017 0.00061 0.00206
Se20 0.00028 0.00041 -0.00059
Se21 0.00035 -0.00020 -0.00106
Se22 0.00002 -0.02819 -0.02568
Se23 -0.00013 0.00119 -0.00144
Se24 0.00018 -0.00037 0.00095

Fe4 moved by 0.00004 0.00335 0.01462
F1 0.00005 0.00377 0.00009
F2 0.00001 0.00289 -0.00186
Si1 -0.00011 0.00213 0.00310
Si2 0.00063 -0.01238 0.01454
Si3 -0.00001 -0.00095 0.00010
Si4 -0.00162 0.00146 -0.00001
Si5 -0.00025 0.00071 0.00206
Si6 0.00023 -0.00380 -0.00218
Si7 -0.00019 -0.00023 -0.00059
Si8 0.00076 -0.00042 -0.00230
Fe1 -0.00021 0.00026 -0.00042
Fe2 -0.00004 0.00048 0.00101
Fe3 -0.00045 0.00031 -0.00040
Fe4 -0.00014 0.00572 -0.09902
Fe5 -0.00028 -0.00086 -0.00114
Fe6 -0.00076 -0.00698 0.00803
Se1 0.00005 -0.00072 -0.00175
Se2 0.00065 -0.00848 0.01222
Se3 -0.00092 -0.00031 -0.00006
Se4 -0.00031 0.00267 -0.00683
Se5 0.00011 -0.00134 0.00018
Se6 0.00002 -0.00251 0.00220
Se7 0.00025 0.00080 0.00073
Se8 0.00023 -0.00238 0.00615
Se9 0.00003 -0.00149 -0.00160
Se10 0.00029 -0.00074 0.00012
Se11 -0.00159 -0.00163 -0.00135
Se12 -0.00029 0.00021 -0.00035
Se13 -0.00001 -0.00025 0.00395
Se14 0.00030 0.00022 -0.00141
Se15 -0.00077 0.00368 -0.00169
Se16 -0.00001 0.00012 -0.00044
Se17 0.00233 0.00105 0.00174
Se18 -0.00001 -0.01691 0.02931
Se19 -0.00016 0.00042 0.00186
Se20 0.00013 0.00033 -0.00111
Se21 0.00035 -0.00038 -0.00145
Se22 0.00168 0.03555 0.04116
Se23 -0.00015 0.00073 -0.00166
Se24 0.00019 -0.00076 -0.00093

Fe4 moved by -0.00004 -0.00335 -0.01462
F1 0.00002 -0.00127 -0.00129
F2 0.00003 -0.00457 0.00399
Si1 -0.00012 -0.00187 -0.00337
Si2 0.00056 0.01345 -0.01515
Si3 -0.00002 -0.00032 -0.00022
Si4 -0.00094 0.00331 0.00091
Si5 -0.00025 -0.00052 -0.00180
Si6 0.00025 0.00374 0.00651
Si7 -0.00017 -0.00063 -0.00095
Si8 0.00045 -0.00221 -0.00331
Fe1 -0.00035 -0.00020 0.00220
Fe2 0.00002 0.00014 0.00034
Fe3 -0.00047 -0.00194 -0.00236
Fe4 0.00051 -0.00873 0.10033
Fe5 0.00007 0.00014 -0.00082
Fe6 0.00017 0.00782 -0.00492
Se1 0.00006 0.00175 0.00019
Se2 -0.00036 0.00956 -0.01451
Se3 -0.00049 -0.00052 -0.00006
Se4 -0.00040 -0.00112 0.00798
Se5 -0.00006 -0.00204 -0.00019
Se6 -0.00014 0.00051 -0.00668
Se7 0.00026 0.00073 0.00116
Se8 -0.00005 0.00156 -0.00414
Se9 0.00008 -0.00021 -0.00055
Se10 0.00020 -0.00056 0.00045
Se11 -0.00115 -0.00264 -0.00107
Se12 -0.00031 -0.00043 0.00119
Se13 -0.00010 -0.00096 0.00092
Se14 0.00032 0.00101 -0.00110
Se15 0.00057 -0.00239 0.00234
Se16 0.00006 0.00058 0.00028
Se17 0.00123 0.00228 0.00216
Se18 -0.00021 0.01633 -0.02972
Se19 -0.00017 0.00072 0.00224
Se20 0.00042 0.00097 -0.00025
Se21 0.00035 0.00035 -0.00024
Se22 0.00006 -0.03297 -0.04164
Se23 -0.00011 0.00139 -0.00127
Se24 0.00015 -0.00022 0.00238

Fe5 moved by 0.01500 0.00006 0.00003
F1 0.00003 0.00120 -0.00064
F2 0.00003 -0.00078 0.00106
Si1 -0.00012 0.00016 -0.00006
Si2 0.00057 0.00035 -0.00017
Si3 -0.00001 -0.00064 -0.00006
Si4 -0.00177 0.00250 0.00024
Si5 -0.00025 0.00012 0.00019
Si6 0.00023 0.00012 0.00236
Si7 -0.00019 -0.00044 -0.00078
Si8 -0.00008 -0.00123 -0.00208
Fe1 -0.00027 -0.00004 0.00081
Fe2 0.00004 0.00040 0.00067
Fe3 -0.00015 -0.00094 -0.00172
Fe4 0.00012 -0.00001 0.00147
Fe5 -0.08722 -0.00141 -0.00257
Fe6 -0.00039 0.00050 0.00120
Se1 0.00006 0.00050 -0.00079
Se2 0.00037 0.00035 -0.00071
Se3 -0.00199 -0.00042 -0.00004
Se4 -0.00036 0.00084 0.00061
Se5 -0.00047 -0.00161 -0.00009
Se6 -0.00011 -0.00091 -0.00246
Se7 0.00025 0.00076 0.00095
Se8 0.00477 0.00019 0.00169
Se9 0.00005 -0.00086 -0.00111
Se10 -0.00036 -0.00059 0.00048
Se11 0.05006 -0.00221 -0.00009
Se12 -0.00030 -0.00011 0.00040
Se13 -0.00007 -0.00064 0.00238
Se14 0.00031 0.00059 -0.00127
Se15 -0.00019 0.00057 0.00054
Se16 0.00164 0.00039 -0.00002
Se17 0.03350 0.00274 0.00115
Se18 -0.00006 -0.00053 -0.00015
Se19 -0.00014 0.00057 0.00203
Se20 0.00125 0.00045 -0.00064
Se21 0.00035 -0.00002 -0.00087
Se22 0.00019 -0.00005 -0.00106
Se23 0.00049 0.00060 -0.00158
Se24 0.00018 -0.00048 0.00070

Fe5 moved by -0.01500 -0.00006 -0.00003
F1 0.00004 0.00129 -0.00056
F2 0.00002 -0.00082 0.00105
Si1 -0.00011 0.00014 -0.00015
Si2 0.00062 0.00043 -0.00014
Si3 -0.00001 -0.00064 -0.00008
Si4 -0.00082 0.00242 0.00070
Si5 -0.00025 0.00008 0.00011
Si6 0.00024 -0.00017 0.00196
Si7 -0.00017 -0.00042 -0.00079
Si8 0.00132 -0.00158 -0.00352
Fe1 -0.00031 0.00015 0.00091
Fe2 -0.00007 0.00022 0.00068
Fe3 -0.00077 -0.00071 -0.00105
Fe4 0.00021 0.00014 0.00179
Fe5 0.08702 0.00001 -0.00099
Fe6 -0.00018 0.00047 0.00171
Se1 0.00005 0.00051 -0.00078
Se2 -0.00008 0.00027 -0.00108
Se3 0.00056 -0.00047 -0.00008
Se4 -0.00036 0.00086 0.00054
Se5 0.00055 -0.00178 0.00003
Se6 -0.00003 -0.00111 -0.00200
Se7 0.00027 0.00077 0.00095
Se8 -0.00461 -0.00078 0.00015
Se9 0.00005 -0.00085 -0.00107
Se10 0.00086 -0.00074 0.00011
Se11 -0.05284 -0.00372 -0.00010
Se12 -0.00030 -0.00010 0.00044
Se13 -0.00004 -0.00058 0.00249
Se14 0.00031 0.00062 -0.00124
Se15 0.00015 0.00060 0.00018
Se16 -0.00161 0.00037 -0.00008
Se17 -0.02986 0.00296 0.00199
Se18 -0.00014 -0.00063 -0.00018
Se19 -0.00020 0.00057 0.00206
Se20 -0.00071 0.00086 -0.00070
Se21 0.00035 -0.00002 -0.00084
Se22 0.00143 0.00037 -0.00174
Se23 -0.00076 0.00150 -0.00141
Se24 0.00016 -0.00049 0.00073

Fe5 moved by 0.00012 0.01500 -0.00009
F1 0.00004 0.00087 -0.00085
F2 0.00003 -0.00062 0.00100
Si1 -0.00012 -0.00007 0.00029
Si2 0.00060 -0.00027 -0.00045
Si3 -0.00002 -0.00042 0.00050
Si4 -0.00146 0.00898 -0.00255
Si5 -0.00025 0.00020 0.00043
Si6 0.00025 0.00094 0.00343
Si7 -0.00018 -0.00066 -0.00002
Si8 0.00055 0.01498 0.00250
Fe1 -0.00018 -0.00017 0.00109
Fe2 -0.00025 0.00122 -0.00093
Fe3 -0.00057 -0.00110 -0.00097
Fe4 0.00014 -0.00072 0.00135
Fe5 -0.00119 -0.08626 0.01743
Fe6 -0.00035 -0.00227 0.00314
Se1 0.00006 0.00065 -0.00073
Se2 0.00030 0.00016 -0.00239
Se3 -0.00087 -0.00126 0.00044
Se4 -0.00034 0.00091 0.00062
Se5 0.00033 -0.00261 -0.00032
Se6 -0.00007 -0.00036 -0.00381
Se7 0.00026 0.00088 0.00078
Se8 0.00026 0.01867 0.01745
Se9 0.00006 -0.00083 -0.00133
Se10 0.00043 -0.00074 -0.00038
Se11 -0.00090 0.01804 -0.02242
Se12 -0.00030 -0.00031 0.00012
Se13 -0.00006 -0.00079 0.00206
Se14 0.00031 0.00051 -0.00152
Se15 -0.00036 0.00072 0.00140
Se16 -0.00002 -0.00403 -0.00311
Se17 0.00295 0.03572 -0.01094
Se18 -0.00012 -0.00021 0.00027
Se19 -0.00014 0.00067 0.00135
Se20 -0.00052 0.00357 -0.00220
Se21 0.00035 -0.00002 -0.00096
Se22 0.00127 -0.00073 0.00027
Se23 -0.00008 -0.00297 -0.00076
Se24 0.00018 -0.00030 0.00073

Fe5 moved by -0.00012 -0.01500 0.00009
F1 0.00004 0.00162 -0.00035
F2 0.00002 -0.00098 0.00111
Si1 -0.00012 0.00036 -0.00050
Si2 0.00059 0.00105 0.00014
Si3 -0.00001 -0.00084 -0.00061
Si4 -0.00111 -0.00433 0.00354
Si5 -0.00025 0.00000 -0.00013
Si6 0.00023 -0.00099 0.00089
Si7 -0.00017 -0.00019 -0.00149
Si8 0.00067 -0.01720 -0.00800
Fe1 -0.00040 0.00028 0.00064
Fe2 0.00023 -0.00061 0.00224
Fe3 -0.00035 -0.00050 -0.00174
Fe4 0.00020 0.00091 0.00200
Fe5 0.00107 0.08380 -0.01872
Fe6 -0.00022 0.00324 -0.00024
Se1 0.00005 0.00036 -0.00086
Se2 -0.00002 0.00044 0.00055
Se3 -0.00055 0.00040 -0.00055
Se4 -0.00037 0.00079 0.00051
Se5 -0.00027 -0.00074 0.00035
Se6 -0.00007 -0.00169 -0.00062
Se7 0.00026 0.00065 0.00111
Se8 -0.00010 -0.01967 -0.01642
Se9 0.00005 -0.00089 -0.00085
Se10 0.00007 -0.00057 0.00094
Se11 -0.00189 -0.02252 0.02083
Se12 -0.00030 0.00008 0.00071
Se13 -0.00005 -0.00042 0.00280
Se14 0.00031 0.00071 -0.00100
Se15 0.00029 0.00046 -0.00073
Se16 0.00005 0.00464 0.00291
Se17 0.00063 -0.03034 0.01397
Se18 -0.00008 -0.00096 -0.00060
Se19 -0.00020 0.00046 0.00274
Se20 0.00108 -0.00223 0.00085
Se21 0.00035 -0.00002 -0.00075
Se22 0.00037 0.00110 -0.00325
Se23 -0.00019 0.00501 -0.00214
Se24 0.00017 -0.00069 0.00069

Fe5 moved by 0.00004 0.00335 0.01462
F1 0.00004 0.00073 -0.00105
F2 0.00003 -0.00054 0.00084
Si1 -0.00012 0.00007 0.00050
Si2 0.00060 -0.00063 -0.00053
Si3 -0.00003 -0.00017 0.00129
Si4 -0.00100 -0.00583 -0.00366
Si5 -0.00025 0.00016 0.00058
Si6 0.00023 0.00137 0.00425
Si7 -0.00019 0.00003 0.00097
Si8 0.00072 0.01240 -0.01469
Fe1 -0.00019 -0.00058 0.00112
Fe2 0.00009 -0.00062 -0.00049
Fe3 -0.00045 -0.00190 -0.00328
Fe4 0.00015 -0.00075 0.00164
Fe5 -0.00115 -0.00073 -0.07202
Fe6 -0.00040 -0.00153 0.00940
Se1 0.00006 0.00056 -0.00138
Se2 0.00028 0.00001 -0.00328
Se3 -0.00077 0.00341 -0.00048
Se4 -0.00034 0.00093 0.00058
Se5 0.00007 0.00112 0.00157
Se6 -0.00001 0.00009 -0.00464
Se7 0.00029 0.00085 0.00040
Se8 0.00055 0.02510 0.02626
Se9 0.00006 -0.00090 -0.00146
Se10 0.00012 -0.00090 0.00099
Se11 -0.00150 -0.01808 0.03262
Se12 -0.00030 -0.00046 0.00000
Se13 -0.00008 -0.00089 0.00180
Se14 0.00032 0.00052 -0.00176
Se15 -0.00042 0.00085 0.00219
Se16 -0.00014 -0.00660 0.00186
Se17 0.00180 -0.00450 0.01587
Se18 -0.00012 -0.00001 0.00057
Se19 -0.00014 0.00036 0.00171
Se20 0.00036 0.00098 -0.00021
Se21 0.00035 0.00000 -0.00107
Se22 0.00144 -0.00210 0.00100
Se23 -0.00013 -0.00111 0.00160
Se24 0.00017 -0.00071 0.00035

Fe5 moved by -0.00004 -0.00335 -0.01462
F1 0.00004 0.00176 -0.00016
F2 0.00002 -0.00106 0.00127
Si1 -0.00012 0.00023 -0.00071
Si2 0.00059 0.00138 0.00021
Si3 0.00000 -0.00110 -0.00140
Si4 -0.00161 0.01054 0.00459
Si5 -0.00025 0.00005 -0.00028
Si6 0.00025 -0.00142 0.00009
Si7 -0.00016 -0.00087 -0.00249
Si8 0.00052 -0.01498 0.00878
Fe1 -0.00039 0.00067 0.00061
Fe2 -0.00011 0.00124 0.00180
Fe3 -0.00048 0.00028 0.00053
Fe4 0.00019 0.00100 0.00179
Fe5 0.00099 0.00291 0.07199
Fe6 -0.00018 0.00250 -0.00650
Se1 0.00005 0.00045 -0.00020
Se2 0.00000 0.00057 0.00135
Se3 -0.00067 -0.00425 0.00038
Se4 -0.00037 0.00078 0.00055
Se5 0.00001 -0.00450 -0.00154
Se6 -0.00012 -0.00213 0.00019
Se7 0.00023 0.00069 0.00149
Se8 -0.00045 -0.02765 -0.02675
Se9 0.00005 -0.00082 -0.00073
Se10 0.00038 -0.00042 -0.00040
Se11 -0.00126 0.01302 -0.03472
Se12 -0.00030 0.00023 0.00082
Se13 -0.00003 -0.00033 0.00306
Se14 0.00030 0.00070 -0.00075
Se15 0.00031 0.00037 -0.00150
Se16 0.00018 0.00723 -0.00191
Se17 0.00185 0.00766 -0.01163
Se18 -0.00009 -0.00116 -0.00087
Se19 -0.00019 0.00076 0.00238
Se20 0.00019 0.00034 -0.00115
Se21 0.00035 -0.00003 -0.00064
Se22 0.00026 0.00247 -0.00413
Se23 -0.00014 0.00318 -0.00448
Se24 0.00017 -0.00027 0.00106

Fe6 moved by 0.01500 0.00006 0.00003
F1 0.00004 0.00124 -0.00058
F2 0.00013 -0.00080 0.00112
Si1 -0.00012 0.00013 -0.00016
Si2 0.00031 0.00034 -0.00019
Si3 -0.00002 -0.00062 -0.00004
Si4 -0.00064 0.00220 0.00033
Si5 -0.00025 0.00008 0.00010
Si6 0.00023 -0.00008 0.00208
Si7 -0.00017 -0.00041 -0.00074
Si8 0.00029 -0.00114 -0.00263
Fe1 -0.00028 0.00034 0.00072
Fe2 0.00010 0.00039 0.00075
Fe3 -0.00042 -0.00070 -0.00120
Fe4 0.00121 -0.00018 0.00117
Fe5 -0.00021 -0.00037 -0.00098
Fe6 -0.12653 -0.00674 0.00534
Se1 0.00005 0.00052 -0.00080
Se2 0.00836 0.00048 -0.00038
Se3 -0.00036 -0.00035 -0.00002
Se4 0.00037 0.00090 0.00057
Se5 -0.00035 -0.00169 0.00008
Se6 -0.00021 -0.00116 -0.00204
Se7 0.00027 0.00077 0.00094
Se8 0.06807 0.00062 -0.00087
Se9 0.00006 -0.00085 -0.00108
Se10 0.00020 -0.00068 0.00028
Se11 -0.00132 -0.00192 -0.00134
Se12 -0.00030 -0.00012 0.00043
Se13 -0.00008 -0.00060 0.00245
Se14 0.00031 0.00062 -0.00125
Se15 -0.00019 0.00030 0.00021
Se16 -0.00004 0.00032 -0.00010
Se17 0.00021 0.00168 0.00196
Se18 -0.00068 -0.00049 -0.00013
Se19 -0.00017 0.00056 0.00205
Se20 0.00044 0.00050 -0.00073
Se21 0.00035 -0.00001 -0.00084
Se22 0.05127 0.00651 -0.00372
Se23 -0.00011 0.00094 -0.00149
Se24 0.00017 -0.00050 0.00073

Fe6 moved by -0.01500 -0.00006 -0.00003
F1 0.00003 0.00125 -0.00062
F2 -0.00008 -0.00080 0.00101
Si1 -0.00011 0.00016 -0.00007
Si2 0.00088 0.00040 -0.00015
Si3 -0.00001 -0.00064 -0.00007
Si4 -0.00194 0.00248 0.00053
Si5 -0.00025 0.00012 0.00018
Si6 0.00025 0.00003 0.00223
Si7 -0.00018 -0.00044 -0.00078
Si8 0.00093 -0.00142 -0.00292
Fe1 -0.00030 -0.00022 0.00099
Fe2 -0.00013 0.00021 0.00059
Fe3 -0.00050 -0.00092 -0.00153
Fe4 -0.00088 0.00038 0.00204
Fe5 0.00000 -0.00022 -0.00079
Fe6 0.12604 0.00693 -0.00436
Se1 0.00005 0.00050 -0.00078
Se2 -0.00807 0.00043 -0.00108
Se3 -0.00107 -0.00047 -0.00009
Se4 -0.00109 0.00082 0.00057
Se5 0.00042 -0.00163 -0.00005
Se6 0.00007 -0.00088 -0.00240
Se7 0.00025 0.00077 0.00095
Se8 -0.06792 -0.00340 0.00551
Se9 0.00004 -0.00086 -0.00110
Se10 0.00030 -0.00064 0.00030
Se11 -0.00143 -0.00232 -0.00114
Se12 -0.00030 -0.00010 0.00040
Se13 -0.00003 -0.00062 0.00242
Se14 0.00031 0.00060 -0.00126
Se15 0.00017 0.00087 0.00049
Se16 0.00008 0.00035 -0.00007
Se17 0.00340 0.00158 0.00188
Se18 0.00048 -0.00066 -0.00013
Se19 -0.00016 0.00057 0.00205
Se20 0.00011 0.00082 -0.00063
Se21 0.00035 -0.00002 -0.00086
Se22 -0.04971 -0.00364 -0.00049
Se23 -0.00016 0.00113 -0.00145
Se24 0.00017 -0.00048 0.00070

Fe6 moved by 0.00012 0.01500 -0.00009
F1 0.00003 0.00087 -0.00046
F2 0.00004 -0.00024 0.00250
Si1 -0.00011 -0.00017 -0.00068
Si2 0.00054 -0.00358 -0.00306
Si3 -0.00001 -0.00050 0.00004
Si4 -0.00093 0.00213 -0.00008
Si5 -0.00025 -0.00017 -0.00051
Si6 0.00026 0.00076 0.00208
Si7 -0.00017 -0.00037 -0.00059
Si8 0.00046 0.00115 -0.00171
Fe1 0.00011 -0.00069 0.00151
Fe2 -0.00002 0.00009 0.00091
Fe3 -0.00047 -0.00076 -0.00206
Fe4 0.00035 -0.01026 -0.00360
Fe5 -0.00007 -0.00314 -0.00244
Fe6 -0.00787 -0.12630 0.03874
Se1 0.00005 0.00071 -0.00070
Se2 0.00025 0.03332 0.02932
Se3 -0.00050 -0.00048 0.00001
Se4 -0.00034 0.00199 0.00033
Se5 0.00005 0.00013 -0.00027
Se6 0.00008 -0.00038 -0.00284
Se7 0.00026 0.00076 0.00093
Se8 0.00240 0.03244 -0.03662
Se9 0.00005 -0.00078 -0.00097
Se10 0.00009 -0.00041 0.00053
Se11 -0.00124 -0.00199 0.00037
Se12 -0.00030 -0.00020 0.00064
Se13 -0.00006 -0.00069 0.00249
Se14 0.00031 0.00076 -0.00121
Se15 -0.00259 0.00443 -0.00075
Se16 0.00003 -0.00010 -0.00092
Se17 0.00135 0.00182 0.00286
Se18 -0.00012 0.00289 0.00147
Se19 -0.00017 0.00057 0.00201
Se20 0.00022 0.00084 -0.00102
Se21 0.00035 0.00010 -0.00066
Se22 0.00791 0.06570 -0.02500
Se23 -0.00015 0.00026 -0.00154
Se24 0.00017 -0.00051 0.00094

Fe6 moved by -0.00012 -0.01500 0.00009
F1 0.00004 0.00162 -0.00074
F2 0.00001 -0.00136 -0.00039
Si1 -0.00012 0.00046 0.00046
Si2 0.00065 0.00437 0.00277
Si3 -0.00001 -0.00077 -0.00016
Si4 -0.00161 0.00266 0.00099
Si5 -0.00025 0.00038 0.00080
Si6 0.00022 -0.00083 0.00223
Si7 -0.00018 -0.00048 -0.00095
Si8 0.00074 -0.00374 -0.00386
Fe1 -0.00070 0.00080 0.00021
Fe2 0.00000 0.00051 0.00043
Fe3 -0.00044 -0.00085 -0.00067
Fe4 -0.00002 0.01042 0.00694
Fe5 -0.00012 0.00241 0.00052
Fe6 0.00710 0.12554 -0.03373
Se1 0.00005 0.00030 -0.00087
Se2 0.00002 -0.03332 -0.03255
Se3 -0.00089 -0.00036 -0.00014
Se4 -0.00037 -0.00029 0.00081
Se5 0.00001 -0.00349 0.00025
Se6 -0.00022 -0.00168 -0.00158
Se7 0.00025 0.00078 0.00096
Se8 -0.00229 -0.03283 0.03907
Se9 0.00006 -0.00093 -0.00121
Se10 0.00040 -0.00091 0.00004
Se11 -0.00149 -0.00228 -0.00277
Se12 -0.00030 -0.00001 0.00019
Se13 -0.00005 -0.00053 0.00238
Se14 0.00030 0.00046 -0.00130
Se15 0.00258 -0.00327 0.00144
Se16 0.00002 0.00079 0.00075
Se17 0.00219 0.00147 0.00099
Se18 -0.00008 -0.00410 -0.00178
Se19 -0.00016 0.00056 0.00208
Se20 0.00032 0.00046 -0.00032
Se21 0.00035 -0.00013 -0.00105
Se22 -0.00605 -0.06323 0.02067
Se23 -0.00012 0.00184 -0.00140
Se24 0.00018 -0.00047 0.00048

Fe6 moved by 0.00004 0.00335 0.01462
F1 0.00004 0.00099 -0.00009
F2 0.00003 -0.00073 0.00285
Si1 -0.00011 -0.00053 -0.00155
Si2 0.00058 -0.00298 -0.00406
Si3 -0.00001 -0.00031 0.00026
Si4 -0.00177 -0.00059 -0.00203
Si5 -0.00025 -0.00050 -0.00129
Si6 0.00023 -0.00048 0.00023
Si7 -0.00018 -0.00009 -0.00019
Si8 0.00085 0.00307 0.00114
Fe1 -0.00035 0.00082 0.00072
Fe2 -0.00009 0.00075 0.00087
Fe3 -0.00059 -0.00059 0.00052
Fe4 0.00018 -0.00898 0.00847
Fe5 -0.00035 0.00072 0.00629
Fe6 0.00276 0.00897 -0.12176
Se1 0.00006 0.00094 -0.00080
Se2 0.00024 0.03730 0.04630
Se3 -0.00103 0.00000 0.00033
Se4 -0.00035 0.00186 0.00080
Se5 0.00014 -0.00038 0.00184
Se6 -0.00007 -0.00126 -0.00062
Se7 0.00025 0.00072 0.00088
Se8 -0.00240 -0.03259 0.04996
Se9 0.00005 -0.00068 -0.00075
Se10 0.00058 -0.00040 -0.00049
Se11 -0.00159 -0.00102 -0.00161
Se12 -0.00031 -0.00035 0.00090
Se13 -0.00003 -0.00042 0.00297
Se14 0.00032 0.00099 -0.00115
Se15 0.00033 -0.00053 -0.00080
Se16 -0.00005 -0.00093 -0.00157
Se17 0.00276 0.00093 0.00003
Se18 -0.00012 0.00245 0.00283
Se19 -0.00016 0.00051 0.00207
Se20 0.00007 0.00125 -0.00183
Se21 0.00035 0.00013 -0.00045
Se22 0.00004 -0.00505 0.01169
Se23 -0.00020 -0.00234 -0.00215
Se24 0.00016 -0.00068 0.00121

Fe6 moved by -0.00004 -0.00335 -0.01462
F1 0.00003 0.00150 -0.00113
F2 0.00002 -0.00088 -0.00075
Si1 -0.00012 0.00083 0.00135
Si2 0.00061 0.00382 0.00378
Si3 -0.00002 -0.00097 -0.00040
Si4 -0.00077 0.00558 0.00305
Si5 -0.00025 0.00071 0.00160
Si6 0.00025 0.00046 0.00413
Si7 -0.00017 -0.00078 -0.00138
Si8 0.00034 -0.00587 -0.00681
Fe1 -0.00023 -0.00072 0.00104
Fe2 0.00006 -0.00016 0.00045
Fe3 -0.00033 -0.00101 -0.00325
Fe4 0.00017 0.00956 -0.00533
Fe5 0.00017 -0.00143 -0.00819
Fe6 -0.00327 -0.00378 0.12729
Se1 0.00005 0.00007 -0.00076
Se2 0.00001 -0.03936 -0.05125
Se3 -0.00036 -0.00089 -0.00047
Se4 -0.00036 -0.00019 0.00035
Se5 -0.00009 -0.00305 -0.00193
Se6 -0.00007 -0.00079 -0.00388
Se7 0.00027 0.00082 0.00103
Se8 0.00259 0.03056 -0.04767
Se9 0.00006 -0.00104 -0.00143
Se10 -0.00009 -0.00090 0.00102
Se11 -0.00114 -0.00334 -0.00080
Se12 -0.00029 0.00014 -0.00008
Se13 -0.00008 -0.00080 0.00187
Se14 0.00030 0.00022 -0.00136
Se15 -0.00041 0.00170 0.00148
Se16 0.00010 0.00167 0.00144
Se17 0.00078 0.00244 0.00386
Se18 -0.00008 -0.00375 -0.00306
Se19 -0.00018 0.00063 0.00202
Se20 0.00048 0.00006 0.00052
Se21 0.00035 -0.00016 -0.00126
Se22 0.00156 0.00491 -0.01453
Se23 -0.00007 0.00450 -0.00079
Se24 0.00019 -0.00029 0.00022

Se1 moved by 0.01500 0.00006 0.00003
F1 0.00009 0.00124 -0.00058
F2 0.00001 -0.00081 0.00108
Si1 0.00874 -0.00030 -0.00015
Si2 0.00058 0.00037 -0.00019
Si3 0.00022 -0.00060 -0.00009
Si4 -0.00130 0.00236 0.00049
Si5 -0.00046 0.00015 0.00012
Si6 0.00000 -0.00004 0.00209
Si7 0.00927 -0.00060 -0.00024
Si8 0.00057 -0.00132 -0.00278
Fe1 -0.00030 0.00007 0.00085
Fe2 -0.00001 0.00031 0.00068
Fe3 -0.00046 -0.00081 -0.00136
Fe4 0.00017 0.00008 0.00163
Fe5 -0.00010 -0.00031 -0.00093
Fe6 -0.00028 0.00049 0.00148
Se1 -0.01543 0.00114 -0.00130
Se2 0.00014 0.00030 -0.00091
Se3 -0.00071 -0.00042 -0.00008
Se4 -0.00024 0.00087 0.00060
Se5 0.00004 -0.00169 -0.00002
Se6 0.00001 -0.00103 -0.00217
Se7 0.00011 0.00080 0.00093
Se8 0.00008 -0.00036 0.00085
Se9 0.00259 -0.00080 -0.00111
Se10 0.00026 -0.00066 0.00029
Se11 -0.00151 -0.00212 -0.00119
Se12 -0.00078 -0.00009 0.00045
Se13 0.00008 -0.00061 0.00246
Se14 0.00011 0.00059 -0.00124
Se15 -0.00001 0.00059 0.00034
Se16 0.00015 0.00036 -0.00011
Se17 0.00182 0.00166 0.00193
Se18 -0.00009 -0.00057 -0.00015
Se19 0.00287 0.00054 0.00197
Se20 0.00027 0.00066 -0.00067
Se21 0.00048 -0.00005 -0.00083
Se22 0.00079 0.00018 -0.00145
Se23 -0.00012 0.00107 -0.00147
Se24 -0.00764 -0.00063 0.00079

Se1 moved by -0.01500 -0.00006 -0.00003
F1 -0.00001 0.00124 -0.00060
F2 0.00004 -0.00079 0.00106
Si1 -0.00897 -0.00036 -0.00011
Si2 0.00061 0.00040 -0.00016
Si3 -0.00024 -0.00065 -0.00006
Si4 -0.00126 0.00238 0.00043
Si5 -0.00003 0.00013 0.00017
Si6 0.00048 -0.00003 0.00216
Si7 -0.00962 -0.00069 -0.00046
Si8 0.00064 -0.00130 -0.00279
Fe1 -0.00029 0.00006 0.00085
Fe2 -0.00001 0.00030 0.00067
Fe3 -0.00046 -0.00081 -0.00136
Fe4 0.00017 0.00008 0.00166
Fe5 -0.00011 -0.00033 -0.00095
Fe6 -0.00028 0.00048 0.00146
Se1 0.01553 0.00134 -0.00112
Se2 0.00014 0.00031 -0.00090
Se3 -0.00070 -0.00041 -0.00005
Se4 -0.00047 0.00084 0.00055
Se5 0.00003 -0.00168 0.00001
Se6 -0.00015 -0.00103 -0.00221
Se7 0.00041 0.00071 0.00097
Se8 0.00010 -0.00036 0.00084
Se9 -0.00248 -0.00087 -0.00102
Se10 0.00024 -0.00066 0.00029
Se11 -0.00123 -0.00214 -0.00125
Se12 0.00018 -0.00012 0.00039
Se13 -0.00019 -0.00061 0.00244
Se14 0.00050 0.00059 -0.00126
Se15 -0.00001 0.00058 0.00034
Se16 -0.00010 0.00034 -0.00006
Se17 0.00174 0.00166 0.00195
Se18 -0.00011 -0.00059 -0.00018
Se19 -0.00321 0.00058 0.00205
Se20 0.00028 0.00066 -0.00067
Se21 0.00023 0.00000 -0.00087
Se22 0.00079 0.00017 -0.00144
Se23 -0.00015 0.00104 -0.00146
Se24 0.00798 -0.00048 0.00071

Se1 moved by 0.00012 0.01500 -0.00009
F1 0.00004 0.00119 -0.00013
F2 0.00001 -0.00034 0.00247
Si1 -0.00053 0.15030 0.01535
Si2 0.00061 -0.00155 -0.00291
Si3 0.00001 -0.00112 -0.00190
Si4 -0.00129 0.00231 0.00092
Si5 -0.00021 0.00214 0.00020
Si6 0.00023 -0.00016 0.00043
Si7 -0.00018 0.04845 -0.04685
Si8 0.00061 -0.00196 -0.00255
Fe1 -0.00028 0.00022 0.00054
Fe2 0.00000 0.00029 0.00073
Fe3 -0.00046 -0.00079 -0.00143
Fe4 0.00018 -0.00009 0.00046
Fe5 -0.00011 -0.00017 -0.00093
Fe6 -0.00027 0.00068 0.00185
Se1 0.00066 -0.22784 0.03325
Se2 0.00013 0.00024 -0.00096
Se3 -0.00071 -0.00047 -0.00018
Se4 -0.00034 0.00190 0.00160
Se5 0.00002 -0.00186 -0.00024
Se6 -0.00008 -0.00117 -0.00146
Se7 0.00013 0.00246 0.00206
Se8 0.00011 -0.00041 0.00100
Se9 -0.00006 0.00726 0.00437
Se10 0.00024 -0.00072 0.00041
Se11 -0.00138 -0.00203 -0.00122
Se12 -0.00030 0.00252 0.00292
Se13 -0.00006 -0.00058 0.00376
Se14 0.00019 -0.00108 -0.00135
Se15 0.00003 0.00070 0.00038
Se16 0.00000 0.00087 -0.00032
Se17 0.00179 0.00172 0.00165
Se18 -0.00011 0.00008 0.00106
Se19 -0.00013 -0.00712 0.00856
Se20 0.00028 0.00067 -0.00065
Se21 0.00034 0.00213 -0.00219
Se22 0.00074 0.00032 -0.00153
Se23 -0.00014 0.00125 -0.00150
Se24 0.00026 0.02176 -0.01568

Se1 moved by -0.00012 -0.01500 0.00009
F1 0.00003 0.00131 -0.00112
F2 0.00004 -0.00126 -0.00045
Si1 0.00024 -0.13918 -0.01357
Si2 0.00058 0.00242 0.00277
Si3 -0.00003 -0.00028 0.00180
Si4 -0.00126 0.00238 -0.00014
Si5 -0.00029 -0.00214 0.00004
Si6 0.00025 0.00014 0.00405
Si7 -0.00018 -0.04910 0.04373
Si8 0.00060 -0.00051 -0.00310
Fe1 -0.00031 -0.00012 0.00120
Fe2 -0.00003 0.00031 0.00060
Fe3 -0.00046 -0.00084 -0.00128
Fe4 0.00015 0.00026 0.00290
Fe5 -0.00010 -0.00047 -0.00098
Fe6 -0.00029 0.00027 0.00104
Se1 -0.00048 0.21781 -0.03538
Se2 0.00015 0.00038 -0.00083
Se3 -0.00070 -0.00036 0.00011
Se4 -0.00037 -0.00024 -0.00051
Se5 0.00004 -0.00143 0.00033
Se6 -0.00006 -0.00087 -0.00304
Se7 0.00039 -0.00094 -0.00018
Se8 0.00006 -0.00030 0.00068
Se9 0.00017 -0.00902 -0.00646
Se10 0.00025 -0.00060 0.00016
Se11 -0.00136 -0.00224 -0.00116
Se12 -0.00030 -0.00277 -0.00211
Se13 -0.00006 -0.00068 0.00107
Se14 0.00043 0.00241 -0.00118
Se15 -0.00006 0.00045 0.00031
Se16 0.00004 -0.00019 0.00019
Se17 0.00177 0.00162 0.00229
Se18 -0.00009 -0.00129 -0.00149
Se19 -0.00021 0.00818 -0.00415
Se20 0.00027 0.00066 -0.00071
Se21 0.00036 -0.00218 0.00055
Se22 0.00085 0.00002 -0.00134
Se23 -0.00013 0.00075 -0.00141
Se24 0.00007 -0.02233 0.01676

Se1 moved by 0.00004 0.00335 0.01462
F1 0.00004 0.00106 -0.00039
F2 0.00000 -0.00017 0.00256
Si1 -0.00027 0.04526 0.03113
Si2 0.00061 -0.00143 -0.00296
Si3 -0.00002 0.00093 0.00207
Si4 -0.00130 0.00145 -0.00070
Si5 -0.00026 -0.00039 -0.00019
Si6 0.00023 -0.00057 0.00204
Si7 -0.00016 -0.03136 0.10936
Si8 0.00066 0.00006 -0.00383
Fe1 -0.00028 0.00011 0.00062
Fe2 0.00000 0.00014 0.00035
Fe3 -0.00046 -0.00087 -0.00143
Fe4 0.00018 -0.00015 0.00045
Fe5 -0.00011 -0.00023 -0.00154
Fe6 -0.00028 0.00061 0.00152
Se1 0.00025 -0.01892 -0.16227
Se2 0.00014 0.00028 -0.00069
Se3 -0.00073 -0.00045 0.00055
Se4 -0.00036 0.00182 0.00156
Se5 0.00003 -0.00093 0.00089
Se6 -0.00007 -0.00094 -0.00163
Se7 0.00029 0.00065 0.00051
Se8 0.00010 -0.00041 0.00116
Se9 -0.00003 0.01700 0.00035
Se10 0.00025 -0.00078 0.00045
Se11 -0.00137 -0.00214 -0.00003
Se12 -0.00028 0.00311 0.00162
Se13 -0.00006 0.00007 0.00615
Se14 0.00033 -0.00003 -0.00159
Se15 0.00001 0.00073 0.00046
Se16 -0.00001 0.00053 0.00021
Se17 0.00182 0.00191 0.00252
Se18 -0.00011 -0.00002 0.00086
Se19 -0.00019 -0.00538 0.01659
Se20 0.00027 0.00093 -0.00088
Se21 0.00036 -0.00084 -0.00063
Se22 0.00079 0.00038 -0.00137
Se23 -0.00014 -0.00018 -0.00107
Se24 0.00016 -0.01083 -0.00278

Se1 moved by -0.00004 -0.00335 -0.01462
F1 0.00003 0.00144 -0.00083
F2 0.00004 -0.00143 -0.00045
Si1 0.00003 -0.04383 -0.03169
Si2 0.00058 0.00222 0.00265
Si3 0.00000 -0.00221 -0.00222
Si4 -0.00125 0.00329 0.00161
Si5 -0.00024 0.00060 0.00044
Si6 0.00025 0.00050 0.00234
Si7 -0.00019 0.03368 -0.11723
Si8 0.00055 -0.00267 -0.00176
Fe1 -0.00031 0.00001 0.00110
Fe2 -0.00002 0.00047 0.00100
Fe3 -0.00046 -0.00075 -0.00128
Fe4 0.00016 0.00031 0.00286
Fe5 -0.00010 -0.00041 -0.00034
Fe6 -0.00028 0.00036 0.00141
Se1 -0.00014 0.01552 0.16754
Se2 0.00015 0.00033 -0.00111
Se3 -0.00068 -0.00038 -0.00067
Se4 -0.00036 -0.00012 -0.00043
Se5 0.00004 -0.00243 -0.00089
Se6 -0.00007 -0.00110 -0.00281
Se7 0.00023 0.00085 0.00138
Se8 0.00008 -0.00031 0.00051
Se9 0.00014 -0.01848 -0.00248
Se10 0.00025 -0.00054 0.00012
Se11 -0.00136 -0.00212 -0.00240
Se12 -0.00033 -0.00345 -0.00082
Se13 -0.00005 -0.00128 -0.00114
Se14 0.00029 0.00124 -0.00090
Se15 -0.00003 0.00043 0.00023
Se16 0.00006 0.00015 -0.00036
Se17 0.00174 0.00142 0.00137
Se18 -0.00009 -0.00115 -0.00121
Se19 -0.00015 0.00657 -0.01293
Se20 0.00028 0.00039 -0.00046
Se21 0.00035 0.00083 -0.00107
Se22 0.00080 -0.00003 -0.00152
Se23 -0.00013 0.00229 -0.00187
Se24 0.00018 0.00980 0.00430

Se2 moved by 0.01500 0.00006 0.00003
F1 0.00007 0.00126 -0.00062
F2 0.00016 -0.00080 0.00100
Si1 -0.00012 0.00017 -0.00006
Si2 0.00044 0.00040 -0.00005
Si3 -0.00001 -0.00064 -0.00007
Si4 -0.00197 0.00241 0.00054
Si5 -0.00025 0.00012 0.00019
Si6 0.00016 -0.00012 0.00213
Si7 -0.00018 -0.00043 -0.00078
Si8 0.00092 -0.00140 -0.00292
Fe1 -0.00025 0.00010 0.00090
Fe2 -0.00008 0.00028 0.00064
Fe3 -0.00064 -0.00063 -0.00136
Fe4 0.05064 0.00197 0.00116
Fe5 0.00012 -0.00017 -0.00085
Fe6 0.00793 0.00062 0.00163
Se1 0.00006 0.00049 -0.00079
Se2 -0.06679 -0.00221 -0.00015
Se3 -0.00113 -0.00046 -0.00007
Se4 0.00141 0.00083 0.00045
Se5 0.00027 -0.00177 -0.00001
Se6 -0.00020 -0.00108 -0.00218
Se7 0.00025 0.00077 0.00095
Se8 0.00170 -0.00028 0.00034
Se9 0.00007 -0.00086 -0.00110
Se10 0.00027 -0.00066 0.00018
Se11 -0.00176 -0.00234 -0.00117
Se12 -0.00030 -0.00010 0.00040
Se13 -0.00008 -0.00060 0.00243
Se14 0.00031 0.00060 -0.00126
Se15 -0.00025 0.00084 0.00016
Se16 -0.00005 0.00034 -0.00009
Se17 0.00303 0.00176 0.00196
Se18 0.00058 -0.00063 -0.00019
Se19 -0.00016 0.00057 0.00205
Se20 0.00050 0.00071 -0.00066
Se21 0.00035 -0.00002 -0.00086
Se22 0.00497 0.00034 -0.00114
Se23 -0.00014 0.00111 -0.00146
Se24 0.00018 -0.00049 0.00070

Se2 moved by -0.01500 -0.00006 -0.00003
F1 0.00001 0.00124 -0.00057
F2 -0.00011 -0.00079 0.00112
Si1 -0.00011 0.00013 -0.00015
Si2 0.00075 0.00031 -0.00027
Si3 -0.00002 -0.00063 -0.00005
Si4 -0.00064 0.00232 0.00035
Si5 -0.00025 0.00008 0.00010
Si6 0.00032 0.00005 0.00215
Si7 -0.00017 -0.00042 -0.00075
Si8 0.00032 -0.00120 -0.00267
Fe1 -0.00034 0.00002 0.00081
Fe2 0.00005 0.00033 0.00071
Fe3 -0.00029 -0.00100 -0.00135
Fe4 -0.05030 0.00113 0.00066
Fe5 -0.00034 -0.00048 -0.00104
Fe6 -0.00850 0.00016 0.00108
Se1 0.00005 0.00052 -0.00079
Se2 0.06708 0.00007 -0.00007
Se3 -0.00031 -0.00038 -0.00005
Se4 -0.00212 0.00088 0.00060
Se5 -0.00019 -0.00158 0.00002
Se6 0.00006 -0.00096 -0.00222
Se7 0.00027 0.00077 0.00095
Se8 -0.00152 -0.00044 0.00142
Se9 0.00004 -0.00085 -0.00108
Se10 0.00024 -0.00065 0.00039
Se11 -0.00102 -0.00193 -0.00127
Se12 -0.00030 -0.00012 0.00043
Se13 -0.00003 -0.00062 0.00245
Se14 0.00031 0.00062 -0.00125
Se15 0.00024 0.00032 0.00052
Se16 0.00009 0.00035 -0.00007
Se17 0.00063 0.00156 0.00193
Se18 -0.00079 -0.00058 0.00002
Se19 -0.00018 0.00056 0.00205
Se20 0.00005 0.00062 -0.00070
Se21 0.00035 -0.00001 -0.00084
Se22 -0.00337 0.00010 -0.00180
Se23 -0.00013 0.00099 -0.00148
Se24 0.00017 -0.00050 0.00073

Se2 moved by 0.00012 0.01500 -0.00009
F1 0.00005 0.00248 -0.00060
F2 0.00003 -0.00218 0.00025
Si1 -0.00012 0.00024 0.00016
Si2 0.00058 0.00628 0.00177
Si3 -0.00001 -0.00067 -0.00007
Si4 -0.00122 0.00239 0.00054
Si5 -0.00025 0.00040 0.00073
Si6 0.00023 0.00007 0.00268
Si7 -0.00018 -0.00047 -0.00078
Si8 0.00059 -0.00152 -0.00271
Fe1 -0.00032 -0.00021 0.00098
Fe2 -0.00002 0.00027 0.00050
Fe3 -0.00039 -0.00044 -0.00218
Fe4 0.00086 0.06463 -0.02299
Fe5 -0.00006 -0.00044 -0.00117
Fe6 -0.00037 0.03414 0.03364
Se1 0.00005 0.00043 -0.00080
Se2 -0.00113 -0.11991 -0.00766
Se3 -0.00067 -0.00029 -0.00003
Se4 -0.00033 -0.00148 0.00074
Se5 -0.00001 -0.00212 0.00000
Se6 -0.00020 0.00022 -0.00163
Se7 0.00026 0.00076 0.00093
Se8 0.00024 -0.00085 -0.00088
Se9 0.00006 -0.00089 -0.00122
Se10 0.00021 -0.00101 -0.00001
Se11 -0.00132 -0.00203 -0.00114
Se12 -0.00030 -0.00010 0.00019
Se13 -0.00007 -0.00068 0.00234
Se14 0.00031 0.00048 -0.00136
Se15 0.00033 0.00019 0.00114
Se16 0.00004 0.00041 -0.00001
Se17 0.00167 0.00170 0.00171
Se18 -0.00012 0.00716 -0.00852
Se19 -0.00017 0.00058 0.00202
Se20 0.00040 0.00007 -0.00007
Se21 0.00035 -0.00015 -0.00102
Se22 0.00096 0.01178 0.00535
Se23 -0.00013 0.00123 -0.00144
Se24 0.00018 -0.00045 0.00061

Se2 moved by -0.00012 -0.01500 0.00009
F1 0.00002 0.00003 -0.00060
F2 0.00001 0.00056 0.00184
Si1 -0.00011 0.00006 -0.00038
Si2 0.00061 -0.00537 -0.00202
Si3 -0.00001 -0.00060 -0.00005
Si4 -0.00134 0.00232 0.00033
Si5 -0.00025 -0.00020 -0.00044
Si6 0.00025 -0.00018 0.00158
Si7 -0.00018 -0.00038 -0.00075
Si8 0.00062 -0.00105 -0.00286
Fe1 -0.00026 0.00032 0.00072
Fe2 0.00000 0.00035 0.00086
Fe3 -0.00053 -0.00120 -0.00052
Fe4 -0.00044 -0.06224 0.02475
Fe5 -0.00014 -0.00019 -0.00069
Fe6 -0.00019 -0.03251 -0.02908
Se1 0.00005 0.00058 -0.00078
Se2 0.00131 0.11745 0.00600
Se3 -0.00075 -0.00054 -0.00009
Se4 -0.00039 0.00314 0.00037
Se5 0.00008 -0.00122 0.00001
Se6 0.00006 -0.00234 -0.00281
Se7 0.00025 0.00077 0.00097
Se8 -0.00005 0.00007 0.00254
Se9 0.00005 -0.00083 -0.00096
Se10 0.00029 -0.00027 0.00059
Se11 -0.00142 -0.00223 -0.00130
Se12 -0.00030 -0.00012 0.00064
Se13 -0.00004 -0.00052 0.00254
Se14 0.00031 0.00075 -0.00115
Se15 -0.00037 0.00099 -0.00044
Se16 0.00000 0.00027 -0.00016
Se17 0.00191 0.00161 0.00218
Se18 -0.00007 -0.00827 0.00783
Se19 -0.00017 0.00056 0.00207
Se20 0.00015 0.00124 -0.00131
Se21 0.00035 0.00012 -0.00069
Se22 0.00065 -0.01123 -0.00804
Se23 -0.00015 0.00085 -0.00150
Se24 0.00017 -0.00054 0.00081

Se2 moved by 0.00004 0.00335 0.01462
F1 0.00003 0.00128 -0.00106
F2 0.00003 -0.00215 -0.00020
Si1 -0.00012 0.00029 0.00047
Si2 0.00059 0.00765 0.00538
Si3 -0.00002 -0.00083 -0.00034
Si4 -0.00077 0.00482 0.00200
Si5 -0.00025 0.00053 0.00105
Si6 0.00023 0.00153 0.00475
Si7 -0.00017 -0.00076 -0.00123
Si8 0.00034 -0.00393 -0.00412
Fe1 -0.00027 -0.00077 0.00104
Fe2 0.00004 0.00024 0.00015
Fe3 -0.00032 -0.00172 -0.00295
Fe4 0.00032 -0.00956 0.01535
Fe5 0.00010 -0.00184 -0.00304
Fe6 -0.00014 0.03975 0.05190
Se1 0.00005 0.00042 -0.00056
Se2 -0.00008 -0.03465 -0.08734
Se3 -0.00036 -0.00077 -0.00026
Se4 -0.00038 -0.00178 0.00683
Se5 -0.00022 -0.00327 -0.00100
Se6 -0.00017 0.00081 -0.00357
Se7 0.00027 0.00079 0.00103
Se8 -0.00018 0.00508 0.00776
Se9 0.00006 -0.00090 -0.00130
Se10 -0.00009 -0.00100 0.00116
Se11 -0.00105 -0.00302 -0.00038
Se12 -0.00030 0.00001 0.00012
Se13 -0.00009 -0.00098 0.00168
Se14 0.00030 0.00035 -0.00135
Se15 0.00000 0.00075 0.00196
Se16 0.00009 0.00112 0.00051
Se17 0.00091 0.00276 0.00265
Se18 -0.00003 -0.00962 0.00031
Se19 -0.00018 0.00067 0.00203
Se20 0.00038 0.00080 -0.00016
Se21 0.00035 -0.00008 -0.00110
Se22 0.00099 0.00558 0.00231
Se23 -0.00007 0.00265 -0.00114
Se24 0.00018 -0.00027 0.00064

Se2 moved by -0.00004 -0.00335 -0.01462
F1 0.00004 0.00119 -0.00018
F2 0.00001 0.00059 0.00227
Si1 -0.00011 0.00003 -0.00061
Si2 0.00060 -0.00699 -0.00570
Si3 -0.00001 -0.00046 0.00020
Si4 -0.00179 0.00015 -0.00097
Si5 -0.00025 -0.00030 -0.00070
Si6 0.00025 -0.00153 -0.00033
Si7 -0.00018 -0.00011 -0.00035
Si8 0.00086 0.00109 -0.00162
Fe1 -0.00029 0.00081 0.00073
Fe2 -0.00006 0.00036 0.00116
Fe3 -0.00061 0.00007 0.00015
Fe4 0.00001 0.00970 -0.01166
Fe5 -0.00030 0.00110 0.00104
Fe6 -0.00043 -0.03609 -0.04582
Se1 0.00006 0.00057 -0.00101
Se2 0.00036 0.03275 0.08200
Se3 -0.00105 -0.00011 0.00012
Se4 -0.00033 0.00348 -0.00593
Se5 0.00027 -0.00019 0.00092
Se6 0.00004 -0.00287 -0.00101
Se7 0.00025 0.00074 0.00087
Se8 0.00035 -0.00578 -0.00568
Se9 0.00004 -0.00082 -0.00090
Se10 0.00057 -0.00031 -0.00058
Se11 -0.00169 -0.00134 -0.00202
Se12 -0.00030 -0.00022 0.00069
Se13 -0.00002 -0.00024 0.00315
Se14 0.00031 0.00085 -0.00116
Se15 -0.00018 0.00048 -0.00122
Se16 -0.00004 -0.00036 -0.00062
Se17 0.00266 0.00064 0.00133
Se18 -0.00018 0.00841 -0.00048
Se19 -0.00016 0.00047 0.00206
Se20 0.00018 0.00053 -0.00115
Se21 0.00035 0.00005 -0.00062
Se22 0.00076 -0.00520 -0.00539
Se23 -0.00020 -0.00043 -0.00177
Se24 0.00017 -0.00070 0.00076

Se3 moved by 0.01500 0.00006 0.00003
F1 0.00003 0.00118 -0.00064
F2 0.00003 -0.00079 0.00107
Si1 -0.00011 0.00016 -0.00006
Si2 0.00056 0.00038 -0.00015
Si3 -0.00025 -0.00059 -0.00008
Si4 0.11543 0.00411 -0.00162
Si5 -0.00031 0.00014 0.00019
Si6 0.00026 0.00016 0.00239
Si7 -0.00025 -0.00043 -0.00075
Si8 0.00107 -0.00114 -0.00256
Fe1 -0.00020 0.00002 0.00090
Fe2 0.00140 0.00064 0.00050
Fe3 -0.00034 -0.00099 -0.00181
Fe4 0.00034 -0.00001 0.00144
Fe5 -0.00142 -0.00048 -0.00093
Fe6 0.00004 0.00068 0.00108
Se1 0.00005 0.00050 -0.00081
Se2 -0.00023 0.00035 -0.00058
Se3 -0.13298 -0.00163 0.00258
Se4 -0.00039 0.00083 0.00062
Se5 0.00548 -0.00161 -0.00029
Se6 -0.00010 -0.00087 -0.00254
Se7 0.00163 0.00087 0.00084
Se8 0.00006 -0.00070 0.00061
Se9 0.00006 -0.00086 -0.00111
Se10 0.00006 -0.00070 0.00042
Se11 0.01013 -0.00157 -0.00150
Se12 -0.00019 -0.00012 0.00040
Se13 -0.00007 -0.00064 0.00238
Se14 0.00041 0.00058 -0.00128
Se15 -0.00025 0.00065 0.00067
Se16 0.00079 0.00038 0.00001
Se17 -0.00222 0.00131 0.00180
Se18 -0.00006 -0.00053 -0.00018
Se19 0.00007 0.00052 0.00201
Se20 0.00086 0.00048 -0.00040
Se21 0.00033 -0.00002 -0.00086
Se22 0.00012 -0.00018 -0.00095
Se23 -0.00003 0.00045 -0.00152
Se24 0.00020 -0.00050 0.00068

Se3 moved by -0.01500 -0.00006 -0.00003
F1 0.00004 0.00131 -0.00057
F2 0.00002 -0.00081 0.00105
Si1 -0.00012 0.00014 -0.00016
Si2 0.00063 0.00039 -0.00016
Si3 0.00023 -0.00071 -0.00008
Si4 -0.11842 0.00388 -0.00344
Si5 -0.00019 0.00007 0.00011
Si6 0.00022 -0.00020 0.00193
Si7 -0.00011 -0.00043 -0.00081
Si8 0.00032 -0.00150 -0.00304
Fe1 -0.00039 0.00010 0.00083
Fe2 -0.00145 -0.00005 0.00080
Fe3 -0.00063 -0.00062 -0.00091
Fe4 -0.00004 0.00014 0.00184
Fe5 0.00112 -0.00017 -0.00093
Fe6 -0.00068 0.00031 0.00184
Se1 0.00006 0.00051 -0.00076
Se2 0.00060 0.00026 -0.00126
Se3 0.13134 -0.00247 0.00329
Se4 -0.00031 0.00087 0.00052
Se5 -0.00526 -0.00155 0.00030
Se6 -0.00004 -0.00116 -0.00192
Se7 -0.00111 0.00063 0.00112
Se8 0.00009 0.00001 0.00102
Se9 0.00005 -0.00085 -0.00107
Se10 0.00050 -0.00063 0.00013
Se11 -0.01318 -0.00274 -0.00097
Se12 -0.00041 -0.00009 0.00043
Se13 -0.00004 -0.00058 0.00249
Se14 0.00021 0.00064 -0.00122
Se15 0.00024 0.00051 0.00004
Se16 -0.00077 0.00032 -0.00017
Se17 0.00646 0.00197 0.00206
Se18 -0.00015 -0.00063 -0.00015
Se19 -0.00040 0.00061 0.00209
Se20 -0.00035 0.00084 -0.00093
Se21 0.00037 -0.00001 -0.00085
Se22 0.00166 0.00051 -0.00189
Se23 -0.00025 0.00167 -0.00137
Se24 0.00015 -0.00047 0.00075

Se3 moved by 0.00012 0.01500 -0.00009
F1 0.00004 0.00122 -0.00070
F2 0.00002 -0.00077 0.00102
Si1 -0.00012 0.00019 0.00000
Si2 0.00059 0.00021 -0.00024
Si3 -0.00002 -0.00170 -0.00093
Si4 -0.00016 0.04959 -0.06110
Si5 -0.00025 -0.00032 0.00038
Si6 0.00024 0.00010 0.00244
Si7 -0.00016 -0.00030 -0.00045
Si8 0.00030 -0.00385 -0.00218
Fe1 -0.00034 0.00019 0.00089
Fe2 0.00045 -0.00425 -0.00535
Fe3 -0.00045 -0.00048 -0.00114
Fe4 0.00018 0.00013 0.00176
Fe5 -0.00009 -0.00109 0.00317
Fe6 -0.00022 0.00044 0.00196
Se1 0.00005 0.00045 -0.00081
Se2 0.00010 0.00043 -0.00129
Se3 -0.00124 -0.07111 0.06528
Se4 -0.00037 0.00085 0.00054
Se5 -0.00005 -0.00413 0.01078
Se6 -0.00012 -0.00125 -0.00228
Se7 0.00037 0.00221 0.00068
Se8 0.00015 0.00033 0.00035
Se9 0.00005 -0.00088 -0.00113
Se10 0.00024 0.00018 -0.00017
Se11 -0.00113 0.01753 -0.01585
Se12 -0.00030 0.00026 0.00072
Se13 -0.00006 -0.00064 0.00230
Se14 0.00031 0.00097 -0.00091
Se15 0.00010 0.00010 -0.00011
Se16 0.00003 0.00219 -0.00020
Se17 0.00150 0.00306 0.00176
Se18 -0.00009 -0.00045 -0.00004
Se19 -0.00023 0.00064 0.00166
Se20 0.00022 -0.00055 0.00072
Se21 0.00035 0.00011 -0.00103
Se22 0.00054 0.00033 -0.00179
Se23 -0.00064 0.01062 0.00071
Se24 0.00017 -0.00055 0.00057

Se3 moved by -0.00012 -0.01500 0.00009
F1 0.00004 0.00127 -0.00051
F2 0.00002 -0.00083 0.00109
Si1 -0.00012 0.00011 -0.00021
Si2 0.00060 0.00055 -0.00008
Si3 0.00000 0.00041 0.00075
Si4 -0.00233 -0.04581 0.06153
Si5 -0.00025 0.00054 -0.00007
Si6 0.00024 -0.00015 0.00190
Si7 -0.00019 -0.00056 -0.00110
Si8 0.00091 0.00105 -0.00356
Fe1 -0.00025 -0.00006 0.00084
Fe2 -0.00048 0.00481 0.00673
Fe3 -0.00048 -0.00111 -0.00155
Fe4 0.00015 0.00005 0.00157
Fe5 -0.00011 0.00053 -0.00507
Fe6 -0.00034 0.00055 0.00103
Se1 0.00006 0.00055 -0.00076
Se2 0.00018 0.00018 -0.00057
Se3 -0.00025 0.07129 -0.06482
Se4 -0.00035 0.00086 0.00059
Se5 0.00012 0.00080 -0.01070
Se6 -0.00003 -0.00081 -0.00216
Se7 0.00014 -0.00071 0.00128
Se8 0.00003 -0.00107 0.00132
Se9 0.00005 -0.00084 -0.00105
Se10 0.00026 -0.00144 0.00069
Se11 -0.00160 -0.02158 0.01323
Se12 -0.00030 -0.00048 0.00011
Se13 -0.00006 -0.00058 0.00255
Se14 0.00030 0.00025 -0.00160
Se15 -0.00012 0.00103 0.00075
Se16 0.00002 -0.00148 0.00009
Se17 0.00207 0.00025 0.00226
Se18 -0.00011 -0.00071 -0.00027
Se19 -0.00011 0.00051 0.00244
Se20 0.00033 0.00186 -0.00202
Se21 0.00035 -0.00014 -0.00067
Se22 0.00103 0.00001 -0.00114
Se23 0.00037 -0.00867 -0.00370
Se24 0.00018 -0.00043 0.00084

Se3 moved by 0.00004 0.00335 0.01462
F1 0.00004 0.00126 -0.00054
F2 0.00002 -0.00083 0.00121
Si1 -0.00012 0.00041 -0.00011
Si2 0.00059 0.00024 -0.00049
Si3 0.00003 -0.00193 -0.00160
Si4 -0.00031 -0.04931 0.11139
Si5 -0.00024 0.00032 0.00051
Si6 0.00024 -0.00008 0.00196
Si7 -0.00015 -0.00117 -0.00300
Si8 0.00055 -0.00057 -0.00339
Fe1 -0.00032 0.00006 0.00063
Fe2 0.00052 -0.00376 0.00227
Fe3 -0.00044 -0.00111 -0.00144
Fe4 0.00018 0.00015 0.00166
Fe5 -0.00008 0.00000 -0.00059
Fe6 -0.00023 0.00055 0.00196
Se1 0.00004 0.00036 -0.00015
Se2 0.00012 0.00037 -0.00119
Se3 -0.00127 0.04545 -0.13154
Se4 -0.00036 0.00090 0.00061
Se5 -0.00035 0.00100 0.02142
Se6 -0.00011 -0.00115 -0.00202
Se7 0.00012 0.00094 0.00175
Se8 0.00016 0.00018 0.00039
Se9 0.00005 -0.00086 -0.00097
Se10 0.00026 0.00035 0.00040
Se11 -0.00121 0.00062 -0.00546
Se12 -0.00029 0.00067 0.00032
Se13 -0.00006 -0.00059 0.00252
Se14 0.00028 0.00048 -0.00054
Se15 0.00008 0.00040 0.00011
Se16 0.00007 0.00019 0.00002
Se17 0.00160 0.00095 0.00143
Se18 -0.00010 -0.00047 0.00002
Se19 -0.00025 -0.00001 0.00264
Se20 0.00033 -0.00003 0.00029
Se21 0.00035 -0.00003 -0.00069
Se22 0.00065 0.00030 -0.00178
Se23 -0.00054 0.00550 0.00066
Se24 0.00017 0.00026 0.00134

Se3 moved by -0.00004 -0.00335 -0.01462
F1 0.00004 0.00124 -0.00065
F2 0.00002 -0.00077 0.00091
Si1 -0.00011 -0.00011 -0.00011
Si2 0.00060 0.00054 0.00018
Si3 -0.00005 0.00059 0.00142
Si4 -0.00232 0.05618 -0.11100
Si5 -0.00026 -0.00012 -0.00020
Si6 0.00024 0.00002 0.00233
Si7 -0.00020 0.00031 0.00143
Si8 0.00066 -0.00211 -0.00226
Fe1 -0.00027 0.00007 0.00109
Fe2 -0.00054 0.00424 -0.00105
Fe3 -0.00048 -0.00050 -0.00126
Fe4 0.00016 0.00002 0.00165
Fe5 -0.00012 -0.00060 -0.00135
Fe6 -0.00033 0.00042 0.00098
Se1 0.00007 0.00065 -0.00142
Se2 0.00016 0.00025 -0.00063
Se3 -0.00008 -0.04798 0.13230
Se4 -0.00035 0.00081 0.00053
Se5 0.00043 -0.00441 -0.02187
Se6 -0.00003 -0.00091 -0.00240
Se7 0.00039 0.00061 0.00020
Se8 0.00002 -0.00090 0.00129
Se9 0.00006 -0.00085 -0.00120
Se10 0.00024 -0.00165 0.00016
Se11 -0.00152 -0.00516 0.00319
Se12 -0.00031 -0.00086 0.00052
Se13 -0.00005 -0.00062 0.00235
Se14 0.00034 0.00075 -0.00194
Se15 -0.00010 0.00075 0.00057
Se16 -0.00002 0.00052 -0.00017
Se17 0.00197 0.00238 0.00254
Se18 -0.00010 -0.00069 -0.00036
Se19 -0.00009 0.00114 0.00147
Se20 0.00021 0.00135 -0.00162
Se21 0.00035 0.00000 -0.00102
Se22 0.00094 0.00005 -0.00112
Se23 0.00027 -0.00338 -0.00359
Se24 0.00017 -0.00123 0.00010

Se4 moved by 0.01500 0.00006 0.00003
F1 -0.00006 0.00125 -0.00058
F2 0.01286 -0.00048 0.00106
Si1 -0.00058 0.00017 0.00000
Si2 0.12151 0.00490 -0.00049
Si3 -0.00001 -0.00064 -0.00006
Si4 -0.00135 0.00240 0.00047
Si5 -0.00025 0.00012 0.00018
Si6 0.00036 -0.00001 0.00210
Si7 -0.00016 -0.00044 -0.00077
Si8 0.00063 -0.00133 -0.00282
Fe1 -0.00040 0.00010 0.00086
Fe2 -0.00001 0.00030 0.00067
Fe3 -0.00053 -0.00081 -0.00138
Fe4 0.00148 0.00012 0.00171
Fe5 -0.00010 -0.00031 -0.00094
Fe6 0.00045 0.00048 0.00144
Se1 0.00017 0.00051 -0.00079
Se2 0.00190 0.00032 -0.00090
Se3 -0.00074 -0.00043 -0.00006
Se4 -0.14657 -0.00437 0.00068
Se5 0.00006 -0.00170 -0.00001
Se6 0.00101 -0.00084 -0.00232
Se7 0.00026 0.00077 0.00095
Se8 0.00016 -0.00035 0.00083
Se9 0.00181 -0.00076 -0.00084
Se10 0.00026 -0.00067 0.00028
Se11 -0.00141 -0.00216 -0.00121
Se12 -0.00030 -0.00010 0.00040
Se13 -0.00026 -0.00067 0.00244
Se14 0.00031 0.00060 -0.00126
Se15 -0.00008 0.00064 0.00045
Se16 0.00001 0.00035 -0.00008
Se17 0.00190 0.00168 0.00195
Se18 0.00613 -0.00063 -0.00026
Se19 -0.00013 0.00057 0.00205
Se20 0.00030 0.00066 -0.00069
Se21 0.00033 -0.00001 -0.00087
Se22 0.00084 0.00019 -0.00146
Se23 -0.00014 0.00107 -0.00146
Se24 0.00034 -0.00049 0.00074

Se4 moved by -0.01500 -0.00006 -0.00003
F1 0.00013 0.00125 -0.00062
F2 -0.01282 -0.00087 0.00101
Si1 0.00034 0.00015 -0.00019
Si2 -0.12033 0.00318 -0.00051
Si3 -0.00001 -0.00064 -0.00006
Si4 -0.00121 0.00236 0.00044
Si5 -0.00025 0.00010 0.00015
Si6 0.00012 -0.00006 0.00221
Si7 -0.00020 -0.00041 -0.00077
Si8 0.00058 -0.00130 -0.00278
Fe1 -0.00018 0.00002 0.00082
Fe2 -0.00001 0.00031 0.00067
Fe3 -0.00038 -0.00081 -0.00135
Fe4 -0.00115 0.00006 0.00166
Fe5 -0.00010 -0.00034 -0.00096
Fe6 -0.00101 0.00045 0.00144
Se1 -0.00006 0.00048 -0.00079
Se2 -0.00162 0.00030 -0.00083
Se3 -0.00066 -0.00041 -0.00006
Se4 0.14586 -0.00141 0.00134
Se5 0.00001 -0.00168 0.00001
Se6 -0.00115 -0.00126 -0.00205
Se7 0.00026 0.00077 0.00095
Se8 0.00002 -0.00035 0.00086
Se9 -0.00170 -0.00098 -0.00140
Se10 0.00023 -0.00065 0.00031
Se11 -0.00133 -0.00211 -0.00122
Se12 -0.00030 -0.00011 0.00042
Se13 0.00015 -0.00053 0.00244
Se14 0.00031 0.00061 -0.00125
Se15 0.00006 0.00053 0.00024
Se16 0.00003 0.00035 -0.00008
Se17 0.00166 0.00166 0.00194
Se18 -0.00633 -0.00055 -0.00030
Se19 -0.00021 0.00056 0.00205
Se20 0.00025 0.00066 -0.00065
Se21 0.00038 -0.00003 -0.00085
Se22 0.00074 0.00015 -0.00142
Se23 -0.00013 0.00105 -0.00147
Se24 0.00001 -0.00050 0.00066

Se4 moved by 0.00012 0.01500 -0.00009
F1 0.00003 0.00195 -0.00083
F2 0.00027 0.00358 -0.00543
Si1 -0.00013 -0.00150 -0.00243
Si2 0.00206 0.17645 -0.01700
Si3 -0.00002 -0.00051 -0.00002
Si4 -0.00131 0.00232 0.00033
Si5 -0.00025 0.00021 0.00020
Si6 0.00027 -0.00024 0.00262
Si7 -0.00017 -0.00060 -0.00073
Si8 0.00062 -0.00115 -0.00287
Fe1 -0.00037 0.00003 0.00105
Fe2 -0.00002 0.00026 0.00060
Fe3 -0.00043 -0.00072 -0.00130
Fe4 0.00018 0.00759 0.00201
Fe5 -0.00011 -0.00026 -0.00088
Fe6 -0.00024 0.00163 0.00226
Se1 0.00006 0.00157 -0.00005
Se2 0.00015 -0.00201 -0.00314
Se3 -0.00072 -0.00042 -0.00001
Se4 -0.00240 -0.19759 0.01401
Se5 0.00004 -0.00158 0.00008
Se6 0.00012 -0.00020 -0.00278
Se7 0.00026 0.00073 0.00094
Se8 0.00013 -0.00051 0.00084
Se9 0.00016 -0.00018 -0.00086
Se10 0.00026 -0.00074 0.00027
Se11 -0.00139 -0.00215 -0.00122
Se12 -0.00030 -0.00036 0.00048
Se13 -0.00010 0.00015 0.00247
Se14 0.00032 0.00075 -0.00134
Se15 0.00021 0.00080 0.00069
Se16 0.00002 0.00030 -0.00003
Se17 0.00183 0.00166 0.00201
Se18 -0.00014 0.00832 0.00947
Se19 -0.00017 0.00069 0.00217
Se20 0.00027 0.00066 -0.00071
Se21 0.00035 -0.00010 -0.00092
Se22 0.00060 0.00046 -0.00081
Se23 -0.00013 0.00093 -0.00143
Se24 0.00017 -0.00023 0.00227

Se4 moved by -0.00012 -0.01500 0.00009
F1 0.00005 0.00053 -0.00036
F2 -0.00020 -0.00518 0.00735
Si1 -0.00010 0.00182 0.00223
Si2 -0.00070 -0.17219 0.01605
Si3 -0.00001 -0.00076 -0.00010
Si4 -0.00125 0.00241 0.00056
Si5 -0.00025 -0.00002 0.00007
Si6 0.00021 0.00016 0.00168
Si7 -0.00018 -0.00024 -0.00081
Si8 0.00059 -0.00145 -0.00271
Fe1 -0.00021 0.00008 0.00066
Fe2 -0.00001 0.00035 0.00074
Fe3 -0.00049 -0.00090 -0.00141
Fe4 0.00015 -0.00738 0.00145
Fe5 -0.00009 -0.00038 -0.00100
Fe6 -0.00032 -0.00066 0.00068
Se1 0.00004 -0.00057 -0.00153
Se2 0.00014 0.00265 0.00127
Se3 -0.00069 -0.00041 -0.00011
Se4 0.00149 0.19567 -0.01234
Se5 0.00002 -0.00178 -0.00007
Se6 -0.00027 -0.00188 -0.00162
Se7 0.00026 0.00080 0.00095
Se8 0.00005 -0.00020 0.00084
Se9 -0.00006 -0.00155 -0.00129
Se10 0.00024 -0.00058 0.00030
Se11 -0.00135 -0.00212 -0.00122
Se12 -0.00030 0.00014 0.00036
Se13 -0.00002 -0.00140 0.00238
Se14 0.00029 0.00047 -0.00118
Se15 -0.00024 0.00036 -0.00002
Se16 0.00002 0.00039 -0.00014
Se17 0.00173 0.00167 0.00187
Se18 -0.00006 -0.00931 -0.00960
Se19 -0.00017 0.00044 0.00192
Se20 0.00028 0.00065 -0.00064
Se21 0.00035 0.00007 -0.00078
Se22 0.00099 -0.00012 -0.00210
Se23 -0.00014 0.00116 -0.00151
Se24 0.00017 -0.00075 -0.00087

Se4 moved by 0.00004 0.00335 0.01462
F1 0.00004 0.00200 -0.00059
F2 0.00013 -0.02081 0.00498
Si1 -0.00018 -0.00090 -0.00239
Si2 0.00115 0.03656 0.02361
Si3 -0.00002 -0.00021 -0.00013
Si4 -0.00121 0.00244 0.00034
Si5 -0.00025 -0.00019 -0.00145
Si6 0.00026 -0.00010 0.00162
Si7 -0.00017 -0.00043 -0.00086
Si8 0.00057 -0.00123 -0.00296
Fe1 -0.00038 -0.00043 0.00203
Fe2 -0.00001 0.00022 0.00058
Fe3 -0.00041 -0.00095 -0.00134
Fe4 0.00026 -0.00141 -0.00499
Fe5 -0.00007 -0.00026 -0.00092
Fe6 -0.00027 0.00050 0.00192
Se1 0.00008 0.00177 0.00014
Se2 0.00006 0.00000 0.00502
Se3 -0.00066 -0.00044 0.00000
Se4 -0.00127 -0.02982 -0.03330
Se5 0.00002 -0.00153 0.00005
Se6 -0.00010 -0.00047 -0.00301
Se7 0.00026 0.00070 0.00111
Se8 0.00005 -0.00004 0.00072
Se9 0.00041 -0.00053 0.00122
Se10 0.00025 -0.00058 0.00013
Se11 -0.00132 -0.00220 -0.00117
Se12 -0.00031 -0.00050 0.00095
Se13 -0.00007 -0.00044 0.00263
Se14 0.00032 0.00094 -0.00133
Se15 -0.00001 0.00052 0.00074
Se16 0.00002 0.00033 0.00003
Se17 0.00167 0.00172 0.00204
Se18 -0.00018 0.01295 0.00267
Se19 -0.00016 0.00064 0.00220
Se20 0.00028 0.00074 -0.00067
Se21 0.00034 0.00013 -0.00024
Se22 0.00081 0.00080 -0.00012
Se23 -0.00013 0.00099 -0.00140
Se24 0.00018 -0.00045 0.00214

Se4 moved by -0.00004 -0.00335 -0.01462
F1 0.00003 0.00050 -0.00062
F2 -0.00009 0.01929 -0.00287
Si1 -0.00005 0.00117 0.00214
Si2 0.00005 -0.03715 -0.02412
Si3 -0.00001 -0.00105 0.00001
Si4 -0.00135 0.00230 0.00056
Si5 -0.00025 0.00039 0.00174
Si6 0.00022 0.00006 0.00269
Si7 -0.00018 -0.00042 -0.00067
Si8 0.00064 -0.00137 -0.00262
Fe1 -0.00021 0.00055 -0.00033
Fe2 -0.00001 0.00039 0.00077
Fe3 -0.00050 -0.00067 -0.00138
Fe4 0.00008 0.00157 0.00828
Fe5 -0.00013 -0.00039 -0.00096
Fe6 -0.00029 0.00045 0.00101
Se1 0.00003 -0.00077 -0.00172
Se2 0.00022 0.00059 -0.00668
Se3 -0.00075 -0.00039 -0.00012
Se4 0.00056 0.03268 0.03459
Se5 0.00004 -0.00183 -0.00004
Se6 -0.00004 -0.00160 -0.00138
Se7 0.00026 0.00083 0.00079
Se8 0.00013 -0.00067 0.00097
Se9 -0.00032 -0.00117 -0.00345
Se10 0.00025 -0.00074 0.00045
Se11 -0.00141 -0.00207 -0.00127
Se12 -0.00029 0.00028 -0.00012
Se13 -0.00004 -0.00078 0.00223
Se14 0.00029 0.00028 -0.00118
Se15 -0.00002 0.00064 -0.00006
Se16 0.00002 0.00036 -0.00019
Se17 0.00189 0.00162 0.00185
Se18 -0.00002 -0.01392 -0.00305
Se19 -0.00017 0.00050 0.00189
Se20 0.00027 0.00058 -0.00067
Se21 0.00037 -0.00016 -0.00146
Se22 0.00078 -0.00042 -0.00277
Se23 -0.00014 0.00111 -0.00153
Se24 0.00016 -0.00053 -0.00072

Se5 moved by 0.01500 0.00006 0.00003
F1 0.00004 0.00124 -0.00061
F2 0.00002 -0.00079 0.00105
Si1 -0.00012 0.00016 -0.00010
Si2 0.00063 0.00033 -0.00020
Si3 -0.00005 -0.00071 -0.00016
Si4 0.00939 0.00157 0.00118
Si5 -0.00026 0.00010 0.00016
Si6 0.00022 -0.00002 0.00216
Si7 -0.00020 -0.00043 -0.00080
Si8 0.00104 -0.00068 -0.00301
Fe1 -0.00041 -0.00001 0.00081
Fe2 0.03599 -0.00742 0.00369
Fe3 -0.00113 -0.00102 -0.00111
Fe4 0.00003 0.00008 0.00175
Fe5 -0.00063 -0.00002 -0.00094
Fe6 -0.00068 0.00055 0.00158
Se1 0.00006 0.00049 -0.00079
Se2 0.00038 0.00025 -0.00118
Se3 0.00462 -0.00054 -0.00032
Se4 -0.00033 0.00086 0.00056
Se5 -0.05004 0.00599 -0.00280
Se6 -0.00005 -0.00100 -0.00226
Se7 0.00041 0.00081 0.00094
Se8 0.00072 -0.00004 0.00069
Se9 0.00005 -0.00086 -0.00109
Se10 0.00028 -0.00064 0.00035
Se11 -0.00531 -0.00308 -0.00139
Se12 -0.00028 -0.00007 0.00043
Se13 -0.00006 -0.00061 0.00244
Se14 0.00033 0.00061 -0.00120
Se15 0.00013 0.00056 0.00036
Se16 -0.00076 0.00021 -0.00013
Se17 0.00390 0.00168 0.00180
Se18 -0.00014 -0.00058 -0.00009
Se19 -0.00010 0.00055 0.00206
Se20 0.00132 0.00069 -0.00123
Se21 0.00035 -0.00001 -0.00085
Se22 0.00207 0.00033 -0.00156
Se23 -0.00164 0.00195 -0.00093
Se24 0.00018 -0.00048 0.00071

Se5 moved by -0.01500 -0.00006 -0.00003
F1 0.00003 0.00124 -0.00061
F2 0.00003 -0.00080 0.00106
Si1 -0.00012 0.00014 -0.00010
Si2 0.00056 0.00042 -0.00012
Si3 0.00002 -0.00058 0.00001
Si4 -0.01213 0.00275 -0.00101
Si5 -0.00024 0.00011 0.00015
Si6 0.00026 0.00001 0.00221
Si7 -0.00015 -0.00043 -0.00076
Si8 0.00024 -0.00182 -0.00261
Fe1 -0.00017 0.00010 0.00092
Fe2 -0.03588 0.00574 -0.00135
Fe3 0.00019 -0.00059 -0.00157
Fe4 0.00030 0.00008 0.00156
Fe5 0.00039 -0.00062 -0.00090
Fe6 0.00009 0.00049 0.00134
Se1 0.00005 0.00051 -0.00079
Se2 -0.00007 0.00036 -0.00067
Se3 -0.00612 -0.00031 0.00036
Se4 -0.00038 0.00084 0.00058
Se5 0.05008 -0.00668 0.00252
Se6 -0.00009 -0.00102 -0.00225
Se7 0.00010 0.00073 0.00095
Se8 -0.00054 -0.00068 0.00099
Se9 0.00005 -0.00086 -0.00110
Se10 0.00024 -0.00070 0.00022
Se11 0.00248 -0.00123 -0.00114
Se12 -0.00033 -0.00013 0.00039
Se13 -0.00006 -0.00062 0.00241
Se14 0.00029 0.00060 -0.00131
Se15 -0.00017 0.00062 0.00037
Se16 0.00080 0.00046 -0.00002
Se17 -0.00011 0.00161 0.00206
Se18 -0.00007 -0.00057 -0.00022
Se19 -0.00024 0.00058 0.00204
Se20 -0.00079 0.00062 -0.00017
Se21 0.00035 -0.00002 -0.00086
Se22 -0.00040 -0.00003 -0.00131
Se23 0.00133 0.00019 -0.00202
Se24 0.00016 -0.00049 0.00071

Se5 moved by 0.00012 0.01500 -0.00009
F1 0.00004 0.00090 -0.00092
F2 0.00003 -0.00065 0.00108
Si1 -0.00012 0.00043 0.00045
Si2 0.00059 -0.00055 -0.00087
Si3 0.00000 -0.00169 -0.00223
Si4 -0.00123 0.02623 0.03623
Si5 -0.00025 0.00053 0.00079
Si6 0.00023 0.00087 0.00354
Si7 -0.00018 -0.00149 -0.00259
Si8 0.00064 0.00019 -0.00339
Fe1 -0.00034 -0.00042 0.00099
Fe2 -0.00549 0.03538 -0.01340
Fe3 -0.00043 0.00018 -0.00063
Fe4 0.00024 0.00015 0.00203
Fe5 -0.00002 -0.00121 0.00212
Fe6 -0.00033 0.00234 0.00243
Se1 0.00005 0.00030 0.00002
Se2 0.00005 -0.00016 -0.00242
Se3 -0.00067 -0.00306 0.00306
Se4 -0.00037 0.00095 0.00070
Se5 0.00622 -0.09089 -0.03268
Se6 -0.00008 -0.00057 -0.00351
Se7 0.00023 0.00101 0.00169
Se8 0.00030 0.00202 -0.00301
Se9 0.00006 -0.00090 -0.00115
Se10 0.00002 0.00091 0.00153
Se11 -0.00116 0.01304 0.00753
Se12 -0.00030 0.00045 0.00044
Se13 -0.00007 -0.00081 0.00198
Se14 0.00029 0.00037 -0.00060
Se15 -0.00012 0.00053 0.00070
Se16 -0.00006 0.00199 -0.00066
Se17 0.00126 -0.00071 0.00132
Se18 -0.00010 -0.00004 0.00075
Se19 -0.00015 0.00094 0.00241
Se20 0.00036 0.00416 0.00226
Se21 0.00035 -0.00003 -0.00087
Se22 0.00082 -0.00101 -0.00092
Se23 -0.00051 0.01026 -0.00506
Se24 0.00019 0.00007 0.00084

Se5 moved by -0.00012 -0.01500 0.00009
F1 0.00004 0.00158 -0.00030
F2 0.00002 -0.00094 0.00102
Si1 -0.00012 -0.00013 -0.00065
Si2 0.00060 0.00129 0.00054
Si3 -0.00003 0.00042 0.00212
Si4 -0.00132 -0.02082 -0.03394
Si5 -0.00025 -0.00032 -0.00048
Si6 0.00025 -0.00089 0.00084
Si7 -0.00017 0.00062 0.00103
Si8 0.00057 -0.00336 -0.00252
Fe1 -0.00025 0.00056 0.00076
Fe2 0.00572 -0.03657 0.01561
Fe3 -0.00050 -0.00173 -0.00211
Fe4 0.00010 0.00005 0.00133
Fe5 -0.00018 0.00061 -0.00404
Fe6 -0.00024 -0.00129 0.00054
Se1 0.00006 0.00071 -0.00159
Se2 0.00023 0.00076 0.00052
Se3 -0.00072 0.00197 -0.00336
Se4 -0.00035 0.00075 0.00044
Se5 -0.00646 0.08890 0.03049
Se6 -0.00006 -0.00148 -0.00098
Se7 0.00028 0.00052 0.00021
Se8 -0.00010 -0.00275 0.00470
Se9 0.00005 -0.00082 -0.00104
Se10 0.00047 -0.00216 -0.00110
Se11 -0.00155 -0.01729 -0.00974
Se12 -0.00030 -0.00067 0.00038
Se13 -0.00005 -0.00042 0.00286
Se14 0.00033 0.00084 -0.00192
Se15 0.00007 0.00061 -0.00002
Se16 0.00012 -0.00118 0.00058
Se17 0.00229 0.00412 0.00284
Se18 -0.00010 -0.00110 -0.00105
Se19 -0.00018 0.00020 0.00167
Se20 0.00018 -0.00291 -0.00356
Se21 0.00035 0.00000 -0.00084
Se22 0.00079 0.00134 -0.00203
Se23 0.00025 -0.00795 0.00221
Se24 0.00016 -0.00105 0.00057

Se5 moved by 0.00004 0.00335 0.01462
F1 0.00004 0.00119 -0.00065
F2 0.00002 -0.00080 0.00126
Si1 -0.00012 0.00055 0.00014
Si2 0.00059 -0.00021 -0.00092
Si3 0.00000 -0.00214 -0.00436
Si4 -0.00036 0.04253 0.13568
Si5 -0.00024 0.00088 0.00055
Si6 0.00025 0.00016 0.00235
Si7 -0.00017 -0.00179 -0.00399
Si8 0.00040 0.00047 0.00090
Fe1 -0.00038 0.00038 0.00120
Fe2 0.00140 -0.00661 0.01579
Fe3 -0.00049 0.00159 -0.00180
Fe4 0.00018 0.00031 0.00189
Fe5 -0.00015 -0.00081 0.00138
Fe6 -0.00023 0.00067 0.00368
Se1 0.00004 0.00018 0.00037
Se2 0.00011 0.00019 -0.00224
Se3 -0.00106 0.00964 0.02015
Se4 -0.00037 0.00095 0.00063
Se5 -0.00074 -0.05599 -0.18275
Se6 -0.00013 -0.00146 -0.00227
Se7 0.00023 0.00108 0.00245
Se8 0.00022 -0.00056 0.00023
Se9 0.00006 -0.00088 -0.00097
Se10 0.00030 0.00114 0.00271
Se11 -0.00140 0.00906 0.00012
Se12 -0.00029 0.00075 0.00064
Se13 -0.00005 -0.00063 0.00238
Se14 0.00027 0.00021 0.00005
Se15 0.00015 -0.00047 -0.00030
Se16 -0.00002 -0.00031 -0.00072
Se17 0.00168 -0.00018 0.00095
Se18 -0.00010 -0.00023 0.00045
Se19 -0.00018 0.00063 0.00301
Se20 0.00019 0.00597 0.00467
Se21 0.00036 -0.00010 -0.00057
Se22 0.00047 0.00058 -0.00258
Se23 -0.00068 -0.00635 -0.00080
Se24 0.00019 0.00042 0.00128

Se5 moved by -0.00004 -0.00335 -0.01462
F1 0.00004 0.00130 -0.00056
F2 0.00002 -0.00079 0.00086
Si1 -0.00012 -0.00025 -0.00034
Si2 0.00060 0.00096 0.00058
Si3 -0.00002 0.00083 0.00414
Si4 -0.00218 -0.03298 -0.12566
Si5 -0.00025 -0.00066 -0.00023
Si6 0.00023 -0.00020 0.00199
Si7 -0.00019 0.00090 0.00236
Si8 0.00081 -0.00345 -0.00684
Fe1 -0.00021 -0.00023 0.00054
Fe2 -0.00153 0.00701 -0.01470
Fe3 -0.00045 -0.00314 -0.00077
Fe4 0.00015 -0.00012 0.00145
Fe5 -0.00006 0.00023 -0.00327
Fe6 -0.00033 0.00034 -0.00063
Se1 0.00007 0.00082 -0.00191
Se2 0.00017 0.00042 0.00034
Se3 -0.00037 -0.01045 -0.01977
Se4 -0.00035 0.00076 0.00051
Se5 0.00090 0.04801 0.17354
Se6 -0.00002 -0.00062 -0.00217
Se7 0.00028 0.00047 -0.00052
Se8 -0.00003 -0.00019 0.00144
Se9 0.00005 -0.00084 -0.00121
Se10 0.00021 -0.00239 -0.00239
Se11 -0.00133 -0.01338 -0.00249
Se12 -0.00031 -0.00094 0.00018
Se13 -0.00006 -0.00059 0.00247
Se14 0.00034 0.00100 -0.00254
Se15 -0.00017 0.00158 0.00090
Se16 0.00007 0.00108 0.00064
Se17 0.00190 0.00355 0.00318
Se18 -0.00010 -0.00091 -0.00074
Se19 -0.00015 0.00050 0.00110
Se20 0.00035 -0.00479 -0.00597
Se21 0.00035 0.00006 -0.00113
Se22 0.00111 -0.00023 -0.00039
Se23 0.00040 0.00872 -0.00214
Se24 0.00015 -0.00138 0.00015

Se6 moved by 0.01500 0.00006 0.00003
F1 -0.00437 0.00094 -0.00027
F2 0.00027 -0.00077 0.00103
Si1 -0.00011 0.00015 -0.00007
Si2 0.00023 0.00041 -0.00020
Si3 -0.00001 -0.00064 -0.00006
Si4 -0.00132 0.00255 0.00054
Si5 -0.00031 0.00011 0.00018
Si6 0.01374 0.00171 0.00239
Si7 -0.00024 -0.00044 -0.00078
Si8 0.00063 -0.00137 -0.00286
Fe1 0.04644 0.00314 -0.00266
Fe2 0.00001 0.00030 0.00073
Fe3 -0.00129 -0.00117 -0.00151
Fe4 0.00018 0.00008 0.00174
Fe5 -0.00014 -0.00032 -0.00089
Fe6 -0.00042 0.00063 0.00143
Se1 0.00014 0.00050 -0.00078
Se2 0.00001 0.00018 -0.00098
Se3 -0.00073 -0.00046 -0.00009
Se4 0.00072 0.00105 0.00049
Se5 0.00005 -0.00168 -0.00005
Se6 -0.06466 -0.00559 0.00041
Se7 0.00026 0.00077 0.00095
Se8 -0.00001 -0.00047 0.00084
Se9 0.00016 -0.00086 -0.00110
Se10 0.00137 -0.00060 0.00022
Se11 -0.00139 -0.00223 -0.00123
Se12 -0.00029 -0.00010 0.00041
Se13 0.00875 -0.00065 0.00205
Se14 0.00033 0.00060 -0.00126
Se15 -0.00218 0.00125 0.00122
Se16 0.00001 0.00036 -0.00008
Se17 0.00183 0.00177 0.00195
Se18 -0.00002 -0.00059 -0.00016
Se19 -0.00019 0.00057 0.00204
Se20 0.00033 0.00077 -0.00067
Se21 0.00057 -0.00001 -0.00087
Se22 0.00159 -0.00048 -0.00126
Se23 -0.00013 0.00112 -0.00147
Se24 0.00019 -0.00048 0.00070

Se6 moved by -0.01500 -0.00006 -0.00003
F1 0.00444 0.00164 -0.00087
F2 -0.00023 -0.00082 0.00108
Si1 -0.00012 0.00014 -0.00016
Si2 0.00096 0.00039 -0.00011
Si3 -0.00002 -0.00063 -0.00006
Si4 -0.00123 0.00219 0.00036
Si5 -0.00019 0.00009 0.00010
Si6 -0.01322 -0.00137 0.00278
Si7 -0.00011 -0.00041 -0.00076
Si8 0.00058 -0.00123 -0.00272
Fe1 -0.04706 -0.00509 0.00616
Fe2 -0.00003 0.00031 0.00061
Fe3 0.00036 -0.00044 -0.00121
Fe4 0.00015 0.00009 0.00157
Fe5 -0.00006 -0.00032 -0.00099
Fe6 -0.00014 0.00033 0.00149
Se1 -0.00003 0.00051 -0.00079
Se2 0.00027 0.00043 -0.00083
Se3 -0.00067 -0.00037 -0.00003
Se4 -0.00144 0.00068 0.00064
Se5 0.00001 -0.00167 0.00006
Se6 0.06450 0.00505 -0.00728
Se7 0.00025 0.00077 0.00095
Se8 0.00019 -0.00025 0.00084
Se9 -0.00005 -0.00085 -0.00107
Se10 -0.00088 -0.00074 0.00036
Se11 -0.00134 -0.00204 -0.00121
Se12 -0.00031 -0.00012 0.00043
Se13 -0.00884 -0.00055 0.00259
Se14 0.00028 0.00062 -0.00125
Se15 0.00216 -0.00004 -0.00054
Se16 0.00003 0.00033 -0.00009
Se17 0.00173 0.00156 0.00194
Se18 -0.00018 -0.00058 -0.00018
Se19 -0.00014 0.00056 0.00206
Se20 0.00021 0.00055 -0.00068
Se21 0.00014 -0.00002 -0.00083
Se22 0.00000 0.00083 -0.00162
Se23 -0.00014 0.00098 -0.00146
Se24 0.00015 -0.00050 0.00073

Se6 moved by 0.00012 0.01500 -0.00009
F1 -0.00004 0.01537 0.01452
F2 0.00005 0.00002 0.00051
Si1 -0.00012 0.00023 0.00018
Si2 0.00054 -0.00064 -0.00105
Si3 -0.00001 -0.00075 -0.00006
Si4 -0.00107 0.00304 0.00111
Si5 -0.00025 0.00011 0.00058
Si6 0.00114 0.07011 0.06834
Si7 -0.00018 -0.00047 -0.00081
Si8 0.00049 -0.00169 -0.00319
Fe1 0.00507 0.04181 -0.01837
Fe2 0.00000 -0.00016 0.00047
Fe3 -0.00043 -0.00019 -0.00293
Fe4 0.00026 -0.00036 0.00017
Fe5 0.00000 0.00036 0.00006
Fe6 -0.00043 0.00114 0.00108
Se1 0.00005 0.00035 -0.00067
Se2 0.00007 0.00160 0.00070
Se3 -0.00055 -0.00064 -0.00014
Se4 -0.00014 0.00171 0.00096
Se5 0.00004 -0.00123 -0.00053
Se6 -0.00528 -0.13029 -0.05692
Se7 0.00026 0.00078 0.00093
Se8 -0.00027 -0.00042 -0.00095
Se9 0.00006 -0.00101 -0.00100
Se10 -0.00014 -0.00251 0.00438
Se11 -0.00121 -0.00244 -0.00157
Se12 -0.00030 -0.00004 0.00035
Se13 0.00017 -0.00666 0.00056
Se14 0.00031 0.00045 -0.00138
Se15 -0.00181 0.00947 -0.00799
Se16 0.00004 0.00053 -0.00001
Se17 0.00141 0.00169 0.00201
Se18 -0.00010 -0.00001 0.00081
Se19 -0.00017 0.00057 0.00198
Se20 0.00024 0.00155 -0.00080
Se21 0.00036 0.00016 -0.00119
Se22 0.00187 -0.00258 0.00063
Se23 -0.00009 0.00145 -0.00133
Se24 0.00018 -0.00040 0.00055

Se6 moved by -0.00012 -0.01500 0.00009
F1 0.00012 -0.01335 -0.01612
F2 -0.00001 -0.00160 0.00159
Si1 -0.00012 0.00007 -0.00042
Si2 0.00065 0.00142 0.00072
Si3 -0.00001 -0.00052 -0.00006
Si4 -0.00148 0.00172 -0.00020
Si5 -0.00025 0.00008 -0.00031
Si6 -0.00067 -0.07079 -0.06680
Si7 -0.00018 -0.00037 -0.00073
Si8 0.00071 -0.00093 -0.00241
Fe1 -0.00579 -0.04233 0.02125
Fe2 -0.00002 0.00077 0.00087
Fe3 -0.00048 -0.00149 0.00015
Fe4 0.00008 0.00054 0.00312
Fe5 -0.00020 -0.00101 -0.00194
Fe6 -0.00013 -0.00016 0.00188
Se1 0.00005 0.00066 -0.00090
Se2 0.00021 -0.00097 -0.00251
Se3 -0.00085 -0.00019 0.00001
Se4 -0.00057 0.00003 0.00018
Se5 0.00002 -0.00214 0.00054
Se6 0.00527 0.12993 0.05439
Se7 0.00025 0.00075 0.00097
Se8 0.00045 -0.00031 0.00264
Se9 0.00005 -0.00071 -0.00117
Se10 0.00063 0.00115 -0.00388
Se11 -0.00152 -0.00183 -0.00086
Se12 -0.00030 -0.00018 0.00048
Se13 -0.00028 0.00548 0.00442
Se14 0.00031 0.00078 -0.00113
Se15 0.00177 -0.00829 0.00880
Se16 0.00001 0.00017 -0.00015
Se17 0.00214 0.00165 0.00188
Se18 -0.00010 -0.00115 -0.00112
Se19 -0.00016 0.00056 0.00212
Se20 0.00031 -0.00022 -0.00054
Se21 0.00034 -0.00020 -0.00051
Se22 -0.00026 0.00291 -0.00354
Se23 -0.00018 0.00066 -0.00160
Se24 0.00017 -0.00059 0.00088

Se6 moved by 0.00004 0.00335 0.01462
F1 0.00020 0.01401 0.00436
F2 0.00001 -0.00116 0.00047
Si1 -0.00010 -0.00081 -0.00494
Si2 0.00061 0.00211 0.00164
Si3 -0.00001 -0.00026 -0.00014
Si4 -0.00174 0.00325 0.00056
Si5 -0.00024 -0.00181 -0.00445
Si6 0.00023 0.07493 0.12796
Si7 -0.00017 0.00048 -0.00113
Si8 0.00078 -0.00215 -0.00344
Fe1 -0.00284 -0.01347 0.02333
Fe2 -0.00003 0.00081 0.00049
Fe3 -0.00037 0.00092 -0.00072
Fe4 0.00004 0.00125 0.00552
Fe5 -0.00029 -0.00177 -0.00281
Fe6 -0.00014 0.00004 0.00316
Se1 0.00007 0.00124 -0.00033
Se2 0.00014 0.00117 -0.00199
Se3 -0.00097 -0.00052 0.00013
Se4 -0.00044 0.00046 -0.00004
Se5 0.00003 -0.00282 0.00010
Se6 0.00297 -0.08225 -0.17888
Se7 0.00025 0.00080 0.00124
Se8 0.00057 -0.00088 0.00423
Se9 0.00003 -0.00050 0.00081
Se10 0.00015 -0.00137 0.01007
Se11 -0.00162 -0.00258 -0.00058
Se12 -0.00032 -0.00039 0.00212
Se13 -0.00002 0.00543 0.01814
Se14 0.00033 0.00214 -0.00003
Se15 0.00050 -0.00102 -0.00318
Se16 0.00001 0.00055 0.00020
Se17 0.00242 0.00241 0.00239
Se18 -0.00007 -0.00193 -0.00175
Se19 -0.00016 0.00043 0.00273
Se20 0.00012 0.00065 -0.00075
Se21 0.00035 -0.00025 0.00051
Se22 -0.00029 0.00277 -0.00602
Se23 -0.00012 0.00124 -0.00126
Se24 0.00013 -0.00115 0.00227

Se6 moved by -0.00004 -0.00335 -0.01462
F1 -0.00013 -0.01182 -0.00562
F2 0.00004 -0.00045 0.00165
Si1 -0.00013 0.00112 0.00479
Si2 0.00058 -0.00133 -0.00197
Si3 -0.00001 -0.00101 0.00003
Si4 -0.00080 0.00152 0.00036
Si5 -0.00026 0.00204 0.00479
Si6 0.00019 -0.08089 -0.13205
Si7 -0.00018 -0.00135 -0.00042
Si8 0.00042 -0.00049 -0.00216
Fe1 0.00225 0.01318 -0.02133
Fe2 0.00001 -0.00020 0.00086
Fe3 -0.00054 -0.00256 -0.00199
Fe4 0.00031 -0.00103 -0.00215
Fe5 0.00009 0.00106 0.00087
Fe6 -0.00043 0.00097 -0.00020
Se1 0.00004 -0.00025 -0.00121
Se2 0.00014 -0.00054 0.00012
Se3 -0.00042 -0.00031 -0.00025
Se4 -0.00028 0.00123 0.00116
Se5 0.00002 -0.00056 -0.00012
Se6 -0.00303 0.08679 0.18311
Se7 0.00026 0.00074 0.00065
Se8 -0.00039 0.00011 -0.00237
Se9 0.00008 -0.00123 -0.00301
Se10 0.00035 0.00007 -0.00928
Se11 -0.00110 -0.00168 -0.00184
Se12 -0.00028 0.00017 -0.00131
Se13 -0.00011 -0.00680 -0.01391
Se14 0.00028 -0.00094 -0.00250
Se15 -0.00064 0.00241 0.00369
Se16 0.00003 0.00015 -0.00035
Se17 0.00111 0.00093 0.00151
Se18 -0.00013 0.00077 0.00144
Se19 -0.00018 0.00071 0.00136
Se20 0.00043 0.00066 -0.00058
Se21 0.00035 0.00024 -0.00221
Se22 0.00200 -0.00247 0.00298
Se23 -0.00015 0.00088 -0.00168
Se24 0.00021 0.00017 -0.00087

Se7 moved by 0.01500 0.00006 0.00003
F1 0.00003 0.00124 -0.00060
F2 0.00005 -0.00080 0.00107
Si1 0.00024 0.00005 -0.00011
Si2 0.00060 0.00039 -0.00015
Si3 0.12057 0.00156 0.00303
Si4 -0.00162 0.00243 0.00044
Si5 0.00149 0.00017 0.00010
Si6 0.00023 -0.00003 0.00215
Si7 0.00035 -0.00048 -0.00068
Si8 0.00049 -0.00137 -0.00273
Fe1 -0.00029 0.00006 0.00085
Fe2 0.00003 0.00034 0.00071
Fe3 -0.00045 -0.00081 -0.00136
Fe4 0.00017 0.00008 0.00165
Fe5 -0.00011 -0.00032 -0.00091
Fe6 -0.00027 0.00049 0.00145
Se1 -0.00010 0.00037 -0.00073
Se2 0.00013 0.00031 -0.00089
Se3 0.00066 -0.00029 -0.00025
Se4 -0.00036 0.00085 0.00057
Se5 0.00019 -0.00171 -0.00002
Se6 -0.00007 -0.00102 -0.00222
Se7 -0.13139 -0.00112 -0.00244
Se8 0.00009 -0.00036 0.00083
Se9 0.00018 -0.00087 -0.00109
Se10 0.00024 -0.00066 0.00029
Se11 -0.00110 -0.00207 -0.00125
Se12 0.00238 -0.00023 0.00041
Se13 0.00000 -0.00061 0.00243
Se14 0.00284 0.00061 -0.00135
Se15 -0.00002 0.00058 0.00035
Se16 0.00019 0.00027 -0.00017
Se17 0.00172 0.00168 0.00193
Se18 -0.00010 -0.00058 -0.00017
Se19 0.00000 0.00057 0.00205
Se20 0.00025 0.00064 -0.00067
Se21 0.00263 -0.00004 -0.00085
Se22 0.00077 0.00017 -0.00143
Se23 -0.00110 0.00114 -0.00104
Se24 0.00043 -0.00064 0.00076

Se7 moved by -0.01500 -0.00006 -0.00003
F1 0.00004 0.00125 -0.00060
F2 0.00000 -0.00080 0.00104
Si1 -0.00048 0.00023 -0.00012
Si2 0.00059 0.00039 -0.00016
Si3 -0.12063 0.00059 0.00308
Si4 -0.00093 0.00232 0.00046
Si5 -0.00199 0.00008 0.00025
Si6 0.00025 -0.00003 0.00216
Si7 -0.00071 -0.00038 -0.00083
Si8 0.00072 -0.00124 -0.00284
Fe1 -0.00029 0.00006 0.00086
Fe2 -0.00005 0.00027 0.00065
Fe3 -0.00047 -0.00081 -0.00136
Fe4 0.00016 0.00008 0.00166
Fe5 -0.00009 -0.00032 -0.00097
Fe6 -0.00029 0.00048 0.00147
Se1 0.00020 0.00062 -0.00084
Se2 0.00015 0.00031 -0.00091
Se3 -0.00208 -0.00052 0.00009
Se4 -0.00036 0.00085 0.00057
Se5 -0.00012 -0.00166 0.00002
Se6 -0.00007 -0.00103 -0.00221
Se7 0.13195 -0.00076 -0.00193
Se8 0.00009 -0.00035 0.00084
Se9 -0.00007 -0.00084 -0.00109
Se10 0.00025 -0.00066 0.00029
Se11 -0.00164 -0.00219 -0.00119
Se12 -0.00298 -0.00004 0.00043
Se13 -0.00011 -0.00061 0.00243
Se14 -0.00223 0.00061 -0.00119
Se15 -0.00001 0.00058 0.00034
Se16 -0.00015 0.00041 0.00000
Se17 0.00185 0.00165 0.00195
Se18 -0.00010 -0.00059 -0.00017
Se19 -0.00034 0.00057 0.00204
Se20 0.00030 0.00067 -0.00068
Se21 -0.00192 -0.00001 -0.00088
Se22 0.00082 0.00018 -0.00146
Se23 0.00084 0.00099 -0.00187
Se24 -0.00009 -0.00035 0.00067

Se7 moved by 0.00012 0.01500 -0.00009
F1 0.00004 0.00139 -0.00055
F2 0.00001 -0.00081 0.00078
Si1 -0.00017 -0.00040 0.00079
Si2 0.00060 0.00044 0.00020
Si3 0.00101 0.05496 0.06159
Si4 -0.00132 0.00246 -0.00075
Si5 -0.00025 0.00967 -0.00554
Si6 0.00024 -0.00023 0.00211
Si7 -0.00025 -0.00208 -0.00161
Si8 0.00062 -0.00184 -0.00187
Fe1 -0.00029 0.00006 0.00084
Fe2 -0.00006 0.00040 0.00043
Fe3 -0.00046 -0.00079 -0.00135
Fe4 0.00017 0.00009 0.00169
Fe5 -0.00011 -0.00020 -0.00089
Fe6 -0.00028 0.00047 0.00142
Se1 0.00009 0.00218 -0.00127
Se2 0.00014 0.00031 -0.00088
Se3 -0.00058 0.00106 -0.00024
Se4 -0.00036 0.00082 0.00051
Se5 0.00007 -0.00144 0.00026
Se6 -0.00007 -0.00101 -0.00219
Se7 -0.00067 -0.06853 -0.06728
Se8 0.00009 -0.00031 0.00084
Se9 0.00004 -0.00047 -0.00110
Se10 0.00025 -0.00066 0.00031
Se11 -0.00136 -0.00255 -0.00093
Se12 -0.00030 0.00889 0.01710
Se13 -0.00005 -0.00059 0.00243
Se14 0.00035 -0.00678 -0.00613
Se15 -0.00001 0.00058 0.00036
Se16 -0.00002 0.00027 -0.00069
Se17 0.00180 0.00191 0.00186
Se18 -0.00010 -0.00063 -0.00026
Se19 -0.00019 0.00109 0.00228
Se20 0.00027 0.00062 -0.00067
Se21 0.00039 -0.00225 0.00109
Se22 0.00079 0.00019 -0.00143
Se23 -0.00003 0.00121 -0.00053
Se24 -0.00003 0.00250 -0.00073

Se7 moved by -0.00012 -0.01500 0.00009
F1 0.00004 0.00110 -0.00065
F2 0.00003 -0.00079 0.00132
Si1 -0.00006 0.00068 -0.00103
Si2 0.00060 0.00034 -0.00048
Si3 -0.00095 -0.05761 -0.06149
Si4 -0.00124 0.00229 0.00162
Si5 -0.00024 -0.00941 0.00583
Si6 0.00024 0.00017 0.00220
Si7 -0.00010 0.00124 0.00010
Si8 0.00059 -0.00073 -0.00373
Fe1 -0.00029 0.00006 0.00087
Fe2 0.00004 0.00018 0.00091
Fe3 -0.00046 -0.00084 -0.00137
Fe4 0.00017 0.00007 0.00162
Fe5 -0.00010 -0.00044 -0.00100
Fe6 -0.00028 0.00050 0.00151
Se1 0.00001 -0.00120 -0.00030
Se2 0.00014 0.00031 -0.00093
Se3 -0.00083 -0.00187 0.00011
Se4 -0.00036 0.00089 0.00063
Se5 -0.00001 -0.00192 -0.00024
Se6 -0.00007 -0.00104 -0.00224
Se7 0.00108 0.07122 0.06885
Se8 0.00009 -0.00040 0.00084
Se9 0.00007 -0.00124 -0.00107
Se10 0.00024 -0.00066 0.00027
Se11 -0.00138 -0.00173 -0.00149
Se12 -0.00030 -0.00882 -0.01604
Se13 -0.00006 -0.00063 0.00243
Se14 0.00026 0.00799 0.00348
Se15 -0.00001 0.00058 0.00033
Se16 0.00007 0.00042 0.00054
Se17 0.00177 0.00142 0.00203
Se18 -0.00010 -0.00054 -0.00009
Se19 -0.00015 0.00004 0.00181
Se20 0.00028 0.00070 -0.00068
Se21 0.00032 0.00221 -0.00279
Se22 0.00079 0.00016 -0.00146
Se23 -0.00024 0.00091 -0.00243
Se24 0.00038 -0.00357 0.00220

Se7 moved by 0.00004 0.00335 0.01462
F1 0.00004 0.00138 -0.00044
F2 0.00004 -0.00109 0.00179
Si1 -0.00010 -0.00019 0.00152
Si2 0.00060 0.00066 -0.00110
Si3 0.00001 0.07374 0.14819
Si4 -0.00130 0.00281 -0.00142
Si5 -0.00023 -0.00304 0.00129
Si6 0.00024 -0.00029 0.00159
Si7 -0.00015 -0.00157 -0.00049
Si8 0.00065 -0.00026 -0.00307
Fe1 -0.00028 0.00009 0.00072
Fe2 -0.00003 -0.00022 0.00052
Fe3 -0.00046 -0.00087 -0.00139
Fe4 0.00017 0.00010 0.00144
Fe5 -0.00010 -0.00046 -0.00143
Fe6 -0.00028 0.00046 0.00139
Se1 0.00004 0.00197 -0.00159
Se2 0.00014 0.00029 -0.00081
Se3 -0.00081 -0.00039 0.00074
Se4 -0.00036 0.00084 0.00072
Se5 0.00003 -0.00090 0.00137
Se6 -0.00007 -0.00104 -0.00191
Se7 0.00017 -0.08340 -0.17021
Se8 0.00010 -0.00028 0.00090
Se9 0.00005 -0.00076 -0.00170
Se10 0.00025 -0.00069 0.00042
Se11 -0.00141 -0.00328 -0.00059
Se12 -0.00038 0.00725 0.00404
Se13 -0.00006 -0.00054 0.00267
Se14 0.00018 0.00491 0.01157
Se15 -0.00001 0.00065 0.00040
Se16 -0.00004 -0.00023 0.00017
Se17 0.00180 0.00182 0.00238
Se18 -0.00010 -0.00058 0.00003
Se19 -0.00016 0.00094 0.00191
Se20 0.00027 0.00080 -0.00088
Se21 0.00035 0.00118 -0.00083
Se22 0.00079 0.00027 -0.00140
Se23 0.00016 0.00140 0.00284
Se24 0.00026 -0.00148 0.00063

Se7 moved by -0.00004 -0.00335 -0.01462
F1 0.00004 0.00112 -0.00076
F2 0.00001 -0.00051 0.00033
Si1 -0.00013 0.00049 -0.00172
Si2 0.00059 0.00012 0.00078
Si3 0.00001 -0.07279 -0.14575
Si4 -0.00125 0.00193 0.00234
Si5 -0.00027 0.00316 -0.00102
Si6 0.00024 0.00023 0.00272
Si7 -0.00020 0.00071 -0.00105
Si8 0.00056 -0.00240 -0.00250
Fe1 -0.00030 0.00003 0.00099
Fe2 0.00001 0.00085 0.00082
Fe3 -0.00046 -0.00074 -0.00134
Fe4 0.00017 0.00007 0.00186
Fe5 -0.00010 -0.00018 -0.00044
Fe6 -0.00028 0.00050 0.00155
Se1 0.00007 -0.00095 0.00000
Se2 0.00014 0.00033 -0.00100
Se3 -0.00060 -0.00047 -0.00086
Se4 -0.00036 0.00086 0.00042
Se5 0.00003 -0.00247 -0.00138
Se6 -0.00007 -0.00101 -0.00252
Se7 0.00030 0.08264 0.16933
Se8 0.00008 -0.00044 0.00078
Se9 0.00006 -0.00095 -0.00048
Se10 0.00024 -0.00063 0.00016
Se11 -0.00133 -0.00097 -0.00186
Se12 -0.00022 -0.00731 -0.00325
Se13 -0.00006 -0.00068 0.00219
Se14 0.00044 -0.00371 -0.01366
Se15 -0.00002 0.00051 0.00029
Se16 0.00009 0.00093 -0.00036
Se17 0.00176 0.00151 0.00150
Se18 -0.00010 -0.00058 -0.00037
Se19 -0.00017 0.00020 0.00218
Se20 0.00027 0.00052 -0.00045
Se21 0.00036 -0.00120 -0.00088
Se22 0.00079 0.00008 -0.00149
Se23 -0.00044 0.00069 -0.00590
Se24 0.00008 0.00053 0.00078

Se8 moved by 0.01500 0.00006 0.00003
F1 0.00003 0.00133 -0.00050
F2 0.00003 -0.00084 0.00109
Si1 -0.00012 0.00011 -0.00022
Si2 0.00060 0.00046 -0.00016
Si3 -0.00001 -0.00062 -0.00006
Si4 -0.00111 0.00213 0.00010
Si5 -0.00025 0.00006 0.00004
Si6 0.00024 -0.00026 0.00176
Si7 -0.00016 -0.00041 -0.00075
Si8 0.00156 -0.00113 -0.00258
Fe1 -0.00061 0.00040 0.00075
Fe2 0.00015 0.00048 0.00065
Fe3 -0.00037 -0.00064 -0.00092
Fe4 -0.00075 0.00011 0.00184
Fe5 0.00459 -0.00008 -0.00036
Fe6 0.06773 0.00338 -0.00339
Se1 0.00005 0.00053 -0.00078
Se2 0.00174 0.00045 -0.00122
Se3 -0.00072 -0.00035 0.00000
Se4 -0.00029 0.00089 0.00052
Se5 0.00065 -0.00147 0.00009
Se6 -0.00017 -0.00137 -0.00166
Se7 0.00026 0.00077 0.00096
Se8 -0.08307 -0.00353 0.00576
Se9 0.00006 -0.00085 -0.00105
Se10 0.00026 -0.00071 0.00009
Se11 0.00104 -0.00198 -0.00128
Se12 -0.00030 -0.00012 0.00045
Se13 -0.00006 -0.00057 0.00252
Se14 0.00031 0.00064 -0.00123
Se15 0.00138 -0.00061 0.00032
Se16 0.00010 0.00024 -0.00017
Se17 0.00313 0.00135 0.00181
Se18 -0.00013 -0.00067 -0.00022
Se19 -0.00020 0.00057 0.00206
Se20 0.00005 0.00063 -0.00067
Se21 0.00035 -0.00002 -0.00082
Se22 0.00422 0.00145 -0.00200
Se23 -0.00038 0.00076 -0.00153
Se24 0.00017 -0.00050 0.00075

Se8 moved by -0.01500 -0.00006 -0.00003
F1 0.00004 0.00116 -0.00070
F2 0.00002 -0.00076 0.00102
Si1 -0.00012 0.00019 0.00001
Si2 0.00059 0.00030 -0.00016
Si3 -0.00001 -0.00064 -0.00006
Si4 -0.00142 0.00257 0.00080
Si5 -0.00025 0.00014 0.00025
Si6 0.00024 0.00022 0.00259
Si7 -0.00019 -0.00044 -0.00077
Si8 -0.00037 -0.00144 -0.00300
Fe1 0.00003 -0.00030 0.00096
Fe2 -0.00017 0.00008 0.00071
Fe3 -0.00054 -0.00102 -0.00185
Fe4 0.00109 0.00009 0.00156
Fe5 -0.00479 -0.00057 -0.00154
Fe6 -0.06826 -0.00027 0.00306
Se1 0.00006 0.00048 -0.00080
Se2 -0.00147 0.00020 -0.00069
Se3 -0.00067 -0.00047 -0.00012
Se4 -0.00043 0.00082 0.00062
Se5 -0.00060 -0.00187 -0.00007
Se6 0.00003 -0.00066 -0.00282
Se7 0.00026 0.00076 0.00094
Se8 0.08321 0.00074 -0.00079
Se9 0.00005 -0.00087 -0.00113
Se10 0.00023 -0.00060 0.00051
Se11 -0.00374 -0.00226 -0.00117
Se12 -0.00030 -0.00010 0.00038
Se13 -0.00005 -0.00065 0.00234
Se14 0.00031 0.00058 -0.00128
Se15 -0.00146 0.00180 0.00042
Se16 -0.00005 0.00045 0.00001
Se17 0.00039 0.00193 0.00207
Se18 -0.00007 -0.00050 -0.00009
Se19 -0.00014 0.00056 0.00203
Se20 0.00049 0.00072 -0.00068
Se21 0.00035 -0.00002 -0.00088
Se22 -0.00260 -0.00123 -0.00093
Se23 0.00012 0.00136 -0.00140
Se24 0.00018 -0.00048 0.00067

Se8 moved by 0.00012 0.01500 -0.00009
F1 0.00003 0.00112 -0.00065
F2 0.00002 -0.00082 0.00103
Si1 -0.00012 0.00021 -0.00004
Si2 0.00060 0.00093 0.00026
Si3 -0.00001 -0.00076 -0.00029
Si4 -0.00178 0.00012 -0.00062
Si5 -0.00025 0.00015 0.00025
Si6 0.00023 0.00030 0.00252
Si7 -0.00018 -0.00039 -0.00085
Si8 0.00077 -0.00066 -0.00448
Fe1 -0.00038 0.00048 0.00062
Fe2 -0.00004 0.00117 0.00046
Fe3 -0.00040 -0.00083 -0.00092
Fe4 0.00005 0.00003 -0.00035
Fe5 0.00031 0.01900 0.02199
Fe6 0.00228 0.03294 -0.03910
Se1 0.00005 0.00045 -0.00083
Se2 0.00023 -0.00012 0.00469
Se3 -0.00107 0.00029 0.00033
Se4 -0.00035 0.00070 0.00093
Se5 0.00036 0.00072 -0.00072
Se6 -0.00018 -0.00106 -0.00275
Se7 0.00025 0.00081 0.00102
Se8 -0.00258 -0.06771 0.02065
Se9 0.00005 -0.00088 -0.00111
Se10 0.00028 -0.00027 0.00030
Se11 -0.00160 -0.00157 -0.00384
Se12 -0.00030 -0.00004 0.00042
Se13 -0.00007 -0.00065 0.00237
Se14 0.00031 0.00059 -0.00117
Se15 0.00086 -0.00190 0.00106
Se16 0.00004 0.00000 0.00001
Se17 0.00228 0.00662 0.00740
Se18 -0.00006 -0.00072 -0.00070
Se19 -0.00017 0.00051 0.00210
Se20 0.00029 0.00019 -0.00046
Se21 0.00035 -0.00002 -0.00087
Se22 -0.00017 0.01030 -0.00841
Se23 -0.00012 0.00128 -0.00092
Se24 0.00017 -0.00050 0.00068

Se8 moved by -0.00012 -0.01500 0.00009
F1 0.00004 0.00137 -0.00055
F2 0.00003 -0.00077 0.00108
Si1 -0.00012 0.00008 -0.00017
Si2 0.00059 -0.00017 -0.00060
Si3 -0.00001 -0.00050 0.00018
Si4 -0.00082 0.00466 0.00154
Si5 -0.00025 0.00005 0.00005
Si6 0.00025 -0.00034 0.00183
Si7 -0.00018 -0.00046 -0.00068
Si8 0.00046 -0.00193 -0.00111
Fe1 -0.00020 -0.00039 0.00110
Fe2 0.00001 -0.00062 0.00088
Fe3 -0.00052 -0.00083 -0.00187
Fe4 0.00029 0.00019 0.00371
Fe5 -0.00051 -0.01940 -0.02297
Fe6 -0.00278 -0.03230 0.04129
Se1 0.00005 0.00056 -0.00075
Se2 0.00005 0.00071 -0.00654
Se3 -0.00036 -0.00113 -0.00047
Se4 -0.00036 0.00100 0.00021
Se5 -0.00028 -0.00409 0.00074
Se6 0.00004 -0.00096 -0.00172
Se7 0.00026 0.00072 0.00087
Se8 0.00265 0.06688 -0.01896
Se9 0.00005 -0.00084 -0.00107
Se10 0.00022 -0.00109 0.00029
Se11 -0.00116 -0.00269 0.00139
Se12 -0.00030 -0.00018 0.00040
Se13 -0.00004 -0.00057 0.00248
Se14 0.00031 0.00063 -0.00135
Se15 -0.00091 0.00310 -0.00034
Se16 -0.00001 0.00069 -0.00018
Se17 0.00135 -0.00324 -0.00345
Se18 -0.00014 -0.00044 0.00040
Se19 -0.00017 0.00063 0.00199
Se20 0.00026 0.00115 -0.00088
Se21 0.00035 -0.00002 -0.00084
Se22 0.00183 -0.00982 0.00529
Se23 -0.00015 0.00085 -0.00200
Se24 0.00017 -0.00049 0.00074

Se8 moved by 0.00004 0.00335 0.01462
F1 0.00004 0.00200 -0.00013
F2 0.00002 -0.00121 0.00103
Si1 -0.00011 -0.00005 -0.00079
Si2 0.00060 0.00169 0.00025
Si3 -0.00001 -0.00063 -0.00019
Si4 -0.00177 0.00427 0.00195
Si5 -0.00025 -0.00012 -0.00044
Si6 0.00026 -0.00220 -0.00042
Si7 -0.00018 -0.00051 -0.00115
Si8 0.00072 -0.00255 -0.00560
Fe1 -0.00044 0.00069 0.00056
Fe2 -0.00001 0.00079 0.00143
Fe3 -0.00053 0.00071 0.00047
Fe4 0.00024 0.00352 0.00575
Fe5 0.00067 0.02140 0.02781
Fe6 -0.00272 -0.02816 0.04954
Se1 0.00006 0.00064 -0.00050
Se2 -0.00036 -0.00150 0.00718
Se3 -0.00099 -0.00073 -0.00031
Se4 -0.00036 0.00081 0.00052
Se5 -0.00004 -0.00502 0.00007
Se6 -0.00007 -0.00272 0.00128
Se7 0.00025 0.00078 0.00103
Se8 0.00267 0.00179 -0.10008
Se9 0.00005 -0.00078 -0.00082
Se10 0.00039 0.00042 -0.00017
Se11 -0.00201 -0.00216 0.00722
Se12 -0.00030 -0.00011 0.00065
Se13 -0.00002 -0.00021 0.00312
Se14 0.00031 0.00079 -0.00106
Se15 0.00012 0.00181 -0.00270
Se16 0.00001 0.00091 0.00059
Se17 0.00230 0.00733 0.00780
Se18 -0.00009 -0.00144 -0.00091
Se19 -0.00016 0.00060 0.00204
Se20 0.00035 -0.00093 -0.00009
Se21 0.00035 -0.00004 -0.00067
Se22 0.00097 -0.00273 -0.00427
Se23 -0.00012 0.00328 -0.00103
Se24 0.00017 -0.00042 0.00102

Se8 moved by -0.00004 -0.00335 -0.01462
F1 0.00004 0.00047 -0.00110
F2 0.00003 -0.00038 0.00105
Si1 -0.00012 0.00037 0.00062
Si2 0.00059 -0.00098 -0.00060
Si3 -0.00001 -0.00065 0.00005
Si4 -0.00082 0.00055 -0.00100
Si5 -0.00025 0.00034 0.00078
Si6 0.00022 0.00221 0.00486
Si7 -0.00017 -0.00035 -0.00041
Si8 0.00050 -0.00020 -0.00006
Fe1 -0.00010 -0.00068 0.00122
Fe2 -0.00001 -0.00013 -0.00014
Fe3 -0.00040 -0.00241 -0.00334
Fe4 0.00012 -0.00312 -0.00214
Fe5 -0.00083 -0.02051 -0.02766
Fe6 0.00214 0.03039 -0.04706
Se1 0.00005 0.00036 -0.00107
Se2 0.00065 0.00194 -0.00951
Se3 -0.00044 -0.00010 0.00019
Se4 -0.00034 0.00088 0.00060
Se5 0.00008 0.00146 -0.00009
Se6 -0.00003 0.00074 -0.00585
Se7 0.00026 0.00076 0.00087
Se8 -0.00258 -0.00544 0.10073
Se9 0.00006 -0.00095 -0.00137
Se10 0.00009 -0.00175 0.00081
Se11 -0.00076 -0.00211 -0.00949
Se12 -0.00030 -0.00010 0.00017
Se13 -0.00009 -0.00102 0.00171
Se14 0.00031 0.00042 -0.00146
Se15 -0.00048 -0.00045 0.00346
Se16 0.00003 -0.00018 -0.00072
Se17 0.00130 -0.00388 -0.00386
Se18 -0.00013 0.00027 0.00068
Se19 -0.00018 0.00053 0.00204
Se20 0.00021 0.00225 -0.00125
Se21 0.00035 0.00000 -0.00104
Se22 0.00098 0.00308 0.00085
Se23 -0.00015 -0.00110 -0.00189
Se24 0.00018 -0.00055 0.00039

Se9 moved by 0.01500 0.00006 0.00003
F1 0.00057 0.00125 -0.00060
F2 -0.00021 -0.00091 0.00098
Si1 0.12169 -0.00092 -0.00306
Si2 0.00032 0.00045 -0.00003
Si3 0.00032 -0.00071 -0.00005
Si4 -0.00128 0.00236 0.00045
Si5 0.00027 0.00005 0.00020
Si6 -0.00068 -0.00005 0.00219
Si7 0.00148 -0.00039 -0.00085
Si8 0.00061 -0.00130 -0.00279
Fe1 -0.00029 0.00006 0.00087
Fe2 -0.00001 0.00030 0.00067
Fe3 -0.00046 -0.00081 -0.00136
Fe4 0.00020 0.00005 0.00162
Fe5 -0.00010 -0.00032 -0.00094
Fe6 -0.00027 0.00048 0.00146
Se1 0.00259 0.00042 -0.00079
Se2 0.00016 0.00031 -0.00089
Se3 -0.00070 -0.00042 -0.00006
Se4 0.00139 0.00097 0.00096
Se5 0.00003 -0.00167 0.00001
Se6 0.00004 -0.00102 -0.00223
Se7 0.00039 0.00075 0.00095
Se8 0.00009 -0.00036 0.00084
Se9 -0.13558 0.00068 0.00131
Se10 0.00025 -0.00066 0.00029
Se11 -0.00139 -0.00213 -0.00121
Se12 -0.00044 -0.00022 0.00048
Se13 0.00283 -0.00063 0.00246
Se14 0.00057 0.00047 -0.00120
Se15 -0.00001 0.00058 0.00034
Se16 0.00000 0.00035 -0.00008
Se17 0.00178 0.00166 0.00194
Se18 0.00007 -0.00058 -0.00019
Se19 0.00211 0.00056 0.00207
Se20 0.00027 0.00066 -0.00067
Se21 0.00054 -0.00002 -0.00084
Se22 0.00079 0.00017 -0.00144
Se23 -0.00014 0.00105 -0.00147
Se24 0.00217 -0.00052 0.00070

Se9 moved by -0.01500 -0.00006 -0.00003
F1 -0.00050 0.00124 -0.00058
F2 0.00026 -0.00070 0.00112
Si1 -0.12190 -0.00220 -0.00342
Si2 0.00087 0.00031 -0.00026
Si3 -0.00035 -0.00055 -0.00006
Si4 -0.00128 0.00237 0.00045
Si5 -0.00076 0.00015 0.00008
Si6 0.00116 -0.00005 0.00210
Si7 -0.00184 -0.00051 -0.00074
Si8 0.00060 -0.00130 -0.00280
Fe1 -0.00029 0.00007 0.00084
Fe2 -0.00001 0.00030 0.00067
Fe3 -0.00046 -0.00081 -0.00136
Fe4 0.00013 0.00010 0.00166
Fe5 -0.00010 -0.00032 -0.00094
Fe6 -0.00029 0.00049 0.00147
Se1 -0.00248 0.00061 -0.00078
Se2 0.00012 0.00030 -0.00091
Se3 -0.00071 -0.00041 -0.00006
Se4 -0.00211 0.00077 0.00026
Se5 0.00003 -0.00168 0.00000
Se6 -0.00018 -0.00103 -0.00218
Se7 0.00013 0.00078 0.00095
Se8 0.00009 -0.00036 0.00084
Se9 0.13566 0.00107 0.00267
Se10 0.00024 -0.00066 0.00029
Se11 -0.00134 -0.00213 -0.00122
Se12 -0.00017 0.00002 0.00034
Se13 -0.00294 -0.00064 0.00247
Se14 0.00005 0.00076 -0.00131
Se15 -0.00001 0.00058 0.00034
Se16 0.00005 0.00035 -0.00008
Se17 0.00178 0.00167 0.00194
Se18 -0.00027 -0.00058 -0.00015
Se19 -0.00245 0.00059 0.00205
Se20 0.00028 0.00066 -0.00067
Se21 0.00017 -0.00001 -0.00086
Se22 0.00079 0.00018 -0.00145
Se23 -0.00013 0.00105 -0.00147
Se24 -0.00183 -0.00046 0.00075

Se9 moved by 0.00012 0.01500 -0.00009
F1 0.00004 0.00124 -0.00036
F2 -0.00003 0.00040 0.00071
Si1 0.00097 0.05604 0.06207
Si2 0.00056 -0.00069 0.00188
Si3 -0.00007 -0.00111 0.00074
Si4 -0.00129 0.00237 0.00051
Si5 -0.00033 -0.00139 -0.00052
Si6 0.00023 0.00047 0.00066
Si7 -0.00018 0.00900 -0.00665
Si8 0.00061 -0.00148 -0.00277
Fe1 -0.00028 0.00013 0.00071
Fe2 -0.00001 0.00030 0.00066
Fe3 -0.00046 -0.00080 -0.00139
Fe4 0.00018 -0.00005 0.00101
Fe5 -0.00011 -0.00029 -0.00098
Fe6 -0.00027 0.00056 0.00163
Se1 0.00005 0.00857 0.01540
Se2 0.00014 0.00028 -0.00093
Se3 -0.00071 -0.00044 -0.00006
Se4 -0.00024 0.00157 0.00074
Se5 0.00003 -0.00171 -0.00001
Se6 -0.00007 -0.00117 -0.00183
Se7 0.00024 0.00115 0.00095
Se8 0.00010 -0.00037 0.00093
Se9 -0.00081 -0.07164 -0.06965
Se10 0.00025 -0.00069 0.00035
Se11 -0.00137 -0.00214 -0.00113
Se12 -0.00026 0.00153 -0.00013
Se13 -0.00005 0.00106 0.00182
Se14 0.00010 0.00358 -0.00268
Se15 0.00001 0.00064 0.00036
Se16 0.00001 0.00050 -0.00013
Se17 0.00180 0.00170 0.00188
Se18 -0.00009 -0.00005 0.00024
Se19 -0.00013 -0.00173 0.00382
Se20 0.00028 0.00067 -0.00067
Se21 0.00033 0.00054 -0.00066
Se22 0.00076 0.00027 -0.00152
Se23 -0.00014 0.00108 -0.00146
Se24 0.00021 -0.00789 -0.00353

Se9 moved by -0.00012 -0.01500 0.00009
F1 0.00003 0.00127 -0.00086
F2 0.00008 -0.00194 0.00139
Si1 -0.00129 -0.05439 -0.06255
Si2 0.00063 0.00137 -0.00213
Si3 0.00004 -0.00015 -0.00083
Si4 -0.00127 0.00236 0.00037
Si5 -0.00017 0.00158 0.00078
Si6 0.00025 -0.00053 0.00373
Si7 -0.00017 -0.00991 0.00511
Si8 0.00060 -0.00111 -0.00282
Fe1 -0.00030 -0.00002 0.00101
Fe2 -0.00001 0.00031 0.00068
Fe3 -0.00046 -0.00082 -0.00133
Fe4 0.00016 0.00020 0.00225
Fe5 -0.00010 -0.00035 -0.00090
Fe6 -0.00028 0.00041 0.00130
Se1 0.00006 -0.00784 -0.01722
Se2 0.00014 0.00034 -0.00087
Se3 -0.00070 -0.00039 -0.00006
Se4 -0.00047 0.00020 0.00043
Se5 0.00003 -0.00164 0.00002
Se6 -0.00007 -0.00088 -0.00262
Se7 0.00027 0.00038 0.00093
Se8 0.00008 -0.00034 0.00075
Se9 0.00102 0.06877 0.06781
Se10 0.00025 -0.00063 0.00022
Se11 -0.00136 -0.00213 -0.00130
Se12 -0.00034 -0.00172 0.00096
Se13 -0.00007 -0.00233 0.00306
Se14 0.00051 -0.00227 0.00013
Se15 -0.00004 0.00052 0.00033
Se16 0.00003 0.00018 -0.00003
Se17 0.00177 0.00163 0.00201
Se18 -0.00011 -0.00110 -0.00056
Se19 -0.00020 0.00288 0.00027
Se20 0.00027 0.00064 -0.00068
Se21 0.00037 -0.00057 -0.00103
Se22 0.00082 0.00008 -0.00137
Se23 -0.00013 0.00101 -0.00147
Se24 0.00013 0.00692 0.00507

Se9 moved by 0.00004 0.00335 0.01462
F1 0.00005 -0.00006 0.00118
F2 -0.00004 0.00045 0.00335
Si1 0.00017 0.07241 0.14636
Si2 0.00053 0.00075 -0.00192
Si3 0.00001 -0.00093 0.00148
Si4 -0.00132 0.00247 0.00030
Si5 -0.00023 -0.00069 0.00099
Si6 0.00023 -0.00131 -0.00266
Si7 -0.00016 -0.00399 0.00036
Si8 0.00062 -0.00097 -0.00329
Fe1 -0.00024 0.00047 0.00011
Fe2 -0.00001 0.00029 0.00051
Fe3 -0.00047 -0.00075 -0.00148
Fe4 0.00018 0.00006 0.00098
Fe5 -0.00012 -0.00055 -0.00126
Fe6 -0.00027 0.00062 0.00182
Se1 -0.00001 0.00755 0.00307
Se2 0.00013 0.00017 -0.00108
Se3 -0.00073 -0.00046 0.00006
Se4 -0.00006 0.00123 0.00294
Se5 0.00003 -0.00174 0.00014
Se6 -0.00009 -0.00097 -0.00022
Se7 0.00025 0.00083 0.00035
Se8 0.00013 -0.00038 0.00114
Se9 -0.00042 -0.08347 -0.17051
Se10 0.00025 -0.00082 0.00060
Se11 -0.00139 -0.00226 -0.00111
Se12 -0.00031 0.00128 -0.00063
Se13 -0.00005 -0.00001 0.00513
Se14 0.00041 -0.00057 -0.00145
Se15 0.00004 0.00086 0.00034
Se16 0.00003 0.00021 0.00020
Se17 0.00184 0.00182 0.00232
Se18 -0.00008 -0.00020 0.00065
Se19 -0.00018 0.00194 0.00220
Se20 0.00027 0.00078 -0.00070
Se21 0.00036 0.00037 -0.00113
Se22 0.00071 0.00047 -0.00175
Se23 -0.00013 0.00085 -0.00135
Se24 0.00007 0.00427 0.01394

Se9 moved by -0.00004 -0.00335 -0.01462
F1 0.00003 0.00254 -0.00236
F2 0.00009 -0.00199 -0.00115
Si1 -0.00045 -0.07439 -0.14904
Si2 0.00066 0.00008 0.00156
Si3 -0.00003 -0.00034 -0.00161
Si4 -0.00124 0.00226 0.00059
Si5 -0.00027 0.00090 -0.00068
Si6 0.00025 0.00123 0.00691
Si7 -0.00019 0.00319 -0.00187
Si8 0.00059 -0.00163 -0.00229
Fe1 -0.00034 -0.00035 0.00160
Fe2 -0.00001 0.00032 0.00084
Fe3 -0.00045 -0.00087 -0.00124
Fe4 0.00016 0.00010 0.00231
Fe5 -0.00008 -0.00009 -0.00062
Fe6 -0.00029 0.00035 0.00111
Se1 0.00012 -0.00668 -0.00462
Se2 0.00015 0.00044 -0.00072
Se3 -0.00068 -0.00037 -0.00018
Se4 -0.00065 0.00048 -0.00171
Se5 0.00003 -0.00162 -0.00013
Se6 -0.00005 -0.00108 -0.00419
Se7 0.00026 0.00070 0.00155
Se8 0.00005 -0.00033 0.00054
Se9 0.00058 0.08402 0.17099
Se10 0.00025 -0.00050 -0.00002
Se11 -0.00135 -0.00200 -0.00133
Se12 -0.00029 -0.00151 0.00147
Se13 -0.00006 -0.00119 -0.00024
Se14 0.00021 0.00175 -0.00104
Se15 -0.00006 0.00031 0.00034
Se16 0.00002 0.00048 -0.00037
Se17 0.00173 0.00151 0.00157
Se18 -0.00012 -0.00096 -0.00098
Se19 -0.00016 -0.00081 0.00190
Se20 0.00028 0.00054 -0.00065
Se21 0.00035 -0.00041 -0.00058
Se22 0.00087 -0.00012 -0.00114
Se23 -0.00014 0.00125 -0.00159
Se24 0.00028 -0.00521 -0.01293

Se10 moved by 0.01500 0.00006 0.00003
F1 0.00005 0.00109 -0.00053
F2 0.00001 -0.00079 0.00107
Si1 -0.00012 0.00015 -0.00010
Si2 0.00058 0.00030 -0.00022
Si3 -0.00001 -0.00064 -0.00007
Si4 -0.00155 0.00220 0.00047
Si5 -0.00026 0.00010 0.00015
Si6 0.00141 0.00037 0.00195
Si7 -0.00019 -0.00043 -0.00078
Si8 0.00095 -0.00150 -0.00301
Fe1 0.00338 0.00053 0.00037
Fe2 -0.00011 -0.00019 0.00000
Fe3 0.06464 -0.00133 -0.00070
Fe4 0.00012 0.00028 0.00165
Fe5 -0.00072 -0.00014 -0.00111
Fe6 -0.00033 0.00034 0.00184
Se1 0.00006 0.00050 -0.00078
Se2 0.00016 0.00026 -0.00123
Se3 -0.00093 -0.00042 -0.00004
Se4 -0.00034 0.00086 0.00057
Se5 0.00006 -0.00189 0.00012
Se6 0.00105 -0.00141 -0.00221
Se7 0.00025 0.00077 0.00095
Se8 0.00011 -0.00033 0.00098
Se9 0.00006 -0.00086 -0.00109
Se10 -0.08222 -0.00080 -0.00036
Se11 -0.00179 -0.00231 -0.00108
Se12 -0.00030 -0.00010 0.00042
Se13 0.00081 -0.00067 0.00234
Se14 0.00031 0.00061 -0.00125
Se15 0.00314 0.00074 0.00112
Se16 0.00013 0.00039 -0.00006
Se17 0.00455 0.00111 0.00243
Se18 0.00009 -0.00066 -0.00005
Se19 -0.00015 0.00057 0.00205
Se20 0.00606 0.00190 -0.00033
Se21 0.00037 -0.00001 -0.00086
Se22 0.00053 0.00079 -0.00192
Se23 -0.00003 0.00113 -0.00143
Se24 0.00018 -0.00049 0.00071

Se10 moved by -0.01500 -0.00006 -0.00003
F1 0.00002 0.00140 -0.00066
F2 0.00004 -0.00082 0.00106
Si1 -0.00012 0.00014 -0.00013
Si2 0.00061 0.00049 -0.00009
Si3 -0.00001 -0.00063 -0.00005
Si4 -0.00102 0.00256 0.00044
Si5 -0.00024 0.00010 0.00013
Si6 -0.00093 -0.00042 0.00231
Si7 -0.00016 -0.00042 -0.00076
Si8 0.00028 -0.00112 -0.00259
Fe1 -0.00393 -0.00041 0.00140
Fe2 0.00009 0.00078 0.00131
Fe3 -0.06553 -0.00387 -0.00071
Fe4 0.00022 -0.00011 0.00164
Fe5 0.00051 -0.00050 -0.00075
Fe6 -0.00023 0.00063 0.00109
Se1 0.00004 0.00051 -0.00079
Se2 0.00013 0.00035 -0.00057
Se3 -0.00049 -0.00041 -0.00007
Se4 -0.00037 0.00085 0.00057
Se5 0.00002 -0.00146 -0.00009
Se6 -0.00120 -0.00062 -0.00221
Se7 0.00026 0.00076 0.00094
Se8 0.00007 -0.00040 0.00067
Se9 0.00005 -0.00086 -0.00109
Se10 0.08269 0.00309 -0.00043
Se11 -0.00097 -0.00195 -0.00136
Se12 -0.00030 -0.00012 0.00042
Se13 -0.00093 -0.00055 0.00253
Se14 0.00031 0.00062 -0.00126
Se15 -0.00317 0.00041 -0.00039
Se16 -0.00009 0.00031 -0.00010
Se17 -0.00095 0.00223 0.00146
Se18 -0.00030 -0.00052 -0.00029
Se19 -0.00018 0.00056 0.00204
Se20 -0.00553 -0.00061 -0.00103
Se21 0.00033 -0.00002 -0.00085
Se22 0.00107 -0.00046 -0.00096
Se23 -0.00024 0.00099 -0.00149
Se24 0.00017 -0.00050 0.00072

Se10 moved by 0.00012 0.01500 -0.00009
F1 -0.00004 0.00079 -0.00064
F2 0.00002 -0.00073 0.00104
Si1 -0.00012 0.00023 0.00025
Si2 0.00059 0.00023 -0.00012
Si3 -0.00001 -0.00063 0.00001
Si4 -0.00134 0.00028 -0.00033
Si5 -0.00025 0.00023 0.00047
Si6 0.00030 0.00102 0.00244
Si7 -0.00018 -0.00039 -0.00057
Si8 0.00061 -0.00040 -0.00209
Fe1 0.00121 0.01840 0.01814
Fe2 -0.00014 0.00016 -0.00025
Fe3 0.00067 0.07791 -0.03054
Fe4 0.00021 0.00089 0.00137
Fe5 -0.00003 -0.00039 -0.00116
Fe6 -0.00030 0.00074 0.00167
Se1 0.00005 0.00044 -0.00089
Se2 0.00014 -0.00007 -0.00118
Se3 -0.00075 0.00039 0.00078
Se4 -0.00037 0.00077 0.00067
Se5 0.00005 -0.00015 0.00141
Se6 0.00002 -0.00286 -0.00255
Se7 0.00026 0.00077 0.00092
Se8 0.00003 0.00007 0.00185
Se9 0.00006 -0.00089 -0.00124
Se10 -0.00187 -0.11738 0.01036
Se11 -0.00133 -0.00063 -0.00100
Se12 -0.00030 -0.00011 0.00028
Se13 -0.00006 -0.00085 0.00168
Se14 0.00031 0.00051 -0.00136
Se15 -0.00005 0.01123 0.00488
Se16 -0.00002 0.00008 -0.00022
Se17 0.00155 0.00047 0.00157
Se18 -0.00007 -0.00093 -0.00004
Se19 -0.00017 0.00054 0.00198
Se20 0.00003 0.00987 -0.00431
Se21 0.00035 0.00000 -0.00095
Se22 0.00090 0.00014 -0.00171
Se23 -0.00013 0.00076 -0.00120
Se24 0.00018 -0.00050 0.00056

Se10 moved by -0.00012 -0.01500 0.00009
F1 0.00011 0.00170 -0.00055
F2 0.00003 -0.00087 0.00108
Si1 -0.00011 0.00007 -0.00048
Si2 0.00060 0.00057 -0.00019
Si3 -0.00001 -0.00064 -0.00014
Si4 -0.00122 0.00459 0.00131
Si5 -0.00025 -0.00003 -0.00018
Si6 0.00018 -0.00112 0.00184
Si7 -0.00017 -0.00047 -0.00098
Si8 0.00060 -0.00232 -0.00360
Fe1 -0.00180 -0.01865 -0.01731
Fe2 0.00012 0.00043 0.00157
Fe3 -0.00171 -0.08191 0.02920
Fe4 0.00013 -0.00071 0.00192
Fe5 -0.00017 -0.00023 -0.00070
Fe6 -0.00026 0.00025 0.00126
Se1 0.00005 0.00057 -0.00067
Se2 0.00014 0.00067 -0.00062
Se3 -0.00066 -0.00125 -0.00091
Se4 -0.00035 0.00093 0.00047
Se5 0.00001 -0.00323 -0.00147
Se6 -0.00016 0.00085 -0.00179
Se7 0.00025 0.00077 0.00098
Se8 0.00015 -0.00076 -0.00020
Se9 0.00005 -0.00082 -0.00093
Se10 0.00250 0.11910 -0.01048
Se11 -0.00140 -0.00371 -0.00145
Se12 -0.00030 -0.00010 0.00055
Se13 -0.00005 -0.00036 0.00320
Se14 0.00031 0.00071 -0.00114
Se15 0.00002 -0.01022 -0.00433
Se16 0.00006 0.00064 0.00008
Se17 0.00200 0.00289 0.00238
Se18 -0.00013 -0.00026 -0.00031
Se19 -0.00017 0.00060 0.00212
Se20 0.00052 -0.00871 0.00322
Se21 0.00035 -0.00003 -0.00075
Se22 0.00069 0.00016 -0.00115
Se23 -0.00014 0.00140 -0.00173
Se24 0.00017 -0.00048 0.00087

Se10 moved by 0.00004 0.00335 0.01462
F1 0.00002 0.00196 -0.00047
F2 0.00002 -0.00091 0.00108
Si1 -0.00011 0.00000 -0.00076
Si2 0.00057 0.00087 0.00031
Si3 -0.00001 -0.00066 -0.00028
Si4 -0.00115 0.00288 0.00166
Si5 -0.00025 -0.00012 -0.00045
Si6 0.00023 -0.00255 0.00082
Si7 -0.00017 -0.00041 -0.00098
Si8 0.00047 -0.00152 -0.00291
Fe1 0.00032 0.01698 0.02499
Fe2 -0.00009 0.00113 0.00290
Fe3 -0.00042 -0.01139 0.00544
Fe4 0.00022 -0.00016 0.00153
Fe5 0.00010 -0.00098 -0.00014
Fe6 -0.00030 0.00078 0.00071
Se1 0.00005 0.00062 -0.00067
Se2 0.00004 -0.00006 -0.00003
Se3 -0.00057 -0.00068 0.00034
Se4 -0.00037 0.00082 0.00044
Se5 0.00009 -0.00004 0.00262
Se6 -0.00014 0.00265 0.00634
Se7 0.00026 0.00079 0.00107
Se8 -0.00013 -0.00026 0.00056
Se9 0.00005 -0.00080 -0.00083
Se10 -0.00025 -0.01675 -0.05165
Se11 -0.00121 -0.00251 -0.00163
Se12 -0.00030 -0.00011 0.00065
Se13 -0.00017 -0.00010 0.00380
Se14 0.00031 0.00080 -0.00104
Se15 0.00056 0.00989 0.00357
Se16 0.00001 0.00043 -0.00016
Se17 0.00091 0.00394 0.00110
Se18 -0.00009 -0.00093 -0.00079
Se19 -0.00017 0.00056 0.00213
Se20 0.00003 -0.00405 0.00223
Se21 0.00035 -0.00005 -0.00066
Se22 0.00120 -0.00081 -0.00037
Se23 -0.00006 0.00126 -0.00147
Se24 0.00017 -0.00051 0.00098

Se10 moved by -0.00004 -0.00335 -0.01462
F1 0.00006 0.00054 -0.00073
F2 0.00002 -0.00070 0.00104
Si1 -0.00012 0.00030 0.00054
Si2 0.00062 -0.00009 -0.00063
Si3 -0.00001 -0.00063 0.00014
Si4 -0.00142 0.00204 -0.00065
Si5 -0.00025 0.00032 0.00075
Si6 0.00026 0.00250 0.00347
Si7 -0.00018 -0.00045 -0.00058
Si8 0.00074 -0.00124 -0.00280
Fe1 -0.00092 -0.01849 -0.02521
Fe2 0.00007 -0.00055 -0.00152
Fe3 -0.00048 0.01030 -0.00858
Fe4 0.00012 0.00032 0.00179
Fe5 -0.00030 0.00034 -0.00173
Fe6 -0.00026 0.00020 0.00223
Se1 0.00005 0.00040 -0.00089
Se2 0.00024 0.00067 -0.00179
Se3 -0.00084 -0.00020 -0.00047
Se4 -0.00034 0.00089 0.00070
Se5 -0.00003 -0.00332 -0.00254
Se6 0.00001 -0.00470 -0.01100
Se7 0.00026 0.00075 0.00083
Se8 0.00030 -0.00046 0.00109
Se9 0.00006 -0.00092 -0.00135
Se10 0.00073 0.01641 0.05467
Se11 -0.00152 -0.00184 -0.00081
Se12 -0.00030 -0.00010 0.00018
Se13 0.00006 -0.00111 0.00107
Se14 0.00031 0.00042 -0.00147
Se15 -0.00062 -0.00874 -0.00295
Se16 0.00003 0.00030 0.00003
Se17 0.00267 -0.00056 0.00287
Se18 -0.00011 -0.00024 0.00044
Se19 -0.00016 0.00057 0.00196
Se20 0.00054 0.00547 -0.00358
Se21 0.00035 0.00002 -0.00104
Se22 0.00040 0.00114 -0.00251
Se23 -0.00020 0.00091 -0.00143
Se24 0.00018 -0.00047 0.00045

Se11 moved by 0.01500 0.00006 0.00003
F1 0.00003 0.00119 -0.00064
F2 0.00003 -0.00078 0.00106
Si1 -0.00013 0.00015 -0.00006
Si2 0.00057 0.00037 -0.00015
Si3 -0.00006 -0.00061 -0.00002
Si4 0.01209 0.00203 0.00016
Si5 -0.00025 0.00012 0.00019
Si6 0.00024 0.00014 0.00239
Si7 0.00011 -0.00040 -0.00067
Si8 -0.00033 -0.00127 -0.00248
Fe1 -0.00029 -0.00005 0.00079
Fe2 0.00077 0.00038 0.00077
Fe3 -0.00007 -0.00093 -0.00163
Fe4 0.00031 -0.00002 0.00145
Fe5 0.05127 0.00065 -0.00249
Fe6 -0.00028 0.00061 0.00125
Se1 -0.00008 0.00050 -0.00080
Se2 -0.00017 0.00036 -0.00061
Se3 0.01074 -0.00029 0.00011
Se4 -0.00039 0.00084 0.00062
Se5 -0.00376 -0.00131 0.00000
Se6 -0.00009 -0.00088 -0.00251
Se7 0.00053 0.00077 0.00090
Se8 0.00247 -0.00057 0.00023
Se9 0.00003 -0.00086 -0.00111
Se10 -0.00012 -0.00061 0.00042
Se11 -0.07013 -0.00252 -0.00025
Se12 -0.00030 -0.00012 0.00040
Se13 -0.00007 -0.00064 0.00237
Se14 0.00033 0.00060 -0.00129
Se15 -0.00017 0.00059 0.00065
Se16 0.00051 0.00043 0.00003
Se17 -0.00271 0.00116 0.00219
Se18 -0.00006 -0.00053 -0.00018
Se19 -0.00131 0.00060 0.00224
Se20 0.00005 0.00064 -0.00070
Se21 0.00035 -0.00002 -0.00087
Se22 0.00026 -0.00016 -0.00097
Se23 -0.00002 0.00096 -0.00147
Se24 0.00011 -0.00051 0.00067

Se11 moved by -0.01500 -0.00006 -0.00003
F1 0.00004 0.00131 -0.00056
F2 0.00002 -0.00082 0.00105
Si1 -0.00011 0.00015 -0.00016
Si2 0.00063 0.00040 -0.00016
Si3 0.00004 -0.00066 -0.00009
Si4 -0.01533 0.00337 0.00046
Si5 -0.00025 0.00008 0.00010
Si6 0.00024 -0.00021 0.00191
Si7 -0.00046 -0.00045 -0.00088
Si8 0.00183 -0.00155 -0.00331
Fe1 -0.00030 0.00017 0.00094
Fe2 -0.00084 0.00017 0.00058
Fe3 -0.00093 -0.00068 -0.00107
Fe4 -0.00003 0.00015 0.00185
Fe5 -0.05165 0.00044 -0.00190
Fe6 -0.00040 0.00036 0.00175
Se1 0.00019 0.00051 -0.00080
Se2 0.00059 0.00025 -0.00125
Se3 -0.01258 -0.00066 -0.00005
Se4 -0.00031 0.00087 0.00052
Se5 0.00406 -0.00188 0.00011
Se6 -0.00004 -0.00117 -0.00192
Se7 -0.00002 0.00076 0.00099
Se8 -0.00233 -0.00008 0.00137
Se9 0.00008 -0.00085 -0.00107
Se10 0.00072 -0.00070 0.00013
Se11 0.06691 -0.00424 0.00041
Se12 -0.00030 -0.00010 0.00044
Se13 -0.00004 -0.00058 0.00249
Se14 0.00029 0.00063 -0.00123
Se15 0.00019 0.00055 0.00003
Se16 -0.00052 0.00031 -0.00017
Se17 0.00741 0.00233 0.00186
Se18 -0.00015 -0.00064 -0.00016
Se19 0.00098 0.00052 0.00181
Se20 0.00043 0.00066 -0.00061
Se21 0.00035 -0.00002 -0.00084
Se22 0.00162 0.00052 -0.00190
Se23 -0.00026 0.00124 -0.00145
Se24 0.00024 -0.00049 0.00075

Se11 moved by 0.00012 0.01500 -0.00009
F1 0.00003 0.00113 -0.00089
F2 0.00002 -0.00069 0.00084
Si1 -0.00012 0.00009 0.00029
Si2 0.00057 -0.00008 -0.00024
Si3 -0.00003 0.00025 0.00188
Si4 -0.00120 0.13689 -0.00342
Si5 -0.00025 0.00006 0.00038
Si6 0.00025 0.00042 0.00310
Si7 -0.00018 -0.00063 -0.00015
Si8 0.00014 0.00056 0.00014
Fe1 -0.00038 0.00021 0.00108
Fe2 0.00083 -0.00355 0.00007
Fe3 -0.00034 -0.00033 -0.00198
Fe4 0.00027 0.00031 0.00214
Fe5 0.00110 0.02017 -0.02217
Fe6 -0.00008 0.00069 0.00270
Se1 0.00006 0.00060 -0.00082
Se2 -0.00008 0.00040 -0.00185
Se3 -0.00007 0.01877 -0.00151
Se4 -0.00039 0.00084 0.00050
Se5 -0.00100 0.01319 0.00777
Se6 -0.00017 -0.00135 -0.00265
Se7 0.00032 0.00036 -0.00012
Se8 0.00025 0.00018 0.00069
Se9 0.00006 -0.00087 -0.00123
Se10 0.00006 0.00095 -0.00052
Se11 -0.00036 -0.20908 0.01804
Se12 -0.00030 -0.00031 0.00025
Se13 -0.00006 -0.00072 0.00203
Se14 0.00032 0.00052 -0.00189
Se15 0.00010 -0.00015 -0.00037
Se16 0.00011 0.01073 0.00321
Se17 -0.00018 0.01103 -0.00639
Se18 -0.00008 -0.00027 0.00018
Se19 -0.00013 0.00094 0.00289
Se20 0.00065 -0.00160 0.00257
Se21 0.00035 -0.00003 -0.00107
Se22 0.00013 0.00020 -0.00226
Se23 -0.00042 0.00093 -0.00150
Se24 0.00017 -0.00077 0.00025

Se11 moved by -0.00012 -0.01500 0.00009
F1 0.00004 0.00135 -0.00035
F2 0.00002 -0.00090 0.00126
Si1 -0.00011 0.00023 -0.00046
Si2 0.00061 0.00078 -0.00012
Si3 0.00001 -0.00160 -0.00215
Si4 -0.00112 -0.14198 0.00494
Si5 -0.00025 0.00018 -0.00002
Si6 0.00023 -0.00041 0.00133
Si7 -0.00017 -0.00027 -0.00151
Si8 0.00102 -0.00392 -0.00640
Fe1 -0.00022 -0.00003 0.00074
Fe2 -0.00087 0.00416 0.00118
Fe3 -0.00059 -0.00114 -0.00059
Fe4 0.00008 -0.00012 0.00121
Fe5 -0.00117 -0.02038 0.01946
Fe6 -0.00047 0.00040 0.00038
Se1 0.00004 0.00039 -0.00073
Se2 0.00034 0.00021 -0.00009
Se3 -0.00130 -0.02051 0.00149
Se4 -0.00033 0.00087 0.00063
Se5 0.00105 -0.01716 -0.00830
Se6 0.00002 -0.00075 -0.00185
Se7 0.00019 0.00120 0.00207
Se8 -0.00006 -0.00097 0.00111
Se9 0.00005 -0.00086 -0.00096
Se10 0.00044 -0.00211 0.00084
Se11 -0.00253 0.21526 -0.01988
Se12 -0.00030 0.00013 0.00058
Se13 -0.00005 -0.00051 0.00279
Se14 0.00029 0.00068 -0.00059
Se15 -0.00012 0.00118 0.00091
Se16 -0.00003 -0.00961 -0.00308
Se17 0.00357 -0.00748 0.01066
Se18 -0.00012 -0.00084 -0.00044
Se19 -0.00021 0.00017 0.00120
Se20 -0.00009 0.00284 -0.00375
Se21 0.00035 -0.00001 -0.00065
Se22 0.00139 0.00013 -0.00072
Se23 0.00016 0.00158 -0.00136
Se24 0.00018 -0.00018 0.00118

Se11 moved by 0.00004 0.00335 0.01462
F1 0.00004 0.00134 -0.00051
F2 0.00002 -0.00086 0.00115
Si1 -0.00011 -0.00011 -0.00011
Si2 0.00060 0.00052 -0.00021
Si3 -0.00001 -0.00112 -0.00104
Si4 -0.00207 0.04145 0.01596
Si5 -0.00025 0.00018 0.00021
Si6 0.00024 -0.00031 0.00169
Si7 -0.00023 -0.00083 -0.00032
Si8 0.00069 -0.00196 -0.00524
Fe1 -0.00035 0.00033 0.00090
Fe2 0.00041 -0.00004 0.00338
Fe3 -0.00051 -0.00041 -0.00126
Fe4 0.00015 0.00035 0.00157
Fe5 0.00021 -0.01616 0.03278
Fe6 -0.00034 0.00205 0.00096
Se1 0.00008 0.00051 0.00040
Se2 0.00014 0.00041 -0.00030
Se3 -0.00076 -0.01022 -0.00150
Se4 -0.00036 0.00085 0.00061
Se5 -0.00036 0.01007 0.00117
Se6 -0.00010 -0.00144 -0.00160
Se7 0.00024 0.00095 0.00127
Se8 0.00007 -0.00271 0.00967
Se9 0.00006 -0.00078 -0.00103
Se10 0.00034 -0.00010 -0.00033
Se11 -0.00146 -0.03193 -0.06750
Se12 -0.00030 0.00017 0.00047
Se13 -0.00005 -0.00056 0.00255
Se14 0.00030 0.00061 -0.00092
Se15 0.00017 0.00022 -0.00032
Se16 0.00016 0.00495 0.00235
Se17 0.00195 0.00109 0.00148
Se18 -0.00010 -0.00063 -0.00024
Se19 0.00015 0.00176 0.00705
Se20 0.00028 0.00054 0.00012
Se21 0.00035 -0.00003 -0.00080
Se22 0.00073 0.00086 -0.00203
Se23 -0.00022 0.00095 -0.00129
Se24 0.00019 0.00003 0.00080

Se11 moved by -0.00004 -0.00335 -0.01462
F1 0.00004 0.00115 -0.00069
F2 0.00002 -0.00074 0.00096
Si1 -0.00012 0.00039 -0.00011
Si2 0.00060 0.00026 -0.00010
Si3 -0.00002 -0.00015 0.00094
Si4 -0.00048 -0.03654 -0.01445
Si5 -0.00025 0.00002 0.00008
Si6 0.00024 0.00025 0.00262
Si7 -0.00012 0.00001 -0.00115
Si8 0.00051 -0.00073 -0.00039
Fe1 -0.00024 -0.00021 0.00082
Fe2 -0.00043 0.00062 -0.00206
Fe3 -0.00041 -0.00119 -0.00143
Fe4 0.00018 -0.00018 0.00174
Fe5 -0.00045 0.01652 -0.03492
Fe6 -0.00022 -0.00107 0.00196
Se1 0.00003 0.00050 -0.00196
Se2 0.00014 0.00020 -0.00151
Se3 -0.00065 0.00943 0.00133
Se4 -0.00035 0.00086 0.00053
Se5 0.00042 -0.01355 -0.00117
Se6 -0.00004 -0.00061 -0.00283
Se7 0.00027 0.00058 0.00061
Se8 0.00011 0.00202 -0.00810
Se9 0.00005 -0.00094 -0.00115
Se10 0.00016 -0.00122 0.00089
Se11 -0.00125 0.02655 0.06451
Se12 -0.00030 -0.00038 0.00036
Se13 -0.00007 -0.00066 0.00232
Se14 0.00032 0.00062 -0.00160
Se15 -0.00020 0.00093 0.00099
Se16 -0.00011 -0.00413 -0.00246
Se17 0.00162 0.00211 0.00253
Se18 -0.00010 -0.00054 -0.00010
Se19 -0.00047 -0.00060 -0.00275
Se20 0.00026 0.00081 -0.00148
Se21 0.00035 -0.00001 -0.00090
Se22 0.00086 -0.00052 -0.00087
Se23 -0.00005 0.00116 -0.00164
Se24 0.00015 -0.00101 0.00061

Se12 moved by 0.01500 0.00006 0.00003
F1 0.00002 0.00125 -0.00060
F2 -0.00002 -0.00079 0.00104
Si1 0.00010 0.00017 -0.00010
Si2 0.00060 0.00040 -0.00014
Si3 0.00878 0.00003 -0.00001
Si4 -0.00133 0.00236 0.00044
Si5 0.00915 0.00033 -0.00006
Si6 0.00023 -0.00004 0.00216
Si7 -0.00035 -0.00046 -0.00080
Si8 0.00060 -0.00131 -0.00279
Fe1 -0.00029 0.00006 0.00086
Fe2 0.00000 0.00031 0.00067
Fe3 -0.00046 -0.00081 -0.00136
Fe4 0.00017 0.00008 0.00165
Fe5 -0.00010 -0.00032 -0.00094
Fe6 -0.00028 0.00048 0.00146
Se1 -0.00043 0.00052 -0.00076
Se2 0.00014 0.00031 -0.00090
Se3 -0.00060 -0.00041 -0.00006
Se4 -0.00036 0.00085 0.00057
Se5 0.00006 -0.00168 0.00000
Se6 -0.00006 -0.00102 -0.00222
Se7 0.00293 0.00077 0.00086
Se8 0.00009 -0.00036 0.00084
Se9 -0.00008 -0.00080 -0.00111
Se10 0.00025 -0.00066 0.00029
Se11 -0.00136 -0.00213 -0.00122
Se12 -0.01583 -0.00106 0.00063
Se13 0.00001 -0.00061 0.00243
Se14 -0.00702 0.00061 -0.00125
Se15 -0.00001 0.00058 0.00034
Se16 0.00004 0.00034 -0.00009
Se17 0.00179 0.00167 0.00194
Se18 -0.00010 -0.00059 -0.00018
Se19 -0.00006 0.00055 0.00207
Se20 0.00027 0.00066 -0.00067
Se21 0.00294 -0.00002 -0.00084
Se22 0.00079 0.00017 -0.00144
Se23 -0.00019 0.00104 -0.00144
Se24 -0.00002 -0.00047 0.00071

Se12 moved by -0.01500 -0.00006 -0.00003
F1 0.00005 0.00125 -0.00058
F2 0.00006 -0.00082 0.00110
Si1 -0.00034 0.00011 -0.00010
Si2 0.00059 0.00038 -0.00021
Si3 -0.00881 -0.00033 -0.00007
Si4 -0.00123 0.00237 0.00049
Si5 -0.00966 0.00031 -0.00046
Si6 0.00025 -0.00005 0.00209
Si7 0.00000 -0.00046 -0.00072
Si8 0.00061 -0.00132 -0.00278
Fe1 -0.00029 0.00007 0.00085
Fe2 -0.00002 0.00030 0.00068
Fe3 -0.00046 -0.00081 -0.00136
Fe4 0.00017 0.00008 0.00164
Fe5 -0.00010 -0.00032 -0.00094
Fe6 -0.00028 0.00049 0.00148
Se1 0.00054 0.00048 -0.00084
Se2 0.00014 0.00030 -0.00091
Se3 -0.00081 -0.00041 -0.00008
Se4 -0.00036 0.00086 0.00058
Se5 0.00001 -0.00169 -0.00002
Se6 -0.00008 -0.00103 -0.00218
Se7 -0.00242 0.00070 0.00099
Se8 0.00009 -0.00036 0.00084
Se9 0.00019 -0.00089 -0.00107
Se10 0.00025 -0.00066 0.00029
Se11 -0.00137 -0.00212 -0.00123
Se12 0.01524 -0.00060 0.00102
Se13 -0.00012 -0.00060 0.00246
Se14 0.00764 0.00073 -0.00134
Se15 -0.00001 0.00058 0.00034
Se16 0.00000 0.00036 -0.00008
Se17 0.00178 0.00166 0.00193
Se18 -0.00010 -0.00058 -0.00015
Se19 -0.00028 0.00060 0.00202
Se20 0.00028 0.00066 -0.00067
Se21 -0.00224 0.00000 -0.00079
Se22 0.00079 0.00018 -0.00145
Se23 -0.00008 0.00107 -0.00150
Se24 0.00037 -0.00048 0.00070

Se12 moved by 0.00012 0.01500 -0.00009
F1 0.00003 0.00169 -0.00075
F2 0.00000 -0.00085 -0.00015
Si1 -0.00010 -0.00006 -0.00163
Si2 0.00059 0.00082 0.00161
Si3 -0.00025 0.13670 0.01318
Si4 -0.00127 0.00205 -0.00090
Si5 -0.00024 0.04557 -0.04191
Si6 0.00024 -0.00035 0.00283
Si7 -0.00013 0.00139 -0.00112
Si8 0.00063 -0.00038 -0.00356
Fe1 -0.00030 -0.00004 0.00096
Fe2 -0.00007 0.00050 0.00029
Fe3 -0.00046 -0.00081 -0.00133
Fe4 0.00016 0.00011 0.00200
Fe5 -0.00010 -0.00052 -0.00125
Fe6 -0.00029 0.00038 0.00122
Se1 0.00005 0.00318 0.00200
Se2 0.00015 0.00032 -0.00078
Se3 -0.00072 -0.00004 0.00065
Se4 -0.00035 0.00059 0.00021
Se5 0.00006 -0.00109 0.00078
Se6 -0.00006 -0.00095 -0.00259
Se7 0.00014 0.00958 0.00633
Se8 0.00008 -0.00029 0.00081
Se9 -0.00008 0.00078 -0.00002
Se10 0.00025 -0.00066 0.00027
Se11 -0.00137 -0.00236 -0.00088
Se12 0.00010 -0.21444 0.03346
Se13 -0.00005 -0.00069 0.00212
Se14 0.00044 0.02374 -0.01815
Se15 -0.00003 0.00054 0.00038
Se16 -0.00001 0.00001 0.00054
Se17 0.00179 0.00182 0.00248
Se18 -0.00009 -0.00084 -0.00074
Se19 -0.00018 0.00252 0.00078
Se20 0.00026 0.00071 -0.00072
Se21 0.00040 -0.00675 0.00511
Se22 0.00082 0.00017 -0.00134
Se23 -0.00010 0.00006 -0.00081
Se24 0.00004 -0.00212 0.00059

Se12 moved by -0.00012 -0.01500 0.00009
F1 0.00004 0.00076 -0.00052
F2 0.00005 -0.00069 0.00213
Si1 -0.00014 0.00047 0.00140
Si2 0.00060 -0.00003 -0.00170
Si3 0.00027 -0.14877 -0.01520
Si4 -0.00128 0.00266 0.00169
Si5 -0.00025 -0.04564 0.04359
Si6 0.00024 0.00039 0.00170
Si7 -0.00022 -0.00209 -0.00044
Si8 0.00058 -0.00214 -0.00207
Fe1 -0.00029 0.00014 0.00079
Fe2 0.00005 0.00011 0.00103
Fe3 -0.00046 -0.00081 -0.00139
Fe4 0.00017 0.00004 0.00136
Fe5 -0.00010 -0.00013 -0.00064
Fe6 -0.00027 0.00057 0.00168
Se1 0.00006 -0.00211 -0.00351
Se2 0.00013 0.00030 -0.00101
Se3 -0.00069 -0.00078 -0.00075
Se4 -0.00036 0.00109 0.00089
Se5 0.00001 -0.00222 -0.00070
Se6 -0.00008 -0.00109 -0.00195
Se7 0.00037 -0.00800 -0.00454
Se8 0.00010 -0.00042 0.00085
Se9 0.00019 -0.00249 -0.00214
Se10 0.00024 -0.00065 0.00029
Se11 -0.00136 -0.00192 -0.00154
Se12 -0.00076 0.22525 -0.03206
Se13 -0.00006 -0.00055 0.00266
Se14 0.00018 -0.02292 0.01598
Se15 0.00000 0.00061 0.00030
Se16 0.00005 0.00066 -0.00067
Se17 0.00177 0.00152 0.00144
Se18 -0.00010 -0.00036 0.00031
Se19 -0.00016 -0.00136 0.00327
Se20 0.00029 0.00061 -0.00064
Se21 0.00030 0.00681 -0.00713
Se22 0.00077 0.00016 -0.00152
Se23 -0.00017 0.00198 -0.00210
Se24 0.00030 0.00106 0.00086

Se12 moved by 0.00004 0.00335 0.01462
F1 0.00003 0.00275 0.00063
F2 0.00001 -0.00206 0.00285
Si1 -0.00013 0.00196 0.00279
Si2 0.00060 0.00106 -0.00312
Si3 -0.00008 0.04312 0.03113
Si4 -0.00131 0.00227 -0.00014
Si5 -0.00015 -0.03073 0.11635
Si6 0.00024 -0.00258 -0.00126
Si7 -0.00019 -0.00118 -0.00109
Si8 0.00063 -0.00093 -0.00365
Fe1 -0.00026 0.00033 0.00022
Fe2 -0.00006 0.00054 0.00035
Fe3 -0.00046 -0.00074 -0.00145
Fe4 0.00017 0.00032 0.00090
Fe5 -0.00012 -0.00065 -0.00136
Fe6 -0.00027 0.00068 0.00186
Se1 0.00007 0.00362 0.00051
Se2 0.00013 0.00009 -0.00112
Se3 -0.00072 -0.00004 -0.00008
Se4 -0.00036 0.00086 0.00102
Se5 0.00006 -0.00152 0.00040
Se6 -0.00008 -0.00106 -0.00055
Se7 0.00016 0.01879 0.00209
Se8 0.00013 -0.00033 0.00108
Se9 0.00009 -0.00102 -0.00178
Se10 0.00025 -0.00079 0.00055
Se11 -0.00139 -0.00234 -0.00106
Se12 -0.00025 -0.01603 -0.16322
Se13 -0.00005 0.00000 0.00374
Se14 0.00030 -0.01121 -0.00487
Se15 0.00004 0.00083 0.00039
Se16 -0.00001 0.00015 0.00054
Se17 0.00183 0.00187 0.00242
Se18 -0.00011 -0.00038 0.00094
Se19 -0.00016 -0.00025 0.00210
Se20 0.00027 0.00074 -0.00068
Se21 0.00034 -0.00597 0.01536
Se22 0.00071 0.00044 -0.00164
Se23 -0.00012 0.00040 -0.00115
Se24 0.00021 -0.00098 0.00001

Se12 moved by -0.00004 -0.00335 -0.01462
F1 0.00004 -0.00024 -0.00182
F2 0.00004 0.00046 -0.00073
Si1 -0.00010 -0.00166 -0.00298
Si2 0.00059 -0.00027 0.00281
Si3 0.00006 -0.04545 -0.03091
Si4 -0.00125 0.00247 0.00102
Si5 -0.00034 0.02781 -0.10969
Si6 0.00024 0.00250 0.00554
Si7 -0.00016 0.00032 -0.00042
Si8 0.00058 -0.00167 -0.00194
Fe1 -0.00033 -0.00021 0.00149
Fe2 0.00004 0.00007 0.00100
Fe3 -0.00045 -0.00088 -0.00127
Fe4 0.00016 -0.00016 0.00241
Fe5 -0.00008 0.00001 -0.00053
Fe6 -0.00029 0.00029 0.00108
Se1 0.00003 -0.00248 -0.00204
Se2 0.00015 0.00053 -0.00069
Se3 -0.00069 -0.00080 -0.00005
Se4 -0.00035 0.00085 0.00012
Se5 0.00001 -0.00183 -0.00038
Se6 -0.00006 -0.00099 -0.00387
Se7 0.00035 -0.01748 -0.00024
Se8 0.00005 -0.00038 0.00060
Se9 0.00001 -0.00067 -0.00039
Se10 0.00025 -0.00053 0.00003
Se11 -0.00135 -0.00193 -0.00138
Se12 -0.00036 0.02005 0.15701
Se13 -0.00006 -0.00121 0.00114
Se14 0.00032 0.01250 0.00225
Se15 -0.00006 0.00034 0.00029
Se16 0.00005 0.00054 -0.00070
Se17 0.00173 0.00146 0.00146
Se18 -0.00009 -0.00079 -0.00128
Se19 -0.00018 0.00136 0.00200
Se20 0.00028 0.00057 -0.00067
Se21 0.00036 0.00589 -0.01665
Se22 0.00087 -0.00009 -0.00125
Se23 -0.00015 0.00169 -0.00178
Se24 0.00014 0.00002 0.00140

Se13 moved by 0.01500 0.00006 0.00003
F1 0.01361 0.00119 -0.00037
F2 0.00001 -0.00080 0.00106
Si1 -0.00064 0.00017 -0.00011
Si2 0.00068 0.00039 -0.00017
Si3 0.00003 -0.00064 -0.00005
Si4 -0.00130 0.00236 0.00044
Si5 -0.00084 0.00006 0.00013
Si6 0.13061 -0.00077 0.00567
Si7 -0.00050 -0.00042 -0.00076
Si8 0.00062 -0.00130 -0.00279
Fe1 -0.00177 0.00010 0.00125
Fe2 -0.00001 0.00031 0.00067
Fe3 -0.00070 -0.00088 -0.00143
Fe4 0.00018 0.00010 0.00170
Fe5 -0.00012 -0.00033 -0.00097
Fe6 -0.00030 0.00048 0.00149
Se1 0.00019 0.00051 -0.00079
Se2 0.00012 0.00029 -0.00094
Se3 -0.00072 -0.00041 -0.00006
Se4 -0.00056 0.00081 0.00056
Se5 0.00003 -0.00169 0.00001
Se6 0.00872 -0.00093 -0.00220
Se7 0.00031 0.00077 0.00095
Se8 0.00009 -0.00037 0.00089
Se9 0.00294 -0.00083 -0.00112
Se10 0.00112 -0.00068 0.00018
Se11 -0.00139 -0.00213 -0.00121
Se12 -0.00024 -0.00011 0.00042
Se13 -0.15614 0.00029 -0.00132
Se14 0.00056 0.00060 -0.00127
Se15 -0.00023 0.00063 0.00024
Se16 0.00002 0.00034 -0.00008
Se17 0.00184 0.00166 0.00195
Se18 -0.00015 -0.00060 -0.00018
Se19 -0.00028 0.00056 0.00205
Se20 0.00030 0.00067 -0.00066
Se21 0.00278 -0.00009 -0.00092
Se22 0.00085 0.00017 -0.00149
Se23 -0.00014 0.00104 -0.00147
Se24 0.00041 -0.00050 0.00071

Se13 moved by -0.01500 -0.00006 -0.00003
F1 -0.01354 0.00120 -0.00054
F2 0.00004 -0.00080 0.00106
Si1 0.00041 0.00015 -0.00010
Si2 0.00051 0.00040 -0.00014
Si3 -0.00005 -0.00063 -0.00006
Si4 -0.00126 0.00237 0.00045
Si5 0.00034 0.00012 0.00017
Si6 -0.13014 -0.00179 0.00594
Si7 0.00015 -0.00043 -0.00076
Si8 0.00059 -0.00130 -0.00279
Fe1 0.00119 0.00001 0.00049
Fe2 -0.00001 0.00031 0.00068
Fe3 -0.00022 -0.00073 -0.00126
Fe4 0.00016 0.00007 0.00161
Fe5 -0.00008 -0.00031 -0.00092
Fe6 -0.00026 0.00048 0.00143
Se1 -0.00008 0.00050 -0.00079
Se2 0.00016 0.00032 -0.00087
Se3 -0.00069 -0.00041 -0.00006
Se4 -0.00015 0.00088 0.00058
Se5 0.00003 -0.00166 0.00000
Se6 -0.00887 -0.00119 -0.00228
Se7 0.00020 0.00077 0.00095
Se8 0.00010 -0.00035 0.00081
Se9 -0.00283 -0.00081 -0.00113
Se10 -0.00062 -0.00064 0.00039
Se11 -0.00135 -0.00213 -0.00123
Se12 -0.00036 -0.00011 0.00041
Se13 0.15605 0.00122 -0.00128
Se14 0.00006 0.00061 -0.00126
Se15 0.00022 0.00050 0.00044
Se16 0.00003 0.00035 -0.00008
Se17 0.00172 0.00166 0.00193
Se18 -0.00005 -0.00058 -0.00017
Se19 -0.00005 0.00057 0.00205
Se20 0.00025 0.00065 -0.00068
Se21 -0.00208 0.00000 -0.00083
Se22 0.00072 0.00019 -0.00141
Se23 -0.00014 0.00105 -0.00147
Se24 -0.00006 -0.00049 0.00071

Se13 moved by 0.00012 0.01500 -0.00009
F1 0.00016 0.01246 -0.02004
F2 0.00002 -0.00058 0.00063
Si1 -0.00011 -0.00058 -0.00366
Si2 0.00062 0.00004 0.00048
Si3 -0.00001 -0.00062 -0.00012
Si4 -0.00133 0.00255 0.00049
Si5 -0.00024 -0.00003 -0.00018
Si6 0.00168 0.03892 -0.03836
Si7 -0.00018 -0.00070 -0.00089
Si8 0.00062 -0.00147 -0.00291
Fe1 -0.00008 0.00170 0.00185
Fe2 -0.00001 0.00037 0.00063
Fe3 -0.00048 -0.00049 -0.00148
Fe4 0.00016 0.00015 0.00199
Fe5 -0.00013 -0.00051 -0.00118
Fe6 -0.00027 0.00040 0.00167
Se1 0.00005 0.00058 -0.00011
Se2 0.00015 0.00023 -0.00126
Se3 -0.00073 -0.00044 -0.00004
Se4 -0.00044 0.00165 0.00057
Se5 0.00004 -0.00187 0.00003
Se6 -0.00003 -0.00703 0.00532
Se7 0.00026 0.00079 0.00101
Se8 0.00013 -0.00039 0.00126
Se9 0.00008 0.00087 -0.00089
Se10 0.00019 -0.00090 0.00085
Se11 -0.00140 -0.00223 -0.00115
Se12 -0.00031 -0.00017 0.00105
Se13 -0.00167 -0.05086 0.05483
Se14 0.00031 0.00111 -0.00096
Se15 0.00000 0.00078 -0.00029
Se16 0.00002 0.00037 -0.00003
Se17 0.00186 0.00178 0.00203
Se18 -0.00012 -0.00039 0.00001
Se19 -0.00017 0.00071 0.00189
Se20 0.00027 0.00070 -0.00069
Se21 0.00031 0.00157 -0.00023
Se22 0.00075 0.00045 -0.00200
Se23 -0.00013 0.00110 -0.00142
Se24 0.00017 -0.00001 0.00127

Se13 moved by -0.00012 -0.01500 0.00009
F1 -0.00010 -0.01024 0.01913
F2 0.00003 -0.00102 0.00148
Si1 -0.00012 0.00079 0.00339
Si2 0.00057 0.00075 -0.00077
Si3 -0.00001 -0.00065 -0.00001
Si4 -0.00122 0.00218 0.00041
Si5 -0.00025 0.00021 0.00043
Si6 -0.00126 -0.03766 0.04186
Si7 -0.00017 -0.00020 -0.00065
Si8 0.00059 -0.00113 -0.00267
Fe1 -0.00051 -0.00160 -0.00013
Fe2 -0.00001 0.00024 0.00072
Fe3 -0.00044 -0.00113 -0.00124
Fe4 0.00018 0.00002 0.00130
Fe5 -0.00008 -0.00014 -0.00070
Fe6 -0.00029 0.00056 0.00125
Se1 0.00005 0.00048 -0.00143
Se2 0.00013 0.00039 -0.00055
Se3 -0.00067 -0.00038 -0.00008
Se4 -0.00028 0.00010 0.00057
Se5 0.00003 -0.00149 -0.00002
Se6 -0.00010 0.00499 -0.00978
Se7 0.00026 0.00074 0.00088
Se8 0.00005 -0.00032 0.00042
Se9 0.00003 -0.00253 -0.00128
Se10 0.00030 -0.00042 -0.00028
Se11 -0.00134 -0.00203 -0.00129
Se12 -0.00029 -0.00005 -0.00021
Se13 0.00162 0.04859 -0.04939
Se14 0.00031 0.00012 -0.00154
Se15 -0.00002 0.00039 0.00097
Se16 0.00002 0.00032 -0.00014
Se17 0.00170 0.00154 0.00186
Se18 -0.00008 -0.00077 -0.00035
Se19 -0.00017 0.00044 0.00219
Se20 0.00028 0.00062 -0.00066
Se21 0.00040 -0.00165 -0.00148
Se22 0.00083 -0.00011 -0.00089
Se23 -0.00014 0.00099 -0.00151
Se24 0.00018 -0.00095 0.00017

Se13 moved by 0.00004 0.00335 0.01462
F1 0.00022 -0.00193 -0.00519
F2 0.00002 -0.00070 0.00038
Si1 -0.00010 -0.00301 -0.00354
Si2 0.00059 0.00098 0.00085
Si3 -0.00001 -0.00018 -0.00021
Si4 -0.00140 0.00301 0.00059
Si5 -0.00024 -0.00091 -0.00357
Si6 0.00060 -0.03832 0.15395
Si7 -0.00017 -0.00058 0.00023
Si8 0.00064 -0.00184 -0.00335
Fe1 0.00028 0.00393 -0.00086
Fe2 -0.00002 0.00032 0.00034
Fe3 -0.00051 -0.00025 -0.00182
Fe4 0.00016 0.00040 0.00319
Fe5 -0.00016 -0.00073 -0.00154
Fe6 -0.00027 0.00052 0.00205
Se1 0.00005 0.00184 0.00264
Se2 0.00014 0.00019 -0.00170
Se3 -0.00077 -0.00054 0.00005
Se4 -0.00038 0.00107 0.00076
Se5 0.00005 -0.00215 0.00006
Se6 -0.00033 -0.00411 0.01611
Se7 0.00026 0.00078 0.00120
Se8 0.00018 -0.00042 0.00166
Se9 0.00006 -0.00106 0.00175
Se10 0.00015 -0.00144 0.00194
Se11 -0.00143 -0.00253 -0.00100
Se12 -0.00031 -0.00038 0.00191
Se13 -0.00053 0.03895 -0.16930
Se14 0.00032 0.00230 0.00011
Se15 -0.00006 0.00150 -0.00032
Se16 0.00002 0.00049 0.00014
Se17 0.00195 0.00205 0.00228
Se18 -0.00010 -0.00093 -0.00069
Se19 -0.00017 0.00062 0.00240
Se20 0.00028 0.00094 -0.00066
Se21 0.00030 0.00037 0.00129
Se22 0.00066 0.00084 -0.00274
Se23 -0.00011 0.00123 -0.00126
Se24 0.00014 -0.00034 0.00184

Se13 moved by -0.00004 -0.00335 -0.01462
F1 -0.00014 0.00447 0.00381
F2 0.00002 -0.00091 0.00175
Si1 -0.00013 0.00336 0.00342
Si2 0.00060 -0.00017 -0.00117
Si3 -0.00001 -0.00110 0.00010
Si4 -0.00115 0.00173 0.00031
Si5 -0.00026 0.00110 0.00388
Si6 -0.00005 0.03626 -0.14792
Si7 -0.00018 -0.00026 -0.00182
Si8 0.00057 -0.00077 -0.00224
Fe1 -0.00086 -0.00382 0.00263
Fe2 0.00000 0.00029 0.00100
Fe3 -0.00041 -0.00139 -0.00092
Fe4 0.00018 -0.00023 0.00013
Fe5 -0.00004 0.00009 -0.00034
Fe6 -0.00029 0.00045 0.00088
Se1 0.00005 -0.00085 -0.00433
Se2 0.00014 0.00043 -0.00011
Se3 -0.00064 -0.00029 -0.00018
Se4 -0.00034 0.00064 0.00038
Se5 0.00002 -0.00121 -0.00006
Se6 0.00020 0.00214 -0.02017
Se7 0.00026 0.00076 0.00069
Se8 0.00000 -0.00030 0.00002
Se9 0.00005 -0.00064 -0.00398
Se10 0.00035 0.00013 -0.00138
Se11 -0.00130 -0.00174 -0.00144
Se12 -0.00029 0.00017 -0.00109
Se13 0.00035 -0.03835 0.17240
Se14 0.00029 -0.00111 -0.00264
Se15 0.00002 -0.00031 0.00099
Se16 0.00002 0.00021 -0.00030
Se17 0.00161 0.00128 0.00161
Se18 -0.00010 -0.00025 0.00033
Se19 -0.00017 0.00051 0.00169
Se20 0.00026 0.00037 -0.00069
Se21 0.00040 -0.00040 -0.00301
Se22 0.00094 -0.00051 -0.00015
Se23 -0.00016 0.00087 -0.00168
Se24 0.00020 -0.00065 -0.00043

Se14 moved by 0.01500 0.00006 0.00003
F1 0.00003 0.00126 -0.00057
F2 -0.00008 -0.00079 0.00106
Si1 -0.00032 0.00037 -0.00027
Si2 0.00059 0.00035 -0.00018
Si3 0.00920 -0.00095 0.00082
Si4 -0.00131 0.00238 0.00051
Si5 0.00863 -0.00047 0.00016
Si6 0.00020 -0.00006 0.00206
Si7 0.00001 -0.00027 -0.00081
Si8 0.00059 -0.00136 -0.00276
Fe1 -0.00029 0.00007 0.00084
Fe2 0.00000 0.00032 0.00069
Fe3 -0.00046 -0.00081 -0.00136
Fe4 0.00017 0.00008 0.00163
Fe5 -0.00010 -0.00032 -0.00093
Fe6 -0.00028 0.00049 0.00148
Se1 -0.00014 0.00036 -0.00074
Se2 0.00014 0.00030 -0.00091
Se3 -0.00060 -0.00041 -0.00010
Se4 -0.00036 0.00087 0.00059
Se5 0.00005 -0.00171 -0.00003
Se6 -0.00005 -0.00103 -0.00217
Se7 0.00279 0.00075 0.00081
Se8 0.00009 -0.00036 0.00084
Se9 0.00032 -0.00106 -0.00095
Se10 0.00025 -0.00066 0.00029
Se11 -0.00135 -0.00212 -0.00124
Se12 -0.00764 0.00008 0.00035
Se13 0.00020 -0.00060 0.00246
Se14 -0.01486 0.00126 -0.00208
Se15 -0.00001 0.00059 0.00034
Se16 0.00002 0.00036 -0.00010
Se17 0.00178 0.00166 0.00192
Se18 -0.00010 -0.00057 -0.00015
Se19 -0.00029 0.00053 0.00205
Se20 0.00027 0.00065 -0.00067
Se21 0.00251 0.00006 -0.00087
Se22 0.00079 0.00018 -0.00145
Se23 -0.00024 0.00110 -0.00143
Se24 -0.00014 -0.00050 0.00086

Se14 moved by -0.01500 -0.00006 -0.00003
F1 0.00005 0.00125 -0.00061
F2 0.00013 -0.00082 0.00110
Si1 0.00009 0.00000 0.00007
Si2 0.00060 0.00044 -0.00019
Si3 -0.00921 -0.00077 -0.00013
Si4 -0.00125 0.00236 0.00041
Si5 -0.00911 -0.00027 0.00012
Si6 0.00028 -0.00002 0.00220
Si7 -0.00036 -0.00057 -0.00074
Si8 0.00062 -0.00126 -0.00282
Fe1 -0.00029 0.00005 0.00086
Fe2 -0.00002 0.00029 0.00066
Fe3 -0.00046 -0.00081 -0.00136
Fe4 0.00017 0.00008 0.00166
Fe5 -0.00010 -0.00032 -0.00095
Fe6 -0.00028 0.00048 0.00146
Se1 0.00025 0.00062 -0.00083
Se2 0.00014 0.00031 -0.00090
Se3 -0.00080 -0.00042 -0.00003
Se4 -0.00035 0.00084 0.00056
Se5 0.00001 -0.00166 0.00003
Se6 -0.00010 -0.00102 -0.00224
Se7 -0.00228 0.00078 0.00101
Se8 0.00009 -0.00036 0.00084
Se9 -0.00021 -0.00067 -0.00124
Se10 0.00025 -0.00066 0.00029
Se11 -0.00139 -0.00215 -0.00121
Se12 0.00703 -0.00042 0.00055
Se13 -0.00031 -0.00061 0.00242
Se14 0.01544 0.00139 -0.00126
Se15 -0.00001 0.00058 0.00034
Se16 0.00002 0.00034 -0.00007
Se17 0.00179 0.00166 0.00196
Se18 -0.00010 -0.00059 -0.00017
Se19 -0.00005 0.00059 0.00205
Se20 0.00028 0.00066 -0.00068
Se21 -0.00180 -0.00003 -0.00080
Se22 0.00080 0.00017 -0.00144
Se23 -0.00003 0.00102 -0.00150
Se24 0.00048 -0.00048 0.00057

Se14 moved by 0.00012 0.01500 -0.00009
F1 0.00004 0.00181 0.00030
F2 0.00001 -0.00111 0.00172
Si1 -0.00004 0.00187 0.00079
Si2 0.00060 0.00019 -0.00131
Si3 0.00007 0.04576 -0.04491
Si4 -0.00130 0.00228 0.00084
Si5 -0.00070 0.14736 0.01606
Si6 0.00024 -0.00106 -0.00117
Si7 -0.00013 -0.00181 -0.00246
Si8 0.00061 -0.00182 -0.00273
Fe1 -0.00026 0.00035 0.00035
Fe2 -0.00003 0.00051 0.00066
Fe3 -0.00046 -0.00073 -0.00144
Fe4 0.00017 0.00020 0.00124
Fe5 -0.00012 -0.00042 -0.00101
Fe6 -0.00027 0.00063 0.00181
Se1 0.00006 -0.00117 -0.00105
Se2 0.00013 0.00018 -0.00112
Se3 -0.00073 -0.00006 -0.00026
Se4 -0.00037 0.00098 0.00086
Se5 0.00004 -0.00189 -0.00032
Se6 -0.00009 -0.00117 -0.00065
Se7 0.00030 -0.00659 0.00712
Se8 0.00012 -0.00037 0.00103
Se9 -0.00010 0.00204 -0.00291
Se10 0.00024 -0.00076 0.00050
Se11 -0.00138 -0.00222 -0.00119
Se12 -0.00048 0.02340 -0.01721
Se13 -0.00006 -0.00011 0.00402
Se14 0.00093 -0.22252 0.03419
Se15 0.00003 0.00078 0.00033
Se16 0.00003 0.00039 -0.00009
Se17 0.00182 0.00177 0.00191
Se18 -0.00010 -0.00036 0.00049
Se19 -0.00019 0.00214 0.00292
Se20 0.00028 0.00066 -0.00062
Se21 0.00034 0.00808 0.00438
Se22 0.00073 0.00036 -0.00169
Se23 -0.00012 0.00133 -0.00144
Se24 0.00016 0.00111 0.00206

Se14 moved by -0.00012 -0.01500 0.00009
F1 0.00004 0.00066 -0.00155
F2 0.00004 -0.00046 0.00031
Si1 -0.00020 -0.00177 -0.00108
Si2 0.00059 0.00062 0.00116
Si3 -0.00011 -0.04676 0.04327
Si4 -0.00126 0.00245 -0.00007
Si5 0.00014 -0.13642 -0.01393
Si6 0.00024 0.00104 0.00565
Si7 -0.00022 0.00086 0.00095
Si8 0.00060 -0.00072 -0.00289
Fe1 -0.00033 -0.00025 0.00139
Fe2 0.00001 0.00010 0.00066
Fe3 -0.00045 -0.00089 -0.00127
Fe4 0.00016 -0.00004 0.00210
Fe5 -0.00009 -0.00023 -0.00089
Fe6 -0.00029 0.00033 0.00108
Se1 0.00005 0.00232 -0.00055
Se2 0.00015 0.00045 -0.00067
Se3 -0.00067 -0.00076 0.00019
Se4 -0.00035 0.00070 0.00025
Se5 0.00002 -0.00141 0.00041
Se6 -0.00005 -0.00087 -0.00387
Se7 0.00021 0.00804 -0.00491
Se8 0.00006 -0.00033 0.00064
Se9 0.00021 -0.00380 0.00081
Se10 0.00025 -0.00056 0.00007
Se11 -0.00135 -0.00207 -0.00122
Se12 -0.00013 -0.02326 0.01775
Se13 -0.00005 -0.00112 0.00077
Se14 -0.00023 0.21272 -0.03721
Se15 -0.00006 0.00037 0.00036
Se16 0.00001 0.00027 -0.00005
Se17 0.00174 0.00157 0.00201
Se18 -0.00010 -0.00083 -0.00089
Se19 -0.00015 -0.00102 0.00116
Se20 0.00027 0.00066 -0.00074
Se21 0.00036 -0.00816 -0.00597
Se22 0.00087 -0.00002 -0.00118
Se23 -0.00015 0.00070 -0.00144
Se24 0.00019 -0.00209 -0.00063

Se14 moved by 0.00004 0.00335 0.01462
F1 0.00004 0.00176 0.00026
F2 0.00009 -0.00121 0.00164
Si1 -0.00012 -0.00041 -0.00016
Si2 0.00060 0.00059 -0.00085
Si3 0.00025 -0.02980 0.10981
Si4 -0.00132 0.00250 -0.00149
Si5 -0.00049 0.04463 0.03154
Si6 0.00024 -0.00093 -0.00136
Si7 -0.00021 0.00071 0.00097
Si8 0.00064 -0.00108 -0.00318
Fe1 -0.00025 0.00034 0.00033
Fe2 -0.00010 0.00057 0.00007
Fe3 -0.00046 -0.00073 -0.00146
Fe4 0.00017 0.00023 0.00137
Fe5 -0.00012 -0.00060 -0.00140
Fe6 -0.00028 0.00056 0.00164
Se1 0.00007 0.00002 -0.00117
Se2 0.00014 0.00018 -0.00103
Se3 -0.00074 0.00000 0.00052
Se4 -0.00036 0.00081 0.00058
Se5 0.00008 -0.00109 0.00107
Se6 -0.00008 -0.00118 -0.00059
Se7 0.00019 -0.00544 0.01577
Se8 0.00012 -0.00028 0.00106
Se9 0.00008 -0.00156 -0.00140
Se10 0.00025 -0.00079 0.00057
Se11 -0.00140 -0.00278 -0.00073
Se12 -0.00024 -0.01162 -0.00318
Se13 -0.00007 -0.00021 0.00410
Se14 0.00019 -0.01623 -0.15709
Se15 0.00002 0.00081 0.00038
Se16 -0.00001 0.00004 0.00036
Se17 0.00185 0.00205 0.00245
Se18 -0.00010 -0.00049 0.00027
Se19 -0.00016 0.00047 0.00165
Se20 0.00027 0.00073 -0.00064
Se21 0.00025 0.01732 -0.00034
Se22 0.00074 0.00042 -0.00164
Se23 -0.00004 0.00042 -0.00032
Se24 0.00030 0.00124 0.00160

Se14 moved by -0.00004 -0.00335 -0.01462
F1 0.00004 0.00073 -0.00146
F2 -0.00003 -0.00038 0.00050
Si1 -0.00011 0.00072 -0.00009
Si2 0.00059 0.00019 0.00057
Si3 -0.00029 0.03169 -0.11635
Si4 -0.00124 0.00224 0.00238
Si5 -0.00001 -0.04332 -0.03157
Si6 0.00024 0.00087 0.00567
Si7 -0.00015 -0.00156 -0.00252
Si8 0.00057 -0.00153 -0.00240
Fe1 -0.00034 -0.00023 0.00138
Fe2 0.00008 0.00004 0.00128
Fe3 -0.00045 -0.00089 -0.00126
Fe4 0.00017 -0.00007 0.00194
Fe5 -0.00008 -0.00005 -0.00048
Fe6 -0.00028 0.00041 0.00129
Se1 0.00004 0.00098 -0.00040
Se2 0.00014 0.00044 -0.00078
Se3 -0.00067 -0.00084 -0.00063
Se4 -0.00035 0.00090 0.00056
Se5 -0.00002 -0.00227 -0.00106
Se6 -0.00006 -0.00087 -0.00384
Se7 0.00033 0.00702 -0.01429
Se8 0.00006 -0.00044 0.00062
Se9 0.00003 -0.00012 -0.00079
Se10 0.00025 -0.00053 0.00000
Se11 -0.00134 -0.00148 -0.00171
Se12 -0.00036 0.01129 0.00413
Se13 -0.00005 -0.00102 0.00076
Se14 0.00045 0.01312 0.16158
Se15 -0.00005 0.00035 0.00030
Se16 0.00005 0.00065 -0.00052
Se17 0.00171 0.00128 0.00144
Se18 -0.00010 -0.00068 -0.00062
Se19 -0.00017 0.00064 0.00244
Se20 0.00028 0.00059 -0.00071
Se21 0.00045 -0.01714 -0.00131
Se22 0.00084 -0.00008 -0.00125
Se23 -0.00023 0.00169 -0.00261
Se24 0.00004 -0.00232 -0.00020

Se15 moved by 0.01500 0.00006 0.00003
F1 -0.00017 0.00126 -0.00037
F2 0.00001 -0.00086 0.00124
Si1 -0.00012 0.00008 -0.00025
Si2 0.00060 0.00067 -0.00008
Si3 -0.00001 -0.00062 -0.00005
Si4 -0.00165 0.00206 0.00019
Si5 -0.00025 0.00005 0.00002
Si6 0.00008 -0.00024 0.00172
Si7 -0.00018 -0.00041 -0.00075
Si8 0.00078 -0.00098 -0.00255
Fe1 0.05241 0.01329 -0.00375
Fe2 0.00025 0.00058 0.00089
Fe3 0.00738 0.00078 -0.00056
Fe4 0.00013 -0.00033 0.00111
Fe5 -0.00027 -0.00068 -0.00128
Fe6 -0.00048 -0.00208 0.00247
Se1 0.00005 0.00054 -0.00077
Se2 -0.00010 0.00064 -0.00095
Se3 -0.00095 -0.00031 0.00000
Se4 -0.00042 0.00108 0.00053
Se5 0.00017 -0.00180 0.00018
Se6 -0.00218 -0.00279 -0.00130
Se7 0.00025 0.00077 0.00095
Se8 0.00147 0.00050 0.00105
Se9 0.00005 -0.00084 -0.00105
Se10 0.00339 -0.00066 0.00093
Se11 -0.00155 -0.00203 -0.00105
Se12 -0.00030 -0.00012 0.00046
Se13 -0.00028 -0.00060 0.00237
Se14 0.00031 0.00064 -0.00124
Se15 -0.06201 -0.01303 0.00225
Se16 -0.00001 0.00022 -0.00018
Se17 0.00218 0.00174 0.00184
Se18 -0.00023 -0.00063 -0.00034
Se19 -0.00016 0.00057 0.00206
Se20 0.00087 0.00014 -0.00056
Se21 0.00035 -0.00001 -0.00082
Se22 0.00055 0.00316 -0.00162
Se23 -0.00014 0.00077 -0.00155
Se24 0.00017 -0.00050 0.00077

Se15 moved by -0.01500 -0.00006 -0.00003
F1 0.00025 0.00118 -0.00086
F2 0.00004 -0.00072 0.00087
Si1 -0.00012 0.00023 0.00009
Si2 0.00059 0.00005 -0.00027
Si3 -0.00001 -0.00066 -0.00007
Si4 -0.00092 0.00275 0.00075
Si5 -0.00025 0.00017 0.00032
Si6 0.00040 0.00031 0.00279
Si7 -0.00017 -0.00045 -0.00080
Si8 0.00043 -0.00171 -0.00307
Fe1 -0.05285 -0.01019 0.00417
Fe2 -0.00026 0.00006 0.00044
Fe3 -0.00833 -0.00258 -0.00242
Fe4 0.00022 0.00055 0.00226
Fe5 0.00006 -0.00004 -0.00069
Fe6 -0.00013 0.00305 0.00055
Se1 0.00005 0.00046 -0.00080
Se2 0.00039 -0.00007 -0.00098
Se3 -0.00046 -0.00053 -0.00013
Se4 -0.00028 0.00062 0.00062
Se5 -0.00013 -0.00162 -0.00019
Se6 0.00213 0.00071 -0.00328
Se7 0.00026 0.00077 0.00094
Se8 -0.00135 -0.00124 0.00082
Se9 0.00006 -0.00089 -0.00115
Se10 -0.00292 -0.00064 -0.00035
Se11 -0.00119 -0.00226 -0.00137
Se12 -0.00030 -0.00009 0.00035
Se13 0.00017 -0.00063 0.00244
Se14 0.00031 0.00056 -0.00129
Se15 0.06154 0.01141 -0.00005
Se16 0.00005 0.00050 0.00003
Se17 0.00139 0.00161 0.00208
Se18 0.00001 -0.00049 0.00008
Se19 -0.00017 0.00057 0.00203
Se20 -0.00033 0.00117 -0.00079
Se21 0.00035 -0.00002 -0.00090
Se22 0.00143 -0.00277 -0.00145
Se23 -0.00013 0.00137 -0.00139
Se24 0.00017 -0.00048 0.00064

Se15 moved by 0.00012 0.01500 -0.00009
F1 0.00007 0.00138 0.00047
F2 0.00003 -0.00101 0.00116
Si1 -0.00011 -0.00003 -0.00080
Si2 0.00061 0.00189 0.00034
Si3 -0.00001 -0.00059 -0.00014
Si4 -0.00122 0.00381 0.00157
Si5 -0.00025 -0.00017 -0.00054
Si6 0.00027 -0.00089 -0.00086
Si7 -0.00017 -0.00038 -0.00093
Si8 0.00054 -0.00265 -0.00399
Fe1 0.00991 0.05315 -0.01645
Fe2 0.00003 -0.00012 0.00034
Fe3 0.00002 0.03076 0.02581
Fe4 0.00023 0.00125 0.00451
Fe5 -0.00012 -0.00021 -0.00076
Fe6 -0.00057 0.00425 -0.00049
Se1 0.00006 0.00063 -0.00066
Se2 0.00039 -0.00010 -0.00072
Se3 -0.00064 -0.00088 -0.00013
Se4 -0.00030 0.00107 0.00045
Se5 0.00000 -0.00175 -0.00104
Se6 0.00052 0.00790 -0.00606
Se7 0.00025 0.00077 0.00102
Se8 -0.00108 -0.00282 0.00261
Se9 0.00005 -0.00079 -0.00082
Se10 0.00039 0.01013 0.00740
Se11 -0.00135 -0.00281 -0.00141
Se12 -0.00030 -0.00014 0.00068
Se13 0.00000 -0.00040 0.00333
Se14 0.00031 0.00082 -0.00106
Se15 -0.01254 -0.10567 -0.01123
Se16 0.00003 0.00087 0.00027
Se17 0.00179 0.00170 0.00258
Se18 -0.00002 -0.00053 0.00019
Se19 -0.00017 0.00057 0.00214
Se20 0.00033 0.00105 -0.00102
Se21 0.00035 -0.00001 -0.00065
Se22 0.00252 -0.00152 -0.00477
Se23 -0.00006 0.00202 -0.00133
Se24 0.00017 -0.00053 0.00098

Se15 moved by -0.00012 -0.01500 0.00009
F1 0.00000 0.00110 -0.00163
F2 0.00002 -0.00059 0.00094
Si1 -0.00012 0.00033 0.00057
Si2 0.00058 -0.00114 -0.00068
Si3 -0.00001 -0.00068 0.00001
Si4 -0.00134 0.00098 -0.00066
Si5 -0.00025 0.00037 0.00083
Si6 0.00020 0.00087 0.00510
Si7 -0.00018 -0.00048 -0.00062
Si8 0.00067 -0.00001 -0.00164
Fe1 -0.01007 -0.05089 0.01700
Fe2 -0.00005 0.00076 0.00102
Fe3 -0.00093 -0.03163 -0.02703
Fe4 0.00011 -0.00110 -0.00119
Fe5 -0.00008 -0.00046 -0.00117
Fe6 0.00002 -0.00339 0.00352
Se1 0.00005 0.00038 -0.00091
Se2 -0.00012 0.00070 -0.00117
Se3 -0.00077 0.00004 0.00001
Se4 -0.00041 0.00063 0.00068
Se5 0.00006 -0.00165 0.00104
Se6 -0.00066 -0.00988 0.00149
Se7 0.00026 0.00077 0.00087
Se8 0.00129 0.00212 -0.00087
Se9 0.00006 -0.00092 -0.00135
Se10 0.00012 -0.01134 -0.00676
Se11 -0.00139 -0.00148 -0.00100
Se12 -0.00030 -0.00008 0.00016
Se13 -0.00012 -0.00082 0.00156
Se14 0.00031 0.00040 -0.00144
Se15 0.01209 0.10392 0.01178
Se16 0.00001 -0.00017 -0.00042
Se17 0.00177 0.00165 0.00134
Se18 -0.00019 -0.00066 -0.00055
Se19 -0.00017 0.00057 0.00196
Se20 0.00019 0.00019 -0.00041
Se21 0.00035 -0.00002 -0.00105
Se22 -0.00096 0.00198 0.00183
Se23 -0.00022 0.00010 -0.00160
Se24 0.00018 -0.00045 0.00045

Se15 moved by 0.00004 0.00335 0.01462
F1 0.00014 -0.00058 0.00238
F2 0.00001 -0.00092 0.00154
Si1 -0.00012 0.00006 -0.00030
Si2 0.00072 0.00143 -0.00001
Si3 -0.00001 -0.00070 -0.00025
Si4 -0.00083 0.00426 0.00176
Si5 -0.00025 0.00003 -0.00002
Si6 0.00007 0.00355 0.00176
Si7 -0.00017 -0.00053 -0.00099
Si8 0.00036 -0.00246 -0.00402
Fe1 -0.00243 -0.00491 0.01676
Fe2 -0.00005 -0.00175 -0.00096
Fe3 -0.00030 0.03504 0.04642
Fe4 0.00032 -0.00111 0.00063
Fe5 0.00007 0.00075 0.00070
Fe6 -0.00048 0.00029 0.00013
Se1 0.00005 0.00056 -0.00065
Se2 0.00002 0.00099 0.00053
Se3 -0.00037 -0.00096 -0.00022
Se4 -0.00025 0.00124 0.00086
Se5 0.00001 -0.00137 -0.00094
Se6 0.00095 -0.00724 -0.00463
Se7 0.00026 0.00079 0.00102
Se8 -0.00022 -0.00027 -0.00199
Se9 0.00005 -0.00083 -0.00104
Se10 0.00099 0.00627 0.00409
Se11 -0.00104 -0.00295 -0.00177
Se12 -0.00030 -0.00007 0.00051
Se13 -0.00013 -0.00118 0.00211
Se14 0.00031 0.00064 -0.00117
Se15 -0.00151 -0.03566 -0.07823
Se16 0.00005 0.00082 0.00017
Se17 0.00106 0.00178 0.00201
Se18 -0.00008 0.00056 0.00045
Se19 -0.00018 0.00059 0.00207
Se20 0.00019 0.00611 0.00786
Se21 0.00035 0.00003 -0.00084
Se22 0.00263 -0.00405 0.00430
Se23 -0.00006 0.00215 -0.00087
Se24 0.00017 -0.00042 0.00084

Se15 moved by -0.00004 -0.00335 -0.01462
F1 -0.00007 0.00307 -0.00371
F2 0.00003 -0.00068 0.00057
Si1 -0.00012 0.00025 0.00010
Si2 0.00047 -0.00070 -0.00033
Si3 -0.00001 -0.00058 0.00011
Si4 -0.00170 0.00064 -0.00078
Si5 -0.00025 0.00018 0.00033
Si6 0.00041 -0.00360 0.00257
Si7 -0.00018 -0.00033 -0.00057
Si8 0.00084 -0.00030 -0.00168
Fe1 0.00181 0.00475 -0.01466
Fe2 0.00003 0.00233 0.00229
Fe3 -0.00068 -0.03419 -0.04641
Fe4 0.00002 0.00129 0.00273
Fe5 -0.00026 -0.00141 -0.00261
Fe6 -0.00009 0.00073 0.00282
Se1 0.00006 0.00045 -0.00092
Se2 0.00026 -0.00040 -0.00240
Se3 -0.00102 0.00009 0.00008
Se4 -0.00047 0.00045 0.00027
Se5 0.00004 -0.00204 0.00089
Se6 -0.00109 0.00522 0.00018
Se7 0.00025 0.00075 0.00088
Se8 0.00039 -0.00049 0.00373
Se9 0.00005 -0.00089 -0.00115
Se10 -0.00051 -0.00752 -0.00354
Se11 -0.00167 -0.00139 -0.00066
Se12 -0.00030 -0.00014 0.00031
Se13 0.00002 -0.00004 0.00274
Se14 0.00031 0.00058 -0.00134
Se15 0.00153 0.03460 0.07590
Se16 0.00000 -0.00009 -0.00030
Se17 0.00246 0.00159 0.00195
Se18 -0.00013 -0.00178 -0.00080
Se19 -0.00016 0.00054 0.00203
Se20 0.00035 -0.00470 -0.00899
Se21 0.00035 -0.00006 -0.00087
Se22 -0.00095 0.00433 -0.00728
Se23 -0.00021 0.00003 -0.00206
Se24 0.00017 -0.00055 0.00058

Se16 moved by 0.01500 0.00006 0.00003
F1 0.00004 0.00125 -0.00060
F2 0.00002 -0.00080 0.00106
Si1 -0.00020 0.00017 -0.00011
Si2 0.00060 0.00040 -0.00014
Si3 -0.00007 -0.00063 0.00001
Si4 0.00028 0.00212 0.00027
Si5 -0.00024 0.00009 0.00015
Si6 0.00024 -0.00003 0.00216
Si7 -0.00047 -0.00034 -0.00076
Si8 0.11650 -0.00003 -0.00654
Fe1 -0.00028 0.00005 0.00084
Fe2 -0.00194 0.00046 0.00068
Fe3 -0.00042 -0.00080 -0.00133
Fe4 0.00025 0.00007 0.00162
Fe5 0.00152 -0.00040 -0.00114
Fe6 -0.00034 0.00050 0.00139
Se1 0.00018 0.00049 -0.00081
Se2 0.00007 0.00032 -0.00084
Se3 0.00007 -0.00041 -0.00002
Se4 -0.00037 0.00085 0.00057
Se5 -0.00074 -0.00174 -0.00005
Se6 -0.00008 -0.00101 -0.00222
Se7 0.00043 0.00072 0.00090
Se8 0.00016 -0.00034 0.00083
Se9 0.00003 -0.00087 -0.00108
Se10 0.00036 -0.00070 0.00029
Se11 -0.00086 -0.00201 -0.00106
Se12 -0.00028 -0.00014 0.00040
Se13 -0.00006 -0.00061 0.00244
Se14 0.00031 0.00062 -0.00128
Se15 -0.00004 0.00059 0.00036
Se16 -0.13507 -0.00137 0.00360
Se17 0.00795 0.00195 0.00208
Se18 -0.00010 -0.00059 -0.00018
Se19 0.00158 0.00075 0.00188
Se20 -0.00011 0.00083 -0.00072
Se21 0.00036 -0.00002 -0.00086
Se22 0.00078 0.00010 -0.00142
Se23 0.00964 0.00102 -0.00108
Se24 0.00030 -0.00052 0.00073

Se16 moved by -0.01500 -0.00006 -0.00003
F1 0.00004 0.00125 -0.00060
F2 0.00002 -0.00080 0.00106
Si1 -0.00003 0.00013 -0.00011
Si2 0.00059 0.00038 -0.00017
Si3 0.00004 -0.00066 -0.00015
Si4 -0.00284 0.00257 0.00060
Si5 -0.00026 0.00012 0.00015
Si6 0.00024 -0.00003 0.00215
Si7 0.00012 -0.00054 -0.00081
Si8 -0.11529 0.00114 -0.00478
Fe1 -0.00031 0.00007 0.00087
Fe2 0.00192 0.00013 0.00063
Fe3 -0.00050 -0.00083 -0.00138
Fe4 0.00009 0.00009 0.00169
Fe5 -0.00173 -0.00025 -0.00079
Fe6 -0.00022 0.00049 0.00156
Se1 -0.00007 0.00052 -0.00075
Se2 0.00021 0.00029 -0.00098
Se3 -0.00148 -0.00042 -0.00010
Se4 -0.00035 0.00085 0.00057
Se5 0.00081 -0.00158 0.00001
Se6 -0.00006 -0.00104 -0.00220
Se7 0.00008 0.00082 0.00101
Se8 0.00002 -0.00038 0.00085
Se9 0.00008 -0.00085 -0.00110
Se10 0.00014 -0.00062 0.00029
Se11 -0.00188 -0.00224 -0.00133
Se12 -0.00032 -0.00007 0.00044
Se13 -0.00005 -0.00061 0.00243
Se14 0.00031 0.00060 -0.00122
Se15 0.00002 0.00057 0.00032
Se16 0.13513 -0.00159 0.00207
Se17 -0.00440 0.00152 0.00177
Se18 -0.00010 -0.00058 -0.00015
Se19 -0.00191 0.00034 0.00228
Se20 0.00067 0.00048 -0.00063
Se21 0.00034 -0.00002 -0.00085
Se22 0.00081 0.00024 -0.00148
Se23 -0.00994 0.00096 -0.00189
Se24 0.00004 -0.00045 0.00070

Se16 moved by 0.00012 0.01500 -0.00009
F1 0.00004 0.00131 -0.00050
F2 0.00002 -0.00084 0.00105
Si1 -0.00012 -0.00055 -0.00016
Si2 0.00060 0.00077 0.00015
Si3 0.00000 -0.00009 0.00108
Si4 -0.00122 0.00012 0.00221
Si5 -0.00025 -0.00003 -0.00008
Si6 0.00024 -0.00021 0.00181
Si7 -0.00020 -0.00125 -0.00089
Si8 0.00179 0.05279 -0.06814
Fe1 -0.00024 -0.00002 0.00066
Fe2 0.00027 -0.00092 0.00488
Fe3 -0.00048 -0.00108 -0.00154
Fe4 0.00017 -0.00003 0.00146
Fe5 -0.00005 -0.00469 -0.00704
Fe6 -0.00029 0.00004 0.00026
Se1 0.00006 0.00104 -0.00071
Se2 0.00013 0.00038 -0.00018
Se3 -0.00067 0.00138 -0.00065
Se4 -0.00036 0.00081 0.00056
Se5 -0.00010 -0.00015 -0.00109
Se6 -0.00005 -0.00085 -0.00206
Se7 0.00019 0.00070 0.00037
Se8 -0.00001 -0.00070 0.00148
Se9 0.00005 -0.00070 -0.00127
Se10 0.00029 -0.00092 0.00039
Se11 -0.00134 0.00786 0.00106
Se12 -0.00031 -0.00044 0.00029
Se13 -0.00006 -0.00058 0.00256
Se14 0.00032 0.00066 -0.00159
Se15 -0.00015 0.00109 0.00068
Se16 -0.00082 -0.07872 0.06990
Se17 0.00187 -0.00160 0.01186
Se18 -0.00010 -0.00080 -0.00054
Se19 0.00003 0.00240 0.00127
Se20 0.00013 0.00243 -0.00125
Se21 0.00035 -0.00003 -0.00086
Se22 0.00089 0.00019 -0.00089
Se23 -0.00079 0.02148 -0.01562
Se24 0.00017 -0.00023 0.00106

Se16 moved by -0.00012 -0.01500 0.00009
F1 0.00004 0.00119 -0.00071
F2 0.00002 -0.00076 0.00107
Si1 -0.00012 0.00085 -0.00005
Si2 0.00059 0.00000 -0.00047
Si3 -0.00003 -0.00117 -0.00119
Si4 -0.00134 0.00481 -0.00121
Si5 -0.00025 0.00024 0.00039
Si6 0.00024 0.00016 0.00251
Si7 -0.00016 0.00038 -0.00071
Si8 -0.00051 -0.05665 0.06152
Fe1 -0.00035 0.00015 0.00107
Fe2 -0.00030 0.00159 -0.00358
Fe3 -0.00045 -0.00051 -0.00116
Fe4 0.00017 0.00021 0.00187
Fe5 -0.00016 0.00402 0.00518
Fe6 -0.00027 0.00094 0.00271
Se1 0.00004 -0.00002 -0.00085
Se2 0.00015 0.00023 -0.00166
Se3 -0.00073 -0.00228 0.00053
Se4 -0.00036 0.00090 0.00058
Se5 0.00016 -0.00332 0.00105
Se6 -0.00009 -0.00121 -0.00238
Se7 0.00032 0.00085 0.00153
Se8 0.00020 -0.00002 0.00022
Se9 0.00005 -0.00102 -0.00091
Se10 0.00021 -0.00037 0.00014
Se11 -0.00139 -0.01247 -0.00358
Se12 -0.00029 0.00022 0.00054
Se13 -0.00005 -0.00063 0.00229
Se14 0.00030 0.00055 -0.00093
Se15 0.00013 0.00005 -0.00002
Se16 0.00081 0.08041 -0.06913
Se17 0.00170 0.00504 -0.00770
Se18 -0.00010 -0.00035 0.00022
Se19 -0.00037 -0.00132 0.00290
Se20 0.00041 -0.00113 -0.00006
Se21 0.00035 -0.00001 -0.00085
Se22 0.00069 0.00016 -0.00203
Se23 0.00052 -0.01895 0.01252
Se24 0.00018 -0.00075 0.00036

Se16 moved by 0.00004 0.00335 0.01462
F1 0.00004 0.00128 -0.00041
F2 0.00002 -0.00084 0.00124
Si1 -0.00011 0.00029 -0.00003
Si2 0.00060 0.00057 -0.00020
Si3 0.00002 -0.00106 -0.00135
Si4 -0.00122 0.00218 -0.00004
Si5 -0.00025 0.00017 0.00004
Si6 0.00024 -0.00024 0.00156
Si7 -0.00013 -0.00125 -0.00122
Si8 0.00044 -0.05570 0.10152
Fe1 -0.00024 0.00006 0.00066
Fe2 -0.00003 0.00030 0.00127
Fe3 -0.00049 -0.00091 -0.00125
Fe4 0.00016 -0.00008 0.00129
Fe5 -0.00005 -0.00426 0.00018
Fe6 -0.00029 -0.00043 -0.00010
Se1 0.00003 0.00038 -0.00041
Se2 0.00013 0.00040 -0.00021
Se3 -0.00061 -0.00017 -0.00008
Se4 -0.00036 0.00090 0.00066
Se5 -0.00005 -0.00196 -0.00078
Se6 -0.00006 -0.00092 -0.00192
Se7 0.00016 0.00015 0.00123
Se8 -0.00002 -0.00034 0.00161
Se9 0.00005 -0.00087 -0.00083
Se10 0.00028 -0.00085 0.00023
Se11 -0.00128 0.00316 0.00101
Se12 -0.00031 0.00042 0.00088
Se13 -0.00006 -0.00055 0.00267
Se14 0.00029 0.00060 -0.00088
Se15 -0.00015 0.00102 0.00057
Se16 0.00043 0.04882 -0.12466
Se17 0.00156 0.00222 0.02465
Se18 -0.00010 -0.00069 -0.00036
Se19 -0.00033 0.00042 0.00277
Se20 0.00010 0.00238 -0.00163
Se21 0.00035 -0.00001 -0.00077
Se22 0.00085 0.00055 -0.00077
Se23 0.00022 0.00492 -0.00688
Se24 0.00018 -0.00004 0.00072

Se16 moved by -0.00004 -0.00335 -0.01462
F1 0.00004 0.00122 -0.00079
F2 0.00002 -0.00075 0.00088
Si1 -0.00012 0.00000 -0.00016
Si2 0.00060 0.00019 -0.00012
Si3 -0.00004 -0.00022 0.00118
Si4 -0.00135 0.00272 0.00103
Si5 -0.00025 0.00004 0.00026
Si6 0.00024 0.00019 0.00276
Si7 -0.00022 0.00031 -0.00040
Si8 0.00074 0.05482 -0.10740
Fe1 -0.00034 0.00007 0.00107
Fe2 0.00001 0.00033 0.00000
Fe3 -0.00043 -0.00068 -0.00145
Fe4 0.00018 0.00026 0.00203
Fe5 -0.00016 0.00353 -0.00221
Fe6 -0.00027 0.00142 0.00308
Se1 0.00007 0.00064 -0.00113
Se2 0.00015 0.00022 -0.00164
Se3 -0.00080 -0.00071 -0.00006
Se4 -0.00036 0.00081 0.00048
Se5 0.00012 -0.00146 0.00078
Se6 -0.00008 -0.00114 -0.00251
Se7 0.00035 0.00138 0.00069
Se8 0.00021 -0.00038 0.00007
Se9 0.00005 -0.00085 -0.00134
Se10 0.00022 -0.00044 0.00030
Se11 -0.00146 -0.00753 -0.00344
Se12 -0.00029 -0.00062 -0.00004
Se13 -0.00005 -0.00067 0.00219
Se14 0.00032 0.00061 -0.00162
Se15 0.00012 0.00012 0.00009
Se16 -0.00036 -0.04964 0.12505
Se17 0.00203 0.00115 -0.02111
Se18 -0.00010 -0.00047 0.00004
Se19 0.00000 0.00074 0.00138
Se20 0.00045 -0.00108 0.00032
Se21 0.00035 -0.00002 -0.00094
Se22 0.00073 -0.00021 -0.00215
Se23 -0.00048 -0.00295 0.00411
Se24 0.00017 -0.00092 0.00072

Se17 moved by 0.01500 0.00006 0.00003
F1 0.00005 0.00135 -0.00052
F2 0.00002 -0.00082 0.00104
Si1 -0.00013 0.00013 -0.00021
Si2 0.00070 0.00036 -0.00021
Si3 0.00000 -0.00066 -0.00010
Si4 -0.00923 0.00211 0.00085
Si5 -0.00025 0.00006 0.00006
Si6 0.00024 -0.00037 0.00164
Si7 -0.00028 -0.00042 -0.00082
Si8 0.01605 -0.00242 -0.00441
Fe1 -0.00031 0.00039 0.00116
Fe2 -0.00080 -0.00035 0.00030
Fe3 -0.00182 -0.00047 0.00007
Fe4 -0.00062 0.00005 0.00197
Fe5 0.03109 -0.00086 -0.00041
Fe6 -0.00223 0.00025 0.00244
Se1 0.00010 0.00051 -0.00075
Se2 0.00175 0.00019 -0.00181
Se3 -0.00619 -0.00058 -0.00016
Se4 -0.00020 0.00090 0.00047
Se5 0.00273 -0.00201 0.00007
Se6 0.00002 -0.00129 -0.00167
Se7 0.00016 0.00077 0.00096
Se8 0.00130 0.00021 0.00096
Se9 0.00006 -0.00085 -0.00105
Se10 0.00330 -0.00094 -0.00064
Se11 -0.00785 -0.00342 -0.00043
Se12 -0.00030 -0.00010 0.00046
Se13 0.00001 -0.00055 0.00256
Se14 0.00030 0.00064 -0.00121
Se15 0.00045 0.00055 -0.00025
Se16 0.00605 0.00046 -0.00024
Se17 -0.03409 0.00375 0.00158
Se18 -0.00029 -0.00067 -0.00009
Se19 0.00021 0.00060 0.00205
Se20 -0.00136 0.00066 -0.00012
Se21 0.00035 -0.00002 -0.00082
Se22 0.00381 0.00087 -0.00220
Se23 -0.00301 0.00245 -0.00129
Se24 0.00022 -0.00048 0.00076

Se17 moved by -0.01500 -0.00006 -0.00003
F1 0.00003 0.00111 -0.00071
F2 0.00003 -0.00076 0.00107
Si1 -0.00010 0.00017 0.00002
Si2 0.00054 0.00034 -0.00015
Si3 -0.00002 -0.00060 0.00000
Si4 0.00352 0.00260 -0.00038
Si5 -0.00025 0.00015 0.00026
Si6 0.00022 0.00040 0.00275
Si7 -0.00009 -0.00044 -0.00073
Si8 -0.01337 -0.00100 -0.00165
Fe1 -0.00029 -0.00031 0.00068
Fe2 0.00053 0.00087 0.00092
Fe3 0.00050 -0.00113 -0.00284
Fe4 0.00068 -0.00016 0.00109
Fe5 -0.03211 -0.00269 0.00003
Fe6 0.00109 0.00090 0.00043
Se1 0.00002 0.00050 -0.00082
Se2 -0.00081 0.00044 -0.00014
Se3 0.00284 -0.00018 0.00007
Se4 -0.00045 0.00081 0.00069
Se5 -0.00152 -0.00112 0.00001
Se6 -0.00010 -0.00066 -0.00297
Se7 0.00030 0.00075 0.00093
Se8 -0.00135 -0.00073 0.00032
Se9 0.00005 -0.00087 -0.00114
Se10 -0.00229 -0.00040 0.00108
Se11 0.00264 -0.00022 -0.00163
Se12 -0.00030 -0.00012 0.00037
Se13 -0.00011 -0.00069 0.00228
Se14 0.00031 0.00057 -0.00132
Se15 -0.00033 0.00054 0.00104
Se16 -0.00624 0.00032 0.00019
Se17 0.04300 0.00242 0.00186
Se18 0.00001 -0.00043 -0.00019
Se19 -0.00049 0.00054 0.00204
Se20 0.00150 0.00068 -0.00110
Se21 0.00035 -0.00001 -0.00089
Se22 -0.00078 -0.00055 -0.00022
Se23 0.00269 -0.00051 -0.00189
Se24 0.00013 -0.00050 0.00065

Se17 moved by 0.00012 0.01500 -0.00009
F1 0.00004 0.00144 -0.00037
F2 0.00002 -0.00089 0.00123
Si1 -0.00012 0.00010 -0.00040
Si2 0.00060 0.00083 0.00003
Si3 -0.00002 -0.00099 -0.00044
Si4 -0.00182 0.00412 0.00076
Si5 -0.00025 -0.00005 -0.00008
Si6 0.00022 -0.00060 0.00122
Si7 -0.00017 -0.00072 -0.00147
Si8 0.00109 0.02127 0.03115
Fe1 -0.00033 -0.00016 0.00050
Fe2 0.00030 -0.00063 0.00440
Fe3 -0.00034 0.00019 -0.00454
Fe4 0.00013 -0.00016 0.00107
Fe5 -0.00007 0.03176 -0.01441
Fe6 -0.00023 0.00068 0.00065
Se1 0.00005 0.00056 -0.00055
Se2 0.00024 0.00036 0.00017
Se3 -0.00105 0.00099 -0.00111
Se4 -0.00034 0.00084 0.00062
Se5 0.00008 -0.00411 -0.00135
Se6 0.00003 -0.00101 -0.00146
Se7 0.00027 0.00102 0.00104
Se8 -0.00020 0.00453 0.00543
Se9 0.00005 -0.00082 -0.00094
Se10 -0.00031 -0.00182 0.00286
Se11 -0.00202 0.00715 -0.00384
Se12 -0.00030 0.00004 0.00059
Se13 -0.00006 -0.00049 0.00280
Se14 0.00031 0.00072 -0.00089
Se15 0.00005 0.00058 0.00042
Se16 0.00029 -0.00310 0.00103
Se17 0.00258 -0.08199 -0.02884
Se18 -0.00011 -0.00080 -0.00065
Se19 -0.00018 0.00062 0.00247
Se20 0.00019 0.00464 -0.00377
Se21 0.00035 0.00000 -0.00076
Se22 0.00104 0.00161 0.00004
Se23 -0.00019 0.01471 0.00648
Se24 0.00017 -0.00041 0.00089

Se17 moved by -0.00012 -0.01500 0.00009
F1 0.00003 0.00105 -0.00084
F2 0.00002 -0.00071 0.00089
Si1 -0.00012 0.00019 0.00019
Si2 0.00059 -0.00005 -0.00033
Si3 -0.00001 -0.00028 0.00033
Si4 -0.00065 0.00059 0.00015
Si5 -0.00025 0.00025 0.00037
Si6 0.00026 0.00055 0.00311
Si7 -0.00018 -0.00013 -0.00005
Si8 0.00005 -0.02374 -0.03582
Fe1 -0.00025 0.00030 0.00123
Fe2 -0.00032 0.00127 -0.00307
Fe3 -0.00058 -0.00176 0.00172
Fe4 0.00022 0.00033 0.00222
Fe5 -0.00016 -0.03430 0.01338
Fe6 -0.00031 0.00036 0.00225
Se1 0.00005 0.00046 -0.00103
Se2 0.00003 0.00026 -0.00197
Se3 -0.00030 -0.00182 0.00098
Se4 -0.00037 0.00086 0.00052
Se5 -0.00005 0.00074 0.00135
Se6 -0.00017 -0.00105 -0.00298
Se7 0.00025 0.00052 0.00085
Se8 0.00040 -0.00534 -0.00374
Se9 0.00006 -0.00089 -0.00124
Se10 0.00077 0.00055 -0.00230
Se11 -0.00068 -0.01141 0.00143
Se12 -0.00030 -0.00026 0.00024
Se13 -0.00006 -0.00073 0.00206
Se14 0.00031 0.00050 -0.00163
Se15 -0.00009 0.00054 0.00025
Se16 -0.00026 0.00366 -0.00131
Se17 0.00095 0.08691 0.03094
Se18 -0.00009 -0.00036 0.00032
Se19 -0.00016 0.00051 0.00162
Se20 0.00039 -0.00332 0.00250
Se21 0.00035 -0.00004 -0.00095
Se22 0.00052 -0.00126 -0.00296
Se23 -0.00008 -0.01238 -0.00921
Se24 0.00017 -0.00057 0.00053

Se17 moved by 0.00004 0.00335 0.01462
F1 0.00004 0.00132 -0.00033
F2 0.00002 -0.00087 0.00132
Si1 -0.00012 0.00070 -0.00044
Si2 0.00060 0.00061 -0.00026
Si3 -0.00001 -0.00134 -0.00153
Si4 -0.00153 0.00282 0.00445
Si5 -0.00025 0.00013 0.00006
Si6 0.00025 -0.00042 0.00124
Si7 -0.00017 -0.00100 -0.00374
Si8 0.00081 0.03294 0.12692
Fe1 -0.00026 0.00006 0.00070
Fe2 0.00045 -0.00097 0.00257
Fe3 -0.00064 -0.00112 -0.00002
Fe4 0.00012 -0.00003 0.00138
Fe5 -0.00044 -0.00501 0.01232
Fe6 -0.00023 0.00148 -0.00065
Se1 0.00005 0.00020 -0.00004
Se2 0.00019 0.00009 -0.00008
Se3 -0.00093 -0.00052 -0.00086
Se4 -0.00035 0.00092 0.00066
Se5 -0.00006 -0.00319 -0.00143
Se6 -0.00005 -0.00099 -0.00165
Se7 0.00025 0.00075 0.00146
Se8 -0.00012 0.00600 0.00645
Se9 0.00005 -0.00092 -0.00067
Se10 0.00063 -0.00124 -0.00009
Se11 -0.00133 -0.00869 -0.00040
Se12 -0.00030 0.00046 0.00082
Se13 -0.00005 -0.00050 0.00280
Se14 0.00029 0.00057 -0.00064
Se15 -0.00009 0.00111 0.00015
Se16 0.00018 0.00946 0.02126
Se17 0.00221 -0.04934 -0.17423
Se18 -0.00011 -0.00079 -0.00032
Se19 -0.00019 0.00059 0.00343
Se20 0.00001 0.00257 -0.00141
Se21 0.00035 -0.00001 -0.00074
Se22 0.00083 0.00130 0.00063
Se23 -0.00029 0.01317 -0.00005
Se24 0.00018 -0.00028 0.00097

Se17 moved by -0.00004 -0.00335 -0.01462
F1 0.00003 0.00116 -0.00092
F2 0.00002 -0.00072 0.00079
Si1 -0.00012 -0.00036 0.00030
Si2 0.00059 0.00006 -0.00013
Si3 -0.00002 -0.00001 0.00126
Si4 -0.00110 0.00318 -0.00289
Si5 -0.00025 0.00012 0.00031
Si6 0.00023 0.00043 0.00321
Si7 -0.00018 0.00003 0.00196
Si8 0.00045 -0.03284 -0.12483
Fe1 -0.00034 0.00013 0.00114
Fe2 -0.00049 0.00156 -0.00136
Fe3 -0.00032 -0.00028 -0.00247
Fe4 0.00021 0.00025 0.00202
Fe5 0.00024 0.00435 -0.01455
Fe6 -0.00033 -0.00039 0.00395
Se1 0.00006 0.00079 -0.00144
Se2 0.00010 0.00052 -0.00198
Se3 -0.00051 -0.00064 0.00061
Se4 -0.00037 0.00079 0.00047
Se5 0.00015 -0.00061 0.00108
Se6 -0.00010 -0.00113 -0.00284
Se7 0.00026 0.00079 0.00049
Se8 0.00032 -0.00686 -0.00482
Se9 0.00006 -0.00081 -0.00151
Se10 -0.00009 0.00010 0.00036
Se11 -0.00142 0.00380 -0.00197
Se12 -0.00030 -0.00062 0.00001
Se13 -0.00006 -0.00073 0.00200
Se14 0.00032 0.00062 -0.00184
Se15 0.00010 -0.00011 0.00034
Se16 -0.00012 -0.00839 -0.02066
Se17 0.00140 0.04886 0.16997
Se18 -0.00010 -0.00030 0.00009
Se19 -0.00015 0.00058 0.00070
Se20 0.00053 -0.00133 0.00019
Se21 0.00035 -0.00003 -0.00098
Se22 0.00074 -0.00100 -0.00381
Se23 0.00002 -0.01033 -0.00273
Se24 0.00017 -0.00064 0.00046

Se18 moved by 0.01500 0.00006 0.00003
F1 -0.00019 0.00139 -0.00065
F2 -0.00531 -0.00071 0.00108
Si1 -0.00018 0.00016 -0.00007
Si2 0.01635 0.00062 0.00040
Si3 -0.00002 -0.00064 -0.00006
Si4 -0.00119 0.00239 0.00045
Si5 -0.00024 0.00011 0.00017
Si6 0.00023 0.00001 0.00211
Si7 -0.00017 -0.00043 -0.00077
Si8 0.00057 -0.00132 -0.00278
Fe1 -0.00030 0.00005 0.00076
Fe2 0.00000 0.00030 0.00067
Fe3 -0.00044 -0.00080 -0.00130
Fe4 0.02769 -0.00056 0.00243
Fe5 -0.00007 -0.00035 -0.00096
Fe6 -0.00086 0.00048 0.00140
Se1 0.00006 0.00050 -0.00079
Se2 0.00083 0.00034 -0.00085
Se3 -0.00065 -0.00041 -0.00006
Se4 0.00588 0.00074 0.00051
Se5 0.00000 -0.00168 0.00000
Se6 0.00001 -0.00102 -0.00219
Se7 0.00026 0.00077 0.00095
Se8 0.00006 -0.00030 0.00085
Se9 0.00023 -0.00085 -0.00107
Se10 0.00044 -0.00063 0.00030
Se11 -0.00132 -0.00212 -0.00122
Se12 -0.00030 -0.00010 0.00041
Se13 -0.00011 -0.00063 0.00244
Se14 0.00031 0.00060 -0.00126
Se15 -0.00013 0.00068 0.00037
Se16 0.00003 0.00035 -0.00007
Se17 0.00164 0.00166 0.00194
Se18 -0.04427 -0.00038 -0.00156
Se19 -0.00016 0.00057 0.00205
Se20 0.00027 0.00065 -0.00067
Se21 0.00034 -0.00002 -0.00087
Se22 0.00067 0.00004 -0.00131
Se23 -0.00014 0.00106 -0.00147
Se24 0.00019 -0.00049 0.00070

Se18 moved by -0.01500 -0.00006 -0.00003
F1 0.00026 0.00112 -0.00056
F2 0.00536 -0.00080 0.00112
Si1 -0.00006 0.00015 -0.00012
Si2 -0.01516 0.00079 0.00002
Si3 -0.00001 -0.00063 -0.00006
Si4 -0.00137 0.00239 0.00047
Si5 -0.00026 0.00011 0.00015
Si6 0.00025 -0.00011 0.00221
Si7 -0.00018 -0.00043 -0.00077
Si8 0.00064 -0.00133 -0.00283
Fe1 -0.00029 0.00006 0.00094
Fe2 -0.00002 0.00030 0.00066
Fe3 -0.00047 -0.00082 -0.00144
Fe4 -0.02736 -0.00081 0.00248
Fe5 -0.00014 -0.00031 -0.00094
Fe6 0.00030 0.00047 0.00141
Se1 0.00004 0.00051 -0.00078
Se2 -0.00054 0.00037 -0.00093
Se3 -0.00075 -0.00042 -0.00006
Se4 -0.00658 0.00082 0.00057
Se5 0.00006 -0.00170 -0.00001
Se6 -0.00015 -0.00102 -0.00223
Se7 0.00026 0.00077 0.00095
Se8 0.00012 -0.00039 0.00084
Se9 -0.00012 -0.00087 -0.00112
Se10 0.00005 -0.00069 0.00029
Se11 -0.00141 -0.00216 -0.00121
Se12 -0.00030 -0.00011 0.00041
Se13 -0.00001 -0.00059 0.00243
Se14 0.00030 0.00061 -0.00126
Se15 0.00011 0.00051 0.00034
Se16 0.00002 0.00035 -0.00008
Se17 0.00192 0.00169 0.00195
Se18 0.04406 0.00008 -0.00114
Se19 -0.00017 0.00057 0.00205
Se20 0.00028 0.00068 -0.00068
Se21 0.00037 -0.00002 -0.00085
Se22 0.00091 0.00033 -0.00149
Se23 -0.00013 0.00107 -0.00146
Se24 0.00015 -0.00049 0.00071

Se18 moved by 0.00012 0.01500 -0.00009
F1 0.00018 0.00247 -0.00121
F2 0.00001 -0.00636 -0.00120
Si1 -0.00011 -0.00113 -0.00215
Si2 0.00011 0.10866 0.07250
Si3 -0.00001 -0.00042 0.00002
Si4 -0.00118 0.00173 -0.00006
Si5 -0.00025 -0.00004 -0.00048
Si6 0.00026 0.00095 0.00302
Si7 -0.00017 -0.00041 -0.00061
Si8 0.00058 -0.00050 -0.00245
Fe1 -0.00021 0.00006 0.00146
Fe2 -0.00001 0.00027 0.00086
Fe3 -0.00050 -0.00070 -0.00106
Fe4 0.00048 0.03888 -0.02397
Fe5 -0.00005 0.00006 -0.00043
Fe6 -0.00021 0.00399 0.00384
Se1 0.00006 0.00119 -0.00038
Se2 0.00011 0.00796 -0.01187
Se3 -0.00065 -0.00029 0.00002
Se4 -0.00040 0.00956 0.01218
Se5 0.00002 -0.00114 0.00024
Se6 -0.00008 -0.00047 -0.00372
Se7 0.00026 0.00073 0.00096
Se8 0.00001 -0.00050 -0.00001
Se9 0.00005 -0.00033 -0.00082
Se10 0.00018 -0.00100 0.00001
Se11 -0.00131 -0.00185 -0.00133
Se12 -0.00031 -0.00034 0.00067
Se13 -0.00007 -0.00042 0.00205
Se14 0.00032 0.00084 -0.00122
Se15 -0.00009 0.00065 0.00153
Se16 0.00002 0.00012 -0.00014
Se17 0.00164 0.00145 0.00174
Se18 0.00004 -0.16278 -0.05220
Se19 -0.00017 0.00061 0.00215
Se20 0.00030 0.00036 -0.00068
Se21 0.00035 -0.00010 -0.00056
Se22 0.00081 -0.00195 0.00311
Se23 -0.00015 0.00061 -0.00154
Se24 0.00016 -0.00039 0.00171

Se18 moved by -0.00012 -0.01500 0.00009
F1 -0.00010 0.00007 0.00000
F2 0.00004 0.00480 0.00337
Si1 -0.00012 0.00142 0.00192
Si2 0.00110 -0.11122 -0.07749
Si3 -0.00001 -0.00085 -0.00014
Si4 -0.00138 0.00299 0.00094
Si5 -0.00025 0.00023 0.00075
Si6 0.00022 -0.00095 0.00125
Si7 -0.00018 -0.00044 -0.00092
Si8 0.00063 -0.00208 -0.00312
Fe1 -0.00037 0.00008 0.00026
Fe2 -0.00001 0.00034 0.00049
Fe3 -0.00042 -0.00090 -0.00164
Fe4 -0.00018 -0.03889 0.02831
Fe5 -0.00015 -0.00069 -0.00143
Fe6 -0.00034 -0.00301 -0.00088
Se1 0.00005 -0.00017 -0.00120
Se2 0.00017 -0.00744 0.01015
Se3 -0.00075 -0.00054 -0.00014
Se4 -0.00032 -0.00810 -0.01130
Se5 0.00004 -0.00220 -0.00022
Se6 -0.00006 -0.00158 -0.00072
Se7 0.00025 0.00081 0.00094
Se8 0.00017 -0.00022 0.00168
Se9 0.00006 -0.00138 -0.00135
Se10 0.00031 -0.00032 0.00055
Se11 -0.00142 -0.00241 -0.00111
Se12 -0.00030 0.00012 0.00016
Se13 -0.00004 -0.00079 0.00283
Se14 0.00030 0.00038 -0.00129
Se15 0.00005 0.00051 -0.00083
Se16 0.00003 0.00057 -0.00002
Se17 0.00192 0.00187 0.00214
Se18 -0.00023 0.16534 0.05567
Se19 -0.00017 0.00052 0.00194
Se20 0.00025 0.00094 -0.00067
Se21 0.00036 0.00007 -0.00114
Se22 0.00079 0.00224 -0.00607
Se23 -0.00012 0.00148 -0.00140
Se24 0.00018 -0.00059 -0.00028

Se18 moved by 0.00004 0.00335 0.01462
F1 0.00001 0.00040 -0.00082
F2 0.00001 0.00748 0.02266
Si1 -0.00010 -0.00201 -0.00420
Si2 0.00017 0.08407 0.08315
Si3 -0.00001 0.00007 -0.00001
Si4 -0.00126 0.00132 -0.00050
Si5 -0.00025 -0.00103 -0.00349
Si6 0.00026 0.00095 0.00359
Si7 -0.00017 -0.00026 -0.00055
Si8 0.00064 0.00019 -0.00239
Fe1 -0.00024 0.00007 0.00219
Fe2 -0.00002 0.00030 0.00103
Fe3 -0.00050 -0.00062 -0.00045
Fe4 0.00043 -0.01276 0.03032
Fe5 -0.00008 0.00019 -0.00021
Fe6 -0.00028 0.00287 0.00463
Se1 0.00006 0.00190 0.00005
Se2 0.00006 -0.00599 -0.00119
Se3 -0.00071 -0.00028 0.00012
Se4 -0.00038 0.01198 0.00394
Se5 0.00009 -0.00069 0.00044
Se6 -0.00006 0.00003 -0.00435
Se7 0.00026 0.00067 0.00117
Se8 0.00001 -0.00094 0.00000
Se9 0.00003 -0.00034 -0.00030
Se10 0.00036 -0.00061 -0.00042
Se11 -0.00137 -0.00178 -0.00138
Se12 -0.00032 -0.00067 0.00170
Se13 -0.00007 -0.00039 0.00180
Se14 0.00032 0.00133 -0.00095
Se15 -0.00025 0.00099 0.00116
Se16 0.00001 -0.00007 -0.00021
Se17 0.00179 0.00115 0.00181
Se18 0.00009 -0.08716 -0.14726
Se19 -0.00017 0.00061 0.00228
Se20 0.00022 0.00028 -0.00091
Se21 0.00034 0.00048 0.00022
Se22 0.00108 -0.00149 0.00642
Se23 -0.00017 0.00024 -0.00156
Se24 0.00014 -0.00049 0.00248

Se18 moved by -0.00004 -0.00335 -0.01462
F1 0.00006 0.00210 -0.00037
F2 0.00004 -0.00934 -0.02131
Si1 -0.00013 0.00232 0.00401
Si2 0.00105 -0.08932 -0.08825
Si3 -0.00001 -0.00134 -0.00010
Si4 -0.00131 0.00345 0.00141
Si5 -0.00025 0.00124 0.00380
Si6 0.00022 -0.00102 0.00069
Si7 -0.00018 -0.00060 -0.00098
Si8 0.00058 -0.00282 -0.00321
Fe1 -0.00034 0.00006 -0.00049
Fe2 0.00000 0.00031 0.00032
Fe3 -0.00042 -0.00099 -0.00225
Fe4 -0.00008 0.01243 -0.02685
Fe5 -0.00013 -0.00084 -0.00168
Fe6 -0.00029 -0.00189 -0.00159
Se1 0.00005 -0.00090 -0.00163
Se2 0.00022 0.00651 -0.00072
Se3 -0.00070 -0.00056 -0.00024
Se4 -0.00033 -0.01059 -0.00276
Se5 -0.00002 -0.00268 -0.00045
Se6 -0.00008 -0.00207 -0.00006
Se7 0.00026 0.00086 0.00073
Se8 0.00017 0.00020 0.00174
Se9 0.00008 -0.00137 -0.00187
Se10 0.00014 -0.00071 0.00099
Se11 -0.00137 -0.00250 -0.00105
Se12 -0.00028 0.00045 -0.00087
Se13 -0.00005 -0.00082 0.00308
Se14 0.00030 -0.00012 -0.00155
Se15 0.00018 0.00023 -0.00045
Se16 0.00004 0.00077 0.00005
Se17 0.00178 0.00218 0.00209
Se18 -0.00035 0.09314 0.15208
Se19 -0.00017 0.00052 0.00181
Se20 0.00033 0.00102 -0.00043
Se21 0.00036 -0.00052 -0.00193
Se22 0.00055 0.00185 -0.00922
Se23 -0.00010 0.00187 -0.00138
Se24 0.00021 -0.00049 -0.00106

Se19 moved by 0.01500 0.00006 0.00003
F1 0.00003 0.00125 -0.00060
F2 0.00002 -0.00081 0.00106
Si1 0.00158 0.00020 -0.00008
Si2 0.00059 0.00040 -0.00015
Si3 0.00039 -0.00066 -0.00002
Si4 -0.00146 0.00232 0.00053
Si5 0.00008 0.00008 0.00016
Si6 0.00029 -0.00004 0.00214
Si7 0.12107 0.00168 0.00239
Si8 0.00013 -0.00125 -0.00287
Fe1 -0.00029 0.00006 0.00085
Fe2 -0.00005 0.00031 0.00070
Fe3 -0.00047 -0.00080 -0.00135
Fe4 0.00017 0.00009 0.00166
Fe5 -0.00007 -0.00029 -0.00092
Fe6 -0.00029 0.00048 0.00148
Se1 0.00310 0.00051 -0.00083
Se2 0.00015 0.00031 -0.00091
Se3 -0.00047 -0.00048 -0.00014
Se4 -0.00032 0.00085 0.00057
Se5 0.00010 -0.00166 -0.00002
Se6 -0.00010 -0.00103 -0.00220
Se7 0.00043 0.00075 0.00096
Se8 0.00006 -0.00036 0.00085
Se9 0.00233 -0.00086 -0.00111
Se10 0.00026 -0.00066 0.00029
Se11 -0.00251 -0.00207 -0.00088
Se12 -0.00019 -0.00012 0.00042
Se13 -0.00017 -0.00061 0.00244
Se14 0.00019 0.00059 -0.00125
Se15 -0.00001 0.00058 0.00033
Se16 0.00176 0.00055 -0.00032
Se17 0.00213 0.00165 0.00193
Se18 -0.00010 -0.00059 -0.00017
Se19 -0.13276 -0.00182 -0.00114
Se20 0.00025 0.00066 -0.00068
Se21 0.00053 -0.00001 -0.00085
Se22 0.00082 0.00018 -0.00146
Se23 0.00016 0.00111 -0.00148
Se24 0.00263 -0.00048 0.00068

Se19 moved by -0.01500 -0.00006 -0.00003
F1 0.00005 0.00124 -0.00060
F2 0.00003 -0.00080 0.00106
Si1 -0.00181 0.00014 -0.00007
Si2 0.00060 0.00040 -0.00015
Si3 -0.00042 -0.00061 -0.00008
Si4 -0.00110 0.00241 0.00039
Si5 -0.00058 0.00011 0.00013
Si6 0.00019 -0.00002 0.00216
Si7 -0.12146 0.00093 0.00232
Si8 0.00109 -0.00134 -0.00272
Fe1 -0.00029 0.00006 0.00086
Fe2 0.00003 0.00030 0.00065
Fe3 -0.00045 -0.00082 -0.00137
Fe4 0.00017 0.00008 0.00165
Fe5 -0.00013 -0.00035 -0.00095
Fe6 -0.00027 0.00049 0.00145
Se1 -0.00299 0.00052 -0.00078
Se2 0.00013 0.00031 -0.00089
Se3 -0.00094 -0.00036 0.00000
Se4 -0.00039 0.00085 0.00056
Se5 -0.00004 -0.00169 0.00001
Se6 -0.00004 -0.00102 -0.00222
Se7 0.00009 0.00079 0.00094
Se8 0.00012 -0.00036 0.00082
Se9 -0.00222 -0.00088 -0.00109
Se10 0.00023 -0.00066 0.00029
Se11 -0.00022 -0.00217 -0.00152
Se12 -0.00041 -0.00011 0.00041
Se13 0.00006 -0.00061 0.00244
Se14 0.00043 0.00061 -0.00126
Se15 -0.00002 0.00058 0.00035
Se16 -0.00173 0.00018 0.00011
Se17 0.00144 0.00167 0.00196
Se18 -0.00010 -0.00058 -0.00017
Se19 0.13246 -0.00053 -0.00102
Se20 0.00030 0.00065 -0.00067
Se21 0.00018 -0.00002 -0.00085
Se22 0.00077 0.00016 -0.00143
Se23 -0.00043 0.00101 -0.00146
Se24 -0.00229 -0.00053 0.00074

Se19 moved by 0.00012 0.01500 -0.00009
F1 0.00004 0.00129 -0.00062
F2 0.00002 -0.00076 0.00105
Si1 -0.00013 0.01015 -0.00618
Si2 0.00060 0.00021 -0.00016
Si3 -0.00002 -0.00229 -0.00090
Si4 -0.00127 0.00138 0.00131
Si5 -0.00023 -0.00055 0.00088
Si6 0.00024 -0.00011 0.00218
Si7 0.00095 0.05675 0.06155
Si8 0.00059 -0.00080 -0.00368
Fe1 -0.00030 0.00002 0.00088
Fe2 -0.00001 0.00044 0.00076
Fe3 -0.00046 -0.00083 -0.00137
Fe4 0.00017 0.00004 0.00151
Fe5 -0.00010 -0.00023 -0.00117
Fe6 -0.00029 0.00049 0.00140
Se1 0.00009 -0.00722 -0.00531
Se2 0.00014 0.00032 -0.00081
Se3 -0.00075 -0.00036 -0.00066
Se4 -0.00035 0.00097 0.00061
Se5 0.00002 -0.00131 -0.00001
Se6 -0.00007 -0.00102 -0.00237
Se7 0.00026 0.00129 0.00121
Se8 0.00009 -0.00041 0.00088
Se9 0.00006 -0.00317 0.00085
Se10 0.00025 -0.00069 0.00029
Se11 -0.00134 -0.00174 -0.00014
Se12 -0.00033 0.00180 -0.00084
Se13 -0.00006 -0.00047 0.00246
Se14 0.00027 0.00217 -0.00170
Se15 -0.00001 0.00058 0.00037
Se16 0.00024 0.00222 -0.00069
Se17 0.00182 0.00171 0.00194
Se18 -0.00010 -0.00054 -0.00014
Se19 -0.00156 -0.06900 -0.06675
Se20 0.00027 0.00074 -0.00075
Se21 0.00036 0.00040 -0.00089
Se22 0.00081 0.00021 -0.00139
Se23 -0.00010 0.00046 -0.00122
Se24 0.00020 0.00790 0.01758

Se19 moved by -0.00012 -0.01500 0.00009
F1 0.00004 0.00122 -0.00059
F2 0.00002 -0.00084 0.00106
Si1 -0.00010 -0.00979 0.00598
Si2 0.00060 0.00059 -0.00013
Si3 0.00000 0.00104 0.00080
Si4 -0.00128 0.00338 -0.00043
Si5 -0.00027 0.00074 -0.00062
Si6 0.00024 0.00005 0.00214
Si7 -0.00121 -0.05898 -0.06284
Si8 0.00062 -0.00178 -0.00194
Fe1 -0.00029 0.00010 0.00083
Fe2 -0.00001 0.00017 0.00058
Fe3 -0.00046 -0.00079 -0.00135
Fe4 0.00017 0.00013 0.00180
Fe5 -0.00011 -0.00044 -0.00072
Fe6 -0.00027 0.00047 0.00153
Se1 0.00001 0.00822 0.00360
Se2 0.00014 0.00030 -0.00100
Se3 -0.00066 -0.00048 0.00055
Se4 -0.00036 0.00073 0.00052
Se5 0.00005 -0.00205 0.00003
Se6 -0.00007 -0.00103 -0.00207
Se7 0.00026 0.00024 0.00068
Se8 0.00009 -0.00029 0.00079
Se9 0.00005 0.00144 -0.00302
Se10 0.00025 -0.00063 0.00028
Se11 -0.00139 -0.00251 -0.00233
Se12 -0.00027 -0.00208 0.00171
Se13 -0.00005 -0.00074 0.00240
Se14 0.00034 -0.00098 -0.00081
Se15 -0.00001 0.00058 0.00032
Se16 -0.00019 -0.00150 0.00051
Se17 0.00175 0.00161 0.00197
Se18 -0.00010 -0.00063 -0.00021
Se19 0.00113 0.07125 0.07050
Se20 0.00028 0.00058 -0.00060
Se21 0.00035 -0.00043 -0.00080
Se22 0.00078 0.00014 -0.00150
Se23 -0.00017 0.00161 -0.00171
Se24 0.00015 -0.00859 -0.01592

Se19 moved by 0.00004 0.00335 0.01462
F1 0.00004 0.00103 -0.00032
F2 0.00002 -0.00073 0.00128
Si1 -0.00010 -0.00321 0.00089
Si2 0.00060 0.00007 -0.00059
Si3 -0.00001 -0.00172 0.00012
Si4 -0.00127 0.00264 -0.00047
Si5 -0.00024 -0.00014 0.00166
Si6 0.00024 0.00004 0.00129
Si7 -0.00016 0.07495 0.14694
Si8 0.00068 0.00018 -0.00407
Fe1 -0.00027 0.00020 0.00065
Fe2 -0.00003 0.00019 0.00013
Fe3 -0.00046 -0.00078 -0.00136
Fe4 0.00017 0.00006 0.00143
Fe5 -0.00011 -0.00097 -0.00117
Fe6 -0.00028 0.00045 0.00148
Se1 -0.00002 0.00506 0.01178
Se2 0.00014 0.00029 -0.00089
Se3 -0.00075 -0.00077 0.00046
Se4 -0.00036 0.00100 0.00071
Se5 0.00003 -0.00123 0.00086
Se6 -0.00008 -0.00109 -0.00155
Se7 0.00026 0.00112 0.00082
Se8 0.00010 -0.00032 0.00084
Se9 0.00006 0.00036 -0.00091
Se10 0.00025 -0.00073 0.00039
Se11 -0.00117 -0.00120 0.00366
Se12 -0.00028 -0.00088 0.00045
Se13 -0.00005 -0.00072 0.00283
Se14 0.00030 0.00182 -0.00195
Se15 0.00000 0.00067 0.00035
Se16 -0.00012 -0.00004 0.00066
Se17 0.00179 0.00209 0.00320
Se18 -0.00010 -0.00047 0.00004
Se19 -0.00018 -0.08420 -0.16933
Se20 0.00025 0.00084 -0.00082
Se21 0.00035 0.00003 -0.00139
Se22 0.00077 0.00033 -0.00149
Se23 -0.00015 -0.00072 -0.00083
Se24 0.00013 0.00649 0.00419

Se19 moved by -0.00004 -0.00335 -0.01462
F1 0.00003 0.00147 -0.00088
F2 0.00003 -0.00087 0.00083
Si1 -0.00013 0.00343 -0.00113
Si2 0.00059 0.00072 0.00029
Si3 -0.00001 0.00044 -0.00025
Si4 -0.00128 0.00205 0.00140
Si5 -0.00026 0.00034 -0.00136
Si6 0.00024 -0.00010 0.00301
Si7 -0.00015 -0.07354 -0.14597
Si8 0.00054 -0.00279 -0.00150
Fe1 -0.00031 -0.00008 0.00106
Fe2 0.00001 0.00043 0.00123
Fe3 -0.00046 -0.00084 -0.00137
Fe4 0.00017 0.00010 0.00188
Fe5 -0.00009 0.00035 -0.00071
Fe6 -0.00028 0.00052 0.00144
Se1 0.00013 -0.00408 -0.01292
Se2 0.00014 0.00033 -0.00092
Se3 -0.00066 -0.00005 -0.00061
Se4 -0.00036 0.00070 0.00043
Se5 0.00003 -0.00213 -0.00087
Se6 -0.00006 -0.00096 -0.00288
Se7 0.00025 0.00042 0.00108
Se8 0.00008 -0.00040 0.00085
Se9 0.00005 -0.00207 -0.00128
Se10 0.00024 -0.00059 0.00019
Se11 -0.00157 -0.00309 -0.00624
Se12 -0.00032 0.00068 0.00036
Se13 -0.00006 -0.00049 0.00204
Se14 0.00032 -0.00059 -0.00057
Se15 -0.00002 0.00050 0.00034
Se16 0.00017 0.00070 -0.00082
Se17 0.00177 0.00123 0.00066
Se18 -0.00010 -0.00070 -0.00039
Se19 -0.00021 0.08304 0.17071
Se20 0.00030 0.00048 -0.00053
Se21 0.00035 -0.00006 -0.00031
Se22 0.00081 0.00001 -0.00140
Se23 -0.00012 0.00284 -0.00211
Se24 0.00021 -0.00732 -0.00280

Se20 moved by 0.01500 0.00006 0.00003
F1 0.00003 0.00126 -0.00059
F2 0.00003 -0.00081 0.00105
Si1 -0.00012 0.00013 -0.00011
Si2 0.00059 0.00042 -0.00012
Si3 0.00000 -0.00062 -0.00003
Si4 0.00024 0.00257 0.00032
Si5 -0.00025 0.00010 0.00014
Si6 0.00028 -0.00004 0.00208
Si7 -0.00017 -0.00042 -0.00073
Si8 0.00044 -0.00080 -0.00206
Fe1 -0.00042 0.00053 0.00221
Fe2 0.00398 0.00067 0.00050
Fe3 0.06901 0.00046 -0.00335
Fe4 0.00009 0.00008 0.00151
Fe5 0.00087 -0.00118 -0.00066
Fe6 -0.00012 0.00042 0.00126
Se1 0.00005 0.00051 -0.00080
Se2 0.00037 0.00043 -0.00083
Se3 -0.00010 -0.00048 0.00002
Se4 -0.00033 0.00084 0.00057
Se5 0.00109 -0.00160 -0.00007
Se6 -0.00001 -0.00107 -0.00236
Se7 0.00023 0.00077 0.00095
Se8 -0.00013 -0.00034 0.00092
Se9 0.00005 -0.00086 -0.00109
Se10 0.00607 -0.00093 0.00005
Se11 -0.00157 -0.00174 -0.00128
Se12 -0.00030 -0.00012 0.00041
Se13 -0.00003 -0.00061 0.00244
Se14 0.00030 0.00061 -0.00127
Se15 0.00059 0.00065 0.00026
Se16 -0.00037 0.00020 -0.00024
Se17 0.00043 0.00164 0.00167
Se18 -0.00011 -0.00056 -0.00023
Se19 -0.00019 0.00056 0.00202
Se20 -0.08360 -0.00153 -0.00005
Se21 0.00035 -0.00002 -0.00085
Se22 0.00064 0.00042 -0.00098
Se23 0.00190 0.00092 -0.00140
Se24 0.00017 -0.00049 0.00071

Se20 moved by -0.01500 -0.00006 -0.00003
F1 0.00005 0.00124 -0.00061
F2 0.00002 -0.00079 0.00107
Si1 -0.00011 0.00016 -0.00011
Si2 0.00060 0.00036 -0.00019
Si3 -0.00003 -0.00065 -0.00008
Si4 -0.00283 0.00219 0.00055
Si5 -0.00025 0.00010 0.00015
Si6 0.00020 -0.00003 0.00222
Si7 -0.00018 -0.00043 -0.00079
Si8 0.00078 -0.00175 -0.00347
Fe1 -0.00017 -0.00037 -0.00047
Fe2 -0.00402 -0.00009 0.00081
Fe3 -0.06996 0.00001 -0.00281
Fe4 0.00025 0.00009 0.00181
Fe5 -0.00109 0.00042 -0.00121
Fe6 -0.00045 0.00053 0.00167
Se1 0.00005 0.00050 -0.00078
Se2 -0.00008 0.00019 -0.00099
Se3 -0.00132 -0.00035 -0.00013
Se4 -0.00038 0.00086 0.00056
Se5 -0.00102 -0.00180 0.00009
Se6 -0.00013 -0.00100 -0.00205
Se7 0.00028 0.00077 0.00095
Se8 0.00031 -0.00036 0.00079
Se9 0.00006 -0.00086 -0.00109
Se10 -0.00554 -0.00040 0.00051
Se11 -0.00118 -0.00247 -0.00114
Se12 -0.00030 -0.00010 0.00042
Se13 -0.00008 -0.00060 0.00242
Se14 0.00031 0.00061 -0.00125
Se15 -0.00060 0.00051 0.00038
Se16 0.00041 0.00047 0.00005
Se17 0.00320 0.00180 0.00215
Se18 -0.00009 -0.00061 -0.00011
Se19 -0.00014 0.00057 0.00207
Se20 0.08414 0.00068 0.00221
Se21 0.00035 -0.00002 -0.00085
Se22 0.00095 -0.00003 -0.00193
Se23 -0.00218 0.00117 -0.00154
Se24 0.00017 -0.00049 0.00071

Se20 moved by 0.00012 0.01500 -0.00009
F1 0.00004 0.00128 -0.00040
F2 0.00002 -0.00082 0.00112
Si1 -0.00012 0.00016 -0.00028
Si2 0.00059 0.00061 -0.00003
Si3 -0.00001 -0.00069 -0.00035
Si4 -0.00123 0.00540 0.00076
Si5 -0.00025 0.00010 0.00001
Si6 0.00029 -0.00022 0.00166
Si7 -0.00018 -0.00067 -0.00143
Si8 0.00060 -0.00755 -0.00770
Fe1 -0.00012 -0.00047 0.00098
Fe2 -0.00036 0.02023 0.02062
Fe3 0.00009 0.02995 -0.04369
Fe4 0.00023 0.00031 0.00127
Fe5 -0.00030 0.00252 -0.00127
Fe6 -0.00044 0.00068 0.00204
Se1 0.00005 0.00052 -0.00051
Se2 0.00019 -0.00027 -0.00064
Se3 -0.00087 -0.00164 -0.00049
Se4 -0.00036 0.00086 0.00065
Se5 0.00005 0.00190 0.00471
Se6 0.00004 -0.00014 -0.00242
Se7 0.00024 0.00073 0.00110
Se8 0.00005 -0.00085 -0.00067
Se9 0.00005 -0.00084 -0.00097
Se10 0.00153 0.00871 -0.00677
Se11 -0.00137 -0.00436 -0.00085
Se12 -0.00030 -0.00006 0.00049
Se13 -0.00005 -0.00057 0.00272
Se14 0.00030 0.00061 -0.00118
Se15 -0.00053 0.00106 0.00575
Se16 0.00019 0.00212 0.00127
Se17 0.00169 0.00568 0.00302
Se18 -0.00011 -0.00087 -0.00048
Se19 -0.00016 0.00065 0.00222
Se20 -0.00128 -0.06689 0.02327
Se21 0.00035 -0.00003 -0.00080
Se22 0.00139 -0.00052 0.00021
Se23 -0.00013 0.00376 -0.00380
Se24 0.00017 -0.00037 0.00088

Se20 moved by -0.00012 -0.01500 0.00009
F1 0.00004 0.00123 -0.00080
F2 0.00002 -0.00078 0.00099
Si1 -0.00012 0.00013 0.00007
Si2 0.00060 0.00017 -0.00027
Si3 -0.00002 -0.00058 0.00023
Si4 -0.00131 -0.00062 0.00013
Si5 -0.00025 0.00010 0.00028
Si6 0.00019 0.00015 0.00265
Si7 -0.00018 -0.00018 -0.00010
Si8 0.00061 0.00503 0.00217
Fe1 -0.00046 0.00058 0.00076
Fe2 0.00037 -0.01913 -0.01831
Fe3 -0.00102 -0.03209 0.04003
Fe4 0.00011 -0.00016 0.00203
Fe5 0.00011 -0.00329 -0.00059
Fe6 -0.00011 0.00029 0.00089
Se1 0.00005 0.00050 -0.00106
Se2 0.00009 0.00090 -0.00118
Se3 -0.00053 0.00079 0.00037
Se4 -0.00036 0.00085 0.00048
Se5 0.00000 -0.00519 -0.00463
Se6 -0.00017 -0.00191 -0.00200
Se7 0.00027 0.00081 0.00079
Se8 0.00013 0.00014 0.00238
Se9 0.00005 -0.00087 -0.00121
Se10 -0.00102 -0.00980 0.00728
Se11 -0.00136 0.00011 -0.00159
Se12 -0.00030 -0.00016 0.00034
Se13 -0.00006 -0.00065 0.00215
Se14 0.00031 0.00061 -0.00133
Se15 0.00051 0.00012 -0.00501
Se16 -0.00014 -0.00145 -0.00147
Se17 0.00182 -0.00233 0.00084
Se18 -0.00009 -0.00029 0.00015
Se19 -0.00017 0.00049 0.00188
Se20 0.00186 0.06794 -0.02462
Se21 0.00035 -0.00001 -0.00091
Se22 0.00018 0.00085 -0.00316
Se23 -0.00018 -0.00167 0.00080
Se24 0.00017 -0.00061 0.00055

Se20 moved by 0.00004 0.00335 0.01462
F1 0.00004 0.00131 -0.00046
F2 0.00003 -0.00081 0.00107
Si1 -0.00012 0.00009 -0.00020
Si2 0.00058 0.00051 0.00003
Si3 -0.00001 -0.00058 0.00009
Si4 -0.00103 0.00102 -0.00183
Si5 -0.00025 0.00003 0.00005
Si6 0.00026 -0.00012 0.00171
Si7 -0.00017 -0.00023 -0.00035
Si8 0.00079 0.00049 -0.00064
Fe1 0.00006 0.00143 0.00249
Fe2 -0.00185 0.01855 0.02374
Fe3 0.00039 -0.03202 0.04520
Fe4 0.00023 0.00004 0.00116
Fe5 -0.00011 -0.00116 -0.00021
Fe6 -0.00036 0.00017 0.00051
Se1 0.00005 0.00053 -0.00094
Se2 0.00017 0.00079 -0.00049
Se3 -0.00049 0.00064 0.00049
Se4 -0.00037 0.00082 0.00059
Se5 -0.00055 0.00196 0.00574
Se6 -0.00004 -0.00096 -0.00233
Se7 0.00025 0.00076 0.00077
Se8 0.00008 -0.00025 0.00102
Se9 0.00005 -0.00085 -0.00109
Se10 0.00090 -0.00223 0.00245
Se11 -0.00143 0.00042 -0.00104
Se12 -0.00030 -0.00013 0.00044
Se13 -0.00004 -0.00061 0.00251
Se14 0.00031 0.00067 -0.00122
Se15 -0.00004 0.00040 0.00994
Se16 0.00004 0.00018 -0.00061
Se17 0.00226 -0.00051 0.00212
Se18 -0.00010 -0.00065 -0.00048
Se19 -0.00017 0.00051 0.00196
Se20 -0.00117 0.00708 -0.09859
Se21 0.00035 -0.00001 -0.00084
Se22 0.00104 0.00079 0.00028
Se23 0.00054 0.00255 0.00626
Se24 0.00017 -0.00059 0.00068

Se20 moved by -0.00004 -0.00335 -0.01462
F1 0.00003 0.00118 -0.00073
F2 0.00002 -0.00079 0.00105
Si1 -0.00012 0.00021 -0.00001
Si2 0.00062 0.00027 -0.00034
Si3 -0.00001 -0.00070 -0.00022
Si4 -0.00155 0.00384 0.00278
Si5 -0.00025 0.00018 0.00025
Si6 0.00022 0.00008 0.00259
Si7 -0.00018 -0.00063 -0.00121
Si8 0.00048 -0.00325 -0.00506
Fe1 -0.00063 -0.00121 -0.00079
Fe2 0.00179 -0.01659 -0.02080
Fe3 -0.00131 0.03156 -0.04862
Fe4 0.00011 0.00012 0.00215
Fe5 -0.00010 0.00052 -0.00168
Fe6 -0.00020 0.00079 0.00245
Se1 0.00005 0.00048 -0.00063
Se2 0.00011 -0.00016 -0.00133
Se3 -0.00092 -0.00150 -0.00062
Se4 -0.00034 0.00089 0.00054
Se5 0.00051 -0.00537 -0.00569
Se6 -0.00010 -0.00111 -0.00212
Se7 0.00026 0.00077 0.00113
Se8 0.00010 -0.00045 0.00064
Se9 0.00005 -0.00086 -0.00109
Se10 -0.00038 0.00095 -0.00191
Se11 -0.00131 -0.00476 -0.00141
Se12 -0.00030 -0.00008 0.00040
Se13 -0.00007 -0.00061 0.00235
Se14 0.00031 0.00055 -0.00129
Se15 0.00000 0.00067 -0.00944
Se16 0.00004 0.00056 0.00046
Se17 0.00134 0.00383 0.00184
Se18 -0.00010 -0.00051 0.00014
Se19 -0.00016 0.00062 0.00214
Se20 0.00175 -0.00831 0.09648
Se21 0.00035 -0.00002 -0.00087
Se22 0.00053 -0.00047 -0.00320
Se23 -0.00083 -0.00031 -0.00909
Se24 0.00018 -0.00039 0.00075

Se21 moved by 0.01500 0.00006 0.00003
F1 -0.00012 0.00127 -0.00059
F2 -0.00037 -0.00057 0.00091
Si1 0.00034 0.00013 -0.00008
Si2 0.00060 0.00044 -0.00015
Si3 0.00164 -0.00064 -0.00010
Si4 -0.00127 0.00237 0.00044
Si5 0.12228 -0.00140 -0.00309
Si6 -0.00021 -0.00007 0.00212
Si7 0.00015 -0.00044 -0.00076
Si8 0.00060 -0.00130 -0.00279
Fe1 -0.00031 0.00006 0.00086
Fe2 -0.00001 0.00031 0.00067
Fe3 -0.00046 -0.00081 -0.00136
Fe4 0.00017 0.00009 0.00165
Fe5 -0.00010 -0.00032 -0.00094
Fe6 -0.00028 0.00048 0.00147
Se1 0.00018 0.00050 -0.00078
Se2 0.00014 0.00031 -0.00091
Se3 -0.00072 -0.00041 -0.00006
Se4 -0.00038 0.00085 0.00056
Se5 0.00003 -0.00168 0.00001
Se6 0.00014 -0.00102 -0.00220
Se7 0.00253 0.00079 0.00095
Se8 0.00009 -0.00036 0.00084
Se9 0.00024 -0.00088 -0.00108
Se10 0.00027 -0.00066 0.00029
Se11 -0.00137 -0.00213 -0.00122
Se12 0.00229 -0.00010 0.00040
Se13 0.00238 -0.00062 0.00243
Se14 0.00246 0.00063 -0.00130
Se15 -0.00001 0.00058 0.00034
Se16 0.00003 0.00034 -0.00008
Se17 0.00178 0.00167 0.00195
Se18 -0.00011 -0.00059 -0.00017
Se19 0.00001 0.00057 0.00205
Se20 0.00028 0.00066 -0.00067
Se21 -0.13356 0.00125 0.00261
Se22 0.00079 0.00017 -0.00145
Se23 -0.00015 0.00105 -0.00146
Se24 0.00003 -0.00050 0.00071

Se21 moved by -0.01500 -0.00006 -0.00003
F1 0.00020 0.00123 -0.00062
F2 0.00042 -0.00101 0.00120
Si1 -0.00058 0.00017 -0.00014
Si2 0.00059 0.00036 -0.00016
Si3 -0.00166 -0.00067 -0.00009
Si4 -0.00128 0.00237 0.00045
Si5 -0.12274 -0.00193 -0.00284
Si6 0.00069 0.00001 0.00215
Si7 -0.00050 -0.00040 -0.00078
Si8 0.00061 -0.00130 -0.00279
Fe1 -0.00027 0.00006 0.00085
Fe2 -0.00001 0.00030 0.00067
Fe3 -0.00045 -0.00081 -0.00136
Fe4 0.00016 0.00008 0.00165
Fe5 -0.00010 -0.00032 -0.00094
Fe6 -0.00028 0.00048 0.00147
Se1 -0.00007 0.00052 -0.00079
Se2 0.00014 0.00031 -0.00090
Se3 -0.00068 -0.00041 -0.00006
Se4 -0.00033 0.00085 0.00058
Se5 0.00003 -0.00168 0.00000
Se6 -0.00028 -0.00103 -0.00220
Se7 -0.00202 0.00077 0.00097
Se8 0.00009 -0.00036 0.00084
Se9 -0.00013 -0.00084 -0.00110
Se10 0.00023 -0.00066 0.00029
Se11 -0.00137 -0.00213 -0.00122
Se12 -0.00289 -0.00013 0.00043
Se13 -0.00249 -0.00051 0.00251
Se14 -0.00185 0.00061 -0.00121
Se15 -0.00001 0.00058 0.00034
Se16 0.00001 0.00035 -0.00008
Se17 0.00178 0.00166 0.00194
Se18 -0.00009 -0.00058 -0.00016
Se19 -0.00034 0.00056 0.00205
Se20 0.00027 0.00066 -0.00067
Se21 0.13422 0.00211 0.00194
Se22 0.00079 0.00017 -0.00144
Se23 -0.00012 0.00105 -0.00147
Se24 0.00031 -0.00047 0.00070

Se21 moved by 0.00012 0.01500 -0.00009
F1 0.00003 0.00295 -0.00032
F2 0.00018 -0.00027 0.00104
Si1 -0.00012 -0.00157 -0.00099
Si2 0.00060 0.00153 -0.00185
Si3 -0.00003 0.00837 -0.00546
Si4 -0.00127 0.00228 0.00050
Si5 0.00070 0.05850 0.06355
Si6 0.00025 -0.00152 0.00421
Si7 -0.00016 -0.00107 0.00014
Si8 0.00060 -0.00137 -0.00277
Fe1 -0.00031 -0.00007 0.00084
Fe2 -0.00002 0.00037 0.00067
Fe3 -0.00046 -0.00082 -0.00136
Fe4 0.00017 0.00025 0.00124
Fe5 -0.00010 -0.00032 -0.00093
Fe6 -0.00028 0.00060 0.00159
Se1 0.00002 0.00269 -0.00216
Se2 0.00013 0.00017 -0.00094
Se3 -0.00071 -0.00029 -0.00010
Se4 -0.00035 0.00077 0.00073
Se5 0.00004 -0.00169 -0.00007
Se6 -0.00007 -0.00084 -0.00251
Se7 0.00027 -0.00146 0.00267
Se8 0.00009 -0.00036 0.00081
Se9 0.00005 -0.00030 -0.00081
Se10 0.00025 -0.00064 0.00025
Se11 -0.00137 -0.00214 -0.00123
Se12 -0.00025 -0.00694 -0.00415
Se13 -0.00009 0.00104 0.00246
Se14 0.00031 0.00865 0.01442
Se15 -0.00001 0.00058 0.00039
Se16 0.00002 0.00033 -0.00008
Se17 0.00178 0.00168 0.00195
Se18 -0.00010 -0.00067 0.00035
Se19 -0.00016 0.00098 0.00200
Se20 0.00027 0.00065 -0.00066
Se21 -0.00074 -0.07244 -0.07088
Se22 0.00078 0.00018 -0.00136
Se23 -0.00013 0.00108 -0.00141
Se24 0.00014 0.00114 0.00022

Se21 moved by -0.00012 -0.01500 0.00009
F1 0.00005 -0.00039 -0.00084
F2 -0.00014 -0.00136 0.00107
Si1 -0.00011 0.00184 0.00074
Si2 0.00059 -0.00077 0.00163
Si3 0.00000 -0.00970 0.00534
Si4 -0.00128 0.00246 0.00039
Si5 -0.00128 -0.05691 -0.06359
Si6 0.00023 0.00136 0.00012
Si7 -0.00020 0.00023 -0.00165
Si8 0.00061 -0.00123 -0.00282
Fe1 -0.00028 0.00019 0.00087
Fe2 0.00000 0.00024 0.00067
Fe3 -0.00046 -0.00080 -0.00136
Fe4 0.00016 -0.00009 0.00207
Fe5 -0.00010 -0.00032 -0.00096
Fe6 -0.00028 0.00037 0.00134
Se1 0.00008 -0.00161 0.00054
Se2 0.00015 0.00044 -0.00087
Se3 -0.00070 -0.00054 -0.00001
Se4 -0.00037 0.00093 0.00040
Se5 0.00003 -0.00166 0.00009
Se6 -0.00008 -0.00120 -0.00192
Se7 0.00024 0.00301 -0.00079
Se8 0.00009 -0.00036 0.00086
Se9 0.00006 -0.00141 -0.00136
Se10 0.00024 -0.00068 0.00033
Se11 -0.00137 -0.00213 -0.00121
Se12 -0.00035 0.00675 0.00508
Se13 -0.00002 -0.00218 0.00242
Se14 0.00031 -0.00772 -0.01717
Se15 -0.00002 0.00058 0.00030
Se16 0.00002 0.00036 -0.00009
Se17 0.00179 0.00165 0.00194
Se18 -0.00010 -0.00050 -0.00071
Se19 -0.00017 0.00015 0.00209
Se20 0.00028 0.00067 -0.00068
Se21 0.00154 0.07126 0.06961
Se22 0.00080 0.00017 -0.00153
Se23 -0.00014 0.00101 -0.00153
Se24 0.00020 -0.00209 0.00120

Se21 moved by 0.00004 0.00335 0.01462
F1 0.00004 0.00138 0.00074
F2 -0.00007 -0.00359 0.00408
Si1 -0.00012 -0.00081 0.00048
Si2 0.00060 0.00154 -0.00432
Si3 0.00001 -0.00439 0.00121
Si4 -0.00131 0.00274 0.00012
Si5 -0.00053 0.07471 0.14778
Si6 0.00024 0.00126 0.00045
Si7 -0.00017 -0.00077 0.00070
Si8 0.00061 -0.00137 -0.00295
Fe1 -0.00026 0.00031 0.00047
Fe2 -0.00001 0.00023 0.00052
Fe3 -0.00046 -0.00077 -0.00146
Fe4 0.00018 0.00033 0.00091
Fe5 -0.00011 -0.00043 -0.00113
Fe6 -0.00027 0.00070 0.00186
Se1 0.00007 -0.00036 -0.00056
Se2 0.00013 0.00011 -0.00112
Se3 -0.00071 -0.00056 0.00014
Se4 -0.00037 0.00077 0.00123
Se5 0.00004 -0.00169 0.00027
Se6 -0.00009 -0.00131 -0.00082
Se7 0.00027 0.00216 0.00093
Se8 0.00012 -0.00037 0.00103
Se9 0.00006 -0.00056 -0.00135
Se10 0.00024 -0.00075 0.00050
Se11 -0.00138 -0.00234 -0.00112
Se12 -0.00036 0.00444 0.01383
Se13 -0.00011 0.00039 0.00448
Se14 0.00026 0.00742 0.00162
Se15 0.00003 0.00078 0.00033
Se16 0.00002 0.00034 0.00001
Se17 0.00182 0.00176 0.00205
Se18 -0.00011 -0.00031 0.00097
Se19 -0.00016 0.00061 0.00151
Se20 0.00027 0.00071 -0.00067
Se21 0.00083 -0.08445 -0.16957
Se22 0.00073 0.00036 -0.00159
Se23 -0.00013 0.00101 -0.00140
Se24 0.00017 0.00076 -0.00014

Se21 moved by -0.00004 -0.00335 -0.01462
F1 0.00003 0.00112 -0.00187
F2 0.00012 0.00196 -0.00195
Si1 -0.00012 0.00112 -0.00068
Si2 0.00059 -0.00074 0.00397
Si3 -0.00004 0.00319 -0.00131
Si4 -0.00125 0.00199 0.00078
Si5 -0.00001 -0.07683 -0.14985
Si6 0.00024 -0.00126 0.00380
Si7 -0.00018 -0.00008 -0.00225
Si8 0.00060 -0.00124 -0.00264
Fe1 -0.00033 -0.00019 0.00124
Fe2 -0.00001 0.00038 0.00083
Fe3 -0.00046 -0.00085 -0.00126
Fe4 0.00016 -0.00016 0.00239
Fe5 -0.00009 -0.00022 -0.00076
Fe6 -0.00029 0.00027 0.00108
Se1 0.00004 0.00135 -0.00100
Se2 0.00015 0.00050 -0.00069
Se3 -0.00070 -0.00027 -0.00025
Se4 -0.00035 0.00093 -0.00009
Se5 0.00003 -0.00166 -0.00026
Se6 -0.00005 -0.00075 -0.00356
Se7 0.00024 -0.00063 0.00097
Se8 0.00006 -0.00035 0.00066
Se9 0.00005 -0.00116 -0.00084
Se10 0.00025 -0.00057 0.00009
Se11 -0.00135 -0.00193 -0.00131
Se12 -0.00024 -0.00463 -0.01340
Se13 0.00000 -0.00158 0.00045
Se14 0.00035 -0.00633 -0.00410
Se15 -0.00005 0.00039 0.00036
Se16 0.00003 0.00035 -0.00017
Se17 0.00175 0.00157 0.00184
Se18 -0.00009 -0.00086 -0.00129
Se19 -0.00017 0.00052 0.00259
Se20 0.00028 0.00061 -0.00068
Se21 -0.00007 0.08673 0.17043
Se22 0.00085 -0.00001 -0.00131
Se23 -0.00014 0.00108 -0.00153
Se24 0.00017 -0.00175 0.00157

Se22 moved by 0.01500 0.00006 0.00003
F1 0.00005 0.00118 -0.00087
F2 -0.00018 -0.00074 0.00087
Si1 -0.00012 0.00025 0.00016
Si2 0.00160 0.00022 -0.00025
Si3 -0.00001 -0.00068 -0.00010
Si4 -0.00274 0.00298 0.00098
Si5 -0.00025 0.00021 0.00040
Si6 0.00018 0.00041 0.00308
Si7 -0.00019 -0.00049 -0.00083
Si8 0.00137 -0.00187 -0.00343
Fe1 0.00049 -0.00173 0.00168
Fe2 -0.00028 0.00001 0.00044
Fe3 -0.00087 -0.00149 -0.00292
Fe4 0.00810 0.00109 0.00262
Fe5 -0.00077 0.00007 -0.00053
Fe6 0.05018 0.00581 -0.00033
Se1 0.00006 0.00044 -0.00078
Se2 0.00435 0.00043 -0.00087
Se3 -0.00154 -0.00066 -0.00015
Se4 -0.00030 0.00065 0.00064
Se5 0.00130 -0.00172 -0.00034
Se6 0.00075 0.00005 -0.00372
Se7 0.00023 0.00077 0.00095
Se8 0.00345 -0.00135 0.00113
Se9 0.00005 -0.00089 -0.00117
Se10 -0.00002 -0.00056 0.00069
Se11 -0.00212 -0.00278 -0.00111
Se12 -0.00030 -0.00008 0.00032
Se13 0.00001 -0.00066 0.00228
Se14 0.00030 0.00053 -0.00129
Se15 -0.00065 0.00236 0.00183
Se16 0.00000 0.00047 -0.00003
Se17 0.00411 0.00193 0.00196
Se18 -0.00023 -0.00056 0.00016
Se19 -0.00014 0.00058 0.00203
Se20 0.00011 0.00127 -0.00055
Se21 0.00035 -0.00003 -0.00092
Se22 -0.06640 -0.00654 -0.00130
Se23 -0.00012 0.00157 -0.00135
Se24 0.00018 -0.00045 0.00063

Se22 moved by -0.01500 -0.00006 -0.00003
F1 0.00002 0.00129 -0.00036
F2 0.00022 -0.00085 0.00123
Si1 -0.00012 0.00006 -0.00034
Si2 -0.00040 0.00050 -0.00011
Si3 -0.00002 -0.00060 -0.00003
Si4 -0.00005 0.00184 -0.00004
Si5 -0.00025 0.00001 -0.00006
Si6 0.00030 -0.00037 0.00137
Si7 -0.00017 -0.00037 -0.00072
Si8 -0.00006 -0.00087 -0.00222
Fe1 -0.00100 0.00180 0.00007
Fe2 0.00024 0.00060 0.00087
Fe3 -0.00009 -0.00018 0.00011
Fe4 -0.00776 -0.00070 0.00100
Fe5 0.00049 -0.00083 -0.00151
Fe6 -0.05077 -0.00771 0.00462
Se1 0.00005 0.00056 -0.00079
Se2 -0.00400 0.00009 -0.00105
Se3 -0.00001 -0.00018 0.00003
Se4 -0.00040 0.00105 0.00051
Se5 -0.00116 -0.00171 0.00033
Se6 -0.00084 -0.00204 -0.00088
Se7 0.00028 0.00077 0.00095
Se8 -0.00337 0.00065 0.00076
Se9 0.00006 -0.00083 -0.00102
Se10 0.00052 -0.00077 -0.00008
Se11 -0.00079 -0.00152 -0.00127
Se12 -0.00030 -0.00013 0.00050
Se13 -0.00012 -0.00057 0.00255
Se14 0.00031 0.00067 -0.00122
Se15 0.00023 -0.00112 -0.00105
Se16 0.00003 0.00026 -0.00011
Se17 -0.00016 0.00143 0.00197
Se18 0.00001 -0.00059 -0.00041
Se19 -0.00019 0.00055 0.00207
Se20 0.00042 0.00006 -0.00081
Se21 0.00035 -0.00001 -0.00080
Se22 0.06847 0.00970 -0.00326
Se23 -0.00015 0.00061 -0.00157
Se24 0.00017 -0.00052 0.00078

Se22 moved by 0.00012 0.01500 -0.00009
F1 0.00004 0.00149 0.00004
F2 -0.00001 -0.00122 0.00098
Si1 -0.00011 -0.00008 -0.00084
Si2 0.00073 0.00177 -0.00031
Si3 -0.00001 -0.00065 -0.00023
Si4 -0.00181 0.00217 -0.00011
Si5 -0.00025 -0.00015 -0.00048
Si6 0.00022 -0.00132 -0.00019
Si7 -0.00018 -0.00046 -0.00104
Si8 0.00081 -0.00205 -0.00270
Fe1 -0.00125 0.00408 -0.00052
Fe2 -0.00007 0.00131 0.00122
Fe3 -0.00051 0.00129 0.00218
Fe4 0.00003 0.02845 0.02923
Fe5 -0.00029 -0.00126 -0.00307
Fe6 0.00493 0.06392 -0.01786
Se1 0.00006 0.00066 -0.00061
Se2 0.00024 0.01175 0.00194
Se3 -0.00104 -0.00025 0.00003
Se4 -0.00034 0.00113 0.00112
Se5 0.00021 -0.00285 0.00070
Se6 -0.00072 -0.00375 0.00108
Se7 0.00025 0.00078 0.00104
Se8 0.00145 0.00965 -0.00435
Se9 0.00005 -0.00076 -0.00082
Se10 0.00087 -0.00068 -0.00071
Se11 -0.00171 -0.00208 -0.00052
Se12 -0.00030 -0.00010 0.00069
Se13 -0.00007 -0.00033 0.00306
Se14 0.00031 0.00080 -0.00105
Se15 0.00301 -0.00127 -0.00353
Se16 -0.00005 0.00036 0.00030
Se17 0.00254 0.00308 0.00277
Se18 -0.00024 -0.00270 -0.00141
Se19 -0.00016 0.00060 0.00221
Se20 0.00050 -0.00001 0.00014
Se21 0.00035 -0.00001 -0.00067
Se22 -0.00742 -0.11190 -0.00716
Se23 -0.00021 0.00108 -0.00160
Se24 0.00017 -0.00049 0.00102

Se22 moved by -0.00012 -0.01500 0.00009
F1 0.00003 0.00098 -0.00124
F2 0.00005 -0.00038 0.00113
Si1 -0.00012 0.00038 0.00064
Si2 0.00047 -0.00099 0.00001
Si3 -0.00001 -0.00062 0.00011
Si4 -0.00068 0.00257 0.00099
Si5 -0.00025 0.00036 0.00079
Si6 0.00026 0.00133 0.00456
Si7 -0.00017 -0.00040 -0.00050
Si8 0.00037 -0.00055 -0.00286
Fe1 0.00064 -0.00388 0.00223
Fe2 0.00005 -0.00070 0.00011
Fe3 -0.00039 -0.00292 -0.00493
Fe4 0.00031 -0.02889 -0.02740
Fe5 0.00012 0.00062 0.00121
Fe6 -0.00565 -0.06507 0.02213
Se1 0.00005 0.00035 -0.00096
Se2 0.00002 -0.01122 -0.00382
Se3 -0.00032 -0.00058 -0.00015
Se4 -0.00037 0.00056 0.00002
Se5 -0.00018 -0.00050 -0.00068
Se6 0.00057 0.00170 -0.00558
Se7 0.00027 0.00075 0.00086
Se8 -0.00123 -0.01045 0.00618
Se9 0.00006 -0.00096 -0.00137
Se10 -0.00038 -0.00065 0.00129
Se11 -0.00099 -0.00217 -0.00192
Se12 -0.00030 -0.00011 0.00014
Se13 -0.00004 -0.00090 0.00179
Se14 0.00031 0.00042 -0.00147
Se15 -0.00295 0.00227 0.00431
Se16 0.00009 0.00033 -0.00046
Se17 0.00093 0.00024 0.00110
Se18 0.00004 0.00157 0.00114
Se19 -0.00018 0.00053 0.00189
Se20 0.00006 0.00136 -0.00144
Se21 0.00035 -0.00002 -0.00104
Se22 0.00906 0.11514 0.00415
Se23 -0.00006 0.00101 -0.00133
Se24 0.00018 -0.00049 0.00040

Se22 moved by 0.00004 0.00335 0.01462
F1 0.00003 0.00001 -0.00130
F2 0.00004 0.00004 0.00230
Si1 -0.00012 0.00026 0.00043
Si2 0.00055 -0.00241 -0.00081
Si3 -0.00002 -0.00076 -0.00025
Si4 -0.00066 0.00424 0.00196
Si5 -0.00025 0.00033 0.00065
Si6 0.00024 0.00276 0.00579
Si7 -0.00017 -0.00068 -0.00107
Si8 0.00025 -0.00377 -0.00352
Fe1 -0.00009 -0.00090 0.00150
Fe2 0.00007 -0.00057 0.00004
Fe3 -0.00062 -0.00193 -0.00419
Fe4 0.00003 0.02987 0.04262
Fe5 0.00018 0.00111 0.00066
Fe6 -0.00057 -0.00703 0.01513
Se1 0.00005 0.00044 -0.00065
Se2 0.00046 0.00931 0.00192
Se3 -0.00030 -0.00072 -0.00030
Se4 -0.00037 0.00155 0.00187
Se5 -0.00006 -0.00146 -0.00110
Se6 -0.00002 0.00041 -0.00651
Se7 0.00027 0.00078 0.00101
Se8 -0.00010 -0.00489 -0.00107
Se9 0.00006 -0.00091 -0.00132
Se10 -0.00009 -0.00092 0.00122
Se11 -0.00098 -0.00291 -0.00145
Se12 -0.00030 -0.00002 0.00026
Se13 -0.00010 -0.00110 0.00139
Se14 0.00030 0.00040 -0.00135
Se15 0.00039 -0.00286 0.00602
Se16 0.00004 0.00094 0.00059
Se17 0.00078 0.00352 0.00410
Se18 -0.00008 0.00346 0.00631
Se19 -0.00018 0.00063 0.00202
Se20 0.00079 0.00217 0.00089
Se21 0.00035 0.00007 -0.00098
Se22 0.00015 -0.03020 -0.07223
Se23 -0.00008 0.00207 -0.00121
Se24 0.00018 -0.00033 0.00061

Se22 moved by -0.00004 -0.00335 -0.01462
F1 0.00004 0.00245 0.00006
F2 0.00001 -0.00163 -0.00023
Si1 -0.00011 0.00006 -0.00060
Si2 0.00064 0.00311 0.00042
Si3 -0.00001 -0.00052 0.00011
Si4 -0.00187 0.00073 -0.00094
Si5 -0.00025 -0.00010 -0.00031
Si6 0.00025 -0.00273 -0.00133
Si7 -0.00018 -0.00020 -0.00050
Si8 0.00094 0.00092 -0.00219
Fe1 -0.00044 0.00087 0.00032
Fe2 -0.00008 0.00119 0.00127
Fe3 -0.00032 0.00025 0.00129
Fe4 0.00036 -0.03177 -0.04172
Fe5 -0.00038 -0.00196 -0.00276
Fe6 -0.00001 0.00850 -0.01232
Se1 0.00006 0.00056 -0.00092
Se2 -0.00019 -0.00893 -0.00411
Se3 -0.00109 -0.00015 0.00017
Se4 -0.00033 0.00014 -0.00073
Se5 0.00008 -0.00203 0.00102
Se6 -0.00008 -0.00238 0.00190
Se7 0.00025 0.00075 0.00089
Se8 0.00027 0.00399 0.00336
Se9 0.00005 -0.00081 -0.00088
Se10 0.00056 -0.00039 -0.00059
Se11 -0.00175 -0.00142 -0.00093
Se12 -0.00030 -0.00019 0.00056
Se13 -0.00002 -0.00013 0.00344
Se14 0.00031 0.00080 -0.00117
Se15 -0.00082 0.00432 -0.00525
Se16 0.00001 -0.00017 -0.00070
Se17 0.00274 -0.00008 -0.00004
Se18 -0.00014 -0.00463 -0.00669
Se19 -0.00015 0.00051 0.00207
Se20 -0.00022 -0.00082 -0.00219
Se21 0.00035 -0.00010 -0.00074
Se22 0.00182 0.03247 0.07189
Se23 -0.00018 0.00017 -0.00171
Se24 0.00017 -0.00064 0.00080

Se23 moved by 0.01500 0.00006 0.00003
F1 0.00004 0.00125 -0.00059
F2 0.00002 -0.00081 0.00107
Si1 -0.00011 0.00015 -0.00012
Si2 0.00059 0.00042 -0.00015
Si3 0.00023 -0.00068 0.00001
Si4 -0.00138 0.00282 0.00062
Si5 -0.00026 0.00006 0.00015
Si6 0.00024 -0.00005 0.00211
Si7 -0.00023 -0.00041 -0.00077
Si8 0.01214 0.00336 -0.00240
Fe1 -0.00029 0.00004 0.00083
Fe2 0.04886 -0.00172 0.00566
Fe3 -0.00071 -0.00075 -0.00183
Fe4 0.00018 0.00008 0.00164
Fe5 0.00052 -0.00029 -0.00095
Fe6 -0.00025 0.00048 0.00139
Se1 0.00007 0.00050 -0.00079
Se2 0.00014 0.00031 -0.00084
Se3 -0.00059 -0.00088 -0.00034
Se4 -0.00036 0.00085 0.00057
Se5 -0.00147 -0.00194 -0.00048
Se6 -0.00006 -0.00098 -0.00222
Se7 -0.00072 0.00088 0.00123
Se8 -0.00016 -0.00035 0.00087
Se9 0.00005 -0.00086 -0.00109
Se10 0.00035 -0.00065 0.00036
Se11 -0.00125 -0.00240 -0.00123
Se12 -0.00036 -0.00007 0.00043
Se13 -0.00006 -0.00060 0.00246
Se14 0.00020 0.00063 -0.00116
Se15 -0.00002 0.00067 0.00041
Se16 0.00983 -0.00043 0.00048
Se17 -0.00105 0.00171 0.00184
Se18 -0.00010 -0.00060 -0.00020
Se19 0.00013 0.00060 0.00202
Se20 0.00231 0.00066 -0.00004
Se21 0.00033 -0.00001 -0.00085
Se22 0.00081 0.00009 -0.00138
Se23 -0.06779 -0.00057 -0.00744
Se24 0.00017 -0.00050 0.00070

Se23 moved by -0.01500 -0.00006 -0.00003
F1 0.00004 0.00124 -0.00062
F2 0.00002 -0.00079 0.00104
Si1 -0.00012 0.00015 -0.00009
Si2 0.00060 0.00036 -0.00016
Si3 -0.00025 -0.00060 -0.00016
Si4 -0.00118 0.00176 0.00012
Si5 -0.00024 0.00015 0.00015
Si6 0.00024 0.00000 0.00221
Si7 -0.00012 -0.00045 -0.00077
Si8 -0.01083 -0.00507 -0.00331
Fe1 -0.00030 0.00007 0.00088
Fe2 -0.04895 0.00396 -0.00656
Fe3 -0.00021 -0.00089 -0.00086
Fe4 0.00016 0.00009 0.00168
Fe5 -0.00073 -0.00036 -0.00093
Fe6 -0.00031 0.00051 0.00155
Se1 0.00004 0.00051 -0.00078
Se2 0.00014 0.00029 -0.00098
Se3 -0.00082 0.00005 0.00024
Se4 -0.00036 0.00085 0.00056
Se5 0.00149 -0.00125 0.00052
Se6 -0.00008 -0.00106 -0.00223
Se7 0.00122 0.00065 0.00064
Se8 0.00034 -0.00038 0.00082
Se9 0.00005 -0.00086 -0.00110
Se10 0.00014 -0.00066 0.00022
Se11 -0.00149 -0.00181 -0.00119
Se12 -0.00024 -0.00014 0.00041
Se13 -0.00006 -0.00061 0.00241
Se14 0.00042 0.00059 -0.00135
Se15 0.00000 0.00050 0.00029
Se16 -0.00975 0.00094 -0.00050
Se17 0.00463 0.00164 0.00206
Se18 -0.00010 -0.00057 -0.00014
Se19 -0.00046 0.00054 0.00207
Se20 -0.00177 0.00062 -0.00146
Se21 0.00037 -0.00003 -0.00085
Se22 0.00078 0.00025 -0.00152
Se23 0.06751 0.00032 0.00695
Se24 0.00017 -0.00048 0.00072

Se23 moved by 0.00012 0.01500 -0.00009
F1 0.00004 0.00137 -0.00048
F2 0.00002 -0.00085 0.00096
Si1 -0.00011 -0.00034 -0.00041
Si2 0.00060 0.00110 0.00052
Si3 -0.00003 0.00025 0.00251
Si4 -0.00160 0.00600 0.00492
Si5 -0.00025 -0.00034 -0.00027
Si6 0.00024 -0.00030 0.00175
Si7 -0.00020 0.00137 0.00330
Si8 0.00385 0.13785 -0.00328
Fe1 -0.00017 -0.00009 0.00058
Fe2 -0.00402 0.01718 -0.01942
Fe3 -0.00055 -0.00116 -0.00216
Fe4 0.00014 -0.00005 0.00139
Fe5 -0.00053 -0.00426 -0.00225
Fe6 -0.00037 -0.00027 -0.00173
Se1 0.00007 0.00074 -0.00208
Se2 0.00020 0.00050 0.00053
Se3 -0.00137 0.00924 0.00230
Se4 -0.00035 0.00074 0.00053
Se5 0.00090 0.00730 -0.01000
Se6 -0.00001 -0.00064 -0.00216
Se7 0.00032 0.00090 0.00126
Se8 -0.00022 -0.00016 0.00302
Se9 0.00005 -0.00083 -0.00130
Se10 0.00033 -0.00091 0.00045
Se11 -0.00151 -0.00266 -0.00124
Se12 -0.00031 -0.00106 -0.00003
Se13 -0.00006 -0.00056 0.00258
Se14 0.00035 0.00091 -0.00198
Se15 -0.00032 0.00151 0.00116
Se16 0.00006 0.02036 -0.00050
Se17 0.00321 0.01513 0.01094
Se18 -0.00011 -0.00100 -0.00086
Se19 -0.00011 0.00000 0.00037
Se20 0.00015 0.00334 0.00026
Se21 0.00035 0.00001 -0.00090
Se22 0.00127 0.00019 -0.00055
Se23 -0.00011 -0.20934 0.01181
Se24 0.00015 -0.00117 0.00045

Se23 moved by -0.00012 -0.01500 0.00009
F1 0.00004 0.00111 -0.00075
F2 0.00002 -0.00073 0.00115
Si1 -0.00012 0.00066 0.00024
Si2 0.00059 -0.00042 -0.00090
Si3 0.00000 -0.00155 -0.00271
Si4 -0.00101 -0.00034 -0.00361
Si5 -0.00024 0.00057 0.00061
Si6 0.00024 0.00031 0.00268
Si7 -0.00015 -0.00233 -0.00505
Si8 -0.00297 -0.15233 -0.00306
Fe1 -0.00042 0.00025 0.00121
Fe2 0.00399 -0.01624 0.01997
Fe3 -0.00039 -0.00032 -0.00048
Fe4 0.00020 0.00027 0.00201
Fe5 0.00033 0.00372 0.00036
Fe6 -0.00020 0.00135 0.00492
Se1 0.00003 0.00026 0.00057
Se2 0.00008 0.00009 -0.00254
Se3 -0.00007 -0.01005 -0.00237
Se4 -0.00037 0.00097 0.00060
Se5 -0.00079 -0.01082 0.00964
Se6 -0.00014 -0.00144 -0.00235
Se7 0.00019 0.00061 0.00065
Se8 0.00040 -0.00062 -0.00134
Se9 0.00005 -0.00089 -0.00088
Se10 0.00018 -0.00027 -0.00006
Se11 -0.00124 -0.00202 -0.00116
Se12 -0.00029 0.00087 0.00085
Se13 -0.00005 -0.00067 0.00224
Se14 0.00027 0.00029 -0.00053
Se15 0.00029 -0.00042 -0.00056
Se16 0.00000 -0.02023 0.00064
Se17 0.00039 -0.01195 -0.00692
Se18 -0.00010 -0.00012 0.00062
Se19 -0.00022 0.00117 0.00376
Se20 0.00039 -0.00212 -0.00133
Se21 0.00035 -0.00005 -0.00081
Se22 0.00032 0.00012 -0.00250
Se23 0.00020 0.22310 -0.01380
Se24 0.00020 0.00024 0.00098

Se23 moved by 0.00004 0.00335 0.01462
F1 0.00004 0.00130 -0.00042
F2 0.00002 -0.00087 0.00121
Si1 -0.00012 0.00015 -0.00025
Si2 0.00060 0.00067 -0.00013
Si3 -0.00010 -0.00080 0.00078
Si4 -0.00143 0.00131 -0.00173
Si5 -0.00024 -0.00022 0.00007
Si6 0.00024 -0.00025 0.00159
Si7 -0.00017 -0.00058 -0.00117
Si8 0.00246 0.04387 0.01468
Fe1 -0.00021 0.00010 0.00066
Fe2 0.00354 -0.01344 0.03581
Fe3 -0.00054 0.00100 -0.00216
Fe4 0.00016 0.00002 0.00140
Fe5 -0.00028 -0.00054 0.00164
Fe6 -0.00031 0.00023 0.00007
Se1 0.00005 0.00052 -0.00068
Se2 0.00016 0.00038 -0.00026
Se3 -0.00094 0.00394 0.00211
Se4 -0.00035 0.00086 0.00062
Se5 0.00077 -0.00330 -0.00067
Se6 -0.00006 -0.00081 -0.00201
Se7 0.00067 0.00176 0.00527
Se8 -0.00004 0.00023 0.00163
Se9 0.00005 -0.00085 -0.00102
Se10 0.00029 -0.00047 0.00025
Se11 -0.00141 -0.00230 -0.00104
Se12 -0.00028 0.00031 0.00048
Se13 -0.00006 -0.00055 0.00267
Se14 0.00035 0.00068 -0.00027
Se15 -0.00016 0.00092 0.00109
Se16 0.00050 -0.00882 -0.00257
Se17 0.00240 0.01229 0.00356
Se18 -0.00011 -0.00076 -0.00041
Se19 -0.00016 0.00068 0.00225
Se20 0.00031 -0.00092 0.00763
Se21 0.00036 0.00005 -0.00081
Se22 0.00100 0.00006 -0.00095
Se23 -0.00718 -0.03544 -0.06967
Se24 0.00018 -0.00042 0.00073

Se23 moved by -0.00004 -0.00335 -0.01462
F1 0.00004 0.00120 -0.00078
F2 0.00002 -0.00074 0.00091
Si1 -0.00012 0.00014 0.00003
Si2 0.00059 0.00012 -0.00017
Si3 0.00007 -0.00044 -0.00082
Si4 -0.00113 0.00347 0.00267
Si5 -0.00025 0.00041 0.00022
Si6 0.00024 0.00019 0.00271
Si7 -0.00018 -0.00027 -0.00034
Si8 -0.00125 -0.04668 -0.01972
Fe1 -0.00038 0.00003 0.00106
Fe2 -0.00361 0.01509 -0.03487
Fe3 -0.00039 -0.00260 -0.00056
Fe4 0.00018 0.00015 0.00191
Fe5 0.00008 -0.00014 -0.00356
Fe6 -0.00025 0.00073 0.00288
Se1 0.00005 0.00050 -0.00090
Se2 0.00012 0.00023 -0.00155
Se3 -0.00048 -0.00469 -0.00220
Se4 -0.00036 0.00084 0.00052
Se5 -0.00070 -0.00026 0.00076
Se6 -0.00008 -0.00125 -0.00241
Se7 -0.00014 -0.00020 -0.00319
Se8 0.00023 -0.00093 0.00005
Se9 0.00006 -0.00087 -0.00116
Se10 0.00020 -0.00084 0.00029
Se11 -0.00132 -0.00203 -0.00140
Se12 -0.00032 -0.00053 0.00034
Se13 -0.00005 -0.00066 0.00220
Se14 0.00027 0.00053 -0.00224
Se15 0.00013 0.00022 -0.00041
Se16 -0.00044 0.00962 0.00239
Se17 0.00118 -0.00906 0.00040
Se18 -0.00009 -0.00042 0.00006
Se19 -0.00017 0.00045 0.00183
Se20 0.00023 0.00226 -0.00910
Se21 0.00034 -0.00008 -0.00089
Se22 0.00058 0.00030 -0.00195
Se23 0.00694 0.03674 0.06632
Se24 0.00017 -0.00056 0.00069

Se24 moved by 0.01500 0.00006 0.00003
F1 0.00007 0.00125 -0.00062
F2 0.00002 -0.00079 0.00102
Si1 0.00954 0.00037 -0.00018
Si2 0.00057 0.00040 -0.00008
Si3 -0.00025 -0.00047 -0.00022
Si4 -0.00129 0.00235 0.00043
Si5 -0.00005 0.00022 0.00008
Si6 0.00016 -0.00002 0.00221
Si7 0.00867 -0.00018 -0.00082
Si8 0.00055 -0.00129 -0.00280
Fe1 -0.00029 0.00005 0.00087
Fe2 -0.00001 0.00030 0.00067
Fe3 -0.00046 -0.00081 -0.00136
Fe4 0.00017 0.00008 0.00166
Fe5 -0.00009 -0.00031 -0.00094
Fe6 -0.00028 0.00048 0.00146
Se1 -0.00775 0.00078 -0.00091
Se2 0.00014 0.00031 -0.00090
Se3 -0.00068 -0.00042 -0.00006
Se4 -0.00019 0.00086 0.00059
Se5 0.00004 -0.00167 0.00002
Se6 -0.00005 -0.00102 -0.00225
Se7 0.00051 0.00058 0.00108
Se8 0.00009 -0.00036 0.00084
Se9 0.00205 -0.00087 -0.00112
Se10 0.00025 -0.00066 0.00028
Se11 -0.00144 -0.00214 -0.00120
Se12 -0.00050 -0.00023 0.00047
Se13 0.00018 -0.00061 0.00241
Se14 0.00000 0.00060 -0.00111
Se15 -0.00001 0.00058 0.00034
Se16 0.00015 0.00035 -0.00008
Se17 0.00182 0.00166 0.00194
Se18 -0.00008 -0.00059 -0.00019
Se19 0.00229 0.00060 0.00200
Se20 0.00027 0.00066 -0.00068
Se21 0.00021 -0.00003 -0.00084
Se22 0.00080 0.00017 -0.00144
Se23 -0.00013 0.00103 -0.00146
Se24 -0.01500 -0.00122 0.00088

Se24 moved by -0.01500 -0.00006 -0.00003
F1 0.00000 0.00124 -0.00057
F2 0.00003 -0.00081 0.00112
Si1 -0.00978 0.00038 -0.00085
Si2 0.00062 0.00037 -0.00025
Si3 0.00022 -0.00087 0.00009
Si4 -0.00127 0.00239 0.00049
Si5 -0.00044 -0.00003 0.00024
Si6 0.00032 -0.00005 0.00205
Si7 -0.00903 0.00027 -0.00068
Si8 0.00066 -0.00135 -0.00276
Fe1 -0.00029 0.00007 0.00084
Fe2 -0.00001 0.00031 0.00068
Fe3 -0.00046 -0.00081 -0.00136
Fe4 0.00017 0.00009 0.00163
Fe5 -0.00011 -0.00032 -0.00093
Fe6 -0.00028 0.00049 0.00148
Se1 0.00786 0.00036 -0.00074
Se2 0.00014 0.00030 -0.00091
Se3 -0.00073 -0.00041 -0.00007
Se4 -0.00053 0.00085 0.00056
Se5 0.00002 -0.00170 -0.00002
Se6 -0.00009 -0.00103 -0.00216
Se7 -0.00001 0.00098 0.00081
Se8 0.00010 -0.00036 0.00084
Se9 -0.00195 -0.00085 -0.00098
Se10 0.00024 -0.00066 0.00030
Se11 -0.00130 -0.00213 -0.00124
Se12 -0.00011 0.00004 0.00034
Se13 -0.00029 -0.00060 0.00247
Se14 0.00062 0.00061 -0.00140
Se15 -0.00001 0.00059 0.00034
Se16 -0.00011 0.00036 -0.00010
Se17 0.00174 0.00166 0.00193
Se18 -0.00012 -0.00057 -0.00013
Se19 -0.00263 0.00047 0.00206
Se20 0.00027 0.00066 -0.00067
Se21 0.00049 0.00001 -0.00086
Se22 0.00079 0.00018 -0.00145
Se23 -0.00014 0.00109 -0.00148
Se24 0.01538 -0.00121 0.00138

Se24 moved by 0.00012 0.01500 -0.00009
F1 0.00004 0.00126 -0.00078
F2 0.00003 -0.00055 0.00073
Si1 0.00001 0.04892 -0.04594
Si2 0.00060 -0.00006 0.00026
Si3 0.00007 0.00115 0.00052
Si4 -0.00129 0.00204 -0.00096
Si5 -0.00020 -0.00142 -0.00183
Si6 0.00025 -0.00029 0.00287
Si7 -0.00066 0.13741 0.01222
Si8 0.00064 -0.00052 -0.00314
Fe1 -0.00031 -0.00013 0.00102
Fe2 0.00000 0.00009 0.00042
Fe3 -0.00045 -0.00089 -0.00134
Fe4 0.00017 -0.00004 0.00146
Fe5 -0.00010 -0.00013 -0.00122
Fe6 -0.00029 0.00045 0.00125
Se1 -0.00014 0.02240 -0.01624
Se2 0.00015 0.00036 -0.00068
Se3 -0.00072 -0.00047 0.00073
Se4 -0.00035 0.00106 0.00051
Se5 0.00003 -0.00109 0.00083
Se6 -0.00006 -0.00093 -0.00297
Se7 0.00010 0.00382 -0.00082
Se8 0.00008 -0.00036 0.00090
Se9 0.00006 -0.00815 0.00519
Se10 0.00025 -0.00066 0.00026
Se11 -0.00138 -0.00243 -0.00061
Se12 -0.00029 -0.00178 0.00029
Se13 -0.00006 -0.00015 0.00244
Se14 0.00028 0.00221 0.00020
Se15 -0.00003 0.00053 0.00042
Se16 -0.00002 0.00060 0.00031
Se17 0.00179 0.00175 0.00213
Se18 -0.00010 -0.00052 -0.00025
Se19 -0.00016 0.00878 0.00719
Se20 0.00027 0.00078 -0.00081
Se21 0.00033 0.00161 0.00008
Se22 0.00083 0.00017 -0.00127
Se23 -0.00015 0.00031 -0.00123
Se24 0.00078 -0.21515 0.03786

Se24 moved by -0.00012 -0.01500 0.00009
F1 0.00004 0.00126 -0.00049
F2 0.00002 -0.00107 0.00131
Si1 -0.00022 -0.04892 0.04738
Si2 0.00060 0.00099 -0.00039
Si3 -0.00010 -0.00220 -0.00056
Si4 -0.00127 0.00267 0.00176
Si5 -0.00030 0.00169 0.00202
Si6 0.00023 0.00025 0.00164
Si7 0.00038 -0.14908 -0.01571
Si8 0.00057 -0.00199 -0.00249
Fe1 -0.00028 0.00022 0.00073
Fe2 -0.00002 0.00051 0.00090
Fe3 -0.00046 -0.00074 -0.00137
Fe4 0.00017 0.00021 0.00193
Fe5 -0.00011 -0.00051 -0.00068
Fe6 -0.00027 0.00050 0.00164
Se1 0.00025 -0.02171 0.01498
Se2 0.00014 0.00027 -0.00111
Se3 -0.00069 -0.00036 -0.00081
Se4 -0.00036 0.00057 0.00057
Se5 0.00003 -0.00222 -0.00076
Se6 -0.00008 -0.00111 -0.00156
Se7 0.00041 -0.00225 0.00263
Se8 0.00010 -0.00035 0.00077
Se9 0.00005 0.00651 -0.00773
Se10 0.00024 -0.00065 0.00030
Se11 -0.00136 -0.00185 -0.00180
Se12 -0.00031 0.00141 0.00058
Se13 -0.00005 -0.00108 0.00235
Se14 0.00033 -0.00099 -0.00271
Se15 0.00000 0.00062 0.00027
Se16 0.00006 0.00008 -0.00047
Se17 0.00177 0.00159 0.00179
Se18 -0.00010 -0.00070 -0.00019
Se19 -0.00017 -0.00757 -0.00319
Se20 0.00028 0.00054 -0.00055
Se21 0.00038 -0.00163 -0.00176
Se22 0.00076 0.00016 -0.00159
Se23 -0.00012 0.00171 -0.00169
Se24 -0.00053 0.22523 -0.03595

Se24 moved by 0.00004 0.00335 0.01462
F1 0.00004 0.00070 0.00039
F2 0.00001 -0.00023 0.00194
Si1 0.00007 -0.03374 0.11695
Si2 0.00060 -0.00262 -0.00238
Si3 -0.00001 -0.00130 -0.00043
Si4 -0.00132 0.00250 -0.00081
Si5 -0.00028 0.00153 0.00247
Si6 0.00023 -0.00049 -0.00102
Si7 -0.00048 0.04241 0.03108
Si8 0.00064 -0.00100 -0.00314
Fe1 -0.00026 0.00033 0.00028
Fe2 0.00000 0.00003 0.00033
Fe3 -0.00046 -0.00081 -0.00149
Fe4 0.00018 -0.00019 -0.00001
Fe5 -0.00011 -0.00026 -0.00136
Fe6 -0.00027 0.00071 0.00187
Se1 0.00010 -0.01036 -0.00424
Se2 0.00013 0.00022 -0.00090
Se3 -0.00074 -0.00055 0.00076
Se4 -0.00032 0.00245 0.00164
Se5 0.00003 -0.00141 0.00072
Se6 -0.00008 -0.00115 -0.00076
Se7 0.00027 0.00000 0.00082
Se8 0.00013 -0.00039 0.00118
Se9 0.00003 -0.00663 0.01496
Se10 0.00025 -0.00081 0.00058
Se11 -0.00141 -0.00265 -0.00088
Se12 -0.00029 -0.00059 -0.00029
Se13 -0.00006 0.00005 0.00345
Se14 0.00044 0.00233 -0.00031
Se15 0.00004 0.00083 0.00043
Se16 0.00002 0.00073 -0.00008
Se17 0.00184 0.00186 0.00220
Se18 -0.00011 0.00042 0.00137
Se19 -0.00026 0.01863 0.00294
Se20 0.00027 0.00085 -0.00078
Se21 0.00035 -0.00013 -0.00138
Se22 0.00072 0.00048 -0.00157
Se23 -0.00014 0.00063 -0.00133
Se24 0.00021 -0.01235 -0.16319

Se24 moved by -0.00004 -0.00335 -0.01462
F1 0.00003 0.00180 -0.00159
F2 0.00003 -0.00137 0.00019
Si1 -0.00030 0.03085 -0.11078
Si2 0.00059 0.00339 0.00206
Si3 -0.00001 0.00001 0.00034
Si4 -0.00123 0.00223 0.00170
Si5 -0.00022 -0.00133 -0.00216
Si6 0.00024 0.00042 0.00531
Si7 0.00014 -0.04440 -0.03234
Si8 0.00058 -0.00158 -0.00247
Fe1 -0.00033 -0.00021 0.00143
Fe2 -0.00003 0.00057 0.00101
Fe3 -0.00046 -0.00081 -0.00123
Fe4 0.00015 0.00035 0.00330
Fe5 -0.00009 -0.00038 -0.00052
Fe6 -0.00029 0.00026 0.00106
Se1 0.00001 0.01146 0.00256
Se2 0.00015 0.00040 -0.00091
Se3 -0.00067 -0.00027 -0.00088
Se4 -0.00039 -0.00074 -0.00050
Se5 0.00004 -0.00194 -0.00070
Se6 -0.00006 -0.00090 -0.00366
Se7 0.00025 0.00150 0.00109
Se8 0.00005 -0.00033 0.00050
Se9 0.00008 0.00485 -0.01672
Se10 0.00025 -0.00051 -0.00001
Se11 -0.00133 -0.00162 -0.00155
Se12 -0.00031 0.00039 0.00111
Se13 -0.00005 -0.00125 0.00141
Se14 0.00018 -0.00102 -0.00217
Se15 -0.00007 0.00034 0.00025
Se16 0.00002 -0.00006 -0.00010
Se17 0.00172 0.00147 0.00170
Se18 -0.00009 -0.00158 -0.00171
Se19 -0.00008 -0.01772 0.00111
Se20 0.00028 0.00047 -0.00057
Se21 0.00035 0.00012 -0.00031
Se22 0.00086 -0.00013 -0.00131
Se23 -0.00013 0.00146 -0.00160
Se24 0.00012 0.01580 0.15764
```

### The modes' shifts

Each relaxed mode's eigenvector was applied to the two cells' dynamical matrices, which gives its frequency in each to first order and keeps the modes paired. The bulk modulus from the two cells is 0.4496/0.02400 = 18.7 GPa. For the highest mode the slope is (883.18 − 884.75)/0.4496 = -3.49 cm⁻¹ per GPa, and its Grüneisen parameter, the modulus times the slope over the frequency, is 18.7 × -3.49/884.1 = -0.07. An error bar is half the difference between the slopes from squeezing and from stretching, so it holds both the noise and the curvature.

| cm⁻¹ | Symmetry | Squeezed | Stretched | Slope (cm⁻¹ per GPa) | Grüneisen parameter | Kinetic energy and motion |
| --- | --- | --- | --- | --- | --- | --- |
| 11.31 | A | 11.56 | 11.09 | 1.05 ± 0.02 | 1.74 | Se 80% |
| 14.24 | A | 14.83 | 13.69 | 2.53 ± 0.01 | 3.33 | Se 79% |
| 17.76 | A | 18.54 | 16.71 | 4.06 ± 0.71 | 4.28 | Se 76% |
| 19.16 | A | 19.98 | 18.38 | 3.56 ± 0.01 | 3.48 | Se 82% |
| 21.72 | A | 22.60 | 20.92 | 3.73 ± 0.07 | 3.21 | Se 76% |
| 25.85 | A | 26.48 | 25.12 | 3.03 ± 0.32 | 2.20 | Se 73% |
| 27.21 | A | 28.42 | 26.07 | 5.23 ± 0.01 | 3.60 | Se 77% |
| 29.97 | A | 31.53 | 28.55 | 6.63 ± 0.12 | 4.14 | Se 84% |
| 30.92 | A | 32.34 | 29.58 | 6.13 ± 0.04 | 3.72 | Se 77%, Fe 17% |
| 34.03 | A | 35.37 | 32.82 | 5.68 ± 0.12 | 3.13 | Se 74%, Fe 21% |
| 36.24 | A | 37.78 | 34.81 | 6.62 ± 0.02 | 3.42 | Se 78% |
| 38.40 | A | 40.30 | 36.53 | 8.39 ± 0.23 | 4.09 | Se 80% |
| 39.63 | A | 41.88 | 37.54 | 9.67 ± 0.04 | 4.57 | Se 77% |
| 39.91 | A | 42.91 | 36.43 | 14.41 ± 1.56 | 6.76 | Se 79% |
| 41.45 | A | 41.68 | 41.26 | 0.94 ± 0.06 | 0.43 | Se 100% |
| 42.26 | A | 44.78 | 38.96 | 12.95 ± 2.14 | 5.74 | Se 77% |
| 43.06 | A | 43.20 | 42.97 | 0.51 ± 0.09 | 0.22 | Se 99% |
| 45.19 | A | 46.88 | 43.64 | 7.20 ± 0.07 | 2.98 | Se 86% |
| 46.96 | A | 48.26 | 45.58 | 5.95 ± 0.37 | 2.37 | Se 73% |
| 47.47 | A | 49.27 | 45.60 | 8.16 ± 0.41 | 3.22 | Se 77% |
| 50.21 | A | 51.45 | 48.98 | 5.49 ± 0.14 | 2.05 | Se 77% |
| 50.70 | A | 51.78 | 49.57 | 4.91 ± 0.26 | 1.82 | Se 74% |
| 51.88 | A | 53.24 | 50.61 | 5.83 ± 0.02 | 2.11 | Se 78% |
| 53.81 | A | 55.30 | 52.46 | 6.32 ± 0.12 | 2.20 | Se 75%, Fe 18% |
| 54.90 | A | 56.42 | 53.44 | 6.63 ± 0.10 | 2.26 | Se 77%, Fe 16% |
| 55.95 | A | 58.48 | 53.49 | 11.12 ± 0.18 | 3.72 | Se 83% |
| 58.67 | A | 60.06 | 56.63 | 7.62 ± 1.69 | 2.43 | Se 74%, Fe 19% |
| 64.00 | A | 64.97 | 63.11 | 4.12 ± 0.08 | 1.21 | Se 69%, Fe 28% |
| 66.08 | A | 66.26 | 65.92 | 0.74 ± 0.01 | 0.21 | Se 69%, Fe 21% |
| 69.67 | A | 69.72 | 69.62 | 0.23 ± 0.01 | 0.06 | Se 75%, Si 23% |
| 70.52 | A | 71.45 | 69.68 | 3.93 ± 0.07 | 1.04 | Se 66%, Fe 24% |
| 71.94 | A | 72.24 | 71.66 | 1.28 ± 0.02 | 0.33 | Se 74%, Si 22% |
| 72.22 | A | 73.22 | 71.32 | 4.24 ± 0.08 | 1.10 | Se 64%, Fe 28% |
| 74.55 | A | 74.67 | 74.45 | 0.47 ± 0.02 | 0.12 | Se 67%, Fe 19% |
| 92.25 | A | 92.64 | 91.82 | 1.81 ± 0.14 | 0.37 | Se 68%, Fe 23% |
| 93.30 | A | 93.65 | 92.84 | 1.80 ± 0.31 | 0.36 | Se 72%, Fe 17% |
| 94.21 | A | 94.10 | 94.30 | -0.46 ± 0.02 | -0.09 | Se 91% |
| 95.64 | A | 95.71 | 95.59 | 0.28 ± 0.04 | 0.06 | Se 91% |
| 96.68 | A | 97.05 | 96.32 | 1.62 ± 0.02 | 0.31 | Se 67%, Fe 21% |
| 100.53 | A | 101.43 | 99.69 | 3.87 ± 0.01 | 0.72 | Se 87% |
| 105.13 | A | 106.12 | 103.92 | 4.90 ± 0.65 | 0.87 | Se 92% |
| 106.21 | A | 106.61 | 105.83 | 1.73 ± 0.03 | 0.30 | Se 80% |
| 106.42 | A | 106.77 | 106.08 | 1.53 ± 0.04 | 0.27 | Se 89% |
| 108.35 | A | 108.33 | 108.37 | -0.10 ± 0.01 | -0.02 | Se 91% |
| 110.55 | A | 111.23 | 109.92 | 2.92 ± 0.04 | 0.50 | Se 93% |
| 113.35 | A | 114.31 | 112.37 | 4.31 ± 0.18 | 0.71 | Se 92% |
| 116.48 | A | 116.74 | 116.21 | 1.17 ± 0.05 | 0.19 | Se 93% |
| 120.78 | A | 121.42 | 120.13 | 2.86 ± 0.12 | 0.44 | Se 83% |
| 122.63 | A | 123.19 | 122.09 | 2.45 ± 0.02 | 0.37 | Se 78% |
| 127.62 | A | 127.91 | 127.31 | 1.35 ± 0.08 | 0.20 | Se 92% |
| 131.36 | A | 131.74 | 131.03 | 1.58 ± 0.09 | 0.23 | Se 87% |
| 132.16 | A | 132.23 | 132.09 | 0.32 ± 0.01 | 0.04 | Se 89% |
| 132.91 | A | 133.23 | 132.54 | 1.54 ± 0.17 | 0.22 | Se 96% |
| 134.29 | A | 134.90 | 133.74 | 2.58 ± 0.03 | 0.36 | Se 88% |
| 136.74 | A | 137.09 | 136.44 | 1.44 ± 0.07 | 0.20 | Se 86% |
| 138.37 | A | 138.68 | 138.11 | 1.27 ± 0.08 | 0.17 | Se 76% |
| 143.02 | A | 143.11 | 142.88 | 0.50 ± 0.12 | 0.07 | Se 98% |
| 145.78 | A | 146.74 | 144.82 | 4.27 ± 0.13 | 0.55 | Se 89% |
| 154.29 | A | 154.75 | 153.90 | 1.87 ± 0.10 | 0.23 | Se 80% |
| 159.11 | A | 159.82 | 158.39 | 3.19 ± 0.11 | 0.38 | Se 82% |
| 162.36 | A | 163.29 | 161.40 | 4.20 ± 0.17 | 0.48 | Se 49%, Fe 49% |
| 164.84 | A | 165.41 | 164.29 | 2.48 ± 0.06 | 0.28 | Se 82% |
| 169.99 | A | 169.66 | 170.35 | -1.55 ± 0.12 | -0.17 | F 70%, Se 27%; turns SiF groups |
| 171.07 | A | 171.03 | 171.10 | -0.16 ± 0.02 | -0.02 | F 57%, Se 34% |
| 172.28 | A | 172.66 | 171.91 | 1.66 ± 0.04 | 0.18 | Se 78% |
| 173.02 | A | 174.31 | 171.73 | 5.73 ± 0.18 | 0.62 | Se 57%, Fe 39% |
| 175.81 | A | 176.98 | 174.59 | 5.32 ± 0.26 | 0.57 | Se 73%, Fe 26% |
| 177.34 | A | 178.97 | 175.73 | 7.22 ± 0.19 | 0.76 | Se 53%, Fe 46% |
| 191.13 | A | 192.66 | 189.56 | 6.89 ± 0.30 | 0.68 | Fe 64%, Se 36% |
| 194.70 | A | 195.25 | 194.17 | 2.41 ± 0.06 | 0.23 | Se 50%, Fe 49% |
| 196.82 | A | 196.90 | 196.73 | 0.38 ± 0.05 | 0.04 | Fe 69%, Se 30% |
| 200.31 | A | 201.42 | 199.17 | 5.01 ± 0.23 | 0.47 | Fe 67%, Se 33% |
| 204.11 | A | 205.58 | 202.63 | 6.56 ± 0.22 | 0.60 | Se 51%, Fe 47% |
| 204.77 | A | 205.48 | 204.05 | 3.18 ± 0.13 | 0.29 | Fe 65%, Se 30% |
| 205.86 | A | 206.66 | 205.24 | 3.17 ± 0.31 | 0.29 | F 60%, Se 28% |
| 212.13 | A | 213.34 | 210.93 | 5.35 ± 0.17 | 0.47 | Se 51%, Fe 43% |
| 213.42 | A | 214.00 | 212.87 | 2.51 ± 0.03 | 0.22 | Se 87% |
| 214.32 | A | 215.07 | 213.60 | 3.28 ± 0.07 | 0.29 | Se 61%, F 21%, Fe 18% |
| 215.16 | A | 215.81 | 214.53 | 2.86 ± 0.06 | 0.25 | Se 90% |
| 218.16 | A | 219.10 | 217.30 | 4.01 ± 0.05 | 0.34 | Se 36%, F 34%, Fe 29% |
| 223.72 | A | 224.24 | 223.19 | 2.34 ± 0.10 | 0.20 | Fe 56%, Se 41% |
| 232.24 | A | 233.43 | 231.04 | 5.31 ± 0.21 | 0.43 | Se 77%, Fe 22% |
| 232.96 | A | 234.12 | 231.76 | 5.26 ± 0.26 | 0.42 | Se 75%, Fe 24% |
| 234.23 | A | 235.11 | 233.31 | 4.00 ± 0.22 | 0.32 | Fe 72%, Se 28% |
| 242.97 | A | 243.37 | 242.58 | 1.76 ± 0.04 | 0.14 | Se 99% |
| 244.70 | A | 245.14 | 244.26 | 1.94 ± 0.06 | 0.15 | Se 99% |
| 245.10 | A | 245.94 | 244.23 | 3.80 ± 0.19 | 0.29 | Fe 69%, Se 31% |
| 248.08 | A | 248.60 | 247.52 | 2.40 ± 0.16 | 0.18 | Fe 73%, Se 27% |
| 252.10 | A | 252.62 | 251.58 | 2.30 ± 0.09 | 0.17 | Fe 67%, Se 30% |
| 271.11 | A | 272.14 | 270.08 | 4.59 ± 0.16 | 0.32 | Fe 73%, Se 27% |
| 280.39 | A | 281.03 | 279.72 | 2.90 ± 0.18 | 0.19 | Fe 72%, Se 28% |
| 287.39 | A | 288.22 | 286.59 | 3.61 ± 0.05 | 0.24 | Se 47%, Si 29%, F 24% |
| 296.95 | A | 297.89 | 295.99 | 4.23 ± 0.20 | 0.27 | Se 49%, Si 27%, F 23% |
| 334.73 | A | 335.90 | 333.32 | 5.74 ± 0.70 | 0.32 | Si 77%, Se 23%; stretches Si–Se |
| 336.37 | A | 337.72 | 335.02 | 6.02 ± 0.22 | 0.33 | Si 76%, Se 24%; stretches Si–Se |
| 336.93 | A | 338.52 | 335.33 | 7.10 ± 0.25 | 0.39 | Si 76%, Se 24%; stretches Si–Se |
| 339.31 | A | 340.40 | 338.20 | 4.89 ± 0.19 | 0.27 | Si 77%, Se 23%; stretches Si–Se |
| 343.66 | A | 345.01 | 342.30 | 6.01 ± 0.22 | 0.33 | Si 77%, Se 23%; stretches Si–Se |
| 344.89 | A | 346.34 | 343.43 | 6.48 ± 0.23 | 0.35 | Si 77%, Se 23%; stretches Si–Se |
| 346.28 | A | 346.93 | 345.64 | 2.88 ± 0.08 | 0.16 | Si 80%, Se 20%; stretches Si–Se |
| 348.67 | A | 349.59 | 347.76 | 4.06 ± 0.12 | 0.22 | Si 80%, Se 20%; stretches Si–Se |
| 351.74 | A | 352.50 | 350.98 | 3.37 ± 0.12 | 0.18 | Si 78%, Se 21%; stretches Si–Se |
| 363.58 | A | 365.45 | 361.70 | 8.35 ± 0.29 | 0.43 | Si 78%, Se 22%; stretches Si–Se |
| 414.50 | A | 418.26 | 409.40 | 19.71 ± 3.61 | 0.89 | Si 82%, Se 18%; stretches Si–Se |
| 417.04 | A | 418.85 | 415.20 | 8.12 ± 0.33 | 0.36 | Si 81%, Se 19%; stretches Si–Se |
| 444.81 | A | 444.65 | 444.94 | -0.64 ± 0.04 | -0.03 | Si 78%, Se 22%; stretches Si–Se |
| 452.32 | A | 452.36 | 452.25 | 0.25 ± 0.09 | 0.01 | Si 79%, Se 21%; stretches Si–Se |
| 459.24 | A | 460.59 | 457.87 | 6.06 ± 0.24 | 0.25 | Si 83%, Se 17%; stretches Si–Se |
| 467.65 | A | 469.25 | 466.01 | 7.19 ± 0.32 | 0.29 | Si 83%, Se 17%; stretches Si–Se |
| 482.41 | A | 482.94 | 481.86 | 2.40 ± 0.14 | 0.09 | Si 84%, Se 15%; stretches Si–Se |
| 485.89 | A | 486.44 | 485.31 | 2.51 ± 0.15 | 0.10 | Si 85%, Se 15%; stretches Si–Se |
| 493.50 | A | 494.09 | 492.88 | 2.69 ± 0.15 | 0.10 | Si 83%, Se 15%; stretches Si–Se |
| 500.40 | A | 501.28 | 499.39 | 4.18 ± 0.43 | 0.16 | Si 85%; stretches Si–Se |
| 510.86 | A | 511.59 | 510.10 | 3.31 ± 0.18 | 0.12 | Si 88%; stretches Si–Se |
| 515.51 | A | 516.31 | 514.66 | 3.67 ± 0.24 | 0.13 | Si 86%; stretches Si–Se |
| 866.62 | A | 866.07 | 866.99 | -2.04 ± 0.33 | -0.04 | F 57%, Si 43%; stretches Si–F |
| 884.06 | A | 883.18 | 884.75 | -3.49 ± 0.32 | -0.07 | F 57%, Si 43%; stretches Si–F |

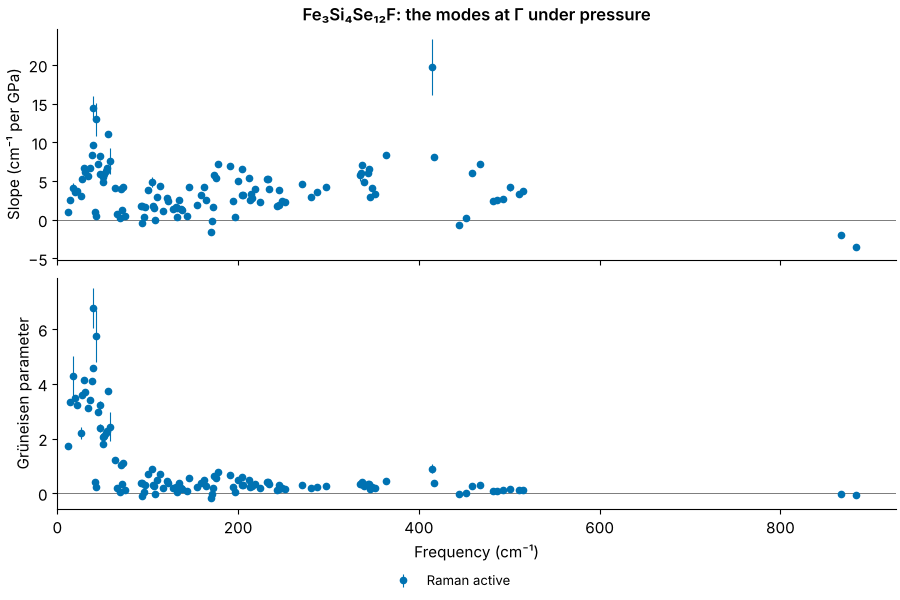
The slope with pressure (top) and the Grüneisen parameter (bottom) of each mode at Γ of polymorph S2 of Fe3Si4Se12F. An error bar is half the difference between the slopes from squeezing and from stretching.

The error bars are numerical, and rounded up. They leave out the functional's own error, which is usually the larger, and all effects of temperature.


```
Our DFT code, r²SCAN+rVV10+U with spin, the stress and forces of a strained cell: 40 atoms (P1 at rest), 11×4×2 k-points, 500 eV, 7.6 min (median of 12 runs) on one NVIDIA H100 GPU
Our DFT code, r²SCAN+rVV10+U with spin, the forces in the squeezed cell: 40 atoms (P1 at rest), 10×3×2 k-points, 500 eV, 24 s (median of 241 runs) on one NVIDIA H100 GPU
Our DFT code, r²SCAN+rVV10+U with spin, the forces in the stretched cell: 40 atoms (P1 at rest), 10×3×2 k-points, 500 eV, 26 s (median of 241 runs) on one NVIDIA H100 GPU
```

## Thermal expansion and heat capacity of polymorph S2

The phonons here are calculated in the learned interatomic potential that was used for the structure search.

A harmonic crystal doesn't expand. A real one does because its frequencies change with strain, so that straining it can lower the phonons' free energy at the cost of some elastic energy. Two routes are taken. The first expands to first order about the static structure, which gives every direction. The second finds the least of the free energy over several volumes, which also gives the bulk modulus against temperature, but it keeps the static shape of the cell at each volume. Neither includes the change of frequency that the phonons' own amplitudes bring.

### Polymorph S2

The structure (P1, 40 atoms) was taken from DFT and relaxed again in the learned potential, since phonons need a structure at rest in the forces that are used. Its volume went from 23.803 to 23.509 Å³ per atom, a change of −1.2%, and the furthest that an atom moved within the cell was 0.098 Å. The conventional cell is then a = 3.497, b = 12.037 and c = 22.906 Å, with α = 77.2°, β = 90.0° and γ = 90.0°.

The force constants come from moving each of the 40 atoms of the primitive cell by ±0.02 Å along three axes, in a supercell of 1720 atoms whose shortest repeat is 36.1 Å. On a mesh of 20×6×4 wave vectors, which avoids Γ, the frequencies reach 27.16 THz and average 6.15 THz. The lowest is 0.16 THz, so none is imaginary.

The mesh's modes are spread as follows, per atom of the crystal. Each mode is divided among the elements by their shares of its kinetic energy.

| Frequency (THz) | All | F | Si | Fe | Se |
| --- | --- | --- | --- | --- | --- |
| 0.00 to 0.91 | 0.0536 | 0.0013 | 0.0048 | 0.0057 | 0.0418 |
| 0.91 to 1.81 | 0.3173 | 0.0121 | 0.0199 | 0.0341 | 0.2512 |
| 1.81 to 2.72 | 0.4003 | 0.0098 | 0.0216 | 0.0627 | 0.3063 |
| 2.72 to 3.62 | 0.3310 | 0.0109 | 0.0221 | 0.0383 | 0.2597 |
| 3.62 to 4.53 | 0.3527 | 0.0096 | 0.0211 | 0.0151 | 0.3070 |
| 4.53 to 5.43 | 0.2042 | 0.0110 | 0.0164 | 0.0084 | 0.1684 |
| 5.43 to 6.34 | 0.1768 | 0.0266 | 0.0016 | 0.0751 | 0.0735 |
| 6.34 to 7.24 | 0.3666 | 0.0270 | 0.0015 | 0.1481 | 0.1899 |
| 7.24 to 8.15 | 0.1125 | 0.0002 | 0.0006 | 0.0400 | 0.0718 |
| 8.15 to 9.05 | 0.0825 | 0.0109 | 0.0134 | 0.0217 | 0.0364 |
| 9.05 to 9.96 | 0.0025 | 0.0005 | 0.0007 | 0.0001 | 0.0012 |
| 9.96 to 10.86 | 0.0050 | 0.0000 | 0.0038 | 0.0000 | 0.0012 |
| 10.86 to 11.77 | 0.1174 | 0.0000 | 0.0934 | 0.0000 | 0.0239 |
| 11.77 to 12.67 | 0.1259 | 0.0001 | 0.1027 | 0.0004 | 0.0227 |
| 12.67 to 13.58 | 0.1108 | 0.0002 | 0.0951 | 0.0003 | 0.0153 |
| 13.58 to 14.48 | 0.1183 | 0.0007 | 0.0987 | 0.0001 | 0.0189 |
| 14.48 to 15.39 | 0.0525 | 0.0003 | 0.0441 | 0.0000 | 0.0082 |
| 15.39 to 16.30 | 0.0183 | 0.0000 | 0.0160 | 0.0000 | 0.0023 |
| 16.30 to 17.20 | 0.0017 | 0.0000 | 0.0015 | 0.0000 | 0.0002 |
| 26.25 to 27.16 | 0.0500 | 0.0288 | 0.0212 | 0.0000 | 0.0000 |

#### Heat capacity and entropy

With x = hν/kT, a mode adds k·x²eˣ/(eˣ − 1)² to the heat capacity, k[x/(eˣ − 1) − ln(1 − e⁻ˣ)] to the entropy, and hν/2 + kT ln(1 − e⁻ˣ) to the free energy. These are averaged over the mesh, and given per atom. The mean square frequency is 60.51 THz², which corresponds to a Debye temperature of (h/k)·√(5⟨ν²⟩/3) = 482 K.

| T (K) | Free energy (meV) | Energy (meV) | Entropy (k) | Cv (k) | Cv (J/(g K)) |
| --- | --- | --- | --- | --- | --- |
| 0 | 38.15 | 38.15 | 0.0000 | 0.0000 | 0.0000 |
| 30 | 37.95 | 38.60 | 0.2520 | 0.4949 | 0.0660 |
| 40 | 37.66 | 39.14 | 0.4281 | 0.7382 | 0.0985 |
| 50 | 37.21 | 39.87 | 0.6173 | 0.9619 | 0.1283 |
| 75 | 35.36 | 42.46 | 1.0986 | 1.4194 | 0.1894 |
| 100 | 32.50 | 45.90 | 1.5551 | 1.7526 | 0.2338 |
| 125 | 28.69 | 49.95 | 1.9740 | 1.9991 | 0.2667 |
| 150 | 24.02 | 54.47 | 2.3557 | 2.1851 | 0.2915 |
| 200 | 12.39 | 64.47 | 3.0220 | 2.4381 | 0.3253 |
| 250 | −1.88 | 75.34 | 3.5841 | 2.5941 | 0.3461 |
| 300 | −18.38 | 86.75 | 4.0667 | 2.6952 | 0.3595 |
| 350 | −36.83 | 98.52 | 4.4876 | 2.7639 | 0.3687 |
| 400 | −56.98 | 110.54 | 4.8600 | 2.8123 | 0.3752 |
| 450 | −78.66 | 122.73 | 5.1934 | 2.8475 | 0.3799 |
| 500 | −101.69 | 135.06 | 5.4948 | 2.8739 | 0.3834 |
| 600 | −151.38 | 160.00 | 6.0223 | 2.9099 | 0.3882 |
| 700 | −205.26 | 185.18 | 6.4727 | 2.9326 | 0.3912 |
| 800 | −262.77 | 210.52 | 6.8653 | 2.9478 | 0.3932 |
| 900 | −323.46 | 235.97 | 7.2132 | 2.9584 | 0.3947 |
| 1000 | −386.98 | 261.50 | 7.5253 | 2.9661 | 0.3957 |

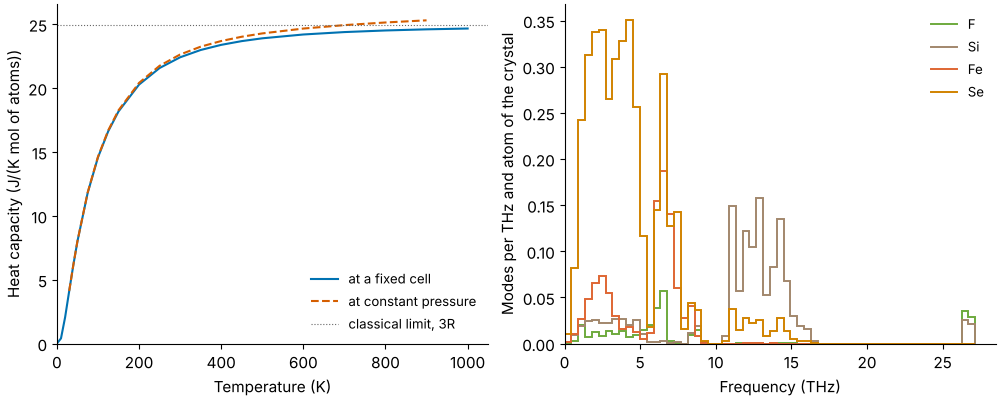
The lattice's heat capacity in S2 (left), and the density of the phonons from which it comes, divided among the elements by their shares of each mode's kinetic energy (right). The curve at constant pressure ends before the strain from warming passes 1.7% in the mean or 3% in one direction.

#### Stiffness

The cell was strained by ±0.6% in each of the six Voigt directions, with shears as engineering strains, and its atoms were relaxed each time. x, y and z are the Cartesian axes in which the conventional cell's unit vectors are a = (1.000, 0.000, 0.000), b = (0.000, 1.000, 0.000), c = (0.000, 0.221, 0.975). Stresses are in GPa, and positive in tension.

| Strain | xx | yy | zz | yz | xz | xy | Energy (meV/atom) | Largest shift (Å) |
| --- | --- | --- | --- | --- | --- | --- | --- | --- |
| +xx | 0.666 | 0.038 | 0.037 | −0.008 | 0.000 | 0.000 | 0.297 | 0.011 |
| −xx | −0.689 | −0.040 | −0.038 | 0.009 | 0.000 | 0.000 | 0.304 | 0.011 |
| +yy | 0.038 | 0.221 | 0.045 | −0.009 | 0.000 | 0.000 | 0.101 | 0.014 |
| −yy | −0.041 | −0.236 | −0.050 | 0.009 | 0.000 | 0.000 | 0.103 | 0.014 |
| +zz | 0.036 | 0.045 | 0.166 | 0.013 | 0.000 | 0.000 | 0.074 | 0.043 |
| −zz | −0.039 | −0.050 | −0.184 | −0.015 | 0.000 | 0.000 | 0.080 | 0.042 |
| +yz | −0.009 | −0.010 | 0.013 | 0.041 | 0.000 | 0.000 | 0.018 | 0.023 |
| −yz | 0.008 | 0.007 | −0.015 | −0.041 | 0.000 | 0.000 | 0.018 | 0.024 |
| +xz | 0.000 | −0.001 | 0.000 | 0.001 | 0.038 | −0.001 | 0.019 | 0.034 |
| −xz | 0.000 | −0.001 | 0.000 | 0.001 | −0.038 | 0.001 | 0.019 | 0.034 |
| +xy | 0.000 | −0.001 | −0.001 | 0.000 | −0.001 | 0.048 | 0.023 | 0.034 |
| −xy | 0.000 | −0.001 | −0.001 | 0.000 | 0.001 | −0.048 | 0.023 | 0.034 |

Each column of the stiffness is the difference between two such stresses over 0.012. So C₁₁ = (0.666 − (−0.689))/0.012 = 112.9 GPa. Making the matrix symmetric and giving it the relaxed structure's symmetry changes no entry by more than 0.1 GPa.

| C (GPa) | xx | yy | zz | yz | xz | xy |
| --- | --- | --- | --- | --- | --- | --- |
| xx | 112.9 | 6.5 | 6.3 | −1.4 | 0.0 | 0.0 |
| yy | 6.5 | 38.1 | 7.9 | −1.5 | 0.0 | 0.0 |
| zz | 6.3 | 7.9 | 29.1 | 2.4 | 0.0 | 0.0 |
| yz | −1.4 | −1.5 | 2.4 | 6.9 | 0.0 | 0.0 |
| xz | 0.0 | 0.0 | 0.0 | 0.0 | 6.3 | −0.2 |
| xy | 0.0 | 0.0 | 0.0 | 0.0 | −0.2 | 7.9 |

Its least eigenvalue is 6.3 GPa, so it resists every strain. Its inverse is the compliance S, and one over the sum of S's upper left nine entries is the static bulk modulus under even pressure, 18.7 GPa.

#### Grüneisen parameters

The force constants were calculated again in each of the twelve strained cells. A mode with eigenvector e and angular frequency ω then has γᵢ = −⟨e|∂D/∂εᵢ|e⟩/(2ω²) = −∂ln ω/∂εᵢ, where D is the dynamical matrix, and its volume parameter is the mean of γ along x, y and z. The optical modes at Γ are these. Each tensor is given the relaxed structure's symmetry, since a supercell can have less. Modes within 0.005 THz share their mean. No separate long-range electric term is added to the phonons, so the splitting of longitudinal from transverse optical modes is missing at Γ and rough near it.

| Mode | THz | Mostly | γ xx | γ yy | γ zz | γ volume |
| --- | --- | --- | --- | --- | --- | --- |
| 4 | 0.41 | Se 81% | 0.71 | 3.52 | 1.77 | 2.00 |
| 5 | 0.46 | Se 80% | 3.67 | 5.22 | 2.87 | 3.92 |
| 6 | 0.56 | Se 86% | 2.07 | 3.75 | 2.66 | 2.83 |
| 7 | 0.70 | Se 75% | 1.79 | 4.82 | 2.87 | 3.16 |
| 8 | 0.71 | Se 72% | 1.13 | 2.25 | 1.44 | 1.61 |
| 9 | 0.77 | Se 98% | −3.06 | −6.55 | 2.77 | −2.28 |
| 10 | 0.81 | Se 73% | 0.49 | 1.22 | 1.42 | 1.04 |
| 11 | 0.81 | Se 76% | 0.85 | 4.67 | 5.06 | 3.53 |
| 12 | 0.96 | Se 85% | 1.65 | 5.78 | 3.70 | 3.71 |
| 13 | 0.97 | Se 79% | 1.61 | 3.94 | 5.14 | 3.56 |
| 14 | 1.01 | Se 100% | −2.19 | −1.83 | 0.81 | −1.07 |
| 15 | 1.10 | Se 77% | 1.23 | 3.77 | 3.23 | 2.75 |
| 16 | 1.12 | Se 76% | 1.83 | 4.35 | 1.04 | 2.41 |
| 17 | 1.19 | Se 79% | 1.62 | 2.71 | 4.29 | 2.87 |
| 18 | 1.21 | Se 79% | 1.38 | 5.38 | 4.34 | 3.70 |
| 19 | 1.26 | Se 80% | 1.59 | 2.84 | 4.17 | 2.87 |
| 20 | 1.38 | Se 87% | 1.61 | 4.44 | 1.70 | 2.58 |
| 21 | 1.40 | Se 66% | 1.18 | 2.00 | 2.55 | 1.91 |
| 22 | 1.40 | Se 82% | 1.18 | 2.00 | 2.55 | 1.91 |
| 23 | 1.45 | Se 67% | 0.81 | 0.41 | 0.79 | 0.67 |
| 24 | 1.56 | Se 82% | 1.69 | 3.47 | 2.74 | 2.64 |
| 25 | 1.58 | Se 78% | 0.61 | 1.07 | 2.72 | 1.46 |
| 26 | 1.61 | Se 71% | −0.26 | −0.36 | −0.07 | −0.23 |
| 27 | 1.69 | Se 82% | 2.03 | 2.55 | 1.96 | 2.18 |
| 28 | 1.72 | Se 86% | 1.11 | 6.73 | 2.30 | 3.38 |
| 29 | 1.81 | Se 76% | 1.89 | 1.45 | 0.66 | 1.33 |
| 30 | 1.91 | Se 78% | −0.07 | 1.58 | 0.20 | 0.57 |
| 31 | 2.05 | Se 75% | −0.21 | 0.20 | 0.14 | 0.04 |
| 32 | 2.06 | Se 73% | 1.36 | 1.13 | 1.10 | 1.20 |
| 33 | 2.13 | Se 75% | −0.11 | 0.43 | 0.19 | 0.17 |
| 34 | 2.21 | Se 69% | 1.04 | 0.82 | 2.22 | 1.36 |
| 35 | 2.26 | Se 67% | 1.51 | 0.00 | 0.27 | 0.59 |
| 36 | 2.34 | Se 66% | 1.11 | 0.80 | 1.21 | 1.04 |
| 37 | 2.38 | Se 69% | 1.90 | 0.19 | 0.97 | 1.02 |
| 38 | 2.77 | Se 71% | −0.26 | −0.17 | −0.02 | −0.15 |
| 39 | 2.81 | Se 72% | 0.21 | 0.93 | 0.48 | 0.54 |
| 40 | 2.83 | Se 90% | 0.02 | −0.41 | 0.06 | −0.11 |
| 41 | 2.86 | Se 90% | 0.10 | −0.44 | 0.17 | −0.06 |
| 42 | 2.94 | Se 86% | 0.17 | 1.57 | 0.28 | 0.67 |
| 43 | 3.13 | Se 74% | 0.00 | 0.51 | 0.34 | 0.29 |
| 44 | 3.14 | Se 75% | 0.14 | 0.18 | 0.09 | 0.13 |
| 45 | 3.22 | Se 93% | 0.08 | 0.45 | 0.00 | 0.18 |
| 46 | 3.35 | Se 93% | 0.36 | 0.79 | 0.29 | 0.48 |
| 47 | 3.38 | Se 91% | 1.76 | 0.38 | −0.38 | 0.59 |
| 48 | 3.42 | Se 97% | 0.41 | 0.38 | 0.26 | 0.35 |
| 49 | 3.51 | Se 84% | 0.25 | 0.55 | 0.05 | 0.28 |
| 50 | 3.60 | Se 86% | 0.01 | 1.03 | 0.63 | 0.56 |
| 51 | 3.65 | Se 94% | 1.72 | 0.48 | 0.58 | 0.93 |
| 52 | 3.79 | Se 77% | −0.04 | 0.60 | 0.76 | 0.44 |
| 53 | 3.89 | Se 94% | 0.28 | 0.20 | 0.14 | 0.21 |
| 54 | 3.95 | Se 85% | −0.39 | 0.30 | 0.46 | 0.12 |
| 55 | 3.99 | Se 87% | 0.17 | −0.08 | 0.04 | 0.05 |
| 56 | 4.06 | Se 87% | 0.27 | 0.01 | 0.21 | 0.16 |
| 57 | 4.08 | Se 100% | 1.26 | 0.36 | 0.39 | 0.67 |
| 58 | 4.09 | Se 100% | 1.36 | 0.33 | 0.49 | 0.73 |
| 59 | 4.20 | Se 87% | 0.42 | 0.34 | 0.41 | 0.39 |
| 60 | 4.20 | Se 88% | 0.42 | 0.34 | 0.41 | 0.39 |
| 61 | 4.52 | Se 86% | 0.06 | 0.29 | 0.21 | 0.19 |
| 62 | 4.76 | Se 77% | 0.63 | 0.41 | 0.34 | 0.46 |
| 63 | 4.86 | Se 86% | 0.29 | 0.23 | 0.18 | 0.23 |
| 64 | 4.87 | Se 93% | 0.48 | 0.83 | 0.28 | 0.53 |
| 65 | 4.91 | Se 87% | 0.98 | 0.59 | 0.52 | 0.70 |
| 66 | 5.11 | Se 89% | 0.62 | 0.52 | 0.35 | 0.49 |
| 67 | 5.18 | F 72% | −0.43 | −0.10 | −0.14 | −0.22 |
| 68 | 5.18 | F 70% | −0.43 | −0.10 | −0.14 | −0.22 |
| 69 | 5.95 | Fe 67% | 0.17 | 0.85 | 0.37 | 0.46 |
| 70 | 5.99 | Fe 68% | 2.18 | 0.63 | −0.14 | 0.89 |
| 71 | 6.02 | Fe 65% | 0.21 | 0.84 | 0.48 | 0.51 |
| 72 | 6.09 | Fe 60% | 0.82 | 0.00 | 0.15 | 0.32 |
| 73 | 6.23 | F 56% | 0.81 | 0.10 | 0.29 | 0.40 |
| 74 | 6.32 | Fe 71% | 2.36 | 0.64 | 0.99 | 1.33 |
| 75 | 6.34 | Se 62% | 0.70 | 0.43 | 0.28 | 0.47 |
| 76 | 6.40 | Se 73% | 0.56 | 0.64 | 0.02 | 0.41 |
| 77 | 6.46 | Fe 62% | 0.78 | 0.17 | 0.63 | 0.53 |
| 78 | 6.55 | F 66% | 0.50 | −0.07 | 0.42 | 0.28 |
| 79 | 6.61 | Se 97% | 0.64 | 0.09 | 0.17 | 0.30 |
| 80 | 6.66 | Fe 63% | 0.86 | 0.58 | 0.46 | 0.63 |
| 81 | 6.66 | Se 96% | 0.86 | 0.58 | 0.46 | 0.63 |
| 82 | 6.70 | Fe 58% | 1.04 | 0.85 | 0.73 | 0.87 |
| 83 | 6.90 | Fe 61% | 1.35 | 0.28 | 0.22 | 0.61 |
| 84 | 6.91 | Fe 68% | 1.59 | 0.23 | 0.44 | 0.75 |
| 85 | 6.94 | Fe 72% | 1.49 | 0.52 | 0.44 | 0.82 |
| 86 | 6.99 | Fe 72% | 1.69 | 0.51 | 0.61 | 0.94 |
| 87 | 7.16 | Se 62% | 0.73 | 0.44 | 0.09 | 0.42 |
| 88 | 7.22 | Se 57% | 0.79 | 0.32 | 0.18 | 0.43 |
| 89 | 7.40 | Fe 67% | 1.78 | 0.26 | 0.23 | 0.76 |
| 90 | 7.47 | Fe 69% | 1.94 | 0.22 | 0.49 | 0.89 |
| 91 | 7.51 | Se 99% | 0.35 | 0.19 | 0.11 | 0.22 |
| 92 | 7.57 | Se 100% | 0.35 | 0.21 | 0.10 | 0.22 |
| 93 | 8.48 | Fe 62% | 1.25 | 0.08 | 0.29 | 0.54 |
| 94 | 8.67 | Fe 52% | 1.06 | 0.09 | 0.51 | 0.55 |
| 95 | 8.74 | Se 47% | 0.49 | 0.07 | 0.31 | 0.29 |
| 96 | 9.09 | Se 46% | 0.66 | 0.09 | 0.36 | 0.37 |
| 97 | 10.75 | Si 75% | 1.57 | 0.08 | 0.15 | 0.60 |
| 98 | 10.78 | Si 75% | 1.56 | 0.08 | 0.23 | 0.62 |
| 99 | 10.95 | Si 80% | 0.02 | 0.24 | 0.07 | 0.11 |
| 100 | 10.98 | Si 77% | 1.42 | 0.04 | 0.01 | 0.49 |
| 101 | 11.00 | Si 76% | 1.46 | 0.06 | 0.18 | 0.57 |
| 102 | 11.01 | Si 80% | 0.74 | 0.14 | 0.14 | 0.34 |
| 103 | 11.01 | Si 77% | 0.74 | 0.14 | 0.14 | 0.34 |
| 104 | 11.04 | Si 76% | 1.48 | 0.12 | 0.15 | 0.58 |
| 105 | 11.33 | Si 78% | 1.52 | 0.10 | −0.05 | 0.52 |
| 106 | 11.64 | Si 77% | 1.38 | 0.06 | 0.40 | 0.61 |
| 107 | 12.08 | Si 82% | −0.33 | 0.49 | 0.13 | 0.10 |
| 108 | 12.48 | Si 81% | −0.44 | 0.57 | 0.09 | 0.07 |
| 109 | 14.33 | Si 82% | 0.81 | 0.26 | 0.02 | 0.37 |
| 110 | 14.43 | Si 79% | 0.19 | 0.01 | 0.11 | 0.10 |
| 111 | 14.51 | Si 83% | 0.85 | 0.32 | 0.03 | 0.40 |
| 112 | 14.67 | Si 79% | 0.02 | 0.05 | 0.11 | 0.06 |
| 113 | 14.93 | Si 83% | 0.54 | −0.01 | 0.03 | 0.19 |
| 114 | 15.00 | Si 84% | 0.67 | 0.04 | 0.01 | 0.24 |
| 115 | 15.17 | Si 84% | 0.78 | 0.01 | 0.03 | 0.27 |
| 116 | 15.57 | Si 84% | 0.59 | 0.05 | 0.07 | 0.24 |
| 117 | 16.07 | Si 87% | 0.67 | −0.04 | 0.07 | 0.24 |
| 118 | 16.41 | Si 88% | 0.71 | 0.08 | 0.11 | 0.30 |
| 119 | 26.95 | F 57% | 0.10 | 0.00 | −0.03 | 0.02 |
| 120 | 27.16 | F 57% | −0.02 | 0.01 | −0.12 | −0.05 |

Over the whole mesh, with the branches numbered by frequency at each wave vector:

| Branch | Range (THz) | Mean γ | Its standard deviation | Heat capacity at 300 K (k) | Mostly |
| --- | --- | --- | --- | --- | --- |
| 1 | 0.16 to 1.12 | 0.66 | 0.90 | 0.998 | Se 77% |
| 2 | 0.22 to 1.19 | 1.19 | 0.46 | 0.998 | Se 76% |
| 3 | 0.36 to 1.74 | 1.10 | 0.85 | 0.997 | Se 79% |
| 4 | 0.45 to 1.85 | 1.32 | 0.82 | 0.996 | Se 77% |
| 5 | 0.56 to 1.90 | 1.24 | 0.76 | 0.996 | Se 77% |
| 6 | 0.67 to 1.95 | 1.25 | 0.76 | 0.996 | Se 78% |
| 7 | 0.71 to 1.98 | 1.24 | 0.91 | 0.995 | Se 76% |
| 8 | 0.76 to 2.04 | 1.27 | 0.83 | 0.995 | Se 77% |
| 9 | 0.80 to 2.10 | 1.23 | 0.86 | 0.995 | Se 77% |
| 10 | 0.85 to 2.15 | 1.03 | 0.92 | 0.994 | Se 78% |
| 11 | 0.87 to 2.19 | 1.21 | 0.89 | 0.994 | Se 79% |
| 12 | 0.91 to 2.22 | 1.18 | 0.85 | 0.994 | Se 82% |
| 13 | 0.94 to 2.25 | 1.09 | 0.95 | 0.993 | Se 82% |
| 14 | 1.03 to 2.27 | 0.93 | 0.71 | 0.993 | Se 81% |
| 15 | 1.03 to 2.33 | 0.94 | 0.82 | 0.993 | Se 81% |
| 16 | 1.10 to 2.39 | 1.15 | 0.78 | 0.993 | Se 84% |
| 17 | 1.14 to 2.40 | 1.14 | 0.72 | 0.992 | Se 83% |
| 18 | 1.21 to 2.42 | 1.16 | 0.88 | 0.992 | Se 80% |
| 19 | 1.27 to 2.47 | 1.08 | 0.69 | 0.992 | Se 78% |
| 20 | 1.33 to 2.57 | 0.95 | 0.67 | 0.991 | Se 76% |
| 21 | 1.36 to 2.59 | 1.04 | 0.79 | 0.991 | Se 74% |
| 22 | 1.42 to 2.64 | 0.84 | 0.66 | 0.990 | Se 75% |
| 23 | 1.48 to 2.68 | 0.82 | 0.60 | 0.990 | Se 75% |
| 24 | 1.50 to 2.73 | 0.77 | 0.56 | 0.989 | Se 75% |
| 25 | 1.54 to 2.75 | 0.73 | 0.66 | 0.989 | Se 74% |
| 26 | 1.57 to 2.77 | 0.74 | 0.56 | 0.988 | Se 78% |
| 27 | 1.61 to 2.81 | 0.82 | 0.51 | 0.988 | Se 79% |
| 28 | 1.65 to 2.87 | 0.75 | 0.61 | 0.987 | Se 74% |
| 29 | 1.80 to 2.94 | 0.78 | 0.30 | 0.987 | Se 78% |
| 30 | 1.99 to 2.99 | 0.77 | 0.32 | 0.986 | Se 74% |
| 31 | 2.06 to 3.02 | 0.69 | 0.35 | 0.985 | Se 71% |
| 32 | 2.12 to 3.05 | 0.57 | 0.36 | 0.984 | Se 72% |
| 33 | 2.17 to 3.11 | 0.55 | 0.22 | 0.983 | Se 72% |
| 34 | 2.20 to 3.15 | 0.67 | 0.27 | 0.983 | Se 73% |
| 35 | 2.27 to 3.41 | 0.54 | 0.42 | 0.981 | Se 78% |
| 36 | 2.30 to 3.47 | 0.50 | 0.36 | 0.980 | Se 76% |
| 37 | 2.40 to 3.49 | 0.50 | 0.30 | 0.979 | Se 77% |
| 38 | 2.51 to 3.54 | 0.35 | 0.24 | 0.978 | Se 82% |
| 39 | 2.75 to 3.60 | 0.38 | 0.22 | 0.977 | Se 78% |
| 40 | 2.85 to 3.62 | 0.30 | 0.22 | 0.977 | Se 79% |
| 41 | 2.86 to 3.68 | 0.42 | 0.35 | 0.976 | Se 83% |
| 42 | 2.89 to 3.79 | 0.54 | 0.41 | 0.975 | Se 87% |
| 43 | 2.94 to 3.80 | 0.47 | 0.27 | 0.974 | Se 77% |
| 44 | 3.14 to 3.83 | 0.46 | 0.33 | 0.974 | Se 82% |
| 45 | 3.19 to 4.04 | 0.39 | 0.35 | 0.972 | Se 87% |
| 46 | 3.28 to 4.11 | 0.55 | 0.37 | 0.971 | Se 90% |
| 47 | 3.39 to 4.12 | 0.49 | 0.23 | 0.970 | Se 82% |
| 48 | 3.45 to 4.14 | 0.49 | 0.21 | 0.969 | Se 86% |
| 49 | 3.52 to 4.17 | 0.54 | 0.23 | 0.968 | Se 87% |
| 50 | 3.60 to 4.17 | 0.52 | 0.23 | 0.967 | Se 84% |
| 51 | 3.65 to 4.34 | 0.62 | 0.28 | 0.965 | Se 86% |
| 52 | 3.77 to 4.37 | 0.63 | 0.27 | 0.964 | Se 86% |
| 53 | 3.84 to 4.50 | 0.47 | 0.24 | 0.963 | Se 88% |
| 54 | 3.92 to 4.51 | 0.49 | 0.28 | 0.962 | Se 88% |
| 55 | 3.98 to 4.53 | 0.52 | 0.29 | 0.961 | Se 88% |
| 56 | 4.03 to 4.64 | 0.46 | 0.20 | 0.960 | Se 87% |
| 57 | 4.09 to 4.72 | 0.56 | 0.13 | 0.959 | Se 87% |
| 58 | 4.09 to 4.75 | 0.55 | 0.16 | 0.959 | Se 86% |
| 59 | 4.19 to 4.93 | 0.37 | 0.16 | 0.957 | Se 88% |
| 60 | 4.20 to 4.95 | 0.48 | 0.21 | 0.957 | Se 89% |
| 61 | 4.42 to 5.10 | 0.36 | 0.20 | 0.954 | Se 86% |
| 62 | 4.50 to 5.11 | 0.41 | 0.19 | 0.952 | Se 85% |
| 63 | 4.61 to 5.19 | 0.43 | 0.11 | 0.950 | Se 86% |
| 64 | 4.63 to 5.28 | 0.39 | 0.10 | 0.949 | Se 85% |
| 65 | 4.68 to 5.31 | 0.38 | 0.14 | 0.948 | Se 86% |
| 66 | 4.70 to 5.46 | 0.43 | 0.14 | 0.946 | Se 88% |
| 67 | 5.19 to 5.91 | 0.28 | 0.29 | 0.934 | F 42% |
| 68 | 5.20 to 6.07 | 0.26 | 0.31 | 0.932 | Se 39% |
| 69 | 5.96 to 6.12 | 0.58 | 0.24 | 0.925 | Se 47% |
| 70 | 6.00 to 6.31 | 0.63 | 0.17 | 0.924 | Se 48% |
| 71 | 6.01 to 6.33 | 0.52 | 0.12 | 0.923 | Fe 43% |
| 72 | 6.07 to 6.36 | 0.47 | 0.14 | 0.922 | Fe 47% |
| 73 | 6.22 to 6.40 | 0.59 | 0.12 | 0.920 | Se 40% |
| 74 | 6.26 to 6.41 | 0.63 | 0.22 | 0.919 | Fe 46% |
| 75 | 6.30 to 6.43 | 0.63 | 0.19 | 0.918 | Se 45% |
| 76 | 6.34 to 6.48 | 0.52 | 0.10 | 0.917 | Se 45% |
| 77 | 6.39 to 6.56 | 0.52 | 0.12 | 0.916 | Se 55% |
| 78 | 6.40 to 6.56 | 0.38 | 0.08 | 0.914 | Se 66% |
| 79 | 6.43 to 6.68 | 0.38 | 0.10 | 0.913 | Se 75% |
| 80 | 6.50 to 6.70 | 0.46 | 0.12 | 0.912 | Se 69% |
| 81 | 6.60 to 6.72 | 0.66 | 0.23 | 0.911 | Se 53% |
| 82 | 6.63 to 6.76 | 0.74 | 0.09 | 0.910 | Fe 49% |
| 83 | 6.71 to 6.89 | 0.83 | 0.11 | 0.907 | Fe 60% |
| 84 | 6.73 to 6.91 | 0.71 | 0.14 | 0.907 | Fe 54% |
| 85 | 6.88 to 7.01 | 0.62 | 0.10 | 0.903 | Fe 52% |
| 86 | 6.90 to 7.06 | 0.59 | 0.15 | 0.902 | Fe 51% |
| 87 | 7.01 to 7.17 | 0.52 | 0.12 | 0.899 | Se 54% |
| 88 | 7.04 to 7.22 | 0.57 | 0.13 | 0.898 | Se 51% |
| 89 | 7.20 to 7.40 | 0.49 | 0.21 | 0.894 | Se 67% |
| 90 | 7.28 to 7.46 | 0.53 | 0.27 | 0.893 | Se 73% |
| 91 | 7.33 to 7.68 | 0.37 | 0.15 | 0.888 | Se 68% |
| 92 | 7.37 to 7.80 | 0.48 | 0.20 | 0.887 | Se 62% |
| 93 | 7.90 to 8.48 | 0.51 | 0.03 | 0.868 | Fe 62% |
| 94 | 8.07 to 8.67 | 0.55 | 0.02 | 0.862 | Fe 59% |
| 95 | 8.45 to 8.73 | 0.31 | 0.03 | 0.857 | Se 49% |
| 96 | 8.82 to 9.08 | 0.40 | 0.03 | 0.846 | Se 48% |
| 97 | 10.76 to 11.18 | 0.17 | 0.21 | 0.777 | Si 81% |
| 98 | 10.79 to 11.22 | 0.21 | 0.21 | 0.775 | Si 81% |
| 99 | 10.95 to 12.06 | 0.49 | 0.19 | 0.758 | Si 80% |
| 100 | 10.99 to 12.11 | 0.54 | 0.13 | 0.757 | Si 80% |
| 101 | 11.01 to 12.11 | 0.50 | 0.12 | 0.753 | Si 81% |
| 102 | 11.02 to 12.12 | 0.55 | 0.03 | 0.752 | Si 80% |
| 103 | 11.04 to 12.67 | 0.29 | 0.20 | 0.738 | Si 81% |
| 104 | 11.07 to 12.74 | 0.26 | 0.19 | 0.735 | Si 81% |
| 105 | 11.35 to 12.90 | 0.46 | 0.07 | 0.730 | Si 83% |
| 106 | 11.66 to 12.98 | 0.42 | 0.16 | 0.725 | Si 83% |
| 107 | 12.09 to 12.99 | 0.34 | 0.16 | 0.720 | Si 84% |
| 108 | 12.36 to 13.00 | 0.31 | 0.17 | 0.716 | Si 83% |
| 109 | 12.94 to 14.35 | 0.43 | 0.03 | 0.692 | Si 84% |
| 110 | 12.98 to 14.45 | 0.40 | 0.06 | 0.689 | Si 83% |
| 111 | 13.08 to 14.59 | 0.33 | 0.14 | 0.681 | Si 84% |
| 112 | 13.15 to 14.67 | 0.34 | 0.16 | 0.678 | Si 85% |
| 113 | 13.83 to 14.91 | 0.27 | 0.08 | 0.663 | Si 85% |
| 114 | 13.97 to 15.01 | 0.17 | 0.06 | 0.660 | Si 82% |
| 115 | 14.02 to 15.21 | 0.16 | 0.07 | 0.655 | Si 82% |
| 116 | 14.16 to 15.52 | 0.21 | 0.09 | 0.649 | Si 83% |
| 117 | 14.29 to 16.20 | 0.28 | 0.03 | 0.630 | Si 87% |
| 118 | 14.31 to 16.38 | 0.30 | 0.01 | 0.627 | Si 87% |
| 119 | 26.39 to 26.95 | 0.02 | 0.00 | 0.263 | F 57% |
| 120 | 26.49 to 27.16 | −0.05 | 0.00 | 0.260 | F 58% |

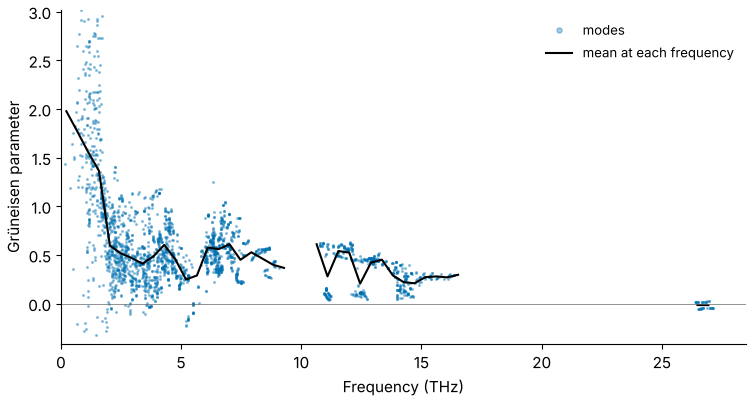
The volume Grüneisen parameters of 2,500 modes of S2 picked at random from the mesh, of which 19 lie outside the plot. A positive one softens as the crystal swells. Modes with a negative one hold 2.4% of the heat capacity at 300 K.

#### Expansion to first order

Warming at a fixed cell builds up a thermal pressure, positive in compression, whose slope with temperature is Σ c·γᵢ/V over the modes, where c is a mode's heat capacity. Letting the cell yield turns that into α = S·Σ c·γ/V. At 300 K, Cv = 2.6952 k per atom and V = 23.509 Å³ per atom, so Cv/V = 1.5829 MPa/K.

| Direction | γ, weighted by heat capacity | Thermal pressure's slope (MPa/K) | α (10⁻⁶/K) |
| --- | --- | --- | --- |
| xx | 0.654 | 1.035 | 6.38 |
| yy | 0.670 | 1.061 | 21.08 |
| zz | 0.531 | 0.841 | 23.46 |
| yz | −0.080 | −0.127 | −20.65 |
| xz | 0.000 | 0.000 | 0.01 |
| xy | 0.000 | 0.000 | 0.00 |

The first three add up to a volume coefficient of 50.9×10⁻⁶/K, and the shears are engineering strains. The tensor's principal values are 6.4, 11.9, 32.7×10⁻⁶/K. Zero-point motion alone swells the static cell by 0.45% in volume. The heat capacity at constant pressure adds T·V·α·C·α, which is 0.0262 k per atom at 300 K.

| T (K) | γ = αBV/Cv | α along a (10⁻⁶/K) | along b | along c | α volume | Volume over the static one (%) | Cp (J/(K mol of atoms)) |
| --- | --- | --- | --- | --- | --- | --- | --- |
| 30 | 1.315 | −0.75 | 10.26 | 9.07 | 20.43 | 0.475 | 4.119 |
| 40 | 1.116 | −0.45 | 12.73 | 11.02 | 25.86 | 0.498 | 6.146 |
| 50 | 0.991 | 0.06 | 14.41 | 12.38 | 29.94 | 0.526 | 8.012 |
| 75 | 0.828 | 1.48 | 16.94 | 14.63 | 36.88 | 0.611 | 11.832 |
| 100 | 0.749 | 2.70 | 18.35 | 16.01 | 41.24 | 0.709 | 14.621 |
| 125 | 0.703 | 3.66 | 19.22 | 16.92 | 44.14 | 0.816 | 16.691 |
| 150 | 0.673 | 4.39 | 19.79 | 17.53 | 46.16 | 0.929 | 18.259 |
| 200 | 0.636 | 5.39 | 20.48 | 18.26 | 48.66 | 1.166 | 20.405 |
| 250 | 0.615 | 6.00 | 20.85 | 18.66 | 50.06 | 1.414 | 21.744 |
| 300 | 0.602 | 6.38 | 21.07 | 18.89 | 50.92 | 1.666 | 22.627 |
| 350 | 0.593 | 6.64 | 21.21 | 19.04 | 51.47 | 1.922 | 23.240 |
| 400 | 0.587 | 6.81 | 21.31 | 19.14 | 51.84 | 2.181 | 23.684 |
| 450 | 0.583 | 6.94 | 21.38 | 19.21 | 52.10 | 2.440 | 24.018 |
| 500 | 0.580 | 7.03 | 21.43 | 19.25 | 52.30 | 2.701 | 24.278 |
| 600 | 0.575 | 7.16 | 21.49 | 19.32 | 52.55 | 3.226 | 24.659 |
| 700 | 0.572 | 7.23 | 21.53 | 19.36 | 52.71 | 3.752 | 24.928 |
| 800 | 0.571 | 7.28 | 21.56 | 19.38 | 52.81 | 4.280 | 25.134 |
| 900 | 0.569 | 7.32 | 21.58 | 19.40 | 52.88 | 4.808 | 25.303 |

Under 30 K the mesh is too coarse for the few modes that count. By 1000 K the strain from warming has passed 1.7% in the mean or 3% in one direction, and a theory of first order gives no value.

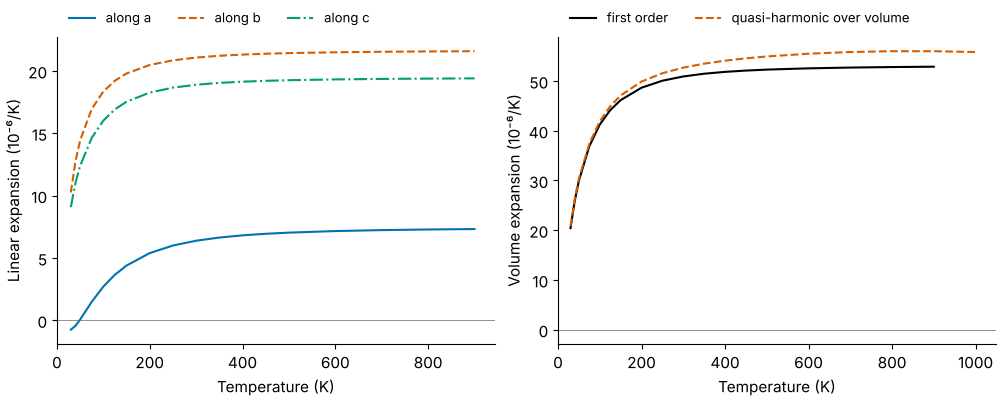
The coefficients of thermal expansion of S2, along the conventional cell's axes to first order (left) and of its volume (right). The first-order curves end before the strain from warming passes 1.7% in the mean or 3% in one direction. The quasi-harmonic curve ends where its least free energy leaves the volumes in the fit, or at 1,000 K.

#### The quasi-harmonic approximation over volume

At each of these volumes the cell's shape and the atoms were relaxed in the static potential, and the phonons were calculated again. Energies are in meV per atom, the static one being measured from the static minimum.

| Change (%) | Volume (Å³/atom) | Static energy | Static pressure (GPa) | Lowest mode (THz) | Mean (THz) | Phonons' free energy at 0 K | 300 K | 600 K | 900 K | In the fit |
| --- | --- | --- | --- | --- | --- | --- | --- | --- | --- | --- |
| −3.5 | 22.686 | 1.89 | 0.777 | 0.17 | 6.228 | 38.63 | −16.70 | −148.12 | −318.61 | yes |
| −2.0 | 23.039 | 0.59 | 0.413 | 0.17 | 6.192 | 38.41 | −17.46 | −149.59 | −320.80 | yes |
| −1.0 | 23.274 | 0.14 | 0.197 | 0.16 | 6.170 | 38.28 | −17.93 | −150.50 | −322.14 | yes |
| 0.0 | 23.509 | 0.00 | 0.000 | 0.16 | 6.150 | 38.15 | −18.38 | −151.38 | −323.46 | yes |
| 1.0 | 23.744 | 0.13 | −0.177 | 0.15 | 6.131 | 38.03 | −18.83 | −152.24 | −324.74 | yes |
| 2.0 | 23.979 | 0.51 | −0.336 | 0.14 | 6.113 | 37.92 | −19.27 | −153.10 | −326.02 | yes |
| 3.5 | 24.331 | 1.48 | −0.539 | 0.14 | 6.089 | 37.77 | −19.90 | −154.32 | −327.85 | yes |
| 5.0 | 24.684 | 2.86 | −0.701 | 0.13 | 6.069 | 37.65 | −20.45 | −155.41 | −329.47 | yes |
| 7.0 | 25.154 | 5.16 | −0.856 | 0.11 | 6.049 | 37.52 | −21.09 | −156.66 | −331.34 | yes |
| 9.5 | 25.742 | 8.46 | −0.906 | 0.06i | 6.040 | 37.47 | −21.48 | −157.41 | −332.44 | no |

Modes that are imaginary or under 0.1 THz are left out of the sums, and take their entropy with them. So the fit uses the longest run of volumes round the static one in which a real lowest mode keeps a third of its frequency, the share that is left out changes by under 0.05%, the cell relaxed, and the results lie on smooth curves.

The static energy is fitted by a third-order Birch–Murnaghan curve, which gives the calculated pressures within 0.02 GPa, and the phonons' free energy by a parabola, which misses it at 300 K by at most 0.025 meV per atom. Their sum F is least at the equilibrium volume. There B = V·∂²F/∂V², α = (∂s/∂V)/B with s the entropy, and Cp = Cv + T·V·B·α².

| T (K) | Volume (Å³/atom) | B (GPa) | α volume (10⁻⁶/K) | The same to first order | Cp (J/(K mol of atoms)) |
| --- | --- | --- | --- | --- | --- |
| 0 | 23.6097 | 18.4 | 0.0 | 0.0 | 0.000 |
| 50 | 23.6282 | 18.2 | 30.4 | 29.9 | 8.036 |
| 75 | 23.6479 | 18.1 | 37.4 | 36.9 | 11.855 |
| 100 | 23.6720 | 18.0 | 41.9 | 41.2 | 14.643 |
| 125 | 23.6973 | 17.8 | 44.9 | 44.1 | 16.711 |
| 150 | 23.7251 | 17.7 | 47.1 | 46.2 | 18.277 |
| 200 | 23.7825 | 17.4 | 49.9 | 48.7 | 20.418 |
| 250 | 23.8429 | 17.1 | 51.6 | 50.1 | 21.751 |
| 300 | 23.9053 | 16.8 | 52.7 | 50.9 | 22.628 |
| 350 | 23.9688 | 16.6 | 53.5 | 51.5 | 23.234 |
| 400 | 24.0336 | 16.3 | 54.1 | 51.8 | 23.672 |
| 450 | 24.0990 | 16.0 | 54.6 | 52.1 | 23.999 |
| 500 | 24.1651 | 15.8 | 54.9 | 52.3 | 24.252 |
| 600 | 24.2990 | 15.3 | 55.5 | 52.6 | 24.617 |
| 700 | 24.4341 | 14.8 | 55.8 | 52.7 | 24.867 |
| 800 | 24.5711 | 14.4 | 56.0 | 52.8 | 25.050 |
| 900 | 24.7094 | 14.0 | 56.0 | 52.9 | 25.191 |
| 1000 | 24.8482 | 13.6 | 55.8 | none | 25.302 |

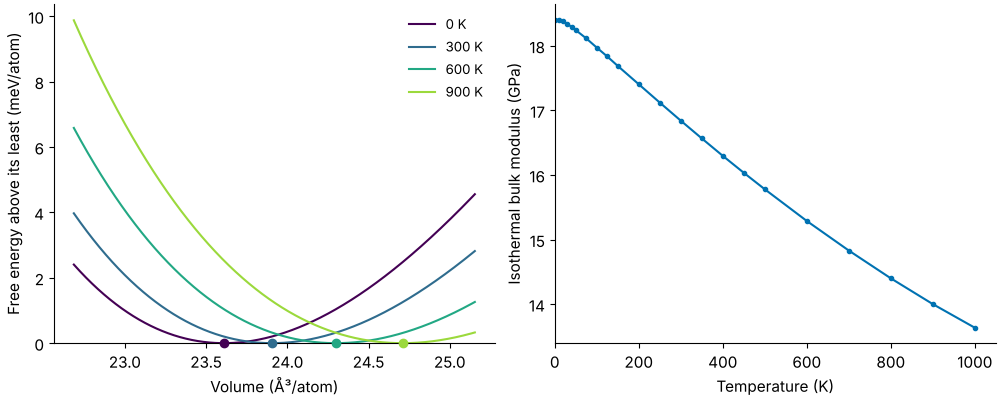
The fitted quasi-harmonic free energy of S2 against volume, each curve measured from its own lowest value, with a dot on each minimum that lies inside the range (left). The bulk modulus is the curvature at the minimum (right).

#### Error bars

The first-order calculation was repeated with a supercell of 720 atoms, a mesh of 16×4×2 and strains of ±1.0%. Its lowest mode is 0.24 THz. At 300 K the two runs give the following.

| Run | α along a (10⁻⁶/K) | along b | along c | α volume | γ = αBV/Cv | Static B (GPa) | Cp (J/(K mol of atoms)) | Entropy (J/(K mol of atoms)) |
| --- | --- | --- | --- | --- | --- | --- | --- | --- |
| Main | 6.38 | 21.07 | 18.89 | 50.92 | 0.60 | 18.70 | 22.63 | 33.81 |
| Repeated | 6.62 | 21.43 | 18.73 | 50.81 | 0.60 | 18.70 | 22.63 | 33.81 |

The fit over volume was repeated without an outer volume.

| Fit | B (GPa) | α volume (10⁻⁶/K) |
| --- | --- | --- |
| All volumes | 16.84 | 52.69 |
| Without the smallest | 17.00 | 52.38 |
| Without the largest | 16.74 | 53.57 |

The potential was tested against r²SCAN+rVV10 (with 3 of the cell's spins up and 3 down, and U = 2.60 eV on Fe, from the calculation of U) in a cell of 40 atoms of S2, at rest and with every atom moved at random by about 0.06 Å along each axis, one way and then the opposite way. The part of the forces that changes sign is harmonic, and the part that keeps its sign is anharmonic.

| Part | DFT's rms force (eV/Å) | The potential's over DFT's, by least squares | Rms miss |
| --- | --- | --- | --- |
| Harmonic | 0.8603 | 1.01 | 11% |
| Anharmonic | 0.2821 | 0.89 | 36% |

Scaling each set of constants to match DFT gives a further row. The expansion goes as the cubic constants over the square of the harmonic ones, γ as their plain ratio, B as the harmonic ones, and the entropy as −1.5R times their logarithm.

| Value | Source | Arithmetic | Change |
| --- | --- | --- | --- |
| Volume expansion, first order (10⁻⁶/K) | supercell, mesh and strain | 50.81 − 50.92 | −0.11 |
| Volume expansion, first order (10⁻⁶/K) | the two theories | 52.69 − 50.92 | 1.77 |
| Volume expansion, first order (10⁻⁶/K) | the overall force ratio to DFT | 50.92 × (1.01²/0.89 − 1) | 7.44 |
| Volume expansion, quasi-harmonic over volume (10⁻⁶/K) | the two theories | 50.92 − 52.69 | −1.77 |
| Volume expansion, quasi-harmonic over volume (10⁻⁶/K) | the fit's range | 53.57 − 52.69 | 0.88 |
| Volume expansion, quasi-harmonic over volume (10⁻⁶/K) | the overall force ratio to DFT | 52.69 × (1.01²/0.89 − 1) | 7.70 |
| Grüneisen parameter, αBV/Cv | supercell, mesh and strain | 0.60 − 0.60 | 0.00 |
| Grüneisen parameter, αBV/Cv | the two theories | 1.77 × 0.0118, which is BV/Cv in 10⁶ K | 0.02 |
| Grüneisen parameter, αBV/Cv | the overall force ratio to DFT | 0.60 × (1.01/0.89 − 1) | 0.08 |
| Cp (J/(K mol of atoms)) | supercell, mesh and strain | 22.63 − 22.63 | 0.00 |
| Cp (J/(K mol of atoms)) | the expansion's bar | 2 × 7.65/50.92 × 0.22, which is Cp − Cv | 0.07 |
| Vibrational entropy (J/(K mol of atoms)) | supercell, mesh and strain | 33.81 − 33.81 | 0.00 |
| Vibrational entropy (J/(K mol of atoms)) | the overall force ratio to DFT | 1.5R × ln 1.01 | 0.12 |
| Static bulk modulus (GPa) | supercell, mesh and strain | 18.70 − 18.70 | 0.00 |
| Static bulk modulus (GPa) | the overall force ratio to DFT | 18.70 × (1/1.01 − 1) | −0.19 |
| Bulk modulus, quasi-harmonic over volume (GPa) | the fit's range | 17.00 − 16.84 | 0.16 |
| Bulk modulus, quasi-harmonic over volume (GPa) | the overall force ratio to DFT | 16.84 × (1/1.01 − 1) | −0.17 |

A value's bar is the root of the sum of the squares of its changes, and at least one in the last place that is printed.

### The polymorph's values

| At 300 K | Value | Error bar | The bar covers |
| --- | --- | --- | --- |
| Volume expansion, first order (10⁻⁶/K) | 50.9 | ±7.6 | supercell, mesh and strain; the two theories; the overall force ratio to DFT |
| Volume expansion, quasi-harmonic over volume (10⁻⁶/K) | 52.7 | ±7.9 | the two theories; the fit's range; the overall force ratio to DFT |
| Grüneisen parameter, αBV/Cv | 0.60 | ±0.08 | supercell, mesh and strain; the two theories; the overall force ratio to DFT |
| Cp (J/(K mol of atoms)) | 22.63 | ±0.07 | supercell, mesh and strain; the expansion's bar |
| Vibrational entropy (J/(K mol of atoms)) | 33.81 | ±0.12 | supercell, mesh and strain; the overall force ratio to DFT |
| Static bulk modulus (GPa) | 18.7 | ±0.2 | supercell, mesh and strain; the overall force ratio to DFT |
| Bulk modulus, quasi-harmonic over volume (GPa) | 16.8 | ±0.2 | the fit's range; the overall force ratio to DFT |
| Cp (J/(g K)) | 0.363 | ±0.001 | supercell, mesh and strain; the expansion's bar |
| Debye temperature of the hot limit, from the mean square frequency (K) | 482 | not calculated | nothing |

The linear expansion of S2 at 300 K, to first order and in 10⁻⁶/K, is:

| Run | Along a | Along b | Along c | Least principal value | Middle | Greatest |
| --- | --- | --- | --- | --- | --- | --- |
| Main | 6.4 | 21.1 | 18.9 | 6.4 | 11.9 | 32.7 |
| Repeated with other settings | 6.6 | 21.4 | 18.7 | 6.6 | 12.9 | 31.3 |

As a test, six supercells were drawn from the harmonic phonons' own distribution of displacements, with zero-point motion. This is the rms force that the harmonic constants miss in them, as a share of the whole, at the first of 100, 300 and 600 K where it passes 40%. The test's supercell is smaller than the phonons', and has harmonic constants of its own. A large share need not shift an element's mean frequency much.

| T (K) | All atoms of S2 | F | Si | Fe | Se |
| --- | --- | --- | --- | --- | --- |
| 600 | 39% | 69% | 36% | 40% | 31% |

No bar covers anharmonicity beyond the quasi-harmonic level or the functional's error. The test against DFT enters only as overall ratios of the forces in a fixed cell, and strains nothing, so the potential's error can be far over these bars, most of all in the bulk modulus. The potential has no spins, so magnetic order, its heat capacity and its coupling to the lattice are left out. For F in S2 69% of the rms force isn't harmonic at 600 K, so that element's motion is rough from there. No separate long-range electric term is added to the phonons, so the splitting of longitudinal from transverse optical modes is missing at Γ and rough near it. Values above room temperature assume that the phase survives. The electrons' heat capacity is left out.

In DFT's test of the forces in S2, the cell's net moment changed by 1.6 μB between the three points. So part of the potential's difference from DFT comes from that, and the bars that use it are rough.

## Thermal conductivity of the lattice of polymorph S2

The phonons here are calculated in the learned interatomic potential that was used for the structure search.

Phonons carry heat in two ways. Each mode travels as a particle until it is scattered, which gives κ = Σ c·v·v·τ/V from its heat capacity c, group velocity v and lifetime τ. Where branches lie closer together than their widths, heat also passes between them like a wave. That second part, the coherence, comes from the terms of the Green–Kubo formula that join two different branches at one wave vector, each weighted by a Lorentzian of their difference in frequency with the sum of their widths. It is negligible in simple crystals, but its share grows with temperature, and it can dominate in large or soft cells. Both need the modes' widths, and so the cubic part of the energy.

### Polymorph S2

The structure (40 atoms in the primitive cell) is at rest in the potential, and its harmonic constants come from a supercell of 1720 atoms.

#### How anharmonic it is

Six supercells were drawn at each temperature from the harmonic phonons' own distribution of displacements, with zero-point motion and without modes under 0.3 THz. The measure is the rms of the force that the harmonic constants miss, over the rms of the whole force. The test's supercell is smaller than the phonons', and has harmonic constants of its own. Perturbation theory is taken here to be rough where that passes 0.4.

| T (K) | All atoms | F | Si | Fe | Se |
| --- | --- | --- | --- | --- | --- |
| 100 | 0.166 | 0.195 | 0.158 | 0.193 | 0.156 |
| 300 | 0.250 | 0.348 | 0.231 | 0.312 | 0.226 |
| 600 | 0.385 | 0.694 | 0.365 | 0.398 | 0.315 |

#### Third-order force constants

Each atom of the primitive cell was moved by ±0.03 Å along each axis, together with each atom within 6.45 Å of it, in a supercell of 160 atoms. That took 69,048 supercells. From the force F on a third atom, Φ = −[F(+,+) − F(+,−) − F(−,+) + F(−,−)]/(4h²), where h is the step. The constants were kept for the 50,812 ordered sets of three atoms, the first in the primitive cell, that all lie within that range of one another. They should not depend on the order of the three, and averaging over the orders changed them by 0.45%. They should also sum to zero over any one atom, since moving the whole crystal costs nothing. The cut-off breaks that rule slightly, and restoring it changed them by 0.62%.

#### Widths

A mode decays into two others, or merges with one, at a rate given by the golden rule, and its width is that rate over 2π. The sum runs over a mesh of 168 wave vectors, of which 56 are distinct, with tetrahedra for the conservation of energy. Natural isotopes add a width that doesn't depend on temperature. Widths here are full widths in THz, and a lifetime is τ = 1/(2π × width). These are the optical modes at Γ. The rule fails for a mode that is wider than its frequency, and overstates the isotopes' width in a flat branch. No separate long-range electric term is added to the phonons, so the splitting of longitudinal from transverse optical modes is missing at Γ and rough near it.

| Mode | THz | Width at 100 K | 300 K | 600 K | From isotopes | Lifetime at 300 K (ps) |
| --- | --- | --- | --- | --- | --- | --- |
| 4 | 0.41 | 0.0024 | 0.0075 | 0.0152 | 0.0000 | 21.1 |
| 5 | 0.46 | 0.0025 | 0.0077 | 0.0154 | 0.0000 | 20.7 |
| 6 | 0.56 | 0.0067 | 0.0210 | 0.0422 | 0.0000 | 7.57 |
| 7 | 0.70 | 0.0046 | 0.0148 | 0.0297 | 0.0000 | 10.8 |
| 8 | 0.71 | 0.0043 | 0.0141 | 0.0284 | 0.0000 | 11.3 |
| 9 | 0.77 | 0.0056 | 0.0178 | 0.0361 | 0.0000 | 8.92 |
| 10 | 0.81 | 0.0033 | 0.0114 | 0.0233 | 0.0000 | 13.9 |
| 11 | 0.81 | 0.0054 | 0.0170 | 0.0341 | 0.0000 | 9.35 |
| 12 | 0.96 | 0.0061 | 0.0191 | 0.0383 | 0.0001 | 8.29 |
| 13 | 0.97 | 0.0046 | 0.0143 | 0.0288 | 0.0001 | 11.1 |
| 14 | 1.01 | 0.0028 | 0.0111 | 0.0234 | 0.0001 | 14.2 |
| 15 | 1.10 | 0.0050 | 0.0161 | 0.0324 | 0.0004 | 9.65 |
| 16 | 1.12 | 0.0064 | 0.0203 | 0.0409 | 0.0013 | 7.37 |
| 17 | 1.19 | 0.0044 | 0.0140 | 0.0281 | 0.0002 | 11.3 |
| 18 | 1.21 | 0.0059 | 0.0184 | 0.0370 | 0.0002 | 8.56 |
| 19 | 1.26 | 0.0055 | 0.0172 | 0.0346 | 0.0003 | 9.12 |
| 20 | 1.38 | 0.0079 | 0.0249 | 0.0502 | 0.0004 | 6.28 |
| 21 | 1.40 | 0.0086 | 0.0310 | 0.0634 | 0.0001 | 5.11 |
| 22 | 1.40 | 0.0077 | 0.0243 | 0.0488 | 0.0003 | 6.48 |
| 23 | 1.45 | 0.0079 | 0.0284 | 0.0579 | 0.0002 | 5.58 |
| 24 | 1.56 | 0.0117 | 0.0371 | 0.0746 | 0.0006 | 4.22 |
| 25 | 1.58 | 0.0056 | 0.0181 | 0.0366 | 0.0005 | 8.56 |
| 26 | 1.61 | 0.0042 | 0.0142 | 0.0287 | 0.0002 | 11.1 |
| 27 | 1.69 | 0.0098 | 0.0319 | 0.0644 | 0.0010 | 4.84 |
| 28 | 1.72 | 0.0086 | 0.0265 | 0.0533 | 0.0007 | 5.84 |
| 29 | 1.81 | 0.0106 | 0.0352 | 0.0712 | 0.0009 | 4.40 |
| 30 | 1.91 | 0.0085 | 0.0317 | 0.0650 | 0.0001 | 4.99 |
| 31 | 2.05 | 0.0037 | 0.0119 | 0.0239 | 0.0007 | 12.7 |
| 32 | 2.06 | 0.0171 | 0.0572 | 0.1159 | 0.0008 | 2.74 |
| 33 | 2.13 | 0.0033 | 0.0106 | 0.0213 | 0.0004 | 14.5 |
| 34 | 2.21 | 0.0483 | 0.1459 | 0.2922 | 0.0009 | 1.08 |
| 35 | 2.26 | 0.0095 | 0.0358 | 0.0736 | 0.0005 | 4.38 |
| 36 | 2.34 | 0.0139 | 0.0453 | 0.0915 | 0.0009 | 3.44 |
| 37 | 2.38 | 0.0076 | 0.0270 | 0.0550 | 0.0007 | 5.75 |
| 38 | 2.77 | 0.0041 | 0.0153 | 0.0313 | 0.0012 | 9.65 |
| 39 | 2.81 | 0.0349 | 0.1130 | 0.2280 | 0.0016 | 1.39 |
| 40 | 2.83 | 0.0038 | 0.0147 | 0.0303 | 0.0019 | 9.60 |
| 41 | 2.86 | 0.0027 | 0.0089 | 0.0180 | 0.0014 | 15.6 |
| 42 | 2.94 | 0.0193 | 0.0596 | 0.1197 | 0.0027 | 2.55 |
| 43 | 3.13 | 0.0132 | 0.0450 | 0.0913 | 0.0025 | 3.36 |
| 44 | 3.14 | 0.0134 | 0.0432 | 0.0872 | 0.0028 | 3.46 |
| 45 | 3.22 | 0.0057 | 0.0176 | 0.0352 | 0.0042 | 7.30 |
| 46 | 3.35 | 0.0055 | 0.0169 | 0.0340 | 0.0012 | 8.77 |
| 47 | 3.38 | 0.0463 | 0.1699 | 0.3472 | 0.0105 | 0.882 |
| 48 | 3.42 | 0.0171 | 0.0628 | 0.1285 | 0.0015 | 2.48 |
| 49 | 3.51 | 0.0157 | 0.0489 | 0.0983 | 0.0026 | 3.09 |
| 50 | 3.60 | 0.0342 | 0.1055 | 0.2118 | 0.0037 | 1.46 |
| 51 | 3.65 | 0.0301 | 0.1033 | 0.2098 | 0.0052 | 1.47 |
| 52 | 3.79 | 0.0232 | 0.0757 | 0.1531 | 0.0012 | 2.07 |
| 53 | 3.89 | 0.0160 | 0.0578 | 0.1181 | 0.0032 | 2.61 |
| 54 | 3.95 | 0.0963 | 0.2804 | 0.5596 | 0.0021 | 0.563 |
| 55 | 3.99 | 0.0079 | 0.0292 | 0.0600 | 0.0011 | 5.26 |
| 56 | 4.06 | 0.0058 | 0.0181 | 0.0365 | 0.0081 | 6.07 |
| 57 | 4.08 | 0.0190 | 0.0668 | 0.1361 | 0.0153 | 1.94 |
| 58 | 4.09 | 0.0183 | 0.0643 | 0.1311 | 0.0175 | 1.94 |
| 59 | 4.20 | 0.0115 | 0.0336 | 0.0673 | 0.0071 | 3.90 |
| 60 | 4.20 | 0.0130 | 0.0380 | 0.0758 | 0.0297 | 2.35 |
| 61 | 4.52 | 0.0343 | 0.1022 | 0.2045 | 0.0071 | 1.46 |
| 62 | 4.76 | 0.0324 | 0.0945 | 0.1887 | 0.0061 | 1.58 |
| 63 | 4.86 | 0.0274 | 0.0804 | 0.1606 | 0.0038 | 1.89 |
| 64 | 4.87 | 0.0221 | 0.0660 | 0.1322 | 0.0030 | 2.30 |
| 65 | 4.91 | 0.0524 | 0.1526 | 0.3046 | 0.0030 | 1.02 |
| 66 | 5.11 | 0.0703 | 0.2013 | 0.4011 | 0.0002 | 0.790 |
| 67 | 5.18 | 0.0332 | 0.1143 | 0.2381 | 0.0006 | 1.38 |
| 68 | 5.18 | 0.0150 | 0.0458 | 0.0921 | 0.0002 | 3.47 |
| 69 | 5.95 | 0.0478 | 0.1350 | 0.2687 | 0.0001 | 1.18 |
| 70 | 5.99 | 0.0790 | 0.2481 | 0.4996 | 0.0129 | 0.610 |
| 71 | 6.02 | 0.0480 | 0.1362 | 0.2712 | 0.0189 | 1.03 |
| 72 | 6.09 | 0.0444 | 0.1236 | 0.2456 | 0.0072 | 1.22 |
| 73 | 6.23 | 0.0224 | 0.0718 | 0.1470 | 0.0130 | 1.88 |
| 74 | 6.32 | 0.0757 | 0.2215 | 0.4427 | 0.0452 | 0.597 |
| 75 | 6.34 | 0.0490 | 0.1603 | 0.3288 | 0.0142 | 0.912 |
| 76 | 6.40 | 0.0581 | 0.1668 | 0.3347 | 0.0265 | 0.823 |
| 77 | 6.46 | 0.0348 | 0.0969 | 0.1930 | 0.0016 | 1.62 |
| 78 | 6.55 | 0.0152 | 0.0486 | 0.0992 | 0.0124 | 2.61 |
| 79 | 6.61 | 0.0026 | 0.0093 | 0.0195 | 0.0231 | 4.92 |
| 80 | 6.66 | 0.0555 | 0.1476 | 0.2918 | 0.0243 | 0.926 |
| 81 | 6.66 | 0.0045 | 0.0160 | 0.0334 | 0.0127 | 5.54 |
| 82 | 6.70 | 0.0399 | 0.1071 | 0.2122 | 0.0023 | 1.46 |
| 83 | 6.90 | 0.0913 | 0.2454 | 0.4854 | 0.0118 | 0.619 |
| 84 | 6.91 | 0.0470 | 0.1291 | 0.2561 | 0.0039 | 1.20 |
| 85 | 6.94 | 0.0278 | 0.0791 | 0.1576 | 0.0147 | 1.70 |
| 86 | 6.99 | 0.0175 | 0.0497 | 0.0989 | 0.0108 | 2.63 |
| 87 | 7.16 | 0.0482 | 0.1314 | 0.2613 | 0.0157 | 1.08 |
| 88 | 7.22 | 0.0474 | 0.1317 | 0.2626 | 0.0000 | 1.21 |
| 89 | 7.40 | 0.0763 | 0.2014 | 0.3973 | 0.0095 | 0.754 |
| 90 | 7.47 | 0.0531 | 0.1394 | 0.2749 | 0.0095 | 1.07 |
| 91 | 7.51 | 0.0305 | 0.1031 | 0.2124 | 0.0424 | 1.09 |
| 92 | 7.57 | 0.0252 | 0.0866 | 0.1794 | 0.0001 | 1.84 |
| 93 | 8.48 | 0.1017 | 0.2545 | 0.4985 | 0.0300 | 0.559 |
| 94 | 8.67 | 0.0865 | 0.2138 | 0.4186 | 0.0026 | 0.735 |
| 95 | 8.74 | 0.0197 | 0.0569 | 0.1153 | 0.0021 | 2.70 |
| 96 | 9.09 | 0.0229 | 0.0550 | 0.1073 | 0.0032 | 2.74 |
| 97 | 10.75 | 0.0368 | 0.1231 | 0.2516 | 0.0095 | 1.20 |
| 98 | 10.78 | 0.0336 | 0.1035 | 0.2095 | 0.0156 | 1.34 |
| 99 | 10.95 | 0.0619 | 0.1707 | 0.3404 | 0.4566 | 0.254 |
| 100 | 10.98 | 0.0558 | 0.1402 | 0.2757 | 0.0001 | 1.14 |
| 101 | 11.00 | 0.0331 | 0.1022 | 0.2072 | 0.0073 | 1.45 |
| 102 | 11.01 | 0.0391 | 0.1046 | 0.2079 | 0.0844 | 0.842 |
| 103 | 11.01 | 0.0482 | 0.1288 | 0.2559 | 0.0147 | 1.11 |
| 104 | 11.04 | 0.0333 | 0.1015 | 0.2055 | 0.0112 | 1.41 |
| 105 | 11.33 | 0.0287 | 0.1016 | 0.2093 | 0.0014 | 1.54 |
| 106 | 11.64 | 0.0168 | 0.0496 | 0.1009 | 0.0013 | 3.13 |
| 107 | 12.08 | 0.0587 | 0.1252 | 0.2399 | 0.0092 | 1.18 |
| 108 | 12.48 | 0.0203 | 0.0482 | 0.0940 | 0.1072 | 1.02 |
| 109 | 14.33 | 0.0313 | 0.0679 | 0.1299 | 0.0317 | 1.60 |
| 110 | 14.43 | 0.0205 | 0.0457 | 0.0876 | 0.0269 | 2.19 |
| 111 | 14.51 | 0.0284 | 0.0664 | 0.1280 | 0.0106 | 2.07 |
| 112 | 14.67 | 0.0102 | 0.0230 | 0.0442 | 0.0060 | 5.49 |
| 113 | 14.93 | 0.1414 | 0.2666 | 0.5000 | 0.0255 | 0.545 |
| 114 | 15.00 | 0.0171 | 0.0397 | 0.0775 | 0.0131 | 3.01 |
| 115 | 15.17 | 0.0163 | 0.0346 | 0.0661 | 0.0145 | 3.24 |
| 116 | 15.57 | 0.0838 | 0.1530 | 0.2836 | 0.0041 | 1.01 |
| 117 | 16.07 | 0.0101 | 0.0225 | 0.0430 | 0.0170 | 4.03 |
| 118 | 16.41 | 0.0111 | 0.0224 | 0.0422 | 0.0000 | 7.08 |
| 119 | 26.95 | 0.0225 | 0.0283 | 0.0456 | 0.1209 | 1.07 |
| 120 | 27.16 | 0.0093 | 0.0117 | 0.0188 | 0.0068 | 8.59 |

Over the whole mesh at 300 K, with the branches numbered by frequency and the means weighted by heat capacity:

| Branch | Mean THz | Heat capacity (kJ/(m³ K)) | Mean speed (km/s) | Mean width (THz) | Particle conductivity (mW/(m K)) |
| --- | --- | --- | --- | --- | --- |
| 1 | 0.85 | 14.6 | 0.660 | 0.0363 | 55.5 |
| 2 | 0.94 | 14.6 | 0.644 | 0.0333 | 71.1 |
| 3 | 1.17 | 14.5 | 0.899 | 0.0255 | 50.0 |
| 4 | 1.26 | 14.6 | 0.896 | 0.0239 | 42.3 |
| 5 | 1.33 | 14.6 | 0.880 | 0.0264 | 37.9 |
| 6 | 1.38 | 14.6 | 0.963 | 0.0251 | 55.6 |
| 7 | 1.46 | 14.6 | 0.877 | 0.0396 | 30.4 |
| 8 | 1.50 | 14.6 | 0.843 | 0.0279 | 34.0 |
| 9 | 1.54 | 14.6 | 0.897 | 0.0328 | 35.0 |
| 10 | 1.58 | 14.6 | 0.855 | 0.0311 | 27.1 |
| 11 | 1.63 | 14.6 | 0.870 | 0.0274 | 33.9 |
| 12 | 1.67 | 14.6 | 0.828 | 0.0283 | 28.2 |
| 13 | 1.70 | 14.6 | 0.949 | 0.0336 | 50.0 |
| 14 | 1.74 | 14.6 | 1.128 | 0.0316 | 75.3 |
| 15 | 1.77 | 14.6 | 1.036 | 0.0350 | 83.0 |
| 16 | 1.82 | 14.6 | 1.109 | 0.0288 | 77.7 |
| 17 | 1.86 | 14.6 | 1.048 | 0.0284 | 84.2 |
| 18 | 1.89 | 14.6 | 0.958 | 0.0321 | 54.3 |
| 19 | 1.94 | 14.6 | 0.956 | 0.0456 | 59.5 |
| 20 | 2.00 | 14.6 | 0.812 | 0.0379 | 19.5 |
| 21 | 2.06 | 14.5 | 0.601 | 0.0459 | 10.3 |
| 22 | 2.11 | 14.5 | 0.874 | 0.0502 | 18.7 |
| 23 | 2.16 | 14.5 | 0.909 | 0.0542 | 47.5 |
| 24 | 2.22 | 14.5 | 0.651 | 0.0421 | 19.3 |
| 25 | 2.27 | 14.5 | 0.843 | 0.0422 | 48.4 |
| 26 | 2.32 | 14.5 | 0.644 | 0.0446 | 11.2 |
| 27 | 2.38 | 14.5 | 1.126 | 0.0398 | 60.9 |
| 28 | 2.42 | 14.5 | 1.125 | 0.0471 | 50.8 |
| 29 | 2.46 | 14.5 | 0.843 | 0.0711 | 24.5 |
| 30 | 2.58 | 14.5 | 0.557 | 0.0451 | 9.3 |
| 31 | 2.66 | 14.5 | 0.648 | 0.0551 | 12.7 |
| 32 | 2.72 | 14.4 | 0.837 | 0.0556 | 29.5 |
| 33 | 2.81 | 14.4 | 0.713 | 0.0548 | 19.7 |
| 34 | 2.86 | 14.4 | 0.626 | 0.0626 | 18.5 |
| 35 | 3.00 | 14.4 | 0.943 | 0.0422 | 48.4 |
| 36 | 3.06 | 14.4 | 1.133 | 0.0513 | 113.1 |
| 37 | 3.12 | 14.4 | 0.907 | 0.0512 | 96.9 |
| 38 | 3.20 | 14.4 | 0.482 | 0.0717 | 8.0 |
| 39 | 3.27 | 14.4 | 0.712 | 0.0703 | 11.0 |
| 40 | 3.30 | 14.3 | 0.619 | 0.0660 | 7.9 |
| 41 | 3.37 | 14.3 | 0.593 | 0.0772 | 9.8 |
| 42 | 3.44 | 14.3 | 0.923 | 0.0692 | 73.1 |
| 43 | 3.49 | 14.3 | 0.965 | 0.0641 | 61.1 |
| 44 | 3.54 | 14.3 | 0.510 | 0.0672 | 8.3 |
| 45 | 3.65 | 14.3 | 0.818 | 0.0818 | 42.2 |
| 46 | 3.71 | 14.3 | 0.621 | 0.0656 | 9.0 |
| 47 | 3.79 | 14.2 | 0.486 | 0.1116 | 4.5 |
| 48 | 3.86 | 14.2 | 0.419 | 0.0997 | 2.1 |
| 49 | 3.89 | 14.2 | 0.502 | 0.0887 | 6.8 |
| 50 | 3.94 | 14.2 | 0.728 | 0.0932 | 25.3 |
| 51 | 4.07 | 14.2 | 0.819 | 0.0918 | 29.3 |
| 52 | 4.14 | 14.2 | 0.423 | 0.0969 | 8.2 |
| 53 | 4.20 | 14.1 | 0.647 | 0.0910 | 9.0 |
| 54 | 4.25 | 14.1 | 0.598 | 0.0887 | 23.3 |
| 55 | 4.30 | 14.1 | 0.762 | 0.0754 | 10.4 |
| 56 | 4.36 | 14.1 | 0.805 | 0.0594 | 40.8 |
| 57 | 4.42 | 14.1 | 0.336 | 0.0876 | 1.5 |
| 58 | 4.45 | 14.1 | 0.306 | 0.0798 | 1.4 |
| 59 | 4.53 | 14.1 | 0.332 | 0.0635 | 5.4 |
| 60 | 4.56 | 14.0 | 0.429 | 0.0668 | 5.9 |
| 61 | 4.71 | 14.0 | 0.819 | 0.0836 | 26.5 |
| 62 | 4.80 | 14.0 | 0.880 | 0.0665 | 34.3 |
| 63 | 4.88 | 14.0 | 0.637 | 0.0856 | 15.5 |
| 64 | 4.94 | 13.9 | 0.593 | 0.0792 | 13.5 |
| 65 | 5.00 | 13.9 | 0.683 | 0.0884 | 7.0 |
| 66 | 5.10 | 13.9 | 0.770 | 0.1014 | 7.8 |
| 67 | 5.67 | 13.7 | 0.518 | 0.1459 | 4.5 |
| 68 | 5.78 | 13.7 | 0.753 | 0.1009 | 10.9 |
| 69 | 6.05 | 13.6 | 0.149 | 0.1656 | 0.6 |
| 70 | 6.11 | 13.6 | 0.218 | 0.1484 | 0.5 |
| 71 | 6.15 | 13.6 | 0.216 | 0.1407 | 0.5 |
| 72 | 6.18 | 13.5 | 0.230 | 0.1439 | 0.5 |
| 73 | 6.28 | 13.5 | 0.212 | 0.1280 | 0.4 |
| 74 | 6.34 | 13.5 | 0.177 | 0.1373 | 0.5 |
| 75 | 6.37 | 13.5 | 0.145 | 0.1333 | 0.2 |
| 76 | 6.41 | 13.5 | 0.131 | 0.1362 | 0.2 |
| 77 | 6.46 | 13.4 | 0.229 | 0.1073 | 1.1 |
| 78 | 6.50 | 13.4 | 0.248 | 0.0649 | 1.2 |
| 79 | 6.56 | 13.4 | 0.319 | 0.0673 | 1.9 |
| 80 | 6.59 | 13.4 | 0.243 | 0.0835 | 0.8 |
| 81 | 6.65 | 13.4 | 0.221 | 0.1035 | 0.5 |
| 82 | 6.69 | 13.4 | 0.200 | 0.1095 | 0.5 |
| 83 | 6.78 | 13.3 | 0.170 | 0.1504 | 0.2 |
| 84 | 6.80 | 13.3 | 0.170 | 0.1472 | 0.2 |
| 85 | 6.94 | 13.3 | 0.227 | 0.1631 | 0.4 |
| 86 | 6.99 | 13.2 | 0.276 | 0.1148 | 0.6 |
| 87 | 7.09 | 13.2 | 0.269 | 0.1439 | 0.6 |
| 88 | 7.12 | 13.2 | 0.297 | 0.1590 | 0.6 |
| 89 | 7.30 | 13.1 | 0.327 | 0.2333 | 0.7 |
| 90 | 7.34 | 13.1 | 0.256 | 0.1948 | 0.5 |
| 91 | 7.49 | 13.0 | 0.377 | 0.1811 | 0.7 |
| 92 | 7.55 | 13.0 | 0.478 | 0.1505 | 1.5 |
| 93 | 8.20 | 12.7 | 0.405 | 0.2782 | 0.5 |
| 94 | 8.39 | 12.7 | 0.418 | 0.2081 | 0.7 |
| 95 | 8.57 | 12.6 | 0.289 | 0.0652 | 1.3 |
| 96 | 8.92 | 12.4 | 0.268 | 0.0828 | 0.8 |
| 97 | 11.02 | 11.4 | 0.306 | 0.1640 | 1.2 |
| 98 | 11.06 | 11.4 | 0.289 | 0.1811 | 1.2 |
| 99 | 11.56 | 11.1 | 0.786 | 0.1982 | 5.1 |
| 100 | 11.59 | 11.1 | 0.788 | 0.1608 | 4.1 |
| 101 | 11.68 | 11.1 | 0.774 | 0.1099 | 7.0 |
| 102 | 11.70 | 11.0 | 0.778 | 0.1146 | 6.4 |
| 103 | 12.10 | 10.8 | 1.171 | 0.1322 | 11.6 |
| 104 | 12.18 | 10.8 | 1.078 | 0.1293 | 8.8 |
| 105 | 12.32 | 10.7 | 1.195 | 0.1225 | 10.2 |
| 106 | 12.46 | 10.6 | 0.875 | 0.1560 | 5.3 |
| 107 | 12.61 | 10.6 | 0.732 | 0.2018 | 4.3 |
| 108 | 12.72 | 10.5 | 0.491 | 0.1762 | 2.7 |
| 109 | 13.37 | 10.2 | 0.992 | 0.1694 | 13.2 |
| 110 | 13.45 | 10.1 | 1.144 | 0.1445 | 12.1 |
| 111 | 13.65 | 10.0 | 1.103 | 0.1026 | 20.5 |
| 112 | 13.73 | 10.0 | 1.092 | 0.1276 | 28.6 |
| 113 | 14.17 | 9.7 | 0.812 | 0.2035 | 6.8 |
| 114 | 14.25 | 9.7 | 0.736 | 0.2410 | 6.2 |
| 115 | 14.38 | 9.6 | 0.776 | 0.1749 | 6.2 |
| 116 | 14.53 | 9.5 | 0.925 | 0.1655 | 8.5 |
| 117 | 15.03 | 9.3 | 1.296 | 0.0874 | 22.6 |
| 118 | 15.10 | 9.2 | 1.395 | 0.0772 | 28.2 |
| 119 | 26.64 | 3.9 | 0.383 | 0.3502 | 0.2 |
| 120 | 26.77 | 3.8 | 0.459 | 0.3418 | 0.2 |

The heat capacity comes to 1.58 MJ/(m³ K), and the last column to 2.41 W/(m K). The mean mode moves at 0.66 km/s and has a width of 0.093 THz, against a mean spacing between branches of 27.16/120 = 0.23 THz. Weighted by the particle conductivity, the median speed is 2.04 km/s, the median lifetime 6.6 ps and the median mean free path 13 nm.

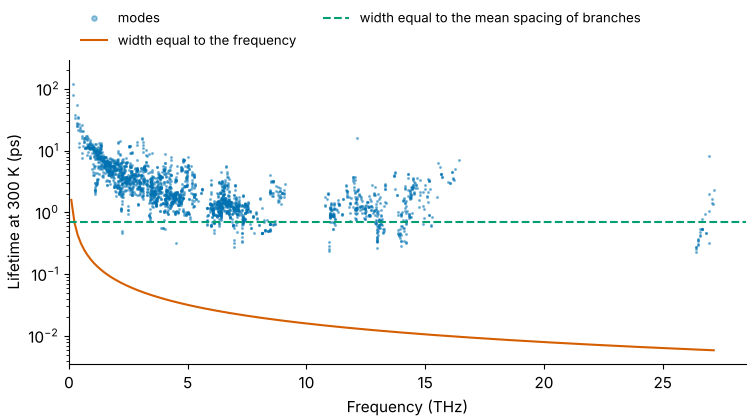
The lifetimes at 300 K of 2,500 modes of S2, picked at random from the mesh's distinct wave vectors. Modes below the dashed line overlap their neighbours, as do some above it where branches crowd. Below the solid line a mode would hardly oscillate, and none of those drawn lies there.

#### The conductivity

Conductivities are in W/(m K). x, y and z are the Cartesian axes in which the conventional cell's unit vectors are a = (1.000, 0.000, 0.000), b = (0.000, 1.000, 0.000), c = (0.000, 0.221, 0.975).

| T (K) | xx | yy | zz | yz | xz | xy | Mean as particles | Mean between branches | Mean in total | Width ÷ frequency, capped at 100%, mean by heat capacity |
| --- | --- | --- | --- | --- | --- | --- | --- | --- | --- | --- |
| 50 | 27.733 | 1.867 | 0.726 | −0.025 | −0.011 | −0.007 | 10.018 | 0.091 | 10.109 | 0.3% |
| 100 | 17.275 | 0.949 | 0.350 | −0.013 | −0.007 | −0.005 | 6.010 | 0.181 | 6.191 | 0.6% |
| 150 | 12.677 | 0.674 | 0.250 | −0.009 | −0.005 | −0.003 | 4.319 | 0.215 | 4.534 | 0.9% |
| 200 | 10.148 | 0.544 | 0.207 | −0.007 | −0.004 | −0.003 | 3.403 | 0.230 | 3.633 | 1.1% |
| 300 | 7.362 | 0.418 | 0.172 | −0.005 | −0.003 | −0.002 | 2.409 | 0.242 | 2.651 | 1.7% |
| 400 | 5.822 | 0.356 | 0.160 | −0.004 | −0.002 | −0.002 | 1.866 | 0.246 | 2.113 | 2.2% |
| 500 | 4.836 | 0.320 | 0.157 | −0.004 | −0.002 | −0.001 | 1.523 | 0.248 | 1.771 | 2.8% |
| 600 | 4.151 | 0.296 | 0.157 | −0.003 | −0.002 | −0.001 | 1.286 | 0.249 | 1.535 | 3.3% |
| 750 | 3.441 | 0.274 | 0.161 | −0.003 | −0.001 | −0.001 | 1.042 | 0.250 | 1.292 | 4.2% |
| 900 | 2.954 | 0.261 | 0.166 | −0.003 | −0.001 | −0.001 | 0.875 | 0.252 | 1.127 | 5.0% |

At 300 K the principal values are 0.172, 0.418 and 7.36, and the terms between branches give 9% of the mean. From 300 to 600 K the mean goes as T to the power −0.79, where particles with a classical heat capacity would give −1. The value at 50 K hangs on few modes, and is the least sure.

With the heat capacity C, the mean conductivity gives the diffusivity κ/C, which sets how fast a change of temperature spreads, and the effusivity √(κC), which sets how much heat a surface takes up.

| T (K) | κ (W/(m K)) | C (MJ/(m³ K)) | Diffusivity (mm²/s) | Effusivity (W √s/(m² K)) |
| --- | --- | --- | --- | --- |
| 100 | 6.19 | 1.03 | 6.02 | 2520 |
| 300 | 2.65 | 1.58 | 1.67 | 2050 |
| 600 | 1.53 | 1.71 | 0.898 | 1620 |

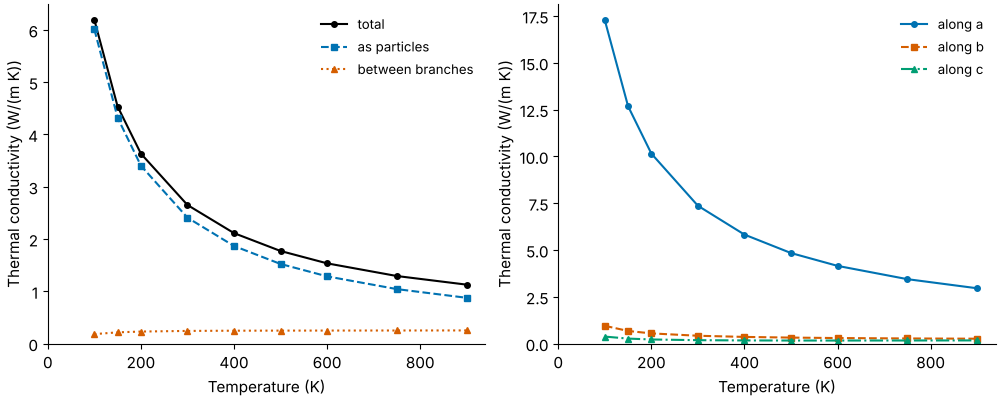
The lattice's thermal conductivity of S2, from the first run (on a mesh, with Lorentzian lines), as the mean over directions with its two parts (left), and in total along the conventional cell's axes (right).

#### Which phonons carry it

| Frequency (THz) | Particle conductivity at 300 K (mW/(m K)) |
| --- | --- |
| 0.00 to 1.36 | 702.6 |
| 1.36 to 2.72 | 859.0 |
| 2.72 to 4.08 | 381.6 |
| 4.08 to 5.43 | 212.6 |
| 5.43 to 6.79 | 22.6 |
| 6.79 to 8.15 | 6.2 |
| 8.15 to 9.51 | 2.9 |
| 9.51 to 10.87 | 0.0 |
| 10.87 to 12.23 | 51.3 |
| 12.23 to 13.58 | 28.7 |
| 13.58 to 14.94 | 91.0 |
| 14.94 to 16.30 | 49.7 |
| 16.30 to 17.66 | 0.1 |
| 17.66 to 19.02 | 0.0 |
| 19.02 to 20.38 | 0.0 |
| 20.38 to 21.73 | 0.0 |
| 21.73 to 23.09 | 0.0 |
| 23.09 to 24.45 | 0.0 |
| 24.45 to 25.81 | 0.0 |
| 25.81 to 27.17 | 0.4 |

| Mean free path up to (nm) | Share of the particle conductivity |
| --- | --- |
| 0.48 | 0.4% |
| 0.96 | 1.3% |
| 1.9 | 3.9% |
| 3.9 | 11.8% |
| 7.7 | 29.8% |
| 15 | 53.8% |
| 31 | 77.1% |
| 62 | 99.0% |

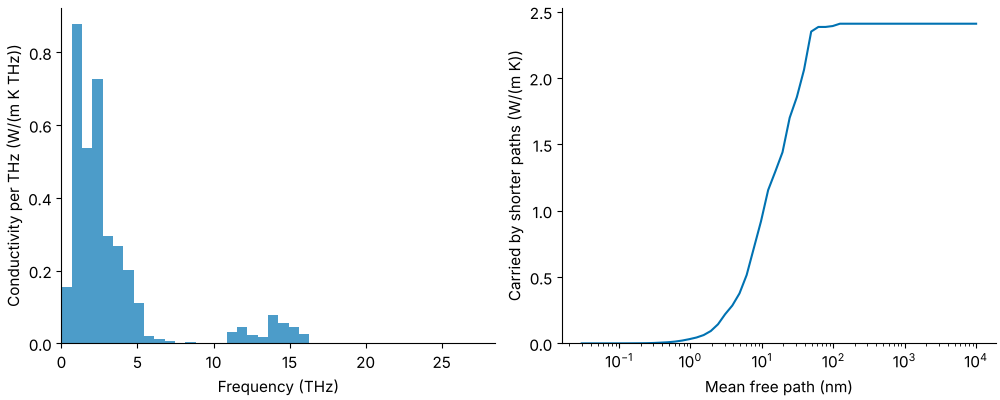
Which phonons of S2 carry the particle part of the conductivity at 300 K, by frequency (left) and accumulated over mean free path (right). Half of it comes from under 2.2 THz, and half from paths shorter than 13 nm.

Walls a distance L apart add a rate of about v/L to each mode. This is the mean conductivity with them, taking the terms between branches as unchanged, beside that of an isotopically pure crystal.

| T (K) | Large crystal | L = 10 nm | L = 30 nm | L = 100 nm | L = 1,000 nm | No isotopes |
| --- | --- | --- | --- | --- | --- | --- |
| 100 | 6.19 | 1.50 | 2.68 | 4.17 | 5.85 | 7.12 |
| 300 | 2.65 | 1.31 | 1.85 | 2.30 | 2.61 | 2.84 |
| 600 | 1.53 | 1.01 | 1.26 | 1.43 | 1.52 | 1.59 |

#### Convergence

At 300 K, as means over directions in W/(m K):

| Run | Wave vectors | Range of the constants (Å) | As particles | Between branches | Total |
| --- | --- | --- | --- | --- | --- |
| Main | 168 | 6.45 | 2.409 | 0.242 | 2.651 |
| Coarser mesh | 60 | 6.45 | 2.363 | 0.201 | 2.565 |
| Coarser mesh and shorter range | 60 | 5.28 | 2.667 | 0.198 | 2.865 |

The bar below also uses the test against r²SCAN+rVV10 that was made for the thermal expansion, in which the potential's harmonic forces were 1.01 times DFT's, and its anharmonic ones 0.89 times.

The runs' differences give an error bar on the mean at 300 K. Where the finer mesh gives more, what a mesh misses is taken to go as its spacing. The particle part goes as the harmonic constants to the power 3.5, over the square of the cubic ones, and the coherence roughly as the root of the harmonic ones. Scaling each set to match DFT's forces gives the last two rows.

| Source | Arithmetic | Change (W/(m K)) |
| --- | --- | --- |
| Mesh, carried on to an endless one | (2.651 − 2.565)/(∛(168/60) − 1) | 0.210 |
| Range of the constants | 2.865 − 2.565 | 0.300 |
| The potential against DFT, in the particle part | 2.409 × (0.89²/1.01^3.5 − 1) | −0.566 |
| The potential against DFT, in the coherence | 0.242 × (1/√1.01 − 1) | −0.001 |

The root of the sum of their squares is 0.674 W/(m K).

A finite mesh misses the longest sound waves, and relaxation times treat collisions that keep the crystal momentum as if they resisted the flow. Both tend to make the value too low, and leaving out four-phonon scattering and defects makes it too high.

### The polymorph's values

At 300 K the mean is 2.7 ± 0.7 W/(m K). That bar is the mean's alone, and covers the mesh and the range of the third-order constants, and the potential's difference from DFT. It doesn't cover the harmonic supercell's size, four-phonon scattering, the shift of frequencies with temperature or defects, which may matter more.

At 300 K S2 conducts 7.36, 0.418 and 0.182 W/(m K) along its conventional axes a, b and c. Half of its particle part comes from mean free paths under 13 nm, and grains of 30 nm would bring the mean down to 1.85 W/(m K).

Along the cell's longest repeat S2 conducts 0.172 W/(m K) at 300 K on the main mesh, and 0.101 on the coarser one. The main mesh is fine along that line and coarse across it, which can overstate the sound waves that run that way. So that value and the anisotropy aren't converged. The formula for the coherence counts beating within one layer, chain or molecular unit as flow, even where no force joins that unit to the next. So it can overstate the conductivity across weak bonds, and with it the mean, which the bar doesn't cover. This is the lattice's part alone. If it is a metal, as in the DFT that relaxed it, the electrons carry heat too and scatter the phonons, and both are left out. The potential has no spins, so magnetic order, its heat capacity and its coupling to the lattice are left out. For F in S2 69% of the rms force isn't harmonic at 600 K, so that element's motion is rough from there. No separate long-range electric term is added to the phonons, so the splitting of longitudinal from transverse optical modes is missing at Γ and rough near it. The values are for a perfect crystal, and assume that the phase survives at each temperature.

In DFT's test of the forces in S2, the cell's net moment changed by 1.6 μB between the three points. So part of the potential's difference from DFT comes from that, and the bars that use it are rough.

Further known sources of error: the mesh of k-points or wave vectors.

## Powder patterns and thermal motion of polymorph S2

DFT here is VASP in r²SCAN+rVV10.

The phonons here are calculated in the learned interatomic potential that was used for the structure search.

A powder pattern is how a laboratory would recognise the phase. The lines' places follow from the cell by Bragg's law, λ = 2d sin θ, and their strengths from the structure factor F = Σ f·exp(−2π² g·U·g)·exp(2πi g·r), summed over the atoms. Here g is the reciprocal vector of length 1/d, r an atom's place, U its tensor of mean square displacements, and f its scattering strength. For X-rays f starts at the atomic number and falls with sin θ/λ, and for neutrons it's a fixed length, which doesn't grow with the atomic number. Both come from standard tables for neutral, natural atoms. The wavelength is set to λ = 1.5406 Å (copper Kα₁) throughout.

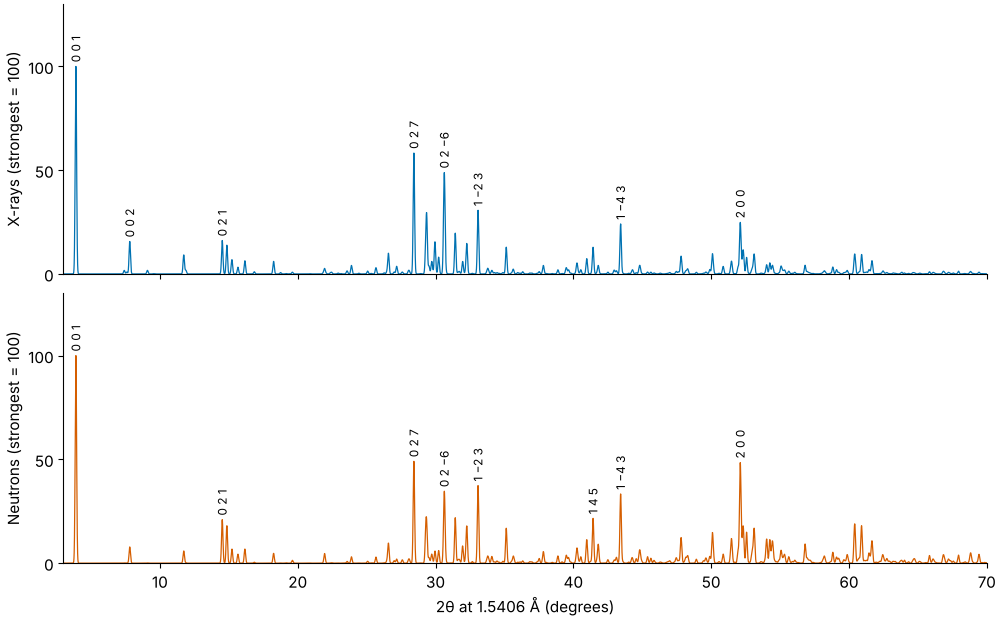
The calculated powder pattern of S2, for X-rays (top) and neutrons (bottom). Lines are given a full width of 0.12°, and some strong peaks are labelled, in the conventional cell of S2, by the reflection that adds the most at their top.

### Polymorph S2

DFT's static cell, in P1, has a = 3.499, b = 12.121 and c = 23.018 Å, with α = 77.2°, β = 89.9° and γ = 90.0°. The thermal strain comes from the learned potential's phonons in twelve strained cells. To first order it is the elastic compliance times Σ E·γ/V, where E is a mode's energy with its zero-point part, γ its Grüneisen tensor and V the volume. At 300 K that gives 0.26%, 0.67% and 0.60% along a, b and c. The cell then has a = 3.508, b = 12.203 and c = 23.157 Å, with α = 77.6°, β = 89.9° and γ = 90.0°, which is 1.7% larger in volume. The fractional coordinates are left as DFT's.

#### Thermal motion

An atom of mass m has U = Σ E·e·e*/(m·ω²), averaged over the mesh's wave vectors and summed over the branches, where E is a mode's energy with its zero-point part and e the atom's part of its eigenvector. These come from the learned potential's harmonic phonons, on a mesh of 20×6×4. A finite mesh misses a little of the longest waves' motion. At 300 K the distinct sites have the following, in Å², with B = 8π²U for the mean.

| Element and Wyckoff letter | x | y | z | Least U | Middle | Greatest | Mean U | B |
| --- | --- | --- | --- | --- | --- | --- | --- | --- |
| F a | 0.6227 | 0.2554 | 0.7412 | 0.0224 | 0.0342 | 0.0575 | 0.0381 | 3.01 |
| F a | 0.6246 | 0.5462 | 0.8168 | 0.0179 | 0.0504 | 0.0578 | 0.0420 | 3.32 |
| Si a | 0.1215 | 0.8034 | 0.9619 | 0.0093 | 0.0133 | 0.0203 | 0.0143 | 1.13 |
| Si a | 0.6234 | 0.6398 | 0.7561 | 0.0126 | 0.0157 | 0.0243 | 0.0175 | 1.39 |
| Si a | 0.1214 | 0.3745 | 0.0718 | 0.0104 | 0.0150 | 0.0214 | 0.0156 | 1.23 |
| Si a | 0.6261 | 0.0503 | 0.2917 | 0.0082 | 0.0107 | 0.0157 | 0.0115 | 0.91 |
| Si a | 0.1217 | 0.3041 | 0.9574 | 0.0104 | 0.0146 | 0.0227 | 0.0159 | 1.25 |
| Si a | 0.6232 | 0.1207 | 0.7585 | 0.0114 | 0.0144 | 0.0226 | 0.0161 | 1.27 |
| Si a | 0.1201 | 0.8723 | 0.0762 | 0.0100 | 0.0132 | 0.0196 | 0.0142 | 1.12 |
| Si a | 0.6251 | 0.5506 | 0.2913 | 0.0081 | 0.0107 | 0.0159 | 0.0116 | 0.91 |
| Fe a | 0.1247 | 0.1732 | 0.6150 | 0.0119 | 0.0129 | 0.0187 | 0.0145 | 1.15 |
| Fe a | 0.1260 | 0.2518 | 0.3635 | 0.0131 | 0.0145 | 0.0203 | 0.0160 | 1.26 |
| Fe a | 0.6262 | 0.2172 | 0.5119 | 0.0129 | 0.0138 | 0.0168 | 0.0145 | 1.14 |
| Fe a | 0.1226 | 0.6706 | 0.6187 | 0.0134 | 0.0173 | 0.0195 | 0.0168 | 1.32 |
| Fe a | 0.1244 | 0.7509 | 0.3650 | 0.0130 | 0.0144 | 0.0193 | 0.0156 | 1.23 |
| Fe a | 0.6231 | 0.7132 | 0.5146 | 0.0142 | 0.0150 | 0.0170 | 0.0154 | 1.22 |
| Se a | 0.1207 | 0.9794 | 0.9815 | 0.0159 | 0.0172 | 0.0208 | 0.0180 | 1.42 |
| Se a | 0.6225 | 0.8100 | 0.5938 | 0.0144 | 0.0156 | 0.0188 | 0.0163 | 1.29 |
| Se a | 0.1263 | 0.1311 | 0.2324 | 0.0086 | 0.0125 | 0.0260 | 0.0157 | 1.24 |
| Se a | 0.1232 | 0.7611 | 0.7555 | 0.0116 | 0.0204 | 0.0488 | 0.0269 | 2.13 |
| Se a | 0.6259 | 0.0944 | 0.3832 | 0.0117 | 0.0129 | 0.0153 | 0.0133 | 1.05 |
| Se a | 0.6243 | 0.0497 | 0.6756 | 0.0123 | 0.0138 | 0.0211 | 0.0157 | 1.24 |
| Se a | 0.6210 | 0.4067 | 0.1301 | 0.0114 | 0.0142 | 0.0304 | 0.0187 | 1.47 |
| Se a | 0.1234 | 0.8254 | 0.4542 | 0.0135 | 0.0152 | 0.0206 | 0.0165 | 1.30 |
| Se a | 0.6219 | 0.7707 | 0.9037 | 0.0098 | 0.0124 | 0.0301 | 0.0174 | 1.38 |
| Se a | 0.1265 | 0.0776 | 0.5337 | 0.0129 | 0.0144 | 0.0172 | 0.0148 | 1.17 |
| Se a | 0.6250 | 0.8607 | 0.2976 | 0.0104 | 0.0107 | 0.0185 | 0.0132 | 1.04 |
| Se a | 0.1213 | 0.1981 | 0.0527 | 0.0171 | 0.0219 | 0.0226 | 0.0205 | 1.62 |
| Se a | 0.1229 | 0.0565 | 0.8198 | 0.0104 | 0.0128 | 0.0590 | 0.0274 | 2.16 |
| Se a | 0.1220 | 0.4805 | 0.9767 | 0.0169 | 0.0211 | 0.0215 | 0.0199 | 1.57 |
| Se a | 0.6248 | 0.3127 | 0.5921 | 0.0147 | 0.0149 | 0.0183 | 0.0160 | 1.26 |
| Se a | 0.1253 | 0.6320 | 0.2324 | 0.0086 | 0.0124 | 0.0262 | 0.0157 | 1.24 |
| Se a | 0.6245 | 0.5937 | 0.3833 | 0.0116 | 0.0129 | 0.0154 | 0.0133 | 1.05 |
| Se a | 0.6227 | 0.5470 | 0.6808 | 0.0161 | 0.0181 | 0.0223 | 0.0188 | 1.49 |
| Se a | 0.6197 | 0.9056 | 0.1342 | 0.0107 | 0.0121 | 0.0303 | 0.0177 | 1.40 |
| Se a | 0.1261 | 0.3296 | 0.4518 | 0.0131 | 0.0139 | 0.0204 | 0.0158 | 1.25 |
| Se a | 0.6221 | 0.2698 | 0.8999 | 0.0111 | 0.0141 | 0.0324 | 0.0192 | 1.52 |
| Se a | 0.1233 | 0.5740 | 0.5374 | 0.0135 | 0.0152 | 0.0202 | 0.0163 | 1.29 |
| Se a | 0.6261 | 0.3615 | 0.2958 | 0.0104 | 0.0107 | 0.0193 | 0.0134 | 1.06 |
| Se a | 0.1211 | 0.6962 | 0.0566 | 0.0172 | 0.0194 | 0.0196 | 0.0187 | 1.48 |

| T (K) | Mean U of F | Mean U of Si | Mean U of Fe | Mean U of Se |
| --- | --- | --- | --- | --- |
| 0 | 0.0063 | 0.0026 | 0.0024 | 0.0023 |
| 100 | 0.0148 | 0.0057 | 0.0057 | 0.0062 |
| 200 | 0.0272 | 0.0101 | 0.0105 | 0.0118 |
| 300 | 0.0401 | 0.0146 | 0.0155 | 0.0175 |
| 400 | 0.0530 | 0.0192 | 0.0205 | 0.0232 |
| 600 | 0.0791 | 0.0285 | 0.0306 | 0.0347 |
| 900 | 0.1184 | 0.0426 | 0.0457 | 0.0519 |

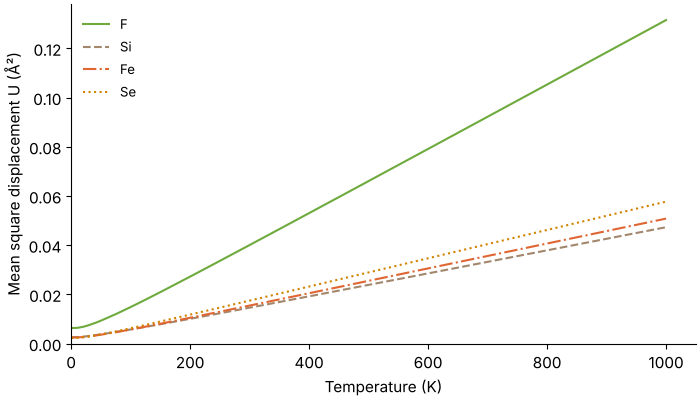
The harmonic mean square displacement along one direction in S2, averaged over directions and over each element's atoms. What remains at 0 K is zero-point motion.

#### The strongest X-ray line, worked through

For 0 0 1, d = 22.6133 Å, so 2θ = 3.90° and sin θ/λ = 0.0221 per Å. Each element's sum is over its atoms in the calculated cell of 40, and holds their phases and thermal factors.

| Element | f (electrons) | Sum, real part | Imaginary part |
| --- | --- | --- | --- |
| F | 8.96 | 0.352 | −1.910 |
| Si | 13.88 | 3.297 | 0.330 |
| Fe | 25.85 | −4.790 | 0.001 |
| Se | 33.85 | −0.942 | 1.305 |

Adding f times each sum gives |F| = 111.4 electrons. The line's strength is |F|² times the number of equivalent reflections, 2, times the Lorentz and polarisation factor (1 + cos²2θ)/(sin²θ·cos θ) = 1720.6. Neutrons have the same form without the factor 1 + cos²2θ.

#### Lines

From 2θ = 3.1° to 70°, 184 distinct reflections reach 1% of the strongest for X-rays or for neutrons. These are the 150 strongest. Reflections that overlap are listed apart.

| h k l | d (Å) | 2θ (°) | Equivalents | X-ray F (electrons) | X-ray strength (strongest = 100) | Neutron F (fm) | Neutron strength (strongest = 100) |
| --- | --- | --- | --- | --- | --- | --- | --- |
| 0 0 1 | 22.6133 | 3.90 | 2 | 111.4 | 100.0 | 37.1 | 100.0 |
| 0 1 0 | 11.9163 | 7.41 | 2 | 27.6 | 1.7 | 2.2 | 0.1 |
| 0 0 2 | 11.3066 | 7.81 | 2 | 88.3 | 15.6 | 20.7 | 7.8 |
| 0 1 −1 | 9.7146 | 9.10 | 2 | 34.1 | 1.7 | 2.9 | 0.1 |
| 0 0 3 | 7.5378 | 11.73 | 2 | 101.8 | 9.2 | 26.9 | 5.9 |
| 0 1 −2 | 7.4410 | 11.88 | 2 | 44.8 | 1.7 | 4.9 | 0.2 |
| 0 2 1 | 6.0939 | 14.52 | 2 | 167.7 | 16.1 | 62.8 | 21.0 |
| 0 2 0 | 5.9581 | 14.86 | 2 | 159.2 | 13.9 | 59.6 | 18.0 |
| 0 2 2 | 5.8125 | 15.23 | 2 | 107.8 | 6.0 | 37.2 | 6.7 |
| 0 0 4 | 5.6533 | 15.66 | 2 | 81.4 | 3.3 | 30.8 | 4.3 |
| 0 2 −1 | 5.4782 | 16.17 | 2 | 117.6 | 6.4 | 39.7 | 6.8 |
| 0 2 −2 | 4.8573 | 18.25 | 2 | 130.0 | 6.1 | 37.3 | 4.7 |
| 0 2 5 | 4.0463 | 21.95 | 2 | 101.8 | 2.5 | 44.2 | 4.6 |
| 0 2 −4 | 3.7205 | 23.90 | 2 | 141.3 | 4.1 | 39.0 | 3.1 |
| 0 2 6 | 3.5491 | 25.07 | 2 | 86.3 | 1.4 | 22.2 | 0.9 |
| 1 0 1 | 3.4672 | 25.67 | 2 | 92.1 | 1.5 | 28.7 | 1.4 |
| 1 0 −1 | 3.4663 | 25.68 | 2 | 93.0 | 1.5 | 29.2 | 1.5 |
| 1 0 2 | 3.3514 | 26.58 | 2 | 172.5 | 4.9 | 53.7 | 4.7 |
| 1 0 −2 | 3.3499 | 26.59 | 2 | 174.6 | 5.0 | 54.2 | 4.8 |
| 0 2 −5 | 3.2784 | 27.18 | 2 | 152.4 | 3.6 | 34.8 | 1.9 |
| 0 0 7 | 3.2305 | 27.59 | 2 | 75.2 | 0.9 | 32.2 | 1.6 |
| 0 2 7 | 3.1370 | 28.43 | 2 | 640.1 | 58.3 | 184.6 | 49.1 |
| 0 4 2 | 3.0469 | 29.29 | 2 | 283.5 | 10.7 | 98.6 | 13.2 |
| 0 4 1 | 3.0395 | 29.36 | 2 | 424.6 | 23.9 | 99.2 | 13.3 |
| 1 2 0 | 3.0236 | 29.52 | 2 | 119.0 | 1.9 | 31.2 | 1.3 |
| 1 −2 0 | 3.0226 | 29.53 | 2 | 120.3 | 1.9 | 31.7 | 1.3 |
| 1 2 2 | 3.0046 | 29.71 | 2 | 109.9 | 1.6 | 24.6 | 0.8 |
| −1 2 2 | 3.0025 | 29.73 | 2 | 109.7 | 1.6 | 24.4 | 0.8 |
| 0 4 3 | 3.0002 | 29.76 | 2 | 132.4 | 2.3 | 33.2 | 1.5 |
| 1 0 4 | 2.9819 | 29.94 | 2 | 219.4 | 6.1 | 36.1 | 1.7 |
| 1 0 −4 | 2.9799 | 29.96 | 2 | 215.1 | 5.9 | 34.7 | 1.6 |
| 0 4 0 | 2.9791 | 29.97 | 2 | 176.6 | 4.0 | 45.7 | 2.7 |
| 1 2 −1 | 2.9546 | 30.23 | 2 | 179.8 | 4.0 | 48.7 | 3.0 |
| 1 −2 1 | 2.9541 | 30.23 | 2 | 179.2 | 4.0 | 48.6 | 3.0 |
| 1 2 3 | 2.9193 | 30.60 | 2 | 319.5 | 12.4 | 80.5 | 8.1 |
| −1 2 3 | 2.9170 | 30.62 | 2 | 323.3 | 12.7 | 81.3 | 8.3 |
| 0 2 −6 | 2.9142 | 30.65 | 2 | 485.7 | 28.5 | 131.3 | 21.5 |
| 1 −2 2 | 2.8440 | 31.43 | 2 | 289.3 | 9.6 | 94.8 | 10.7 |
| 1 2 −2 | 2.8440 | 31.43 | 2 | 296.0 | 10.0 | 96.7 | 11.2 |
| 0 0 8 | 2.8267 | 31.63 | 2 | 74.5 | 0.6 | 34.9 | 1.4 |
| 0 2 8 | 2.7978 | 31.96 | 2 | 191.3 | 4.0 | 82.9 | 7.9 |
| 0 4 5 | 2.7777 | 32.20 | 2 | 101.9 | 1.1 | 40.5 | 1.9 |
| 1 0 5 | 2.7731 | 32.26 | 2 | 260.6 | 7.4 | 88.5 | 8.9 |
| 1 0 −5 | 2.7710 | 32.28 | 2 | 259.5 | 7.3 | 87.9 | 8.8 |
| 1 −2 3 | 2.7058 | 33.08 | 2 | 388.5 | 15.5 | 131.8 | 18.8 |
| 1 2 −3 | 2.7053 | 33.09 | 2 | 385.5 | 15.3 | 131.2 | 18.6 |
| 0 4 6 | 2.6287 | 34.08 | 2 | 93.0 | 0.8 | 42.3 | 1.8 |
| 1 −2 4 | 2.5528 | 35.13 | 2 | 269.8 | 6.6 | 93.8 | 8.5 |
| 1 2 −4 | 2.5521 | 35.14 | 2 | 266.7 | 6.4 | 92.8 | 8.4 |
| 0 2 9 | 2.5173 | 35.64 | 2 | 159.5 | 2.2 | 56.3 | 3.0 |
| 1 0 7 | 2.3773 | 37.81 | 2 | 162.1 | 2.0 | 56.7 | 2.7 |
| 1 0 −7 | 2.3755 | 37.84 | 2 | 162.1 | 2.0 | 56.6 | 2.7 |
| 0 4 8 | 2.3144 | 38.88 | 2 | 157.8 | 1.8 | 63.6 | 3.3 |
| 1 4 3 | 2.2809 | 39.48 | 2 | 144.0 | 1.4 | 48.3 | 1.8 |
| −1 4 3 | 2.2793 | 39.50 | 2 | 146.6 | 1.5 | 49.2 | 1.9 |
| 1 4 4 | 2.2389 | 40.25 | 2 | 197.1 | 2.6 | 67.6 | 3.5 |
| −1 4 4 | 2.2372 | 40.28 | 2 | 201.0 | 2.7 | 69.0 | 3.6 |
| 1 4 −1 | 2.2237 | 40.53 | 2 | 126.2 | 1.0 | 45.8 | 1.6 |
| 1 −4 1 | 2.2232 | 40.55 | 2 | 123.0 | 1.0 | 44.7 | 1.5 |
| 1 0 8 | 2.2019 | 40.95 | 2 | 243.8 | 3.8 | 89.1 | 5.8 |
| 1 0 −8 | 2.2003 | 40.99 | 2 | 247.8 | 3.9 | 90.6 | 6.0 |
| 1 4 5 | 2.1786 | 41.41 | 2 | 332.0 | 6.9 | 126.7 | 11.6 |
| −1 4 5 | 2.1769 | 41.45 | 2 | 328.4 | 6.7 | 125.6 | 11.3 |
| 1 4 −2 | 2.1591 | 41.80 | 2 | 182.8 | 2.0 | 79.5 | 4.5 |
| 1 −4 2 | 2.1588 | 41.81 | 2 | 179.4 | 2.0 | 78.5 | 4.4 |
| 0 4 −6 | 2.1251 | 42.51 | 2 | 120.4 | 0.9 | 49.1 | 1.7 |
| 1 −2 7 | 2.0965 | 43.11 | 2 | 117.1 | 0.8 | 46.0 | 1.4 |
| 1 2 −7 | 2.0956 | 43.13 | 2 | 117.2 | 0.8 | 46.2 | 1.4 |
| 1 4 −3 | 2.0820 | 43.43 | 2 | 461.4 | 12.0 | 158.2 | 16.6 |
| 1 −4 3 | 2.0819 | 43.43 | 2 | 463.5 | 12.1 | 158.9 | 16.7 |
| 0 4 10 | 2.0232 | 44.76 | 2 | 140.1 | 1.0 | 52.2 | 1.7 |
| 1 4 7 | 2.0212 | 44.81 | 2 | 194.2 | 2.0 | 69.2 | 3.0 |
| −1 4 7 | 2.0194 | 44.85 | 2 | 194.5 | 2.0 | 69.1 | 3.0 |
| 1 −4 4 | 1.9969 | 45.38 | 2 | 91.1 | 0.4 | 49.4 | 1.5 |
| 1 4 −4 | 1.9968 | 45.38 | 2 | 89.9 | 0.4 | 48.8 | 1.5 |
| 0 4 −7 | 1.9871 | 45.62 | 2 | 117.0 | 0.7 | 55.3 | 1.9 |
| 1 2 10 | 1.9147 | 47.45 | 2 | 120.5 | 0.7 | 50.1 | 1.4 |
| −1 2 10 | 1.9130 | 47.49 | 2 | 120.9 | 0.7 | 50.0 | 1.4 |
| 1 0 10 | 1.9014 | 47.80 | 2 | 320.4 | 4.7 | 109.2 | 6.7 |
| 1 0 −10 | 1.9000 | 47.83 | 2 | 314.8 | 4.5 | 107.3 | 6.5 |
| 0 6 −2 | 1.8880 | 48.16 | 2 | 168.1 | 1.3 | 65.0 | 2.3 |
| 0 6 7 | 1.8824 | 48.31 | 2 | 200.6 | 1.8 | 70.5 | 2.7 |
| 0 4 −8 | 1.8602 | 48.92 | 2 | 136.0 | 0.8 | 59.1 | 1.9 |
| 0 6 −3 | 1.8261 | 49.90 | 2 | 195.1 | 1.6 | 64.0 | 2.1 |
| 0 6 8 | 1.8198 | 50.09 | 2 | 456.0 | 8.5 | 157.5 | 12.9 |
| 1 −4 6 | 1.8178 | 50.14 | 2 | 176.0 | 1.3 | 59.5 | 1.8 |
| 1 4 −6 | 1.8175 | 50.15 | 2 | 177.9 | 1.3 | 60.3 | 1.9 |
| 1 2 11 | 1.7942 | 50.85 | 2 | 226.1 | 2.0 | 69.3 | 2.4 |
| −1 2 11 | 1.7928 | 50.89 | 2 | 224.1 | 2.0 | 68.3 | 2.4 |
| 0 2 13 | 1.7758 | 51.41 | 2 | 171.5 | 1.1 | 70.7 | 2.5 |
| 1 0 11 | 1.7743 | 51.46 | 2 | 274.2 | 2.9 | 103.8 | 5.3 |
| 1 0 −11 | 1.7731 | 51.50 | 2 | 274.1 | 2.9 | 104.0 | 5.4 |
| 0 6 −4 | 1.7591 | 51.94 | 2 | 238.7 | 2.1 | 87.2 | 3.7 |
| 2 0 0 | 1.7541 | 52.10 | 2 | 689.0 | 17.7 | 266.5 | 34.5 |
| 1 4 10 | 1.7533 | 52.12 | 2 | 347.9 | 4.5 | 133.1 | 8.6 |
| 0 6 9 | 1.7524 | 52.15 | 2 | 173.5 | 1.1 | 73.3 | 2.6 |
| −1 4 10 | 1.7519 | 52.17 | 2 | 352.9 | 4.6 | 134.6 | 8.8 |
| 1 6 1 | 1.7487 | 52.27 | 2 | 189.9 | 1.3 | 61.6 | 1.8 |
| −1 6 1 | 1.7480 | 52.29 | 2 | 189.4 | 1.3 | 61.4 | 1.8 |
| 1 6 4 | 1.7474 | 52.31 | 2 | 363.8 | 4.9 | 125.0 | 7.5 |
| −1 6 4 | 1.7464 | 52.35 | 2 | 368.4 | 5.0 | 126.9 | 7.8 |
| 0 0 13 | 1.7395 | 52.57 | 2 | 466.5 | 7.9 | 176.3 | 14.9 |
| 1 6 0 | 1.7286 | 52.93 | 2 | 138.0 | 0.7 | 56.3 | 1.5 |
| 1 −6 0 | 1.7280 | 52.94 | 2 | 133.7 | 0.6 | 54.6 | 1.4 |
| 1 6 5 | 1.7264 | 53.00 | 2 | 174.6 | 1.1 | 69.4 | 2.3 |
| −1 6 5 | 1.7254 | 53.03 | 2 | 168.1 | 1.0 | 67.1 | 2.1 |
| 1 −2 10 | 1.7232 | 53.11 | 2 | 366.8 | 4.8 | 132.9 | 8.3 |
| 1 2 −10 | 1.7223 | 53.13 | 2 | 368.2 | 4.8 | 133.6 | 8.4 |
| 1 6 6 | 1.6966 | 54.01 | 2 | 258.6 | 2.3 | 114.0 | 6.0 |
| −1 6 6 | 1.6955 | 54.04 | 2 | 257.4 | 2.3 | 113.8 | 5.9 |
| 0 6 −5 | 1.6894 | 54.25 | 2 | 394.8 | 5.3 | 156.1 | 11.1 |
| 2 2 1 | 1.6859 | 54.37 | 2 | 106.1 | 0.4 | 56.8 | 1.5 |
| −2 2 1 | 1.6854 | 54.39 | 2 | 105.0 | 0.4 | 56.6 | 1.5 |
| 1 2 12 | 1.6846 | 54.42 | 2 | 229.4 | 1.8 | 94.0 | 4.0 |
| −1 2 12 | 1.6833 | 54.47 | 2 | 231.3 | 1.8 | 94.8 | 4.1 |
| 2 2 0 | 1.6829 | 54.48 | 2 | 105.0 | 0.4 | 55.6 | 1.4 |
| 1 4 11 | 1.6668 | 55.05 | 2 | 247.9 | 2.0 | 82.0 | 3.0 |
| −1 4 11 | 1.6655 | 55.10 | 2 | 240.3 | 1.9 | 79.2 | 2.8 |
| 1 6 7 | 1.6592 | 55.32 | 2 | 153.0 | 0.8 | 56.4 | 1.4 |
| −1 6 7 | 1.6581 | 55.36 | 2 | 150.6 | 0.7 | 55.3 | 1.3 |
| 0 2 14 | 1.6513 | 55.61 | 2 | 175.4 | 1.0 | 73.1 | 2.3 |
| 0 6 −6 | 1.6191 | 56.82 | 2 | 324.4 | 3.2 | 134.6 | 7.7 |
| 0 0 14 | 1.6152 | 56.97 | 2 | 169.0 | 0.9 | 64.3 | 1.7 |
| 1 4 12 | 1.5841 | 58.19 | 2 | 169.3 | 0.8 | 65.6 | 1.8 |
| −1 4 12 | 1.5829 | 58.24 | 2 | 167.1 | 0.8 | 64.6 | 1.7 |
| 0 4 14 | 1.5685 | 58.83 | 2 | 331.9 | 3.1 | 105.5 | 4.5 |
| 0 6 −7 | 1.5496 | 59.62 | 2 | 138.6 | 0.5 | 59.3 | 1.4 |
| 0 4 −11 | 1.5437 | 59.87 | 2 | 234.6 | 1.5 | 96.8 | 3.7 |
| 2 2 7 | 1.5316 | 60.39 | 2 | 452.1 | 5.4 | 165.8 | 10.6 |
| −2 2 7 | 1.5304 | 60.44 | 2 | 457.4 | 5.6 | 168.3 | 10.9 |
| 0 8 4 | 1.5235 | 60.75 | 2 | 182.7 | 0.9 | 70.8 | 1.9 |
| 2 4 2 | 1.5206 | 60.87 | 2 | 197.9 | 1.0 | 89.9 | 3.1 |
| −2 4 2 | 1.5198 | 60.91 | 2 | 204.0 | 1.1 | 91.5 | 3.2 |
| 0 8 2 | 1.5198 | 60.91 | 2 | 340.2 | 3.0 | 136.3 | 7.1 |
| 2 4 1 | 1.5196 | 60.92 | 2 | 309.9 | 2.5 | 89.9 | 3.1 |
| −2 4 1 | 1.5189 | 60.95 | 2 | 304.7 | 2.4 | 87.9 | 2.9 |
| 0 8 1 | 1.5078 | 61.45 | 2 | 261.2 | 1.8 | 102.4 | 3.9 |
| 2 −2 6 | 1.5031 | 61.66 | 2 | 348.2 | 3.1 | 117.5 | 5.2 |
| 2 2 −6 | 1.5026 | 61.68 | 2 | 353.6 | 3.2 | 118.8 | 5.3 |
| 2 2 8 | 1.4868 | 62.41 | 2 | 139.7 | 0.5 | 77.3 | 2.2 |
| −2 2 8 | 1.4855 | 62.47 | 2 | 131.2 | 0.4 | 74.5 | 2.0 |
| 0 8 8 | 1.4531 | 64.02 | 2 | 139.4 | 0.5 | 62.9 | 1.4 |
| 1 −6 7 | 1.4175 | 65.83 | 2 | 146.4 | 0.5 | 70.4 | 1.7 |
| 1 6 −7 | 1.4174 | 65.84 | 2 | 146.5 | 0.5 | 70.2 | 1.7 |
| 0 2 −15 | 1.3920 | 67.20 | 2 | 139.5 | 0.4 | 64.0 | 1.4 |
| 0 4 −13 | 1.3785 | 67.95 | 2 | 249.2 | 1.3 | 105.4 | 3.6 |
| 1 8 7 | 1.3633 | 68.81 | 2 | 157.7 | 0.5 | 79.1 | 2.0 |
| −1 8 7 | 1.3626 | 68.85 | 2 | 156.2 | 0.5 | 78.6 | 2.0 |
| 1 8 −1 | 1.3526 | 69.43 | 2 | 113.4 | 0.3 | 66.2 | 1.4 |
| 1 −8 1 | 1.3523 | 69.45 | 2 | 116.8 | 0.3 | 67.3 | 1.4 |

### Limits

As a test, six supercells were drawn from the harmonic phonons' own distribution of displacements, with zero-point motion. This is the rms force that the harmonic constants miss in them, as a share of the whole, at the first of 100, 300 and 600 K where it passes 40%. The test's supercell is smaller than the phonons', and has harmonic constants of its own. A large share need not shift an element's mean frequency much.

| T (K) | All atoms of S2 | F | Si | Fe | Se |
| --- | --- | --- | --- | --- | --- |
| 600 | 39% | 69% | 36% | 40% | 31% |

Texture, absorption, anomalous scattering and diffuse scattering are left out. The neutron pattern is the nuclei's alone, with no magnetic lines. For F in S2 69% of the rms force isn't harmonic at 600 K, so that element's motion is rough from there. No separate long-range electric term is added to the phonons, so the splitting of longitudinal from transverse optical modes is missing at Γ and rough near it. Fluorescence from Fe would raise the background at this wavelength (copper Kα₁).

DFT did not finish relaxing S2, so its peaks' angles, and their shifts in the learned potential's cell, are for a cell that isn't at DFT's minimum.

## Local structure and the atoms' vibrations of polymorph S2

The phonons here are calculated in the learned interatomic potential that was used for the structure search.

Total scattering and X-ray absorption fine structure see distances between atoms, blurred by vibration. Neighbours tend to move together, so the blur is less than their separate motions would give. For two atoms joined by the unit vector d, the mean square relative displacement is σ² = d·U₁·d + d·U₂·d − 2⟨(d·u₁)(d·u₂)⟩, where U is an atom's own mean square displacement and the last term is summed over all the phonons with their phases.

### Polymorph S2

The phonons are the learned potential's, from a supercell of 1720 atoms and a mesh of 20×6×4 wave vectors. Distances are those of its static structure, with no thermal expansion.

#### Near contacts

Each row is a set of contacts that symmetry makes equal, in the first shell of its two elements. Two elements are listed if their shortest distance is within 1.25 times the larger of their nearest-neighbour distances. A shell ends at the widest gap in their distances that begins within 1.35 times the shortest. σ² is in Å². The last column is the share of the two atoms' separate motion at 300 K that their moving together removes.

| Pair | Length (Å) | In the primitive cell | σ² at 20 K | σ² at 100 K | σ² at 200 K | σ² at 300 K | σ² at 450 K | σ² at 600 K | Correlation |
| --- | --- | --- | --- | --- | --- | --- | --- | --- | --- |
| Si–F | 1.582 | 1 | 0.0017 | 0.0017 | 0.0017 | 0.0017 | 0.0019 | 0.0021 | 95% |
| Si–F | 1.583 | 1 | 0.0017 | 0.0017 | 0.0017 | 0.0017 | 0.0019 | 0.0021 | 96% |
| Si–Se | 2.251 | 1 | 0.0020 | 0.0020 | 0.0023 | 0.0029 | 0.0038 | 0.0048 | 91% |
| Si–Se | 2.252 | 1 | 0.0020 | 0.0021 | 0.0024 | 0.0029 | 0.0039 | 0.0049 | 92% |
| Si–Se | 2.261 | 1 | 0.0021 | 0.0021 | 0.0025 | 0.0030 | 0.0040 | 0.0051 | 86% |
| Si–Se | 2.262 | 1 | 0.0021 | 0.0021 | 0.0025 | 0.0030 | 0.0040 | 0.0051 | 86% |
| Si–Se | 2.264 | 1 | 0.0020 | 0.0020 | 0.0023 | 0.0028 | 0.0037 | 0.0047 | 92% |
| Si–Se | 2.266 | 1 | 0.0020 | 0.0020 | 0.0023 | 0.0028 | 0.0038 | 0.0048 | 93% |
| Si–Se | 2.266 | 1 | 0.0020 | 0.0020 | 0.0023 | 0.0028 | 0.0037 | 0.0047 | 92% |
| Si–Se | 2.267 | 2 | 0.0020 | 0.0020 | 0.0023 | 0.0028 | 0.0037 | 0.0047 | 89% |
| Si–Se | 2.267 | 1 | 0.0020 | 0.0020 | 0.0023 | 0.0028 | 0.0037 | 0.0048 | 92% |
| Si–Se | 2.268 | 1 | 0.0020 | 0.0020 | 0.0023 | 0.0028 | 0.0038 | 0.0048 | 91% |
| Si–Se | 2.268 | 1 | 0.0020 | 0.0020 | 0.0023 | 0.0028 | 0.0038 | 0.0048 | 92% |
| Si–Se | 2.269 | 1 | 0.0020 | 0.0021 | 0.0024 | 0.0029 | 0.0038 | 0.0048 | 92% |
| Si–Se | 2.273 | 1 | 0.0021 | 0.0022 | 0.0025 | 0.0031 | 0.0042 | 0.0054 | 89% |
| Si–Se | 2.274 | 1 | 0.0020 | 0.0021 | 0.0024 | 0.0029 | 0.0039 | 0.0049 | 93% |
| Si–Se | 2.275 | 1 | 0.0021 | 0.0022 | 0.0026 | 0.0032 | 0.0042 | 0.0054 | 90% |
| Si–Se | 2.279 | 2 | 0.0020 | 0.0021 | 0.0024 | 0.0029 | 0.0039 | 0.0050 | 91% |
| Si–Se | 2.282 | 2 | 0.0020 | 0.0021 | 0.0024 | 0.0029 | 0.0039 | 0.0049 | 88% |
| Si–Se | 2.285 | 2 | 0.0020 | 0.0021 | 0.0024 | 0.0029 | 0.0039 | 0.0050 | 87% |
| Si–Se | 2.286 | 2 | 0.0020 | 0.0021 | 0.0024 | 0.0030 | 0.0039 | 0.0050 | 87% |
| Si–Se | 2.288 | 2 | 0.0021 | 0.0021 | 0.0024 | 0.0030 | 0.0040 | 0.0051 | 88% |
| Si–Se | 2.292 | 2 | 0.0021 | 0.0022 | 0.0025 | 0.0031 | 0.0041 | 0.0052 | 86% |
| Si–Se | 2.292 | 2 | 0.0021 | 0.0022 | 0.0025 | 0.0030 | 0.0041 | 0.0052 | 86% |
| Fe–Fe | 2.885 | 2 | 0.0038 | 0.0054 | 0.0089 | 0.0127 | 0.0187 | 0.0247 | 51% |
| Fe–Fe | 2.926 | 2 | 0.0042 | 0.0065 | 0.0110 | 0.0159 | 0.0235 | 0.0312 | 48% |
| Fe–Fe | 3.497 | 1 | 0.0040 | 0.0060 | 0.0102 | 0.0147 | 0.0217 | 0.0287 | 38% |
| Fe–Fe | 3.497 | 1 | 0.0046 | 0.0075 | 0.0131 | 0.0191 | 0.0282 | 0.0374 | 27% |
| Fe–Fe | 3.497 | 1 | 0.0041 | 0.0066 | 0.0114 | 0.0165 | 0.0244 | 0.0323 | 36% |
| Fe–Fe | 3.497 | 1 | 0.0042 | 0.0065 | 0.0111 | 0.0161 | 0.0238 | 0.0316 | 40% |
| Fe–Fe | 3.497 | 1 | 0.0045 | 0.0074 | 0.0130 | 0.0189 | 0.0279 | 0.0370 | 28% |
| Fe–Fe | 3.497 | 1 | 0.0044 | 0.0076 | 0.0133 | 0.0193 | 0.0286 | 0.0380 | 32% |
| Fe–Fe | 3.782 | 2 | 0.0045 | 0.0081 | 0.0143 | 0.0209 | 0.0310 | 0.0411 | 35% |
| Fe–Fe | 3.804 | 2 | 0.0046 | 0.0081 | 0.0143 | 0.0209 | 0.0310 | 0.0412 | 36% |
| Fe–Se | 2.357 | 1 | 0.0022 | 0.0024 | 0.0033 | 0.0045 | 0.0064 | 0.0084 | 85% |
| Fe–Se | 2.358 | 1 | 0.0022 | 0.0024 | 0.0033 | 0.0045 | 0.0064 | 0.0084 | 85% |
| Fe–Se | 2.377 | 1 | 0.0022 | 0.0024 | 0.0033 | 0.0044 | 0.0063 | 0.0082 | 85% |
| Fe–Se | 2.395 | 1 | 0.0024 | 0.0027 | 0.0039 | 0.0053 | 0.0077 | 0.0101 | 85% |
| Fe–Se | 2.398 | 1 | 0.0024 | 0.0027 | 0.0039 | 0.0054 | 0.0078 | 0.0102 | 86% |
| Fe–Se | 2.401 | 1 | 0.0024 | 0.0026 | 0.0038 | 0.0051 | 0.0074 | 0.0097 | 85% |
| Fe–Se | 2.430 | 2 | 0.0025 | 0.0029 | 0.0042 | 0.0058 | 0.0084 | 0.0110 | 81% |
| Fe–Se | 2.431 | 2 | 0.0024 | 0.0028 | 0.0041 | 0.0057 | 0.0082 | 0.0108 | 80% |
| Fe–Se | 2.444 | 2 | 0.0025 | 0.0029 | 0.0043 | 0.0060 | 0.0087 | 0.0114 | 78% |
| Fe–Se | 2.447 | 2 | 0.0026 | 0.0030 | 0.0044 | 0.0062 | 0.0089 | 0.0117 | 80% |
| Fe–Se | 2.449 | 2 | 0.0026 | 0.0032 | 0.0049 | 0.0068 | 0.0099 | 0.0130 | 78% |
| Fe–Se | 2.459 | 2 | 0.0027 | 0.0034 | 0.0052 | 0.0073 | 0.0107 | 0.0141 | 78% |
| Fe–Se | 2.513 | 2 | 0.0026 | 0.0031 | 0.0046 | 0.0064 | 0.0093 | 0.0123 | 77% |
| Fe–Se | 2.516 | 2 | 0.0026 | 0.0031 | 0.0047 | 0.0065 | 0.0094 | 0.0124 | 77% |
| Fe–Se | 2.545 | 2 | 0.0029 | 0.0036 | 0.0057 | 0.0080 | 0.0117 | 0.0155 | 72% |
| Fe–Se | 2.563 | 2 | 0.0029 | 0.0035 | 0.0055 | 0.0077 | 0.0112 | 0.0148 | 71% |
| Fe–Se | 2.564 | 2 | 0.0029 | 0.0035 | 0.0055 | 0.0077 | 0.0112 | 0.0148 | 71% |
| Fe–Se | 2.564 | 2 | 0.0030 | 0.0040 | 0.0064 | 0.0091 | 0.0133 | 0.0176 | 74% |

Where a shell is narrow, a measurement sees its thermal σ² and the static variance of its lengths added together. By kind, and split at any gap of over 0.2 Å, these are:

| Pair | Contacts in the primitive cell | Mean length (Å) | Static variance (Å²) | Thermal σ² at 20 K (Å²) | At 300 K | Range of lengths (Å) | Range of σ² at 300 K |
| --- | --- | --- | --- | --- | --- | --- | --- |
| Si–F | 2 | 1.583 | 0.0000 | 0.0017 | 0.0017 | 1.582 to 1.583 | 0.0017 to 0.0017 |
| Si–Se | 30 | 2.275 | 0.0001 | 0.0020 | 0.0029 | 2.251 to 2.292 | 0.0028 to 0.0032 |
| Fe–Fe from 2.88 Å | 4 | 2.905 | 0.0004 | 0.0040 | 0.0143 | 2.885 to 2.926 | 0.0127 to 0.0159 |
| Fe–Fe from 3.50 Å | 6 | 3.497 | 0.0000 | 0.0043 | 0.0174 | 3.497 to 3.497 | 0.0147 to 0.0193 |
| Fe–Fe from 3.78 Å | 4 | 3.793 | 0.0001 | 0.0046 | 0.0209 | 3.782 to 3.804 | 0.0209 to 0.0209 |
| Fe–Se | 30 | 2.471 | 0.0044 | 0.0026 | 0.0065 | 2.357 to 2.564 | 0.0044 to 0.0091 |

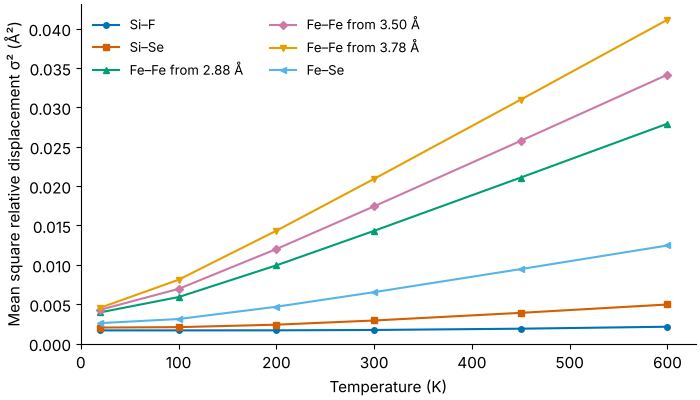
The mean σ² of each kind of near contact in S2. A stiff bond has a small value that rises slowly.

#### Pair distribution

Every pair within 13.5 Å adds a Gaussian of variance σ² at its distance. With ρᵢⱼ(r) the pairs of two elements per Å and per atom, each counted from both of its atoms, ρ the atoms per Å³ and w an element's weight, G(r) = Σ wᵢ·wⱼ·ρᵢⱼ(r)/(⟨w⟩²·r) − 4πr·ρ. Here ρ = 1/23.509. For X-rays w is taken as the atomic number, and for neutrons it is the natural element's scattering length in pymatgen's table. At 300 K, in 1/Å²:

| r (Å) | X-rays | neutrons |
| --- | --- | --- |
| 1.20 | −0.64 | −0.64 |
| 1.30 | −0.69 | −0.69 |
| 1.40 | −0.75 | −0.75 |
| 1.50 | −0.79 | −0.76 |
| 1.60 | −0.76 | −0.61 |
| 1.70 | −0.91 | −0.90 |
| 1.80 | −0.96 | −0.96 |
| 1.90 | −1.02 | −1.02 |
| 2.00 | −1.07 | −1.07 |
| 2.10 | −1.10 | −1.10 |
| 2.20 | 0.10 | 0.09 |
| 2.30 | 2.22 | 2.34 |
| 2.40 | 1.34 | 1.83 |
| 2.50 | 1.06 | 1.56 |
| 2.60 | −0.21 | 0.05 |
| 2.70 | −1.13 | −1.02 |
| 2.80 | −1.31 | −1.17 |
| 2.90 | −1.28 | −1.09 |
| 3.00 | −1.34 | −1.17 |
| 3.10 | −1.32 | −1.15 |
| 3.20 | −1.15 | −0.99 |
| 3.30 | −0.61 | −0.59 |
| 3.40 | 0.87 | 0.69 |
| 3.50 | 2.19 | 1.88 |
| 3.60 | 2.22 | 1.92 |
| 3.70 | 2.87 | 2.37 |
| 3.80 | 3.57 | 2.85 |
| 3.90 | 2.57 | 2.01 |
| 4.00 | 1.02 | 0.77 |
| 4.10 | 0.21 | 0.15 |
| 4.20 | −0.30 | −0.28 |
| 4.30 | −0.95 | −0.89 |
| 4.40 | −1.50 | −1.43 |
| 4.50 | −1.68 | −1.58 |
| 4.60 | −1.45 | −1.32 |
| 4.70 | −0.93 | −0.81 |
| 4.80 | −0.57 | −0.48 |
| 4.90 | −0.47 | −0.42 |
| 5.00 | −0.48 | −0.46 |
| 5.10 | −0.51 | −0.50 |
| 5.20 | −0.55 | −0.51 |
| 5.30 | −0.54 | −0.43 |
| 5.40 | −0.32 | −0.09 |
| 5.50 | −0.24 | 0.09 |
| 5.60 | −0.53 | −0.16 |
| 5.70 | −0.73 | −0.40 |
| 5.80 | −0.49 | −0.24 |
| 5.90 | 0.06 | 0.21 |
| 6.00 | 0.67 | 0.70 |
| 6.10 | 1.24 | 1.07 |
| 6.20 | 1.45 | 1.09 |
| 6.30 | 0.98 | 0.59 |
| 6.40 | 0.13 | −0.14 |
| 6.50 | −0.47 | −0.56 |
| 6.60 | −0.54 | −0.50 |
| 6.70 | −0.06 | 0.03 |
| 6.80 | 0.88 | 0.91 |
| 6.90 | 1.71 | 1.63 |
| 7.00 | 1.78 | 1.64 |
| 7.10 | 1.08 | 0.99 |
| 7.20 | 0.47 | 0.47 |
| 7.30 | 0.35 | 0.44 |
| 7.40 | 0.33 | 0.47 |
| 7.50 | 0.12 | 0.22 |
| 7.60 | −0.17 | −0.13 |
| 7.70 | −0.39 | −0.38 |
| 7.80 | −0.54 | −0.51 |
| 7.90 | −0.68 | −0.60 |
| 8.00 | −0.93 | −0.78 |

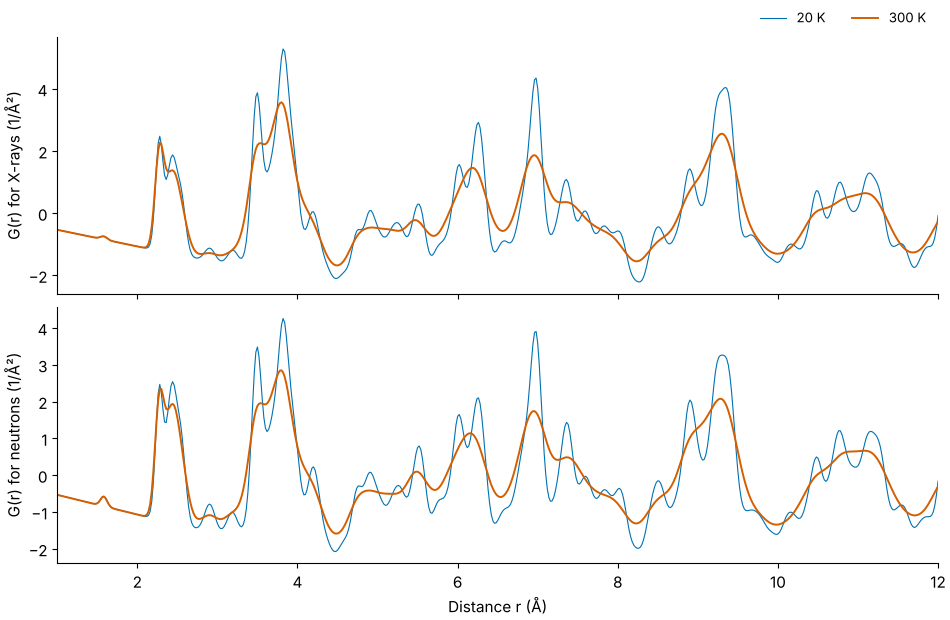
The reduced pair distribution function of S2 at 20 and 300 K, weighted for X-rays and for neutrons. The peaks' widths come from harmonic vibration alone, with no instrument's blur.

#### Kinetic energies and isotopes

An atom's kinetic energy K is half of its share of every mode's energy, and its mean force constant is its mass times its mean square angular frequency. K exceeds the classical 3kT/2 by an amount that, when hot, goes as the force constant over the mass, so among one element's sites the stiffest draws the heavy isotopes most. Modes too soft to count elsewhere are given their classical energy here. For a nominal isotope one unit heavier than the element's mean mass m, whether or not it has one, ln β = (K/kT − 3/2)/(m + 1), to first order in the mass. For the first site below at 300 K that is (49.763/25.852 − 1.5)/(19.00 + 1) = 21.25×10⁻³. Between two phases at equilibrium the difference of their 1000 ln β is the vibrational part of the fractionation, per thousand. In the heaviest elements the nucleus's size matters more.

| Element | Atoms | Nearest neighbour (Å) | K at 20 K (meV) | K at 300 K | K at 600 K | Force constant (N/m) | 1000 ln β at 300 K | At 600 K |
| --- | --- | --- | --- | --- | --- | --- | --- | --- |
| F | 1 | 1.583 | 28.898 | 49.763 | 83.878 | 202 | 21.25 | 6.11 |
| F | 1 | 1.582 | 28.702 | 49.756 | 83.887 | 203 | 21.23 | 6.12 |
| Si | 1 | 2.268 | 35.161 | 49.936 | 83.437 | 267 | 14.84 | 3.91 |
| Si | 1 | 1.582 | 39.307 | 53.773 | 85.878 | 387 | 19.94 | 5.53 |
| Si | 1 | 2.264 | 35.128 | 49.926 | 83.431 | 267 | 14.83 | 3.91 |
| Si | 1 | 2.262 | 33.753 | 49.017 | 82.921 | 243 | 13.62 | 3.57 |
| Si | 1 | 2.268 | 35.172 | 49.950 | 83.444 | 267 | 14.86 | 3.92 |
| Si | 1 | 1.583 | 39.639 | 53.958 | 85.974 | 391 | 20.19 | 5.60 |
| Si | 1 | 2.266 | 35.157 | 49.937 | 83.437 | 267 | 14.84 | 3.91 |
| Si | 1 | 2.261 | 33.738 | 49.010 | 82.917 | 243 | 13.61 | 3.56 |
| Fe | 1 | 2.377 | 16.895 | 41.552 | 78.964 | 125 | 1.89 | 0.48 |
| Fe | 1 | 2.398 | 15.364 | 41.139 | 78.752 | 106 | 1.61 | 0.41 |
| Fe | 1 | 2.357 | 17.585 | 41.811 | 79.097 | 137 | 2.06 | 0.52 |
| Fe | 1 | 2.401 | 15.957 | 41.283 | 78.826 | 113 | 1.70 | 0.43 |
| Fe | 1 | 2.395 | 15.439 | 41.159 | 78.762 | 107 | 1.62 | 0.41 |
| Fe | 1 | 2.358 | 17.297 | 41.735 | 79.058 | 134 | 2.01 | 0.51 |
| Se | 1 | 2.266 | 14.459 | 41.353 | 78.884 | 168 | 1.25 | 0.32 |
| Se | 1 | 2.358 | 12.420 | 40.398 | 78.375 | 103 | 0.78 | 0.20 |
| Se | 1 | 2.292 | 13.501 | 41.017 | 78.707 | 145 | 1.08 | 0.28 |
| Se | 1 | 2.279 | 13.606 | 41.190 | 78.797 | 157 | 1.17 | 0.30 |
| Se | 1 | 2.273 | 13.453 | 40.732 | 78.551 | 125 | 0.94 | 0.24 |
| Se | 1 | 2.251 | 13.354 | 40.805 | 78.591 | 131 | 0.98 | 0.25 |
| Se | 1 | 2.288 | 13.763 | 41.066 | 78.733 | 149 | 1.11 | 0.28 |
| Se | 1 | 2.395 | 11.919 | 40.260 | 78.304 | 94 | 0.72 | 0.18 |
| Se | 1 | 2.285 | 13.915 | 41.109 | 78.755 | 152 | 1.13 | 0.29 |
| Se | 1 | 2.377 | 12.932 | 40.518 | 78.437 | 111 | 0.84 | 0.21 |
| Se | 1 | 2.262 | 13.864 | 40.883 | 78.629 | 135 | 1.02 | 0.26 |
| Se | 1 | 2.264 | 14.298 | 41.313 | 78.863 | 165 | 1.23 | 0.32 |
| Se | 1 | 2.267 | 13.821 | 41.274 | 78.842 | 163 | 1.21 | 0.31 |
| Se | 1 | 2.266 | 14.273 | 41.314 | 78.864 | 166 | 1.23 | 0.32 |
| Se | 1 | 2.357 | 12.364 | 40.392 | 78.373 | 103 | 0.78 | 0.20 |
| Se | 1 | 2.292 | 13.532 | 41.026 | 78.711 | 146 | 1.09 | 0.28 |
| Se | 1 | 2.275 | 13.458 | 40.728 | 78.549 | 125 | 0.94 | 0.24 |
| Se | 1 | 2.252 | 13.036 | 40.761 | 78.570 | 128 | 0.96 | 0.25 |
| Se | 1 | 2.286 | 13.776 | 41.076 | 78.738 | 149 | 1.11 | 0.29 |
| Se | 1 | 2.398 | 12.100 | 40.294 | 78.322 | 96 | 0.73 | 0.19 |
| Se | 1 | 2.282 | 13.869 | 41.113 | 78.758 | 152 | 1.13 | 0.29 |
| Se | 1 | 2.401 | 12.649 | 40.451 | 78.402 | 106 | 0.81 | 0.20 |
| Se | 1 | 2.261 | 13.832 | 40.877 | 78.626 | 135 | 1.02 | 0.26 |
| Se | 1 | 2.267 | 14.297 | 41.314 | 78.864 | 166 | 1.23 | 0.32 |

### Limits

As a test, six supercells were drawn from the harmonic phonons' own distribution of displacements, with zero-point motion. This is the rms force that the harmonic constants miss in them, as a share of the whole, at the first of 100, 300 and 600 K where it passes 40%. The test's supercell is smaller than the phonons', and has harmonic constants of its own. A large share need not shift an element's mean frequency much.

| T (K) | All atoms of S2 | F | Si | Fe | Se |
| --- | --- | --- | --- | --- | --- |
| 600 | 39% | 69% | 36% | 40% | 31% |

The motion is harmonic, so the peaks are symmetric. These values have no error bar of their own. The potential has no spins, so magnetic order, its heat capacity and its coupling to the lattice are left out. For F in S2 69% of the rms force isn't harmonic at 600 K, so that element's motion is rough from there. No separate long-range electric term is added to the phonons, so the splitting of longitudinal from transverse optical modes is missing at Γ and rough near it.

## Carrier masses of Fe3Si4Se12F (S2)

The bands are VASP's, in r²SCAN, with a Hubbard U where the polymorph has one.

The values are those of state S2, which stands for the polymorph.

### The bands

The cell, in Å, is the one relaxed in r²SCAN+rVV10, with 40 atoms. Tensors below are in its Cartesian frame, directions in square brackets are the nearest short multiples of its vectors, within 8°, and k-points are fractions of its reciprocal vectors.

```
    3.4992     0.0000     0.0000
    0.0068    12.1214     0.0000
    0.0204     5.0911    22.4479
```

The density was found in r²SCAN+U without spin–orbit coupling, in VASP, with plane waves to 500 eV on a 7×3×2 mesh. rVV10, which serves the forces, is left out. U − J is 2.6 eV on Fe d, as fixed by matching HSE06's moment in this compound. In the run that relaxed it, with no Hubbard term, the cell was a metal. The moments were started opposed, as in the lowest of the calculated orders, with a net 0 μB, and the cell ended with 0.0. That state is kept at every temperature.

VASP printed these iterations, with the energy, its change and the residuals:

```
       N       E                     dE             d eps       ncg     rms          rms(c)
DAV:   1     0.467906909574E+04    0.46791E+04   -0.11082E+05 18480   0.175E+03
DAV:   2     0.594356898698E+03   -0.40847E+04   -0.39174E+04 23235   0.922E+02
DAV:   3    -0.394338514421E+03   -0.98870E+03   -0.92800E+03 31035   0.495E+02
DAV:   4    -0.580218006861E+03   -0.18588E+03   -0.17693E+03 31680   0.263E+02
DAV:   5    -0.615459326835E+03   -0.35241E+02   -0.34038E+02 30720   0.965E+01
DAV:   6    -0.624160367631E+03   -0.87010E+01   -0.84339E+01 31680   0.583E+01    0.582E+01
DAV:   7    -0.526471956050E+03    0.97688E+02   -0.35972E+02 29010   0.242E+02    0.352E+01
DAV:   8    -0.525904991934E+03    0.56696E+00   -0.89017E+01 30630   0.156E+02    0.310E+01
DAV:   9    -0.526135403415E+03   -0.23041E+00   -0.15329E+01 30270   0.460E+01    0.252E+01
DAV:  10    -0.526817582527E+03   -0.68218E+00   -0.49186E+00 31095   0.312E+01    0.206E+01
DAV:  11    -0.527135322955E+03   -0.31774E+00   -0.11383E+01 29790   0.652E+01    0.135E+01
DAV:  12    -0.527037602778E+03    0.97720E-01   -0.49269E+00 29865   0.263E+01    0.972E+00
DAV:  13    -0.527525489002E+03   -0.48789E+00   -0.13053E+00 30285   0.196E+01    0.673E+00
DAV:  14    -0.527487952894E+03    0.37536E-01   -0.88632E-01 30585   0.181E+01    0.333E+00
DAV:  15    -0.527467432560E+03    0.20520E-01   -0.39912E-01 31305   0.971E+00    0.180E+00
DAV:  16    -0.527477227525E+03   -0.97950E-02   -0.85372E-02 29685   0.525E+00    0.874E-01
DAV:  17    -0.527479342739E+03   -0.21152E-02   -0.43521E-02 30675   0.282E+00    0.581E-01
DAV:  18    -0.527481102892E+03   -0.17602E-02   -0.18765E-02 31530   0.147E+00    0.363E-01
DAV:  19    -0.527482064400E+03   -0.96151E-03   -0.42664E-03 31275   0.692E-01    0.260E-01
DAV:  20    -0.527482986651E+03   -0.92225E-03   -0.50538E-03 30555   0.106E+00    0.140E-01
DAV:  21    -0.527483353982E+03   -0.36733E-03   -0.20369E-03 29955   0.441E-01    0.113E-01
DAV:  22    -0.527483656507E+03   -0.30253E-03   -0.10895E-03 19560   0.386E-01    0.902E-02
DAV:  23    -0.527483890329E+03   -0.23382E-03   -0.13003E-03 21870   0.465E-01    0.646E-02
DAV:  24    -0.527484060850E+03   -0.17052E-03   -0.14293E-03 23055   0.364E-01    0.380E-02
DAV:  25    -0.527484142814E+03   -0.81964E-04   -0.50217E-04 17655   0.141E-01    0.325E-02
DAV:  26    -0.527484192966E+03   -0.50152E-04   -0.33327E-04 15195   0.177E-01    0.267E-02
DAV:  27    -0.527484235763E+03   -0.42797E-04   -0.36166E-04 15345   0.196E-01    0.212E-02
DAV:  28    -0.527484267821E+03   -0.32058E-04   -0.25439E-04 16155   0.127E-01    0.186E-02
DAV:  29    -0.527484285850E+03   -0.18029E-04   -0.11382E-04 14310   0.109E-01    0.168E-02
DAV:  30    -0.527484308695E+03   -0.22845E-04   -0.14126E-04 13380   0.980E-02    0.157E-02
DAV:  31    -0.527484323817E+03   -0.15122E-04   -0.76651E-05 12630   0.828E-02    0.159E-02
DAV:  32    -0.527484324147E+03   -0.33045E-06   -0.25648E-05 12000   0.736E-02
   1 F= -.52748432E+03 E0= -.52748400E+03  d E =-.653071E-03  mag=    -0.0081
```

Transport needs the bands' slopes within a few kT of each edge, which a uniform mesh smooths over where a valley is narrow. So the levels were found on a 12×4×2 mesh, and its spacing was then halved, up to three times, wherever a band bends sharply near an edge. That gave 218 distinct k-points, 52 of them on the uniform mesh. 16 valence and 24 conduction levels come within 1.2 eV of the edges, and BoltzTraP2 fitted each by a Fourier series that reaches 175 Å in real space.

These are the levels in eV that VASP returned at the 160 k-points that come nearest to either edge, with the nearest first. V1 is the highest valence level and C1 the lowest conduction level.

| k | V3 | V2 | V1 | C1 | C2 | C3 |
| --- | --- | --- | --- | --- | --- | --- |
| (0.5, 0, 0) | 2.7127 | 2.7224 | 2.7478 | 3.6125 | 3.6602 | 3.8121 |
| (0, 0, 0) | 3.3942 | 3.5785 | 3.5786 | 3.6767 | 3.7045 | 3.9155 |
| (0, 0, 0.25) | 3.3941 | 3.5785 | 3.5786 | 3.6757 | 3.7034 | 3.9176 |
| (0, 0, 0.125) | 3.3942 | 3.5785 | 3.5786 | 3.6764 | 3.7042 | 3.9161 |
| (0, 0, 0.5) | 3.3941 | 3.5785 | 3.5785 | 3.6747 | 3.7024 | 3.9197 |
| (0, 0, 0.375) | 3.3941 | 3.5785 | 3.5785 | 3.6750 | 3.7027 | 3.9190 |
| (0.5, 0, 0.5) | 2.7118 | 2.7222 | 2.7478 | 3.6130 | 3.6605 | 3.8178 |
| (0, 0.062, 0) | 3.3947 | 3.5762 | 3.5763 | 3.6775 | 3.7054 | 3.9146 |
| (0, 0.062, 0.125) | 3.3947 | 3.5762 | 3.5763 | 3.6773 | 3.7054 | 3.9150 |
| (0, 0.062, 0.25) | 3.3947 | 3.5762 | 3.5763 | 3.6766 | 3.7048 | 3.9162 |
| (0, 0.062, 0.375) | 3.3947 | 3.5762 | 3.5763 | 3.6759 | 3.7040 | 3.9175 |
| (0, 0.062, 0.5) | 3.3946 | 3.5762 | 3.5763 | 3.6756 | 3.7035 | 3.9181 |
| (0, 0.062, −0.375) | 3.3946 | 3.5762 | 3.5763 | 3.6758 | 3.7035 | 3.9177 |
| (0, 0.062, −0.25) | 3.3946 | 3.5762 | 3.5763 | 3.6764 | 3.7041 | 3.9165 |
| (0, 0.062, −0.125) | 3.3947 | 3.5762 | 3.5763 | 3.6772 | 3.7049 | 3.9152 |
| (0, 0.125, 0) | 3.3961 | 3.5695 | 3.5697 | 3.6796 | 3.7081 | 3.9122 |
| (0, 0.125, 0.25) | 3.3962 | 3.5696 | 3.5697 | 3.6789 | 3.7079 | 3.9132 |
| (0, 0.125, 0.5) | 3.3961 | 3.5695 | 3.5697 | 3.6778 | 3.7067 | 3.9148 |
| (0, 0.125, −0.25) | 3.3961 | 3.5695 | 3.5697 | 3.6786 | 3.7068 | 3.9138 |
| (0, 0.125, 0.125) | 3.3962 | 3.5695 | 3.5697 | 3.6794 | 3.7083 | 3.9124 |
| (0, 0.125, 0.375) | 3.3962 | 3.5695 | 3.5697 | 3.6782 | 3.7073 | 3.9142 |
| (0, 0.125, −0.125) | 3.3961 | 3.5695 | 3.5697 | 3.6792 | 3.7074 | 3.9128 |
| (0, 0.125, −0.375) | 3.3961 | 3.5695 | 3.5696 | 3.6780 | 3.7065 | 3.9146 |
| (0.5, 0.25, 0) | 2.7278 | 2.7367 | 2.7550 | 3.6276 | 3.6777 | 3.8161 |
| (0.5, 0.25, 0.5) | 2.7277 | 2.7366 | 2.7549 | 3.6278 | 3.6779 | 3.8170 |
| (0.021, 0, 0) | 3.3710 | 3.5599 | 3.5600 | 3.6793 | 3.7069 | 3.9223 |
| (0.021, 0, 0.125) | 3.3710 | 3.5599 | 3.5600 | 3.6790 | 3.7066 | 3.9228 |
| (0.021, 0, 0.25) | 3.3710 | 3.5599 | 3.5600 | 3.6783 | 3.7059 | 3.9242 |
| (0.021, 0, 0.375) | 3.3710 | 3.5599 | 3.5600 | 3.6777 | 3.7052 | 3.9256 |
| (0.021, 0, 0.5) | 3.3710 | 3.5599 | 3.5600 | 3.6774 | 3.7049 | 3.9261 |
| (0.021, 0, −0.375) | 3.3711 | 3.5599 | 3.5600 | 3.6777 | 3.7052 | 3.9256 |
| (0.021, 0, −0.25) | 3.3711 | 3.5599 | 3.5600 | 3.6783 | 3.7059 | 3.9242 |
| (0.021, 0, −0.125) | 3.3711 | 3.5599 | 3.5600 | 3.6790 | 3.7066 | 3.9228 |
| (0, 0.188, 0) | 3.3983 | 3.5588 | 3.5590 | 3.6823 | 3.7116 | 3.9092 |
| (0, 0.188, 0.125) | 3.3984 | 3.5588 | 3.5590 | 3.6822 | 3.7120 | 3.9092 |
| (0, 0.188, 0.25) | 3.3984 | 3.5588 | 3.5590 | 3.6817 | 3.7119 | 3.9097 |
| (0, 0.188, 0.375) | 3.3985 | 3.5588 | 3.5590 | 3.6810 | 3.7114 | 3.9104 |
| (0, 0.188, 0.5) | 3.3984 | 3.5588 | 3.5590 | 3.6807 | 3.7109 | 3.9109 |
| (0, 0.188, −0.375) | 3.3984 | 3.5588 | 3.5590 | 3.6808 | 3.7105 | 3.9109 |
| (0, 0.188, −0.25) | 3.3983 | 3.5588 | 3.5590 | 3.6813 | 3.7106 | 3.9104 |
| (0, 0.188, −0.125) | 3.3983 | 3.5588 | 3.5590 | 3.6819 | 3.7111 | 3.9097 |
| (0.021, 0.062, 0) | 3.3715 | 3.5576 | 3.5578 | 3.6801 | 3.7079 | 3.9220 |
| (0.021, 0.062, 0.125) | 3.3715 | 3.5577 | 3.5578 | 3.6799 | 3.7078 | 3.9223 |
| (0.021, 0.062, 0.25) | 3.3715 | 3.5577 | 3.5578 | 3.6792 | 3.7073 | 3.9235 |
| (0.021, −0.062, 0) | 3.3716 | 3.5577 | 3.5578 | 3.6800 | 3.7077 | 3.9217 |
| (0.021, −0.062, 0.125) | 3.3716 | 3.5577 | 3.5578 | 3.6797 | 3.7072 | 3.9224 |
| (0.021, −0.062, 0.25) | 3.3716 | 3.5577 | 3.5578 | 3.6790 | 3.7065 | 3.9236 |
| (0.021, −0.062, 0.375) | 3.3716 | 3.5577 | 3.5578 | 3.6783 | 3.7059 | 3.9248 |
| (0.021, −0.062, 0.5) | 3.3717 | 3.5577 | 3.5578 | 3.6781 | 3.7059 | 3.9251 |
| (0.021, −0.062, −0.375) | 3.3717 | 3.5577 | 3.5578 | 3.6785 | 3.7064 | 3.9245 |
| (0.021, −0.062, −0.25) | 3.3717 | 3.5577 | 3.5578 | 3.6791 | 3.7071 | 3.9232 |
| (0.021, −0.062, −0.125) | 3.3716 | 3.5577 | 3.5578 | 3.6798 | 3.7077 | 3.9220 |
| (0.021, 0.062, 0.375) | 3.3715 | 3.5576 | 3.5577 | 3.6786 | 3.7065 | 3.9248 |
| (0.021, 0.062, 0.5) | 3.3715 | 3.5576 | 3.5577 | 3.6783 | 3.7061 | 3.9255 |
| (0.021, 0.062, −0.375) | 3.3715 | 3.5576 | 3.5577 | 3.6785 | 3.7061 | 3.9251 |
| (0.021, 0.062, −0.25) | 3.3715 | 3.5576 | 3.5577 | 3.6791 | 3.7067 | 3.9240 |
| (0.021, 0.062, −0.125) | 3.3715 | 3.5576 | 3.5577 | 3.6798 | 3.7074 | 3.9227 |
| (0.021, 0.125, 0) | 3.3729 | 3.5510 | 3.5511 | 3.6821 | 3.7105 | 3.9206 |
| (0.021, 0.125, 0.125) | 3.3730 | 3.5510 | 3.5511 | 3.6820 | 3.7107 | 3.9207 |
| (0.021, 0.125, 0.25) | 3.3730 | 3.5510 | 3.5511 | 3.6814 | 3.7103 | 3.9216 |
| (0.021, 0.125, 0.375) | 3.3730 | 3.5510 | 3.5511 | 3.6808 | 3.7097 | 3.9226 |
| (0.021, 0.125, 0.5) | 3.3730 | 3.5510 | 3.5511 | 3.6804 | 3.7091 | 3.9232 |
| (0.021, 0.125, −0.375) | 3.3730 | 3.5510 | 3.5511 | 3.6806 | 3.7089 | 3.9231 |
| (0.021, 0.125, −0.25) | 3.3729 | 3.5510 | 3.5511 | 3.6811 | 3.7092 | 3.9223 |
| (0.021, 0.125, −0.125) | 3.3729 | 3.5510 | 3.5511 | 3.6818 | 3.7099 | 3.9213 |
| (0.021, −0.125, 0) | 3.3731 | 3.5510 | 3.5511 | 3.6819 | 3.7102 | 3.9202 |
| (0.021, −0.125, 0.125) | 3.3731 | 3.5510 | 3.5511 | 3.6816 | 3.7096 | 3.9209 |
| (0.021, −0.125, 0.25) | 3.3732 | 3.5510 | 3.5511 | 3.6809 | 3.7089 | 3.9219 |
| (0.021, −0.125, 0.375) | 3.3732 | 3.5510 | 3.5511 | 3.6804 | 3.7086 | 3.9226 |
| (0.021, −0.125, 0.5) | 3.3732 | 3.5510 | 3.5511 | 3.6802 | 3.7088 | 3.9228 |
| (0.021, −0.125, −0.375) | 3.3733 | 3.5510 | 3.5511 | 3.6805 | 3.7094 | 3.9222 |
| (0.021, −0.125, −0.25) | 3.3732 | 3.5510 | 3.5511 | 3.6812 | 3.7100 | 3.9211 |
| (0.021, −0.125, −0.125) | 3.3732 | 3.5510 | 3.5511 | 3.6818 | 3.7104 | 3.9204 |
| (0.5, 0.5, 0.5) | 2.7420 | 2.7498 | 2.7616 | 3.6431 | 3.6961 | 3.8162 |
| (0.5, 0.5, 0) | 2.7413 | 2.7501 | 2.7616 | 3.6433 | 3.6958 | 3.8201 |
| (0, 0.25, 0) | 3.4009 | 3.5447 | 3.5448 | 3.6848 | 3.7153 | 3.9065 |
| (0, 0.25, 0.5) | 3.4011 | 3.5447 | 3.5448 | 3.6834 | 3.7150 | 3.9074 |
| (0, 0.25, 0.25) | 3.4010 | 3.5447 | 3.5448 | 3.6843 | 3.7157 | 3.9067 |
| (0, 0.25, −0.25) | 3.4010 | 3.5447 | 3.5448 | 3.6839 | 3.7146 | 3.9072 |
| (0, 0.25, 0.125) | 3.4009 | 3.5447 | 3.5448 | 3.6847 | 3.7156 | 3.9064 |
| (0, 0.25, 0.375) | 3.4011 | 3.5447 | 3.5448 | 3.6838 | 3.7154 | 3.9071 |
| (0, 0.25, −0.375) | 3.4011 | 3.5447 | 3.5448 | 3.6835 | 3.7147 | 3.9075 |
| (0, 0.25, −0.125) | 3.4009 | 3.5446 | 3.5448 | 3.6845 | 3.7148 | 3.9068 |
| (0.417, 0, 0) | 2.5952 | 2.7836 | 2.7963 | 3.6507 | 3.6991 | 3.8053 |
| (0.021, 0.188, 0) | 3.3751 | 3.5402 | 3.5404 | 3.6847 | 3.7139 | 3.9184 |
| (0.021, 0.188, 0.125) | 3.3751 | 3.5402 | 3.5404 | 3.6846 | 3.7142 | 3.9184 |
| (0.021, 0.188, 0.25) | 3.3752 | 3.5402 | 3.5404 | 3.6841 | 3.7141 | 3.9189 |
| (0.021, 0.188, 0.375) | 3.3752 | 3.5402 | 3.5404 | 3.6835 | 3.7136 | 3.9196 |
| (0.021, 0.188, 0.5) | 3.3752 | 3.5402 | 3.5404 | 3.6832 | 3.7131 | 3.9201 |
| (0.021, 0.188, −0.375) | 3.3752 | 3.5402 | 3.5404 | 3.6833 | 3.7128 | 3.9201 |
| (0.021, 0.188, −0.25) | 3.3752 | 3.5402 | 3.5404 | 3.6837 | 3.7129 | 3.9197 |
| (0.021, 0.188, −0.125) | 3.3751 | 3.5402 | 3.5404 | 3.6843 | 3.7133 | 3.9189 |
| (0.021, −0.188, 0) | 3.3754 | 3.5403 | 3.5404 | 3.6844 | 3.7135 | 3.9180 |
| (0.021, −0.188, 0.125) | 3.3754 | 3.5403 | 3.5404 | 3.6840 | 3.7129 | 3.9186 |
| (0.021, −0.188, 0.25) | 3.3755 | 3.5403 | 3.5404 | 3.6834 | 3.7125 | 3.9193 |
| (0.021, −0.188, 0.375) | 3.3755 | 3.5403 | 3.5404 | 3.6830 | 3.7124 | 3.9197 |
| (0.021, −0.188, 0.5) | 3.3756 | 3.5403 | 3.5404 | 3.6829 | 3.7127 | 3.9197 |
| (0.021, −0.188, −0.375) | 3.3755 | 3.5403 | 3.5404 | 3.6832 | 3.7132 | 3.9192 |
| (0.021, −0.188, −0.25) | 3.3755 | 3.5403 | 3.5404 | 3.6838 | 3.7137 | 3.9185 |
| (0.021, −0.188, −0.125) | 3.3754 | 3.5403 | 3.5404 | 3.6843 | 3.7138 | 3.9180 |
| (0.417, 0, 0.5) | 2.5940 | 2.7828 | 2.7967 | 3.6515 | 3.6993 | 3.8086 |
| (0.417, −0.25, 0) | 2.6186 | 2.7720 | 2.7891 | 3.6595 | 3.7096 | 3.8098 |
| (0.417, −0.25, 0.5) | 2.6188 | 2.7714 | 2.7888 | 3.6596 | 3.7099 | 3.8113 |
| (0.417, 0.25, 0) | 2.6172 | 2.7720 | 2.7905 | 3.6603 | 3.7102 | 3.8081 |
| (0.417, 0.25, 0.5) | 2.6174 | 2.7715 | 2.7902 | 3.6608 | 3.7104 | 3.8091 |
| (0, 0.312, 0) | 3.4035 | 3.5279 | 3.5282 | 3.6867 | 3.7183 | 3.9045 |
| (0, 0.312, 0.125) | 3.4035 | 3.5280 | 3.5282 | 3.6866 | 3.7186 | 3.9045 |
| (0, 0.312, 0.25) | 3.4036 | 3.5280 | 3.5282 | 3.6862 | 3.7187 | 3.9046 |
| (0, 0.312, 0.375) | 3.4037 | 3.5280 | 3.5282 | 3.6857 | 3.7186 | 3.9048 |
| (0, 0.312, 0.5) | 3.4038 | 3.5280 | 3.5282 | 3.6854 | 3.7183 | 3.9050 |
| (0, 0.312, −0.375) | 3.4037 | 3.5280 | 3.5282 | 3.6855 | 3.7181 | 3.9051 |
| (0, 0.312, −0.25) | 3.4037 | 3.5280 | 3.5282 | 3.6859 | 3.7180 | 3.9050 |
| (0, 0.312, −0.125) | 3.4036 | 3.5279 | 3.5282 | 3.6864 | 3.7181 | 3.9047 |
| (0.021, −0.25, 0) | 3.3780 | 3.5261 | 3.5263 | 3.6867 | 3.7169 | 3.9159 |
| (0.021, −0.25, 0.125) | 3.3781 | 3.5261 | 3.5263 | 3.6864 | 3.7164 | 3.9163 |
| (0.021, −0.25, 0.25) | 3.3782 | 3.5261 | 3.5263 | 3.6859 | 3.7162 | 3.9167 |
| (0.021, −0.25, 0.375) | 3.3782 | 3.5261 | 3.5263 | 3.6854 | 3.7163 | 3.9169 |
| (0.021, −0.25, 0.5) | 3.3782 | 3.5261 | 3.5263 | 3.6854 | 3.7166 | 3.9169 |
| (0.021, −0.25, −0.375) | 3.3782 | 3.5261 | 3.5263 | 3.6857 | 3.7170 | 3.9165 |
| (0.021, −0.25, −0.25) | 3.3781 | 3.5261 | 3.5263 | 3.6862 | 3.7173 | 3.9161 |
| (0.021, −0.25, −0.125) | 3.3780 | 3.5261 | 3.5263 | 3.6867 | 3.7172 | 3.9159 |
| (0.021, 0.25, 0) | 3.3777 | 3.5260 | 3.5262 | 3.6871 | 3.7174 | 3.9162 |
| (0.021, 0.25, 0.125) | 3.3777 | 3.5260 | 3.5262 | 3.6870 | 3.7177 | 3.9161 |
| (0.021, 0.25, 0.25) | 3.3778 | 3.5260 | 3.5262 | 3.6866 | 3.7177 | 3.9164 |
| (0.021, 0.25, 0.375) | 3.3779 | 3.5260 | 3.5262 | 3.6860 | 3.7175 | 3.9168 |
| (0.021, 0.25, 0.5) | 3.3779 | 3.5261 | 3.5262 | 3.6857 | 3.7171 | 3.9172 |
| (0.021, 0.25, −0.375) | 3.3779 | 3.5260 | 3.5262 | 3.6858 | 3.7168 | 3.9173 |
| (0.021, 0.25, −0.25) | 3.3778 | 3.5260 | 3.5262 | 3.6862 | 3.7167 | 3.9170 |
| (0.021, 0.25, −0.125) | 3.3777 | 3.5260 | 3.5262 | 3.6867 | 3.7169 | 3.9166 |
| (0.417, 0.5, 0.5) | 2.6450 | 2.7520 | 2.7778 | 3.6690 | 3.7211 | 3.8120 |
| (0.417, 0.5, 0) | 2.6448 | 2.7513 | 2.7777 | 3.6693 | 3.7208 | 3.8129 |
| (0, 0.375, 0) | 3.4058 | 3.5103 | 3.5106 | 3.6877 | 3.7205 | 3.9036 |
| (0, 0.375, 0.25) | 3.4058 | 3.5103 | 3.5106 | 3.6873 | 3.7207 | 3.9035 |
| (0, 0.375, 0.5) | 3.4061 | 3.5103 | 3.5106 | 3.6866 | 3.7205 | 3.9037 |
| (0, 0.375, −0.25) | 3.4061 | 3.5103 | 3.5106 | 3.6871 | 3.7203 | 3.9037 |
| (0.021, −0.312, 0) | 3.3806 | 3.5094 | 3.5097 | 3.6885 | 3.7198 | 3.9144 |
| (0.021, −0.312, 0.25) | 3.3809 | 3.5094 | 3.5097 | 3.6877 | 3.7194 | 3.9148 |
| (0.021, −0.312, 0.375) | 3.3809 | 3.5094 | 3.5097 | 3.6873 | 3.7195 | 3.9149 |
| (0.021, −0.312, 0.5) | 3.3809 | 3.5094 | 3.5097 | 3.6873 | 3.7198 | 3.9149 |
| (0.021, −0.312, −0.375) | 3.3808 | 3.5094 | 3.5097 | 3.6875 | 3.7200 | 3.9147 |
| (0.021, −0.312, −0.25) | 3.3806 | 3.5094 | 3.5097 | 3.6880 | 3.7201 | 3.9144 |
| (0.021, −0.312, 0.125) | 3.3807 | 3.5094 | 3.5096 | 3.6882 | 3.7195 | 3.9146 |
| (0.021, −0.312, −0.125) | 3.3806 | 3.5094 | 3.5096 | 3.6884 | 3.7200 | 3.9143 |
| (0.021, 0.312, 0) | 3.3803 | 3.5093 | 3.5095 | 3.6888 | 3.7203 | 3.9146 |
| (0.021, 0.312, 0.125) | 3.3803 | 3.5093 | 3.5095 | 3.6887 | 3.7205 | 3.9145 |
| (0.021, 0.312, 0.25) | 3.3804 | 3.5093 | 3.5095 | 3.6884 | 3.7206 | 3.9146 |
| (0.021, 0.312, 0.375) | 3.3805 | 3.5093 | 3.5095 | 3.6879 | 3.7205 | 3.9149 |
| (0.021, 0.312, 0.5) | 3.3806 | 3.5093 | 3.5095 | 3.6876 | 3.7202 | 3.9151 |
| (0.021, 0.312, −0.375) | 3.3806 | 3.5093 | 3.5095 | 3.6877 | 3.7200 | 3.9151 |
| (0.021, 0.312, −0.25) | 3.3806 | 3.5093 | 3.5095 | 3.6880 | 3.7199 | 3.9150 |
| (0.021, 0.312, −0.125) | 3.3804 | 3.5093 | 3.5095 | 3.6885 | 3.7200 | 3.9148 |
| (0.042, 0, 0.5) | 3.3074 | 3.5054 | 3.5055 | 3.6846 | 3.7114 | 3.9416 |
| (0.042, 0, 0.25) | 3.3073 | 3.5054 | 3.5055 | 3.6854 | 3.7123 | 3.9399 |
| (0.042, 0, −0.25) | 3.3073 | 3.5054 | 3.5055 | 3.6854 | 3.7123 | 3.9399 |
| (0.042, 0, 0) | 3.3071 | 3.5054 | 3.5055 | 3.6862 | 3.7132 | 3.9382 |
| (0.042, −0.125, 0.5) | 3.3096 | 3.4965 | 3.4966 | 3.6868 | 3.7147 | 3.9413 |
| (0.042, 0.125, 0.5) | 3.3093 | 3.4964 | 3.4965 | 3.6872 | 3.7152 | 3.9419 |
| (0, 0.5, 0.5) | 3.4100 | 3.4882 | 3.4888 | 3.6874 | 3.7220 | 3.9031 |
| (0.042, −0.125, 0.25) | 3.3095 | 3.4965 | 3.4966 | 3.6874 | 3.7147 | 3.9404 |
| (0.042, −0.125, −0.25) | 3.3094 | 3.4965 | 3.4966 | 3.6877 | 3.7158 | 3.9395 |

BoltzTraP2 returned 3.5786 eV for the valence band's top and 3.6126 eV for the conduction band's bottom. Their difference is a gap of 0.034 eV, against 0.000 eV in the run that relaxed the cell, which had rVV10 and other settings, and no Hubbard term. The gap is left as it is, with no hybrid's correction.

A series can swing between its points, so 40 further k-points beside the edges were calculated and kept out of the fit:

| k | V1 calculated | V1 fitted | C1 calculated | C1 fitted |
| --- | --- | --- | --- | --- |
| (−0.002, 0.011, 0.035) | 3.5782 | 3.5783 | 3.6768 | 3.6767 |
| (0.013, −0.028, 0.026) | 3.5708 | 3.5708 | 3.6779 | 3.6779 |
| (0.008, 0.071, −0.095) | 3.5729 | 3.5728 | 3.6779 | 3.6779 |
| (0.034, −0.057, −0.176) | 3.5275 | 3.5276 | 3.6834 | 3.6834 |
| (−0.002, 0.011, −0.464) | 3.5782 | 3.5782 | 3.6748 | 3.6748 |
| (0.013, −0.028, −0.474) | 3.5708 | 3.5708 | 3.6760 | 3.6760 |
| (0.008, 0.071, 0.405) | 3.5729 | 3.5728 | 3.6764 | 3.6765 |
| (0.034, −0.057, 0.324) | 3.5275 | 3.5276 | 3.6825 | 3.6825 |
| (−0.002, 0.261, 0.035) | 3.5418 | 3.5418 | 3.6852 | 3.6852 |
| (0.013, 0.222, 0.026) | 3.5442 | 3.5442 | 3.6847 | 3.6847 |
| (0.008, 0.321, −0.095) | 3.5230 | 3.5230 | 3.6870 | 3.6870 |
| (0.034, 0.193, −0.176) | 3.5085 | 3.5085 | 3.6879 | 3.6879 |
| (−0.002, 0.261, −0.464) | 3.5418 | 3.5418 | 3.6838 | 3.6838 |
| (0.013, 0.222, −0.474) | 3.5442 | 3.5442 | 3.6832 | 3.6832 |
| (0.008, 0.321, 0.405) | 3.5230 | 3.5230 | 3.6862 | 3.6862 |
| (0.034, 0.193, 0.324) | 3.5085 | 3.5085 | 3.6876 | 3.6876 |
| (−0.002, −0.489, 0.035) | 3.4887 | 3.4888 | 3.6883 | 3.6883 |
| (0.013, 0.472, 0.026) | 3.4829 | 3.4831 | 3.6890 | 3.6890 |
| (0.008, −0.429, −0.095) | 3.4943 | 3.4943 | 3.6883 | 3.6883 |
| (0.034, 0.443, −0.176) | 3.4450 | 3.4451 | 3.6928 | 3.6928 |
| (0.498, 0.011, 0.035) | 2.7480 | 2.7479 | 3.6126 | 3.6126 |
| (−0.487, −0.028, 0.026) | 2.7528 | 2.7502 | 3.6138 | 3.6138 |
| (−0.492, 0.071, −0.095) | 2.7504 | 2.7497 | 3.6145 | 3.6145 |
| (−0.466, −0.057, −0.176) | 2.7681 | 2.7614 | 3.6205 | 3.6204 |
| (0.498, 0.011, −0.464) | 2.7481 | 2.7479 | 3.6131 | 3.6131 |
| (−0.487, −0.028, −0.474) | 2.7529 | 2.7502 | 3.6143 | 3.6143 |
| (−0.492, 0.071, 0.405) | 2.7503 | 2.7497 | 3.6148 | 3.6148 |
| (−0.466, −0.057, 0.324) | 2.7684 | 2.7615 | 3.6207 | 3.6207 |
| (0.498, 0.261, 0.035) | 2.7558 | 2.7555 | 3.6286 | 3.6286 |
| (−0.487, 0.222, 0.026) | 2.7572 | 2.7554 | 3.6257 | 3.6258 |
| (−0.492, 0.321, −0.095) | 2.7588 | 2.7583 | 3.6346 | 3.6345 |
| (−0.466, 0.193, −0.176) | 2.7691 | 2.7632 | 3.6286 | 3.6286 |
| (0.498, 0.261, −0.464) | 2.7557 | 2.7554 | 3.6289 | 3.6289 |
| (−0.487, 0.222, −0.474) | 2.7572 | 2.7553 | 3.6260 | 3.6261 |
| (−0.492, 0.321, 0.405) | 2.7588 | 2.7582 | 3.6345 | 3.6345 |
| (−0.466, 0.193, 0.324) | 2.7689 | 2.7631 | 3.6284 | 3.6286 |
| (0.498, −0.489, 0.035) | 2.7617 | 2.7616 | 3.6432 | 3.6433 |
| (−0.487, 0.472, 0.026) | 2.7637 | 2.7622 | 3.6437 | 3.6437 |
| (−0.492, −0.429, −0.095) | 2.7624 | 2.7613 | 3.6419 | 3.6419 |
| (−0.466, 0.443, −0.176) | 2.7698 | 2.7659 | 3.6468 | 3.6468 |

Over all the bands, weighted by how near each level is to its edge, the root mean square miss is 0.8 meV. The series doesn't overshoot the calculated edges.

### Valleys and band edges

A valley is a minimum of a band's distance from the gap. Minima with a barrier of under 15 meV between them count as one valley, which is placed at a point of symmetry if it holds one, and its depth is that of its lowest point. These lie within 0.3 eV of their edge. Copies are those that symmetry makes, less any that are joined in that way, and more copies or bands hold more carriers at the same energy. Each band here holds one electron to a cell, since the two spins are counted apart.

| Carriers | k | Depth (eV) | Copies | Bands |
| --- | --- | --- | --- | --- |
| holes | (0, 0, 0) | 0.000 | 1 | 2 |
| holes | (0, 0.5, 0) | 0.168 | 1 | 2 |
| holes | (0, 0.5, 0.5) | 0.175 | 1 | 1 |
| holes | (0, 0.5, 0.5) | 0.194 | 1 | 1 |
| holes | (0, 0, 0) | 0.293 | 1 | 1 |
| electrons | (0.5, 0, 0) | 0.000 | 1 | 1 |
| electrons | (0.5, 0, 0) | 0.048 | 1 | 1 |
| electrons | (0, 0, 0.5) | 0.062 | 1 | 1 |
| electrons | (0, 0, 0.5) | 0.090 | 1 | 1 |
| electrons | (0.5, 0, 0) | 0.185 | 1 | 1 |
| electrons | (0.343, 0.028, 0) | 0.223 | 2 | 1 |
| electrons | (0.389, −0.472, 0) | 0.248 | 2 | 1 |
| electrons | (0.37, −0.472, 0) | 0.273 | 2 | 1 |
| electrons | (0, 0.5, 0.5) | 0.291 | 1 | 1 |

The highest valence band is 0.83 eV wide among the calculated points, and the lowest conduction band 0.15 eV.

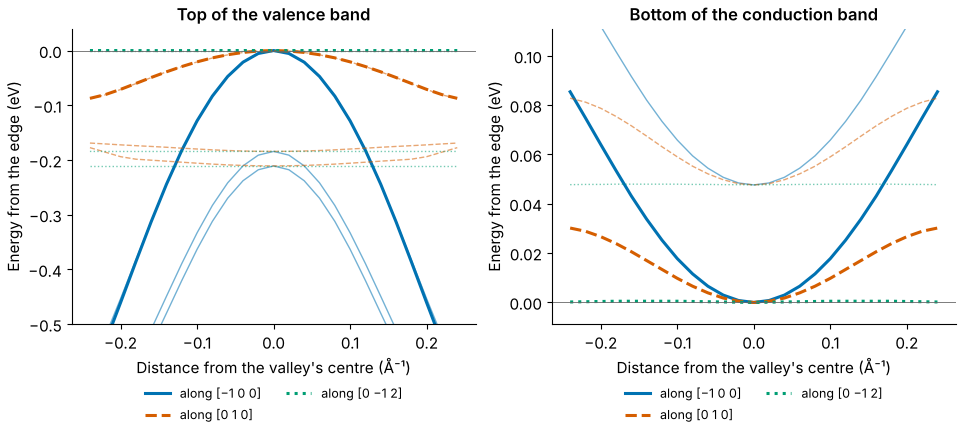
The interpolated bands of Fe3Si4Se12F (S2) near each edge, in r²SCAN+U, along the three principal axes of that side's conductivity. Thick lines are the band at the edge, and thin ones any of the next three that come into view. The two panels have their own scales.

The band at the holes' edge, in eV from that edge, through k = (0, 0, 0):

| Distance (Å⁻¹) | Along [−1 0 0] | Along [0 1 0] | Along [0 −1 2] |
| --- | --- | --- | --- |
| −0.24 | −0.6029 | −0.0874 | 0.0000 |
| −0.22 | −0.5342 | −0.0806 | 0.0000 |
| −0.20 | −0.4609 | −0.0710 | 0.0000 |
| −0.18 | −0.3861 | −0.0602 | −0.0001 |
| −0.16 | −0.3130 | −0.0493 | −0.0001 |
| −0.14 | −0.2444 | −0.0389 | −0.0001 |
| −0.12 | −0.1825 | −0.0293 | −0.0001 |
| −0.10 | −0.1285 | −0.0207 | −0.0001 |
| −0.08 | −0.0833 | −0.0134 | 0.0000 |
| −0.06 | −0.0474 | −0.0077 | 0.0000 |
| −0.04 | −0.0213 | −0.0035 | 0.0000 |
| −0.02 | −0.0054 | −0.0009 | 0.0000 |
| 0.00 | 0.0000 | 0.0000 | 0.0000 |
| 0.02 | −0.0054 | −0.0009 | 0.0000 |
| 0.04 | −0.0213 | −0.0035 | 0.0000 |
| 0.06 | −0.0474 | −0.0077 | 0.0000 |
| 0.08 | −0.0833 | −0.0134 | 0.0000 |
| 0.10 | −0.1285 | −0.0207 | −0.0001 |
| 0.12 | −0.1825 | −0.0293 | −0.0001 |
| 0.14 | −0.2444 | −0.0389 | −0.0001 |
| 0.16 | −0.3130 | −0.0493 | −0.0001 |
| 0.18 | −0.3861 | −0.0602 | −0.0001 |
| 0.20 | −0.4609 | −0.0710 | 0.0000 |
| 0.22 | −0.5342 | −0.0806 | 0.0000 |
| 0.24 | −0.6029 | −0.0874 | 0.0000 |

Its rise is its mean move away from the gap at ±0.04 Å⁻¹, and a parabola has m/mₑ = 3.81 eV Å² × k² over that rise. These masses are the fitted series' at this one point, and the next section's average over all the warm carriers.

| Along | Rise (meV) | Mass (mₑ) |
| --- | --- | --- |
| [−1 0 0] | 21.30 | 0.29 |
| [0 1 0] | 3.50 | 1.7 |
| [0 −1 2] | 0.00 | flat |

The band at the electrons' edge, in eV from that edge, through k = (0.5, 0, 0):

| Distance (Å⁻¹) | Along [−1 0 0] | Along [0 1 0] | Along [0 −1 2] |
| --- | --- | --- | --- |
| −0.24 | 0.0854 | 0.0301 | 0.0001 |
| −0.22 | 0.0748 | 0.0288 | 0.0002 |
| −0.20 | 0.0640 | 0.0266 | 0.0003 |
| −0.18 | 0.0534 | 0.0238 | 0.0004 |
| −0.16 | 0.0431 | 0.0205 | 0.0004 |
| −0.14 | 0.0337 | 0.0169 | 0.0004 |
| −0.12 | 0.0252 | 0.0133 | 0.0004 |
| −0.10 | 0.0177 | 0.0097 | 0.0004 |
| −0.08 | 0.0115 | 0.0065 | 0.0003 |
| −0.06 | 0.0065 | 0.0038 | 0.0002 |
| −0.04 | 0.0029 | 0.0017 | 0.0001 |
| −0.02 | 0.0007 | 0.0004 | 0.0000 |
| 0.00 | −0.0001 | −0.0001 | −0.0001 |
| 0.02 | 0.0007 | 0.0004 | 0.0000 |
| 0.04 | 0.0029 | 0.0017 | 0.0001 |
| 0.06 | 0.0065 | 0.0038 | 0.0002 |
| 0.08 | 0.0115 | 0.0065 | 0.0003 |
| 0.10 | 0.0177 | 0.0097 | 0.0004 |
| 0.12 | 0.0252 | 0.0133 | 0.0004 |
| 0.14 | 0.0337 | 0.0169 | 0.0004 |
| 0.16 | 0.0431 | 0.0205 | 0.0004 |
| 0.18 | 0.0534 | 0.0238 | 0.0004 |
| 0.20 | 0.0640 | 0.0266 | 0.0003 |
| 0.22 | 0.0748 | 0.0288 | 0.0002 |
| 0.24 | 0.0854 | 0.0301 | 0.0001 |

Its rises and masses are found in the same way.

| Along | Rise (meV) | Mass (mₑ) |
| --- | --- | --- |
| [−1 0 0] | 3.00 | 2.0 |
| [0 1 0] | 1.80 | 3.4 |
| [0 −1 2] | 0.20 | flat |

### Effective masses

The mass that counts for conduction averages over every valley and band that the carriers occupy. With one time τ between collisions, σ = ne²τ/m, so the calculated σ/τ and n give the tensor 1/m without any knowledge of τ.

For holes at 300 K, BoltzTraP2 returned these densities and conductivities, with σ/τ in 10¹⁶ S/(m s):

| Fermi level into the band (eV) | Holes per cm³ | xx | xy | xz | yy | yz | zz |
| --- | --- | --- | --- | --- | --- | --- | --- |
| −0.210 | 1.06×10¹⁶ | 0.1027 | 0.0000 | 0.0000 | 0.0131 | 0.0000 | 0.0000 |
| −0.190 | 2.30×10¹⁶ | 0.2226 | 0.0001 | 0.0000 | 0.0283 | 0.0000 | 0.0000 |
| −0.170 | 4.99×10¹⁶ | 0.4823 | 0.0002 | 0.0000 | 0.0614 | 0.0000 | 0.0000 |
| −0.150 | 1.08×10¹⁷ | 1.0446 | 0.0004 | 0.0000 | 0.1330 | 0.0000 | 0.0000 |
| −0.130 | 2.34×10¹⁷ | 2.2604 | 0.0009 | 0.0000 | 0.2877 | 0.0000 | 0.0000 |
| −0.110 | 5.05×10¹⁷ | 4.8817 | 0.0020 | 0.0000 | 0.6209 | 0.0000 | 0.0000 |
| −0.090 | 1.09×10¹⁸ | 10.4984 | 0.0044 | 0.0000 | 1.3333 | 0.0000 | 0.0000 |
| −0.070 | 2.32×10¹⁸ | 22.3774 | 0.0093 | 0.0000 | 2.8335 | 0.0000 | 0.0000 |
| −0.050 | 4.85×10¹⁸ | 46.8442 | 0.0195 | 0.0000 | 5.8942 | 0.0000 | 0.0001 |
| −0.030 | 9.81×10¹⁸ | 94.7480 | 0.0392 | 0.0000 | 11.7689 | 0.0000 | 0.0001 |
| −0.010 | 1.87×10¹⁹ | 180.7850 | 0.0738 | 0.0000 | 21.8986 | 0.0000 | 0.0002 |
| +0.010 | 3.30×10¹⁹ | 317.4640 | 0.1257 | 0.0000 | 36.7408 | 0.0000 | 0.0003 |
| +0.030 | 5.28×10¹⁹ | 506.6820 | 0.1860 | 0.0000 | 54.3303 | 0.0000 | 0.0006 |
| +0.050 | 7.72×10¹⁹ | 739.0330 | 0.2343 | 0.0000 | 70.4495 | −0.0001 | 0.0010 |

Between those rows, the 2.6×10¹⁹ holes per cm³ of a net doping of 10¹⁷ have this σ/τ, in the same unit:

```
  252.8218     0.1017     0.0000
    0.1017    29.9084     0.0000
    0.0000     0.0000     0.0003
```

Dividing by ne²/mₑ = 73.96, also in that unit, gives 1/m in 1/mₑ:

```
    3.418     0.001     0.000
    0.001     0.404     0.000
    0.000     0.000     0.000
```

Its principal masses are 0.29 along [1 0 0], 2.5 along [0 1 0] and over 30 along [0 −1 2]. The conductivity mass of grains side by side is their harmonic mean, 0.785 mₑ. The Fermi level lies 0.002 eV inside the band, where one parabolic band of free electrons would hold 2.01×10¹⁹ per cm³. The density-of-states mass is therefore (2.62×10¹⁹/2.01×10¹⁹)^(2/3) = 1.19 mₑ.

With four different tenths of the k-points left out of the fit, though never the two at the edges, the conductivity mass is 0.7845, 0.7838, 0.7848 and 0.7845. Its largest change, 9.3×10⁻⁴ mₑ, is taken as the error from the sampling.

For electrons at 300 K, BoltzTraP2 returned these densities and conductivities, with σ/τ in 10¹⁶ S/(m s):

| Fermi level into the band (eV) | Electrons per cm³ | xx | xy | xz | yy | yz | zz |
| --- | --- | --- | --- | --- | --- | --- | --- |
| −0.234 | 1.32×10¹⁶ | 0.0115 | 0.0000 | 0.0000 | 0.0021 | 0.0000 | 0.0000 |
| −0.214 | 2.86×10¹⁶ | 0.0249 | −0.0001 | 0.0000 | 0.0045 | 0.0000 | 0.0000 |
| −0.194 | 6.19×10¹⁶ | 0.0539 | −0.0002 | 0.0000 | 0.0096 | 0.0000 | 0.0000 |
| −0.174 | 1.34×10¹⁷ | 0.1167 | −0.0004 | 0.0000 | 0.0209 | 0.0000 | 0.0000 |
| −0.154 | 2.91×10¹⁷ | 0.2528 | −0.0008 | 0.0000 | 0.0453 | 0.0000 | 0.0001 |
| −0.134 | 6.30×10¹⁷ | 0.5473 | −0.0018 | 0.0000 | 0.0979 | 0.0000 | 0.0002 |
| −0.114 | 1.36×10¹⁸ | 1.1827 | −0.0040 | 0.0000 | 0.2110 | 0.0000 | 0.0004 |
| −0.094 | 2.94×10¹⁸ | 2.5467 | −0.0085 | 0.0000 | 0.4521 | 0.0000 | 0.0009 |
| −0.074 | 6.30×10¹⁸ | 5.4430 | −0.0181 | 0.0000 | 0.9563 | 0.0001 | 0.0019 |
| −0.054 | 1.33×10¹⁹ | 11.4557 | −0.0378 | −0.0001 | 1.9698 | 0.0001 | 0.0040 |
| −0.034 | 2.77×10¹⁹ | 23.4029 | −0.0761 | −0.0001 | 3.8542 | 0.0003 | 0.0083 |
| −0.014 | 5.51×10¹⁹ | 45.3772 | −0.1430 | −0.0002 | 6.9018 | 0.0006 | 0.0163 |

Between those rows, the 2.6×10¹⁹ electrons per cm³ of a net doping of 10¹⁷ have this σ/τ, in the same unit:

```
   22.241891    -0.072419    -0.000119
   -0.072419     3.676368     0.000259
   -0.000119     0.000259     0.007841
```

Dividing by ne²/mₑ = 74.00, also in that unit, gives 1/m in 1/mₑ:

```
    0.30057    -0.00098     0.00000
   -0.00098     0.04968     0.00000
    0.00000     0.00000     0.00011
```

Its principal masses are 3.3 along [1 0 0], 20 along [0 1 0] and over 30 along [0 −1 2]. The conductivity mass of grains side by side is their harmonic mean, 8.56 mₑ. The Fermi level lies 0.035 eV from the edge, inside the gap, where one parabolic band of free electrons would hold 5.87×10¹⁸ per cm³. The density-of-states mass is therefore (2.63×10¹⁹/5.87×10¹⁸)^(2/3) = 2.71 mₑ.

With four different tenths of the k-points left out of the fit, though never the two at the edges, the conductivity mass is 8.561, 8.578, 8.579 and 8.561. Its largest change, 0.017 mₑ, is taken as the error from the sampling. BoltzTraP2's four fits and sums, for both carriers, took 34 s on 4 CPUs (AMD EPYC).

Hotter carriers reach further from the edge, where a band is no longer a parabola and other valleys begin:

| Carriers | T (K) | Lightest | Middle | Heaviest | Conductivity mass | Density-of-states mass |
| --- | --- | --- | --- | --- | --- | --- |
| holes | 300 | 0.293 | 2.47 | over 30 | 0.785 | 1.19 |
| holes | 600 | 0.297 | 4.79 | over 30 | 0.839 | 0.989 |
| holes | 900 | 0.307 | 8.13 | over 30 | 0.887 | 0.958 |
| electrons | 300 | 3.33 | 20.1 | over 30 | 8.56 | 2.71 |
| electrons | 600 | 6.34 | over 30 | over 30 | 17.3 | 3.00 |
| electrons | 900 | 9.33 | over 30 | over 30 | 25.9 | 3.08 |

### The undoped crystal

A band holds carriers as N = 2(m kT/2πħ²)^(3/2) levels at its edge would, with m the density-of-states mass above. Heat then excites nᵢ = √(N_c N_v) exp(−E_g/2kT) of each kind. The gap is 0.034 eV, as these bands have it, and is kept at its value for atoms at rest.

| T (K) | N_c (per cm³) | N_v (per cm³) | E_g/2kT | nᵢ (per cm³) | Fermi level above the valence top (eV) |
| --- | --- | --- | --- | --- | --- |
| 300 | 1.12×10²⁰ | 3.27×10¹⁹ | 0.66 | 3.14×10¹⁹ | 0.001 |
| 600 | 3.68×10²⁰ | 6.98×10¹⁹ | 0.33 | 1.15×10²⁰ | −0.026 |
| 900 | 7.05×10²⁰ | 1.22×10²⁰ | 0.22 | 2.36×10²⁰ | −0.051 |

### The Hall effect

With one kind of carrier alone, a Hall measurement gives n/r in place of the carriers' density n. With one time between collisions, the factor r is 1 for a single parabolic band, and departs from it where bands are warped or where light and heavy carriers conduct together. The sums were taken on a mesh of 147×45×21. For each carrier, S is the sum of v²(−∂f/∂E) along an axis, in 1/mₑ, and A is that of the slopes times the band's curvature in the plane of two axes, in 1/mₑ². For a field along axis 3, r₃ = A₁₂/(S₁S₂), and likewise for the others. None is given where the carriers would have to move along an axis with a mass over 3, since they would hop. A time that changes with energy would raise r.

For holes, axes 1, 2 and 3 lie along [−1 0 0], [0 1 0] and [0 −1 2].

| T (K) | Per cm³ | S₁ | S₂ | S₃ | A₂₃ | A₁₃ | A₁₂ | r₃ |
| --- | --- | --- | --- | --- | --- | --- | --- | --- |
| 300 | 10¹⁷ | 3.427 | 0.4366 | 3.924×10⁻⁶ | 1.648×10⁻⁷ | 1.049×10⁻⁵ | 1.495 | 1.00 |
| 300 | 10¹⁹ | 3.422 | 0.4253 | 3.738×10⁻⁶ | −1.422×10⁻⁷ | 9.139×10⁻⁶ | 1.454 | 1.00 |
| 300 | 10²⁰ | 3.385 | 0.2822 | 5.246×10⁻⁶ | −1.602×10⁻⁶ | 3.887×10⁻⁶ | 0.9439 | 0.99 |
| 600 | 10¹⁷ | 3.385 | 0.2863 | 9.036×10⁻⁶ | 1.762×10⁻⁸ | 7.262×10⁻⁶ | 0.9605 | 0.99 |
| 600 | 10¹⁹ | 3.383 | 0.2774 | 9.350×10⁻⁶ | 1.491×10⁻⁸ | 7.091×10⁻⁶ | 0.9289 | 0.99 |
| 600 | 10²⁰ | 3.362 | 0.2002 | 1.321×10⁻⁵ | 4.889×10⁻⁷ | 6.878×10⁻⁶ | 0.6554 | 0.97 |
| 900 | 10¹⁷ | 3.315 | 0.1950 | 1.574×10⁻⁵ | −2.780×10⁻⁷ | −2.568×10⁻⁶ | 0.6410 | 0.99 |
| 900 | 10¹⁹ | 3.312 | 0.1899 | 1.607×10⁻⁵ | −2.813×10⁻⁷ | −2.931×10⁻⁶ | 0.6230 | 0.99 |
| 900 | 10²⁰ | 3.284 | 0.1491 | 1.910×10⁻⁵ | −3.257×10⁻⁷ | −6.673×10⁻⁶ | 0.4799 | 0.98 |

### Limits

A mass's error bar is its largest change when a tenth of the k-points is left out of the fit. That covers the sampling alone, and not the functional or the model. Along [0 −1 2] the holes' mass is over 3, so their motion that way would be by hopping, and band transport's values along it aren't to be believed. Heat excites so many carriers across this gap that a net doping of 10¹⁷ means 2.6×10¹⁹ holes or 2.6×10¹⁹ electrons per cm³ at 300 K, and the masses are for those. Any open shell's filling is the one in which the run settled, and wasn't compared with others. No Boltzmann mobility is given. Moments that heat has disordered would scatter the carriers and change their bands, which this calculation leaves out. Whether the crystal can be doped is a question for its defects.

## Thermoelectric transport in Fe3Si4Se12F (S2)

The bands are VASP's, in r²SCAN, with a Hubbard U where the polymorph has one.

The values are those of state S2, which stands for the polymorph. The bands, and any rates of scattering, are those of the calculation of the carriers.

### From the bands alone

The Seebeck coefficient S is the mean entropy that a carrier takes with it, over its charge. It depends on how the time between collisions changes with energy, and not on its size, so with few carriers, all of one kind, the bands nearly settle it. Rigid bands are filled to each doping. Two simple models show how much it hangs on the scattering: one time for all carriers, and a rate in proportion to the density of states, as sound waves give. σ/τ is the conductivity for each second of that one time. A mean S is tr(σS)/tr σ, in which each direction counts by its conductivity, so off-diagonal terms can put it outside the three entries shown. The second model's rate can turn the sign of S, which is that model's doing and no prediction. Where heat excites about as many carriers as the doping gives, electrons and holes cancel in S, which then hangs on the gap and on the ratio of their times.

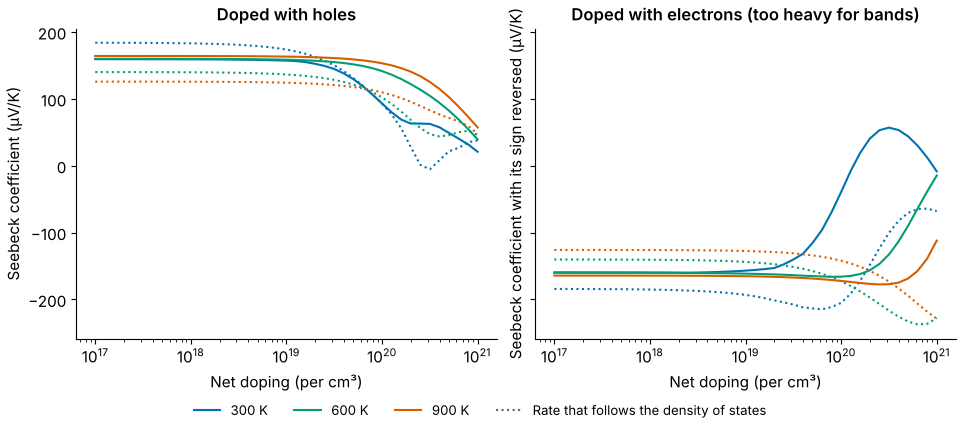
The Seebeck coefficient of Fe3Si4Se12F (S2) from its bands alone, for grains side by side. Solid lines give every carrier the same time between collisions, and dotted ones a rate of scattering in proportion to the density of states. Where the carriers are too heavy for bands, the values are only formal.

With holes, BoltzTraP2's sums give the following, with S in μV/K:

| T (K) | Net doping per cm³ | Fermi level into the band (eV) | S xx | S yy | S zz | Mean S | Mean S in the second model | σ/τ (S/(m s)) |
| --- | --- | --- | --- | --- | --- | --- | --- | --- |
| 300 | 10¹⁷ | +0.002 | +164 | +121 | −310 | +159 | +184 | 1.03×10¹⁸ |
| 300 | 3×10¹⁷ | +0.002 | +164 | +121 | −310 | +159 | +184 | 1.03×10¹⁸ |
| 300 | 10¹⁸ | +0.002 | +164 | +121 | −311 | +159 | +183 | 1.04×10¹⁸ |
| 300 | 3×10¹⁸ | +0.003 | +163 | +120 | −312 | +159 | +181 | 1.07×10¹⁸ |
| 300 | 10¹⁹ | +0.008 | +162 | +117 | −317 | +157 | +174 | 1.18×10¹⁸ |
| 300 | 3×10¹⁹ | +0.021 | +151 | +102 | −321 | +146 | +152 | 1.57×10¹⁸ |
| 300 | 10²⁰ | +0.068 | +98 | +32 | +3 | +93 | +93 | 3.52×10¹⁸ |
| 300 | 3×10²⁰ | +0.180 | +64 | +41 | +96 | +63 | −6 | 9.83×10¹⁸ |
| 300 | 10²¹ | +0.363 | +21 | −26 | +62 | +21 | +38 | 2.92×10¹⁹ |
| 600 | 10¹⁷ | +0.035 | +165 | +83 | −217 | +160 | +140 | 3.12×10¹⁸ |
| 600 | 3×10¹⁷ | +0.035 | +165 | +83 | −217 | +160 | +140 | 3.13×10¹⁸ |
| 600 | 10¹⁸ | +0.036 | +165 | +82 | −217 | +160 | +140 | 3.14×10¹⁸ |
| 600 | 3×10¹⁸ | +0.036 | +165 | +82 | −216 | +160 | +139 | 3.16×10¹⁸ |
| 600 | 10¹⁹ | +0.039 | +164 | +80 | −213 | +159 | +137 | 3.25×10¹⁸ |
| 600 | 3×10¹⁹ | +0.047 | +160 | +76 | −201 | +155 | +129 | 3.53×10¹⁸ |
| 600 | 10²⁰ | +0.076 | +146 | +61 | −119 | +142 | +102 | 4.76×10¹⁸ |
| 600 | 3×10²⁰ | +0.164 | +109 | +37 | +102 | +107 | +49 | 9.92×10¹⁸ |
| 600 | 10²¹ | +0.366 | +40 | −36 | +99 | +40 | +46 | 2.81×10¹⁹ |
| 900 | 10¹⁷ | +0.067 | +168 | +73 | −133 | +164 | +126 | 5.78×10¹⁸ |
| 900 | 3×10¹⁷ | +0.067 | +168 | +73 | −133 | +164 | +126 | 5.78×10¹⁸ |
| 900 | 10¹⁸ | +0.067 | +168 | +73 | −133 | +164 | +126 | 5.79×10¹⁸ |
| 900 | 3×10¹⁸ | +0.068 | +168 | +73 | −132 | +164 | +125 | 5.82×10¹⁸ |
| 900 | 10¹⁹ | +0.070 | +167 | +72 | −129 | +163 | +124 | 5.90×10¹⁸ |
| 900 | 3×10¹⁹ | +0.075 | +165 | +70 | −120 | +161 | +121 | 6.16×10¹⁸ |
| 900 | 10²⁰ | +0.096 | +157 | +63 | −82 | +153 | +110 | 7.17×10¹⁸ |
| 900 | 3×10²⁰ | +0.160 | +130 | +40 | +49 | +128 | +84 | 1.10×10¹⁹ |
| 900 | 10²¹ | +0.363 | +58 | −29 | +136 | +57 | +48 | 2.68×10¹⁹ |

With four different tenths of the k-points left out of the fit, the mean S at 300 K and 10¹⁹ holes per cm³ is +157.3, +157.5, +157.3 and +157.3.

With electrons, which are too heavy for band transport, so that these are formal values, BoltzTraP2's sums give the following, with S in μV/K:

| T (K) | Net doping per cm³ | Fermi level into the band (eV) | S xx | S yy | S zz | Mean S | Mean S in the second model | σ/τ (S/(m s)) |
| --- | --- | --- | --- | --- | --- | --- | --- | --- |
| 300 | 10¹⁷ | −0.035 | +164 | +121 | −310 | +159 | +184 | 1.03×10¹⁸ |
| 300 | 3×10¹⁷ | −0.035 | +164 | +121 | −310 | +159 | +184 | 1.02×10¹⁸ |
| 300 | 10¹⁸ | −0.035 | +164 | +121 | −310 | +160 | +185 | 1.02×10¹⁸ |
| 300 | 3×10¹⁸ | −0.034 | +164 | +122 | −308 | +160 | +187 | 9.89×10¹⁷ |
| 300 | 10¹⁹ | −0.030 | +161 | +121 | −298 | +157 | +193 | 9.07×10¹⁷ |
| 300 | 3×10¹⁹ | −0.019 | +146 | +113 | −276 | +142 | +207 | 7.36×10¹⁷ |
| 300 | 10²⁰ | +0.007 | +37 | +55 | −219 | +39 | +205 | 5.60×10¹⁷ |
| 300 | 3×10²⁰ | +0.046 | −63 | +2 | −131 | −57 | +105 | 7.69×10¹⁷ |
| 300 | 10²¹ | +0.109 | +6 | +56 | −53 | +8 | +68 | 1.14×10¹⁸ |
| 600 | 10¹⁷ | −0.069 | +165 | +83 | −218 | +160 | +140 | 3.12×10¹⁸ |
| 600 | 3×10¹⁷ | −0.069 | +165 | +83 | −218 | +160 | +140 | 3.12×10¹⁸ |
| 600 | 10¹⁸ | −0.069 | +165 | +83 | −218 | +160 | +141 | 3.11×10¹⁸ |
| 600 | 3×10¹⁸ | −0.068 | +165 | +83 | −219 | +160 | +141 | 3.09×10¹⁸ |
| 600 | 10¹⁹ | −0.066 | +166 | +85 | −221 | +161 | +144 | 3.00×10¹⁸ |
| 600 | 3×10¹⁹ | −0.058 | +168 | +88 | −225 | +163 | +151 | 2.78×10¹⁸ |
| 600 | 10²⁰ | −0.037 | +171 | +98 | −224 | +166 | +173 | 2.19×10¹⁸ |
| 600 | 3×10²⁰ | +0.008 | +139 | +100 | −187 | +136 | +214 | 1.43×10¹⁸ |
| 600 | 10²¹ | +0.093 | +12 | +50 | −112 | +15 | +228 | 1.11×10¹⁸ |
| 900 | 10¹⁷ | −0.101 | +168 | +73 | −133 | +164 | +126 | 5.78×10¹⁸ |
| 900 | 3×10¹⁷ | −0.101 | +168 | +73 | −133 | +164 | +126 | 5.78×10¹⁸ |
| 900 | 10¹⁸ | −0.101 | +168 | +73 | −134 | +164 | +126 | 5.77×10¹⁸ |
| 900 | 3×10¹⁸ | −0.100 | +168 | +73 | −135 | +165 | +126 | 5.75×10¹⁸ |
| 900 | 10¹⁹ | −0.098 | +169 | +74 | −137 | +165 | +127 | 5.66×10¹⁸ |
| 900 | 3×10¹⁹ | −0.093 | +171 | +76 | −144 | +167 | +131 | 5.43×10¹⁸ |
| 900 | 10²⁰ | −0.075 | +176 | +82 | −162 | +172 | +142 | 4.73×10¹⁸ |
| 900 | 3×10²⁰ | −0.031 | +182 | +93 | −173 | +177 | +171 | 3.38×10¹⁸ |
| 900 | 10²¹ | +0.066 | +114 | +76 | −127 | +112 | +229 | 1.88×10¹⁸ |

With four different tenths of the k-points left out of the fit, the mean S at 300 K and 10¹⁹ electrons per cm³ is +157.0, +157.2, +157.0 and +156.9.

### Limits

The error bar on a Seebeck coefficient from the bands alone is its largest change when a tenth of the k-points is left out of the fit. That covers the sampling alone, and not the functional or the model. Along [0 −1 2] the holes' mass is over 3, so their motion that way would be by hopping, and band transport's values along it aren't to be believed. Heat excites so many carriers across this gap that a net doping of 10¹⁷ means 2.6×10¹⁹ holes or 2.6×10¹⁹ electrons per cm³ at 300 K, and the masses are for those. U − J is 2.6 eV on Fe d, as fixed by matching HSE06's moment in this compound. In the run that relaxed it, with no Hubbard term, the cell was a metal. The moments were started opposed, as in the lowest of the calculated orders, with a net 0 μB, and the cell ended with 0.0. That state is kept at every temperature. Any open shell's filling is the one in which the run settled, and wasn't compared with others. No power factor is given. Moments that heat has disordered would scatter the carriers and change their bands, which this calculation leaves out. The electrons are so heavy that they may hop, and the Seebeck coefficient of a band then doesn't apply. The bands are taken as rigid, and as they are at 0 K. Whether the crystal can be doped so far, or survives these temperatures, isn't decided here.

## Molecular dynamics of Fe3Si4Se12F, polymorph S2

Classical molecular dynamics in a learned interatomic potential, by velocity Verlet with stochastic rescaling of the velocities and of the cell, which sample the constant-temperature, constant-pressure ensemble. It asks whether the structure survives heat, where it melts, and how its atoms move. The nuclei are classical, which overstates the heat capacity and the expansion of light or stiffly bound atoms near room temperature, and understates their motion. The potential has no explicit electrons or spins. The runs last tens of picoseconds in small boxes, so surviving them shows that nothing happens quickly, and says nothing of slow decomposition.

### The box

Relaxed again in the learned potential, the cell has 40 atoms, with a = 3.497, b = 12.036 and c = 22.899 Å, α = 102.8°, β = 90.0° and γ = 90.0°. Its volume is 23.501 Å³ per atom, 1.3% less than in r²SCAN+rVV10. This is the smallest cell with its shortest edges, and all directions below refer to it.

| Atom | Element | x | y | z |
| --- | --- | --- | --- | --- |
| 1 | F | 0.5000 | 0.2530 | 0.2584 |
| 2 | F | 0.5000 | 0.5478 | 0.1814 |
| 3 | Si | 0.0000 | 0.8027 | 0.0383 |
| 4 | Si | 0.5000 | 0.6381 | 0.2431 |
| 5 | Si | 1.0000 | 0.3741 | 0.9274 |
| 6 | Si | 0.5000 | 0.0501 | 0.7086 |
| 7 | Si | 0.0000 | 0.3030 | 0.0415 |
| 8 | Si | 0.5000 | 0.1183 | 0.2399 |
| 9 | Si | 0.0000 | 0.8720 | 0.9238 |
| 10 | Si | 0.5000 | 0.5502 | 0.7085 |
| 11 | Fe | 1.0000 | 0.1691 | 0.3859 |
| 12 | Fe | 1.0000 | 0.2519 | 0.6374 |
| 13 | Fe | 0.5000 | 0.2230 | 0.4884 |
| 14 | Fe | 0.0000 | 0.6691 | 0.3812 |
| 15 | Fe | 0.0000 | 0.7509 | 0.6364 |
| 16 | Fe | 0.5000 | 0.7208 | 0.4861 |
| 17 | Se | 1.0000 | 0.9793 | 0.0186 |
| 18 | Se | 0.5000 | 0.8156 | 0.4063 |
| 19 | Se | 0.0000 | 0.1325 | 0.7673 |
| 20 | Se | 1.0000 | 0.7608 | 0.2465 |
| 21 | Se | 0.5000 | 0.0922 | 0.6166 |
| 22 | Se | 0.5000 | 0.0443 | 0.3221 |
| 23 | Se | 0.5000 | 0.4071 | 0.8691 |
| 24 | Se | 0.0000 | 0.8290 | 0.5488 |
| 25 | Se | 0.5000 | 0.7699 | 0.0965 |
| 26 | Se | 0.0000 | 0.0792 | 0.4684 |
| 27 | Se | 0.5000 | 0.8606 | 0.7044 |
| 28 | Se | 0.0000 | 0.1971 | 0.9461 |
| 29 | Se | 0.0000 | 0.0553 | 0.1785 |
| 30 | Se | 1.0000 | 0.4801 | 0.0225 |
| 31 | Se | 0.5000 | 0.3148 | 0.4075 |
| 32 | Se | 1.0000 | 0.6336 | 0.7667 |
| 33 | Se | 0.5000 | 0.5914 | 0.6162 |
| 34 | Se | 0.5000 | 0.5418 | 0.3170 |
| 35 | Se | 0.5000 | 0.9053 | 0.8657 |
| 36 | Se | 0.0000 | 0.3320 | 0.5504 |
| 37 | Se | 0.5000 | 0.2679 | 0.0989 |
| 38 | Se | 0.0000 | 0.5774 | 0.4642 |
| 39 | Se | 0.5000 | 0.3613 | 0.7058 |
| 40 | Se | 0.0000 | 0.6954 | 0.9434 |

It was repeated 4×2×1 times, which gives 320 atoms and a box 14.0 Å wide at its narrowest. The time step was 2 fs, set by the lightest atom.

### Heating until it flows

Three independent runs began at 100 K and were heated at 20 K/ps at zero pressure, with the cell free to change size and shape. The first run's table has every element. Each row is a mean over 2 ps. An element's order is the projection of its 20 strongest Bragg amplitudes on those of the crystal at rest, Re Σ F(hkl) F₀(hkl)* / Σ |F₀(hkl)|². Vibration lowers it gently, and melting takes it to 0. Its move is the mean squared shift, in Å², of its atoms' mean positions since two rows before. The order counts as lost from where its mean over the atoms stays under 0.25, which sliding layers or turning groups can bring about too. The box flows from where every element's move stays over 1.5 Å².

| T (K) | Enthalpy (meV/atom) | V (Å³/atom) | F order | Si order | Fe order | Se order | Mean order | F move | Si move | Fe move | Se move |
| --- | --- | --- | --- | --- | --- | --- | --- | --- | --- | --- | --- |
| 120 | 0.0 | 23.647 | 0.98 | 0.98 | 0.99 | 0.96 | 0.97 | 0.00 | 0.00 | 0.00 | 0.00 |
| 160 | 10.1 | 23.733 | 0.97 | 0.98 | 0.99 | 0.95 | 0.96 | 0.00 | 0.00 | 0.00 | 0.00 |
| 200 | 21.1 | 23.786 | 0.97 | 0.97 | 0.98 | 0.93 | 0.95 | 0.00 | 0.00 | 0.00 | 0.00 |
| 240 | 30.7 | 23.863 | 0.97 | 0.96 | 0.98 | 0.90 | 0.93 | 0.00 | 0.00 | 0.00 | 0.00 |
| 280 | 39.4 | 23.840 | 0.97 | 0.96 | 0.97 | 0.90 | 0.92 | 0.01 | 0.01 | 0.00 | 0.01 |
| 320 | 51.2 | 23.847 | 0.96 | 0.96 | 0.97 | 0.89 | 0.92 | 0.01 | 0.01 | 0.00 | 0.01 |
| 360 | 61.3 | 23.978 | 0.96 | 0.95 | 0.97 | 0.87 | 0.91 | 0.00 | 0.02 | 0.00 | 0.01 |
| 400 | 71.8 | 24.096 | 0.96 | 0.94 | 0.96 | 0.84 | 0.89 | 0.00 | 0.01 | 0.00 | 0.01 |
| 440 | 82.0 | 23.802 | 0.94 | 0.94 | 0.96 | 0.85 | 0.89 | 0.02 | 0.02 | 0.00 | 0.02 |
| 480 | 96.1 | 23.894 | 0.93 | 0.94 | 0.95 | 0.84 | 0.88 | 0.01 | 0.02 | 0.00 | 0.02 |
| 520 | 105.2 | 24.040 | 0.92 | 0.93 | 0.94 | 0.81 | 0.86 | 0.01 | 0.01 | 0.01 | 0.01 |
| 560 | 120.6 | 23.904 | 0.91 | 0.94 | 0.94 | 0.84 | 0.88 | 0.02 | 0.01 | 0.00 | 0.01 |
| 600 | 125.0 | 24.202 | 0.92 | 0.93 | 0.94 | 0.83 | 0.87 | 0.01 | 0.03 | 0.01 | 0.02 |
| 640 | 135.9 | 24.061 | 0.91 | 0.93 | 0.94 | 0.81 | 0.86 | 0.02 | 0.01 | 0.00 | 0.01 |
| 680 | 148.2 | 24.203 | 0.90 | 0.92 | 0.93 | 0.80 | 0.85 | 0.02 | 0.01 | 0.01 | 0.01 |
| 720 | 161.8 | 24.347 | 0.90 | 0.91 | 0.91 | 0.80 | 0.84 | 0.02 | 0.01 | 0.01 | 0.01 |
| 760 | 171.8 | 24.317 | 0.88 | 0.89 | 0.90 | 0.72 | 0.79 | 0.02 | 0.04 | 0.02 | 0.03 |
| 800 | 189.5 | 24.655 | 0.88 | 0.89 | 0.89 | 0.72 | 0.79 | 0.04 | 0.02 | 0.01 | 0.02 |
| 840 | 203.2 | 24.826 | 0.87 | 0.79 | 0.83 | 0.53 | 0.64 | 0.06 | 0.08 | 0.03 | 0.06 |
| 880 | 205.9 | 24.865 | 0.85 | 0.81 | 0.87 | 0.63 | 0.71 | 0.03 | 0.03 | 0.02 | 0.03 |
| 920 | 211.8 | 24.590 | 0.83 | 0.68 | 0.81 | 0.44 | 0.57 | 0.04 | 0.03 | 0.02 | 0.03 |
| 960 | 226.3 | 24.677 | 0.86 | 0.73 | 0.83 | 0.50 | 0.62 | 0.04 | 0.03 | 0.03 | 0.03 |
| 1000 | 249.2 | 24.858 | 0.77 | 0.56 | 0.80 | 0.42 | 0.52 | 0.10 | 1.36 | 0.04 | 0.93 |
| 1040 | 254.8 | 25.027 | 0.76 | 0.55 | 0.81 | 0.44 | 0.53 | 0.07 | 4.73 | 0.03 | 3.17 |
| 1080 | 274.6 | 25.115 | 0.77 | 0.59 | 0.80 | 0.45 | 0.54 | 0.16 | 7.39 | 0.06 | 4.94 |
| 1120 | 283.6 | 25.280 | 0.78 | 0.55 | 0.80 | 0.46 | 0.54 | 0.13 | 4.99 | 0.06 | 3.36 |
| 1160 | 288.0 | 25.511 | 0.79 | 0.75 | 0.79 | 0.54 | 0.63 | 0.12 | 2.85 | 0.06 | 1.93 |
| 1200 | 297.6 | 25.429 | 0.72 | 0.55 | 0.80 | 0.39 | 0.50 | 0.21 | 0.95 | 0.07 | 0.66 |
| 1240 | 309.9 | 25.293 | 0.68 | 0.46 | 0.75 | 0.31 | 0.43 | 0.27 | 1.44 | 0.23 | 1.06 |
| 1280 | 338.0 | 25.563 | 0.66 | 0.38 | 0.70 | 0.29 | 0.39 | 0.27 | 0.26 | 0.16 | 0.23 |
| 1320 | 359.4 | 25.847 | 0.66 | 0.45 | 0.60 | 0.31 | 0.40 | 0.19 | 0.77 | 0.39 | 0.58 |
| 1360 | 371.8 | 26.039 | 0.58 | 0.48 | 0.50 | 0.29 | 0.38 | 1.10 | 3.69 | 0.64 | 2.60 |
| 1400 | 403.0 | 25.758 | 0.42 | 0.40 | 0.22 | 0.20 | 0.26 | 1.60 | 4.77 | 2.48 | 3.54 |
| 1440 | 425.9 | 26.312 | 0.40 | 0.46 | 0.10 | 0.18 | 0.23 | 3.23 | 1.84 | 5.38 | 2.12 |
| 1480 | 441.7 | 26.852 | 0.11 | 0.31 | 0.12 | 0.13 | 0.16 | 5.69 | 2.03 | 6.85 | 2.77 |
| 1520 | 454.7 | 27.693 | 0.13 | 0.23 | 0.07 | 0.09 | 0.12 | 3.81 | 2.15 | 7.00 | 3.07 |
| 1560 | 477.7 | 28.247 | 0.05 | 0.25 | 0.04 | 0.11 | 0.12 | 2.04 | 1.24 | 8.91 | 2.52 |
| 1600 | 500.8 | 28.396 | 0.09 | 0.15 | 0.04 | 0.06 | 0.08 | 4.79 | 7.82 | 12.17 | 7.53 |
| 1640 | 518.1 | 28.353 | 0.11 | 0.29 | 0.01 | 0.11 | 0.13 | 8.94 | 8.13 | 12.65 | 9.16 |
| 1680 | 523.5 | 28.236 | 0.12 | 0.19 | 0.06 | 0.04 | 0.08 | 5.44 | 3.49 | 12.08 | 5.57 |
| 1720 | 527.0 | 28.553 | 0.04 | 0.18 | 0.04 | 0.08 | 0.09 | 3.02 | 6.29 | 14.43 | 8.51 |
| 1760 | 545.7 | 29.139 | -0.01 | 0.22 | 0.03 | 0.07 | 0.09 | 8.41 | 6.65 | 16.88 | 8.12 |
| 1800 | 584.9 | 28.845 | 0.04 | 0.10 | 0.01 | 0.01 | 0.03 | 6.75 | 3.98 | 12.74 | 7.08 |
| 1840 | 589.6 | 29.490 | 0.05 | 0.06 | 0.04 | -0.01 | 0.02 | 8.48 | 6.26 | 13.31 | 9.09 |

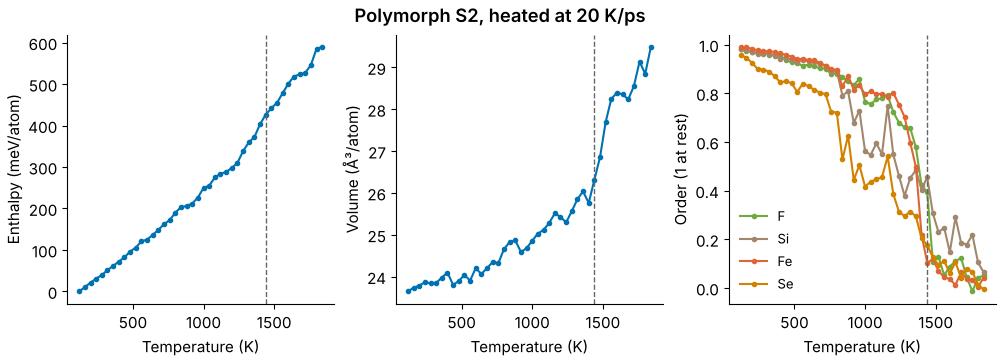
The enthalpy (from the first point), volume and each element's order as polymorph S2 is heated at 20 K/ps in the learned potential. The dashed line, at 1440 K, is where the order's mean over the atoms falls under 0.25 for good.

Heated at 20 K/ps, the crystal lost its order at about 1440 K, and all its atoms flowed from about 1600 K. A perfect crystal with no surface superheats at this rate, so it would melt below where it flowed.

Another run, with the order's mean over the atoms, and the least move among the elements:

| T (K) | Enthalpy (meV/atom) | V (Å³/atom) | Mean order | Move |
| --- | --- | --- | --- | --- |
| 120 | 0.0 | 23.651 | 0.96 | 0.00 |
| 160 | 10.9 | 23.718 | 0.95 | 0.00 |
| 200 | 20.5 | 23.762 | 0.94 | 0.00 |
| 240 | 32.2 | 23.703 | 0.91 | 0.00 |
| 280 | 42.3 | 23.846 | 0.91 | 0.00 |
| 320 | 54.9 | 23.831 | 0.91 | 0.00 |
| 360 | 64.7 | 23.963 | 0.90 | 0.00 |
| 400 | 73.8 | 23.659 | 0.89 | 0.00 |
| 440 | 82.2 | 23.830 | 0.87 | 0.00 |
| 480 | 93.7 | 23.999 | 0.85 | 0.01 |
| 520 | 106.9 | 24.158 | 0.84 | 0.01 |
| 560 | 113.9 | 24.173 | 0.85 | 0.01 |
| 600 | 131.8 | 24.175 | 0.83 | 0.00 |
| 640 | 136.3 | 24.269 | 0.79 | 0.01 |
| 680 | 155.0 | 24.120 | 0.70 | 0.03 |
| 720 | 160.0 | 24.116 | 0.78 | 0.01 |
| 760 | 171.4 | 24.495 | 0.78 | 0.03 |
| 800 | 186.0 | 24.404 | 0.75 | 0.01 |
| 840 | 190.9 | 24.353 | 0.78 | 0.01 |
| 880 | 209.7 | 24.569 | 0.71 | 0.01 |
| 920 | 220.1 | 24.782 | 0.67 | 0.02 |
| 960 | 235.0 | 24.939 | 0.59 | 0.02 |
| 1000 | 246.4 | 24.953 | 0.52 | 0.04 |
| 1040 | 255.6 | 25.011 | 0.59 | 0.02 |
| 1080 | 266.3 | 25.009 | 0.62 | 0.05 |
| 1120 | 279.3 | 25.146 | 0.62 | 0.07 |
| 1160 | 286.5 | 25.016 | 0.56 | 0.11 |
| 1200 | 300.0 | 24.904 | 0.61 | 0.08 |
| 1240 | 317.3 | 25.163 | 0.57 | 0.36 |
| 1280 | 334.8 | 25.308 | 0.47 | 0.30 |
| 1320 | 335.0 | 25.555 | 0.57 | 0.17 |
| 1360 | 367.0 | 25.767 | 0.55 | 0.37 |
| 1400 | 391.2 | 26.024 | 0.46 | 0.30 |
| 1440 | 410.7 | 26.224 | 0.34 | 1.18 |
| 1480 | 424.3 | 26.139 | 0.26 | 1.65 |
| 1520 | 451.3 | 26.178 | 0.19 | 2.64 |
| 1560 | 477.0 | 27.567 | 0.18 | 1.25 |
| 1600 | 502.2 | 28.765 | 0.12 | 4.59 |
| 1640 | 510.0 | 29.212 | 0.05 | 3.54 |
| 1680 | 525.7 | 29.591 | 0.07 | 4.60 |
| 1720 | 526.5 | 29.895 | 0.05 | 5.87 |
| 1760 | 560.0 | 30.205 | 0.02 | 6.30 |
| 1800 | 550.1 | 29.522 | 0.02 | 4.75 |

Another run, with the order's mean over the atoms, and the least move among the elements:

| T (K) | Enthalpy (meV/atom) | V (Å³/atom) | Mean order | Move |
| --- | --- | --- | --- | --- |
| 120 | 0.0 | 23.485 | 0.98 | 0.00 |
| 160 | 11.9 | 23.525 | 0.97 | 0.00 |
| 200 | 20.7 | 23.633 | 0.96 | 0.00 |
| 240 | 31.4 | 23.794 | 0.95 | 0.00 |
| 280 | 42.1 | 23.793 | 0.92 | 0.00 |
| 320 | 53.5 | 23.875 | 0.91 | 0.00 |
| 360 | 62.0 | 23.931 | 0.92 | 0.00 |
| 400 | 75.2 | 24.019 | 0.89 | 0.00 |
| 440 | 82.7 | 24.009 | 0.87 | 0.00 |
| 480 | 93.6 | 23.943 | 0.83 | 0.01 |
| 520 | 105.2 | 24.176 | 0.82 | 0.01 |
| 560 | 118.3 | 24.245 | 0.73 | 0.01 |
| 600 | 127.4 | 24.274 | 0.71 | 0.02 |
| 640 | 136.7 | 24.678 | 0.53 | 0.02 |
| 680 | 143.4 | 24.338 | 0.59 | 0.01 |
| 720 | 155.7 | 24.150 | 0.50 | 0.01 |
| 760 | 172.0 | 24.460 | 0.53 | 0.01 |
| 800 | 193.2 | 24.586 | 0.43 | 0.03 |
| 840 | 198.5 | 24.851 | 0.39 | 0.04 |
| 880 | 210.0 | 24.826 | 0.39 | 0.02 |
| 920 | 227.6 | 25.186 | 0.37 | 0.05 |
| 960 | 222.4 | 25.046 | 0.37 | 0.03 |
| 1000 | 249.4 | 25.089 | 0.33 | 0.06 |
| 1040 | 248.4 | 24.917 | 0.34 | 0.02 |
| 1080 | 262.0 | 25.094 | 0.35 | 0.04 |
| 1120 | 270.9 | 24.889 | 0.35 | 0.03 |
| 1160 | 287.3 | 25.033 | 0.37 | 0.05 |
| 1200 | 294.0 | 25.461 | 0.30 | 0.06 |
| 1240 | 313.8 | 25.048 | 0.35 | 0.07 |
| 1280 | 316.5 | 25.102 | 0.33 | 0.08 |
| 1320 | 353.3 | 25.561 | 0.29 | 0.37 |
| 1360 | 369.1 | 25.742 | 0.32 | 0.86 |
| 1400 | 389.5 | 25.350 | 0.34 | 0.66 |
| 1440 | 406.2 | 25.922 | 0.30 | 0.56 |
| 1480 | 427.6 | 26.683 | 0.28 | 2.18 |
| 1520 | 451.8 | 26.654 | 0.19 | 2.79 |
| 1560 | 467.8 | 27.297 | 0.12 | 2.90 |
| 1600 | 488.0 | 28.334 | 0.11 | 1.60 |
| 1640 | 511.5 | 28.683 | 0.12 | 1.52 |
| 1680 | 514.8 | 27.968 | 0.08 | 3.00 |
| 1720 | 542.5 | 29.237 | 0.05 | 1.90 |
| 1760 | 554.6 | 29.362 | 0.05 | 5.17 |
| 1800 | 555.9 | 29.128 | 0.08 | 3.93 |
| 1840 | 580.7 | 29.543 | 0.09 | 5.23 |

Read in the same way, the runs give:

| Run | Order lost (K) | Flows (K) |
| --- | --- | --- |
| 1 | 1440 | 1600 |
| 2 | 1520 | 1600 |
| 3 | 1520 | 1480 |

Over 3 independent heating runs the order was lost at 1493 ± 27 K. That error is the runs' scatter, and leaves out the potential's own. It is the standard error of the mean, or half the step between rows if that is larger.

### The crystal beside its own melt

A second copy of the box was melted, and cooled to 1160 K. That melt and the crystal were each followed there for 8 ps at zero pressure. The enthalpy is from the crystal at rest. Errors are from five blocks, and are doubled, since blocks so short are correlated.

|  | Enthalpy (meV/atom) | V (Å³/atom) |
| --- | --- | --- |
| Crystal | 321.6 ± 4.8 | 25.230 ± 0.255 |
| Melt | 430.7 ± 8.8 | 28.947 ± 0.248 |

So the heat of melting at that temperature is 430.7 − 321.6 = 109 ± 10 meV per atom, and the volume changes by 28.947/25.230 − 1 = 15%. A melt that is thick at that temperature may not have had time to settle, which those errors leave out.

A surface takes away the barrier to melting, so such a melt was stacked on a slab of the crystal 48.8 Å thick, cut across the b axis where that leaves the least dipole. That gave 960 atoms, 78.1 Å long, with two interfaces of 335 Å². Copies settled for 4 ps at each temperature and then ran for 40 ps at zero pressure. Melting takes up heat and freezing gives it out, so the enthalpy shows which side grows. The table has it in meV per atom, from the mean of each run's first three values.

| Time (ps) | 940 K | 1060 K | 1180 K | 1290 K | 1410 K | 1530 K |
| --- | --- | --- | --- | --- | --- | --- |
| 1 | 2.2 | 1.1 | 4.2 | 6.7 | 1.9 | 3.5 |
| 3 | -4.4 | 0.2 | -3.2 | -3.8 | -0.6 | -4.6 |
| 5 | 2.3 | -1.3 | -1.0 | -2.9 | -1.4 | 1.2 |
| 7 | -2.4 | -1.8 | -0.2 | 3.3 | 2.8 | 4.7 |
| 9 | -7.1 | 2.1 | 8.2 | 2.2 | -10.0 | 9.3 |
| 11 | -3.5 | 6.5 | 9.3 | 2.9 | -3.5 | 10.0 |
| 13 | -3.0 | 3.8 | 10.9 | 0.6 | 5.7 | 10.3 |
| 15 | -3.3 | 0.3 | 7.1 | -2.4 | 3.2 | 21.6 |
| 17 | -6.8 | 0.5 | 5.5 | 5.6 | -4.8 | 16.7 |
| 19 | -8.8 | -5.2 | 8.9 | 11.6 | 4.3 | 10.9 |
| 21 | -11.6 | -0.6 | 4.8 | 20.1 | 13.1 | 11.8 |
| 23 | -6.9 | 1.6 | 3.3 | 5.1 | 10.8 | 24.3 |
| 25 | -2.3 | -2.1 | 5.2 | 13.5 | 11.9 | 16.1 |
| 27 | -2.2 | -7.7 | 15.5 | 4.5 | 16.4 | 9.4 |
| 29 | -4.5 | -2.3 | 11.1 | 4.5 | 12.9 | 16.8 |
| 31 | -0.5 | -4.0 | 11.5 | 3.1 | 11.0 | 13.8 |
| 33 | -8.7 | -5.0 | 8.4 | 2.3 | 20.4 | 8.3 |
| 35 | -8.7 | -2.8 | 6.6 | 9.0 | 11.2 | 13.4 |
| 37 | -10.8 | -1.6 | 7.8 | 19.4 | 16.2 | 16.5 |
| 39 | -3.5 | -3.6 | 4.8 | 20.8 | 24.5 | 14.2 |

The mean of the last three values, over the heat of melting of 109 meV per atom, is the run's rise, which is about the share of the box that melted between those times. It misses what melted sooner, so it can be small in a hot run whose slab has gone. Its error is from the scatter between successive values, taken 1.6 times since they are correlated. The table also gives the share of each element's atoms in the slab that ended within 1.5 Å of where they began, and the share of the melt's atoms within 0.7 Å of the crystal's lattice, carried on beyond its faces, at the start and at the end. A run melts if its rise is over 6% and over twice its error. If instead no element kept 30% of its places, its slab counts as gone, by melting while it settled, provided that a colder run melted. Otherwise it has only left its places, as sliding would do too. It grows if half the melt ends on the lattice, or if the enthalpy fell by 6% and the share on the lattice rose by 10 points, since a cold melt also gives out heat by relaxing.

| T (K) | Rise (%) | F kept (%) | Si kept (%) | Fe kept (%) | Se kept (%) | Melt on the lattice (%) | Verdict |
| --- | --- | --- | --- | --- | --- | --- | --- |
| 940 | -7 ± 4 | 84 | 77 | 78 | 78 | 5 to 4 | steady |
| 1060 | -2 ± 3 | 50 | 45 | 65 | 52 | 3 to 4 | steady |
| 1180 | 6 ± 4 | 59 | 39 | 62 | 48 | 4 to 2 | steady |
| 1290 | 15 ± 6 | 6 | 9 | 9 | 9 | 4 to 2 | melts |
| 1410 | 16 ± 6 | 0 | 5 | 3 | 3 | 4 to 4 | melts |
| 1530 | 13 ± 5 | 6 | 2 | 1 | 1 | 1 to 1 | melts |

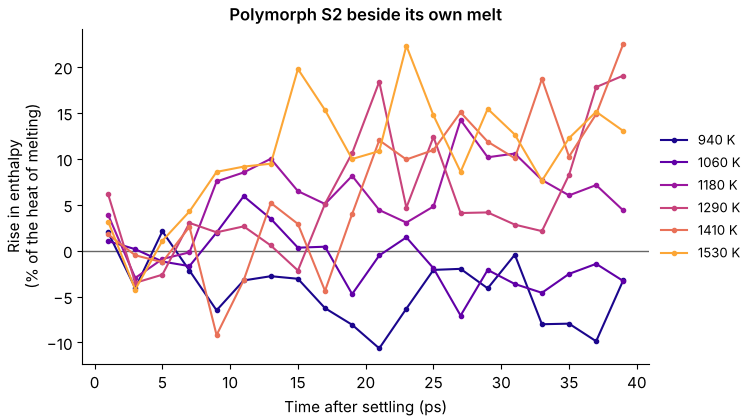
The enthalpy of a box of polymorph S2 and its melt against time, at 6 temperatures, from each run's start and as a share of the heat of melting. A rising line is melting, and a falling one is growth or a relaxing melt. A level line is a slab that neither melts nor grows, or one that has already gone.

Beside its own melt it melted from 1290 K, and at 1180 K did not clearly melt in 40 ps. It was never seen to grow, so the melting point may be well below 1290 K, and below runs in which the slab stood. A complex crystal grows far more slowly than it melts, and a slab this thin can melt a little below the bulk. This is melting to a liquid of the same composition, and a real sample may first split into other compounds, which takes longer than any of these runs.

### Runs at fixed temperatures

Independent runs began from the crystal at rest. Each settled for 10 ps and was measured for 20 ps at zero pressure, and then ran for 20 ps in its mean cell with a weak thermostat, so that the vibrations are undisturbed. The temperatures were chosen from the runs above. The enthalpy is measured from the crystal at rest, and errors are from five blocks.

| T set (K) | T found (K) | Enthalpy (meV/atom) | V (Å³/atom) | a (Å) | b (Å) | c (Å) | α (°) | β (°) | γ (°) |
| --- | --- | --- | --- | --- | --- | --- | --- | --- | --- |
| 300 | 298 | 78.0 ± 1.0 | 23.878 ± 0.019 | 3.509 ± 0.001 | 12.124 ± 0.009 | 23.000 ± 0.014 | 102.51 ± 0.10 | 90.39 ± 0.15 | 89.82 ± 0.18 |
| 525 | 529 | 140.2 ± 1.5 | 24.213 ± 0.051 | 3.514 ± 0.002 | 12.206 ± 0.028 | 23.103 ± 0.031 | 102.07 ± 0.11 | 91.34 ± 0.13 | 90.35 ± 0.25 |
| 750 | 756 | 203.7 ± 2.2 | 24.716 ± 0.046 | 3.517 ± 0.003 | 12.266 ± 0.024 | 23.393 ± 0.080 | 101.35 ± 0.34 | 88.99 ± 0.70 | 90.14 ± 0.32 |
| 950 | 933 | 253.4 ± 2.4 | 24.837 ± 0.089 | 3.531 ± 0.002 | 12.347 ± 0.040 | 23.380 ± 0.069 | 102.84 ± 0.41 | 90.25 ± 0.53 | 90.05 ± 0.19 |
| 1175 | 1181 | 336.0 ± 3.7 | 25.775 ± 0.110 | 3.539 ± 0.004 | 12.520 ± 0.058 | 23.814 ± 0.054 | 102.09 ± 0.35 | 89.56 ± 0.40 | 89.45 ± 0.55 |

A run that is still changing shows a drift. These are successive tenths of each measured stretch, as the enthalpy in meV per atom and V in Å³ per atom.

| Tenth | 300 K | 525 K | 750 K | 950 K | 1175 K |
| --- | --- | --- | --- | --- | --- |
| 1 | 82.1, 23.915 | 132.5, 23.945 | 197.5, 24.833 | 250.4, 24.620 | 347.9, 25.934 |
| 2 | 80.1, 23.923 | 138.8, 24.168 | 198.2, 24.774 | 244.3, 24.653 | 340.6, 26.385 |
| 3 | 79.5, 23.935 | 141.2, 24.090 | 205.8, 24.715 | 254.2, 24.753 | 342.8, 25.689 |
| 4 | 78.8, 23.807 | 135.6, 24.282 | 197.1, 24.451 | 249.2, 25.002 | 340.0, 25.451 |
| 5 | 78.3, 23.820 | 143.5, 24.315 | 204.1, 24.923 | 247.2, 25.142 | 327.2, 25.690 |
| 6 | 77.3, 23.974 | 146.2, 24.236 | 207.9, 24.733 | 254.1, 25.067 | 318.5, 25.623 |
| 7 | 75.5, 23.914 | 141.1, 24.269 | 208.2, 24.633 | 264.1, 25.007 | 338.2, 25.290 |
| 8 | 74.6, 23.873 | 139.9, 24.454 | 213.0, 24.799 | 258.6, 24.844 | 329.5, 25.927 |
| 9 | 76.0, 23.772 | 140.7, 24.211 | 205.5, 24.771 | 253.0, 24.769 | 330.7, 25.770 |
| 10 | 77.7, 23.844 | 142.0, 24.163 | 199.5, 24.523 | 258.6, 24.517 | 345.0, 25.990 |

Straight lines were put through the runs at 300, 525 and 750 K. They take the two coldest runs, and further ones for as long as the framework stands, no element diffuses and the relaxed frame stays within 3 meV per atom of the coldest's (below). A line's slope is Σ (T − T̄) y / Σ (T − T̄)², where T is the temperature found and Σ (T − T̄)² = 104885 K². With y = ln V, the volume's expansion is 7.893/104885 = 75 ± 9 × 10⁻⁶/K. The same for a, b and c gives 5 ± 2, 25 ± 5 and 37 ± 10 × 10⁻⁶/K. With y the enthalpy in meV, the heat capacity is 28786/104885 = 0.2744 meV/K per atom, or 3.18 ± 0.06 k. The errors are from the blocks' errors, or from the points' scatter about the line where that is larger. These are means over that range with classical nuclei, and a classical harmonic crystal has exactly 3 k.

### Whether it survives

The last frame of each run was relaxed at 0 K, cell and all. A crystal that only vibrated returns to its starting energy, one that gathered defects ends above it, and an end below it is a lower structure or distortion that this box can hold. The framework counts as standing if the order's mean over the atoms is over 0.2 and some element's is over 0.3.

| T (K) | F order | Si order | Fe order | Se order | Mean order | Relaxed energy (meV/atom) | Relaxed V (Å³/atom) | Atoms off their sites |
| --- | --- | --- | --- | --- | --- | --- | --- | --- |
| 300 | 0.95 | 0.96 | 0.96 | 0.89 | 0.92 | 0.0 | 23.508 | 0 |
| 525 | 0.90 | 0.87 | 0.92 | 0.72 | 0.79 | 0.0 | 23.508 | 0 |
| 750 | 0.86 | 0.80 | 0.90 | 0.67 | 0.74 | 0.0 | 23.513 | 0 |
| 950 | 0.85 | 0.86 | 0.87 | 0.67 | 0.75 | 0.0 | 23.513 | 0 |
| 1175 | 0.71 | 0.72 | 0.61 | 0.44 | 0.53 | 18.4 | 24.050 | 12 Fe, 9 Se |

The framework stood for 50 ps at 300, 525, 750, 950 and 1175 K. Relaxed at 0 K, the last frame from 300, 525, 750 and 950 K returned to the starting structure. That from 1175 K ended 18.4 meV per atom above the starting structure, with 21 atoms more than 0.7 Å from any starting site of their element. At 1175 K a fifth or more of every element ended over 2 Å from its start, as when a layer or chain slides or a part of the box changes its form. Si diffused through the standing framework at 950 K, with D = 1.1 × 10⁻⁵ cm²/s at 950 K. Se diffused through the standing framework at 950 K, with D = 7.7 × 10⁻⁶ cm²/s at 950 K. Se changed place at 750 K without travelling far, whether by hops, by groups that turn or by a part that slid.

### Thermal motion

The atoms' paths were followed over the last 40 ps of each run.

The mean squared displacement of F, in Å²:

| Time (ps) | 300 K | 525 K | 750 K | 950 K | 1175 K |
| --- | --- | --- | --- | --- | --- |
| 0.05 | 0.062 | 0.111 | 0.157 | 0.190 | 0.249 |
| 0.10 | 0.129 | 0.232 | 0.337 | 0.405 | 0.534 |
| 0.15 | 0.152 | 0.277 | 0.406 | 0.488 | 0.650 |
| 0.25 | 0.243 | 0.451 | 0.659 | 0.801 | 1.100 |
| 0.45 | 0.291 | 0.541 | 0.865 | 1.051 | 1.619 |
| 0.75 | 0.219 | 0.431 | 0.721 | 0.991 | 1.778 |
| 1.35 | 0.235 | 0.477 | 0.750 | 1.086 | 1.965 |
| 2.30 | 0.241 | 0.448 | 0.690 | 1.027 | 1.958 |
| 4.00 | 0.214 | 0.426 | 0.682 | 0.976 | 2.095 |
| 6.00 | 0.222 | 0.416 | 0.681 | 0.997 | 2.240 |
| 8.00 | 0.223 | 0.425 | 0.741 | 0.953 | 2.630 |
| 10.00 | 0.249 | 0.418 | 0.689 | 1.080 | 2.895 |
| 12.00 | 0.207 | 0.440 | 0.695 | 1.066 | 3.137 |
| 14.00 | 0.221 | 0.458 | 0.675 | 1.012 | 3.562 |
| 16.00 | 0.224 | 0.450 | 0.744 | 1.072 | 4.272 |

The mean squared displacement of Si, in Å²:

| Time (ps) | 300 K | 525 K | 750 K | 950 K | 1175 K |
| --- | --- | --- | --- | --- | --- |
| 0.05 | 0.023 | 0.040 | 0.059 | 0.075 | 0.100 |
| 0.10 | 0.040 | 0.069 | 0.102 | 0.126 | 0.160 |
| 0.15 | 0.058 | 0.101 | 0.154 | 0.195 | 0.255 |
| 0.25 | 0.080 | 0.141 | 0.220 | 0.279 | 0.373 |
| 0.45 | 0.099 | 0.180 | 0.295 | 0.401 | 0.558 |
| 0.75 | 0.110 | 0.205 | 0.332 | 0.530 | 0.718 |
| 1.35 | 0.119 | 0.243 | 0.444 | 0.815 | 1.063 |
| 2.30 | 0.096 | 0.198 | 0.506 | 1.119 | 1.423 |
| 4.00 | 0.108 | 0.186 | 0.515 | 1.574 | 2.251 |
| 6.00 | 0.087 | 0.191 | 0.606 | 2.278 | 3.297 |
| 8.00 | 0.103 | 0.188 | 0.704 | 3.519 | 4.326 |
| 10.00 | 0.119 | 0.192 | 0.882 | 4.910 | 4.877 |
| 12.00 | 0.090 | 0.192 | 0.965 | 6.229 | 5.686 |
| 14.00 | 0.104 | 0.164 | 1.123 | 8.056 | 6.577 |
| 16.00 | 0.109 | 0.200 | 1.265 | 9.656 | 7.364 |

The mean squared displacement of Fe, in Å²:

| Time (ps) | 300 K | 525 K | 750 K | 950 K | 1175 K |
| --- | --- | --- | --- | --- | --- |
| 0.05 | 0.026 | 0.047 | 0.067 | 0.084 | 0.109 |
| 0.10 | 0.055 | 0.104 | 0.156 | 0.200 | 0.273 |
| 0.15 | 0.071 | 0.138 | 0.213 | 0.278 | 0.403 |
| 0.25 | 0.111 | 0.216 | 0.332 | 0.437 | 0.659 |
| 0.45 | 0.094 | 0.197 | 0.323 | 0.468 | 0.819 |
| 0.75 | 0.100 | 0.200 | 0.305 | 0.477 | 0.928 |
| 1.35 | 0.084 | 0.195 | 0.314 | 0.498 | 1.097 |
| 2.30 | 0.091 | 0.181 | 0.299 | 0.471 | 1.169 |
| 4.00 | 0.093 | 0.183 | 0.287 | 0.501 | 1.267 |
| 6.00 | 0.090 | 0.179 | 0.300 | 0.510 | 1.365 |
| 8.00 | 0.094 | 0.186 | 0.299 | 0.529 | 1.501 |
| 10.00 | 0.097 | 0.189 | 0.295 | 0.553 | 1.605 |
| 12.00 | 0.085 | 0.184 | 0.308 | 0.525 | 1.751 |
| 14.00 | 0.093 | 0.174 | 0.328 | 0.563 | 1.888 |
| 16.00 | 0.096 | 0.182 | 0.279 | 0.536 | 1.982 |

The mean squared displacement of Se, in Å²:

| Time (ps) | 300 K | 525 K | 750 K | 950 K | 1175 K |
| --- | --- | --- | --- | --- | --- |
| 0.05 | 0.020 | 0.035 | 0.051 | 0.063 | 0.080 |
| 0.10 | 0.054 | 0.095 | 0.142 | 0.177 | 0.230 |
| 0.15 | 0.079 | 0.142 | 0.215 | 0.270 | 0.361 |
| 0.25 | 0.107 | 0.197 | 0.303 | 0.383 | 0.548 |
| 0.45 | 0.120 | 0.227 | 0.364 | 0.490 | 0.744 |
| 0.75 | 0.118 | 0.223 | 0.356 | 0.549 | 0.845 |
| 1.35 | 0.124 | 0.260 | 0.446 | 0.756 | 1.119 |
| 2.30 | 0.110 | 0.225 | 0.485 | 0.945 | 1.369 |
| 4.00 | 0.117 | 0.214 | 0.479 | 1.259 | 1.955 |
| 6.00 | 0.104 | 0.216 | 0.546 | 1.726 | 2.657 |
| 8.00 | 0.115 | 0.217 | 0.605 | 2.555 | 3.390 |
| 10.00 | 0.126 | 0.221 | 0.735 | 3.474 | 3.766 |
| 12.00 | 0.102 | 0.217 | 0.790 | 4.364 | 4.376 |
| 14.00 | 0.115 | 0.195 | 0.915 | 5.582 | 4.972 |
| 16.00 | 0.123 | 0.220 | 0.990 | 6.664 | 5.516 |

U is the variance of an atom's position along one direction, for the atoms that kept to one site, with their mean position over each picosecond within 1 Å of it, and B = 8π²U is the thermal factor that diffraction would measure. Their errors are from the scatter among copies of one site, and from how far the run was off its temperature, and are doubled, since the copies don't move independently. The counts and the furthest move compare an atom's mean position in the last picosecond with that in the first, so they leave out vibration and fast turning. D is a sixth of the slope of the mean squared displacement, between a tenth and four tenths of the run. It is resolved if it's over three times its error, from resampling the atoms, and ten atoms went beyond 2 Å, or if it's over twice its error and five went beyond 6 Å. The element then diffuses if two went beyond 6 Å, and otherwise D is an upper limit. Short of that, it changes place if any atom went beyond 2 Å, and strays if over a quarter of its atoms didn't keep to one site. Otherwise it vibrates, off its site if half its atoms ended over 0.5 Å from any. The box counts as shifted if a fifth of every element went beyond 2 Å, or lay off its sites once relaxed (half, if that changed the energy by over 1.5 meV per atom). U and B are then upper limits, and only an element that went half as far again as any other gets a D.

| T (K) | Element | Atoms | Kept one site | Median from a site (Å) | U (Å²) | B (Å²) | Over 2 Å | Over 6 Å | Furthest (Å) | D (cm²/s) | Verdict |
| --- | --- | --- | --- | --- | --- | --- | --- | --- | --- | --- | --- |
| 300 | F | 16 | 16 | 0.13 | 0.0377 ± 0.0011 | 2.98 ± 0.09 | 0 | 0 | 0.3 | not resolved | vibrates |
| 300 | Si | 64 | 64 | 0.09 | 0.0167 ± 0.0011 | 1.32 ± 0.08 | 0 | 0 | 0.3 | not resolved | vibrates |
| 300 | Fe | 48 | 48 | 0.08 | 0.0152 ± 0.0003 | 1.20 ± 0.02 | 0 | 0 | 0.2 | not resolved | vibrates |
| 300 | Se | 192 | 192 | 0.08 | 0.0187 ± 0.0006 | 1.48 ± 0.05 | 0 | 0 | 0.3 | not resolved | vibrates |
| 525 | F | 16 | 16 | 0.18 | 0.0731 ± 0.0027 | 5.77 ± 0.22 | 0 | 0 | 0.4 | not resolved | vibrates |
| 525 | Si | 64 | 64 | 0.17 | 0.0336 ± 0.0008 | 2.65 ± 0.07 | 0 | 0 | 0.6 | not resolved | vibrates |
| 525 | Fe | 48 | 48 | 0.13 | 0.0319 ± 0.0006 | 2.52 ± 0.05 | 0 | 0 | 0.3 | not resolved | vibrates |
| 525 | Se | 192 | 192 | 0.16 | 0.0378 ± 0.0007 | 2.98 ± 0.06 | 0 | 0 | 0.6 | not resolved | vibrates |
| 750 | F | 16 | 16 | 0.31 | 0.1178 ± 0.0038 | 9.30 ± 0.30 | 0 | 0 | 0.7 | not resolved | vibrates |
| 750 | Si | 64 | 45 | 0.21 | 0.0541 ± 0.0014 | 4.27 ± 0.11 | 8 | 0 | 3.5 | not resolved | changes place |
| 750 | Fe | 48 | 48 | 0.22 | 0.0514 ± 0.0012 | 4.06 ± 0.09 | 0 | 0 | 0.6 | not resolved | vibrates |
| 750 | Se | 192 | 152 | 0.22 | 0.0582 ± 0.0012 | 4.59 ± 0.09 | 16 | 0 | 3.6 | at most 7.31e-7 ± 1.72e-7 | changes place |
| 950 | F | 16 | 10 | 0.27 | 0.1509 ± 0.0075 | 11.91 ± 0.59 | 0 | 0 | 0.8 | not resolved | strays |
| 950 | Si | 64 | 28 | 0.23 | 0.0609 ± 0.0025 | 4.80 ± 0.20 | 16 | 8 | 10.7 | 1.15e-5 ± 2.68e-6 | diffuses |
| 950 | Fe | 48 | 46 | 0.16 | 0.0764 ± 0.0033 | 6.03 ± 0.26 | 0 | 0 | 0.9 | not resolved | vibrates |
| 950 | Se | 192 | 117 | 0.21 | 0.0724 ± 0.0028 | 5.71 ± 0.22 | 32 | 16 | 10.8 | 7.66e-6 ± 1.36e-6 | diffuses |
| 1175 | F | 16 | 0 | 0.43 | none | none | 4 | 0 | 4.0 | not given | box shifted |
| 1175 | Si | 64 | 12 | 0.25 | at most 0.0722 | at most 5.70 | 28 | 16 | 11.0 | not given | box shifted |
| 1175 | Fe | 48 | 7 | 0.45 | at most 0.1302 | at most 10.28 | 10 | 0 | 3.9 | not given | box shifted |
| 1175 | Se | 192 | 46 | 0.30 | at most 0.1040 | at most 8.21 | 64 | 32 | 11.1 | not given | box shifted |

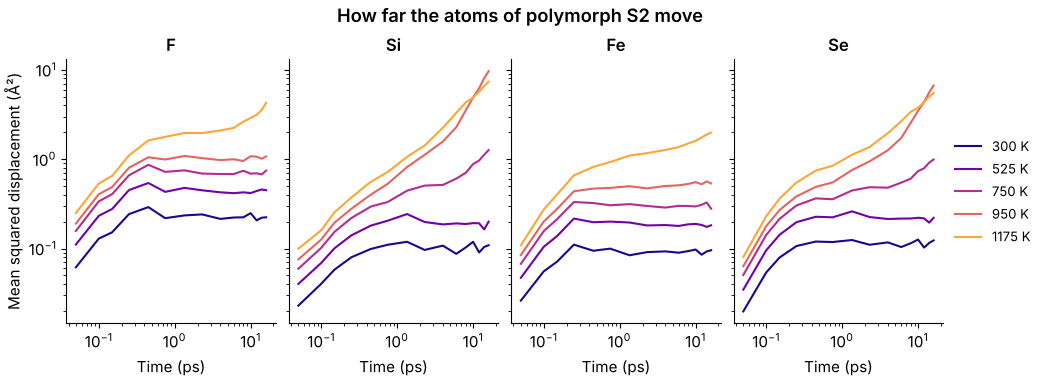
Each element's mean squared displacement against time in polymorph S2, with no defects put in. A level line is bounded motion, such as vibration or a group's turning, and one that keeps rising is hopping, diffusion or the sliding of layers or chains.

### Radial distributions

g(r) is the density of one element's atoms at a distance r from another's, over their mean density. It was gathered in the mean cell in steps of 0.05 Å, and is printed in steps of 0.1 Å from the first that isn't empty.

At 300 K:

| r (Å) | F–F | F–Si | F–Fe | F–Se | Si–Si | Si–Fe | Si–Se | Fe–Fe | Fe–Se | Se–Se |
| --- | --- | --- | --- | --- | --- | --- | --- | --- | --- | --- |
| 1.45 | 0 | 0.05 | 0 | 0 | 0 | 0 | 0 | 0 | 0 | 0 |
| 1.55 | 0 | 27.74 | 0 | 0 | 0 | 0 | 0 | 0 | 0 | 0 |
| 1.65 | 0 | 10.06 | 0 | 0 | 0 | 0 | 0 | 0 | 0 | 0 |
| 1.75 | 0 | 0 | 0 | 0 | 0 | 0 | 0 | 0 | 0 | 0 |
| 1.85 | 0 | 0 | 0 | 0 | 0 | 0 | 0 | 0 | 0 | 0 |
| 1.95 | 0 | 0 | 0 | 0 | 0 | 0 | 0 | 0 | 0 | 0 |
| 2.05 | 0 | 0 | 0 | 0 | 0 | 0 | 0 | 0 | 0 | 0 |
| 2.15 | 0 | 0 | 0 | 0 | 0 | 0 | 1.10 | 0 | 0 | 0 |
| 2.25 | 0 | 0 | 0 | 0 | 0 | 0 | 13.92 | 0 | 0.61 | 0 |
| 2.35 | 0 | 0 | 0 | 0 | 0 | 0 | 7.49 | 0 | 5.82 | 0 |
| 2.45 | 0 | 0 | 0 | 0 | 0 | 0 | 0.31 | 0 | 9.56 | 0 |
| 2.55 | 0 | 0 | 0 | 0 | 0 | 0 | 0 | 0.02 | 6.80 | 0 |
| 2.65 | 0.40 | 0 | 0 | 0 | 0 | 0 | 0 | 0.30 | 2.39 | 0 |
| 2.75 | 0.37 | 0 | 0 | 0 | 0.12 | 0 | 0 | 1.61 | 0.52 | 0 |
| 2.85 | 0.58 | 0 | 0 | 0.01 | 1.71 | 0 | 0 | 4.99 | 0.09 | 0.01 |
| 2.95 | 1.42 | 0 | 0 | 0.31 | 2.99 | 0 | 0 | 5.72 | 0.03 | 0.03 |
| 3.05 | 3.58 | 0 | 0 | 1.91 | 0.70 | 0 | 0 | 4.30 | 0.04 | 0.08 |
| 3.15 | 4.60 | 0.01 | 0.05 | 3.98 | 0.03 | 0.01 | 0 | 2.06 | 0.08 | 0.18 |
| 3.25 | 7.47 | 0.01 | 0.13 | 3.24 | 0.07 | 0.08 | 0 | 1.62 | 0.17 | 0.44 |
| 3.35 | 9.06 | 0.14 | 0.29 | 1.54 | 1.50 | 0.40 | 0 | 3.18 | 0.20 | 1.24 |
| 3.45 | 8.13 | 0.34 | 0.66 | 1.03 | 5.28 | 1.13 | 0 | 5.83 | 0.33 | 2.66 |
| 3.55 | 7.08 | 0.87 | 1.33 | 1.25 | 6.36 | 2.32 | 0.05 | 6.38 | 0.46 | 3.25 |
| 3.65 | 6.49 | 1.74 | 1.62 | 1.02 | 2.00 | 2.58 | 0.23 | 5.04 | 0.42 | 3.31 |
| 3.75 | 5.68 | 2.60 | 1.67 | 0.84 | 0.19 | 2.03 | 0.50 | 4.20 | 0.41 | 4.17 |
| 3.85 | 4.30 | 2.84 | 1.76 | 0.72 | 0.01 | 1.40 | 0.72 | 3.12 | 0.52 | 4.02 |
| 3.95 | 3.53 | 2.31 | 0.94 | 0.56 | 0 | 1.32 | 1.16 | 1.83 | 0.66 | 2.69 |
| 4.05 | 3.01 | 1.89 | 0.41 | 0.52 | 0 | 1.24 | 1.77 | 0.99 | 0.86 | 1.53 |
| 4.15 | 3.81 | 1.61 | 0.19 | 0.32 | 0 | 0.69 | 2.37 | 0.30 | 1.06 | 0.85 |
| 4.25 | 3.63 | 1.26 | 0.04 | 0.31 | 0.04 | 0.24 | 2.05 | 0.06 | 1.11 | 0.51 |
| 4.35 | 3.27 | 1.17 | 0.03 | 0.31 | 0.30 | 0.05 | 1.23 | 0.01 | 0.84 | 0.28 |
| 4.45 | 2.54 | 0.80 | 0.10 | 0.40 | 0.94 | 0 | 0.59 | 0 | 0.61 | 0.18 |
| 4.55 | 1.88 | 0.64 | 0.28 | 0.70 | 1.48 | 0 | 0.37 | 0 | 0.62 | 0.15 |
| 4.65 | 1.10 | 0.49 | 0.83 | 0.95 | 1.27 | 0 | 0.66 | 0 | 0.94 | 0.26 |
| 4.75 | 1.06 | 0.61 | 1.45 | 1.18 | 0.47 | 0 | 0.87 | 0 | 1.24 | 0.48 |
| 4.85 | 0.36 | 0.48 | 1.45 | 1.35 | 0.04 | 0 | 0.62 | 0 | 1.44 | 0.63 |
| 4.95 | 0.70 | 0.51 | 1.01 | 1.20 | 0.04 | 0 | 0.50 | 0 | 1.43 | 0.72 |
| 5.05 | 0.85 | 0.50 | 0.37 | 1.11 | 0.12 | 0 | 0.73 | 0 | 1.25 | 0.70 |
| 5.15 | 1.50 | 0.85 | 0.27 | 0.85 | 0.36 | 0.02 | 1.00 | 0 | 1.14 | 0.63 |
| 5.25 | 2.17 | 1.08 | 0.57 | 0.65 | 0.42 | 0.05 | 1.25 | 0 | 1.21 | 0.55 |
| 5.35 | 3.05 | 1.34 | 1.00 | 0.49 | 0.50 | 0.13 | 1.63 | 0.05 | 1.51 | 0.46 |
| 5.45 | 2.91 | 1.39 | 1.24 | 0.38 | 0.67 | 0.30 | 2.13 | 0.23 | 1.95 | 0.33 |
| 5.55 | 3.30 | 1.27 | 1.23 | 0.41 | 0.99 | 0.47 | 1.90 | 0.74 | 2.09 | 0.26 |
| 5.65 | 3.12 | 1.14 | 0.94 | 0.60 | 1.43 | 0.54 | 1.52 | 1.60 | 1.63 | 0.23 |
| 5.75 | 2.76 | 0.89 | 0.71 | 0.77 | 1.98 | 0.58 | 1.38 | 2.47 | 1.25 | 0.34 |
| 5.85 | 1.86 | 1.13 | 0.40 | 1.04 | 2.38 | 0.54 | 1.24 | 2.49 | 1.14 | 0.59 |
| 5.95 | 1.13 | 1.09 | 0.53 | 1.23 | 2.68 | 0.63 | 0.98 | 2.38 | 1.23 | 0.91 |

At 525 K:

| r (Å) | F–F | F–Si | F–Fe | F–Se | Si–Si | Si–Fe | Si–Se | Fe–Fe | Fe–Se | Se–Se |
| --- | --- | --- | --- | --- | --- | --- | --- | --- | --- | --- |
| 1.45 | 0 | 0.06 | 0 | 0 | 0 | 0 | 0 | 0 | 0 | 0 |
| 1.55 | 0 | 25.05 | 0 | 0 | 0 | 0 | 0 | 0 | 0 | 0 |
| 1.65 | 0 | 13.03 | 0 | 0 | 0 | 0 | 0 | 0 | 0 | 0 |
| 1.75 | 0 | 0.08 | 0 | 0 | 0 | 0 | 0 | 0 | 0 | 0 |
| 1.85 | 0 | 0 | 0 | 0 | 0 | 0 | 0 | 0 | 0 | 0 |
| 1.95 | 0 | 0 | 0 | 0 | 0 | 0 | 0 | 0 | 0 | 0 |
| 2.05 | 0 | 0 | 0 | 0 | 0 | 0 | 0.02 | 0 | 0 | 0 |
| 2.15 | 0 | 0 | 0 | 0 | 0 | 0 | 2.13 | 0 | 0.05 | 0 |
| 2.25 | 0 | 0 | 0 | 0 | 0 | 0 | 11.77 | 0 | 1.14 | 0 |
| 2.35 | 0 | 0 | 0 | 0 | 0 | 0 | 7.98 | 0 | 5.38 | 0 |
| 2.45 | 0.16 | 0 | 0 | 0 | 0 | 0 | 1.08 | 0.04 | 7.98 | 0 |
| 2.55 | 0.74 | 0 | 0 | 0 | 0 | 0 | 0.05 | 0.13 | 6.36 | 0.01 |
| 2.65 | 0.81 | 0 | 0 | 0 | 0.03 | 0 | 0 | 0.86 | 3.30 | 0.01 |
| 2.75 | 1.89 | 0 | 0.02 | 0.01 | 0.32 | 0 | 0 | 2.18 | 1.15 | 0.01 |
| 2.85 | 2.84 | 0 | 0 | 0.10 | 1.73 | 0 | 0 | 3.76 | 0.40 | 0.02 |
| 2.95 | 3.66 | 0.01 | 0.04 | 0.69 | 2.25 | 0 | 0 | 4.32 | 0.18 | 0.04 |
| 3.05 | 4.73 | 0.05 | 0.12 | 2.05 | 1.08 | 0.02 | 0 | 3.67 | 0.13 | 0.10 |
| 3.15 | 7.29 | 0.06 | 0.11 | 3.14 | 0.20 | 0.10 | 0 | 3.22 | 0.13 | 0.23 |
| 3.25 | 5.01 | 0.25 | 0.30 | 3.05 | 0.38 | 0.37 | 0 | 3.22 | 0.18 | 0.56 |
| 3.35 | 5.85 | 0.39 | 0.50 | 1.85 | 1.78 | 0.83 | 0 | 3.83 | 0.24 | 1.40 |
| 3.45 | 5.43 | 1.00 | 0.67 | 1.12 | 4.84 | 1.32 | 0.02 | 4.56 | 0.29 | 2.46 |
| 3.55 | 5.72 | 1.31 | 1.17 | 0.87 | 5.24 | 1.98 | 0.09 | 5.58 | 0.34 | 3.11 |
| 3.65 | 5.43 | 1.54 | 1.40 | 0.88 | 2.46 | 1.90 | 0.25 | 4.75 | 0.38 | 3.47 |
| 3.75 | 5.07 | 1.80 | 1.14 | 0.85 | 0.74 | 1.82 | 0.46 | 3.77 | 0.39 | 3.80 |
| 3.85 | 3.64 | 1.95 | 1.10 | 0.73 | 0.11 | 1.46 | 0.75 | 2.97 | 0.51 | 3.45 |
| 3.95 | 4.01 | 2.06 | 0.90 | 0.61 | 0.01 | 1.39 | 1.21 | 2.08 | 0.67 | 2.60 |
| 4.05 | 4.18 | 1.57 | 0.78 | 0.52 | 0 | 1.07 | 1.64 | 1.34 | 0.84 | 1.66 |
| 4.15 | 3.69 | 1.56 | 0.53 | 0.48 | 0.04 | 0.83 | 1.92 | 0.83 | 0.99 | 0.99 |
| 4.25 | 2.99 | 1.33 | 0.20 | 0.52 | 0.14 | 0.41 | 1.87 | 0.42 | 0.90 | 0.65 |
| 4.35 | 2.90 | 1.06 | 0.23 | 0.63 | 0.36 | 0.16 | 1.38 | 0.11 | 0.87 | 0.45 |
| 4.45 | 2.68 | 1.00 | 0.31 | 0.61 | 0.79 | 0.05 | 0.85 | 0.07 | 0.81 | 0.34 |
| 4.55 | 2.56 | 0.89 | 0.49 | 0.70 | 1.28 | 0.01 | 0.62 | 0.01 | 0.78 | 0.33 |
| 4.65 | 1.52 | 0.63 | 0.91 | 0.90 | 1.09 | 0 | 0.68 | 0.01 | 0.98 | 0.39 |
| 4.75 | 2.01 | 0.69 | 1.10 | 0.95 | 0.59 | 0 | 0.80 | 0 | 1.17 | 0.49 |
| 4.85 | 1.76 | 0.68 | 1.03 | 1.02 | 0.27 | 0 | 0.67 | 0 | 1.30 | 0.60 |
| 4.95 | 1.18 | 0.72 | 0.85 | 0.97 | 0.11 | 0 | 0.63 | 0 | 1.33 | 0.65 |
| 5.05 | 1.66 | 0.85 | 0.67 | 0.90 | 0.12 | 0 | 0.73 | 0 | 1.25 | 0.61 |
| 5.15 | 1.45 | 0.84 | 0.58 | 0.80 | 0.27 | 0.03 | 0.91 | 0.02 | 1.25 | 0.56 |
| 5.25 | 2.06 | 0.96 | 0.56 | 0.65 | 0.38 | 0.08 | 1.16 | 0.07 | 1.34 | 0.48 |
| 5.35 | 2.12 | 1.04 | 0.75 | 0.68 | 0.53 | 0.16 | 1.57 | 0.16 | 1.49 | 0.42 |
| 5.45 | 2.27 | 1.09 | 0.91 | 0.68 | 0.76 | 0.32 | 1.89 | 0.48 | 1.73 | 0.35 |
| 5.55 | 2.00 | 1.17 | 0.92 | 0.65 | 0.85 | 0.42 | 1.78 | 0.80 | 1.80 | 0.35 |
| 5.65 | 2.23 | 1.06 | 0.90 | 0.72 | 1.26 | 0.53 | 1.55 | 1.26 | 1.63 | 0.35 |
| 5.75 | 2.09 | 1.06 | 0.82 | 0.80 | 1.62 | 0.59 | 1.34 | 1.86 | 1.47 | 0.48 |
| 5.85 | 1.52 | 1.04 | 0.78 | 0.97 | 2.07 | 0.62 | 1.19 | 2.11 | 1.24 | 0.69 |
| 5.95 | 1.34 | 1.09 | 0.80 | 1.00 | 2.31 | 0.74 | 0.98 | 2.26 | 1.18 | 1.02 |

At 750 K:

| r (Å) | F–F | F–Si | F–Fe | F–Se | Si–Si | Si–Fe | Si–Se | Fe–Fe | Fe–Se | Se–Se |
| --- | --- | --- | --- | --- | --- | --- | --- | --- | --- | --- |
| 1.45 | 0 | 0.29 | 0 | 0 | 0 | 0 | 0 | 0 | 0 | 0 |
| 1.55 | 0 | 23.96 | 0 | 0 | 0 | 0 | 0 | 0 | 0 | 0 |
| 1.65 | 0 | 14.35 | 0 | 0 | 0 | 0 | 0 | 0 | 0 | 0 |
| 1.75 | 0 | 0.29 | 0 | 0 | 0 | 0 | 0 | 0 | 0 | 0 |
| 1.85 | 0 | 0 | 0 | 0 | 0 | 0 | 0 | 0 | 0 | 0 |
| 1.95 | 0 | 0 | 0 | 0 | 0 | 0 | 0 | 0 | 0 | 0 |
| 2.05 | 0 | 0 | 0 | 0 | 0 | 0 | 0.08 | 0 | 0 | 0 |
| 2.15 | 0 | 0 | 0 | 0 | 0 | 0 | 2.85 | 0 | 0.13 | 0 |
| 2.25 | 0 | 0 | 0 | 0 | 0 | 0 | 10.47 | 0 | 1.68 | 0 |
| 2.35 | 0.17 | 0 | 0 | 0 | 0 | 0 | 7.88 | 0 | 5.39 | 0 |
| 2.45 | 0.16 | 0 | 0 | 0 | 0 | 0 | 1.90 | 0.16 | 7.26 | 0.01 |
| 2.55 | 0.46 | 0 | 0 | 0.01 | 0 | 0 | 0.22 | 0.38 | 5.80 | 0.01 |
| 2.65 | 0.98 | 0 | 0 | 0 | 0.05 | 0 | 0.02 | 1.09 | 3.38 | 0.01 |
| 2.75 | 2.60 | 0 | 0 | 0.03 | 0.49 | 0 | 0 | 2.41 | 1.51 | 0.02 |
| 2.85 | 3.26 | 0.01 | 0.06 | 0.24 | 1.56 | 0 | 0 | 2.96 | 0.72 | 0.03 |
| 2.95 | 4.71 | 0 | 0.06 | 0.85 | 1.93 | 0.01 | 0 | 3.48 | 0.35 | 0.06 |
| 3.05 | 4.84 | 0.05 | 0.11 | 2.12 | 1.20 | 0.08 | 0 | 4.00 | 0.20 | 0.16 |
| 3.15 | 5.93 | 0.15 | 0.36 | 2.98 | 0.55 | 0.18 | 0 | 3.81 | 0.17 | 0.36 |
| 3.25 | 5.68 | 0.42 | 0.37 | 2.68 | 0.68 | 0.50 | 0 | 3.89 | 0.20 | 0.78 |
| 3.35 | 6.04 | 0.53 | 0.52 | 1.75 | 2.30 | 0.77 | 0.02 | 4.02 | 0.22 | 1.45 |
| 3.45 | 5.78 | 0.92 | 0.70 | 1.00 | 4.06 | 1.34 | 0.05 | 4.02 | 0.27 | 2.31 |
| 3.55 | 5.93 | 1.22 | 0.84 | 0.77 | 4.29 | 1.57 | 0.12 | 4.67 | 0.31 | 2.92 |
| 3.65 | 5.91 | 1.59 | 1.15 | 0.74 | 2.94 | 1.85 | 0.26 | 4.28 | 0.36 | 3.28 |
| 3.75 | 4.47 | 1.79 | 1.06 | 0.69 | 1.11 | 1.78 | 0.50 | 3.74 | 0.42 | 3.41 |
| 3.85 | 4.39 | 1.83 | 1.19 | 0.61 | 0.32 | 1.68 | 0.77 | 2.92 | 0.54 | 3.09 |
| 3.95 | 4.04 | 1.80 | 0.86 | 0.61 | 0.06 | 1.31 | 1.11 | 2.09 | 0.67 | 2.51 |
| 4.05 | 4.02 | 1.34 | 0.76 | 0.66 | 0.01 | 1.10 | 1.50 | 1.72 | 0.83 | 1.82 |
| 4.15 | 3.25 | 1.37 | 0.60 | 0.60 | 0.06 | 0.76 | 1.68 | 1.21 | 0.90 | 1.16 |
| 4.25 | 3.60 | 1.02 | 0.35 | 0.69 | 0.25 | 0.49 | 1.62 | 0.68 | 0.94 | 0.81 |
| 4.35 | 2.86 | 1.12 | 0.41 | 0.62 | 0.50 | 0.25 | 1.41 | 0.34 | 0.93 | 0.61 |
| 4.45 | 2.68 | 0.94 | 0.37 | 0.75 | 0.78 | 0.13 | 1.04 | 0.22 | 0.86 | 0.49 |
| 4.55 | 2.38 | 0.96 | 0.65 | 0.76 | 0.99 | 0.06 | 0.84 | 0.10 | 0.92 | 0.44 |
| 4.65 | 2.32 | 0.82 | 0.86 | 0.83 | 0.90 | 0.03 | 0.79 | 0.03 | 0.98 | 0.45 |
| 4.75 | 1.79 | 0.75 | 0.79 | 0.93 | 0.62 | 0 | 0.76 | 0.01 | 1.08 | 0.54 |
| 4.85 | 1.92 | 0.76 | 1.07 | 0.88 | 0.44 | 0 | 0.71 | 0 | 1.15 | 0.58 |
| 4.95 | 1.73 | 0.87 | 0.82 | 0.90 | 0.23 | 0.01 | 0.66 | 0 | 1.20 | 0.57 |
| 5.05 | 2.09 | 0.80 | 0.67 | 0.87 | 0.16 | 0.02 | 0.68 | 0.02 | 1.23 | 0.56 |
| 5.15 | 1.86 | 0.82 | 0.64 | 0.79 | 0.19 | 0.04 | 0.79 | 0.05 | 1.33 | 0.54 |
| 5.25 | 2.25 | 0.96 | 0.55 | 0.73 | 0.23 | 0.09 | 1.10 | 0.13 | 1.42 | 0.48 |
| 5.35 | 1.79 | 0.93 | 0.68 | 0.70 | 0.37 | 0.16 | 1.43 | 0.25 | 1.54 | 0.46 |
| 5.45 | 1.69 | 1.02 | 0.75 | 0.74 | 0.50 | 0.26 | 1.73 | 0.54 | 1.66 | 0.41 |
| 5.55 | 2.20 | 0.93 | 0.73 | 0.76 | 0.79 | 0.35 | 1.74 | 0.85 | 1.64 | 0.39 |
| 5.65 | 2.25 | 1.18 | 0.86 | 0.71 | 1.00 | 0.48 | 1.55 | 1.26 | 1.61 | 0.44 |
| 5.75 | 1.72 | 1.08 | 0.88 | 0.86 | 1.47 | 0.59 | 1.35 | 1.64 | 1.49 | 0.56 |
| 5.85 | 1.36 | 1.05 | 0.88 | 0.90 | 1.89 | 0.60 | 1.15 | 2.08 | 1.32 | 0.74 |
| 5.95 | 1.33 | 0.93 | 0.78 | 1.06 | 2.16 | 0.82 | 1.00 | 2.26 | 1.15 | 0.97 |

At 950 K:

| r (Å) | F–F | F–Si | F–Fe | F–Se | Si–Si | Si–Fe | Si–Se | Fe–Fe | Fe–Se | Se–Se |
| --- | --- | --- | --- | --- | --- | --- | --- | --- | --- | --- |
| 1.45 | 0 | 1.20 | 0 | 0 | 0 | 0 | 0 | 0 | 0 | 0 |
| 1.55 | 0 | 21.42 | 0 | 0 | 0 | 0 | 0 | 0 | 0 | 0 |
| 1.65 | 0 | 15.53 | 0 | 0 | 0 | 0 | 0 | 0 | 0 | 0 |
| 1.75 | 0 | 0.83 | 0 | 0 | 0 | 0 | 0 | 0 | 0 | 0 |
| 1.85 | 0 | 0 | 0 | 0 | 0 | 0 | 0 | 0 | 0 | 0 |
| 1.95 | 0 | 0 | 0 | 0 | 0 | 0 | 0 | 0 | 0 | 0 |
| 2.05 | 0 | 0 | 0 | 0 | 0 | 0 | 0.21 | 0 | 0.02 | 0 |
| 2.15 | 0 | 0 | 0 | 0 | 0 | 0 | 3.21 | 0 | 0.26 | 0 |
| 2.25 | 0 | 0 | 0 | 0 | 0 | 0 | 9.59 | 0 | 1.94 | 0.01 |
| 2.35 | 0 | 0 | 0 | 0 | 0 | 0 | 7.51 | 0.02 | 5.09 | 0.03 |
| 2.45 | 0.65 | 0 | 0 | 0 | 0 | 0 | 2.45 | 0.20 | 6.48 | 0.04 |
| 2.55 | 1.36 | 0 | 0 | 0.01 | 0 | 0 | 0.40 | 0.70 | 5.40 | 0.02 |
| 2.65 | 0.97 | 0 | 0.05 | 0.04 | 0.10 | 0 | 0.06 | 1.14 | 3.39 | 0.03 |
| 2.75 | 1.96 | 0 | 0.07 | 0.08 | 0.65 | 0 | 0.01 | 2.10 | 1.86 | 0.03 |
| 2.85 | 2.56 | 0.03 | 0.04 | 0.47 | 1.50 | 0.04 | 0 | 2.77 | 0.91 | 0.05 |
| 2.95 | 3.61 | 0.08 | 0.09 | 1.09 | 1.82 | 0.04 | 0 | 3.46 | 0.55 | 0.10 |
| 3.05 | 4.65 | 0.15 | 0.21 | 2.03 | 1.17 | 0.15 | 0 | 3.26 | 0.32 | 0.20 |
| 3.15 | 5.17 | 0.19 | 0.28 | 2.61 | 0.63 | 0.45 | 0 | 3.54 | 0.25 | 0.43 |
| 3.25 | 5.68 | 0.41 | 0.42 | 2.73 | 0.75 | 0.71 | 0 | 3.92 | 0.26 | 0.84 |
| 3.35 | 6.69 | 0.55 | 0.73 | 1.97 | 1.82 | 0.94 | 0.02 | 4.25 | 0.24 | 1.45 |
| 3.45 | 6.32 | 0.84 | 0.62 | 1.15 | 3.48 | 1.31 | 0.06 | 3.63 | 0.28 | 2.24 |
| 3.55 | 5.48 | 1.11 | 1.02 | 0.82 | 4.48 | 1.58 | 0.13 | 4.16 | 0.31 | 2.78 |
| 3.65 | 5.34 | 1.61 | 0.83 | 0.76 | 3.08 | 1.56 | 0.25 | 3.94 | 0.35 | 3.15 |
| 3.75 | 5.27 | 1.95 | 1.00 | 0.74 | 1.48 | 1.57 | 0.48 | 3.56 | 0.41 | 3.28 |
| 3.85 | 4.59 | 1.82 | 1.02 | 0.75 | 0.41 | 1.39 | 0.80 | 2.80 | 0.52 | 2.93 |
| 3.95 | 4.18 | 1.97 | 0.92 | 0.68 | 0.13 | 1.24 | 1.12 | 2.35 | 0.67 | 2.40 |
| 4.05 | 3.50 | 1.69 | 0.67 | 0.66 | 0.05 | 1.17 | 1.41 | 1.77 | 0.78 | 1.75 |
| 4.15 | 3.50 | 1.63 | 0.55 | 0.65 | 0.09 | 0.77 | 1.56 | 1.36 | 0.83 | 1.25 |
| 4.25 | 3.18 | 1.09 | 0.54 | 0.63 | 0.17 | 0.54 | 1.60 | 1.00 | 0.89 | 0.91 |
| 4.35 | 2.41 | 1.03 | 0.49 | 0.68 | 0.40 | 0.31 | 1.39 | 0.61 | 0.93 | 0.68 |
| 4.45 | 2.69 | 0.85 | 0.66 | 0.69 | 0.83 | 0.17 | 1.13 | 0.44 | 0.95 | 0.52 |
| 4.55 | 2.19 | 0.89 | 0.57 | 0.73 | 1.01 | 0.10 | 0.93 | 0.18 | 0.95 | 0.49 |
| 4.65 | 2.10 | 0.75 | 0.89 | 0.76 | 0.93 | 0.04 | 0.89 | 0.19 | 1.04 | 0.51 |
| 4.75 | 2.24 | 0.79 | 0.99 | 0.80 | 0.64 | 0.03 | 0.86 | 0.15 | 1.12 | 0.54 |
| 4.85 | 1.68 | 0.75 | 0.92 | 0.87 | 0.41 | 0.02 | 0.74 | 0.09 | 1.10 | 0.54 |
| 4.95 | 2.22 | 0.71 | 0.92 | 0.79 | 0.24 | 0.03 | 0.67 | 0.12 | 1.17 | 0.57 |
| 5.05 | 1.28 | 0.76 | 0.77 | 0.79 | 0.22 | 0.03 | 0.67 | 0.13 | 1.23 | 0.58 |
| 5.15 | 1.79 | 0.84 | 0.70 | 0.70 | 0.27 | 0.07 | 0.83 | 0.15 | 1.30 | 0.54 |
| 5.25 | 1.83 | 0.90 | 0.69 | 0.73 | 0.40 | 0.13 | 1.06 | 0.28 | 1.35 | 0.48 |
| 5.35 | 1.83 | 0.92 | 0.58 | 0.78 | 0.54 | 0.21 | 1.35 | 0.37 | 1.41 | 0.49 |
| 5.45 | 1.83 | 1.01 | 0.86 | 0.79 | 0.69 | 0.32 | 1.58 | 0.56 | 1.53 | 0.47 |
| 5.55 | 1.57 | 1.06 | 0.75 | 0.79 | 0.91 | 0.36 | 1.67 | 0.85 | 1.57 | 0.47 |
| 5.65 | 1.67 | 0.99 | 0.67 | 0.79 | 1.15 | 0.45 | 1.49 | 1.13 | 1.56 | 0.52 |
| 5.75 | 1.55 | 1.27 | 0.84 | 0.96 | 1.28 | 0.52 | 1.29 | 1.46 | 1.42 | 0.62 |
| 5.85 | 1.24 | 1.04 | 0.78 | 1.03 | 1.56 | 0.67 | 1.17 | 1.62 | 1.33 | 0.80 |
| 5.95 | 1.34 | 1.14 | 0.65 | 0.99 | 1.77 | 0.79 | 0.99 | 1.97 | 1.21 | 0.98 |

At 1175 K:

| r (Å) | F–F | F–Si | F–Fe | F–Se | Si–Si | Si–Fe | Si–Se | Fe–Fe | Fe–Se | Se–Se |
| --- | --- | --- | --- | --- | --- | --- | --- | --- | --- | --- |
| 1.45 | 0 | 1.60 | 0 | 0 | 0 | 0 | 0 | 0 | 0 | 0 |
| 1.55 | 0 | 21.45 | 0 | 0 | 0 | 0 | 0 | 0 | 0 | 0 |
| 1.65 | 0 | 15.59 | 0 | 0 | 0 | 0 | 0 | 0 | 0 | 0 |
| 1.75 | 0 | 1.67 | 0 | 0 | 0 | 0 | 0 | 0 | 0 | 0 |
| 1.85 | 0 | 0.04 | 0 | 0 | 0 | 0 | 0 | 0 | 0 | 0 |
| 1.95 | 0 | 0.03 | 0 | 0 | 0 | 0 | 0.01 | 0 | 0 | 0 |
| 2.05 | 0 | 0 | 0 | 0 | 0 | 0 | 0.38 | 0 | 0.03 | 0 |
| 2.15 | 0.22 | 0 | 0.04 | 0 | 0 | 0 | 3.73 | 0 | 0.42 | 0 |
| 2.25 | 0.20 | 0 | 0 | 0 | 0 | 0 | 8.62 | 0 | 2.16 | 0.04 |
| 2.35 | 0.36 | 0 | 0.03 | 0 | 0 | 0 | 7.37 | 0.33 | 4.78 | 0.08 |
| 2.45 | 0.85 | 0.02 | 0.09 | 0 | 0 | 0 | 3.05 | 0.55 | 5.77 | 0.10 |
| 2.55 | 2.51 | 0 | 0 | 0.02 | 0 | 0 | 0.81 | 1.10 | 4.92 | 0.09 |
| 2.65 | 2.63 | 0.04 | 0.15 | 0.04 | 0.19 | 0.02 | 0.17 | 1.61 | 3.27 | 0.05 |
| 2.75 | 2.99 | 0.02 | 0.02 | 0.27 | 0.57 | 0.02 | 0.03 | 2.29 | 1.94 | 0.06 |
| 2.85 | 4.04 | 0.11 | 0.02 | 0.72 | 1.46 | 0.09 | 0.01 | 2.62 | 1.14 | 0.07 |
| 2.95 | 5.52 | 0.21 | 0.27 | 1.27 | 1.88 | 0.13 | 0 | 2.98 | 0.72 | 0.15 |
| 3.05 | 5.73 | 0.15 | 0.29 | 2.25 | 1.12 | 0.29 | 0 | 2.99 | 0.58 | 0.25 |
| 3.15 | 4.04 | 0.42 | 0.31 | 2.43 | 0.91 | 0.45 | 0 | 3.42 | 0.38 | 0.51 |
| 3.25 | 5.34 | 0.41 | 0.40 | 2.25 | 1.14 | 0.69 | 0.02 | 3.46 | 0.32 | 0.88 |
| 3.35 | 5.39 | 0.78 | 0.55 | 1.76 | 1.93 | 0.92 | 0.04 | 3.26 | 0.32 | 1.40 |
| 3.45 | 4.81 | 1.14 | 0.52 | 1.34 | 3.21 | 1.00 | 0.09 | 3.30 | 0.34 | 2.02 |
| 3.55 | 6.18 | 1.24 | 0.93 | 0.84 | 3.44 | 1.30 | 0.16 | 3.58 | 0.40 | 2.47 |
| 3.65 | 4.69 | 1.40 | 0.81 | 0.71 | 3.18 | 1.42 | 0.31 | 3.08 | 0.45 | 2.83 |
| 3.75 | 4.81 | 1.46 | 0.64 | 0.58 | 1.76 | 1.37 | 0.45 | 2.68 | 0.55 | 2.87 |
| 3.85 | 5.70 | 1.68 | 0.53 | 0.63 | 0.91 | 1.49 | 0.75 | 2.72 | 0.56 | 2.65 |
| 3.95 | 4.09 | 1.60 | 0.81 | 0.60 | 0.32 | 1.26 | 0.99 | 2.47 | 0.66 | 2.33 |
| 4.05 | 3.37 | 1.41 | 0.54 | 0.62 | 0.16 | 0.94 | 1.19 | 2.19 | 0.71 | 1.86 |
| 4.15 | 3.64 | 1.27 | 0.82 | 0.67 | 0.14 | 0.80 | 1.35 | 1.67 | 0.78 | 1.37 |
| 4.25 | 3.40 | 1.29 | 0.77 | 0.67 | 0.26 | 0.59 | 1.42 | 1.45 | 0.83 | 1.10 |
| 4.35 | 2.49 | 1.12 | 0.73 | 0.73 | 0.53 | 0.54 | 1.32 | 1.24 | 0.87 | 0.86 |
| 4.45 | 3.21 | 1.09 | 0.69 | 0.66 | 0.66 | 0.32 | 1.19 | 0.83 | 1.00 | 0.72 |
| 4.55 | 2.48 | 1.03 | 0.85 | 0.72 | 0.80 | 0.20 | 1.07 | 0.78 | 1.04 | 0.66 |
| 4.65 | 2.23 | 0.87 | 1.01 | 0.76 | 0.86 | 0.13 | 1.02 | 0.62 | 0.99 | 0.63 |
| 4.75 | 2.32 | 0.78 | 0.89 | 0.69 | 0.74 | 0.10 | 0.97 | 0.55 | 1.08 | 0.62 |
| 4.85 | 2.53 | 0.78 | 0.82 | 0.72 | 0.49 | 0.08 | 0.87 | 0.53 | 1.13 | 0.62 |
| 4.95 | 1.89 | 0.73 | 0.77 | 0.71 | 0.39 | 0.07 | 0.74 | 0.45 | 1.19 | 0.59 |
| 5.05 | 1.89 | 0.93 | 0.74 | 0.71 | 0.29 | 0.09 | 0.73 | 0.45 | 1.22 | 0.58 |
| 5.15 | 1.82 | 0.85 | 0.75 | 0.79 | 0.29 | 0.10 | 0.80 | 0.52 | 1.23 | 0.56 |
| 5.25 | 1.41 | 0.80 | 0.64 | 0.66 | 0.35 | 0.17 | 1.01 | 0.52 | 1.30 | 0.53 |
| 5.35 | 1.68 | 1.03 | 0.68 | 0.80 | 0.44 | 0.18 | 1.21 | 0.63 | 1.34 | 0.52 |
| 5.45 | 2.21 | 0.87 | 0.68 | 0.84 | 0.55 | 0.27 | 1.39 | 0.85 | 1.39 | 0.54 |
| 5.55 | 1.66 | 0.88 | 0.59 | 0.86 | 0.71 | 0.34 | 1.52 | 0.91 | 1.36 | 0.56 |
| 5.65 | 0.93 | 1.01 | 0.66 | 0.90 | 0.98 | 0.45 | 1.43 | 1.05 | 1.40 | 0.62 |
| 5.75 | 1.40 | 0.99 | 0.75 | 0.88 | 1.10 | 0.54 | 1.27 | 1.25 | 1.36 | 0.66 |
| 5.85 | 1.61 | 0.93 | 0.79 | 0.93 | 1.26 | 0.64 | 1.14 | 1.47 | 1.27 | 0.80 |
| 5.95 | 1.59 | 0.91 | 0.85 | 1.05 | 1.52 | 0.75 | 1.03 | 1.72 | 1.22 | 0.90 |

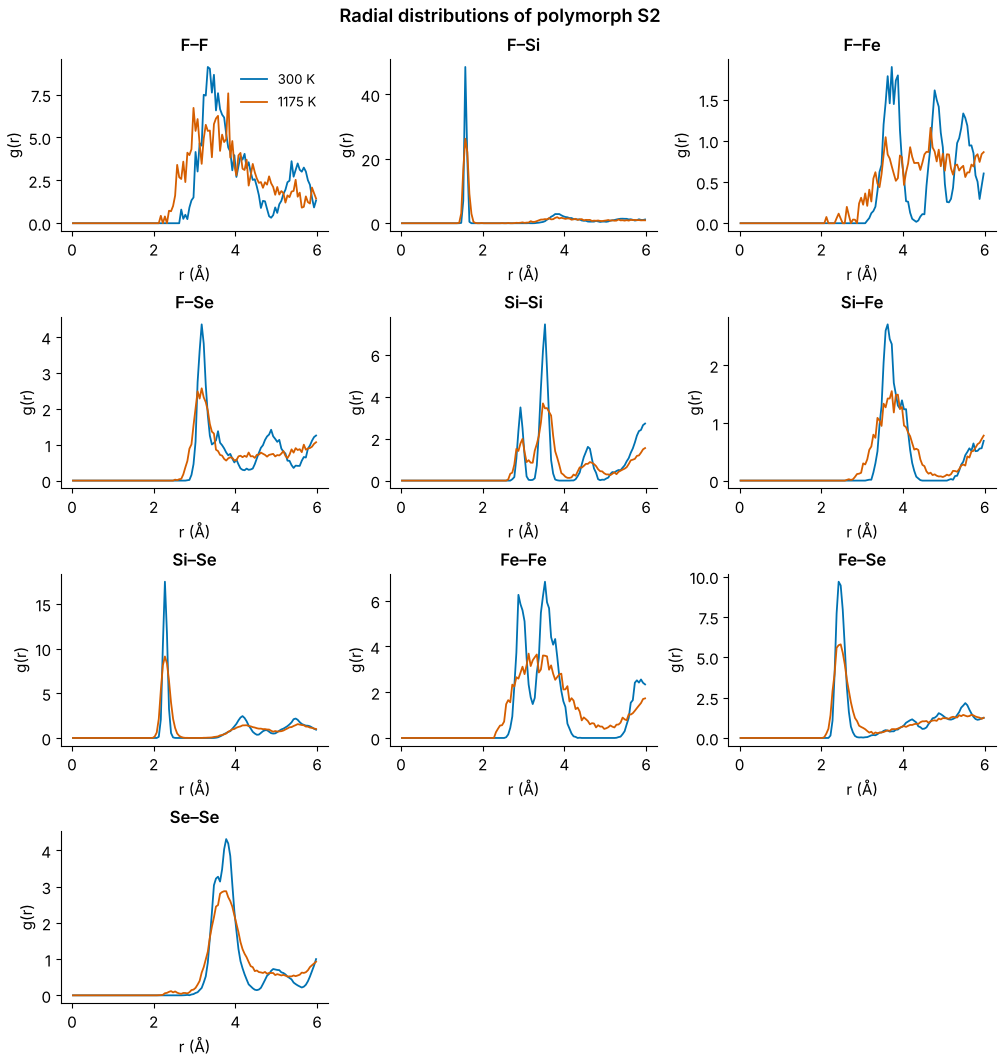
The radial distribution of each pair of elements in polymorph S2, at 300 and 1175 K.

The number of neighbours is the integral of 4πr²ρ g(r) out to the minimum after the first peak, on the finer steps. A peak under 0.8 doesn't count, and a pair is left out unless g(r), smoothed, then falls to under 1 and under 0.6 of the peak within the range gathered.

| T (K) | Pair | Peak (Å) | Height | Minimum (Å) | Of the second round the first | Of the first round the second |
| --- | --- | --- | --- | --- | --- | --- |
| 300 | F–F | 3.33 | 9.1 | 4.90 | 3.00 | 3.00 |
| 300 | F–Si | 1.58 | 48.5 | 1.85 | 1.00 | 0.25 |
| 525 | F–Si | 1.58 | 39.3 | 1.90 | 1.00 | 0.25 |
| 750 | F–Si | 1.58 | 36.1 | 1.95 | 1.00 | 0.25 |
| 950 | F–Si | 1.58 | 28.4 | 1.95 | 1.00 | 0.25 |
| 1175 | F–Si | 1.58 | 26.3 | 2.15 | 1.00 | 0.25 |
| 300 | F–Fe | 3.73 | 1.9 | 4.35 | 1.00 | 0.33 |
| 525 | F–Fe | 3.68 | 1.5 | 4.35 | 0.99 | 0.33 |
| 750 | F–Fe | 3.88 | 1.3 | 4.35 | 0.98 | 0.33 |
| 950 | F–Fe | 3.88 | 1.3 | 4.30 | 0.94 | 0.31 |
| 300 | F–Se | 3.18 | 4.4 | 4.25 | 6.34 | 0.53 |
| 525 | F–Se | 3.18 | 3.3 | 4.15 | 5.95 | 0.50 |
| 750 | F–Se | 3.18 | 3.3 | 4.00 | 5.08 | 0.42 |
| 950 | F–Se | 3.23 | 2.8 | 4.25 | 6.16 | 0.51 |
| 1175 | F–Se | 3.18 | 2.6 | 4.00 | 5.00 | 0.42 |
| 300 | Si–Si | 2.93 | 3.5 | 3.20 | 0.50 | 0.50 |
| 525 | Si–Si | 2.98 | 2.3 | 3.20 | 0.50 | 0.50 |
| 750 | Si–Si | 2.88 | 2.0 | 3.20 | 0.51 | 0.51 |
| 950 | Si–Si | 2.98 | 1.9 | 3.20 | 0.51 | 0.51 |
| 1175 | Si–Si | 2.98 | 2.0 | 3.20 | 0.52 | 0.52 |
| 300 | Si–Fe | 3.62 | 2.7 | 4.60 | 1.50 | 2.00 |
| 525 | Si–Fe | 3.73 | 2.0 | 4.75 | 1.50 | 2.00 |
| 750 | Si–Fe | 3.73 | 1.9 | 4.85 | 1.50 | 2.00 |
| 950 | Si–Fe | 3.73 | 1.6 | 4.85 | 1.50 | 2.00 |
| 1175 | Si–Fe | 3.73 | 1.6 | 4.95 | 1.49 | 1.99 |
| 300 | Si–Se | 2.27 | 17.5 | 2.70 | 3.75 | 1.25 |
| 525 | Si–Se | 2.27 | 13.5 | 2.80 | 3.75 | 1.25 |
| 750 | Si–Se | 2.27 | 11.9 | 2.85 | 3.75 | 1.25 |
| 950 | Si–Se | 2.27 | 10.5 | 2.95 | 3.75 | 1.25 |
| 1175 | Si–Se | 2.27 | 9.1 | 3.00 | 3.75 | 1.25 |
| 750 | Fe–Fe | 3.58 | 5.1 | 4.90 | 4.67 | 4.67 |
| 950 | Fe–Fe | 3.53 | 4.4 | 4.90 | 4.68 | 4.68 |
| 1175 | Fe–Fe | 3.12 | 3.7 | 5.00 | 4.83 | 4.83 |
| 300 | Fe–Se | 2.43 | 9.7 | 3.00 | 5.01 | 1.25 |
| 525 | Fe–Se | 2.48 | 8.1 | 3.15 | 5.09 | 1.27 |
| 750 | Fe–Se | 2.48 | 7.4 | 3.20 | 5.12 | 1.28 |
| 950 | Fe–Se | 2.43 | 6.5 | 3.35 | 5.25 | 1.31 |
| 1175 | Fe–Se | 2.48 | 5.8 | 3.30 | 5.02 | 1.26 |
| 300 | Se–Se | 3.78 | 4.3 | 4.55 | 11.28 | 11.28 |
| 525 | Se–Se | 3.73 | 3.8 | 4.55 | 11.20 | 11.20 |
| 750 | Se–Se | 3.78 | 3.4 | 5.55 | 14.92 | 14.92 |
| 950 | Se–Se | 3.78 | 3.3 | 5.50 | 14.71 | 14.71 |
| 1175 | Se–Se | 3.73 | 2.9 | 5.35 | 13.81 | 13.81 |

### Vibrational spectra

Each element's spectrum is the power of the Fourier transform of its velocities, in overlapping windows of 4 ps, with the frequencies corrected for the time step. For comparison the 960 harmonic modes of the same box were found at 0 K by finite displacements, up to 27.1 THz, and none is imaginary beyond 0.3i THz. The difference between the two is from expansion and anharmonic motion.

The spectrum of F in 1/THz, smoothed by a Gaussian of σ = 0.30 THz, up to 30.8 THz and without the empty rows:

| THz | Harmonic | 300 K | 525 K | 750 K | 950 K | 1175 K |
| --- | --- | --- | --- | --- | --- | --- |
| 0.25 | 0.007 | 0.007 | 0.011 | 0.011 | 0.014 | 0.022 |
| 0.75 | 0.050 | 0.045 | 0.047 | 0.053 | 0.048 | 0.060 |
| 1.25 | 0.098 | 0.088 | 0.090 | 0.085 | 0.078 | 0.074 |
| 1.75 | 0.058 | 0.065 | 0.073 | 0.066 | 0.069 | 0.063 |
| 2.25 | 0.064 | 0.062 | 0.066 | 0.056 | 0.057 | 0.058 |
| 2.75 | 0.058 | 0.062 | 0.060 | 0.057 | 0.056 | 0.056 |
| 3.25 | 0.091 | 0.094 | 0.087 | 0.090 | 0.084 | 0.083 |
| 3.75 | 0.100 | 0.096 | 0.090 | 0.090 | 0.089 | 0.085 |
| 4.25 | 0.059 | 0.072 | 0.072 | 0.072 | 0.069 | 0.068 |
| 4.75 | 0.073 | 0.075 | 0.078 | 0.085 | 0.075 | 0.081 |
| 5.25 | 0.094 | 0.084 | 0.102 | 0.125 | 0.102 | 0.126 |
| 5.75 | 0.139 | 0.153 | 0.165 | 0.179 | 0.192 | 0.205 |
| 6.25 | 0.331 | 0.336 | 0.315 | 0.297 | 0.303 | 0.269 |
| 6.75 | 0.200 | 0.208 | 0.183 | 0.162 | 0.151 | 0.140 |
| 7.25 | 0.022 | 0.031 | 0.033 | 0.037 | 0.041 | 0.051 |
| 7.75 | 0.003 | 0.012 | 0.018 | 0.027 | 0.032 | 0.043 |
| 8.25 | 0.035 | 0.044 | 0.048 | 0.057 | 0.055 | 0.057 |
| 8.75 | 0.082 | 0.071 | 0.062 | 0.047 | 0.040 | 0.035 |
| 9.25 | 0.032 | 0.028 | 0.021 | 0.012 | 0.012 | 0.011 |
| 9.75 | 0.002 | 0.003 | 0.003 | 0.004 | 0.005 | 0.006 |
| 10.25 | 0.000 | 0.001 | 0.002 | 0.002 | 0.003 | 0.004 |
| 10.75 | 0.000 | 0.001 | 0.001 | 0.002 | 0.002 | 0.003 |
| 11.25 | 0.000 | 0.001 | 0.001 | 0.002 | 0.003 | 0.004 |
| 11.75 | 0.000 | 0.001 | 0.002 | 0.003 | 0.004 | 0.005 |
| 12.25 | 0.001 | 0.002 | 0.003 | 0.004 | 0.004 | 0.005 |
| 12.75 | 0.003 | 0.003 | 0.003 | 0.004 | 0.004 | 0.005 |
| 13.25 | 0.001 | 0.003 | 0.003 | 0.004 | 0.005 | 0.004 |
| 13.75 | 0.004 | 0.005 | 0.004 | 0.004 | 0.004 | 0.003 |
| 14.25 | 0.004 | 0.003 | 0.003 | 0.003 | 0.003 | 0.003 |
| 14.75 | 0.002 | 0.002 | 0.002 | 0.002 | 0.002 | 0.002 |
| 15.25 | 0.002 | 0.001 | 0.001 | 0.001 | 0.001 | 0.001 |
| 15.75 | 0.001 | 0.000 | 0.000 | 0.001 | 0.001 | 0.001 |
| 16.25 | 0.000 | 0.000 | 0.000 | 0.000 | 0.001 | 0.001 |
| 16.75 | 0.000 | 0.000 | 0.000 | 0.000 | 0.001 | 0.001 |
| 17.25 | 0.000 | 0.000 | 0.000 | 0.001 | 0.001 | 0.001 |
| 17.75 | 0.000 | 0.000 | 0.000 | 0.001 | 0.001 | 0.001 |
| 18.25 | 0.000 | 0.000 | 0.000 | 0.001 | 0.001 | 0.001 |
| 18.75 | 0.000 | 0.000 | 0.001 | 0.001 | 0.001 | 0.002 |
| 19.25 | 0.000 | 0.000 | 0.001 | 0.001 | 0.002 | 0.002 |
| 19.75 | 0.000 | 0.001 | 0.001 | 0.001 | 0.002 | 0.002 |
| 20.25 | 0.000 | 0.001 | 0.001 | 0.001 | 0.002 | 0.002 |
| 20.75 | 0.000 | 0.001 | 0.001 | 0.001 | 0.002 | 0.002 |
| 21.25 | 0.000 | 0.000 | 0.001 | 0.001 | 0.001 | 0.002 |
| 21.75 | 0.000 | 0.000 | 0.001 | 0.001 | 0.001 | 0.002 |
| 22.25 | 0.000 | 0.000 | 0.000 | 0.001 | 0.002 | 0.004 |
| 22.75 | 0.000 | 0.000 | 0.001 | 0.001 | 0.003 | 0.006 |
| 23.25 | 0.000 | 0.001 | 0.001 | 0.002 | 0.005 | 0.008 |
| 23.75 | 0.000 | 0.001 | 0.001 | 0.005 | 0.009 | 0.010 |
| 24.25 | 0.000 | 0.001 | 0.003 | 0.008 | 0.018 | 0.017 |
| 24.75 | 0.000 | 0.004 | 0.008 | 0.017 | 0.034 | 0.028 |
| 25.25 | 0.000 | 0.011 | 0.022 | 0.034 | 0.052 | 0.049 |
| 25.75 | 0.007 | 0.040 | 0.065 | 0.069 | 0.076 | 0.076 |
| 26.25 | 0.108 | 0.104 | 0.115 | 0.098 | 0.085 | 0.071 |
| 26.75 | 0.195 | 0.112 | 0.085 | 0.069 | 0.052 | 0.040 |
| 27.25 | 0.068 | 0.045 | 0.027 | 0.025 | 0.021 | 0.016 |
| 27.75 | 0.005 | 0.009 | 0.008 | 0.007 | 0.007 | 0.006 |
| 28.25 | 0.000 | 0.002 | 0.003 | 0.003 | 0.003 | 0.003 |
| 28.75 | 0.000 | 0.001 | 0.001 | 0.001 | 0.001 | 0.001 |
| 29.25 | 0.000 | 0.000 | 0.000 | 0.001 | 0.001 | 0.001 |
| 29.75 | 0.000 | 0.000 | 0.000 | 0.000 | 0.001 | 0.001 |

The spectrum of Si in 1/THz, smoothed by a Gaussian of σ = 0.30 THz, up to 30.8 THz and without the empty rows:

| THz | Harmonic | 300 K | 525 K | 750 K | 950 K | 1175 K |
| --- | --- | --- | --- | --- | --- | --- |
| 0.25 | 0.007 | 0.005 | 0.009 | 0.008 | 0.012 | 0.015 |
| 0.75 | 0.018 | 0.018 | 0.020 | 0.023 | 0.022 | 0.026 |
| 1.25 | 0.035 | 0.036 | 0.035 | 0.039 | 0.034 | 0.036 |
| 1.75 | 0.044 | 0.043 | 0.040 | 0.041 | 0.038 | 0.036 |
| 2.25 | 0.036 | 0.037 | 0.035 | 0.036 | 0.033 | 0.033 |
| 2.75 | 0.035 | 0.036 | 0.033 | 0.037 | 0.036 | 0.037 |
| 3.25 | 0.037 | 0.039 | 0.036 | 0.039 | 0.039 | 0.037 |
| 3.75 | 0.038 | 0.044 | 0.038 | 0.040 | 0.042 | 0.040 |
| 4.25 | 0.040 | 0.047 | 0.045 | 0.048 | 0.044 | 0.045 |
| 4.75 | 0.044 | 0.045 | 0.041 | 0.040 | 0.036 | 0.032 |
| 5.25 | 0.017 | 0.016 | 0.015 | 0.014 | 0.014 | 0.014 |
| 5.75 | 0.003 | 0.005 | 0.006 | 0.006 | 0.007 | 0.008 |
| 6.25 | 0.004 | 0.005 | 0.005 | 0.005 | 0.006 | 0.007 |
| 6.75 | 0.003 | 0.003 | 0.003 | 0.004 | 0.005 | 0.007 |
| 7.25 | 0.002 | 0.002 | 0.003 | 0.005 | 0.006 | 0.009 |
| 7.75 | 0.001 | 0.003 | 0.005 | 0.008 | 0.010 | 0.016 |
| 8.25 | 0.011 | 0.014 | 0.016 | 0.020 | 0.022 | 0.027 |
| 8.75 | 0.025 | 0.022 | 0.022 | 0.020 | 0.021 | 0.028 |
| 9.25 | 0.010 | 0.010 | 0.011 | 0.014 | 0.021 | 0.039 |
| 9.75 | 0.001 | 0.008 | 0.017 | 0.030 | 0.046 | 0.073 |
| 10.25 | 0.009 | 0.049 | 0.069 | 0.083 | 0.101 | 0.125 |
| 10.75 | 0.104 | 0.140 | 0.145 | 0.144 | 0.159 | 0.154 |
| 11.25 | 0.149 | 0.159 | 0.154 | 0.155 | 0.161 | 0.152 |
| 11.75 | 0.146 | 0.146 | 0.140 | 0.164 | 0.178 | 0.163 |
| 12.25 | 0.178 | 0.190 | 0.196 | 0.195 | 0.181 | 0.160 |
| 12.75 | 0.229 | 0.207 | 0.183 | 0.159 | 0.145 | 0.139 |
| 13.25 | 0.170 | 0.131 | 0.134 | 0.141 | 0.135 | 0.126 |
| 13.75 | 0.125 | 0.141 | 0.146 | 0.145 | 0.127 | 0.116 |
| 14.25 | 0.173 | 0.140 | 0.138 | 0.115 | 0.100 | 0.079 |
| 14.75 | 0.120 | 0.105 | 0.089 | 0.063 | 0.051 | 0.041 |
| 15.25 | 0.063 | 0.042 | 0.034 | 0.026 | 0.025 | 0.029 |
| 15.75 | 0.019 | 0.018 | 0.031 | 0.020 | 0.015 | 0.014 |
| 16.25 | 0.023 | 0.015 | 0.016 | 0.008 | 0.007 | 0.008 |
| 16.75 | 0.007 | 0.004 | 0.004 | 0.004 | 0.006 | 0.007 |
| 17.25 | 0.000 | 0.002 | 0.003 | 0.004 | 0.005 | 0.006 |
| 17.75 | 0.000 | 0.002 | 0.002 | 0.003 | 0.004 | 0.005 |
| 18.25 | 0.000 | 0.001 | 0.002 | 0.003 | 0.004 | 0.004 |
| 18.75 | 0.000 | 0.001 | 0.002 | 0.002 | 0.003 | 0.004 |
| 19.25 | 0.000 | 0.001 | 0.002 | 0.002 | 0.003 | 0.004 |
| 19.75 | 0.000 | 0.001 | 0.001 | 0.002 | 0.003 | 0.004 |
| 20.25 | 0.000 | 0.001 | 0.001 | 0.002 | 0.003 | 0.004 |
| 20.75 | 0.000 | 0.001 | 0.001 | 0.002 | 0.003 | 0.003 |
| 21.25 | 0.000 | 0.001 | 0.001 | 0.002 | 0.002 | 0.003 |
| 21.75 | 0.000 | 0.001 | 0.001 | 0.002 | 0.002 | 0.003 |
| 22.25 | 0.000 | 0.001 | 0.001 | 0.002 | 0.002 | 0.003 |
| 22.75 | 0.000 | 0.001 | 0.001 | 0.001 | 0.002 | 0.003 |
| 23.25 | 0.000 | 0.001 | 0.001 | 0.002 | 0.002 | 0.003 |
| 23.75 | 0.000 | 0.001 | 0.001 | 0.002 | 0.003 | 0.003 |
| 24.25 | 0.000 | 0.001 | 0.001 | 0.002 | 0.004 | 0.004 |
| 24.75 | 0.000 | 0.001 | 0.002 | 0.004 | 0.007 | 0.006 |
| 25.25 | 0.000 | 0.002 | 0.004 | 0.007 | 0.010 | 0.010 |
| 25.75 | 0.001 | 0.007 | 0.012 | 0.013 | 0.014 | 0.015 |
| 26.25 | 0.020 | 0.019 | 0.021 | 0.018 | 0.016 | 0.014 |
| 26.75 | 0.036 | 0.020 | 0.016 | 0.013 | 0.010 | 0.008 |
| 27.25 | 0.013 | 0.008 | 0.005 | 0.005 | 0.004 | 0.004 |
| 27.75 | 0.001 | 0.002 | 0.002 | 0.002 | 0.002 | 0.002 |
| 28.25 | 0.000 | 0.001 | 0.001 | 0.001 | 0.001 | 0.001 |

The spectrum of Fe in 1/THz, smoothed by a Gaussian of σ = 0.30 THz, up to 30.8 THz and without the empty rows:

| THz | Harmonic | 300 K | 525 K | 750 K | 950 K | 1175 K |
| --- | --- | --- | --- | --- | --- | --- |
| 0.25 | 0.010 | 0.008 | 0.013 | 0.011 | 0.018 | 0.037 |
| 0.75 | 0.027 | 0.032 | 0.040 | 0.046 | 0.059 | 0.088 |
| 1.25 | 0.071 | 0.082 | 0.102 | 0.103 | 0.112 | 0.140 |
| 1.75 | 0.120 | 0.132 | 0.143 | 0.145 | 0.143 | 0.168 |
| 2.25 | 0.148 | 0.162 | 0.153 | 0.161 | 0.154 | 0.164 |
| 2.75 | 0.136 | 0.143 | 0.129 | 0.138 | 0.134 | 0.133 |
| 3.25 | 0.088 | 0.087 | 0.079 | 0.085 | 0.090 | 0.095 |
| 3.75 | 0.048 | 0.049 | 0.052 | 0.059 | 0.071 | 0.082 |
| 4.25 | 0.036 | 0.042 | 0.049 | 0.061 | 0.077 | 0.089 |
| 4.75 | 0.027 | 0.036 | 0.056 | 0.085 | 0.106 | 0.110 |
| 5.25 | 0.017 | 0.069 | 0.125 | 0.157 | 0.164 | 0.140 |
| 5.75 | 0.126 | 0.216 | 0.251 | 0.224 | 0.197 | 0.154 |
| 6.25 | 0.341 | 0.313 | 0.260 | 0.211 | 0.180 | 0.143 |
| 6.75 | 0.361 | 0.254 | 0.195 | 0.167 | 0.147 | 0.121 |
| 7.25 | 0.221 | 0.148 | 0.134 | 0.122 | 0.108 | 0.095 |
| 7.75 | 0.097 | 0.100 | 0.087 | 0.078 | 0.072 | 0.066 |
| 8.25 | 0.077 | 0.059 | 0.044 | 0.041 | 0.043 | 0.044 |
| 8.75 | 0.037 | 0.022 | 0.022 | 0.025 | 0.028 | 0.030 |
| 9.25 | 0.004 | 0.011 | 0.015 | 0.018 | 0.021 | 0.021 |
| 9.75 | 0.000 | 0.008 | 0.012 | 0.014 | 0.016 | 0.016 |
| 10.25 | 0.000 | 0.007 | 0.010 | 0.011 | 0.012 | 0.012 |
| 10.75 | 0.000 | 0.005 | 0.007 | 0.009 | 0.010 | 0.010 |
| 11.25 | 0.000 | 0.004 | 0.005 | 0.007 | 0.008 | 0.008 |
| 11.75 | 0.000 | 0.003 | 0.004 | 0.005 | 0.007 | 0.006 |
| 12.25 | 0.001 | 0.003 | 0.004 | 0.005 | 0.005 | 0.005 |
| 12.75 | 0.001 | 0.002 | 0.003 | 0.003 | 0.004 | 0.004 |
| 13.25 | 0.001 | 0.001 | 0.002 | 0.002 | 0.003 | 0.003 |
| 13.75 | 0.000 | 0.001 | 0.001 | 0.002 | 0.002 | 0.002 |
| 14.25 | 0.000 | 0.001 | 0.001 | 0.001 | 0.001 | 0.002 |
| 14.75 | 0.000 | 0.000 | 0.001 | 0.001 | 0.001 | 0.001 |
| 15.25 | 0.000 | 0.000 | 0.000 | 0.001 | 0.001 | 0.001 |
| 15.75 | 0.000 | 0.000 | 0.000 | 0.000 | 0.001 | 0.001 |
| 16.25 | 0.000 | 0.000 | 0.000 | 0.000 | 0.000 | 0.001 |

The spectrum of Se in 1/THz, smoothed by a Gaussian of σ = 0.30 THz, up to 30.8 THz and without the empty rows:

| THz | Harmonic | 300 K | 525 K | 750 K | 950 K | 1175 K |
| --- | --- | --- | --- | --- | --- | --- |
| 0.25 | 0.021 | 0.015 | 0.024 | 0.022 | 0.033 | 0.048 |
| 0.75 | 0.065 | 0.062 | 0.071 | 0.081 | 0.082 | 0.106 |
| 1.25 | 0.136 | 0.137 | 0.154 | 0.161 | 0.150 | 0.170 |
| 1.75 | 0.179 | 0.174 | 0.179 | 0.180 | 0.169 | 0.180 |
| 2.25 | 0.168 | 0.169 | 0.166 | 0.176 | 0.165 | 0.174 |
| 2.75 | 0.168 | 0.171 | 0.165 | 0.182 | 0.184 | 0.185 |
| 3.25 | 0.172 | 0.175 | 0.172 | 0.180 | 0.194 | 0.173 |
| 3.75 | 0.167 | 0.188 | 0.178 | 0.176 | 0.180 | 0.157 |
| 4.25 | 0.186 | 0.189 | 0.176 | 0.173 | 0.161 | 0.148 |
| 4.75 | 0.148 | 0.140 | 0.131 | 0.127 | 0.126 | 0.115 |
| 5.25 | 0.064 | 0.069 | 0.073 | 0.074 | 0.079 | 0.075 |
| 5.75 | 0.038 | 0.062 | 0.074 | 0.073 | 0.078 | 0.078 |
| 6.25 | 0.108 | 0.108 | 0.109 | 0.099 | 0.102 | 0.092 |
| 6.75 | 0.114 | 0.102 | 0.093 | 0.078 | 0.075 | 0.070 |
| 7.25 | 0.080 | 0.062 | 0.057 | 0.049 | 0.045 | 0.044 |
| 7.75 | 0.032 | 0.032 | 0.026 | 0.024 | 0.023 | 0.024 |
| 8.25 | 0.019 | 0.018 | 0.016 | 0.017 | 0.018 | 0.019 |
| 8.75 | 0.020 | 0.015 | 0.015 | 0.013 | 0.013 | 0.013 |
| 9.25 | 0.006 | 0.006 | 0.006 | 0.006 | 0.007 | 0.009 |
| 9.75 | 0.000 | 0.002 | 0.004 | 0.005 | 0.007 | 0.010 |
| 10.25 | 0.001 | 0.006 | 0.008 | 0.009 | 0.010 | 0.012 |
| 10.75 | 0.009 | 0.013 | 0.013 | 0.013 | 0.014 | 0.013 |
| 11.25 | 0.013 | 0.013 | 0.013 | 0.012 | 0.013 | 0.012 |
| 11.75 | 0.011 | 0.011 | 0.011 | 0.011 | 0.012 | 0.011 |
| 12.25 | 0.013 | 0.012 | 0.013 | 0.012 | 0.011 | 0.010 |
| 12.75 | 0.014 | 0.012 | 0.011 | 0.009 | 0.009 | 0.009 |
| 13.25 | 0.009 | 0.007 | 0.008 | 0.009 | 0.008 | 0.008 |
| 13.75 | 0.007 | 0.009 | 0.010 | 0.009 | 0.008 | 0.008 |
| 14.25 | 0.012 | 0.009 | 0.009 | 0.007 | 0.006 | 0.005 |
| 14.75 | 0.008 | 0.006 | 0.005 | 0.004 | 0.003 | 0.003 |
| 15.25 | 0.004 | 0.002 | 0.002 | 0.002 | 0.002 | 0.002 |
| 15.75 | 0.001 | 0.001 | 0.002 | 0.001 | 0.001 | 0.001 |
| 16.25 | 0.001 | 0.001 | 0.001 | 0.001 | 0.001 | 0.001 |
| 16.75 | 0.000 | 0.000 | 0.000 | 0.000 | 0.001 | 0.001 |
| 17.25 | 0.000 | 0.000 | 0.000 | 0.000 | 0.000 | 0.001 |

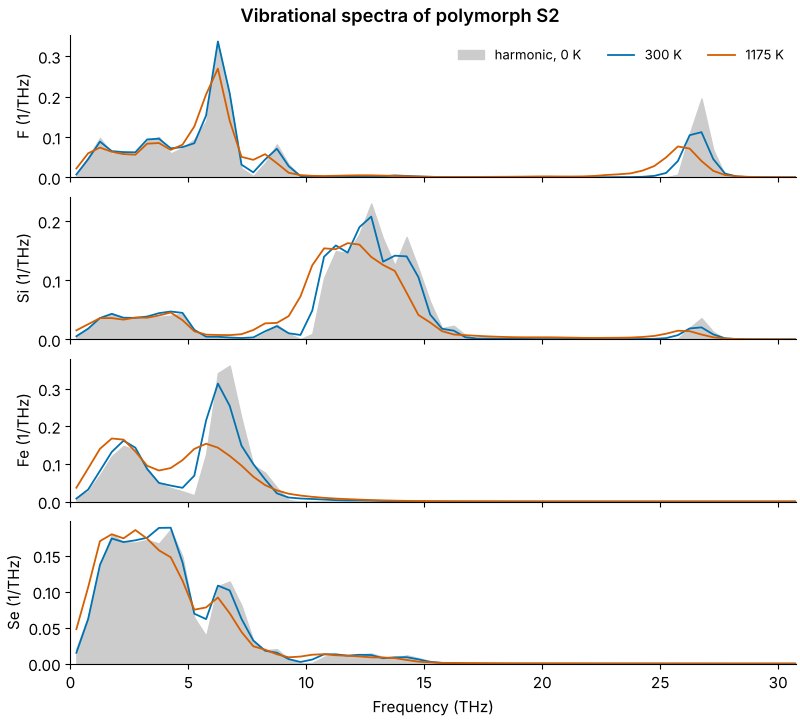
Each element's vibrational spectrum in polymorph S2, from its velocities at 300 and 1175 K, over the harmonic spectrum of the same box at 0 K (grey). Each curve has an area of 1.

Each element's mean frequency is the first moment of its spectrum before smoothing, from 0.2 THz to a quarter above the highest harmonic mode. Broad tails count in it, so it can rise while the peaks fall. The table has it in THz, with the error from the scatter between parts of the run, and its change from the harmonic one.

| Element | Harmonic | 300 K | 525 K | 750 K | 950 K | 1175 K |
| --- | --- | --- | --- | --- | --- | --- |
| F | 9.27 | 8.77 ± 0.32 (−5.3%) | 8.78 ± 0.11 (−5.2%) | 8.80 ± 0.29 (−5.0%) | 9.12 ± 0.41 (−1.6%) | 8.79 ± 0.43 (−5.2%) |
| Si | 11.56 | 11.25 ± 0.06 (−2.6%) | 11.33 ± 0.11 (−2.0%) | 11.12 ± 0.12 (−3.8%) | 11.10 ± 0.16 (−4.0%) | 10.92 ± 0.08 (−5.5%) |
| Fe | 5.28 | 5.12 ± 0.06 (−3.0%) | 5.00 ± 0.02 (−5.3%) | 4.90 ± 0.01 (−7.1%) | 4.81 ± 0.06 (−8.9%) | 4.51 ± 0.04 (−14.6%) |
| Se | 4.30 | 4.28 ± 0.03 (−0.5%) | 4.22 ± 0.03 (−1.7%) | 4.10 ± 0.04 (−4.5%) | 4.12 ± 0.04 (−4.2%) | 3.99 ± 0.03 (−7.1%) |

In the heating the potential warned, for 12% of the configurations, that its answers are less reliable.

In the runs beside the melt the potential warned, for 87% of the configurations, that its answers are less reliable.

In the runs at fixed temperatures the potential warned, for 2% of the configurations, that its answers are less reliable.

## Ion migration in Fe3Si4Se12F, polymorph S2

Barriers to a vacancy's hops by the climbing-image nudged elastic band, in a learned interatomic potential that is given the cell's charge. It asks whether any ion moves easily enough to conduct. Only single vacancies are followed. Interstitials, the cost of making a vacancy, its trapping by dopants, grain boundaries and electronic conduction are left out, and the nuclei are classical. In the r²SCAN+rVV10 relaxation this structure had no gap, though another spin order or a hybrid functional may open one. In a true metal the charges are only nominal, and a real vacancy would be screened. No run with vacancies was made. No barrier was checked in DFT.

### The cell

The hops below are between the numbered atoms of the cell as the potential relaxed it.

Relaxed again in the learned potential, the cell has 40 atoms, with a = 3.497, b = 12.036 and c = 22.899 Å, α = 102.8°, β = 90.0° and γ = 90.0°. Its volume is 23.501 Å³ per atom, 1.3% less than in r²SCAN+rVV10. This is the smallest cell with its shortest edges, and all directions below refer to it.

(This table is printed above, under “Molecular dynamics of Fe3Si4Se12F, polymorph S2”.)

### Hops of an F vacancy

Taking out one F ion leaves a cell of charge +1, by the nominal charges, and that was given to the potential. The box was 4×1×1 cells, with 160 sites and a width of 11.7 Å. All energies are differences at one charge. In Pm the cell's 2 F sites are of 2 kinds, with 4 distinct hops of up to 6.5 Å. All were calculated. A longer hop, or a way through another element's sites, can be easier, so the barriers below are upper bounds in that respect.

For each hop both ends were relaxed, and a band of seven images between them was relaxed with its highest image climbing to the saddle, until no nudged force was over 0.03 eV/Å. Each band follows, with the moving ion's fractional coordinates. Energies are measured from the lowest point of all the bands, which is the vacancy's lowest form and can lie between two sites. A band can settle on a ridge or fail to converge, so those that failed, and those within 0.25 eV of the highest crossing, were tried twice more from other starts. The lowest is kept.

Hop 1 takes the ion from the site of atom 1 in cell [−1 0 0] to that of atom 1. At the highest image its neighbours are Si at 1.91, Si at 1.91, Se at 2.78, Fe at 3.01, Se at 3.19, Se at 3.19 Å. The tries that converged had saddles at 1.888, 1.888 and 1.888 eV.

| Path (Å) | x | y | z | Energy (eV) |
| --- | --- | --- | --- | --- |
| 0.00 | -0.496 | 0.253 | 0.259 | 1.010 |
| 1.32 | -0.439 | 0.256 | 0.260 | 1.017 |
| 2.67 | -0.503 | 0.253 | 0.261 | 0.629 |
| 4.02 | -0.268 | 0.233 | 0.262 | 0.815 |
| 5.38 | 0.000 | 0.191 | 0.260 | 1.888 |
| 6.75 | 0.270 | 0.233 | 0.263 | 0.813 |
| 8.11 | 0.504 | 0.253 | 0.261 | 0.629 |
| 9.43 | 0.435 | 0.256 | 0.260 | 1.020 |
| 10.77 | 0.501 | 0.254 | 0.259 | 1.011 |

Hop 2 takes the ion from the site of atom 2 in cell [−1 0 0] to that of atom 2. At the highest image its neighbours are Si at 1.89, Si at 1.89, Se at 2.77, Se at 3.11, Se at 3.11, Se at 3.74 Å. The tries that converged had saddles at 1.866, 1.871 and 1.872 eV.

| Path (Å) | x | y | z | Energy (eV) |
| --- | --- | --- | --- | --- |
| 0.00 | -0.490 | 0.551 | 0.182 | 0.000 |
| 0.77 | -0.355 | 0.547 | 0.186 | 0.059 |
| 1.54 | -0.227 | 0.553 | 0.194 | 0.374 |
| 2.32 | -0.150 | 0.565 | 0.201 | 1.098 |
| 3.09 | 0.000 | 0.579 | 0.211 | 1.866 |
| 3.87 | 0.149 | 0.565 | 0.201 | 1.095 |
| 4.64 | 0.224 | 0.554 | 0.194 | 0.376 |
| 5.42 | 0.352 | 0.547 | 0.186 | 0.058 |
| 6.21 | 0.492 | 0.551 | 0.182 | 0.001 |

A hop's forward barrier is its saddle less its start, and its backward one the saddle less its end. The last column is the furthest that any other atom ends from where it began, which is large when the hop rearranges its surroundings.

| Hop | Length (Å) | Start (eV) | Saddle (eV) | End (eV) | Forward (eV) | Back (eV) | Steps | Others move (Å) |
| --- | --- | --- | --- | --- | --- | --- | --- | --- |
| 1 | 3.50 | 1.010 | 1.888 | 1.011 | 0.877 | 0.876 | 211 | 0.08 |
| 2 | 3.50 | 0.000 | 1.866 | 0.001 | 1.866 | 1.865 | 108 | 1.26 |
| 3 | 4.30 | did not converge |  |  |  |  |  |  |
| 4 | 5.54 | did not converge |  |  |  |  |  |  |

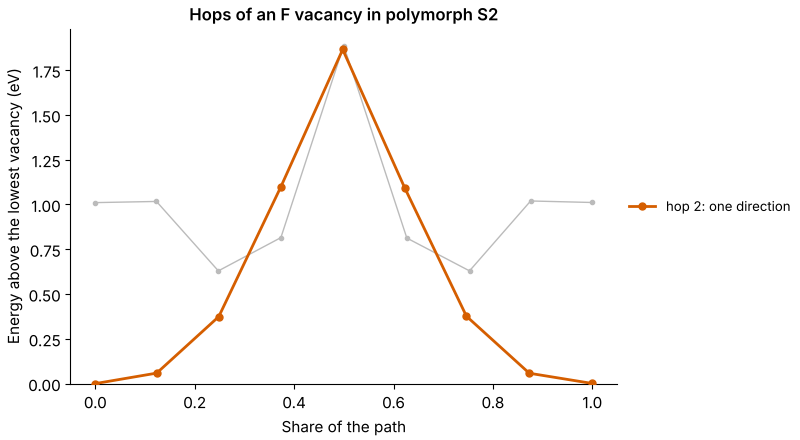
The energy along 2 hops of an F vacancy in polymorph S2, with a point for each image of the band. The coloured ones are those that first open a way across the crystal.

The ends also give a vacancy's energy on each kind of site. Where the lowest and highest differ, the vacancy can relax in more than one way.

| Atoms | Lowest end (eV) | Highest end (eV) |
| --- | --- | --- |
| 2 | 0.000 | 0.001 |
| 1 | 1.010 | 1.011 |

An easy hop may only rattle a vacancy between two sites. So the hops and their copies under the symmetry were added in order of their saddles, until they joined a site to its own image in another cell. That saddle, measured from the lowest vacancy, is the barrier to crossing the crystal.

| Crosses | Barrier (eV) | Set by hop |
| --- | --- | --- |
| along [1 0 0] | 1.866 | 2 |

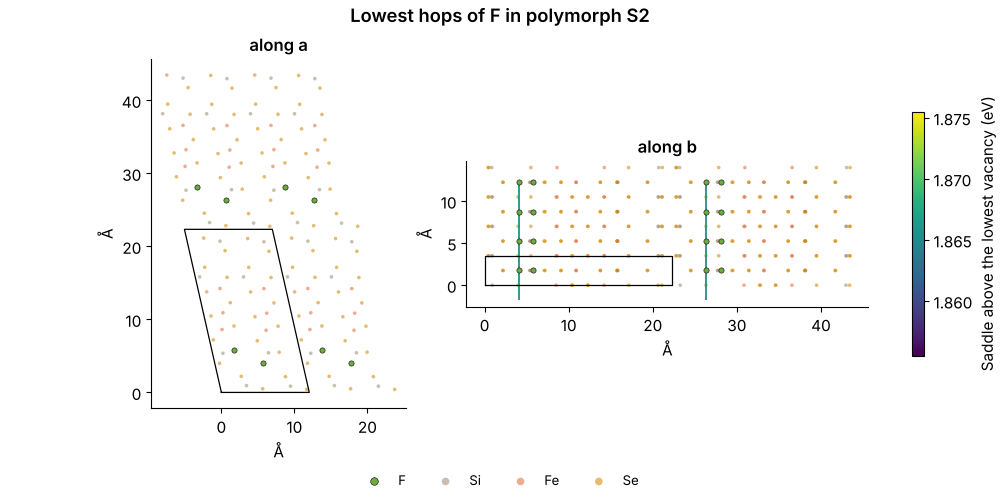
The F sites of polymorph S2 (outlined) and the hops between them whose saddles lie at most 1.87 eV above the lowest vacancy, drawn as straight lines and coloured by that height. They cross the crystal along [1 0 0]. The black outline is the smallest cell (a, b, c = 3.50, 12.04, 22.90 Å; α, β, γ = 103°, 90°, 90°), whose axes needn't be the conventional cell's. Hops that overlap in projection may lie at different depths.

A vacancy's strain and charge reach its images, so the limiting hop was found again in 5×2×1 cells (400 sites, 17.5 Å wide). The largest of the changes in a hop's forward barrier, its backward barrier and its saddle's height above the band's lowest point is taken as the error, or 0.01 eV if it's less.

| Hop | The band's energies in the larger box (eV) | Forward and back there (eV) | In the first box (eV) |
| --- | --- | --- | --- |
| 2 | 0.000, 0.058, 0.351, 1.104, 1.862, 1.103, 0.348, 0.058, -0.001 | 1.862, 1.864 | 1.866, 1.865 |

An F vacancy crosses the crystal along [1 0 0] over 1.87 ± 0.01 eV. The error is the change in the limiting hop's own barrier in a larger box,
  though a way in more directions may need an earlier row's hop too, and share its error. It leaves out any change in that hop's height above the lowest vacancy, and the potential's own error. No chain of the hops tried crosses it in another direction. Of the 4 bands, 2 did not converge and are left out, so an easier way may exist.

With no vacancies put in, no diffusion of F through the framework was resolved in 40 ps at up to 1175 K.

### Hops of an Fe vacancy

Taking out one Fe ion leaves a cell of charge -3, by the nominal charges, and that was given to the potential. The box was 4×1×1 cells, with 160 sites and a width of 11.7 Å. All energies are differences at one charge. In Pm the cell's 6 Fe sites are of 6 kinds, with 22 distinct hops of up to 6.5 Å. The shortest, and any others needed to join the sites, were calculated, 20 in all. A longer hop, or a way through another element's sites, can be easier, so the barriers below are upper bounds in that respect.

For each hop both ends were relaxed, and a band of seven images between them was relaxed with its highest image climbing to the saddle, until no nudged force was over 0.03 eV/Å. Each band follows, with the moving ion's fractional coordinates. Energies are measured from the lowest point of all the bands, which is the vacancy's lowest form and can lie between two sites. A band can settle on a ridge or fail to converge, so those that failed, and those within 0.25 eV of the highest crossing, were tried twice more from other starts. The lowest is kept.

Hop 1 takes the ion from the site of atom 13 in cell [0 0 0] to that of atom 11. At the highest image its neighbours are Se at 2.31, Se at 2.45, Se at 2.50, Fe at 2.61, Se at 2.62, Se at 2.74 Å. The tries that converged had saddles at 1.055, 1.056 and 1.054 eV.

| Path (Å) | x | y | z | Energy (eV) |
| --- | --- | --- | --- | --- |
| 0.00 | 0.414 | 0.232 | 0.484 | 0.436 |
| 0.73 | 0.465 | 0.229 | 0.472 | 0.654 |
| 1.46 | 0.538 | 0.219 | 0.454 | 1.054 |
| 1.97 | 0.584 | 0.201 | 0.436 | 0.935 |
| 2.48 | 0.638 | 0.187 | 0.422 | 0.845 |
| 2.97 | 0.745 | 0.193 | 0.412 | 0.748 |
| 3.46 | 0.850 | 0.196 | 0.402 | 0.356 |
| 3.94 | 0.934 | 0.191 | 0.392 | 0.085 |
| 4.42 | 0.991 | 0.185 | 0.386 | 0.006 |

Hop 2 takes the ion from the site of atom 16 in cell [0 0 0] to that of atom 14. At the highest image its neighbours are Se at 2.32, Se at 2.45, Se at 2.46, Fe at 2.56, Se at 2.64, Se at 2.72 Å. The tries that converged had saddles at 1.080, 1.162 and 1.101 eV.

| Path (Å) | x | y | z | Energy (eV) |
| --- | --- | --- | --- | --- |
| 0.00 | 0.582 | 0.728 | 0.483 | 0.533 |
| 0.78 | 0.552 | 0.721 | 0.474 | 0.694 |
| 1.57 | 0.470 | 0.694 | 0.449 | 1.080 |
| 2.15 | 0.419 | 0.676 | 0.433 | 1.033 |
| 2.76 | 0.396 | 0.678 | 0.428 | 0.918 |
| 3.37 | 0.310 | 0.680 | 0.415 | 0.821 |
| 3.97 | 0.177 | 0.690 | 0.404 | 0.460 |
| 4.58 | 0.074 | 0.687 | 0.391 | 0.137 |
| 5.17 | 0.004 | 0.684 | 0.382 | 0.001 |

Hop 3 takes the ion from the site of atom 14 in cell [−1 0 0] to that of atom 14. At the highest image its neighbours are Se at 2.32, Se at 2.40, Se at 2.47, Fe at 2.59, Se at 2.69, Se at 3.06 Å. The tries that converged had saddles at 1.184, 1.187 and 1.189 eV.

| Path (Å) | x | y | z | Energy (eV) |
| --- | --- | --- | --- | --- |
| 0.00 | -0.996 | 0.668 | 0.379 | 0.534 |
| 0.92 | -0.933 | 0.657 | 0.378 | 0.693 |
| 1.84 | -0.781 | 0.624 | 0.376 | 1.043 |
| 2.78 | -0.553 | 0.615 | 0.387 | 1.106 |
| 3.73 | -0.476 | 0.614 | 0.388 | 1.071 |
| 4.69 | -0.340 | 0.615 | 0.382 | 1.184 |
| 5.43 | -0.180 | 0.628 | 0.375 | 0.974 |
| 6.17 | -0.075 | 0.655 | 0.377 | 0.725 |
| 6.90 | -0.013 | 0.669 | 0.381 | 0.624 |

Hop 4 takes the ion from the site of atom 15 in cell [−1 0 0] to that of atom 15. At the highest image its neighbours are Se at 2.37, Se at 2.40, Se at 2.40, Se at 2.89, Fe at 3.07, Se at 3.11 Å. The tries that converged had saddles at 0.726, 0.727 and 0.730 eV.

| Path (Å) | x | y | z | Energy (eV) |
| --- | --- | --- | --- | --- |
| 0.00 | -0.956 | 0.750 | 0.638 | 0.217 |
| 0.68 | -0.863 | 0.754 | 0.630 | 0.371 |
| 1.35 | -0.710 | 0.761 | 0.619 | 0.726 |
| 1.95 | -0.572 | 0.763 | 0.610 | 0.530 |
| 2.53 | -0.495 | 0.763 | 0.606 | 0.476 |
| 3.13 | -0.395 | 0.763 | 0.611 | 0.580 |
| 3.72 | -0.250 | 0.759 | 0.622 | 0.695 |
| 4.32 | -0.117 | 0.753 | 0.631 | 0.314 |
| 4.91 | -0.043 | 0.751 | 0.638 | 0.217 |

Hop 5 takes the ion from the site of atom 11 in cell [−1 0 0] to that of atom 11. At the highest image its neighbours are Se at 2.32, Se at 2.36, Se at 2.43, Fe at 2.54, Se at 2.70, Se at 3.07 Å. The tries that converged had saddles at 1.305, 1.305 and 1.307 eV.

| Path (Å) | x | y | z | Energy (eV) |
| --- | --- | --- | --- | --- |
| 0.00 | -0.005 | 0.169 | 0.382 | 0.436 |
| 0.84 | 0.038 | 0.162 | 0.384 | 0.591 |
| 1.67 | 0.154 | 0.136 | 0.381 | 0.965 |
| 2.50 | 0.335 | 0.124 | 0.390 | 1.305 |
| 3.46 | 0.483 | 0.123 | 0.397 | 1.234 |
| 4.40 | 0.581 | 0.123 | 0.395 | 1.274 |
| 5.33 | 0.805 | 0.132 | 0.383 | 1.049 |
| 6.24 | 0.950 | 0.160 | 0.384 | 0.617 |
| 7.15 | 1.005 | 0.169 | 0.382 | 0.436 |

Hop 6 takes the ion from the site of atom 12 in cell [−1 0 0] to that of atom 12. At the highest image its neighbours are Se at 2.37, Se at 2.40, Se at 2.40, Se at 2.91, Fe at 3.06, Se at 3.07 Å. The tries that converged had saddles at 0.732, 0.736 and 0.733 eV.

| Path (Å) | x | y | z | Energy (eV) |
| --- | --- | --- | --- | --- |
| 0.00 | 0.044 | 0.251 | 0.638 | 0.232 |
| 0.67 | 0.130 | 0.255 | 0.631 | 0.370 |
| 1.34 | 0.283 | 0.263 | 0.621 | 0.732 |
| 1.95 | 0.425 | 0.264 | 0.611 | 0.537 |
| 2.56 | 0.512 | 0.264 | 0.608 | 0.480 |
| 3.15 | 0.616 | 0.264 | 0.613 | 0.603 |
| 3.73 | 0.756 | 0.261 | 0.623 | 0.692 |
| 4.30 | 0.883 | 0.254 | 0.632 | 0.329 |
| 4.90 | 0.956 | 0.251 | 0.638 | 0.233 |

Hop 7 takes the ion from the site of atom 13 in cell [−1 0 0] to that of atom 13. At the highest image its neighbours are Se at 2.29, Se at 2.31, Se at 2.40, Fe at 2.54, Se at 2.81, Se at 2.82 Å. The tries that converged had saddles at 1.067 and 1.021 eV.

| Path (Å) | x | y | z | Energy (eV) |
| --- | --- | --- | --- | --- |
| 0.00 | -0.574 | 0.229 | 0.487 | 0.003 |
| 0.98 | -0.461 | 0.226 | 0.487 | 0.375 |
| 1.97 | -0.314 | 0.250 | 0.486 | 0.855 |
| 2.97 | -0.082 | 0.270 | 0.475 | 0.936 |
| 3.97 | 0.020 | 0.273 | 0.473 | 0.887 |
| 4.97 | 0.202 | 0.265 | 0.482 | 1.021 |
| 5.86 | 0.366 | 0.239 | 0.487 | 0.723 |
| 6.73 | 0.477 | 0.225 | 0.487 | 0.351 |
| 7.60 | 0.575 | 0.229 | 0.487 | 0.004 |

Hop 9 takes the ion from the site of atom 13 in cell [1 0 0] to that of atom 12. At the highest image its neighbours are Se at 2.29, Se at 2.41, Se at 2.49, Se at 2.55, Fe at 3.08, Se at 3.12 Å. The tries that converged had saddles at 1.369 and 1.369 eV.

| Path (Å) | x | y | z | Energy (eV) |
| --- | --- | --- | --- | --- |
| 0.00 | 1.501 | 0.227 | 0.488 | 0.232 |
| 0.79 | 1.447 | 0.217 | 0.509 | 0.548 |
| 1.58 | 1.412 | 0.199 | 0.536 | 1.096 |
| 2.38 | 1.288 | 0.201 | 0.552 | 1.369 |
| 3.09 | 1.139 | 0.190 | 0.568 | 1.186 |
| 3.80 | 1.051 | 0.205 | 0.589 | 0.955 |
| 4.51 | 1.007 | 0.235 | 0.614 | 0.687 |
| 5.20 | 0.994 | 0.243 | 0.628 | 0.331 |
| 5.89 | 0.991 | 0.246 | 0.641 | 0.006 |

Hop 10 takes the ion from the site of atom 16 in cell [0 0 0] to that of atom 15. At the highest image its neighbours are Se at 2.28, Se at 2.40, Se at 2.50, Se at 2.55, Fe at 3.02, Se at 3.15 Å. The tries that converged had saddles at 1.342, 1.342 and 1.341 eV.

| Path (Å) | x | y | z | Energy (eV) |
| --- | --- | --- | --- | --- |
| 0.00 | 0.502 | 0.725 | 0.487 | 0.217 |
| 0.60 | 0.463 | 0.720 | 0.498 | 0.328 |
| 1.21 | 0.428 | 0.706 | 0.518 | 0.843 |
| 1.82 | 0.379 | 0.695 | 0.537 | 1.207 |
| 2.44 | 0.282 | 0.698 | 0.550 | 1.341 |
| 3.33 | 0.090 | 0.677 | 0.568 | 1.058 |
| 4.23 | 0.033 | 0.717 | 0.602 | 0.925 |
| 5.13 | -0.011 | 0.750 | 0.631 | 0.370 |
| 6.01 | -0.008 | 0.745 | 0.640 | 0.001 |

Hop 11 takes the ion from the site of atom 12 in cell [0 0 0] to that of atom 11. At the highest image its neighbours are Se at 2.23, Se at 2.33, Fe at 2.41, Se at 2.44, Fe at 3.04, Fe at 3.43 Å.

| Path (Å) | x | y | z | Energy (eV) |
| --- | --- | --- | --- | --- |
| 0.00 | 1.000 | 0.246 | 0.644 | 0.437 |
| 1.30 | 0.991 | 0.219 | 0.607 | 0.718 |
| 2.60 | 0.982 | 0.151 | 0.569 | 0.891 |
| 3.91 | 0.890 | 0.117 | 0.548 | 1.650 |
| 5.21 | 0.694 | 0.107 | 0.521 | 2.424 |
| 6.52 | 0.712 | 0.135 | 0.477 | 3.293 |
| 8.07 | 0.852 | 0.167 | 0.429 | 2.097 |
| 9.61 | 0.954 | 0.170 | 0.396 | 0.669 |
| 11.14 | 1.001 | 0.171 | 0.386 | 0.233 |

Hop 13 takes the ion from the site of atom 13 in cell [−1 0 0] to that of atom 11. At the highest image its neighbours are Se at 2.30, Se at 2.34, Fe at 2.41, Se at 2.45, Fe at 2.48, Se at 2.69 Å.

| Path (Å) | x | y | z | Energy (eV) |
| --- | --- | --- | --- | --- |
| 0.00 | -0.496 | 0.221 | 0.487 | 0.438 |
| 1.85 | -0.289 | 0.245 | 0.484 | 1.449 |
| 3.70 | 0.000 | 0.261 | 0.473 | 1.903 |
| 5.56 | 0.345 | 0.196 | 0.480 | 1.872 |
| 7.40 | 0.414 | 0.137 | 0.443 | 2.639 |
| 8.69 | 0.531 | 0.110 | 0.413 | 1.821 |
| 9.97 | 0.785 | 0.124 | 0.387 | 1.222 |
| 11.28 | 0.951 | 0.163 | 0.385 | 0.164 |
| 12.61 | 1.010 | 0.171 | 0.385 | 0.004 |

Hop 15 takes the ion from the site of atom 14 in cell [1 −1 0] to that of atom 11. At the highest image its neighbours are Se at 2.37, Se at 2.37, Se at 2.50, Se at 3.39, Se at 3.39, Si at 3.53 Å. The tries that converged had saddles at 2.001 and 2.000 eV.

| Path (Å) | x | y | z | Energy (eV) |
| --- | --- | --- | --- | --- |
| 0.00 | 1.000 | -0.333 | 0.381 | 0.436 |
| 0.83 | 1.000 | -0.298 | 0.368 | 0.698 |
| 1.66 | 1.000 | -0.245 | 0.354 | 1.550 |
| 2.49 | 1.000 | -0.180 | 0.352 | 2.000 |
| 3.64 | 1.000 | -0.106 | 0.356 | 1.661 |
| 4.79 | 1.000 | -0.065 | 0.367 | 1.427 |
| 5.94 | 1.001 | 0.019 | 0.373 | 1.845 |
| 7.08 | 1.000 | 0.111 | 0.380 | 0.950 |
| 8.21 | 1.000 | 0.167 | 0.385 | 0.534 |

Hop 16 takes the ion from the site of atom 16 in cell [0 0 0] to that of atom 13. At the highest image its neighbours are Se at 2.39, Se at 2.39, Se at 2.54, Se at 3.12, Se at 3.47, Se at 3.47 Å. The tries that converged had saddles at 1.934, 1.935 and 1.935 eV.

| Path (Å) | x | y | z | Energy (eV) |
| --- | --- | --- | --- | --- |
| 0.00 | 0.500 | 0.721 | 0.486 | 0.004 |
| 1.20 | 0.500 | 0.659 | 0.499 | 0.757 |
| 2.40 | 0.500 | 0.566 | 0.504 | 1.934 |
| 3.84 | 0.500 | 0.463 | 0.500 | 1.283 |
| 5.29 | 0.461 | 0.442 | 0.508 | 1.072 |
| 6.75 | 0.509 | 0.424 | 0.514 | 0.838 |
| 8.21 | 0.501 | 0.445 | 0.517 | 1.205 |
| 9.68 | 0.500 | 0.334 | 0.506 | 1.209 |
| 11.14 | 0.500 | 0.224 | 0.489 | 0.000 |

Hop 17 takes the ion from the site of atom 15 in cell [1 0 0] to that of atom 12. At the highest image its neighbours are Se at 2.37, Se at 2.37, Se at 2.39, Si at 3.10, Si at 3.19, Se at 3.23 Å. The tries that converged had saddles at 1.829, 1.827 and 1.824 eV.

| Path (Å) | x | y | z | Energy (eV) |
| --- | --- | --- | --- | --- |
| 0.00 | 1.000 | 0.752 | 0.638 | 0.232 |
| 1.23 | 1.001 | 0.689 | 0.599 | 0.920 |
| 2.45 | 1.001 | 0.612 | 0.567 | 1.067 |
| 3.69 | 1.002 | 0.518 | 0.563 | 1.248 |
| 4.93 | 1.019 | 0.479 | 0.599 | 1.824 |
| 6.01 | 1.002 | 0.444 | 0.630 | 1.403 |
| 7.08 | 1.005 | 0.401 | 0.638 | 1.380 |
| 8.17 | 1.005 | 0.316 | 0.637 | 0.870 |
| 9.26 | 1.001 | 0.253 | 0.639 | 0.217 |

Hop 18 takes the ion from the site of atom 15 in cell [1 −1 0] to that of atom 12. At the highest image its neighbours are Se at 2.37, Se at 2.39, Se at 2.39, Si at 3.16, Si at 3.16, Se at 3.35 Å. The tries that converged had saddles at 1.758, 1.758 and 1.759 eV.

| Path (Å) | x | y | z | Energy (eV) |
| --- | --- | --- | --- | --- |
| 0.00 | 1.001 | -0.248 | 0.638 | 0.233 |
| 1.08 | 1.002 | -0.186 | 0.635 | 0.877 |
| 2.15 | 1.002 | -0.101 | 0.636 | 1.369 |
| 3.23 | 1.000 | -0.058 | 0.629 | 1.344 |
| 4.31 | 1.001 | -0.022 | 0.598 | 1.758 |
| 5.55 | 1.000 | 0.018 | 0.565 | 1.266 |
| 6.76 | 1.000 | 0.113 | 0.569 | 1.096 |
| 7.98 | 1.000 | 0.189 | 0.600 | 0.892 |
| 9.20 | 1.001 | 0.253 | 0.639 | 0.218 |

Hop 19 takes the ion from the site of atom 16 in cell [0 −1 0] to that of atom 13. At the highest image its neighbours are Se at 2.38, Se at 2.38, Se at 2.51, Se at 3.16, Se at 3.51, Se at 3.51 Å. The tries that converged had saddles at 1.969, 1.969 and 1.969 eV.

| Path (Å) | x | y | z | Energy (eV) |
| --- | --- | --- | --- | --- |
| 0.00 | 0.500 | -0.278 | 0.486 | 0.005 |
| 1.28 | 0.501 | -0.192 | 0.505 | 1.034 |
| 2.55 | 0.500 | -0.090 | 0.522 | 1.141 |
| 3.83 | 0.504 | -0.085 | 0.517 | 0.846 |
| 5.12 | 0.460 | -0.058 | 0.509 | 1.082 |
| 6.41 | 0.500 | -0.030 | 0.501 | 1.315 |
| 7.68 | 0.500 | 0.066 | 0.506 | 1.969 |
| 8.90 | 0.500 | 0.161 | 0.501 | 0.775 |
| 10.12 | 0.500 | 0.224 | 0.489 | 0.000 |

Hop 20 takes the ion from the site of atom 14 in cell [1 0 0] to that of atom 11. At the highest image its neighbours are F at 2.26, F at 2.27, Se at 2.44, Se at 2.44, Se at 3.35, Se at 3.37 Å.

| Path (Å) | x | y | z | Energy (eV) |
| --- | --- | --- | --- | --- |
| 0.00 | 0.999 | 0.667 | 0.381 | 0.436 |
| 1.08 | 1.000 | 0.607 | 0.372 | 0.890 |
| 2.14 | 1.000 | 0.522 | 0.364 | 1.642 |
| 3.20 | 0.999 | 0.448 | 0.368 | 1.540 |
| 4.23 | 1.001 | 0.398 | 0.357 | 2.000 |
| 5.27 | 1.002 | 0.316 | 0.341 | 2.524 |
| 6.21 | 1.001 | 0.246 | 0.349 | 2.054 |
| 7.16 | 1.001 | 0.199 | 0.375 | 0.977 |
| 8.11 | 1.000 | 0.168 | 0.386 | 0.623 |

A hop's forward barrier is its saddle less its start, and its backward one the saddle less its end. The last column is the furthest that any other atom ends from where it began, which is large when the hop rearranges its surroundings.

| Hop | Length (Å) | Start (eV) | Saddle (eV) | End (eV) | Forward (eV) | Back (eV) | Steps | Others move (Å) |
| --- | --- | --- | --- | --- | --- | --- | --- | --- |
| 1 | 2.88 | 0.436 | 1.054 | 0.006 | 0.617 | 1.047 | 106 | 0.54 |
| 2 | 2.92 | 0.533 | 1.080 | 0.001 | 0.547 | 1.079 | 101 | 0.55 |
| 3 | 3.50 | 0.534 | 1.184 | 0.624 | 0.650 | 0.560 | 109 | 0.57 |
| 4 | 3.50 | 0.217 | 0.726 | 0.217 | 0.509 | 0.509 | 83 | 0.27 |
| 5 | 3.50 | 0.436 | 1.305 | 0.436 | 0.868 | 0.868 | 107 | 0.60 |
| 6 | 3.50 | 0.232 | 0.732 | 0.233 | 0.500 | 0.500 | 83 | 0.26 |
| 7 | 3.50 | 0.003 | 1.021 | 0.004 | 1.018 | 1.018 | 157 | 0.52 |
| 8 | 3.50 | did not converge |  |  |  |  |  |  |
| 9 | 3.78 | 0.232 | 1.369 | 0.006 | 1.138 | 1.363 | 146 | 0.46 |
| 10 | 3.80 | 0.217 | 1.341 | 0.001 | 1.124 | 1.340 | 212 | 0.47 |
| 11 | 5.62 | 0.437 | 3.293 | 0.233 | 2.855 | 3.060 | 251 | 0.40 |
| 12 | 5.71 | did not converge |  |  |  |  |  |  |
| 13 | 5.73 | 0.438 | 2.639 | 0.004 | 2.201 | 2.635 | 279 | 0.57 |
| 14 | 5.75 | did not converge |  |  |  |  |  |  |
| 15 | 5.99 | 0.436 | 2.000 | 0.534 | 1.564 | 1.466 | 272 | 0.56 |
| 16 | 6.00 | 0.004 | 1.934 | 0.000 | 1.931 | 1.934 | 210 | 0.42 |
| 17 | 6.01 | 0.232 | 1.824 | 0.217 | 1.592 | 1.607 | 143 | 0.21 |
| 18 | 6.02 | 0.233 | 1.758 | 0.218 | 1.525 | 1.540 | 88 | 0.20 |
| 19 | 6.03 | 0.005 | 1.969 | 0.000 | 1.964 | 1.969 | 125 | 0.43 |
| 20 | 6.04 | 0.436 | 2.524 | 0.623 | 2.088 | 1.902 | 105 | 0.52 |

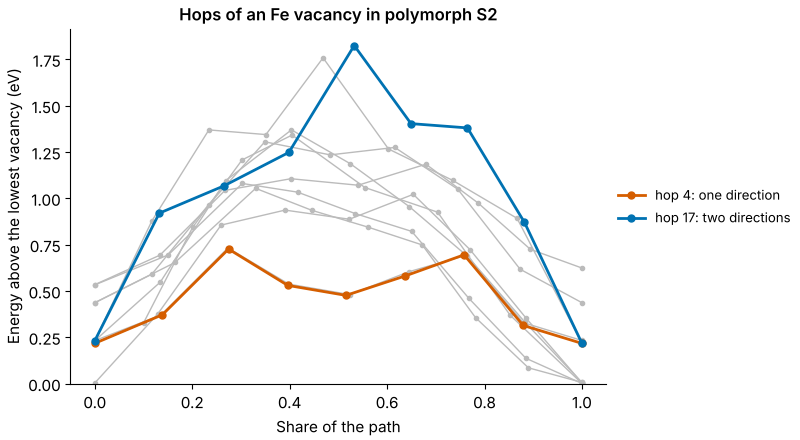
The energy along the ten lowest hops of an Fe vacancy in polymorph S2, and 1 more that opens a way across, with a point for each image of the band. The coloured ones are those that first open a way across the crystal.

The ends also give a vacancy's energy on each kind of site. Where the lowest and highest differ, the vacancy can relax in more than one way.

| Atoms | Lowest end (eV) | Highest end (eV) |
| --- | --- | --- |
| 16 | 0.000 | 0.001 |
| 13 | 0.003 | 0.006 |
| 15 | 0.217 | 0.218 |
| 12 | 0.232 | 0.233 |
| 11 | 0.436 | 0.438 |
| 14 | 0.533 | 0.624 |

An easy hop may only rattle a vacancy between two sites. So the hops and their copies under the symmetry were added in order of their saddles, until they joined a site to its own image in another cell. That saddle, measured from the lowest vacancy, is the barrier to crossing the crystal.

| Crosses | Barrier (eV) | Set by hop |
| --- | --- | --- |
| along [1 0 0] | 0.726 | 4 |
| within the (0 0 1) planes | 1.824 | 17 |

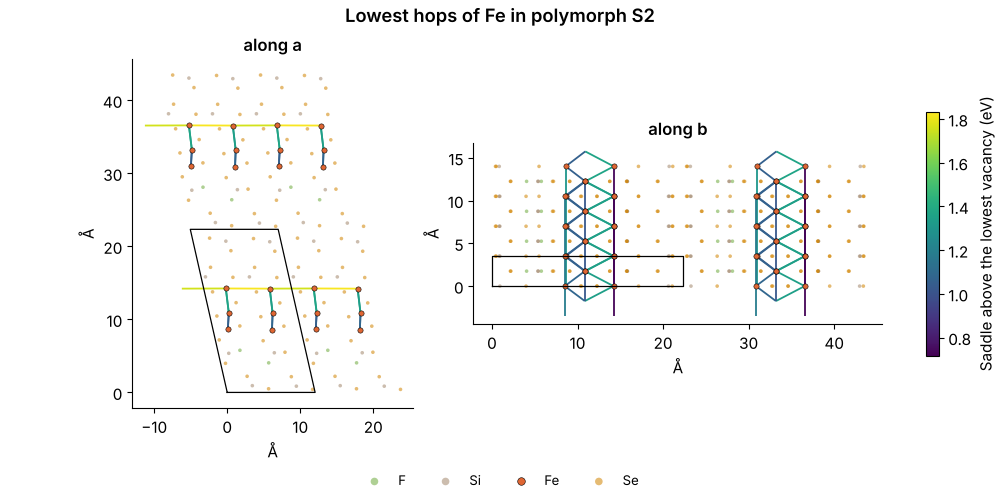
The Fe sites of polymorph S2 (outlined) and the hops between them whose saddles lie at most 1.82 eV above the lowest vacancy, drawn as straight lines and coloured by that height. They cross the crystal within the (0 0 1) planes. The black outline is the smallest cell (a, b, c = 3.50, 12.04, 22.90 Å; α, β, γ = 103°, 90°, 90°), whose axes needn't be the conventional cell's. Hops that overlap in projection may lie at different depths.

A vacancy's strain and charge reach its images, so the limiting hops were found again in 5×2×1 cells (400 sites, 17.5 Å wide). The largest of the changes in a hop's forward barrier, its backward barrier and its saddle's height above the band's lowest point is taken as the error, or 0.01 eV if it's less.

| Hop | The band's energies in the larger box (eV) | Forward and back there (eV) | In the first box (eV) |
| --- | --- | --- | --- |
| 4 | 0.000, 0.168, 0.498, 0.348, 0.294, 0.408, 0.450, 0.106, -0.001 | 0.498, 0.499 | 0.509, 0.509 |
| 17 | 0.000, 0.632, 0.754, 0.955, 1.546, 1.107, 1.094, 0.623, -0.017 | 1.546, 1.563 | 1.592, 1.607 |

An Fe vacancy crosses the crystal along [1 0 0] over 0.73 ± 0.01 eV and within the (0 0 1) planes over 1.82 ± 0.05 eV. The error is the change in the limiting hop's own barrier in a larger box,
  though a way in more directions may need an earlier row's hop too, and share its error. It leaves out any change in that hop's height above the lowest vacancy, and the potential's own error. No chain of the hops tried crosses it in the third direction. Of the 20 bands, 3 did not converge and are left out, so an easier way may exist.

With no vacancies put in, no diffusion of Fe through the framework was resolved in 40 ps at up to 1175 K.

### Hops of an Se vacancy

Taking out one Se ion leaves a cell of charge +2, by the nominal charges, and that was given to the potential. The box was 4×1×1 cells, with 160 sites and a width of 11.7 Å. All energies are differences at one charge. In Pm the cell's 24 Se sites are of 24 kinds, with 220 distinct hops of up to 6.5 Å. The shortest, and any others needed to join the sites, were calculated, 53 in all. A longer hop, or a way through another element's sites, can be easier, so the barriers below are upper bounds in that respect.

For each hop both ends were relaxed, and a band of seven images between them was relaxed with its highest image climbing to the saddle, until no nudged force was over 0.03 eV/Å. Each band follows, with the moving ion's fractional coordinates. Energies are measured from the lowest point of all the bands, which is the vacancy's lowest form and can lie between two sites. A band can settle on a ridge or fail to converge, so those that failed, and those within 0.25 eV of the highest crossing, were tried twice more from other starts. The lowest is kept.

Hop 1 takes the ion from the site of atom 36 in cell [0 0 0] to that of atom 26. At the highest image its neighbours are Fe at 2.36, Fe at 2.36, Fe at 2.48, Fe at 3.17, Se at 3.45, Se at 3.45 Å. The tries that converged had saddles at 0.357, 0.357 and 0.358 eV.

| Path (Å) | x | y | z | Energy (eV) |
| --- | --- | --- | --- | --- |
| 0.00 | -0.001 | 0.271 | 0.539 | 0.315 |
| 0.29 | -0.001 | 0.252 | 0.535 | 0.318 |
| 0.58 | -0.001 | 0.232 | 0.529 | 0.339 |
| 0.87 | -0.001 | 0.216 | 0.523 | 0.357 |
| 1.29 | -0.001 | 0.192 | 0.514 | 0.309 |
| 1.71 | -0.001 | 0.162 | 0.505 | 0.264 |
| 2.12 | -0.001 | 0.149 | 0.498 | 0.226 |
| 2.53 | -0.001 | 0.135 | 0.492 | 0.143 |
| 2.92 | 0.001 | 0.119 | 0.487 | 0.123 |

Hop 2 takes the ion from the site of atom 38 in cell [0 0 0] to that of atom 24. At the highest image its neighbours are Fe at 2.37, Fe at 2.37, Fe at 2.57, Fe at 3.07, Se at 3.42, Se at 3.42 Å. The tries that converged had saddles at 0.278, 0.278 and 0.277 eV.

| Path (Å) | x | y | z | Energy (eV) |
| --- | --- | --- | --- | --- |
| 0.00 | 0.000 | 0.614 | 0.482 | 0.113 |
| 0.58 | 0.001 | 0.636 | 0.491 | 0.165 |
| 1.16 | 0.001 | 0.651 | 0.500 | 0.263 |
| 1.72 | 0.001 | 0.675 | 0.511 | 0.277 |
| 2.03 | 0.001 | 0.685 | 0.516 | 0.228 |
| 2.34 | 0.001 | 0.701 | 0.521 | 0.170 |
| 2.66 | 0.001 | 0.722 | 0.527 | 0.124 |
| 3.00 | 0.001 | 0.745 | 0.532 | 0.094 |
| 3.34 | 0.000 | 0.765 | 0.536 | 0.091 |

Hop 4 takes the ion from the site of atom 31 in cell [0 0 0] to that of atom 22. At the highest image its neighbours are Fe at 2.39, Fe at 2.39, Fe at 2.45, F at 3.24, Si at 3.39, Se at 3.68 Å. The tries that converged had saddles at 1.486, 1.486 and 1.486 eV.

| Path (Å) | x | y | z | Energy (eV) |
| --- | --- | --- | --- | --- |
| 0.00 | 0.500 | 0.284 | 0.389 | 1.486 |
| 0.45 | 0.500 | 0.265 | 0.374 | 1.396 |
| 0.90 | 0.500 | 0.246 | 0.358 | 0.781 |
| 1.37 | 0.500 | 0.231 | 0.348 | 0.369 |
| 1.83 | 0.500 | 0.215 | 0.343 | 0.233 |
| 2.31 | 0.500 | 0.201 | 0.341 | 0.195 |
| 2.80 | 0.500 | 0.165 | 0.338 | 0.199 |
| 3.29 | 0.500 | 0.128 | 0.335 | 0.178 |
| 3.78 | 0.500 | 0.098 | 0.332 | 0.168 |

Hop 5 takes the ion from the site of atom 33 in cell [0 0 0] to that of atom 27. At the highest image its neighbours are Fe at 2.45, Fe at 2.45, Si at 2.52, Si at 2.92, Se at 3.62, Se at 3.62 Å. The tries that converged had saddles at 1.723, 1.724 and 1.725 eV.

| Path (Å) | x | y | z | Energy (eV) |
| --- | --- | --- | --- | --- |
| 0.00 | 0.499 | 0.611 | 0.620 | 1.227 |
| 0.83 | 0.499 | 0.610 | 0.621 | 0.900 |
| 1.66 | 0.500 | 0.652 | 0.633 | 0.962 |
| 2.49 | 0.500 | 0.703 | 0.653 | 1.132 |
| 3.32 | 0.500 | 0.739 | 0.670 | 1.288 |
| 4.14 | 0.500 | 0.769 | 0.682 | 1.381 |
| 4.95 | 0.500 | 0.801 | 0.686 | 1.723 |
| 6.56 | 0.500 | 0.848 | 0.698 | 1.067 |
| 8.19 | 0.500 | 0.849 | 0.702 | 1.434 |

Hop 6 takes the ion from the site of atom 39 in cell [0 0 0] to that of atom 21. At the highest image its neighbours are Fe at 2.45, Fe at 2.45, Si at 2.56, Si at 2.86, Se at 3.62, Se at 3.62 Å. The tries that converged had saddles at 1.676, 1.677 and 1.678 eV.

| Path (Å) | x | y | z | Energy (eV) |
| --- | --- | --- | --- | --- |
| 0.00 | 0.499 | 0.351 | 0.703 | 1.414 |
| 1.12 | 0.500 | 0.350 | 0.701 | 1.083 |
| 2.23 | 0.500 | 0.344 | 0.695 | 1.067 |
| 3.35 | 0.500 | 0.302 | 0.686 | 1.676 |
| 4.37 | 0.500 | 0.260 | 0.679 | 1.278 |
| 5.41 | 0.500 | 0.225 | 0.663 | 1.182 |
| 6.44 | 0.500 | 0.165 | 0.638 | 0.982 |
| 7.48 | 0.500 | 0.108 | 0.623 | 0.879 |
| 8.52 | 0.500 | 0.113 | 0.621 | 1.222 |

Hop 7 takes the ion from the site of atom 30 in cell [0 0 1] to that of atom 28. At the highest image its neighbours are Si at 2.19, Si at 2.25, Si at 3.41, Si at 3.42, Se at 3.44, Se at 3.48 Å.

| Path (Å) | x | y | z | Energy (eV) |
| --- | --- | --- | --- | --- |
| 0.00 | 1.002 | 0.509 | 1.032 | 1.117 |
| 0.82 | 0.994 | 0.482 | 1.026 | 1.709 |
| 1.65 | 0.992 | 0.454 | 1.018 | 1.714 |
| 2.47 | 0.926 | 0.408 | 1.005 | 2.038 |
| 3.30 | 0.895 | 0.359 | 0.990 | 2.611 |
| 4.24 | 0.936 | 0.295 | 0.970 | 2.030 |
| 5.18 | 0.991 | 0.240 | 0.955 | 1.692 |
| 6.11 | 0.995 | 0.202 | 0.945 | 1.638 |
| 7.05 | 1.002 | 0.164 | 0.934 | 1.128 |

Hop 9 takes the ion from the site of atom 40 in cell [1 0 −1] to that of atom 30. At the highest image its neighbours are Si at 2.23, Si at 2.61, Si at 2.79, Se at 3.53, Se at 3.53, Se at 3.70 Å.

| Path (Å) | x | y | z | Energy (eV) |
| --- | --- | --- | --- | --- |
| 0.00 | 1.000 | 0.688 | -0.056 | 1.130 |
| 0.82 | 1.001 | 0.689 | -0.053 | 1.733 |
| 1.64 | 1.001 | 0.690 | -0.052 | 1.706 |
| 2.45 | 1.001 | 0.651 | -0.049 | 2.879 |
| 3.74 | 0.999 | 0.609 | -0.062 | 1.922 |
| 5.02 | 1.156 | 0.576 | -0.024 | 2.014 |
| 6.30 | 1.023 | 0.552 | 0.009 | 1.545 |
| 7.56 | 1.003 | 0.513 | 0.016 | 2.242 |
| 8.82 | 1.003 | 0.485 | 0.021 | 1.139 |

Hop 10 takes the ion from the site of atom 34 in cell [0 0 0] to that of atom 18. At the highest image its neighbours are Si at 2.25, Fe at 2.38, Fe at 2.39, F at 3.14, Se at 3.64, Se at 3.65 Å. The tries that converged had saddles at 0.241, 0.240 and 0.240 eV.

| Path (Å) | x | y | z | Energy (eV) |
| --- | --- | --- | --- | --- |
| 0.00 | 0.500 | 0.578 | 0.333 | 0.167 |
| 0.37 | 0.498 | 0.596 | 0.338 | 0.180 |
| 0.75 | 0.497 | 0.621 | 0.344 | 0.219 |
| 1.11 | 0.497 | 0.647 | 0.349 | 0.240 |
| 1.50 | 0.497 | 0.676 | 0.354 | 0.207 |
| 1.88 | 0.498 | 0.702 | 0.358 | 0.134 |
| 2.26 | 0.498 | 0.725 | 0.361 | 0.062 |
| 2.63 | 0.497 | 0.743 | 0.365 | 0.014 |
| 3.01 | 0.499 | 0.760 | 0.368 | 0.000 |

Hop 12 takes the ion from the site of atom 26 in cell [−1 0 0] to that of atom 26. At the highest image its neighbours are Fe at 2.31, Fe at 2.42, Fe at 2.99, Se at 3.23, Se at 3.25, Se at 3.62 Å. The tries that converged had saddles at 1.144, 1.146 and 1.141 eV.

| Path (Å) | x | y | z | Energy (eV) |
| --- | --- | --- | --- | --- |
| 0.00 | -0.993 | 0.075 | 0.466 | 0.316 |
| 0.63 | -0.937 | 0.080 | 0.467 | 0.391 |
| 1.27 | -0.812 | 0.074 | 0.463 | 0.817 |
| 1.91 | -0.666 | 0.071 | 0.457 | 1.103 |
| 2.57 | -0.523 | 0.075 | 0.452 | 1.108 |
| 3.23 | -0.383 | 0.073 | 0.455 | 1.141 |
| 3.93 | -0.226 | 0.072 | 0.461 | 0.911 |
| 4.63 | -0.081 | 0.080 | 0.466 | 0.444 |
| 5.34 | -0.006 | 0.075 | 0.466 | 0.316 |

Hop 13 takes the ion from the site of atom 29 in cell [−1 0 0] to that of atom 29. At the highest image its neighbours are Si at 2.14, F at 3.24, Se at 3.43, Se at 3.56, Se at 3.60, Se at 3.65 Å.

| Path (Å) | x | y | z | Energy (eV) |
| --- | --- | --- | --- | --- |
| 0.00 | -0.912 | 0.055 | 0.180 | 1.960 |
| 1.47 | -0.965 | 0.049 | 0.173 | 2.629 |
| 2.95 | -0.969 | 0.068 | 0.186 | 1.485 |
| 4.44 | -0.960 | 0.042 | 0.185 | 1.798 |
| 5.92 | -0.820 | -0.005 | 0.157 | 2.948 |
| 7.42 | -0.567 | 0.013 | 0.163 | 2.732 |
| 8.93 | -0.372 | 0.034 | 0.172 | 3.275 |
| 9.98 | -0.189 | 0.049 | 0.181 | 2.327 |
| 11.03 | -0.087 | 0.054 | 0.180 | 1.960 |

Hop 14 takes the ion from the site of atom 30 in cell [−1 0 0] to that of atom 30. At the highest image its neighbours are Si at 2.52, Si at 2.55, Si at 2.69, Si at 2.70, Se at 3.53, Se at 3.54 Å.

| Path (Å) | x | y | z | Energy (eV) |
| --- | --- | --- | --- | --- |
| 0.00 | 0.045 | 0.482 | 0.022 | 1.130 |
| 0.79 | 0.137 | 0.470 | 0.019 | 1.556 |
| 1.59 | 0.180 | 0.466 | 0.018 | 1.710 |
| 2.39 | 0.329 | 0.449 | 0.015 | 2.143 |
| 3.17 | 0.497 | 0.437 | 0.014 | 2.530 |
| 3.99 | 0.675 | 0.449 | 0.015 | 2.127 |
| 4.80 | 0.827 | 0.466 | 0.018 | 1.705 |
| 5.60 | 0.868 | 0.470 | 0.019 | 1.529 |
| 6.39 | 0.955 | 0.481 | 0.022 | 1.126 |

Hop 15 takes the ion from the site of atom 38 in cell [−1 0 0] to that of atom 38. At the highest image its neighbours are Fe at 2.31, Fe at 2.43, Fe at 2.96, Se at 3.15, Se at 3.31, Se at 3.58 Å.

| Path (Å) | x | y | z | Energy (eV) |
| --- | --- | --- | --- | --- |
| 0.00 | -0.993 | 0.572 | 0.461 | 0.091 |
| 0.64 | -0.942 | 0.574 | 0.460 | 0.169 |
| 1.29 | -0.821 | 0.568 | 0.455 | 0.561 |
| 1.96 | -0.675 | 0.564 | 0.448 | 0.889 |
| 2.65 | -0.549 | 0.569 | 0.441 | 0.992 |
| 3.34 | -0.413 | 0.567 | 0.444 | 1.010 |
| 4.13 | -0.248 | 0.564 | 0.452 | 0.720 |
| 4.93 | -0.087 | 0.574 | 0.459 | 0.251 |
| 5.74 | -0.007 | 0.572 | 0.461 | 0.091 |

Hop 17 takes the ion from the site of atom 18 in cell [−1 0 0] to that of atom 18. At the highest image its neighbours are Fe at 2.31, Fe at 2.39, Fe at 2.97, Se at 3.32, Se at 3.33, Se at 3.64 Å. The tries that converged had saddles at 0.994 and 0.995 eV.

| Path (Å) | x | y | z | Energy (eV) |
| --- | --- | --- | --- | --- |
| 0.00 | -0.483 | 0.814 | 0.406 | 0.168 |
| 0.74 | -0.421 | 0.809 | 0.405 | 0.255 |
| 1.48 | -0.283 | 0.810 | 0.409 | 0.690 |
| 2.21 | -0.124 | 0.811 | 0.417 | 0.994 |
| 2.91 | -0.002 | 0.811 | 0.422 | 0.947 |
| 3.62 | 0.150 | 0.814 | 0.416 | 0.973 |
| 4.32 | 0.304 | 0.811 | 0.409 | 0.627 |
| 5.02 | 0.428 | 0.810 | 0.405 | 0.244 |
| 5.72 | 0.483 | 0.814 | 0.406 | 0.167 |

Hop 18 takes the ion from the site of atom 19 in cell [−1 0 0] to that of atom 19. At the highest image its neighbours are Si at 2.17, Si at 3.23, Se at 3.43, Se at 3.53, Se at 3.57, Si at 3.68 Å.

| Path (Å) | x | y | z | Energy (eV) |
| --- | --- | --- | --- | --- |
| 0.00 | -0.924 | 0.132 | 0.764 | 1.756 |
| 0.84 | -0.780 | 0.132 | 0.772 | 2.385 |
| 1.69 | -0.608 | 0.142 | 0.784 | 2.951 |
| 2.54 | -0.397 | 0.154 | 0.795 | 3.047 |
| 3.40 | -0.168 | 0.164 | 0.791 | 3.207 |
| 4.19 | -0.050 | 0.145 | 0.776 | 2.734 |
| 4.95 | -0.010 | 0.135 | 0.763 | 2.251 |
| 5.69 | -0.028 | 0.134 | 0.762 | 2.137 |
| 6.43 | -0.073 | 0.132 | 0.764 | 1.757 |

Hop 19 takes the ion from the site of atom 20 in cell [−1 0 0] to that of atom 20. At the highest image its neighbours are Si at 2.08, F at 3.24, Se at 3.36, F at 3.60, Se at 3.60, F at 3.60 Å.

| Path (Å) | x | y | z | Energy (eV) |
| --- | --- | --- | --- | --- |
| 0.00 | 0.086 | 0.759 | 0.250 | 1.995 |
| 1.73 | 0.029 | 0.767 | 0.258 | 2.186 |
| 3.46 | 0.043 | 0.762 | 0.256 | 2.062 |
| 5.19 | 0.072 | 0.754 | 0.248 | 1.752 |
| 6.91 | 0.117 | 0.760 | 0.252 | 2.839 |
| 8.64 | 0.501 | 0.781 | 0.252 | 4.239 |
| 9.74 | 0.752 | 0.769 | 0.253 | 3.688 |
| 10.83 | 0.867 | 0.761 | 0.255 | 2.584 |
| 11.93 | 0.915 | 0.759 | 0.250 | 1.996 |

Hop 20 takes the ion from the site of atom 21 in cell [−1 0 0] to that of atom 21. At the highest image its neighbours are Si at 2.27, Fe at 2.42, Si at 3.26, Se at 3.34, Se at 3.61, Se at 3.68 Å. The tries that converged had saddles at 1.498, 1.499 and 1.499 eV.

| Path (Å) | x | y | z | Energy (eV) |
| --- | --- | --- | --- | --- |
| 0.00 | -0.445 | 0.091 | 0.617 | 1.414 |
| 0.84 | -0.445 | 0.092 | 0.617 | 1.132 |
| 1.69 | -0.308 | 0.084 | 0.621 | 1.284 |
| 2.52 | -0.137 | 0.075 | 0.631 | 1.498 |
| 3.38 | 0.001 | 0.078 | 0.645 | 1.023 |
| 4.23 | 0.122 | 0.076 | 0.635 | 1.400 |
| 5.10 | 0.286 | 0.082 | 0.623 | 1.340 |
| 5.99 | 0.443 | 0.092 | 0.617 | 1.124 |
| 6.89 | 0.445 | 0.091 | 0.617 | 1.414 |

Hop 21 takes the ion from the site of atom 23 in cell [−1 0 0] to that of atom 23. At the highest image its neighbours are Si at 2.14, Se at 3.55, Se at 3.61, Se at 3.62, Se at 3.68, Se at 3.79 Å.

| Path (Å) | x | y | z | Energy (eV) |
| --- | --- | --- | --- | --- |
| 0.00 | -0.420 | 0.407 | 0.869 | 1.818 |
| 1.11 | -0.482 | 0.410 | 0.869 | 2.295 |
| 2.22 | -0.475 | 0.408 | 0.865 | 2.136 |
| 3.34 | -0.449 | 0.418 | 0.866 | 2.203 |
| 4.47 | -0.247 | 0.435 | 0.850 | 2.750 |
| 5.59 | 0.046 | 0.426 | 0.852 | 2.692 |
| 6.68 | 0.135 | 0.414 | 0.856 | 3.035 |
| 7.67 | 0.294 | 0.411 | 0.865 | 2.337 |
| 8.65 | 0.420 | 0.407 | 0.869 | 1.817 |

Hop 22 takes the ion from the site of atom 24 in cell [−1 0 0] to that of atom 24. At the highest image its neighbours are Fe at 2.30, Fe at 2.34, Fe at 3.11, Se at 3.20, Se at 3.44, Se at 3.46 Å. The tries that converged had saddles at 0.749, 0.749 and 0.749 eV.

| Path (Å) | x | y | z | Energy (eV) |
| --- | --- | --- | --- | --- |
| 0.00 | -0.994 | 0.837 | 0.552 | 0.112 |
| 0.71 | -0.910 | 0.832 | 0.555 | 0.276 |
| 1.42 | -0.762 | 0.835 | 0.564 | 0.638 |
| 2.15 | -0.634 | 0.830 | 0.571 | 0.719 |
| 2.88 | -0.500 | 0.830 | 0.571 | 0.623 |
| 3.62 | -0.372 | 0.831 | 0.569 | 0.749 |
| 4.31 | -0.217 | 0.837 | 0.562 | 0.569 |
| 5.00 | -0.074 | 0.832 | 0.554 | 0.223 |
| 5.69 | -0.006 | 0.837 | 0.552 | 0.114 |

Hop 23 takes the ion from the site of atom 25 in cell [−1 0 0] to that of atom 25. At the highest image its neighbours are Si at 2.16, F at 3.48, Se at 3.51, Se at 3.52, Se at 3.73, F at 3.80 Å.

| Path (Å) | x | y | z | Energy (eV) |
| --- | --- | --- | --- | --- |
| 0.00 | -0.434 | 0.770 | 0.096 | 1.879 |
| 1.22 | -0.443 | 0.767 | 0.094 | 2.396 |
| 2.42 | -0.483 | 0.766 | 0.096 | 2.068 |
| 3.61 | -0.351 | 0.756 | 0.108 | 3.085 |
| 4.79 | -0.091 | 0.742 | 0.117 | 2.915 |
| 5.99 | 0.114 | 0.751 | 0.108 | 3.250 |
| 6.81 | 0.247 | 0.758 | 0.100 | 2.710 |
| 7.63 | 0.380 | 0.767 | 0.096 | 1.909 |
| 8.45 | 0.433 | 0.769 | 0.096 | 1.881 |

Hop 24 takes the ion from the site of atom 27 in cell [−1 0 0] to that of atom 27. At the highest image its neighbours are Si at 2.25, Fe at 2.39, Se at 3.47, Si at 3.50, Se at 3.55, Se at 3.59 Å. The tries that converged had saddles at 1.315, 1.314 and 1.314 eV.

| Path (Å) | x | y | z | Energy (eV) |
| --- | --- | --- | --- | --- |
| 0.00 | -0.457 | 0.859 | 0.705 | 1.225 |
| 1.27 | -0.456 | 0.859 | 0.705 | 0.846 |
| 2.54 | -0.374 | 0.866 | 0.708 | 0.975 |
| 3.83 | -0.110 | 0.900 | 0.712 | 1.130 |
| 5.13 | -0.003 | 0.918 | 0.719 | 0.642 |
| 6.44 | 0.157 | 0.890 | 0.718 | 1.314 |
| 7.35 | 0.345 | 0.869 | 0.711 | 1.073 |
| 8.27 | 0.459 | 0.858 | 0.705 | 0.894 |
| 9.18 | 0.459 | 0.859 | 0.705 | 1.225 |

Hop 25 takes the ion from the site of atom 28 in cell [−1 0 0] to that of atom 28. At the highest image its neighbours are Si at 2.55, Si at 2.57, Si at 2.64, Si at 2.66, Se at 3.53, Se at 3.54 Å.

| Path (Å) | x | y | z | Energy (eV) |
| --- | --- | --- | --- | --- |
| 0.00 | 0.042 | 0.192 | 0.945 | 1.118 |
| 0.86 | 0.126 | 0.205 | 0.953 | 1.468 |
| 1.73 | 0.164 | 0.209 | 0.954 | 1.744 |
| 2.62 | 0.316 | 0.227 | 0.960 | 2.083 |
| 3.52 | 0.504 | 0.242 | 0.961 | 2.450 |
| 4.37 | 0.682 | 0.229 | 0.958 | 2.123 |
| 5.24 | 0.825 | 0.211 | 0.952 | 1.746 |
| 6.12 | 0.866 | 0.207 | 0.951 | 1.516 |
| 7.01 | 0.963 | 0.191 | 0.945 | 1.118 |

Hop 26 takes the ion from the site of atom 31 in cell [−1 0 0] to that of atom 31. At the highest image its neighbours are Fe at 2.30, Fe at 2.41, Fe at 2.97, Se at 3.24, Se at 3.32, Se at 3.64 Å. The tries that converged had saddles at 1.093 and 1.440 eV.

| Path (Å) | x | y | z | Energy (eV) |
| --- | --- | --- | --- | --- |
| 0.00 | -0.500 | 0.316 | 0.408 | 0.168 |
| 0.77 | -0.432 | 0.310 | 0.408 | 0.289 |
| 1.56 | -0.281 | 0.315 | 0.413 | 0.790 |
| 2.36 | -0.105 | 0.317 | 0.421 | 1.093 |
| 3.02 | 0.034 | 0.315 | 0.425 | 1.051 |
| 3.70 | 0.169 | 0.318 | 0.418 | 1.043 |
| 4.39 | 0.317 | 0.314 | 0.412 | 0.685 |
| 5.09 | 0.442 | 0.311 | 0.408 | 0.269 |
| 5.80 | 0.502 | 0.316 | 0.408 | 0.168 |

Hop 27 takes the ion from the site of atom 32 in cell [−1 0 0] to that of atom 32. At the highest image its neighbours are Si at 2.17, Si at 3.19, Se at 3.41, Se at 3.52, Se at 3.54, Si at 3.64 Å.

| Path (Å) | x | y | z | Energy (eV) |
| --- | --- | --- | --- | --- |
| 0.00 | 0.076 | 0.633 | 0.763 | 1.746 |
| 0.59 | 0.138 | 0.628 | 0.766 | 1.885 |
| 1.19 | 0.261 | 0.634 | 0.774 | 2.617 |
| 1.78 | 0.380 | 0.640 | 0.783 | 2.936 |
| 2.38 | 0.521 | 0.647 | 0.793 | 3.001 |
| 2.98 | 0.679 | 0.658 | 0.794 | 3.110 |
| 3.59 | 0.835 | 0.663 | 0.789 | 3.213 |
| 5.00 | 0.988 | 0.636 | 0.762 | 2.247 |
| 6.41 | 0.925 | 0.633 | 0.763 | 1.746 |

Hop 28 takes the ion from the site of atom 33 in cell [−1 0 0] to that of atom 33. At the highest image its neighbours are Si at 2.27, Fe at 2.42, Se at 3.28, Si at 3.30, Se at 3.62, Se at 3.70 Å. The tries that converged had saddles at 1.525, 1.525 and 1.526 eV.

| Path (Å) | x | y | z | Energy (eV) |
| --- | --- | --- | --- | --- |
| 0.00 | -0.445 | 0.590 | 0.616 | 1.433 |
| 0.79 | -0.445 | 0.591 | 0.616 | 1.159 |
| 1.59 | -0.315 | 0.583 | 0.621 | 1.299 |
| 2.39 | -0.149 | 0.574 | 0.630 | 1.525 |
| 3.27 | -0.009 | 0.577 | 0.645 | 1.053 |
| 4.16 | 0.127 | 0.574 | 0.634 | 1.454 |
| 5.03 | 0.293 | 0.581 | 0.622 | 1.350 |
| 5.89 | 0.443 | 0.591 | 0.616 | 1.151 |
| 6.74 | 0.447 | 0.590 | 0.616 | 1.434 |

Hop 29 takes the ion from the site of atom 34 in cell [−1 0 0] to that of atom 34. At the highest image its neighbours are Si at 2.32, Fe at 2.46, Si at 2.51, F at 2.93, F at 3.09, Se at 3.45 Å. The tries that converged had saddles at 1.209, 1.208 and 1.208 eV.

| Path (Å) | x | y | z | Energy (eV) |
| --- | --- | --- | --- | --- |
| 0.00 | -0.456 | 0.535 | 0.311 | 0.000 |
| 0.90 | -0.358 | 0.523 | 0.302 | 0.139 |
| 1.80 | -0.204 | 0.526 | 0.293 | 0.621 |
| 2.69 | -0.080 | 0.540 | 0.288 | 1.208 |
| 3.77 | -0.019 | 0.548 | 0.286 | 0.800 |
| 4.84 | 0.042 | 0.544 | 0.288 | 0.959 |
| 5.89 | 0.140 | 0.532 | 0.290 | 1.014 |
| 6.95 | 0.319 | 0.521 | 0.299 | 0.195 |
| 8.02 | 0.456 | 0.535 | 0.311 | 0.001 |

Hop 30 takes the ion from the site of atom 35 in cell [−1 0 0] to that of atom 35. At the highest image its neighbours are Si at 2.17, Se at 3.47, Se at 3.58, Se at 3.62, Se at 3.64, Se at 3.72 Å.

| Path (Å) | x | y | z | Energy (eV) |
| --- | --- | --- | --- | --- |
| 0.00 | -0.425 | 0.904 | 0.866 | 1.879 |
| 2.03 | -0.481 | 0.910 | 0.866 | 2.107 |
| 4.06 | -0.463 | 0.911 | 0.864 | 1.893 |
| 6.10 | -0.517 | 0.912 | 0.862 | 2.214 |
| 8.12 | -0.157 | 0.951 | 0.845 | 2.748 |
| 10.13 | 0.094 | 0.920 | 0.848 | 3.129 |
| 10.88 | 0.221 | 0.914 | 0.856 | 2.771 |
| 11.63 | 0.368 | 0.907 | 0.864 | 1.934 |
| 12.39 | 0.430 | 0.904 | 0.866 | 1.880 |

Hop 31 takes the ion from the site of atom 36 in cell [−1 0 0] to that of atom 36. At the highest image its neighbours are Fe at 2.29, Fe at 2.35, Fe at 3.07, Se at 3.15, Se at 3.42, Se at 3.44 Å. The tries that converged had saddles at 0.803, 0.802 and 0.806 eV.

| Path (Å) | x | y | z | Energy (eV) |
| --- | --- | --- | --- | --- |
| 0.00 | -1.000 | 0.340 | 0.554 | 0.124 |
| 0.67 | -0.912 | 0.336 | 0.558 | 0.281 |
| 1.32 | -0.773 | 0.339 | 0.566 | 0.626 |
| 1.97 | -0.627 | 0.333 | 0.573 | 0.802 |
| 2.65 | -0.502 | 0.332 | 0.574 | 0.691 |
| 3.33 | -0.378 | 0.333 | 0.573 | 0.802 |
| 3.99 | -0.228 | 0.339 | 0.566 | 0.626 |
| 4.66 | -0.087 | 0.336 | 0.558 | 0.275 |
| 5.32 | -0.002 | 0.340 | 0.554 | 0.123 |

Hop 32 takes the ion from the site of atom 37 in cell [−1 0 0] to that of atom 37. At the highest image its neighbours are Si at 2.16, F at 3.25, F at 3.40, Se at 3.56, Si at 3.67, Si at 3.78 Å.

| Path (Å) | x | y | z | Energy (eV) |
| --- | --- | --- | --- | --- |
| 0.00 | -0.416 | 0.266 | 0.098 | 1.790 |
| 1.52 | -0.210 | 0.289 | 0.113 | 2.793 |
| 3.05 | -0.009 | 0.292 | 0.129 | 2.589 |
| 4.59 | 0.171 | 0.277 | 0.128 | 3.134 |
| 6.17 | 0.267 | 0.248 | 0.121 | 2.743 |
| 7.71 | 0.486 | 0.263 | 0.101 | 2.001 |
| 9.25 | 0.438 | 0.259 | 0.096 | 1.948 |
| 10.81 | 0.377 | 0.262 | 0.095 | 2.006 |
| 12.39 | 0.422 | 0.266 | 0.098 | 1.790 |

Hop 33 takes the ion from the site of atom 39 in cell [−1 0 0] to that of atom 39. At the highest image its neighbours are Si at 2.25, Fe at 2.39, Se at 3.47, Si at 3.50, Se at 3.59, Se at 3.60 Å. The tries that converged had saddles at 1.325, 1.325 and 1.324 eV.

| Path (Å) | x | y | z | Energy (eV) |
| --- | --- | --- | --- | --- |
| 0.00 | -0.459 | 0.360 | 0.707 | 1.223 |
| 0.98 | -0.460 | 0.359 | 0.706 | 0.891 |
| 1.96 | -0.351 | 0.368 | 0.711 | 1.071 |
| 2.93 | -0.157 | 0.390 | 0.718 | 1.324 |
| 4.16 | 0.005 | 0.417 | 0.718 | 0.652 |
| 5.39 | 0.107 | 0.399 | 0.712 | 1.109 |
| 6.63 | 0.361 | 0.366 | 0.708 | 1.006 |
| 7.88 | 0.462 | 0.360 | 0.706 | 0.846 |
| 9.13 | 0.459 | 0.360 | 0.706 | 1.222 |

Hop 35 takes the ion from the site of atom 29 in cell [1 1 0] to that of atom 17. At the highest image its neighbours are Si at 2.17, Se at 3.52, Se at 3.53, Se at 3.56, Se at 3.57, Si at 3.66 Å.

| Path (Å) | x | y | z | Energy (eV) |
| --- | --- | --- | --- | --- |
| 0.00 | 1.000 | 1.055 | 0.178 | 1.104 |
| 0.98 | 0.993 | 1.050 | 0.172 | 1.591 |
| 1.97 | 0.990 | 1.052 | 0.169 | 1.929 |
| 2.96 | 0.991 | 1.048 | 0.144 | 3.101 |
| 3.95 | 1.043 | 1.032 | 0.108 | 3.544 |
| 4.92 | 1.006 | 1.023 | 0.082 | 3.669 |
| 5.68 | 1.004 | 1.010 | 0.057 | 3.070 |
| 6.42 | 1.001 | 0.992 | 0.032 | 2.052 |
| 7.16 | 1.001 | 0.979 | 0.019 | 1.959 |

Hop 36 takes the ion from the site of atom 38 in cell [0 0 0] to that of atom 31. At the highest image its neighbours are Se at 2.38, Fe at 2.68, Fe at 2.74, Se at 3.46, Se at 3.57, Se at 3.58 Å. The tries that converged had saddles at 1.764, 1.713 and 1.712 eV.

| Path (Å) | x | y | z | Energy (eV) |
| --- | --- | --- | --- | --- |
| 0.00 | 0.003 | 0.579 | 0.464 | 0.169 |
| 1.04 | 0.014 | 0.554 | 0.456 | 0.487 |
| 2.06 | 0.030 | 0.497 | 0.440 | 1.459 |
| 3.08 | 0.084 | 0.437 | 0.420 | 1.712 |
| 3.86 | 0.107 | 0.404 | 0.414 | 1.511 |
| 4.64 | 0.164 | 0.376 | 0.411 | 1.310 |
| 5.42 | 0.268 | 0.356 | 0.420 | 1.015 |
| 6.18 | 0.421 | 0.331 | 0.415 | 0.327 |
| 6.95 | 0.495 | 0.313 | 0.407 | 0.091 |

Hop 37 takes the ion from the site of atom 36 in cell [1 0 0] to that of atom 33. At the highest image its neighbours are Fe at 2.41, Fe at 2.47, Si at 2.79, Fe at 3.09, Se at 3.33, Se at 3.38 Å. The tries that converged had saddles at 1.886, 2.023 and 1.885 eV.

| Path (Å) | x | y | z | Energy (eV) |
| --- | --- | --- | --- | --- |
| 0.00 | 0.995 | 0.330 | 0.550 | 1.433 |
| 1.44 | 0.990 | 0.336 | 0.552 | 1.385 |
| 2.86 | 0.908 | 0.366 | 0.570 | 1.885 |
| 3.82 | 0.811 | 0.411 | 0.585 | 1.490 |
| 4.78 | 0.781 | 0.435 | 0.598 | 1.402 |
| 5.73 | 0.799 | 0.464 | 0.603 | 1.352 |
| 6.68 | 0.714 | 0.513 | 0.605 | 1.106 |
| 7.62 | 0.580 | 0.565 | 0.609 | 0.344 |
| 8.56 | 0.505 | 0.590 | 0.616 | 0.123 |

Hop 38 takes the ion from the site of atom 35 in cell [0 0 0] to that of atom 27. At the highest image its neighbours are Si at 2.38, Si at 2.76, Si at 2.76, Se at 3.56, Se at 3.56, Se at 3.65 Å.

| Path (Å) | x | y | z | Energy (eV) |
| --- | --- | --- | --- | --- |
| 0.00 | 0.501 | 0.903 | 0.863 | 1.224 |
| 0.84 | 0.501 | 0.907 | 0.861 | 1.248 |
| 1.68 | 0.501 | 0.909 | 0.855 | 1.424 |
| 2.52 | 0.501 | 0.912 | 0.840 | 2.182 |
| 3.34 | 0.501 | 0.925 | 0.813 | 3.651 |
| 4.37 | 0.501 | 0.894 | 0.774 | 3.341 |
| 5.38 | 0.501 | 0.866 | 0.739 | 2.548 |
| 6.38 | 0.501 | 0.856 | 0.714 | 1.916 |
| 7.38 | 0.501 | 0.861 | 0.709 | 1.878 |

Hop 39 takes the ion from the site of atom 26 in cell [1 1 0] to that of atom 18. At the highest image its neighbours are Se at 2.36, Fe at 2.62, Fe at 2.90, Se at 3.39, Se at 3.48, Se at 3.60 Å. The tries that converged had saddles at 1.778, 1.779 and 2.070 eV.

| Path (Å) | x | y | z | Energy (eV) |
| --- | --- | --- | --- | --- |
| 0.00 | 0.998 | 1.081 | 0.469 | 0.167 |
| 0.81 | 0.979 | 1.062 | 0.463 | 0.339 |
| 1.62 | 0.898 | 1.024 | 0.451 | 1.132 |
| 2.44 | 0.920 | 0.977 | 0.438 | 1.585 |
| 3.26 | 0.901 | 0.928 | 0.424 | 1.778 |
| 4.14 | 0.835 | 0.886 | 0.418 | 1.602 |
| 5.04 | 0.744 | 0.859 | 0.422 | 1.235 |
| 5.92 | 0.591 | 0.831 | 0.416 | 0.643 |
| 6.81 | 0.505 | 0.814 | 0.406 | 0.315 |

Hop 40 takes the ion from the site of atom 24 in cell [0 −1 0] to that of atom 21. At the highest image its neighbours are Fe at 2.40, Fe at 2.46, Si at 2.80, Fe at 3.17, Se at 3.33, Se at 3.39 Å. The tries that converged had saddles at 1.915, 1.915 and 2.049 eV.

| Path (Å) | x | y | z | Energy (eV) |
| --- | --- | --- | --- | --- |
| 0.00 | 0.004 | -0.173 | 0.549 | 1.414 |
| 1.45 | 0.009 | -0.166 | 0.551 | 1.365 |
| 2.89 | 0.096 | -0.133 | 0.570 | 1.915 |
| 3.73 | 0.179 | -0.093 | 0.583 | 1.554 |
| 4.56 | 0.214 | -0.069 | 0.594 | 1.462 |
| 5.39 | 0.273 | -0.019 | 0.598 | 1.410 |
| 6.22 | 0.341 | 0.032 | 0.603 | 0.821 |
| 7.05 | 0.454 | 0.074 | 0.609 | 0.226 |
| 7.89 | 0.496 | 0.092 | 0.617 | 0.112 |

Hop 41 takes the ion from the site of atom 39 in cell [0 0 0] to that of atom 23. At the highest image its neighbours are Si at 2.36, Si at 2.81, Si at 2.81, Se at 3.58, Se at 3.58, Se at 3.65 Å.

| Path (Å) | x | y | z | Energy (eV) |
| --- | --- | --- | --- | --- |
| 0.00 | 0.500 | 0.363 | 0.710 | 1.816 |
| 0.98 | 0.499 | 0.359 | 0.718 | 1.885 |
| 1.94 | 0.499 | 0.371 | 0.744 | 2.656 |
| 2.89 | 0.499 | 0.397 | 0.776 | 3.344 |
| 3.82 | 0.500 | 0.423 | 0.812 | 3.663 |
| 4.65 | 0.500 | 0.410 | 0.840 | 2.262 |
| 5.47 | 0.500 | 0.408 | 0.856 | 1.436 |
| 6.28 | 0.500 | 0.407 | 0.862 | 1.250 |
| 7.10 | 0.502 | 0.404 | 0.867 | 1.222 |

Hop 42 takes the ion from the site of atom 24 in cell [0 0 0] to that of atom 18. At the highest image its neighbours are Fe at 2.34, Fe at 2.41, Fe at 2.97, Se at 3.06, Se at 3.14, Se at 3.22 Å. The tries that converged had saddles at 1.128 and 1.128 eV.

| Path (Å) | x | y | z | Energy (eV) |
| --- | --- | --- | --- | --- |
| 0.00 | 0.002 | 0.832 | 0.547 | 0.168 |
| 0.71 | 0.025 | 0.824 | 0.538 | 0.398 |
| 1.44 | 0.057 | 0.828 | 0.515 | 0.907 |
| 2.16 | 0.099 | 0.825 | 0.487 | 1.032 |
| 2.88 | 0.199 | 0.833 | 0.464 | 1.128 |
| 3.47 | 0.300 | 0.837 | 0.448 | 0.947 |
| 4.06 | 0.395 | 0.830 | 0.431 | 0.615 |
| 4.65 | 0.482 | 0.818 | 0.417 | 0.229 |
| 5.25 | 0.523 | 0.817 | 0.405 | 0.113 |

Hop 43 takes the ion from the site of atom 36 in cell [0 0 0] to that of atom 31. At the highest image its neighbours are Fe at 2.34, Fe at 2.40, Fe at 3.00, Se at 3.07, Se at 3.14, Se at 3.23 Å. The tries that converged had saddles at 1.120, 1.121 and 1.120 eV.

| Path (Å) | x | y | z | Energy (eV) |
| --- | --- | --- | --- | --- |
| 0.00 | 0.001 | 0.336 | 0.549 | 0.167 |
| 0.72 | 0.024 | 0.328 | 0.539 | 0.398 |
| 1.45 | 0.056 | 0.332 | 0.517 | 0.888 |
| 2.17 | 0.099 | 0.330 | 0.489 | 1.015 |
| 2.89 | 0.204 | 0.337 | 0.466 | 1.120 |
| 3.48 | 0.306 | 0.340 | 0.450 | 0.951 |
| 4.07 | 0.404 | 0.332 | 0.433 | 0.621 |
| 4.66 | 0.492 | 0.319 | 0.418 | 0.227 |
| 5.26 | 0.530 | 0.316 | 0.406 | 0.126 |

Hop 44 takes the ion from the site of atom 22 in cell [0 1 0] to that of atom 18. At the highest image its neighbours are Se at 2.35, Fe at 2.63, Fe at 3.07, Se at 3.58, Se at 3.58, Se at 3.62 Å.

| Path (Å) | x | y | z | Energy (eV) |
| --- | --- | --- | --- | --- |
| 0.00 | 0.501 | 1.046 | 0.323 | 0.167 |
| 0.98 | 0.501 | 1.037 | 0.325 | 0.315 |
| 1.95 | 0.489 | 1.020 | 0.333 | 1.873 |
| 2.92 | 0.493 | 0.994 | 0.352 | 1.893 |
| 3.87 | 0.576 | 0.962 | 0.364 | 2.132 |
| 4.81 | 0.621 | 0.923 | 0.376 | 2.402 |
| 6.62 | 0.554 | 0.848 | 0.405 | 1.746 |
| 8.45 | 0.482 | 0.812 | 0.407 | 1.201 |
| 10.27 | 0.499 | 0.816 | 0.406 | 1.485 |

Hop 45 takes the ion from the site of atom 39 in cell [0 0 0] to that of atom 32. At the highest image its neighbours are Si at 2.14, Fe at 2.67, Se at 3.13, Si at 3.23, Se at 3.52, Se at 3.73 Å.

| Path (Å) | x | y | z | Energy (eV) |
| --- | --- | --- | --- | --- |
| 0.00 | 0.524 | 0.362 | 0.705 | 1.746 |
| 0.84 | 0.538 | 0.372 | 0.708 | 2.113 |
| 1.68 | 0.603 | 0.392 | 0.716 | 2.396 |
| 2.54 | 0.747 | 0.430 | 0.726 | 2.650 |
| 3.38 | 0.866 | 0.476 | 0.737 | 2.091 |
| 4.21 | 0.921 | 0.529 | 0.756 | 1.436 |
| 5.05 | 0.973 | 0.582 | 0.770 | 1.018 |
| 5.88 | 1.018 | 0.629 | 0.775 | 0.904 |
| 6.71 | 0.998 | 0.631 | 0.769 | 1.222 |

Hop 46 takes the ion from the site of atom 27 in cell [0 −1 0] to that of atom 19. At the highest image its neighbours are Si at 2.14, Fe at 2.68, Se at 3.12, Si at 3.22, Se at 3.48, Se at 3.74 Å.

| Path (Å) | x | y | z | Energy (eV) |
| --- | --- | --- | --- | --- |
| 0.00 | 0.477 | -0.139 | 0.703 | 1.756 |
| 1.45 | 0.467 | -0.130 | 0.710 | 2.253 |
| 2.89 | 0.251 | -0.071 | 0.724 | 2.660 |
| 3.58 | 0.144 | -0.036 | 0.732 | 2.234 |
| 4.27 | 0.098 | 0.007 | 0.748 | 1.686 |
| 4.95 | 0.058 | 0.050 | 0.762 | 1.236 |
| 5.64 | 0.016 | 0.093 | 0.772 | 0.971 |
| 6.33 | -0.016 | 0.126 | 0.775 | 0.912 |
| 7.04 | 0.000 | 0.131 | 0.770 | 1.224 |

Hop 47 takes the ion from the site of atom 26 in cell [0 0 0] to that of atom 22. At the highest image its neighbours are Fe at 2.35, Fe at 2.39, Fe at 2.81, Se at 3.04, Se at 3.10, Se at 3.21 Å. The tries that converged had saddles at 1.940, 1.961 and 1.959 eV.

| Path (Å) | x | y | z | Energy (eV) |
| --- | --- | --- | --- | --- |
| 0.00 | -0.013 | 0.077 | 0.467 | 1.487 |
| 1.20 | 0.019 | 0.076 | 0.455 | 1.278 |
| 2.40 | 0.027 | 0.073 | 0.452 | 1.149 |
| 3.62 | 0.131 | 0.066 | 0.432 | 1.470 |
| 4.85 | 0.367 | 0.052 | 0.402 | 1.940 |
| 5.79 | 0.475 | 0.046 | 0.369 | 1.849 |
| 6.73 | 0.487 | 0.051 | 0.341 | 1.174 |
| 7.69 | 0.484 | 0.048 | 0.325 | 0.378 |
| 8.66 | 0.501 | 0.047 | 0.322 | 0.315 |

Hop 48 takes the ion from the site of atom 38 in cell [0 0 0] to that of atom 34. At the highest image its neighbours are Fe at 2.31, Fe at 2.39, Fe at 3.10, Se at 3.15, Se at 3.19, Se at 3.26 Å. The tries that converged had saddles at 1.500, 1.500 and 1.500 eV.

| Path (Å) | x | y | z | Energy (eV) |
| --- | --- | --- | --- | --- |
| 0.00 | -0.018 | 0.574 | 0.469 | 0.000 |
| 1.03 | -0.008 | 0.570 | 0.461 | 0.147 |
| 2.06 | 0.019 | 0.574 | 0.451 | 0.767 |
| 3.12 | 0.103 | 0.574 | 0.431 | 1.183 |
| 4.20 | 0.270 | 0.568 | 0.403 | 1.500 |
| 5.06 | 0.426 | 0.569 | 0.380 | 1.327 |
| 5.93 | 0.465 | 0.563 | 0.352 | 0.785 |
| 6.81 | 0.488 | 0.551 | 0.332 | 0.210 |
| 7.70 | 0.508 | 0.540 | 0.315 | 0.091 |

Hop 52 takes the ion from the site of atom 25 in cell [0 0 0] to that of atom 17. At the highest image its neighbours are Si at 2.30, Si at 2.49, Si at 2.84, Se at 3.19, Se at 3.47, Se at 3.51 Å.

| Path (Å) | x | y | z | Energy (eV) |
| --- | --- | --- | --- | --- |
| 0.00 | 0.531 | 0.779 | 0.090 | 1.102 |
| 0.80 | 0.524 | 0.803 | 0.090 | 1.192 |
| 1.60 | 0.547 | 0.837 | 0.088 | 1.572 |
| 2.40 | 0.586 | 0.872 | 0.082 | 2.351 |
| 3.19 | 0.626 | 0.903 | 0.068 | 2.663 |
| 3.97 | 0.658 | 0.926 | 0.043 | 2.882 |
| 5.35 | 0.839 | 0.976 | 0.022 | 2.102 |
| 6.72 | 0.891 | 0.985 | 0.018 | 2.266 |
| 8.10 | 0.987 | 0.978 | 0.018 | 1.880 |

A hop's forward barrier is its saddle less its start, and its backward one the saddle less its end. The last column is the furthest that any other atom ends from where it began, which is large when the hop rearranges its surroundings.

| Hop | Length (Å) | Start (eV) | Saddle (eV) | End (eV) | Forward (eV) | Back (eV) | Steps | Others move (Å) |
| --- | --- | --- | --- | --- | --- | --- | --- | --- |
| 1 | 3.20 | 0.315 | 0.357 | 0.123 | 0.042 | 0.234 | 63 | 0.62 |
| 2 | 3.21 | 0.113 | 0.277 | 0.091 | 0.164 | 0.187 | 168 | 0.77 |
| 3 | 3.40 | did not converge |  |  |  |  |  |  |
| 4 | 3.41 | 1.486 | 1.486 | 0.168 | 0.000 | 1.318 | 73 | 1.11 |
| 5 | 3.42 | 1.227 | 1.723 | 1.434 | 0.497 | 0.290 | 339 | 0.33 |
| 6 | 3.43 | 1.414 | 1.676 | 1.222 | 0.262 | 0.454 | 192 | 0.34 |
| 7 | 3.47 | 1.117 | 2.611 | 1.128 | 1.493 | 1.482 | 122 | 0.39 |
| 8 | 3.47 | did not converge |  |  |  |  |  |  |
| 9 | 3.47 | 1.130 | 2.879 | 1.139 | 1.748 | 1.740 | 131 | 0.45 |
| 10 | 3.47 | 0.167 | 0.240 | 0.000 | 0.073 | 0.240 | 49 | 1.36 |
| 11 | 3.50 | did not converge |  |  |  |  |  |  |
| 12 | 3.50 | 0.316 | 1.141 | 0.316 | 0.825 | 0.825 | 260 | 0.98 |
| 13 | 3.50 | 1.960 | 3.275 | 1.960 | 1.315 | 1.315 | 295 | 0.86 |
| 14 | 3.50 | 1.130 | 2.530 | 1.126 | 1.399 | 1.404 | 92 | 0.43 |
| 15 | 3.50 | 0.091 | 1.010 | 0.091 | 0.919 | 0.919 | 160 | 1.02 |
| 16 | 3.50 | did not converge |  |  |  |  |  |  |
| 17 | 3.50 | 0.168 | 0.994 | 0.167 | 0.826 | 0.827 | 210 | 0.99 |
| 18 | 3.50 | 1.756 | 3.207 | 1.757 | 1.452 | 1.450 | 126 | 0.75 |
| 19 | 3.50 | 1.995 | 4.239 | 1.996 | 2.243 | 2.243 | 331 | 0.86 |
| 20 | 3.50 | 1.414 | 1.498 | 1.414 | 0.084 | 0.084 | 148 | 0.30 |
| 21 | 3.50 | 1.818 | 3.035 | 1.817 | 1.217 | 1.218 | 252 | 0.75 |
| 22 | 3.50 | 0.112 | 0.749 | 0.114 | 0.636 | 0.634 | 147 | 0.76 |
| 23 | 3.50 | 1.879 | 3.250 | 1.881 | 1.371 | 1.369 | 225 | 0.69 |
| 24 | 3.50 | 1.225 | 1.314 | 1.225 | 0.090 | 0.089 | 346 | 0.38 |
| 25 | 3.50 | 1.118 | 2.450 | 1.118 | 1.332 | 1.332 | 286 | 0.41 |
| 26 | 3.50 | 0.168 | 1.093 | 0.168 | 0.925 | 0.925 | 170 | 0.98 |
| 27 | 3.50 | 1.746 | 3.213 | 1.746 | 1.467 | 1.468 | 196 | 0.76 |
| 28 | 3.50 | 1.433 | 1.525 | 1.434 | 0.092 | 0.092 | 117 | 0.30 |
| 29 | 3.50 | 0.000 | 1.208 | 0.001 | 1.208 | 1.207 | 119 | 1.71 |
| 30 | 3.50 | 1.879 | 3.129 | 1.880 | 1.250 | 1.249 | 379 | 0.71 |
| 31 | 3.50 | 0.124 | 0.802 | 0.123 | 0.678 | 0.679 | 67 | 0.76 |
| 32 | 3.50 | 1.790 | 3.134 | 1.790 | 1.344 | 1.343 | 373 | 0.75 |
| 33 | 3.50 | 1.223 | 1.324 | 1.222 | 0.101 | 0.103 | 329 | 0.40 |
| 34 | 3.50 | did not converge |  |  |  |  |  |  |
| 35 | 3.57 | 1.104 | 3.669 | 1.959 | 2.565 | 1.710 | 252 | 0.42 |
| 36 | 3.59 | 0.169 | 1.712 | 0.091 | 1.543 | 1.621 | 119 | 0.98 |
| 37 | 3.60 | 1.433 | 1.885 | 0.123 | 0.452 | 1.762 | 203 | 0.68 |
| 38 | 3.61 | 1.224 | 3.651 | 1.878 | 2.426 | 1.772 | 378 | 0.36 |
| 39 | 3.63 | 0.167 | 1.778 | 0.315 | 1.611 | 1.463 | 168 | 1.00 |
| 40 | 3.65 | 1.414 | 1.915 | 0.112 | 0.501 | 1.803 | 179 | 0.68 |
| 41 | 3.66 | 1.816 | 3.663 | 1.222 | 1.847 | 2.441 | 222 | 0.38 |
| 42 | 3.67 | 0.168 | 1.128 | 0.113 | 0.960 | 1.015 | 76 | 1.13 |
| 43 | 3.68 | 0.167 | 1.120 | 0.126 | 0.952 | 0.994 | 83 | 1.14 |
| 44 | 3.69 | 0.167 | 2.402 | 1.485 | 2.235 | 0.916 | 235 | 1.01 |
| 45 | 3.71 | 1.746 | 2.650 | 1.222 | 0.904 | 1.428 | 97 | 0.40 |
| 46 | 3.71 | 1.756 | 2.660 | 1.224 | 0.904 | 1.436 | 201 | 0.41 |
| 47 | 3.72 | 1.487 | 1.940 | 0.315 | 0.454 | 1.626 | 329 | 0.74 |
| 48 | 3.74 | 0.000 | 1.500 | 0.091 | 1.500 | 1.409 | 127 | 1.71 |
| 49 | 3.75 | did not converge |  |  |  |  |  |  |
| 50 | 3.81 | did not converge |  |  |  |  |  |  |
| 51 | 3.81 | did not converge |  |  |  |  |  |  |
| 52 | 3.82 | 1.102 | 2.882 | 1.880 | 1.780 | 1.002 | 167 | 0.50 |
| 53 | 3.82 | did not converge |  |  |  |  |  |  |

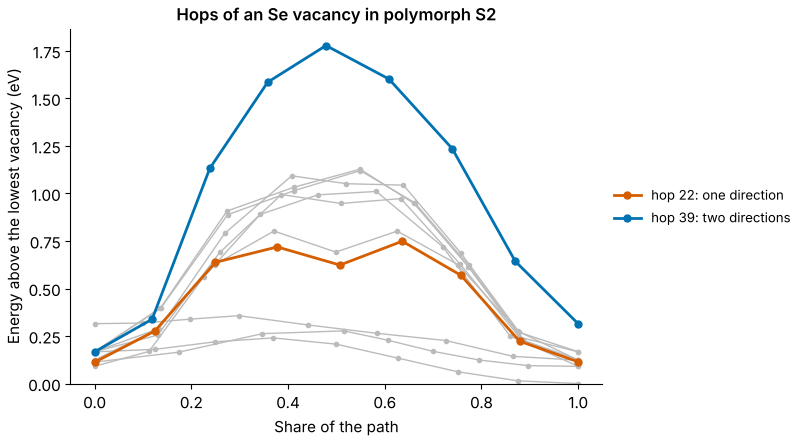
The energy along the ten lowest hops of an Se vacancy in polymorph S2, and 1 more that opens a way across, with a point for each image of the band. The coloured ones are those that first open a way across the crystal.

The ends also give a vacancy's energy on each kind of site. Where the lowest and highest differ, the vacancy can relax in more than one way.

| Atoms | Lowest end (eV) | Highest end (eV) |
| --- | --- | --- |
| 34 | 0.000 | 0.001 |
| 38 | 0.091 | 0.091 |
| 24 | 0.112 | 0.114 |
| 36 | 0.123 | 0.126 |
| 18 | 0.167 | 0.168 |
| 31 | 0.167 | 0.169 |
| 26 | 0.315 | 0.316 |
| 17 | 1.102 | 1.104 |
| 28 | 1.117 | 1.118 |
| 30 | 1.126 | 1.130 |
| 40 | 1.139 | 1.139 |
| 39 | 1.222 | 1.223 |
| 27 | 1.224 | 1.227 |
| 21 | 1.414 | 1.414 |
| 33 | 1.433 | 1.434 |
| 22 | 1.485 | 1.487 |
| 32 | 1.746 | 1.746 |
| 19 | 1.756 | 1.757 |
| 37 | 1.790 | 1.790 |
| 23 | 1.816 | 1.818 |
| 35 | 1.878 | 1.880 |
| 25 | 1.879 | 1.881 |
| 29 | 1.959 | 1.960 |
| 20 | 1.995 | 1.996 |

An easy hop may only rattle a vacancy between two sites. So the hops and their copies under the symmetry were added in order of their saddles, until they joined a site to its own image in another cell. That saddle, measured from the lowest vacancy, is the barrier to crossing the crystal.

| Crosses | Barrier (eV) | Set by hop |
| --- | --- | --- |
| along [1 0 0] | 0.749 | 22 |
| within the (0 0 1) planes | 1.778 | 39 |

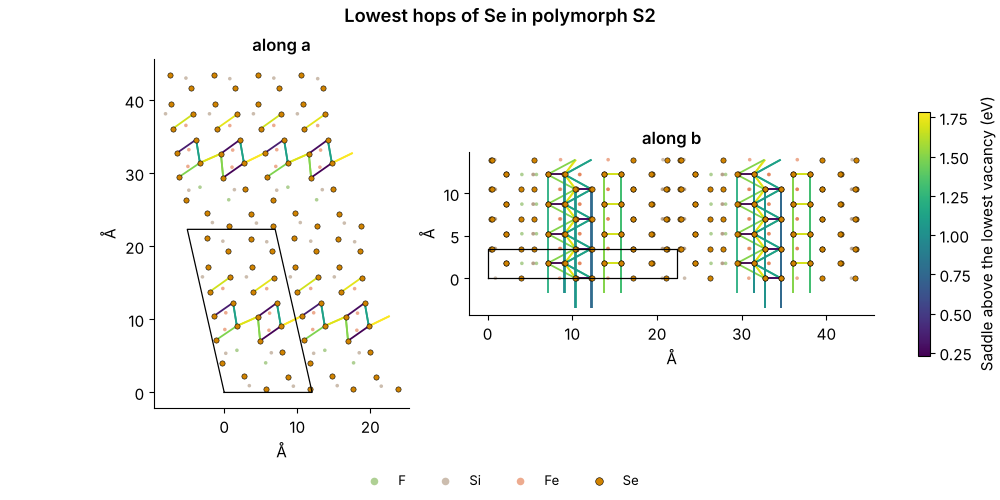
The Se sites of polymorph S2 (outlined) and the hops between them whose saddles lie at most 1.78 eV above the lowest vacancy, drawn as straight lines and coloured by that height. They cross the crystal within the (0 0 1) planes. The black outline is the smallest cell (a, b, c = 3.50, 12.04, 22.90 Å; α, β, γ = 103°, 90°, 90°), whose axes needn't be the conventional cell's. Hops that overlap in projection may lie at different depths.

A vacancy's strain and charge reach its images, so the limiting hops were found again in 5×2×1 cells (400 sites, 17.5 Å wide). The largest of the changes in a hop's forward barrier, its backward barrier and its saddle's height above the band's lowest point is taken as the error, or 0.01 eV if it's less.

| Hop | The band's energies in the larger box (eV) | Forward and back there (eV) | In the first box (eV) |
| --- | --- | --- | --- |
| 22 | 0.000, 0.172, 0.463, 0.531, 0.430, 0.563, 0.411, 0.134, 0.000 | 0.563, 0.564 | 0.636, 0.634 |
| 39 | 0.000, 0.140, 0.925, 1.440, 1.640, 1.459, 1.186, 0.525, 0.180 | 1.640, 1.460 | 1.611, 1.463 |

An Se vacancy crosses the crystal along [1 0 0] over 0.75 ± 0.07 eV and within the (0 0 1) planes over 1.78 ± 0.03 eV. The error is the change in the limiting hop's own barrier in a larger box,
  though a way in more directions may need an earlier row's hop too, and share its error. It leaves out any change in that hop's height above the lowest vacancy, and the potential's own error. The barrier in the third direction isn't known, as the bands that would join the sites that way did not converge. Of the 53 bands, 9 did not converge and are left out, so an easier way may exist.

With no vacancies put in, the molecular dynamics of the perfect crystal resolved a D for Se at 750 and 950 K (only as an upper limit at 750 K). At 950 K it was 7.7 × 10⁻⁶ cm²/s, with 32 of 192 atoms beyond 2 Å and 16 beyond 6 Å. Of the other atoms 12% went beyond 2 Å, so this may be a part of the box that slid, and not this ion's own motion.

No run with vacancies was made.

Further known sources of error: forms, sites, paths or phases that the search missed.

